# Simulated properties of KEr3Te3Br18Cl4, polymorph F1 (part 1 of 5)

The nominal charges in KEr3Te3Br18Cl4 are K +1, Er +3, Te +4, Br -1 and Cl -1. A structure search gave the polymorphs and their orderings their names. “The learned potential” is the interatomic potential of that search. PET-MAD and PET-OMat are open learned potentials, and are named wherever they're used. Our DFT code, like VASP, is a plane-wave DFT code. These logs supplement a report on the compound, whose other calculations supply the inputs that aren't derived here.

F1-117, an ordering of polymorph F1, as relaxed in r²SCAN+rVV10 with no U, in fractional coordinates:
P1; a 6.845, b 17.045, c 17.491, α 87.7, β 78.8, γ 78.6
K 0.249 0.520 0.147
K 0.020 0.990 0.640
Er 0.998 0.167 0.167
Er 0.420 0.346 0.666
Er 0.916 0.604 0.430
Er 0.754 0.899 0.930
Er 0.170 0.995 0.005
Er 0.421 0.516 0.507
Te 0.406 0.255 0.267
Te 0.916 0.254 0.764
Te 0.513 0.711 0.246
Te 0.480 0.786 0.740
Te 0.628 0.946 0.488
Te 0.823 0.554 0.989
Br 0.494 0.928 0.075
Br 0.072 0.846 0.006
Br 0.140 0.115 0.768
Br 0.808 0.772 0.188
Br 0.837 0.724 0.685
Br 0.491 0.394 0.273
Br 0.025 0.883 0.792
Br 0.313 0.100 0.239
Br 0.671 0.410 0.740
Br 0.925 0.017 0.153
Br 0.355 0.782 0.614
Br 0.375 0.715 0.121
Br 0.708 0.247 0.899
Br 0.192 0.258 0.402
Br 0.747 0.952 0.342
Br 0.270 0.034 0.472
Br 0.549 0.467 0.979
Br 0.936 0.550 0.843
Br 0.737 0.552 0.170
Br 0.537 0.949 0.668
Br 0.749 0.181 0.317
Br 0.187 0.327 0.816
Br 0.725 0.077 0.513
Br 0.052 0.424 0.014
Br 0.105 0.637 0.002
Br 0.987 0.863 0.504
Br 0.649 0.740 0.405
Br 0.630 0.762 0.905
Br 0.666 0.242 0.110
Br 0.158 0.273 0.608
Br 0.655 0.193 0.690
Br 0.082 0.318 0.194
Br 0.359 0.659 0.786
Br 0.266 0.838 0.291
Br 0.224 0.152 0.018
Br 0.634 0.358 0.518
Cl 0.143 0.464 0.452
Cl 0.850 0.040 0.945
Cl 0.438 0.980 0.876
Cl 0.674 0.526 0.377
Cl 0.677 0.579 0.565
Cl 0.173 0.652 0.503
Cl 0.155 0.616 0.300
Cl 0.229 0.490 0.649
K has 7 or 9 Br/Cl at 3.09–3.84 Å (uncounted ones from 3.82); Er has 6 Br/Cl at 2.56–2.84 Å; Te has 3 to 6 Br at 2.48–2.96 Å.
By those neighbours, the K polyhedra share corners with one another and form chains; the Er polyhedra share edges with one another and form chains; no two Te share an anion. All the bonds between cations and anions together form isolated groups and sheets.

F1-1, one ordering of polymorph F1, as relaxed in r²SCAN+rVV10 with no U, in fractional coordinates:
P1; a 6.824, b 16.909, c 17.570, α 87.8, β 79.4, γ 78.4
K 0.256 0.518 0.142
K 0.021 0.986 0.641
Er 0.011 0.163 0.166
Er 0.421 0.341 0.666
Er 0.903 0.608 0.434
Er 0.758 0.897 0.934
Er 0.178 0.990 0.005
Er 0.415 0.515 0.505
Te 0.420 0.253 0.266
Te 0.919 0.251 0.766
Te 0.512 0.720 0.242
Te 0.479 0.785 0.742
Te 0.626 0.946 0.488
Te 0.820 0.559 0.988
Br 0.138 0.110 0.772
Br 0.808 0.782 0.187
Br 0.837 0.723 0.687
Br 0.501 0.394 0.272
Br 0.025 0.881 0.796
Br 0.329 0.097 0.238
Br 0.673 0.408 0.738
Br 0.153 0.624 0.296
Br 0.943 0.011 0.154
Br 0.200 0.494 0.654
Br 0.346 0.780 0.617
Br 0.376 0.724 0.117
Br 0.711 0.248 0.900
Br 0.210 0.257 0.400
Br 0.740 0.954 0.343
Br 0.264 0.034 0.473
Br 0.542 0.472 0.973
Br 0.943 0.550 0.844
Br 0.734 0.558 0.168
Br 0.538 0.947 0.668
Br 0.766 0.180 0.316
Br 0.195 0.323 0.816
Br 0.720 0.077 0.515
Br 0.043 0.427 0.015
Br 0.099 0.643 0.003
Br 0.989 0.862 0.503
Br 0.635 0.745 0.409
Br 0.628 0.760 0.909
Br 0.675 0.239 0.109
Br 0.160 0.266 0.610
Br 0.656 0.188 0.692
Br 0.093 0.317 0.193
Br 0.366 0.656 0.787
Br 0.269 0.849 0.287
Br 0.232 0.149 0.018
Br 0.627 0.356 0.519
Cl 0.137 0.465 0.449
Cl 0.850 0.040 0.949
Cl 0.497 0.926 0.065
Cl 0.443 0.976 0.877
Cl 0.666 0.529 0.377
Cl 0.671 0.578 0.565
Cl 0.167 0.653 0.505
Cl 0.068 0.851 0.004
K has 9 Br at 3.19–3.83 Å; Er has 6 Br/Cl at 2.59–2.84 Å; Te has 3 to 6 Br at 2.49–2.96 Å (uncounted ones from 3.05).
By those neighbours, the K polyhedra share corners with one another and form chains; the Er polyhedra share edges with one another and form chains; no two Te share an anion. All the bonds between cations and anions together form sheets.

A calculation below may use another cell or other axes, or relax the structure again.

## Magnetism of KEr3Te3Br18Cl4, polymorph F1

The report has this polymorph's magnetic study, which fixed its Hubbard U as follows.

Our DFT code, linear response in r²SCAN+U, polymorph F1, in a first state, with U in = Er 4.0 eV, cell repeated 1×1×1
Crystal: 58 atoms, lattice volume = 1953.045 Å³
Er (atom 52 and its equivalents): n₀ = 11.0330, χ₀ = -0.0560 eV⁻¹, χ = -0.0477 eV⁻¹, U = 3.103 eV
Er (atom 53 and its equivalents): n₀ = 11.0346, χ₀ = -0.0593 eV⁻¹, χ = -0.0498 eV⁻¹, U = 3.216 eV
Er (atom 54 and its equivalents): n₀ = 10.9956, χ₀ = -0.0160 eV⁻¹, χ = -0.0159 eV⁻¹, U = 0.238 eV
Er (atom 55 and its equivalents): n₀ = 10.9956, χ₀ = -0.0160 eV⁻¹, χ = -0.0159 eV⁻¹, U = 0.238 eV
Er (atom 56 and its equivalents): n₀ = 10.9952, χ₀ = -0.0152 eV⁻¹, χ = -0.0152 eV⁻¹, U = 0.262 eV
Er (atom 57 and its equivalents): n₀ = 10.9953, χ₀ = -0.0153 eV⁻¹, χ = -0.0152 eV⁻¹, U = 0.261 eV

Our DFT code, linear response in r²SCAN+U, polymorph F1, in the lowest state of that study, with U in = Er 4.0 eV, cell repeated 1×1×1
Crystal: 58 atoms, lattice volume = 1953.045 Å³
Er (atom 52 and its equivalents): n₀ = 10.9944, χ₀ = -0.0165 eV⁻¹, χ = -0.0164 eV⁻¹, U = 0.220 eV
Er (atom 53 and its equivalents): n₀ = 10.9944, χ₀ = -0.0165 eV⁻¹, χ = -0.0164 eV⁻¹, U = 0.220 eV
Er (atom 54 and its equivalents): n₀ = 10.9956, χ₀ = -0.0160 eV⁻¹, χ = -0.0159 eV⁻¹, U = 0.239 eV
Er (atom 55 and its equivalents): n₀ = 10.9956, χ₀ = -0.0160 eV⁻¹, χ = -0.0159 eV⁻¹, U = 0.239 eV
Er (atom 56 and its equivalents): n₀ = 10.9953, χ₀ = -0.0153 eV⁻¹, χ = -0.0152 eV⁻¹, U = 0.263 eV
Er (atom 57 and its equivalents): n₀ = 10.9953, χ₀ = -0.0153 eV⁻¹, χ = -0.0152 eV⁻¹, U = 0.262 eV

U by element, polymorph F1. The U used comes from the state before the last search, as the mean over that element's sites, and the last column is how far it moves when recalculated in that search's lowest state
element  U used (eV)  from              change (eV)
Er       4.0          matched to HSE06  -0.1

## Charges and bonding of KEr3Te3Br18Cl4 in polymorph F1

Values are weighted means over 2 orderings of this polymorph, ordering F1-117 (P1) (59%) and ordering F2-1 (Cc) (34%), which together stand for 94% of its weight at 300 K. Each one's share includes the orderings that it stands for, which have no DFT of their own or relax to nearly the same structure.

Bader's analysis divides space at the surfaces across which the electron density has no gradient, so that each nucleus has a basin. The basins were found in the density of all electrons, rebuilt from the projector-augmented waves, with the weights of Yu and Trinkle in critic2. The smooth valence density was then added up in them, since a grid can't resolve the cusps at the nuclei.

### Ordering F1-117 (P1)

The cell has 58 atoms, and these vectors in Å, which fix the axes x, y and z and all fractional coordinates: a₁ = (6.8455, 0.0002, 0.0001); a₂ = (3.3731, 16.7080, 0.0004); a₃ = (3.4109, 0.0246, 17.1548). The 4f electrons of Er are kept in the core, so their levels, moments and transitions are left out. The density is that of r²SCAN+rVV10 in VASP at 600 eV, on a 3×1×1 mesh of k-points, and is tabulated on a grid of 100×250×250 points.

```
       N       E                     dE             d eps       ncg     rms          rms(c)
DAV:   1    -0.961023594335E+03   -0.96102E+03   -0.91680E+00  1712   0.104E+01    0.403E+00
DAV:   2    -0.960996742645E+03    0.26852E-01   -0.75997E-01  2088   0.453E+00    0.715E+00
DAV:   3    -0.961011027707E+03   -0.14285E-01   -0.79366E-02  2096   0.100E+00    0.741E+00
DAV:   4    -0.961002442968E+03    0.85847E-02   -0.11921E-02  2056   0.505E-01    0.611E+00
DAV:   5    -0.960992646796E+03    0.97962E-02   -0.70997E-02  1696   0.608E-01    0.311E+00
DAV:   6    -0.960994582134E+03   -0.19353E-02   -0.23306E-02  1952   0.446E-01    0.289E+00
DAV:   7    -0.960993595265E+03    0.98687E-03   -0.19189E-03  2104   0.170E-01    0.247E+00
DAV:   8    -0.960993208966E+03    0.38630E-03   -0.55944E-03  1728   0.165E-01    0.110E+00
DAV:   9    -0.960993510292E+03   -0.30133E-03   -0.65990E-03  2056   0.175E-01    0.535E-01
DAV:  10    -0.960993516870E+03   -0.65787E-05   -0.10031E-03  1856   0.112E-01    0.484E-01
DAV:  11    -0.960993556634E+03   -0.39764E-04   -0.39454E-05  1016   0.391E-02    0.492E-01
DAV:  12    -0.960993597509E+03   -0.40875E-04   -0.32655E-04  1552   0.423E-02    0.464E-01
DAV:  13    -0.960993486589E+03    0.11092E-03   -0.84843E-04  1808   0.812E-02    0.321E-01
DAV:  14    -0.960993533350E+03   -0.46761E-04   -0.50590E-04  1888   0.684E-02    0.239E-01
DAV:  15    -0.960993509661E+03    0.23689E-04   -0.15889E-05   760   0.249E-02    0.211E-01
DAV:  16    -0.960993483000E+03    0.26662E-04   -0.20023E-05   688   0.317E-02    0.143E-01
DAV:  17    -0.960993498885E+03   -0.15885E-04   -0.54426E-04  1624   0.476E-02    0.878E-02
DAV:  18    -0.960993488335E+03    0.10550E-04   -0.27671E-05   720   0.435E-02
   1 F= -.96099349E+03 E0= -.96099349E+03  d E =-.140573E-21
```

This is critic2's table, with the atoms in order of atomic number. Volumes are in bohr³, each of 0.14818 Å³. The last column has the valence electrons in each basin, and the columns cp, ncp and mult, which label the sites, aren't used. Nor are Pop and Lap, the sums of the whole density and its Laplacian, which the cusps spoil.

```
* Integrated atomic properties
# Integrable properties 1 to 4
# Id   cp   ncp   Name  Z   mult     Volume            Pop             Lap          electrons
  1    1    1      Cl   17  --   2.18192973E+02  1.79773171E+01 -1.89391078E-01  7.69339329E+00
  2    2    2      Cl   17  --   2.20540764E+02  1.84388945E+01  1.21035513E+00  7.69802737E+00
  3    3    3      Cl   17  --   2.23774536E+02  1.89432691E+01 -6.58995731E-01  7.69475797E+00
  4    4    4      Cl   17  --   2.22681697E+02  1.72881079E+01 -3.48763490E-01  7.69740100E+00
  5    5    5      Cl   17  --   2.27549551E+02  1.75086093E+01 -3.77203435E-01  7.69643427E+00
  6    6    6      Cl   17  --   2.13705087E+02  1.75404483E+01 -8.62618416E-01  7.68611070E+00
  7    7    7      Cl   17  --   2.29118615E+02  1.77391216E+01 -1.09925223E-02  7.71338659E+00
  8    8    8      Cl   17  --   2.32230482E+02  1.73473709E+01 -9.04350679E-01  7.68116843E+00
  9    9    9      K    19  --   1.50612690E+02  1.95028668E+01 -9.40706974E-01  8.13792947E+00
  10   10   10     K    19  --   1.51761317E+02  1.81459161E+01  4.72689228E-01  8.14212101E+00
  11   11   11     Br   35  --   2.60879137E+02  3.45943540E+01  4.54657543E-01  7.65525716E+00
  12   12   12     Br   35  --   2.42964263E+02  3.40703241E+01  2.51211714E+00  7.64075246E+00
  13   13   13     Br   35  --   2.69816901E+02  3.57636494E+01  1.05660980E+00  7.36986704E+00
  14   14   14     Br   35  --   2.54168584E+02  4.41091561E+01  3.52918824E+00  7.26488357E+00
  15   15   15     Br   35  --   2.57441812E+02  3.50102943E+01  5.56100711E-02  7.27178258E+00
  16   16   16     Br   35  --   2.64779449E+02  3.39583176E+01  1.19227688E-01  7.36888554E+00
  17   17   17     Br   35  --   2.63915738E+02  3.43683318E+01 -5.89788167E-01  7.65824145E+00
  18   18   18     Br   35  --   2.77286198E+02  3.65768594E+01 -2.00942792E-03  7.54121960E+00
  19   19   19     Br   35  --   2.81167580E+02  3.47400091E+01 -2.51731320E-01  7.53758355E+00
  20   20   20     Br   35  --   2.62833089E+02  3.42270558E+01 -3.52578640E+00  7.64122743E+00
  21   21   21     Br   35  --   2.36503711E+02  3.37291764E+01 -1.10303815E+00  7.31596227E+00
  22   22   22     Br   35  --   2.36593295E+02  3.39417481E+01  6.69742888E-01  7.32532957E+00
  23   23   23     Br   35  --   2.82882749E+02  3.54677856E+01  5.11964033E-01  7.31170003E+00
  24   24   24     Br   35  --   2.82462510E+02  3.38118718E+01  5.95065742E-01  7.30961052E+00
  25   25   25     Br   35  --   2.66827436E+02  3.39188712E+01 -1.32118116E-02  7.31116687E+00
  26   26   26     Br   35  --   2.91170680E+02  3.47635015E+01 -2.66095353E-01  7.47575097E+00
  27   27   27     Br   35  --   2.86833445E+02  3.40387309E+01 -1.55648890E-01  7.47134164E+00
  28   28   28     Br   35  --   2.68301256E+02  3.37467232E+01  6.57760091E-03  7.30938103E+00
  29   29   29     Br   35  --   2.55745228E+02  3.45497325E+01 -3.96813247E-01  7.56070170E+00
  30   30   30     Br   35  --   2.59498898E+02  3.53537065E+01 -8.90933767E-01  7.56220513E+00
  31   31   31     Br   35  --   2.60632651E+02  3.42614479E+01 -6.16519614E-01  7.45481568E+00
  32   32   32     Br   35  --   2.61802092E+02  3.42905891E+01 -7.78130797E-02  7.45863945E+00
  33   33   33     Br   35  --   2.67487254E+02  3.39821665E+01  2.48114296E-01  7.31330962E+00
  34   34   34     Br   35  --   2.63240175E+02  3.39926187E+01 -1.64680633E-01  7.30455345E+00
  35   35   35     Br   35  --   2.56129473E+02  3.39524004E+01 -1.19404002E-01  7.46527504E+00
  36   36   36     Br   35  --   2.55629716E+02  3.45745547E+01  2.22485126E-01  7.45929296E+00
  37   37   37     Br   35  --   2.65620602E+02  3.55453590E+01  1.88857640E+00  7.61500089E+00
  38   38   38     Br   35  --   2.69426728E+02  3.46159624E+01  1.63698089E+00  7.62069719E+00
  39   39   39     Br   35  --   2.78036029E+02  3.40229506E+01 -3.39692212E-01  7.56461478E+00
  40   40   40     Br   35  --   2.78889840E+02  3.86838363E+01  1.24618347E-01  7.56150376E+00
  41   41   41     Br   35  --   2.75963808E+02  3.39837924E+01  5.26506612E-01  7.50922454E+00
  42   42   42     Br   35  --   2.70163654E+02  3.41557999E+01  9.88959685E-01  7.50792228E+00
  43   43   43     Br   35  --   2.83175869E+02  3.38820333E+01 -5.78143828E-02  7.29512603E+00
  44   44   44     Br   35  --   2.82710930E+02  3.37826312E+01  2.50901320E-01  7.29067803E+00
  45   45   45     Br   35  --   2.97493640E+02  3.42662476E+01 -2.49450981E+00  7.65179755E+00
  46   46   46     Br   35  --   2.92808739E+02  3.40529318E+01  3.19820359E-03  7.64532135E+00
  47   47   47     Te   52  --   1.34543020E+02  4.83419984E+01 -5.46708964E-01  4.57967453E+00
  48   48   48     Te   52  --   1.34416655E+02  4.88131757E+01  4.41457304E-02  4.57868264E+00
  49   49   49     Te   52  --   1.51727836E+02  4.86941634E+01 -2.86955431E-01  4.57683116E+00
  50   50   50     Te   52  --   1.51383860E+02  4.92738772E+01 -2.68100123E-01  4.58566154E+00
  51   51   51     Te   52  --   1.54210486E+02  4.92095109E+01 -3.04533953E-01  4.58339219E+00
  52   52   52     Te   52  --   1.55785239E+02  4.84243777E+01 -5.40644355E-01  4.58093364E+00
  53   53   53     Er   68  --   1.03118350E+02  6.37741549E+01 -1.00398297E+00  7.05285188E+00
  54   54   54     Er   68  --   1.02566826E+02  6.18084417E+01  1.58295087E-01  7.03764314E+00
  55   55   55     Er   68  --   9.98226299E+01  6.26152188E+01  3.06614394E-01  6.96634414E+00
  56   56   56     Er   68  --   1.01986822E+02  6.20720392E+01 -1.24767282E+00  7.01766481E+00
  57   57   57     Er   68  --   1.00841335E+02  6.52647973E+01 -1.66501153E-01  7.01354661E+00
  58   58   58     Er   68  --   9.86854066E+01  7.24374338E+01  2.13041116E+00  6.96541913E+00
------------------------------------------------------------------------------------------------
  Sum                            1.32405393E+04  2.11394663E+03 -7.67386155E-12  4.15999998E+02
```

critic2 took 36.6 s, reading the grids included, with 16 threads (AMD EPYC).

The basins hold 416.000 of the cell's 416 valence electrons, and fill 1962.05 of its 1962.05 Å³. An atom's charge is the valence count that the calculation gives it, less the electrons N in its basin. Its radius is that of a sphere of the basin's volume.

| Site | Atoms | Fractional position | Valence | N | Charge (e) | Volume (Å³) | Radius (Å) |
| --- | --- | --- | --- | --- | --- | --- | --- |
| K1 | 1 | 0.249 0.520 0.147 | 9 | 8.138 | +0.862 | 22.32 | 1.75 |
| K2 | 1 | 0.020 0.990 0.640 | 9 | 8.142 | +0.858 | 22.49 | 1.75 |
| Er1 | 1 | 0.998 0.167 0.167 | 9 | 7.053 | +1.947 | 15.28 | 1.54 |
| Er2 | 1 | 0.420 0.346 0.666 | 9 | 7.038 | +1.962 | 15.20 | 1.54 |
| Er3 | 1 | 0.916 0.604 0.430 | 9 | 6.966 | +2.034 | 14.79 | 1.52 |
| Er4 | 1 | 0.754 0.899 0.930 | 9 | 7.018 | +1.982 | 15.11 | 1.53 |
| Er5 | 1 | 0.170 0.995 0.005 | 9 | 7.013 | +1.987 | 14.94 | 1.53 |
| Er6 | 1 | 0.421 0.516 0.507 | 9 | 6.965 | +2.035 | 14.62 | 1.52 |
| Te1 | 1 | 0.406 0.255 0.267 | 6 | 4.580 | +1.420 | 19.94 | 1.68 |
| Te2 | 1 | 0.916 0.254 0.764 | 6 | 4.579 | +1.421 | 19.92 | 1.68 |
| Te3 | 1 | 0.513 0.711 0.246 | 6 | 4.577 | +1.423 | 22.48 | 1.75 |
| Te4 | 1 | 0.480 0.786 0.740 | 6 | 4.586 | +1.414 | 22.43 | 1.75 |
| Te5 | 1 | 0.628 0.946 0.488 | 6 | 4.583 | +1.417 | 22.85 | 1.76 |
| Te6 | 1 | 0.823 0.554 0.989 | 6 | 4.581 | +1.419 | 23.08 | 1.77 |
| Br1 | 1 | 0.494 0.928 0.075 | 7 | 7.655 | -0.655 | 38.66 | 2.10 |
| Br2 | 1 | 0.072 0.846 0.006 | 7 | 7.641 | -0.641 | 36.00 | 2.05 |
| Br3 | 1 | 0.140 0.115 0.768 | 7 | 7.370 | -0.370 | 39.98 | 2.12 |
| Br4 | 1 | 0.808 0.772 0.188 | 7 | 7.265 | -0.265 | 37.66 | 2.08 |
| Br5 | 1 | 0.837 0.724 0.685 | 7 | 7.272 | -0.272 | 38.15 | 2.09 |
| Br6 | 1 | 0.491 0.394 0.273 | 7 | 7.369 | -0.369 | 39.24 | 2.11 |
| Br7 | 1 | 0.025 0.883 0.792 | 7 | 7.658 | -0.658 | 39.11 | 2.11 |
| Br8 | 1 | 0.313 0.100 0.239 | 7 | 7.541 | -0.541 | 41.09 | 2.14 |
| Br9 | 1 | 0.671 0.410 0.740 | 7 | 7.538 | -0.538 | 41.66 | 2.15 |
| Br10 | 1 | 0.925 0.017 0.153 | 7 | 7.641 | -0.641 | 38.95 | 2.10 |
| Br11 | 1 | 0.355 0.782 0.614 | 7 | 7.316 | -0.316 | 35.05 | 2.03 |
| Br12 | 1 | 0.375 0.715 0.121 | 7 | 7.325 | -0.325 | 35.06 | 2.03 |
| Br13 | 1 | 0.708 0.247 0.899 | 7 | 7.312 | -0.312 | 41.92 | 2.15 |
| Br14 | 1 | 0.192 0.258 0.402 | 7 | 7.310 | -0.310 | 41.86 | 2.15 |
| Br15 | 1 | 0.747 0.952 0.342 | 7 | 7.311 | -0.311 | 39.54 | 2.11 |
| Br16 | 1 | 0.270 0.034 0.472 | 7 | 7.476 | -0.476 | 43.15 | 2.18 |
| Br17 | 1 | 0.549 0.467 0.979 | 7 | 7.471 | -0.471 | 42.50 | 2.16 |
| Br18 | 1 | 0.936 0.550 0.843 | 7 | 7.309 | -0.309 | 39.76 | 2.12 |
| Br19 | 1 | 0.737 0.552 0.170 | 7 | 7.561 | -0.561 | 37.90 | 2.08 |
| Br20 | 1 | 0.537 0.949 0.668 | 7 | 7.562 | -0.562 | 38.45 | 2.09 |
| Br21 | 1 | 0.749 0.181 0.317 | 7 | 7.455 | -0.455 | 38.62 | 2.10 |
| Br22 | 1 | 0.187 0.327 0.816 | 7 | 7.459 | -0.459 | 38.80 | 2.10 |
| Br23 | 1 | 0.725 0.077 0.513 | 7 | 7.313 | -0.313 | 39.64 | 2.12 |
| Br24 | 1 | 0.052 0.424 0.014 | 7 | 7.305 | -0.305 | 39.01 | 2.10 |
| Br25 | 1 | 0.105 0.637 0.002 | 7 | 7.465 | -0.465 | 37.95 | 2.08 |
| Br26 | 1 | 0.987 0.863 0.504 | 7 | 7.459 | -0.459 | 37.88 | 2.08 |
| Br27 | 1 | 0.649 0.740 0.406 | 7 | 7.615 | -0.615 | 39.36 | 2.11 |
| Br28 | 1 | 0.630 0.762 0.905 | 7 | 7.621 | -0.621 | 39.92 | 2.12 |
| Br29 | 1 | 0.666 0.242 0.110 | 7 | 7.565 | -0.565 | 41.20 | 2.14 |
| Br30 | 1 | 0.158 0.273 0.608 | 7 | 7.561 | -0.561 | 41.33 | 2.14 |
| Br31 | 1 | 0.655 0.193 0.690 | 7 | 7.509 | -0.509 | 40.89 | 2.14 |
| Br32 | 1 | 0.082 0.318 0.195 | 7 | 7.508 | -0.508 | 40.03 | 2.12 |
| Br33 | 1 | 0.359 0.659 0.786 | 7 | 7.295 | -0.295 | 41.96 | 2.16 |
| Br34 | 1 | 0.266 0.838 0.291 | 7 | 7.291 | -0.291 | 41.89 | 2.15 |
| Br35 | 1 | 0.224 0.152 0.018 | 7 | 7.652 | -0.652 | 44.08 | 2.19 |
| Br36 | 1 | 0.634 0.358 0.518 | 7 | 7.645 | -0.645 | 43.39 | 2.18 |
| Cl1 | 1 | 0.143 0.464 0.452 | 7 | 7.693 | -0.693 | 32.33 | 1.98 |
| Cl2 | 1 | 0.850 0.040 0.945 | 7 | 7.698 | -0.698 | 32.68 | 1.98 |
| Cl3 | 1 | 0.438 0.980 0.876 | 7 | 7.695 | -0.695 | 33.16 | 1.99 |
| Cl4 | 1 | 0.674 0.526 0.377 | 7 | 7.697 | -0.697 | 33.00 | 1.99 |
| Cl5 | 1 | 0.677 0.579 0.565 | 7 | 7.696 | -0.696 | 33.72 | 2.00 |
| Cl6 | 1 | 0.173 0.652 0.503 | 7 | 7.686 | -0.686 | 31.67 | 1.96 |
| Cl7 | 1 | 0.155 0.616 0.300 | 7 | 7.713 | -0.713 | 33.95 | 2.01 |
| Cl8 | 1 | 0.229 0.490 0.649 | 7 | 7.681 | -0.681 | 34.41 | 2.02 |

For an error bar the charges were found again in r²SCAN with lighter settings: 500 eV, a 2×1×1 mesh, a grid of 90×216×216 points and no rVV10.

```
* Integrated atomic properties
# Integrable properties 1 to 4
# Id   cp   ncp   Name  Z   mult     Volume            Pop             Lap          electrons
  1    1    1      Cl   17  --   2.18209280E+02  1.78584354E+01  1.89913007E+00  7.69254691E+00
  2    2    2      Cl   17  --   2.20514298E+02  1.73430335E+01 -3.04685988E+00  7.69714590E+00
  3    3    3      Cl   17  --   2.23739415E+02  1.70406497E+01  1.12992520E-01  7.69397876E+00
  4    4    4      Cl   17  --   2.22534960E+02  1.70344465E+01  1.75928070E+00  7.69644297E+00
  5    5    5      Cl   17  --   2.27471041E+02  2.34822736E+01  2.95090001E-02  7.69540280E+00
  6    6    6      Cl   17  --   2.13598097E+02  1.71142911E+01 -4.95467603E-01  7.68523176E+00
  7    7    7      Cl   17  --   2.29133853E+02  1.97795573E+01  1.67261149E+00  7.71375569E+00
  8    8    8      Cl   17  --   2.32183043E+02  1.74483445E+01 -4.28939001E-01  7.68029509E+00
  9    9    9      K    19  --   1.50674314E+02  1.74480288E+01  4.52069298E-01  8.13585333E+00
  10   10   10     K    19  --   1.51827581E+02  1.82847847E+01  6.69035526E-01  8.14009025E+00
  11   11   11     Br   35  --   2.60916834E+02  3.40841363E+01  3.25892538E-02  7.65528282E+00
  12   12   12     Br   35  --   2.42900781E+02  3.40940271E+01 -3.75242702E+00  7.64056046E+00
  13   13   13     Br   35  --   2.69504504E+02  3.38856575E+01 -3.91766335E+00  7.36710737E+00
  14   14   14     Br   35  --   2.54235946E+02  3.36595076E+01  2.18811070E-02  7.26143660E+00
  15   15   15     Br   35  --   2.57536603E+02  3.37991340E+01  4.26579820E-01  7.26883226E+00
  16   16   16     Br   35  --   2.64402481E+02  4.41295976E+01  2.77169377E+00  7.36574005E+00
  17   17   17     Br   35  --   2.63919922E+02  3.51745906E+01 -5.74292655E-01  7.65896540E+00
  18   18   18     Br   35  --   2.77327629E+02  3.40776265E+01 -1.28497698E-02  7.54061281E+00
  19   19   19     Br   35  --   2.81138492E+02  3.39621437E+01  1.96240720E-01  7.53708856E+00
  20   20   20     Br   35  --   2.62640992E+02  3.49227610E+01 -5.76341808E+00  7.64060945E+00
  21   21   21     Br   35  --   2.36396507E+02  3.39687385E+01 -2.46573012E+00  7.31279462E+00
  22   22   22     Br   35  --   2.36475642E+02  3.38763483E+01 -6.05446774E-01  7.32215314E+00
  23   23   23     Br   35  --   2.82631902E+02  3.39186228E+01  6.57153058E-01  7.30854565E+00
  24   24   24     Br   35  --   2.82203107E+02  3.46640813E+01 -3.35290327E-01  7.30647136E+00
  25   25   25     Br   35  --   2.66567469E+02  3.53791779E+01 -1.70469485E-01  7.30800863E+00
  26   26   26     Br   35  --   2.91431781E+02  3.44513710E+01  9.06555557E-01  7.47604107E+00
  27   27   27     Br   35  --   2.87107869E+02  3.38752289E+01  1.79250854E-01  7.47132715E+00
  28   28   28     Br   35  --   2.68037356E+02  3.63360206E+01 -6.62371672E-02  7.30633969E+00
  29   29   29     Br   35  --   2.55659073E+02  3.40894812E+01  9.94583515E-01  7.56183730E+00
  30   30   30     Br   35  --   2.59420515E+02  3.45544403E+01  1.30286841E+00  7.56320138E+00
  31   31   31     Br   35  --   2.60673750E+02  3.38531304E+01 -6.10456831E-02  7.45377683E+00
  32   32   32     Br   35  --   2.61830742E+02  3.40584874E+01 -9.86641010E-02  7.45760422E+00
  33   33   33     Br   35  --   2.67361670E+02  3.42003381E+01 -1.50694105E-01  7.31038749E+00
  34   34   34     Br   35  --   2.63169228E+02  3.39437643E+01  1.38818846E-01  7.30222963E+00
  35   35   35     Br   35  --   2.55987399E+02  3.38201869E+01  4.48515884E-01  7.46410664E+00
  36   36   36     Br   35  --   2.55568873E+02  3.53960582E+01  2.80575793E+00  7.45849998E+00
  37   37   37     Br   35  --   2.65433800E+02  3.41087372E+01  2.24900059E-01  7.61505454E+00
  38   38   38     Br   35  --   2.69282265E+02  3.40011049E+01 -4.15759639E+00  7.62079045E+00
  39   39   39     Br   35  --   2.78044050E+02  3.47346837E+01 -1.14746012E-01  7.56433986E+00
  40   40   40     Br   35  --   2.78880406E+02  3.42047768E+01  1.05106722E-02  7.56124624E+00
  41   41   41     Br   35  --   2.76034656E+02  3.46707542E+01  9.68364772E-02  7.50873945E+00
  42   42   42     Br   35  --   2.70270641E+02  3.52201239E+01 -4.02006156E+00  7.50744759E+00
  43   43   43     Br   35  --   2.83025903E+02  3.38364825E+01 -6.65356614E-01  7.29177967E+00
  44   44   44     Br   35  --   2.82701752E+02  7.01181080E+01 -7.88686140E-01  7.28773497E+00
  45   45   45     Br   35  --   2.97396265E+02  5.41319217E+01  2.79950451E+00  7.65133318E+00
  46   46   46     Br   35  --   2.92792120E+02  3.56141070E+01 -3.05922664E+00  7.64507578E+00
  47   47   47     Te   52  --   1.34839788E+02  4.83284810E+01 -2.79913649E+00  4.58717589E+00
  48   48   48     Te   52  --   1.34712241E+02  4.98149513E+01 -4.80963263E-02  4.58606863E+00
  49   49   49     Te   52  --   1.51981166E+02  4.94019334E+01  3.15899341E-01  4.58634577E+00
  50   50   50     Te   52  --   1.51681564E+02  5.35359431E+01  7.36957101E-01  4.59539896E+00
  51   51   51     Te   52  --   1.54373051E+02  4.71684672E+01  1.55562713E-01  4.59174174E+00
  52   52   52     Te   52  --   1.55934398E+02  4.85748803E+01  1.29112464E+00  4.58927199E+00
  53   53   53     Er   68  --   1.03241210E+02  1.05743159E+02  7.88582934E+00  7.05374542E+00
  54   54   54     Er   68  --   1.02663450E+02  6.38040224E+01  5.66156846E-01  7.03842348E+00
  55   55   55     Er   68  --   1.00120174E+02  6.13234049E+01  4.17775072E-01  6.96806258E+00
  56   56   56     Er   68  --   1.02218527E+02  6.80998582E+01  5.72573729E+00  7.01851356E+00
  57   57   57     Er   68  --   1.01050964E+02  6.79353828E+01  1.12506827E-02  7.01448215E+00
  58   58   58     Er   68  --   9.89279943E+01  6.07543322E+01 -1.16760777E-01  6.96692677E+00
------------------------------------------------------------------------------------------------
  Sum                            1.32405393E+04  2.21013412E+03  1.18710042E-11  4.16000003E+02
```

critic2 took 13.0 s, reading the grids included, with 16 threads (Intel(R) Xeon(R) Processor).

Then they were found with those settings in the hybrid HSE06.

```
       N       E                     dE             d eps       ncg     rms          rms(c)
DAV:   1    -0.234160585361E+03   -0.23416E+03   -0.60181E+00  1256   0.783E+00    0.253E+00
DAV:   2    -0.234251866904E+03   -0.91282E-01   -0.71463E-01  1856   0.402E+00    0.252E+00
DAV:   3    -0.234245959093E+03    0.59078E-02   -0.56082E-02  1864   0.983E-01    0.206E+00
DAV:   4    -0.234238981552E+03    0.69775E-02   -0.83777E-03  1128   0.482E-01    0.166E+00
DAV:   5    -0.234236699121E+03    0.22824E-02   -0.15682E-02  1096   0.360E-01    0.122E+00
DAV:   6    -0.234235795279E+03    0.90384E-03   -0.23639E-03   712   0.357E-01    0.942E-01
DAV:   7    -0.234235330716E+03    0.46456E-03   -0.25544E-03   616   0.307E-01    0.718E-01
DAV:   8    -0.234235175953E+03    0.15476E-03   -0.19052E-03   568   0.384E-01    0.537E-01
DAV:   9    -0.234235207968E+03   -0.32016E-04   -0.21571E-03   600   0.311E-01    0.424E-01
DAV:  10    -0.234235282189E+03   -0.74220E-04   -0.14056E-03   528   0.356E-01    0.309E-01
DAV:  11    -0.234235380347E+03   -0.98159E-04   -0.13348E-03   504   0.295E-01    0.251E-01
DAV:  12    -0.234235489200E+03   -0.10885E-03   -0.11824E-03   504   0.328E-01    0.180E-01
DAV:  13    -0.234235592214E+03   -0.10301E-03   -0.10556E-03   504   0.270E-01    0.152E-01
DAV:  14    -0.234235685646E+03   -0.93432E-04   -0.90318E-04   504   0.290E-01
   1 F= -.23423569E+03 E0= -.23423569E+03  d E =-.405400E-14
```

```
* Integrated atomic properties
# Integrable properties 1 to 4
# Id   cp   ncp   Name  Z   mult     Volume            Pop             Lap          electrons
  1    1    1      Cl   17  --   2.18043772E+02  1.78617645E+01  1.84596531E+00  7.69600377E+00
  2    2    2      Cl   17  --   2.20347659E+02  1.73467569E+01 -3.04690633E+00  7.70105755E+00
  3    3    3      Cl   17  --   2.23687280E+02  1.70452272E+01  9.50779360E-02  7.69814631E+00
  4    4    4      Cl   17  --   2.22527019E+02  1.70390059E+01  1.69242640E+00  7.70062284E+00
  5    5    5      Cl   17  --   2.27351274E+02  2.34858080E+01  3.78927420E-02  7.69914708E+00
  6    6    6      Cl   17  --   2.13511903E+02  1.71191186E+01 -4.64403284E-01  7.68990564E+00
  7    7    7      Cl   17  --   2.29224809E+02  1.97883363E+01  1.51657148E+00  7.72218287E+00
  8    8    8      Cl   17  --   2.32156575E+02  1.74526502E+01 -4.24236721E-01  7.68510516E+00
  9    9    9      K    19  --   1.50869420E+02  1.74489200E+01  5.40949520E-01  8.13590044E+00
  10   10   10     K    19  --   1.52013921E+02  1.82861070E+01  6.47469107E-01  8.14051057E+00
  11   11   11     Br   35  --   2.60855781E+02  3.40865908E+01 -2.06141657E-02  7.65791147E+00
  12   12   12     Br   35  --   2.42918712E+02  3.40985134E+01 -3.70119669E+00  7.64486124E+00
  13   13   13     Br   35  --   2.69239944E+02  3.38856163E+01 -4.00687737E+00  7.36724164E+00
  14   14   14     Br   35  --   2.54188155E+02  3.36581997E+01  1.59621919E-01  7.26007703E+00
  15   15   15     Br   35  --   2.57554212E+02  3.37988601E+01  4.06420256E-01  7.26837794E+00
  16   16   16     Br   35  --   2.64191253E+02  4.41297246E+01  2.44291522E+00  7.36606236E+00
  17   17   17     Br   35  --   2.64206254E+02  3.51838505E+01 -5.57896419E-01  7.66773474E+00
  18   18   18     Br   35  --   2.77908386E+02  3.40920377E+01 -1.03189405E+00  7.55515116E+00
  19   19   19     Br   35  --   2.81779072E+02  3.39765177E+01  2.08372041E-01  7.55158761E+00
  20   20   20     Br   35  --   2.62667643E+02  3.49264698E+01 -5.89587345E+00  7.64471726E+00
  21   21   21     Br   35  --   2.36317563E+02  3.39678425E+01 -2.23155382E+00  7.31166164E+00
  22   22   22     Br   35  --   2.36376933E+02  3.38756775E+01 -5.90446399E-01  7.32111882E+00
  23   23   23     Br   35  --   2.82492875E+02  3.39205463E+01  1.20807021E+00  7.31096021E+00
  24   24   24     Br   35  --   2.82053109E+02  3.46658140E+01 -2.60056587E-01  7.30881715E+00
  25   25   25     Br   35  --   2.66551556E+02  3.53818435E+01  1.77924230E-01  7.31060271E+00
  26   26   26     Br   35  --   2.91937077E+02  3.44650186E+01  9.66202315E-01  7.48921715E+00
  27   27   27     Br   35  --   2.87619885E+02  3.38889708E+01  5.10208961E-02  7.48455923E+00
  28   28   28     Br   35  --   2.68008393E+02  3.63382321E+01 -6.74513803E-02  7.30839838E+00
  29   29   29     Br   35  --   2.56568312E+02  3.41137925E+01  8.86953846E-01  7.58519413E+00
  30   30   30     Br   35  --   2.60334040E+02  3.45789941E+01  1.24488980E+00  7.58672596E+00
  31   31   31     Br   35  --   2.60852569E+02  3.38607413E+01 -1.35154506E-01  7.46170061E+00
  32   32   32     Br   35  --   2.62016649E+02  3.40662794E+01 -1.00212417E-01  7.46568079E+00
  33   33   33     Br   35  --   2.67036713E+02  3.41965024E+01 -9.31804594E-02  7.30621639E+00
  34   34   34     Br   35  --   2.62805684E+02  3.39397734E+01  1.79407112E-01  7.29782941E+00
  35   35   35     Br   35  --   2.56442611E+02  3.38338518E+01  5.94900082E-01  7.47734758E+00
  36   36   36     Br   35  --   2.56005684E+02  3.54089828E+01  2.64280554E+00  7.47109045E+00
  37   37   37     Br   35  --   2.66211283E+02  3.41235700E+01  1.76119828E-01  7.62983446E+00
  38   38   38     Br   35  --   2.70024730E+02  3.40155677E+01 -4.00269834E+00  7.63521909E+00
  39   39   39     Br   35  --   2.78657017E+02  3.47488408E+01  4.57951406E-02  7.57862045E+00
  40   40   40     Br   35  --   2.79500742E+02  3.42189873E+01 -3.06940324E-02  7.57565603E+00
  41   41   41     Br   35  --   2.76391837E+02  3.46807287E+01  5.78603996E-02  7.51861251E+00
  42   42   42     Br   35  --   2.70611031E+02  3.52300619E+01 -3.75220355E+00  7.51738794E+00
  43   43   43     Br   35  --   2.83122267E+02  3.38381737E+01 -6.54618649E-01  7.29355647E+00
  44   44   44     Br   35  --   2.82858384E+02  7.01202213E+01 -2.51777827E-01  7.28985564E+00
  45   45   45     Br   35  --   2.97635862E+02  5.41349992E+01  2.36184923E+00  7.65503685E+00
  46   46   46     Br   35  --   2.93004717E+02  3.56169561E+01 -3.08842956E+00  7.64867340E+00
  47   47   47     Te   52  --   1.33496581E+02  4.82819566E+01 -2.18382599E+00  4.54159498E+00
  48   48   48     Te   52  --   1.33354981E+02  4.97680247E+01 -4.58252024E-02  4.54013515E+00
  49   49   49     Te   52  --   1.50783077E+02  4.93681838E+01  4.82776575E-01  4.55354845E+00
  50   50   50     Te   52  --   1.50440347E+02  5.35017852E+01  5.83352697E-01  4.56207661E+00
  51   51   51     Te   52  --   1.52941528E+02  4.71293971E+01  1.09281773E-01  4.55369159E+00
  52   52   52     Te   52  --   1.54515676E+02  4.85364777E+01  1.21148613E+00  4.55187811E+00
  53   53   53     Er   68  --   1.03267257E+02  1.05734555E+02  7.52402121E+00  7.04550403E+00
  54   54   54     Er   68  --   1.02690068E+02  6.37954544E+01  5.46684251E-01  7.02981323E+00
  55   55   55     Er   68  --   1.00118106E+02  6.13140526E+01  4.20762871E-01  6.95811783E+00
  56   56   56     Er   68  --   1.02233100E+02  6.80912366E+01  5.61282081E+00  7.00961692E+00
  57   57   57     Er   68  --   1.01077240E+02  6.79266829E+01  7.73992061E-02  7.00544360E+00
  58   58   58     Er   68  --   9.89408084E+01  6.07447158E+01 -1.18038882E-01  6.95670402E+00
------------------------------------------------------------------------------------------------
  Sum                            1.32405393E+04  2.21013357E+03 -1.75946618E-11  4.16000003E+02
```

The error bar is the root of the sum of the squares of the two changes in each element's mean. It covers the settings and the choice between these two functionals, and not the choice of how to divide space.

| Element | First run (e) | Lighter settings (e) | HSE06 (e) | ± |
| --- | --- | --- | --- | --- |
| K | +0.860 | +0.862 | +0.862 | 0.002 |
| Er | +1.991 | +1.990 | +1.999 | 0.009 |
| Te | +1.419 | +1.411 | +1.450 | 0.040 |
| Br | -0.462 | -0.460 | -0.467 | 0.007 |
| Cl | -0.695 | -0.694 | -0.699 | 0.005 |

Hirshfeld's rule divides space otherwise. It shares the density at each point among the atoms in proportion to their free, neutral densities, and usually gives smaller charges. Here it was applied to the smooth valence density of the first run.

```
* Integrated atomic properties
# Integrable properties 1 to 4
# Id   cp   ncp   Name  Z   mult     Volume            Pop             Lap          electrons
  1    1    1      Cl   17  --   1.74296726E+02  1.74818364E+01 -9.88988709E-01  7.18922797E+00
  2    2    2      Cl   17  --   1.75424351E+02  1.79387351E+01 -1.00758879E+00  7.18881848E+00
  3    3    3      Cl   17  --   1.74649697E+02  1.84330827E+01 -1.04830433E+00  7.17577553E+00
  4    4    4      Cl   17  --   1.73045567E+02  1.67780598E+01 -1.02682039E+00  7.17901245E+00
  5    5    5      Cl   17  --   1.82060888E+02  1.70138198E+01 -9.78401249E-01  7.19345243E+00
  6    6    6      Cl   17  --   1.68418718E+02  1.70398248E+01 -9.94191977E-01  7.17662758E+00
  7    7    7      Cl   17  --   1.75788386E+02  1.72809715E+01 -9.92319027E-01  7.24944645E+00
  8    8    8      Cl   17  --   1.85729237E+02  1.68490935E+01 -9.79239652E-01  7.17379593E+00
  9    9    9      K    19  --   2.77748480E+02  2.02398566E+01  1.79632714E+00  8.85387830E+00
  10   10   10     K    19  --   2.85195867E+02  1.88774846E+01  1.75604831E+00  8.85149170E+00
  11   11   11     Br   35  --   2.21019354E+02  3.41170420E+01 -8.25461238E-01  7.17860892E+00
  12   12   12     Br   35  --   2.03602387E+02  3.35917896E+01 -8.26440230E-01  7.16225028E+00
  13   13   13     Br   35  --   2.36596624E+02  3.54690717E+01 -5.50978812E-01  7.07124989E+00
  14   14   14     Br   35  --   2.38015573E+02  4.38652068E+01 -4.11748859E-01  7.01338166E+00
  15   15   15     Br   35  --   2.41761473E+02  3.47706129E+01 -3.95046406E-01  7.02474263E+00
  16   16   16     Br   35  --   2.32488148E+02  3.36621899E+01 -5.45399545E-01  7.06865196E+00
  17   17   17     Br   35  --   2.14323886E+02  3.39344070E+01 -8.31616136E-01  7.22577777E+00
  18   18   18     Br   35  --   2.42159258E+02  3.61943979E+01 -6.87921257E-01  7.15655177E+00
  19   19   19     Br   35  --   2.44877544E+02  3.43598287E+01 -6.78702704E-01  7.15520577E+00
  20   20   20     Br   35  --   2.22158655E+02  3.37458799E+01 -8.27165577E-01  7.16011775E+00
  21   21   21     Br   35  --   2.15377189E+02  3.34607226E+01 -4.84917923E-01  7.04195405E+00
  22   22   22     Br   35  --   2.14864309E+02  3.36672911E+01 -5.04735529E-01  7.04583483E+00
  23   23   23     Br   35  --   2.62572418E+02  3.52289522E+01 -3.96787125E-01  7.06596899E+00
  24   24   24     Br   35  --   2.61893278E+02  3.35730329E+01 -3.95657621E-01  7.06381052E+00
  25   25   25     Br   35  --   2.49620532E+02  3.36884712E+01 -3.84459185E-01  7.07389760E+00
  26   26   26     Br   35  --   2.55998976E+02  3.44777650E+01 -5.34154799E-01  7.18799741E+00
  27   27   27     Br   35  --   2.53561466E+02  3.37534131E+01 -5.29767687E-01  7.18372841E+00
  28   28   28     Br   35  --   2.51616607E+02  3.35155369E+01 -3.78225594E-01  7.07134560E+00
  29   29   29     Br   35  --   2.15874406E+02  3.42024849E+01 -7.32720860E-01  7.21478236E+00
  30   30   30     Br   35  --   2.18137683E+02  3.50061172E+01 -7.34610194E-01  7.21574318E+00
  31   31   31     Br   35  --   2.34935160E+02  3.38973982E+01 -6.56067412E-01  7.08753050E+00
  32   32   32     Br   35  --   2.34968168E+02  3.39244707E+01 -6.56414013E-01  7.08933007E+00
  33   33   33     Br   35  --   2.45144169E+02  3.37001172E+01 -5.08628509E-01  7.02650384E+00
  34   34   34     Br   35  --   2.42377171E+02  3.37179567E+01 -5.00937997E-01  7.02477885E+00
  35   35   35     Br   35  --   2.28099193E+02  3.36606552E+01 -5.50037028E-01  7.17095706E+00
  36   36   36     Br   35  --   2.28334057E+02  3.42871312E+01 -5.41574149E-01  7.16934563E+00
  37   37   37     Br   35  --   2.23641719E+02  3.51589095E+01 -7.10227908E-01  7.22763148E+00
  38   38   38     Br   35  --   2.26733603E+02  3.42283531E+01 -7.10972121E-01  7.23188212E+00
  39   39   39     Br   35  --   2.37652050E+02  3.36318058E+01 -7.18777849E-01  7.17158360E+00
  40   40   40     Br   35  --   2.37539981E+02  3.82918763E+01 -7.20732819E-01  7.16755333E+00
  41   41   41     Br   35  --   2.31391215E+02  3.35755109E+01 -7.82861709E-01  7.09942680E+00
  42   42   42     Br   35  --   2.27584653E+02  3.37469500E+01 -7.81490194E-01  7.09745972E+00
  43   43   43     Br   35  --   2.65436435E+02  3.36529115E+01 -3.70752628E-01  7.05891519E+00
  44   44   44     Br   35  --   2.65575269E+02  3.35560365E+01 -3.71631912E-01  7.05701653E+00
  45   45   45     Br   35  --   2.48428578E+02  3.37780358E+01 -8.39163248E-01  7.16404995E+00
  46   46   46     Br   35  --   2.46125901E+02  3.35720912E+01 -8.23029656E-01  7.16503270E+00
  47   47   47     Te   52  --   1.99780969E+02  4.92800455E+01  1.60609277E+00  5.54474253E+00
  48   48   48     Te   52  --   2.00370756E+02  4.97517416E+01  1.60992110E+00  5.54403008E+00
  49   49   49     Te   52  --   2.13812214E+02  4.96005996E+01  1.58935316E+00  5.50986029E+00
  50   50   50     Te   52  --   2.13660704E+02  5.01782003E+01  1.55757677E+00  5.51586936E+00
  51   51   51     Te   52  --   2.19094716E+02  5.01280538E+01  1.54976373E+00  5.52911775E+00
  52   52   52     Te   52  --   2.21157806E+02  4.93443986E+01  1.54984081E+00  5.52810281E+00
  53   53   53     Er   68  --   2.47433571E+02  6.52840303E+01  2.69883141E+00  8.56021659E+00
  54   54   54     Er   68  --   2.51380613E+02  6.33229806E+01  2.76923415E+00  8.55452853E+00
  55   55   55     Er   68  --   2.52715520E+02  6.41472081E+01  2.97065924E+00  8.51942396E+00
  56   56   56     Er   68  --   2.48123588E+02  6.35814722E+01  2.77791366E+00  8.53533590E+00
  57   57   57     Er   68  --   2.38134136E+02  6.67692603E+01  2.75660104E+00  8.52623518E+00
  58   58   58     Er   68  --   2.42029736E+02  7.39614527E+01  2.92750726E+00  8.51040963E+00
------------------------------------------------------------------------------------------------
  Sum                            1.32405393E+04  2.11394663E+03 -3.64613673E-10  4.15999998E+02
```

critic2 took 45.5 s, reading the grids included, with 16 threads (AMD EPYC).

| Element | Valence | Mean N | Hirshfeld charge (e) | Bader charge (e) |
| --- | --- | --- | --- | --- |
| K | 9 | 8.853 | +0.147 | +0.860 |
| Er | 9 | 8.534 | +0.466 | +1.991 |
| Te | 6 | 5.529 | +0.471 | +1.419 |
| Br | 7 | 7.122 | -0.122 | -0.462 |
| Cl | 7 | 7.191 | -0.191 | -0.695 |

The nominal charges are oxidation states that were assumed with the composition, and not calculated, so they need not be this structure's. Against them the mean Bader charges are K +0.86 for +1 (86%), Er +1.99 for +3 (66%), Te +1.42 for +4 (35%), Br -0.46 for -1 (46%) and Cl -0.70 for -1 (70%).

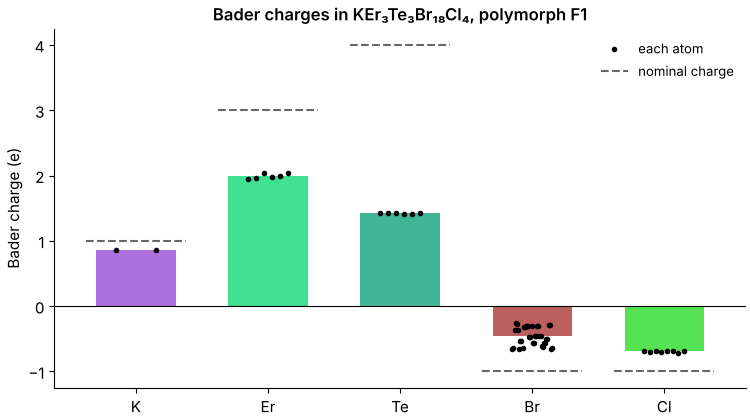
Ordering F1-117 (P1). The Bader charge of each atom (dots) and each element's mean (bars), with the assumed nominal charges (dashed).

Neighbours are pairs with no third atom in the sphere that they span, and within 1.2 times either atom's nearest distance, with each distance scaled by the two covalent radii. A contact with under a fifth of the density of the densest one between the same elements is left out, as is one whose line dips twice. Along each pair's straight line the density of all electrons was interpolated, and its least value found. That lies close to the bond critical point of an unbent bond. It is low where closed shells touch, and higher where electrons are shared. Its place divides the distance into two radii.

| Pair | Distance (Å) | In the cell | Least density (e/Å³) | First radius (Å) | Second radius (Å) |
| --- | --- | --- | --- | --- | --- |
| Te3–Br4 | 2.478 | 1 | 0.630 | 1.19 | 1.29 |
| Te4–Br5 | 2.487 | 1 | 0.618 | 1.19 | 1.29 |
| Te3–Br34 | 2.514 | 1 | 0.593 | 1.21 | 1.31 |
| Te4–Br33 | 2.515 | 1 | 0.591 | 1.21 | 1.31 |
| Te6–Br24 | 2.518 | 1 | 0.591 | 1.21 | 1.31 |
| Te1–Br14 | 2.519 | 1 | 0.584 | 1.21 | 1.31 |
| Te2–Br13 | 2.522 | 1 | 0.581 | 1.21 | 1.31 |
| Te5–Br23 | 2.523 | 1 | 0.587 | 1.21 | 1.31 |
| Te5–Br15 | 2.524 | 1 | 0.583 | 1.21 | 1.31 |
| Te6–Br18 | 2.524 | 1 | 0.582 | 1.21 | 1.31 |
| Te4–Br11 | 2.531 | 1 | 0.580 | 1.21 | 1.32 |
| Te3–Br12 | 2.538 | 1 | 0.573 | 1.22 | 1.32 |
| Te1–Br6 | 2.561 | 1 | 0.546 | 1.23 | 1.33 |
| Te2–Br3 | 2.566 | 1 | 0.541 | 1.23 | 1.33 |
| Te5–Br26 | 2.648 | 1 | 0.463 | 1.27 | 1.38 |
| Te6–Br25 | 2.648 | 1 | 0.462 | 1.27 | 1.38 |
| Te6–Br17 | 2.657 | 1 | 0.457 | 1.28 | 1.38 |
| Te5–Br16 | 2.667 | 1 | 0.449 | 1.28 | 1.39 |
| Te1–Br21 | 2.721 | 1 | 0.410 | 1.33 | 1.39 |
| Te2–Br22 | 2.726 | 1 | 0.407 | 1.34 | 1.39 |
| Te1–Br32 | 2.782 | 1 | 0.368 | 1.36 | 1.42 |
| Te2–Br31 | 2.782 | 1 | 0.368 | 1.36 | 1.42 |
| Te1–Br8 | 2.909 | 1 | 0.293 | 1.43 | 1.48 |
| Te2–Br9 | 2.910 | 1 | 0.293 | 1.43 | 1.48 |
| Te2–Br30 | 2.943 | 1 | 0.275 | 1.44 | 1.50 |
| Te1–Br29 | 2.956 | 1 | 0.269 | 1.45 | 1.51 |
| Te3–Br19 | 3.059 | 1 | 0.222 | 1.50 | 1.56 |
| Te4–Br20 | 3.072 | 1 | 0.217 | 1.51 | 1.57 |
| Te5–Br20 | 3.084 | 1 | 0.213 | 1.51 | 1.57 |
| Te6–Br19 | 3.095 | 1 | 0.208 | 1.52 | 1.58 |
| Er3–Cl7 | 2.559 | 1 | 0.397 | 1.25 | 1.31 |
| Er2–Cl8 | 2.580 | 1 | 0.383 | 1.26 | 1.32 |
| Er5–Cl2 | 2.582 | 1 | 0.383 | 1.27 | 1.32 |
| Er6–Cl1 | 2.597 | 1 | 0.370 | 1.27 | 1.32 |
| Er5–Cl3 | 2.600 | 1 | 0.366 | 1.27 | 1.33 |
| Er6–Cl5 | 2.601 | 1 | 0.367 | 1.27 | 1.33 |
| Er6–Cl6 | 2.605 | 1 | 0.363 | 1.25 | 1.35 |
| Er6–Cl4 | 2.608 | 1 | 0.360 | 1.25 | 1.36 |
| Er3–Cl6 | 2.622 | 1 | 0.347 | 1.26 | 1.36 |
| Er4–Cl3 | 2.635 | 1 | 0.338 | 1.26 | 1.37 |
| Er6–Cl8 | 2.638 | 1 | 0.335 | 1.27 | 1.37 |
| Er3–Cl1 | 2.641 | 1 | 0.336 | 1.29 | 1.35 |
| Er3–Cl4 | 2.648 | 1 | 0.327 | 1.27 | 1.38 |
| Er4–Cl2 | 2.653 | 1 | 0.327 | 1.27 | 1.38 |
| Er3–Cl5 | 2.662 | 1 | 0.320 | 1.28 | 1.38 |
| Er4–Br28 | 2.712 | 1 | 0.352 | 1.27 | 1.44 |
| Er4–Br7 | 2.724 | 1 | 0.336 | 1.28 | 1.44 |
| Er1–Br10 | 2.727 | 1 | 0.338 | 1.28 | 1.45 |
| Er3–Br27 | 2.728 | 1 | 0.340 | 1.28 | 1.45 |
| Er1–Br29 | 2.729 | 1 | 0.339 | 1.28 | 1.45 |
| Er2–Br30 | 2.730 | 1 | 0.339 | 1.28 | 1.45 |
| Er2–Br36 | 2.735 | 1 | 0.335 | 1.29 | 1.45 |
| Er2–Br9 | 2.739 | 1 | 0.335 | 1.29 | 1.45 |
| Er1–Br8 | 2.740 | 1 | 0.334 | 1.29 | 1.45 |
| Er1–Br35 | 2.744 | 1 | 0.327 | 1.29 | 1.45 |
| Er5–Br2 | 2.753 | 1 | 0.321 | 1.29 | 1.46 |
| Er4–Br2 | 2.756 | 1 | 0.316 | 1.30 | 1.46 |
| Er5–Br1 | 2.759 | 1 | 0.318 | 1.30 | 1.46 |
| Er5–Br10 | 2.790 | 1 | 0.294 | 1.31 | 1.48 |
| Er4–Br1 | 2.796 | 1 | 0.294 | 1.31 | 1.48 |
| Er5–Br35 | 2.800 | 1 | 0.288 | 1.32 | 1.48 |
| Er6–Br36 | 2.808 | 1 | 0.284 | 1.32 | 1.49 |
| Er1–Br32 | 2.832 | 1 | 0.269 | 1.33 | 1.50 |
| Er2–Br22 | 2.833 | 1 | 0.272 | 1.33 | 1.50 |
| Er1–Br21 | 2.835 | 1 | 0.270 | 1.33 | 1.50 |
| Er2–Br31 | 2.844 | 1 | 0.263 | 1.34 | 1.51 |
| K1–Cl7 | 3.085 | 1 | 0.087 | 1.45 | 1.64 |
| K2–Br7 | 3.167 | 1 | 0.091 | 1.46 | 1.71 |
| K2–Br16 | 3.245 | 1 | 0.082 | 1.46 | 1.78 |
| K1–Br17 | 3.292 | 1 | 0.074 | 1.48 | 1.81 |
| K2–Br26 | 3.347 | 1 | 0.066 | 1.51 | 1.84 |
| K1–Br25 | 3.348 | 1 | 0.065 | 1.51 | 1.84 |
| K1–Br19 | 3.388 | 1 | 0.059 | 1.52 | 1.86 |
| K2–Br23 | 3.397 | 1 | 0.058 | 1.53 | 1.87 |
| K1–Br6 | 3.446 | 1 | 0.051 | 1.55 | 1.90 |
| K2–Br20 | 3.452 | 1 | 0.052 | 1.55 | 1.90 |
| K2–Br3 | 3.458 | 1 | 0.049 | 1.56 | 1.90 |
| K1–Br24 | 3.510 | 1 | 0.046 | 1.58 | 1.93 |
| K1–Br19 | 3.583 | 1 | 0.041 | 1.61 | 1.97 |
| K1–Br12 | 3.591 | 1 | 0.038 | 1.62 | 1.98 |
| K2–Br20 | 3.592 | 1 | 0.040 | 1.62 | 1.98 |
| K1–Br32 | 3.841 | 1 | 0.021 | 1.73 | 2.11 |

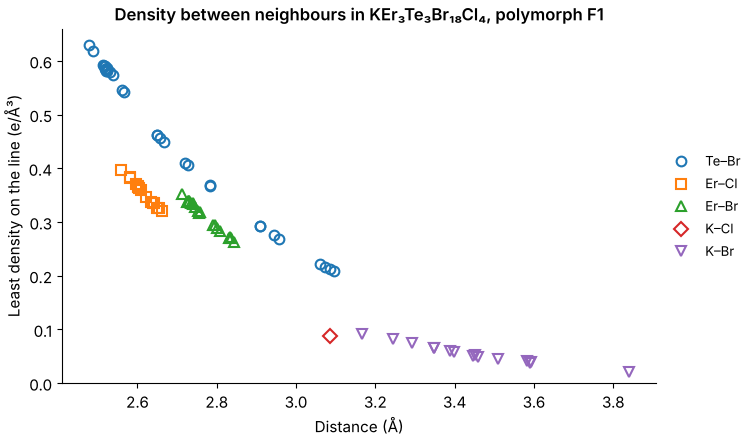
Ordering F1-117 (P1). The least electron density on the straight line between each pair of neighbours, against their distance.

This is the density in e/Å³ along the densest contact of each pair of elements, against the share of the way from the first atom to the second.

| Share | Te–Br, 2.48 Å | Er–Cl, 2.56 Å | Er–Br, 2.71 Å | K–Cl, 3.09 Å | K–Br, 3.17 Å |
| --- | --- | --- | --- | --- | --- |
| 0.15 | 29.1 | 33.3 | 25.8 | 4.16 | 4.05 |
| 0.20 | 12.8 | 10 | 8.15 | 2.66 | 2.5 |
| 0.25 | 4.67 | 4.64 | 3.78 | 1.36 | 1.23 |
| 0.30 | 1.9 | 2.32 | 1.81 | 0.627 | 0.555 |
| 0.35 | 1.04 | 1.16 | 0.883 | 0.283 | 0.248 |
| 0.40 | 0.745 | 0.632 | 0.492 | 0.139 | 0.126 |
| 0.45 | 0.645 | 0.431 | 0.363 | 0.0908 | 0.0914 |
| 0.50 | 0.633 | 0.401 | 0.364 | 0.0949 | 0.105 |
| 0.55 | 0.688 | 0.48 | 0.447 | 0.14 | 0.159 |
| 0.60 | 0.811 | 0.652 | 0.603 | 0.235 | 0.262 |
| 0.65 | 1.01 | 0.929 | 0.846 | 0.414 | 0.443 |
| 0.70 | 1.33 | 1.32 | 1.19 | 0.725 | 0.741 |
| 0.75 | 2.07 | 1.77 | 1.75 | 1.21 | 1.2 |
| 0.80 | 5.28 | 2.23 | 3.56 | 1.79 | 2.08 |
| 0.85 | 21.8 | 4.8 | 14.3 | 2.6 | 6.62 |

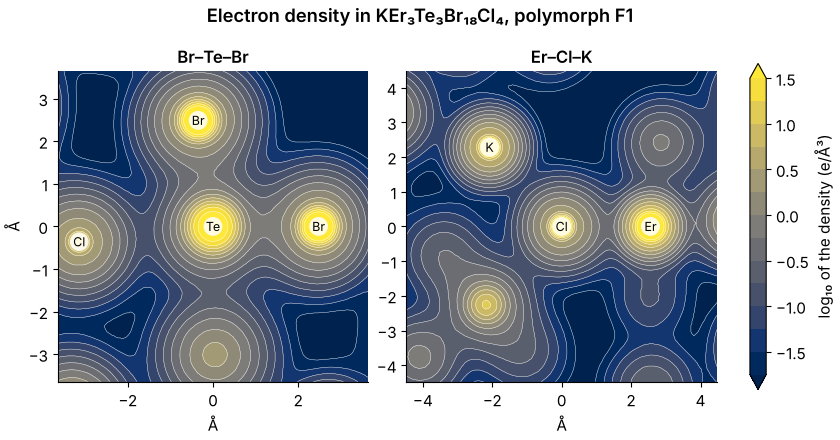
Ordering F1-117 (P1). The density of all electrons in planes through Br–Te–Br and Er–Cl–K, with contours a quarter of a decade apart. Atoms within 0.35 Å of a plane are labelled.

The electron localisation function, ELF, is near 1 where electrons pair, 0.5 in a uniform gas, and near 0 between closed shells. It was found from the smooth valence orbitals on a grid of 42×108×108 points, so it is only qualitative near a nucleus, and means nothing inside the cores. These are its values along the same lines.

| Share | Te–Br | Er–Cl | Er–Br | K–Cl | K–Br |
| --- | --- | --- | --- | --- | --- |
| 0.25 | 0.76 | 0.28 | 0.31 | 0.86 | 0.86 |
| 0.30 | 0.78 | 0.34 | 0.35 | 0.78 | 0.75 |
| 0.35 | 0.78 | 0.30 | 0.29 | 0.48 | 0.39 |
| 0.40 | 0.76 | 0.23 | 0.23 | 0.12 | 0.08 |
| 0.45 | 0.75 | 0.22 | 0.25 | 0.03 | 0.04 |
| 0.50 | 0.74 | 0.34 | 0.43 | 0.07 | 0.12 |
| 0.55 | 0.75 | 0.59 | 0.68 | 0.34 | 0.49 |
| 0.60 | 0.76 | 0.78 | 0.82 | 0.70 | 0.77 |
| 0.65 | 0.76 | 0.85 | 0.86 | 0.83 | 0.86 |
| 0.70 | 0.74 | 0.87 | 0.87 | 0.88 | 0.89 |
| 0.75 | 0.69 | 0.84 | 0.85 | 0.89 | 0.90 |

| Pair | Mean ELF where the density is least |
| --- | --- |
| Te–Br | 0.59 |
| Er–Cl | 0.26 |
| Er–Br | 0.27 |
| K–Cl | 0.03 |
| K–Br | 0.02 |

Its maxima above 0.6 that lie over 0.45 Å from every nucleus mark bonding pairs, lone pairs, or the closed outer shell of an anion or a cation. One this close to a heavy atom can lie inside its core. In a void with almost no density the function is unreliable. Those over 0.5 Å beyond the nearest atom's covalent radius aren't listed. This is the highest beside each site.

| Nearest site | ELF | Fractional position | Distance (Å) | Next nearest | Its distance (Å) |
| --- | --- | --- | --- | --- | --- |
| Te6 | 0.96 | 0.738 0.593 0.000 | 0.79 | Br25 | 2.77 |
| Te5 | 0.96 | 0.571 0.907 0.500 | 0.83 | Br16 | 2.78 |
| Te3 | 0.96 | 0.500 0.676 0.287 | 0.92 | Cl7 | 2.72 |
| Te4 | 0.96 | 0.452 0.824 0.778 | 0.91 | Br28 | 2.81 |
| Te1 | 0.93 | 0.452 0.241 0.231 | 0.66 | Br29 | 2.34 |
| Te2 | 0.93 | 0.952 0.269 0.731 | 0.64 | Br30 | 2.34 |
| Br24 | 0.92 | 0.976 0.389 0.019 | 0.87 | Te6 | 2.87 |
| Br23 | 0.92 | 0.619 0.111 0.509 | 0.85 | Te5 | 2.83 |
| Br11 | 0.92 | 0.310 0.741 0.620 | 0.82 | Te4 | 2.79 |
| Br12 | 0.92 | 0.286 0.759 0.130 | 0.87 | Te3 | 2.80 |
| Br4 | 0.92 | 0.786 0.815 0.213 | 0.84 | Te3 | 2.78 |
| Br15 | 0.92 | 0.643 0.972 0.324 | 0.84 | Te5 | 2.87 |
| Br5 | 0.92 | 0.833 0.722 0.639 | 0.82 | Te4 | 2.76 |
| Br34 | 0.92 | 0.310 0.843 0.333 | 0.86 | Te3 | 2.74 |
| Br33 | 0.92 | 0.333 0.667 0.833 | 0.82 | Te4 | 2.77 |
| Br18 | 0.92 | 0.905 0.509 0.833 | 0.80 | Te6 | 2.78 |
| Br3 | 0.92 | 0.119 0.102 0.815 | 0.84 | Te2 | 2.88 |
| Br14 | 0.92 | 0.167 0.213 0.407 | 0.83 | Te1 | 2.83 |
| Br13 | 0.92 | 0.619 0.287 0.898 | 0.82 | Te2 | 2.78 |
| Br21 | 0.92 | 0.714 0.139 0.333 | 0.83 | Te1 | 2.97 |
| Br6 | 0.92 | 0.595 0.389 0.241 | 0.81 | Te1 | 2.82 |
| Br22 | 0.91 | 0.119 0.370 0.833 | 0.83 | Te2 | 3.04 |
| Br32 | 0.91 | 0.000 0.343 0.231 | 0.83 | Te1 | 3.05 |
| Br31 | 0.91 | 0.595 0.167 0.722 | 0.80 | Te2 | 3.10 |
| Br26 | 0.91 | 0.071 0.870 0.463 | 0.85 | Te5 | 3.01 |
| Br25 | 0.91 | 0.190 0.630 0.963 | 0.80 | Te6 | 2.99 |
| Br17 | 0.91 | 0.500 0.491 0.944 | 0.80 | Te6 | 2.89 |
| Br16 | 0.91 | 0.238 0.009 0.435 | 0.86 | Te5 | 2.98 |
| Br9 | 0.91 | 0.619 0.426 0.787 | 0.87 | Te2 | 3.21 |
| Br8 | 0.91 | 0.286 0.083 0.287 | 0.87 | Te1 | 3.18 |
| Br29 | 0.91 | 0.667 0.287 0.093 | 0.82 | Er1 | 3.18 |
| Br30 | 0.91 | 0.071 0.296 0.583 | 0.83 | Br14 | 3.18 |
| Br10 | 0.90 | 0.810 0.009 0.157 | 0.82 | Er1 | 3.23 |
| Br2 | 0.90 | 0.167 0.806 0.991 | 0.86 | Br25 | 2.98 |
| Br36 | 0.90 | 0.762 0.352 0.509 | 0.85 | Er2 | 3.25 |
| Br1 | 0.90 | 0.476 0.889 0.102 | 0.82 | Br12 | 3.16 |
| Br35 | 0.90 | 0.333 0.167 0.009 | 0.82 | Er1 | 3.22 |
| Br20 | 0.90 | 0.643 0.963 0.676 | 0.85 | K2 | 2.66 |
| Br28 | 0.90 | 0.524 0.759 0.935 | 0.82 | Er4 | 3.10 |
| Br19 | 0.90 | 0.857 0.537 0.176 | 0.84 | K1 | 2.59 |
| Br27 | 0.90 | 0.548 0.731 0.435 | 0.82 | Er3 | 2.97 |
| Cl6 | 0.90 | 0.190 0.694 0.509 | 0.77 | Br11 | 2.92 |
| Cl3 | 0.90 | 0.452 0.019 0.852 | 0.78 | Br3 | 3.01 |
| Cl1 | 0.90 | 0.167 0.426 0.426 | 0.78 | Br14 | 2.87 |
| Cl5 | 0.90 | 0.667 0.602 0.602 | 0.76 | Br5 | 3.11 |
| Cl4 | 0.90 | 0.738 0.491 0.352 | 0.76 | Er3 | 2.99 |
| Cl2 | 0.90 | 0.762 0.074 0.963 | 0.77 | Er5 | 3.07 |
| Cl8 | 0.90 | 0.214 0.519 0.685 | 0.79 | Er2 | 3.00 |
| Br7 | 0.90 | 0.976 0.861 0.759 | 0.85 | K2 | 2.98 |
| Cl7 | 0.89 | 0.190 0.583 0.269 | 0.77 | K1 | 2.35 |
| K2 | 0.88 | 0.119 0.972 0.639 | 0.68 | Br20 | 2.95 |
| K1 | 0.88 | 0.190 0.556 0.157 | 0.67 | Cl7 | 2.69 |

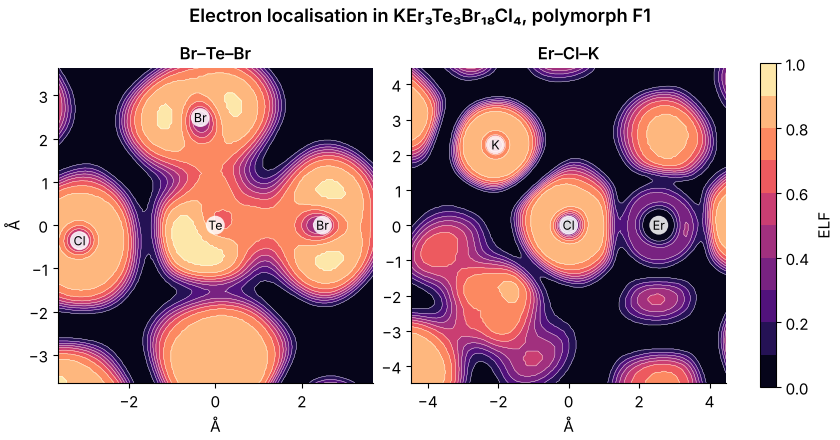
Ordering F1-117 (P1). The electron localisation function of the valence electrons in planes through Br–Te–Br and Er–Cl–K. Atoms within 0.35 Å of a plane are labelled, and values inside their cores mean nothing. Any specks or ragged edges where the density is low are numerical noise.

VASP averages an electron's electrostatic energy in the smooth density over a small sphere round each nucleus. Between atoms of one element, a lower energy tends to bind the core electrons more tightly. It isn't a core level, which also feels exchange and correlation, and the true shape of the atom's own shells inside its sphere. So calculated core levels can split by more or less. These are VASP's values in eV, with the atoms in order of atomic number.

```
 average (electrostatic) potential at core
       1-152.3983       2-152.4517       3-152.7086       4-152.6540       5-152.4260
       6-152.6552       7-152.1077       8-152.7634       9 -84.7695      10 -84.7814
      11 -68.8442      12 -69.0098      13 -69.4591      14 -69.7219      15 -69.6011
      16 -69.4443      17 -68.6425      18 -69.0607      19 -69.0711      20 -69.1137
      21 -69.6088      22 -69.6355      23 -69.4642      24 -69.4704      25 -69.3082
      26 -68.5985      27 -68.6102      28 -69.3080      29 -68.6305      30 -68.6127
      31 -69.6845      32 -69.6895      33 -69.7431      34 -69.7276      35 -68.6427
      36 -68.6618      37 -68.5905      38 -68.5545      39 -69.0348      40 -69.0591
      41 -69.6686      42 -69.6729      43 -69.3861      44 -69.4193      45 -69.1634
      46 -69.1094      47-100.9408      48-100.9535      49-100.9260      50-100.8832
      51-100.7063      52-100.7026      53 -41.8592      54 -41.8533      55 -41.5248
      56 -41.5484      57 -41.7153      58 -41.7063
```

| Site | Energy at the core (eV) | Below the element's mean (eV) | Madelung potential of the Bader charges (V) | Of the nominal charges (V) |
| --- | --- | --- | --- | --- |
| K1 | -84.769 | -0.01 | -5.94 | -7.49 |
| K2 | -84.781 | +0.01 | -5.84 | -7.48 |
| Er1 | -41.859 | +0.16 | -11.85 | -19.09 |
| Er2 | -41.853 | +0.15 | -12.15 | -19.33 |
| Er3 | -41.525 | -0.18 | -13.56 | -19.30 |
| Er4 | -41.548 | -0.15 | -12.69 | -18.71 |
| Er5 | -41.715 | +0.01 | -12.46 | -19.36 |
| Er6 | -41.706 | +0.01 | -13.30 | -19.94 |
| Te1 | -100.941 | +0.09 | -9.26 | -25.53 |
| Te2 | -100.954 | +0.10 | -9.25 | -25.48 |
| Te3 | -100.926 | +0.07 | -9.73 | -25.42 |
| Te4 | -100.883 | +0.03 | -9.66 | -25.26 |
| Te5 | -100.706 | -0.15 | -10.30 | -27.12 |
| Te6 | -100.703 | -0.15 | -10.32 | -27.16 |
| Br1 | -68.844 | -0.35 | +6.76 | +9.30 |
| Br2 | -69.010 | -0.19 | +6.57 | +9.59 |
| Br3 | -69.459 | +0.26 | +3.30 | +9.49 |
| Br4 | -69.722 | +0.53 | +1.94 | +8.46 |
| Br5 | -69.601 | +0.41 | +1.92 | +8.60 |
| Br6 | -69.444 | +0.25 | +3.24 | +9.47 |
| Br7 | -68.642 | -0.55 | +6.77 | +11.98 |
| Br8 | -69.061 | -0.13 | +5.22 | +9.39 |
| Br9 | -69.071 | -0.12 | +5.17 | +9.44 |
| Br10 | -69.114 | -0.08 | +6.47 | +8.40 |
| Br11 | -69.609 | +0.41 | +2.58 | +9.68 |
| Br12 | -69.635 | +0.44 | +2.68 | +9.40 |
| Br13 | -69.464 | +0.27 | +1.86 | +7.21 |
| Br14 | -69.470 | +0.28 | +1.76 | +7.01 |
| Br15 | -69.308 | +0.11 | +1.28 | +6.02 |
| Br16 | -68.599 | -0.60 | +2.92 | +6.67 |
| Br17 | -68.610 | -0.58 | +2.89 | +6.72 |
| Br18 | -69.308 | +0.11 | +1.35 | +6.35 |
| Br19 | -68.630 | -0.56 | +4.85 | +10.81 |
| Br20 | -68.613 | -0.58 | +4.88 | +10.95 |
| Br21 | -69.684 | +0.49 | +4.69 | +9.74 |
| Br22 | -69.689 | +0.49 | +4.75 | +9.85 |
| Br23 | -69.743 | +0.55 | +2.09 | +7.01 |
| Br24 | -69.728 | +0.53 | +1.99 | +6.99 |
| Br25 | -68.643 | -0.55 | +3.08 | +7.94 |
| Br26 | -68.662 | -0.53 | +3.09 | +8.14 |
| Br27 | -68.591 | -0.60 | +5.77 | +11.11 |
| Br28 | -68.555 | -0.64 | +5.85 | +11.17 |
| Br29 | -69.035 | -0.16 | +5.60 | +9.81 |
| Br30 | -69.059 | -0.14 | +5.54 | +9.75 |
| Br31 | -69.669 | +0.47 | +5.59 | +10.77 |
| Br32 | -69.673 | +0.48 | +5.59 | +10.83 |
| Br33 | -69.386 | +0.19 | +1.57 | +7.35 |
| Br34 | -69.419 | +0.22 | +1.56 | +7.22 |
| Br35 | -69.163 | -0.03 | +6.76 | +9.23 |
| Br36 | -69.109 | -0.09 | +6.54 | +8.91 |
| Cl1 | -152.398 | -0.12 | +7.83 | +10.95 |
| Cl2 | -152.452 | -0.07 | +8.10 | +11.41 |
| Cl3 | -152.709 | +0.19 | +8.29 | +12.83 |
| Cl4 | -152.654 | +0.13 | +8.13 | +12.58 |
| Cl5 | -152.426 | -0.09 | +7.69 | +10.55 |
| Cl6 | -152.655 | +0.13 | +7.49 | +10.74 |
| Cl7 | -152.108 | -0.41 | +7.57 | +12.62 |
| Cl8 | -152.763 | +0.24 | +7.44 | +9.68 |

The Madelung potentials are Ewald sums over point charges at the other nuclei. A higher one binds electrons more tightly, but it leaves out the atom's own charge and the shapes of its neighbours, so it need not follow small shifts. Their energy, E = ½ Σ qV, is -3.13 eV per atom with the Bader charges and -12.05 with the nominal ones.

### Ordering F2-1 (Cc)

The cell has 58 atoms, and these vectors in Å, which fix the axes x, y and z and all fractional coordinates: a₁ = (-6.8242, 0.0000, -0.0004); a₂ = (-3.4121, 16.5613, -0.0002); a₃ = (3.2709, 0.0000, -17.2676). The 4f electrons of Er are kept in the core, so their levels, moments and transitions are left out. The density is that of r²SCAN+rVV10 in VASP at 600 eV, on a 3×1×1 mesh of k-points, and is tabulated on a grid of 100×250×256 points.

```
       N       E                     dE             d eps       ncg     rms          rms(c)
DAV:   1    -0.961112095014E+03   -0.96111E+03   -0.91355E+00  1696   0.103E+01    0.398E+00
DAV:   2    -0.961088777495E+03    0.23318E-01   -0.78425E-01  2104   0.463E+00    0.727E+00
DAV:   3    -0.961103193331E+03   -0.14416E-01   -0.80760E-02  2112   0.102E+00    0.747E+00
DAV:   4    -0.961095595392E+03    0.75979E-02   -0.11156E-02  2080   0.511E-01    0.616E+00
DAV:   5    -0.961083675705E+03    0.11920E-01   -0.71965E-02  1648   0.623E-01    0.343E+00
DAV:   6    -0.961086304770E+03   -0.26291E-02   -0.24807E-02  1936   0.429E-01    0.345E+00
DAV:   7    -0.961085644645E+03    0.66013E-03   -0.14841E-03  2112   0.173E-01    0.346E+00
DAV:   8    -0.961085767329E+03   -0.12268E-03   -0.16361E-04  1656   0.536E-02    0.341E+00
DAV:   9    -0.961087510015E+03   -0.17427E-02   -0.11720E-03  1832   0.884E-02    0.363E+00
DAV:  10    -0.961083102420E+03    0.44076E-02   -0.49609E-03  1848   0.219E-01    0.175E+00
DAV:  11    -0.961094271252E+03   -0.11169E-01   -0.64071E-02  1744   0.543E-01    0.422E+00
DAV:  12    -0.961088794557E+03    0.54767E-02   -0.13779E-02  1960   0.406E-01    0.285E+00
DAV:  13    -0.961088871871E+03   -0.77315E-04   -0.19453E-03  1832   0.112E-01    0.283E+00
DAV:  14    -0.961089986766E+03   -0.11149E-02   -0.16446E-04  1520   0.595E-02    0.303E+00
DAV:  15    -0.961087321902E+03    0.26649E-02   -0.26203E-03  1784   0.169E-01    0.190E+00
DAV:  16    -0.961085227533E+03    0.20944E-02   -0.14751E-02  1856   0.248E-01    0.185E-01
DAV:  17    -0.961085529732E+03   -0.30220E-03   -0.28550E-03  1952   0.181E-01    0.264E-01
DAV:  18    -0.961085559339E+03   -0.29607E-04   -0.12475E-04  1248   0.528E-02    0.328E-01
DAV:  19    -0.961085562766E+03   -0.34266E-05   -0.24412E-05   712   0.394E-02
   1 F= -.96108556E+03 E0= -.96108556E+03  d E =-.515057E-21
```

This is critic2's table, with the atoms in order of atomic number. Volumes are in bohr³, each of 0.14818 Å³. The last column has the valence electrons in each basin, and the columns cp, ncp and mult, which label the sites, aren't used. Nor are Pop and Lap, the sums of the whole density and its Laplacian, which the cusps spoil.

```
* Integrated atomic properties
# Integrable properties 1 to 4
# Id   cp   ncp   Name  Z   mult     Volume            Pop             Lap          electrons
  1    1    1      Cl   17  --   2.19831252E+02  1.74376808E+01  2.58055701E+00  7.69548681E+00
  2    2    2      Cl   17  --   2.22369880E+02  1.73500959E+01  1.27936925E-01  7.69297775E+00
  3    3    1      Cl   17  --   2.19182243E+02  1.75929854E+01  2.64795919E-01  7.69454370E+00
  4    4    3      Cl   17  --   2.07554858E+02  1.80405110E+01 -4.10334232E-01  7.68532126E+00
  5    5    2      Cl   17  --   2.22903612E+02  1.71449734E+01  5.39660875E-01  7.69374486E+00
  6    6    4      Cl   17  --   2.21945413E+02  1.77794491E+01 -4.80447984E-01  7.69331435E+00
  7    7    4      Cl   17  --   2.22852540E+02  2.04720615E+01  3.15327001E-01  7.69479405E+00
  8    8    3      Cl   17  --   2.07757673E+02  1.80387073E+01  2.43769237E-01  7.68561190E+00
  9    9    5      K    19  --   1.51374775E+02  1.78708578E+01  1.21463846E-01  8.14231385E+00
  10   10   5      K    19  --   1.51246663E+02  1.75090482E+01  3.22377691E-02  8.14221083E+00
  11   11   6      Br   35  --   2.64720598E+02  3.43662196E+01 -3.44582464E-01  7.65735175E+00
  12   12   6      Br   35  --   2.64747343E+02  3.41706827E+01 -2.30647169E-01  7.65844593E+00
  13   13   7      Br   35  --   2.97101841E+02  3.41735944E+01  1.28386350E+00  7.65014039E+00
  14   14   7      Br   35  --   2.96565072E+02  3.47692647E+01  4.91468538E-01  7.64865657E+00
  15   15   8      Br   35  --   2.66300121E+02  3.42711176E+01 -4.68667319E-01  7.36642042E+00
  16   16   9      Br   35  --   2.53624814E+02  3.38301176E+01 -2.90509366E-01  7.27712875E+00
  17   17   9      Br   35  --   2.53172787E+02  3.39945443E+01  3.46208246E-01  7.27547938E+00
  18   18   8      Br   35  --   2.67055163E+02  3.43624855E+01 -1.74020931E+00  7.36869831E+00
  19   19   10     Br   35  --   2.75345561E+02  3.49608678E+01  1.20623898E+00  7.54014484E+00
  20   20   10     Br   35  --   2.75377204E+02  3.43120781E+01 -1.99367753E-01  7.53973686E+00
  21   21   11     Br   35  --   2.61908519E+02  3.45265873E+01 -2.90306984E-01  7.63784390E+00
  22   22   12     Br   35  --   2.34124325E+02  3.45592714E+01 -2.80941718E-01  7.31395223E+00
  23   23   12     Br   35  --   2.34075854E+02  3.42388704E+01  9.01827445E-02  7.31375535E+00
  24   24   13     Br   35  --   2.83282571E+02  3.58804660E+01 -6.58949185E-01  7.30966672E+00
  25   25   13     Br   35  --   2.83535949E+02  4.15435292E+01 -1.89008796E+00  7.30961628E+00
  26   26   14     Br   35  --   2.59087736E+02  3.37029499E+01 -1.02108370E+00  7.30621757E+00
  27   27   15     Br   35  --   2.87579915E+02  3.42698143E+01 -8.20740785E-01  7.47384126E+00
  28   28   15     Br   35  --   2.87332213E+02  3.43571364E+01 -6.76216741E-03  7.47514559E+00
  29   29   14     Br   35  --   2.59081303E+02  3.37020277E+01 -3.51963231E-01  7.30557305E+00
  30   30   16     Br   35  --   2.58924360E+02  3.41750538E+01  6.58336505E-01  7.56439912E+00
  31   31   16     Br   35  --   2.59373891E+02  3.45548071E+01  1.52660251E-01  7.56591502E+00
  32   32   11     Br   35  --   2.62534957E+02  3.44916992E+01  2.76049591E-01  7.63960004E+00
  33   33   17     Br   35  --   2.61072871E+02  3.41068257E+01  4.70925760E-02  7.45631117E+00
  34   34   18     Br   35  --   2.65616438E+02  3.37745887E+01 -1.30214139E-01  7.31496243E+00
  35   35   18     Br   35  --   2.65333199E+02  3.42625888E+01 -4.36591386E-02  7.31153072E+00
  36   36   19     Br   35  --   2.55381538E+02  3.39886363E+01 -2.91243914E-01  7.46270193E+00
  37   37   19     Br   35  --   2.54767878E+02  3.39244410E+01  5.65851195E-01  7.46035090E+00
  38   38   20     Br   35  --   2.65675147E+02  4.05053816E+01  3.57989188E-01  7.62207031E+00
  39   39   20     Br   35  --   2.65641695E+02  4.32044768E+01  2.53752595E+00  7.62194723E+00
  40   40   21     Br   35  --   2.79487840E+02  3.39899524E+01  6.40642857E-01  7.56449026E+00
  41   41   21     Br   35  --   2.79952356E+02  3.41381858E+01  2.02194280E+00  7.56542219E+00
  42   42   22     Br   35  --   2.72624745E+02  3.78570737E+01  1.14240522E-01  7.50870738E+00
  43   43   17     Br   35  --   2.60714437E+02  3.39552672E+01  4.65278238E-02  7.45473746E+00
  44   44   23     Br   35  --   2.77279777E+02  4.46501545E+01 -3.75634465E-02  7.29915944E+00
  45   45   23     Br   35  --   2.76330921E+02  3.81057487E+01  7.41109833E-01  7.29637358E+00
  46   46   22     Br   35  --   2.72302598E+02  3.58602936E+01  1.98018091E+00  7.50843974E+00
  47   47   24     Te   52  --   1.34627055E+02  4.92492089E+01 -3.35032340E-02  4.58069021E+00
  48   48   24     Te   52  --   1.34422217E+02  4.92531210E+01  5.63328264E-02  4.58003772E+00
  49   49   25     Te   52  --   1.51531723E+02  4.84120805E+01 -3.92043242E-02  4.58765589E+00
  50   50   25     Te   52  --   1.51068276E+02  4.87047953E+01 -3.80445802E-01  4.58631319E+00
  51   51   26     Te   52  --   1.53502574E+02  4.86202796E+01 -1.03994022E+00  4.58229975E+00
  52   52   26     Te   52  --   1.53928071E+02  4.82458570E+01 -1.12225605E+00  4.58370987E+00
  53   53   27     Er   68  --   1.03114520E+02  6.61122830E+01 -2.69118930E+00  7.05260347E+00
  54   54   27     Er   68  --   1.03375468E+02  6.39194339E+01  5.71277885E-02  7.05465827E+00
  55   55   28     Er   68  --   1.00622884E+02  6.31632946E+01  3.34203681E-01  6.98358468E+00
  56   56   28     Er   68  --   1.00880288E+02  6.76612428E+01 -3.73130558E+00  6.98422533E+00
  57   57   29     Er   68  --   9.93443342E+01  6.58307832E+01  1.61206737E-01  6.97928124E+00
  58   58   29     Er   68  --   9.93322635E+01  6.53054263E+01  6.33394831E-01  6.97968793E+00
------------------------------------------------------------------------------------------------
  Sum                            1.31698021E+04  2.13925098E+03  9.25115540E-12  4.16000001E+02
```

critic2 took 21.1 s, reading the grids included, with 16 threads (AMD EPYC).

The basins hold 416.000 of the cell's 416 valence electrons, and fill 1951.56 of its 1951.56 Å³. An atom's charge is the valence count that the calculation gives it, less the electrons N in its basin. Its radius is that of a sphere of the basin's volume.

| Site | Atoms | Fractional position | Valence | N | Charge (e) | Volume (Å³) | Radius (Å) |
| --- | --- | --- | --- | --- | --- | --- | --- |
| K | 2 | 0.991 0.234 0.140 | 9 | 8.142 | +0.858 | 22.42 | 1.75 |
| Er1 | 2 | 0.238 0.589 0.165 | 9 | 7.054 | +1.946 | 15.30 | 1.54 |
| Er2 | 2 | 0.344 0.144 0.433 | 9 | 6.984 | +2.016 | 14.93 | 1.53 |
| Er3 | 2 | 0.069 0.762 0.004 | 9 | 6.979 | +2.020 | 14.72 | 1.52 |
| Te1 | 2 | 0.830 0.499 0.264 | 6 | 4.580 | +1.420 | 19.93 | 1.68 |
| Te2 | 2 | 0.735 0.033 0.240 | 6 | 4.587 | +1.413 | 22.42 | 1.75 |
| Te3 | 2 | 0.620 0.806 0.486 | 6 | 4.583 | +1.417 | 22.78 | 1.76 |
| Br1 | 2 | 0.222 0.871 0.795 | 7 | 7.658 | -0.658 | 39.23 | 2.11 |
| Br2 | 2 | 0.016 0.604 0.017 | 7 | 7.649 | -0.649 | 43.99 | 2.19 |
| Br3 | 2 | 0.108 0.642 0.770 | 7 | 7.368 | -0.368 | 39.52 | 2.11 |
| Br4 | 2 | 0.439 0.971 0.185 | 7 | 7.276 | -0.276 | 37.55 | 2.08 |
| Br5 | 2 | 0.921 0.656 0.237 | 7 | 7.540 | -0.540 | 40.80 | 2.14 |
| Br6 | 2 | 0.047 0.259 0.652 | 7 | 7.639 | -0.639 | 38.86 | 2.10 |
| Br7 | 2 | 0.900 0.972 0.616 | 7 | 7.314 | -0.314 | 34.69 | 2.02 |
| Br8 | 2 | 0.537 0.505 0.898 | 7 | 7.310 | -0.310 | 42.00 | 2.16 |
| Br9 | 2 | 0.506 0.798 0.342 | 7 | 7.306 | -0.306 | 38.39 | 2.09 |
| Br10 | 2 | 0.982 0.718 0.472 | 7 | 7.474 | -0.474 | 42.60 | 2.17 |
| Br11 | 2 | 0.513 0.195 0.167 | 7 | 7.565 | -0.565 | 38.40 | 2.09 |
| Br12 | 2 | 0.057 0.428 0.815 | 7 | 7.455 | -0.455 | 38.66 | 2.10 |
| Br13 | 2 | 0.525 0.675 0.513 | 7 | 7.313 | -0.313 | 39.34 | 2.11 |
| Br14 | 2 | 0.147 0.110 0.001 | 7 | 7.462 | -0.462 | 37.80 | 2.08 |
| Br15 | 2 | 0.612 0.008 0.407 | 7 | 7.622 | -0.622 | 39.37 | 2.11 |
| Br16 | 2 | 0.574 0.514 0.108 | 7 | 7.565 | -0.565 | 41.45 | 2.15 |
| Br17 | 2 | 0.592 0.564 0.691 | 7 | 7.509 | -0.509 | 40.37 | 2.13 |
| Br18 | 2 | 0.881 0.096 0.785 | 7 | 7.298 | -0.298 | 41.02 | 2.14 |
| Cl1 | 2 | 0.397 0.713 0.947 | 7 | 7.695 | -0.695 | 32.53 | 1.98 |
| Cl2 | 2 | 0.750 0.826 0.064 | 7 | 7.693 | -0.693 | 32.99 | 1.99 |
| Cl3 | 2 | 0.179 0.901 0.003 | 7 | 7.685 | -0.685 | 30.77 | 1.94 |
| Cl4 | 2 | 0.804 0.776 0.875 | 7 | 7.694 | -0.694 | 32.96 | 1.99 |

For an error bar the charges were found again in r²SCAN with lighter settings: 500 eV, a 2×1×1 mesh, a grid of 90×200×216 points and no rVV10.

```
* Integrated atomic properties
# Integrable properties 1 to 4
# Id   cp   ncp   Name  Z   mult     Volume            Pop             Lap          electrons
  1    1    1      Cl   17  --   2.19503880E+02  1.69676163E+01 -1.63171177E-01  7.69367491E+00
  2    2    2      Cl   17  --   2.22517707E+02  1.75294123E+01  3.33726918E-01  7.69219380E+00
  3    3    1      Cl   17  --   2.18999518E+02  1.70461215E+01  2.09385689E-01  7.69289795E+00
  4    4    3      Cl   17  --   2.07186021E+02  1.74161158E+01 -1.34900747E+00  7.68335648E+00
  5    5    2      Cl   17  --   2.22934171E+02  1.85449016E+01  3.64347273E-01  7.69285306E+00
  6    6    4      Cl   17  --   2.22183553E+02  1.77403116E+01 -5.00790055E-01  7.69251246E+00
  7    7    4      Cl   17  --   2.22902485E+02  1.92987335E+01 -1.26050661E+00  7.69375285E+00
  8    8    3      Cl   17  --   2.07345677E+02  1.74033318E+01  1.46641591E+00  7.68347517E+00
  9    9    5      K    19  --   1.51545001E+02  1.90596415E+01 -8.34652826E+00  8.13977545E+00
  10   10   5      K    19  --   1.51443359E+02  1.83870482E+01  1.46972497E+00  8.13969015E+00
  11   11   6      Br   35  --   2.65028164E+02  3.48726677E+01  8.78516434E-02  7.65860695E+00
  12   12   6      Br   35  --   2.65051098E+02  3.41334132E+01 -5.37769488E-01  7.65945036E+00
  13   13   7      Br   35  --   2.96884564E+02  3.41657123E+01 -3.20292009E-01  7.64962664E+00
  14   14   7      Br   35  --   2.96460263E+02  3.54776922E+01 -2.67740955E-01  7.64839801E+00
  15   15   8      Br   35  --   2.65316811E+02  3.37692522E+01 -1.43908301E+00  7.36285358E+00
  16   16   9      Br   35  --   2.53972774E+02  3.41582601E+01  9.44460698E-01  7.27445728E+00
  17   17   9      Br   35  --   2.53613208E+02  4.33121054E+01  6.83715857E-01  7.27315747E+00
  18   18   8      Br   35  --   2.65885639E+02  3.37773615E+01 -1.30290255E+00  7.36445282E+00
  19   19   10     Br   35  --   2.75294817E+02  4.09053018E+01 -2.40630406E+00  7.53946712E+00
  20   20   10     Br   35  --   2.75334576E+02  3.86903859E+01  1.78583255E-01  7.53909015E+00
  21   21   11     Br   35  --   2.61616635E+02  3.54128075E+01  2.75361277E-01  7.63743431E+00
  22   22   12     Br   35  --   2.34174287E+02  3.58974300E+01  3.43040382E-01  7.31160043E+00
  23   23   12     Br   35  --   2.34133159E+02  3.40402468E+01  9.22378618E-01  7.31142157E+00
  24   24   13     Br   35  --   2.83104179E+02  3.78221108E+01  1.33528841E-01  7.30702002E+00
  25   25   13     Br   35  --   2.83304845E+02  3.88764987E+01 -9.30977805E-01  7.30702255E+00
  26   26   14     Br   35  --   2.58770486E+02  3.37398820E+01 -9.26028434E-01  7.30261882E+00
  27   27   15     Br   35  --   2.88107972E+02  3.41270920E+01 -1.43024235E+00  7.47471406E+00
  28   28   15     Br   35  --   2.87927821E+02  3.49261090E+01 -1.85778512E-01  7.47576416E+00
  29   29   14     Br   35  --   2.58756545E+02  3.37410359E+01 -1.03199504E+00  7.30205644E+00
  30   30   16     Br   35  --   2.58970245E+02  5.16666447E+01  1.06829451E+01  7.56551166E+00
  31   31   16     Br   35  --   2.59313966E+02  3.81638842E+01  1.77739657E+00  7.56663626E+00
  32   32   11     Br   35  --   2.62104508E+02  3.42967061E+01 -1.28304054E+00  7.63882304E+00
  33   33   17     Br   35  --   2.61315847E+02  3.41708728E+01 -2.37903462E-01  7.45569009E+00
  34   34   18     Br   35  --   2.65247897E+02  3.53663260E+01  3.50614677E-01  7.31060669E+00
  35   35   18     Br   35  --   2.65036354E+02  4.46292039E+01  1.59922148E+00  7.30816277E+00
  36   36   19     Br   35  --   2.55089003E+02  3.78126406E+01  1.06489207E+00  7.46135302E+00
  37   37   19     Br   35  --   2.54603799E+02  4.08023656E+01 -5.94813414E-02  7.45955835E+00
  38   38   20     Br   35  --   2.65165660E+02  3.42806929E+01 -3.10471623E-01  7.62157131E+00
  39   39   20     Br   35  --   2.65149963E+02  3.42134539E+01 -3.87678330E-01  7.62161020E+00
  40   40   21     Br   35  --   2.79862703E+02  3.39712030E+01  3.63486533E-01  7.56514092E+00
  41   41   21     Br   35  --   2.80228382E+02  3.43978937E+01  1.85441736E-01  7.56593579E+00
  42   42   22     Br   35  --   2.72568718E+02  3.46820095E+01 -7.08506829E-01  7.50830679E+00
  43   43   17     Br   35  --   2.61030018E+02  3.39095983E+01  4.78865831E-01  7.45442628E+00
  44   44   23     Br   35  --   2.76972046E+02  3.36598811E+01  6.43680199E-02  7.29477082E+00
  45   45   23     Br   35  --   2.76249751E+02  3.38312735E+01  1.36359107E+00  7.29288049E+00
  46   46   22     Br   35  --   2.72311868E+02  3.55093743E+01  1.60357028E+00  7.50809412E+00
  47   47   24     Te   52  --   1.35029134E+02  5.05674197E+01  1.41535228E+00  4.58813449E+00
  48   48   24     Te   52  --   1.34838072E+02  5.04868760E+01 -5.17070322E-01  4.58748364E+00
  49   49   25     Te   52  --   1.51701878E+02  4.89872828E+01  3.60266817E-01  4.59705469E+00
  50   50   25     Te   52  --   1.51371022E+02  4.89480151E+01  6.07703134E-01  4.59632146E+00
  51   51   26     Te   52  --   1.53596729E+02  5.14430782E+01  1.38942210E-01  4.59076524E+00
  52   52   26     Te   52  --   1.53896284E+02  4.95347240E+01  7.83082257E-02  4.59164952E+00
  53   53   27     Er   68  --   1.03280101E+02  6.06673581E+01 -8.89926049E-01  7.05381058E+00
  54   54   27     Er   68  --   1.03480516E+02  6.07044958E+01 -6.64424760E-01  7.05550855E+00
  55   55   28     Er   68  --   1.01186782E+02  6.45975977E+01 -3.24879949E-01  6.98611520E+00
  56   56   28     Er   68  --   1.01393584E+02  6.47957487E+01 -1.56178652E+00  6.98656293E+00
  57   57   29     Er   68  --   9.97623319E+01  6.14361490E+01 -1.79545696E-01  6.98187473E+00
  58   58   29     Er   68  --   9.97457421E+01  6.22222951E+01 -2.36541470E-02  6.98224788E+00
------------------------------------------------------------------------------------------------
  Sum                            1.31698021E+04  2.16099366E+03 -1.62393432E-11  4.16000003E+02
```

critic2 took 19.6 s, reading the grids included, with 16 threads (AMD EPYC).

Then they were found with those settings in the hybrid HSE06.

```
       N       E                     dE             d eps       ncg     rms          rms(c)
DAV:   1    -0.234159720794E+03   -0.23416E+03   -0.60228E+00  1240   0.782E+00    0.265E+00
DAV:   2    -0.234251009543E+03   -0.91289E-01   -0.71441E-01  1864   0.410E+00    0.256E+00
DAV:   3    -0.234245081506E+03    0.59280E-02   -0.54862E-02  1880   0.980E-01    0.207E+00
DAV:   4    -0.234238138271E+03    0.69432E-02   -0.72341E-03  1048   0.465E-01    0.161E+00
DAV:   5    -0.234235887034E+03    0.22512E-02   -0.15800E-02  1184   0.365E-01    0.120E+00
DAV:   6    -0.234234986604E+03    0.90043E-03   -0.19123E-03   704   0.338E-01    0.916E-01
DAV:   7    -0.234234528905E+03    0.45770E-03   -0.25760E-03   640   0.309E-01    0.701E-01
DAV:   8    -0.234234368845E+03    0.16006E-03   -0.18252E-03   568   0.367E-01    0.522E-01
DAV:   9    -0.234234368255E+03    0.58918E-06   -0.18741E-03   568   0.314E-01    0.413E-01
DAV:  10    -0.234234431658E+03   -0.63402E-04   -0.14199E-03   528   0.349E-01    0.298E-01
DAV:  11    -0.234234525416E+03   -0.93759E-04   -0.13392E-03   528   0.307E-01    0.245E-01
DAV:  12    -0.234234634102E+03   -0.10869E-03   -0.12086E-03   544   0.320E-01    0.172E-01
DAV:  13    -0.234234737816E+03   -0.10371E-03   -0.10686E-03   504   0.285E-01    0.148E-01
DAV:  14    -0.234234833305E+03   -0.95489E-04   -0.92712E-04   504   0.282E-01
   1 F= -.23423483E+03 E0= -.23423483E+03  d E =-.100930E-28
```

```
* Integrated atomic properties
# Integrable properties 1 to 4
# Id   cp   ncp   Name  Z   mult     Volume            Pop             Lap          electrons
  1    1    1      Cl   17  --   2.19333540E+02  1.69711958E+01 -5.11286100E-02  7.69739695E+00
  2    2    2      Cl   17  --   2.22380528E+02  1.75330830E+01  3.37044278E-01  7.69608624E+00
  3    3    1      Cl   17  --   2.18838536E+02  1.70497033E+01  2.29969021E-01  7.69661267E+00
  4    4    3      Cl   17  --   2.07073195E+02  1.74211287E+01 -1.33161132E+00  7.68828874E+00
  5    5    2      Cl   17  --   2.22790970E+02  1.85485352E+01  3.49690336E-01  7.69672253E+00
  6    6    4      Cl   17  --   2.22135844E+02  1.77448021E+01 -4.88664994E-01  7.69676113E+00
  7    7    4      Cl   17  --   2.22849028E+02  1.93031876E+01 -1.26837105E+00  7.69797996E+00
  8    8    3      Cl   17  --   2.07230492E+02  1.74083179E+01  1.47686019E+00  7.68837993E+00
  9    9    5      K    19  --   1.51729807E+02  1.90609664E+01 -8.32772218E+00  8.14016070E+00
  10   10   5      K    19  --   1.51627074E+02  1.83882949E+01  1.43481831E+00  8.14008066E+00
  11   11   6      Br   35  --   2.65361605E+02  3.48821341E+01  9.79798963E-02  7.66764283E+00
  12   12   6      Br   35  --   2.65401018E+02  3.41429423E+01 -5.27997734E-01  7.66854191E+00
  13   13   7      Br   35  --   2.97125214E+02  3.41687381E+01 -2.95691504E-01  7.65328837E+00
  14   14   7      Br   35  --   2.96700533E+02  3.54807345E+01 -2.49983323E-01  7.65205456E+00
  15   15   8      Br   35  --   2.65055602E+02  3.37690691E+01 -1.39397233E+00  7.36295775E+00
  16   16   9      Br   35  --   2.53976832E+02  3.41576308E+01  1.00702231E+00  7.27392167E+00
  17   17   9      Br   35  --   2.53613849E+02  4.33116347E+01  6.40677891E-01  7.27258161E+00
  18   18   8      Br   35  --   2.65632589E+02  3.37772971E+01 -1.43896034E+00  7.36463105E+00
  19   19   10     Br   35  --   2.75874247E+02  4.09197317E+01 -2.39741656E+00  7.55397442E+00
  20   20   10     Br   35  --   2.75910900E+02  3.87047723E+01  1.15217810E-01  7.55356865E+00
  21   21   11     Br   35  --   2.61700480E+02  3.54165525E+01  2.55967202E-01  7.64152719E+00
  22   22   12     Br   35  --   2.34078695E+02  3.58959600E+01  5.43322856E-01  7.30979842E+00
  23   23   12     Br   35  --   2.34033064E+02  3.40387189E+01  1.03618552E+00  7.30960845E+00
  24   24   13     Br   35  --   2.82962272E+02  3.78239286E+01  1.27970205E-01  7.30933760E+00
  25   25   13     Br   35  --   2.83157667E+02  3.88782574E+01 -9.93483430E-01  7.30930822E+00
  26   26   14     Br   35  --   2.58718219E+02  3.37417517E+01 -9.09737458E-01  7.30444519E+00
  27   27   15     Br   35  --   2.88616389E+02  3.41407148E+01 -1.33776328E+00  7.48786169E+00
  28   28   15     Br   35  --   2.88447974E+02  3.49399087E+01 -1.36104956E-01  7.48901616E+00
  29   29   14     Br   35  --   2.58695980E+02  3.37428315E+01 -1.03630219E+00  7.30380395E+00
  30   30   16     Br   35  --   2.59856281E+02  5.16907794E+01  1.03993901E+01  7.58875234E+00
  31   31   16     Br   35  --   2.60210849E+02  3.81881084E+01  1.90696140E+00  7.58989388E+00
  32   32   11     Br   35  --   2.62194015E+02  3.43004596E+01 -1.27665492E+00  7.64292715E+00
  33   33   17     Br   35  --   2.61501405E+02  3.41785215E+01 -1.64262605E-01  7.46364867E+00
  34   34   18     Br   35  --   2.64906254E+02  3.53625073E+01  2.43649747E-01  7.30646363E+00
  35   35   18     Br   35  --   2.64678688E+02  4.46252251E+01  1.52562671E+00  7.30381012E+00
  36   36   19     Br   35  --   2.55554159E+02  3.78256957E+01  1.00385582E+00  7.47396535E+00
  37   37   19     Br   35  --   2.55051378E+02  4.08153358E+01  3.92384380E-02  7.47207033E+00
  38   38   20     Br   35  --   2.65939685E+02  3.42956428E+01 -3.78717067E-01  7.63631188E+00
  39   39   20     Br   35  --   2.65924272E+02  3.42284086E+01 -5.19668376E-01  7.63635492E+00
  40   40   21     Br   35  --   2.80479109E+02  3.39852940E+01  4.19561601E-01  7.57941020E+00
  41   41   21     Br   35  --   2.80849357E+02  3.44119878E+01  2.18661126E-01  7.58019845E+00
  42   42   22     Br   35  --   2.72929600E+02  3.46920250E+01 -7.40588934E-01  7.51832943E+00
  43   43   17     Br   35  --   2.61207644E+02  3.39171382E+01  5.74092787E-01  7.46231249E+00
  44   44   23     Br   35  --   2.77027238E+02  3.36615086E+01  4.03329303E-02  7.29652547E+00
  45   45   23     Br   35  --   2.76304108E+02  3.38329116E+01  1.35158524E+00  7.29459453E+00
  46   46   22     Br   35  --   2.72664679E+02  3.55193331E+01  1.44229921E+00  7.51806800E+00
  47   47   24     Te   52  --   1.33688911E+02  5.05209731E+01  1.52819342E+00  4.54254411E+00
  48   48   24     Te   52  --   1.33494096E+02  5.04404134E+01 -6.08787617E-01  4.54186642E+00
  49   49   25     Te   52  --   1.50483288E+02  4.89537652E+01  2.54548584E-01  4.56402677E+00
  50   50   25     Te   52  --   1.50147247E+02  4.89144676E+01  5.42670417E-01  4.56328736E+00
  51   51   26     Te   52  --   1.52197284E+02  5.14046838E+01 -7.33869536E-03  4.55329115E+00
  52   52   26     Te   52  --   1.52505929E+02  4.94964318E+01  4.14932839E-01  4.55424923E+00
  53   53   27     Er   68  --   1.03313598E+02  6.06591641E+01 -8.63539844E-01  7.04563856E+00
  54   54   27     Er   68  --   1.03518480E+02  6.06963374E+01 -6.43397127E-01  7.04737872E+00
  55   55   28     Er   68  --   1.01186992E+02  6.45884084E+01 -3.15223682E-01  6.97645056E+00
  56   56   28     Er   68  --   1.01391216E+02  6.47865268E+01 -1.63727666E+00  6.97686686E+00
  57   57   29     Er   68  --   9.97795809E+01  6.14267853E+01 -1.91239256E-01  6.97201533E+00
  58   58   29     Er   68  --   9.97646309E+01  6.22129435E+01 -2.67201079E-02  6.97241136E+00
------------------------------------------------------------------------------------------------
  Sum                            1.31698021E+04  2.16099431E+03 -5.48990020E-12  4.16000002E+02
```

The error bar is the root of the sum of the squares of the two changes in each element's mean. It covers the settings and the choice between these two functionals, and not the choice of how to divide space.

| Element | First run (e) | Lighter settings (e) | HSE06 (e) | ± |
| --- | --- | --- | --- | --- |
| K | +0.858 | +0.860 | +0.860 | 0.003 |
| Er | +1.994 | +1.992 | +2.002 | 0.009 |
| Te | +1.417 | +1.408 | +1.447 | 0.040 |
| Br | -0.462 | -0.461 | -0.468 | 0.007 |
| Cl | -0.692 | -0.691 | -0.695 | 0.004 |

Hirshfeld's rule divides space otherwise. It shares the density at each point among the atoms in proportion to their free, neutral densities, and usually gives smaller charges. Here it was applied to the smooth valence density of the first run.

```
* Integrated atomic properties
# Integrable properties 1 to 4
# Id   cp   ncp   Name  Z   mult     Volume            Pop             Lap          electrons
  1    1    1      Cl   17  --   1.75447855E+02  1.69408025E+01 -9.82588694E-01  7.19003246E+00
  2    2    2      Cl   17  --   1.78760772E+02  1.68542389E+01 -9.79504466E-01  7.18882098E+00
  3    3    1      Cl   17  --   1.75447877E+02  1.70970279E+01 -9.86921919E-01  7.19005676E+00
  4    4    3      Cl   17  --   1.64898100E+02  1.75396864E+01 -1.00405845E+00  7.17526005E+00
  5    5    2      Cl   17  --   1.78760644E+02  1.66483957E+01 -9.76191680E-01  7.18881477E+00
  6    6    4      Cl   17  --   1.73865477E+02  1.72724532E+01 -1.02614758E+00  7.17777560E+00
  7    7    4      Cl   17  --   1.73865408E+02  1.99636250E+01 -1.06228206E+00  7.17777820E+00
  8    8    3      Cl   17  --   1.64898227E+02  1.75374852E+01 -1.00541903E+00  7.17524487E+00
  9    9    5      K    19  --   2.81090890E+02  1.86045026E+01  1.76454338E+00  8.85393975E+00
  10   10   5      K    19  --   2.81090873E+02  1.82427977E+01  1.76484686E+00  8.85394082E+00
  11   11   6      Br   35  --   2.14803325E+02  3.39320057E+01 -8.32535581E-01  7.22466911E+00
  12   12   6      Br   35  --   2.14803462E+02  3.37353793E+01 -8.33453351E-01  7.22467470E+00
  13   13   7      Br   35  --   2.48369124E+02  3.36861637E+01 -8.35182375E-01  7.16349572E+00
  14   14   7      Br   35  --   2.48369231E+02  3.42833098E+01 -8.36573122E-01  7.16350976E+00
  15   15   8      Br   35  --   2.34340220E+02  3.39777124E+01 -5.47537286E-01  7.06879113E+00
  16   16   9      Br   35  --   2.37180311E+02  3.35872494E+01 -3.99616221E-01  7.02677000E+00
  17   17   9      Br   35  --   2.37180377E+02  3.37533455E+01 -3.99906404E-01  7.02677858E+00
  18   18   8      Br   35  --   2.34340301E+02  3.40668412E+01 -5.47189523E-01  7.06877743E+00
  19   19   10     Br   35  --   2.40213479E+02  3.45794674E+01 -6.83045934E-01  7.15659619E+00
  20   20   10     Br   35  --   2.40213496E+02  3.39310873E+01 -6.83437878E-01  7.15657377E+00
  21   21   11     Br   35  --   2.21447036E+02  3.40479119E+01 -8.20858326E-01  7.15966960E+00
  22   22   12     Br   35  --   2.13112749E+02  3.42893695E+01 -4.87203161E-01  7.03841423E+00
  23   23   12     Br   35  --   2.13112737E+02  3.39691620E+01 -4.86742322E-01  7.03841186E+00
  24   24   13     Br   35  --   2.63076962E+02  3.56414808E+01 -3.96882035E-01  7.06371448E+00
  25   25   13     Br   35  --   2.63076925E+02  4.13045932E+01 -3.98818555E-01  7.06371223E+00
  26   26   14     Br   35  --   2.42858991E+02  3.34729942E+01 -3.80806531E-01  7.06912508E+00
  27   27   15     Br   35  --   2.53475505E+02  3.39850954E+01 -5.32548642E-01  7.18693768E+00
  28   28   15     Br   35  --   2.53475541E+02  3.40711277E+01 -5.32366514E-01  7.18696066E+00
  29   29   14     Br   35  --   2.42858992E+02  3.34727261E+01 -3.80671475E-01  7.06913412E+00
  30   30   16     Br   35  --   2.18097586E+02  3.38284774E+01 -7.33852668E-01  7.21887325E+00
  31   31   16     Br   35  --   2.18097628E+02  3.42067074E+01 -7.34256381E-01  7.21886144E+00
  32   32   11     Br   35  --   2.21447001E+02  3.40113096E+01 -8.20032624E-01  7.15968352E+00
  33   33   17     Br   35  --   2.35020642E+02  3.37414008E+01 -6.55859184E-01  7.08758638E+00
  34   34   18     Br   35  --   2.43626435E+02  3.34931181E+01 -5.08446751E-01  7.02847726E+00
  35   35   18     Br   35  --   2.43626413E+02  3.39845328E+01 -5.08549865E-01  7.02850888E+00
  36   36   19     Br   35  --   2.27375578E+02  3.36978551E+01 -5.43561885E-01  7.16938252E+00
  37   37   19     Br   35  --   2.27375566E+02  3.36360379E+01 -5.43768391E-01  7.16940700E+00
  38   38   20     Br   35  --   2.22924408E+02  4.01158586E+01 -7.19441116E-01  7.23168315E+00
  39   39   20     Br   35  --   2.22924473E+02  4.28151846E+01 -7.19206127E-01  7.23169871E+00
  40   40   21     Br   35  --   2.38316323E+02  3.35976030E+01 -7.20476342E-01  7.17032416E+00
  41   41   21     Br   35  --   2.38316277E+02  3.37449633E+01 -7.21372583E-01  7.17033899E+00
  42   42   22     Br   35  --   2.29131832E+02  3.74480552E+01 -7.84379185E-01  7.09802853E+00
  43   43   17     Br   35  --   2.35020643E+02  3.35914173E+01 -6.55222354E-01  7.08759811E+00
  44   44   23     Br   35  --   2.59934968E+02  4.44210918E+01 -3.75067327E-01  7.06283999E+00
  45   45   23     Br   35  --   2.59934999E+02  3.78794052E+01 -3.73478174E-01  7.06282313E+00
  46   46   22     Br   35  --   2.29131832E+02  3.54515452E+01 -7.83055951E-01  7.09800755E+00
  47   47   24     Te   52  --   1.99933368E+02  5.01863340E+01  1.60952243E+00  5.54498686E+00
  48   48   24     Te   52  --   1.99933444E+02  5.01909588E+01  1.60763138E+00  5.54498597E+00
  49   49   25     Te   52  --   2.13184597E+02  4.93154892E+01  1.55753374E+00  5.51750308E+00
  50   50   25     Te   52  --   2.13184466E+02  4.96094656E+01  1.55975878E+00  5.51748709E+00
  51   51   26     Te   52  --   2.17860806E+02  4.95396325E+01  1.55015367E+00  5.52929232E+00
  52   52   26     Te   52  --   2.17860717E+02  4.91638345E+01  1.54978357E+00  5.52926625E+00
  53   53   27     Er   68  --   2.47760091E+02  6.76221935E+01  2.69562997E+00  8.55976205E+00
  54   54   27     Er   68  --   2.47759996E+02  6.54272454E+01  2.70137417E+00  8.55975478E+00
  55   55   28     Er   68  --   2.49997264E+02  6.46856786E+01  2.91354246E+00  8.52214533E+00
  56   56   28     Er   68  --   2.49997631E+02  6.91828893E+01  2.89102598E+00  8.52215590E+00
  57   57   29     Er   68  --   2.38796040E+02  6.73501751E+01  2.87822920E+00  8.51507591E+00
  58   58   29     Er   68  --   2.38796211E+02  6.68244789E+01  2.89494043E+00  8.51508228E+00
------------------------------------------------------------------------------------------------
  Sum                            1.31698021E+04  2.13925098E+03  1.61435754E-10  4.16000001E+02
```

critic2 took 29.2 s, reading the grids included, with 16 threads (AMD EPYC).

| Element | Valence | Mean N | Hirshfeld charge (e) | Bader charge (e) |
| --- | --- | --- | --- | --- |
| K | 9 | 8.854 | +0.146 | +0.858 |
| Er | 9 | 8.532 | +0.468 | +1.994 |
| Te | 6 | 5.531 | +0.469 | +1.417 |
| Br | 7 | 7.124 | -0.124 | -0.462 |
| Cl | 7 | 7.183 | -0.183 | -0.692 |

The nominal charges are oxidation states that were assumed with the composition, and not calculated, so they need not be this structure's. Against them the mean Bader charges are K +0.86 for +1 (86%), Er +1.99 for +3 (66%), Te +1.42 for +4 (35%), Br -0.46 for -1 (46%) and Cl -0.69 for -1 (69%).

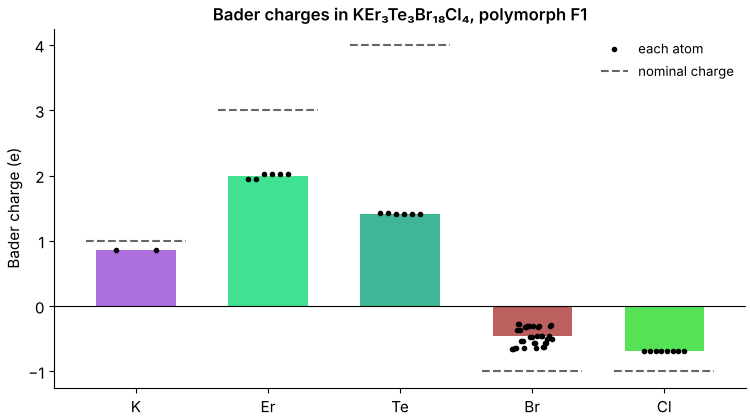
Ordering F2-1 (Cc). The Bader charge of each atom (dots) and each element's mean (bars), with the assumed nominal charges (dashed).

Neighbours are pairs with no third atom in the sphere that they span, and within 1.2 times either atom's nearest distance, with each distance scaled by the two covalent radii. A contact with under a fifth of the density of the densest one between the same elements is left out, as is one whose line dips twice. Along each pair's straight line the density of all electrons was interpolated, and its least value found. That lies close to the bond critical point of an unbent bond. It is low where closed shells touch, and higher where electrons are shared. Its place divides the distance into two radii.

| Pair | Distance (Å) | In the cell | Least density (e/Å³) | First radius (Å) | Second radius (Å) |
| --- | --- | --- | --- | --- | --- |
| Te2–Br4 | 2.489 | 2 | 0.616 | 1.19 | 1.29 |
| Te2–Br18 | 2.516 | 2 | 0.590 | 1.21 | 1.31 |
| Te3–Br9 | 2.518 | 2 | 0.589 | 1.21 | 1.31 |
| Te1–Br8 | 2.520 | 2 | 0.583 | 1.21 | 1.31 |
| Te3–Br13 | 2.523 | 2 | 0.586 | 1.21 | 1.31 |
| Te2–Br7 | 2.529 | 2 | 0.583 | 1.21 | 1.32 |
| Te1–Br3 | 2.561 | 2 | 0.545 | 1.23 | 1.33 |
| Te3–Br14 | 2.649 | 2 | 0.462 | 1.27 | 1.38 |
| Te3–Br10 | 2.664 | 2 | 0.451 | 1.28 | 1.39 |
| Te1–Br12 | 2.721 | 2 | 0.410 | 1.33 | 1.39 |
| Te1–Br17 | 2.784 | 2 | 0.366 | 1.36 | 1.42 |
| Te1–Br5 | 2.911 | 2 | 0.292 | 1.43 | 1.48 |
| Te1–Br16 | 2.955 | 2 | 0.269 | 1.45 | 1.51 |
| Te2–Br11 | 3.054 | 2 | 0.225 | 1.50 | 1.56 |
| Te3–Br11 | 3.117 | 2 | 0.200 | 1.53 | 1.59 |
| Er3–Cl1 | 2.591 | 2 | 0.376 | 1.27 | 1.32 |
| Er3–Cl4 | 2.601 | 2 | 0.366 | 1.27 | 1.33 |
| Er3–Cl3 | 2.602 | 2 | 0.366 | 1.27 | 1.33 |
| Er3–Cl2 | 2.611 | 2 | 0.359 | 1.28 | 1.33 |
| Er2–Cl3 | 2.614 | 2 | 0.354 | 1.27 | 1.35 |
| Er2–Cl2 | 2.638 | 2 | 0.339 | 1.27 | 1.37 |
| Er2–Cl4 | 2.644 | 2 | 0.331 | 1.27 | 1.37 |
| Er2–Cl1 | 2.649 | 2 | 0.330 | 1.30 | 1.35 |
| Er2–Br15 | 2.720 | 2 | 0.346 | 1.28 | 1.44 |
| Er1–Br6 | 2.730 | 2 | 0.337 | 1.28 | 1.45 |
| Er1–Br16 | 2.730 | 2 | 0.339 | 1.28 | 1.45 |
| Er2–Br1 | 2.731 | 2 | 0.330 | 1.28 | 1.45 |
| Er1–Br5 | 2.738 | 2 | 0.336 | 1.29 | 1.45 |
| Er1–Br2 | 2.740 | 2 | 0.330 | 1.29 | 1.45 |
| Er3–Br6 | 2.794 | 2 | 0.291 | 1.31 | 1.48 |
| Er3–Br2 | 2.804 | 2 | 0.285 | 1.32 | 1.49 |
| Er1–Br17 | 2.834 | 2 | 0.269 | 1.33 | 1.50 |
| Er1–Br12 | 2.837 | 2 | 0.269 | 1.33 | 1.50 |
| K–Br1 | 3.194 | 2 | 0.086 | 1.47 | 1.72 |
| K–Br10 | 3.264 | 2 | 0.079 | 1.47 | 1.80 |
| K–Br14 | 3.343 | 2 | 0.066 | 1.50 | 1.84 |
| K–Br13 | 3.425 | 2 | 0.055 | 1.54 | 1.88 |
| K–Br11 | 3.436 | 2 | 0.054 | 1.55 | 1.89 |
| K–Br3 | 3.468 | 2 | 0.048 | 1.56 | 1.91 |
| K–Br11 | 3.571 | 2 | 0.042 | 1.61 | 1.96 |
| K–Br7 | 3.719 | 2 | 0.030 | 1.67 | 2.05 |
| K–Br17 | 3.831 | 2 | 0.021 | 1.72 | 2.11 |

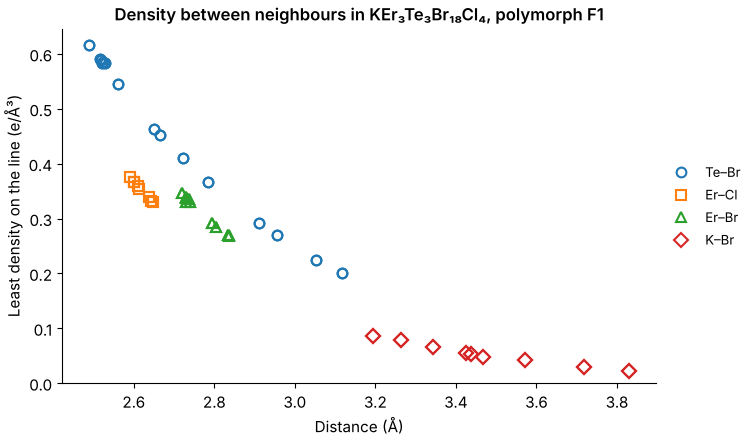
Ordering F2-1 (Cc). The least electron density on the straight line between each pair of neighbours, against their distance.

This is the density in e/Å³ along the densest contact of each pair of elements, against the share of the way from the first atom to the second.

| Share | Te–Br, 2.49 Å | Er–Cl, 2.59 Å | Er–Br, 2.72 Å | K–Br, 3.19 Å |
| --- | --- | --- | --- | --- |
| 0.15 | 28.9 | 31.6 | 25.4 | 4.01 |
| 0.20 | 12.6 | 9.59 | 8.06 | 2.45 |
| 0.25 | 4.57 | 4.46 | 3.73 | 1.19 |
| 0.30 | 1.87 | 2.22 | 1.78 | 0.531 |
| 0.35 | 1.02 | 1.1 | 0.869 | 0.235 |
| 0.40 | 0.731 | 0.596 | 0.483 | 0.119 |
| 0.45 | 0.632 | 0.406 | 0.356 | 0.0861 |
| 0.50 | 0.62 | 0.38 | 0.358 | 0.0993 |
| 0.55 | 0.675 | 0.458 | 0.44 | 0.151 |
| 0.60 | 0.799 | 0.625 | 0.595 | 0.251 |
| 0.65 | 1 | 0.897 | 0.838 | 0.427 |
| 0.70 | 1.32 | 1.28 | 1.18 | 0.72 |
| 0.75 | 2.05 | 1.74 | 1.73 | 1.17 |
| 0.80 | 5.17 | 2.2 | 3.52 | 2.02 |
| 0.85 | 21.4 | 4.57 | 14.1 | 6.34 |

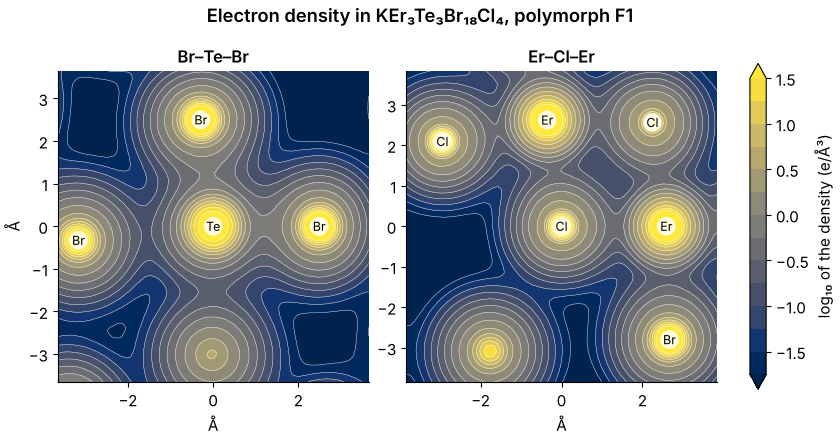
Ordering F2-1 (Cc). The density of all electrons in planes through Br–Te–Br and Er–Cl–Er, with contours a quarter of a decade apart. Atoms within 0.35 Å of a plane are labelled.

The electron localisation function, ELF, is near 1 where electrons pair, 0.5 in a uniform gas, and near 0 between closed shells. It was found from the smooth valence orbitals on a grid of 42×108×108 points, so it is only qualitative near a nucleus, and means nothing inside the cores. These are its values along the same lines.

| Share | Te–Br | Er–Cl | Er–Br | K–Br |
| --- | --- | --- | --- | --- |
| 0.25 | 0.77 | 0.31 | 0.32 | 0.86 |
| 0.30 | 0.78 | 0.36 | 0.35 | 0.74 |
| 0.35 | 0.77 | 0.31 | 0.29 | 0.38 |
| 0.40 | 0.76 | 0.23 | 0.23 | 0.08 |
| 0.45 | 0.74 | 0.21 | 0.25 | 0.03 |
| 0.50 | 0.73 | 0.33 | 0.42 | 0.12 |
| 0.55 | 0.74 | 0.58 | 0.68 | 0.48 |
| 0.60 | 0.76 | 0.78 | 0.82 | 0.77 |
| 0.65 | 0.77 | 0.85 | 0.86 | 0.86 |
| 0.70 | 0.75 | 0.87 | 0.87 | 0.89 |
| 0.75 | 0.70 | 0.85 | 0.85 | 0.90 |

| Pair | Mean ELF where the density is least |
| --- | --- |
| Te–Br | 0.59 |
| Er–Cl | 0.27 |
| Er–Br | 0.27 |
| K–Br | 0.02 |

Its maxima above 0.6 that lie over 0.45 Å from every nucleus mark bonding pairs, lone pairs, or the closed outer shell of an anion or a cation. One this close to a heavy atom can lie inside its core. In a void with almost no density the function is unreliable. Those over 0.5 Å beyond the nearest atom's covalent radius aren't listed. This is the highest beside each site.

| Nearest site | ELF | Fractional position | Distance (Å) | Next nearest | Its distance (Å) |
| --- | --- | --- | --- | --- | --- |
| Te3 | 0.96 | 0.524 0.148 0.000 | 0.92 | Br14 | 2.78 |
| Te2 | 0.96 | 0.714 0.065 0.278 | 0.85 | Br15 | 2.76 |
| Te1 | 0.93 | 0.786 0.519 0.231 | 0.66 | Br16 | 2.38 |
| Br13 | 0.92 | 0.643 0.648 0.528 | 0.83 | Te3 | 2.77 |
| Br7 | 0.92 | 0.929 0.019 0.620 | 0.85 | Te2 | 2.79 |
| Br9 | 0.92 | 0.595 0.759 0.333 | 0.83 | Te3 | 2.76 |
| Br4 | 0.92 | 0.357 0.991 0.685 | 0.81 | Te2 | 2.74 |
| Br18 | 0.92 | 0.976 0.907 0.333 | 0.85 | Te2 | 2.78 |
| Br8 | 0.92 | 0.476 0.546 0.917 | 0.83 | Cl1 | 2.81 |
| Br3 | 0.92 | 0.143 0.657 0.815 | 0.83 | Cl1 | 2.88 |
| Br12 | 0.91 | 0.524 0.611 0.333 | 0.80 | Te1 | 2.93 |
| Br17 | 0.91 | 0.238 0.407 0.222 | 0.79 | Te1 | 3.10 |
| Br14 | 0.91 | 0.190 0.889 0.454 | 0.87 | Te3 | 2.94 |
| Br10 | 0.91 | 0.024 0.750 0.444 | 0.86 | Te3 | 2.95 |
| Br5 | 0.91 | 0.619 0.324 0.778 | 0.79 | Er1 | 3.20 |
| Br16 | 0.90 | 0.619 0.546 0.083 | 0.85 | Er1 | 3.14 |
| Br6 | 0.90 | 0.167 0.250 0.648 | 0.82 | Er3 | 3.12 |
| Br2 | 0.90 | 0.500 0.398 0.509 | 0.80 | Er3 | 3.18 |
| Br11 | 0.90 | 0.595 0.796 0.676 | 0.86 | K | 2.64 |
| Br15 | 0.90 | 0.738 0.991 0.935 | 0.86 | Er2 | 3.11 |
| Cl3 | 0.90 | 0.119 0.944 0.009 | 0.78 | Br14 | 2.85 |
| Cl2 | 0.90 | 0.595 0.148 0.602 | 0.79 | Br4 | 3.12 |
| Cl1 | 0.90 | 0.476 0.676 0.963 | 0.76 | Br8 | 3.05 |
| Cl4 | 0.90 | 0.548 0.259 0.343 | 0.81 | Br3 | 2.84 |
| Br1 | 0.90 | 0.167 0.102 0.269 | 0.81 | Er2 | 3.03 |
| K | 0.88 | 0.143 0.796 0.630 | 0.68 | Br7 | 3.08 |

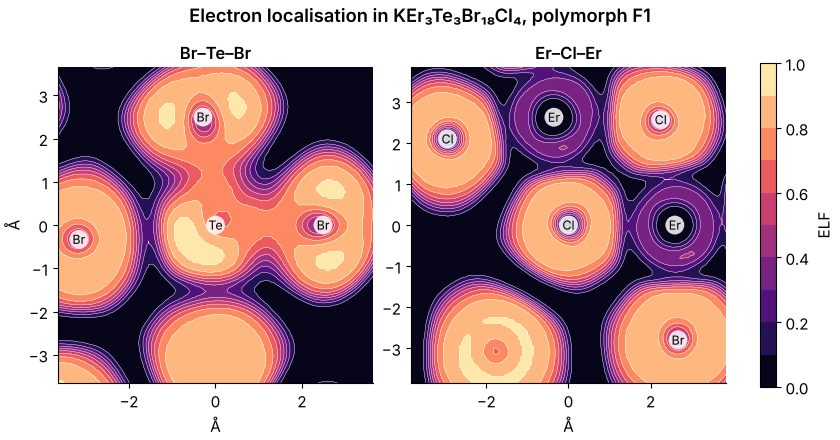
Ordering F2-1 (Cc). The electron localisation function of the valence electrons in planes through Br–Te–Br and Er–Cl–Er. Atoms within 0.35 Å of a plane are labelled, and values inside their cores mean nothing. Any specks or ragged edges where the density is low are numerical noise.

VASP averages an electron's electrostatic energy in the smooth density over a small sphere round each nucleus. Between atoms of one element, a lower energy tends to bind the core electrons more tightly. It isn't a core level, which also feels exchange and correlation, and the true shape of the atom's own shells inside its sphere. So calculated core levels can split by more or less. These are VASP's values in eV, with the atoms in order of atomic number.

```
 average (electrostatic) potential at core
       1-152.3795       2-152.4612       3-152.3792       4-152.6355       5-152.4610
       6-152.6440       7-152.6439       8-152.6357       9 -84.7364      10 -84.7365
      11 -68.6042      12 -68.6043      13 -69.1122      14 -69.1120      15 -69.4224
      16 -69.5701      17 -69.5701      18 -69.4225      19 -69.0290      20 -69.0292
      21 -69.0846      22 -69.6055      23 -69.6055      24 -69.4392      25 -69.4389
      26 -69.2890      27 -68.5499      28 -68.5496      29 -69.2889      30 -68.5538
      31 -68.5539      32 -69.0845      33 -69.6571      34 -69.6857      35 -69.6851
      36 -68.6033      37 -68.6032      38 -68.5330      39 -68.5329      40 -69.0109
      41 -69.0107      42 -69.6405      43 -69.6571      44 -69.3229      45 -69.3234
      46 -69.6408      47-100.9181      48-100.9181      49-100.8428      50-100.8428
      51-100.6635      52-100.6635      53 -41.8332      54 -41.8332      55 -41.5467
      56 -41.5467      57 -41.6985      58 -41.6983
```

| Site | Energy at the core (eV) | Below the element's mean (eV) | Madelung potential of the Bader charges (V) | Of the nominal charges (V) |
| --- | --- | --- | --- | --- |
| K | -84.736 | 0.00 | -5.87 | -7.51 |
| Er1 | -41.833 | +0.14 | -11.88 | -19.18 |
| Er2 | -41.547 | -0.15 | -13.25 | -19.16 |
| Er3 | -41.698 | +0.01 | -13.03 | -19.81 |
| Te1 | -100.918 | +0.11 | -9.23 | -25.53 |
| Te2 | -100.843 | +0.03 | -9.71 | -25.39 |
| Te3 | -100.663 | -0.14 | -10.31 | -27.09 |
| Br1 | -68.604 | -0.55 | +6.67 | +11.79 |
| Br2 | -69.112 | -0.04 | +6.68 | +9.04 |
| Br3 | -69.422 | +0.27 | +3.25 | +9.41 |
| Br4 | -69.570 | +0.42 | +1.93 | +8.50 |
| Br5 | -69.029 | -0.12 | +5.20 | +9.37 |
| Br6 | -69.085 | -0.07 | +6.36 | +8.23 |
| Br7 | -69.606 | +0.45 | +2.57 | +9.59 |
| Br8 | -69.439 | +0.29 | +1.80 | +7.05 |
| Br9 | -69.289 | +0.14 | +1.28 | +6.20 |
| Br10 | -68.550 | -0.60 | +2.89 | +6.66 |
| Br11 | -68.554 | -0.60 | +4.85 | +10.80 |
| Br12 | -69.657 | +0.51 | +4.70 | +9.75 |
| Br13 | -69.685 | +0.53 | +2.08 | +7.01 |
| Br14 | -68.603 | -0.55 | +3.12 | +8.22 |
| Br15 | -68.533 | -0.62 | +5.85 | +11.28 |
| Br16 | -69.011 | -0.14 | +5.59 | +9.75 |
| Br17 | -69.641 | +0.49 | +5.60 | +10.80 |
| Br18 | -69.323 | +0.17 | +1.55 | +7.23 |
| Cl1 | -152.379 | -0.15 | +7.93 | +11.01 |
| Cl2 | -152.461 | -0.07 | +7.75 | +10.59 |
| Cl3 | -152.636 | +0.11 | +7.55 | +10.73 |
| Cl4 | -152.644 | +0.11 | +8.13 | +12.50 |

The Madelung potentials are Ewald sums over point charges at the other nuclei. A higher one binds electrons more tightly, but it leaves out the atom's own charge and the shapes of its neighbours, so it need not follow small shifts. Their energy, E = ½ Σ qV, is -3.14 eV per atom with the Bader charges and -12.06 with the nominal ones.

### Means over the orderings

The weights are scaled to add to one: 0.633 and 0.367. The spread is the weighted standard deviation.

| Element | Bader charge (e) | Spread between orderings (e) | Volume (Å³) |
| --- | --- | --- | --- |
| K | +0.859 | 0.001 | 22.41 |
| Er | +1.992 | 0.002 | 14.99 |
| Te | +1.418 | 0.001 | 21.76 |
| Br | -0.462 | 0.000 | 39.73 |
| Cl | -0.694 | 0.002 | 32.82 |

| Pair | Distance (Å) | Least density (e/Å³) | Orderings that have it |
| --- | --- | --- | --- |
| Te–Br | 2.700 | 0.452 | F1-117 (P1) and F2-1 (Cc) |
| Er–Cl | 2.617 | 0.354 | F1-117 (P1) and F2-1 (Cc) |
| Er–Br | 2.767 | 0.313 | F1-117 (P1) and F2-1 (Cc) |
| K–Cl | 3.085 | 0.087 | F1-117 (P1) |
| K–Br | 3.454 | 0.055 | F1-117 (P1) and F2-1 (Cc) |

## Elastic constants of KEr3Te3Br18Cl4, polymorph F1

The elastic tensor says how hard the crystal is to deform in each way, and so whether it is mechanically stable, how stiff a polycrystal or a film of it would be, and how fast sound travels in it. It is found here by straining the cell a little, relaxing the atoms and reading the stress.

This polymorph has several orderings, and the values are for one of them: F1-117, 58 atoms in P1, standing for 59% of the weight at 300 K.

### The set-up

The calculations are in VASP, with the projector augmented-wave method, plane waves up to 600 eV and r²SCAN+rVV10. The cell has 58 atoms, and its k-mesh is 3×1×1, centred on Γ. There is no spin polarisation or spin–orbit coupling. The 4f electrons of Er are frozen in the core, as in the trivalent ion, so any moment of theirs, its coupling to strain and any change of valence are left out. Every distorted cell keeps that mesh and the same Fourier grids, of which the finer is 100×250×250, so that the errors of the grids cancel between cells. VASP calculates one fixed geometry at a time, which is called a point, and a quasi-Newton optimiser outside it moves the atoms between points, with a first guess at the curvatures that it corrects as it goes. The first point of a run starts from rough orbitals in PBE.

These settings move the minimum a little, so the cell was relaxed again, from where an earlier relaxation had ended, and then the atoms alone. The points' volumes were 1962.05, 2000.80, 1962.65, 1955.73, 1959.59, 1959.59, 1959.59, 1959.59, 1959.59, 1959.59, 1959.59, 1959.59, 1959.59, 1959.59, 1959.59 and 1959.59 Å³. The second is a deliberate change, which tests the stress against the energy. A soft crystal's stress depends strongly on where its atoms sit, so the limit on forces is 3 meV/Å, or 6 after eight points. VASP's input for the last of these points was:

```
ENCUT = 600
PREC = Normal
LASPH = True
GGA_COMPAT = False
LMAXMIX = 6
LREAL = False
ISIF = 2
ALGO = Normal
EDIFF = 2.9e-06
NELM = 100
NELMIN = 14
NBANDS = 261
ISMEAR = 0
SIGMA = 0.03
NGXF = 100
NGYF = 250
NGZF = 250
NGX = 48
NGY = 108
NGZ = 108
AMIX = 0.4
AMIX_MAG = 0.6
BMIX_MAG = 0.3
AMIN = 0.1
METAGGA = R2SCAN
LUSE_VDW = True
IVDW_NL = 2
BPARAM = 11.95
CPARAM = 0.0093
```

At the first point the electrons settled in these cycles, whose columns are the step, the energy in eV, its change, the change of the band energy, the number of evaluations, and the residuals of the orbitals and of the density:

```
DAV:   1    -0.961052870708E+03   -0.96105E+03   -0.92638E+00  1755   0.103E+01    0.426E+00
DAV:   2    -0.961014343195E+03    0.38528E-01   -0.88062E-01  2100   0.412E+00    0.682E+00
DAV:   3    -0.961032180819E+03   -0.17838E-01   -0.73103E-02  2025   0.946E-01    0.751E+00
DAV:   4    -0.961001438473E+03    0.30742E-01   -0.39287E-02  1980   0.759E-01    0.476E+00
DAV:   5    -0.961003294507E+03   -0.18560E-02   -0.90437E-02  1920   0.640E-01    0.196E+00
DAV:   6    -0.960997510591E+03    0.57839E-02   -0.15602E-02  1980   0.401E-01    0.148E+00
DAV:   7    -0.960995091165E+03    0.24194E-02   -0.72328E-03  1785   0.171E-01    0.104E+00
DAV:   8    -0.960994028158E+03    0.10630E-02   -0.26259E-03  2115   0.121E-01    0.618E-01
DAV:   9    -0.960993655026E+03    0.37313E-03   -0.10258E-03  2085   0.840E-02    0.368E-01
DAV:  10    -0.960993673486E+03   -0.18460E-04   -0.33588E-04  2040   0.499E-02    0.297E-01
DAV:  11    -0.960993578466E+03    0.95020E-04   -0.13759E-04  1995   0.393E-02    0.118E-01
DAV:  12    -0.960993564036E+03    0.14429E-04   -0.13832E-04  1980   0.247E-02    0.795E-02
DAV:  13    -0.960993561944E+03    0.20925E-05   -0.90182E-06  1110   0.142E-02
```

For each point the next listing has VASP's last cycle, its energy in eV and its stress, and then the largest force. The stress is in kbar, in the order xx, yy, zz, xy, yz, zx, and is positive in compression. Below, stresses are multiplied by −0.1, to be in GPa and positive in tension, and are put in the order xx, yy, zz, yz, xz, xy.

```
point 1
DAV:  13    -0.960993561944E+03    0.20925E-05   -0.90182E-06  1110   0.142E-02
   1 F= -.96099356E+03 E0= -.96099356E+03  d E =-.167827E-11
  in kB      -0.17402    -0.05938    -0.12341    -0.00168    -0.01397     0.02604
  largest force 32.2 meV/Å
point 2
DAV:  13    -0.960971397433E+03    0.14113E-05   -0.11321E-06   720   0.685E-03
   1 F= -.96097140E+03 E0= -.96097140E+03  d E =-.262882E-28
  in kB      -2.21893    -1.96819    -2.18335    -0.00501    -0.02704     0.03046
  largest force 29.3 meV/Å
point 3
DAV:  10    -0.960995352367E+03   -0.24911E-05   -0.15376E-06   885   0.925E-03
   1 F= -.96099535E+03 E0= -.96099535E+03  d E =-.762413E-28
  in kB      -0.29144    -0.36211    -0.31171    -0.00214    -0.00445     0.00628
  largest force 19.5 meV/Å
point 4
DAV:  10    -0.960990204017E+03   -0.27927E-05   -0.17526E-06   765   0.105E-02
   1 F= -.96099020E+03 E0= -.96099020E+03  d E =-.277814E-27
  in kB       0.14495     0.01533     0.08767     0.00323     0.02143    -0.00319
  largest force 66.8 meV/Å
point 5
DAV:   9    -0.960995329456E+03    0.18310E-05   -0.34759E-06   870   0.922E-03
   1 F= -.96099533E+03 E0= -.96099533E+03  d E =-.245034E-25
  in kB      -0.03098    -0.02900    -0.02593     0.00007     0.00238     0.00897
  largest force 11.9 meV/Å
point 6
DAV:   5    -0.960995330071E+03    0.12693E-07   -0.91235E-07   720   0.687E-03
   1 F= -.96099533E+03 E0= -.96099533E+03  d E =-.761814E-25
  in kB      -0.04325    -0.04235    -0.03414     0.00012     0.00269     0.00909
  largest force 14.1 meV/Å
point 7
DAV:   8    -0.960995478210E+03   -0.11768E-05   -0.17717E-06   765   0.836E-03
   1 F= -.96099548E+03 E0= -.96099548E+03  d E =-.444972E-24
  in kB       0.02690     0.07129    -0.00798    -0.00696     0.00229     0.04694
  largest force 7.5 meV/Å
point 8
DAV:   7    -0.960995745029E+03   -0.11562E-05   -0.29796E-06   825   0.934E-03
   1 F= -.96099575E+03 E0= -.96099575E+03  d E =-.149444E-23
  in kB       0.04401     0.05536    -0.00138    -0.00234     0.00442     0.06007
  largest force 4.2 meV/Å
point 9
DAV:   8    -0.960995635183E+03    0.12935E-05   -0.48504E-06   945   0.116E-02
   1 F= -.96099564E+03 E0= -.96099564E+03  d E =-.252429E-23
  in kB       0.02892    -0.01106     0.00899     0.01262     0.01090     0.10181
  largest force 12.6 meV/Å
point 10
DAV:  14    -0.960995880894E+03    0.16298E-07   -0.35490E-07   630   0.440E-03
   1 F= -.96099588E+03 E0= -.96099588E+03  d E =-.115612E-22
  in kB       0.01165     0.00131     0.00540     0.00715     0.00797     0.09314
  largest force 3.8 meV/Å
point 11
DAV:  14    -0.960995909021E+03   -0.28376E-08   -0.25565E-07   630   0.364E-03
   1 F= -.96099591E+03 E0= -.96099591E+03  d E =-.869234E-26
  in kB       0.03097     0.00935     0.01008     0.00975     0.00309     0.10350
  largest force 4.1 meV/Å
point 12
DAV:  14    -0.960995927618E+03   -0.26499E-07   -0.22477E-07   630   0.340E-03
   1 F= -.96099593E+03 E0= -.96099593E+03  d E =-.267332E-25
  in kB       0.03499     0.02344     0.01110     0.00935     0.00491     0.10795
  largest force 2.1 meV/Å
point 13
DAV:  14    -0.960995653285E+03   -0.74640E-07   -0.74351E-07   630   0.635E-03
   1 F= -.96099565E+03 E0= -.96099565E+03  d E =-.406310E-25
  in kB       0.05230     0.08507     0.01261     0.01549     0.01387     0.14848
  largest force 9.3 meV/Å
point 14
DAV:  14    -0.960995952785E+03   -0.10893E-06   -0.81930E-07   630   0.747E-03
   1 F= -.96099595E+03 E0= -.96099595E+03  d E =-.675055E-25
  in kB       0.02632     0.02495     0.00967     0.01163     0.00680     0.11608
  largest force 4.7 meV/Å
point 15
DAV:  14    -0.960995927725E+03   -0.18645E-07   -0.19720E-07   630   0.351E-03
   1 F= -.96099593E+03 E0= -.96099593E+03  d E =-.484317E-25
  in kB       0.01242     0.02920     0.00738     0.01405     0.01078     0.13168
  largest force 4.9 meV/Å
point 16
DAV:  14    -0.960995927822E+03   -0.21864E-08   -0.16688E-08   630   0.121E-03
   1 F= -.96099593E+03 E0= -.96099593E+03  d E =-.556661E-25
  in kB       0.01266     0.02939     0.00756     0.01402     0.01076     0.13169
  largest force 3.2 meV/Å
```

The last point's cell, and its atoms' positions in Å and forces in eV/Å, follow. The atoms are in the order 8 Cl, 2 K, 36 Br, 6 Te and 6 Er.

```
  volume of cell :     1959.59
      direct lattice vectors                 reciprocal lattice vectors
     6.836412638 -0.000121724  0.005532584     0.146298580 -0.029512130 -0.029110004
     3.368772270 16.699171561  0.000634546     0.000001130  0.059882985 -0.000079304
     3.420535164  0.022670723 17.167650290    -0.000047147  0.000007297  0.058258474

 POSITION                                       TOTAL-FORCE (eV/Angst)
 -----------------------------------------------------------------------------------
      4.10196      7.75432      7.77640         0.001932      0.000960     -0.002366
      9.18566      0.69751     16.22925         0.000665      0.000144     -0.000792
      9.29785     16.39259     15.04926         0.000588      0.001171     -0.000595
      7.68108      8.77159      6.46927         0.001791     -0.000446     -0.000268
      8.52176      9.68709      9.69490         0.001023     -0.001678     -0.000328
      5.11361     10.90920      8.61535         0.001317     -0.001285      0.001091
      4.18024     10.28068      5.14712         0.000558      0.001881      0.000976
      5.43374      8.21939     11.15109        -0.000249     -0.002248     -0.001767
      3.97479      8.69247      2.51770        -0.001699      0.000466      0.001257
      5.67448     16.53903     10.98851        -0.001063      0.000962      0.001509
      6.75976     15.49573      1.27888         0.000037     -0.000159     -0.000322
      3.36874     14.12326      0.09064        -0.000159     -0.000069      0.000003
      3.94351      1.93754     13.17478        -0.000114     -0.000265      0.000140
      8.79115     12.88516      3.22530         0.000049      0.000336     -0.000147
     10.53389     12.11073     11.76065        -0.000431     -0.000353     -0.000299
      5.58189      6.57569      4.68831        -0.000166      0.000289     -0.000036
      5.87382     14.76592     13.60031         0.000199      0.001044     -0.000282
      3.24979      1.66959      4.13498        -0.000410      0.000070     -0.000067
      8.46181      6.86701     12.73394        -0.000308     -0.000108      0.000035
      6.88904      0.26844      2.63441         0.000100     -0.000081     -0.000111
      7.18536     13.07628     10.52657        -0.000555     -0.000414     -0.000933
      5.40711     11.94030      2.07238        -0.000691     -0.000541     -0.000948
      8.71656      4.13817     15.44898         0.000275      0.000004     -0.000234
      3.50840      4.33968      6.89754         0.000457     -0.000513     -0.000070
      9.48510     15.90635      5.88379        -0.000647      0.000952      0.000389
      3.60381      0.61481      8.12377         0.001183      0.001203      0.000375
      8.70681      7.77150     16.82821         0.000866      0.000089     -0.000505
     11.13773      9.20325     14.47448        -0.000756     -0.001111      0.000647
      7.49504      9.20143      2.90874         0.000826     -0.000369     -0.000228
      9.16974     15.88272     11.46507         0.000687      0.001391     -0.000253
      6.76875      3.03275      5.45771        -0.000431     -0.000364      0.000349
      5.13714      5.47758     14.01359        -0.000165      0.000061      0.000177
      7.01846      1.30545      8.78906        -0.000982      0.000156      0.000263
      1.88424      7.08470      0.21399        -0.001850     -0.000175      0.000372
      2.89239     10.63255      0.01433        -0.000215     -0.000927      0.000383
     11.40333     14.42050      8.65420        -0.000224      0.001063     -0.000302
      8.32806     12.35858      6.94753        -0.000005     -0.000088     -0.000001
      9.97327     12.75756     15.52570        -0.000183     -0.000182     -0.000146
      5.69770      4.01918      1.88972        -0.000253     -0.000486     -0.000309
      4.05240      4.59292     10.45011        -0.000303     -0.000310     -0.000006
      7.45215      3.23979     11.85895         0.000084     -0.000504      0.000212
      2.25049      5.31767      3.34575         0.000121     -0.000194     -0.000073
      7.37858     11.02186     13.47503        -0.000199      0.000761     -0.000053
      5.65081     13.99287      4.99485        -0.000185     -0.000150     -0.000239
      2.09339      2.54684      0.33271        -0.000346     -0.000034      0.000311
      7.30777      5.99036      8.91563        -0.000205     -0.000509      0.000701
      4.50080      4.25516      4.58362         0.000258      0.000761      0.000551
      9.70024      4.26532     13.13013         0.000197     -0.000715      0.000065
      6.75902     11.87513      4.22054         0.000279     -0.000627      0.000427
      8.47743     13.14622     12.70262         0.000600     -0.000412      0.000992
      9.17495     15.83291      8.38831        -0.000007     -0.000434     -0.000519
     10.90343      9.25911     16.98744         0.000327      0.000181     -0.000174
      7.91971      2.78110      2.87956        -0.000293      0.000751      0.000175
      6.28847      5.80215     11.44687         0.000047      0.000316      0.000497
      9.78411     10.09416      7.38749        -0.000070     -0.000622     -0.000405
     11.36880     15.04173     15.96039        -0.000057      0.000469      0.000246
      4.53543     16.61602      0.09514        -0.000213      0.000128      0.000215
      6.36086      8.62531      8.71358        -0.001029      0.000762      0.000416
 -----------------------------------------------------------------------------------
    total drift:                                0.001972      0.000810     -0.002452
```

This is the unstrained structure of polymorph F1. Reduced by its symmetry, with the conventional cell in Å and degrees and one atom of each site, it is:

```
P1; a 6.836, b 17.036, c 17.499, α 87.9, β 78.8, γ 78.6
K 0.602 0.480 0.147
K 0.338 0.010 0.640
Er 0.840 0.834 0.167
Er 0.918 0.653 0.667
Er 0.652 0.396 0.430
Er 0.316 0.101 0.929
Er 0.824 0.005 0.005
Er 0.070 0.484 0.507
Te 0.334 0.746 0.267
Te 0.324 0.746 0.765
Te 0.239 0.289 0.246
Te 0.778 0.214 0.740
Te 0.881 0.053 0.488
Te 0.183 0.447 0.989
Br 0.431 0.072 0.074
Br 0.921 0.154 0.005
Br 0.096 0.885 0.767
Br 0.000 0.229 0.188
Br 0.474 0.276 0.685
Br 0.241 0.607 0.273
Br 0.180 0.117 0.792
Br 0.453 0.900 0.241
Br 0.594 0.590 0.742
Br 0.924 0.984 0.153
Br 0.028 0.218 0.613
Br 0.501 0.285 0.121
Br 0.397 0.753 0.900
Br 0.414 0.741 0.402
Br 0.911 0.048 0.342
Br 0.254 0.964 0.473
Br 0.465 0.536 0.980
Br 0.221 0.450 0.843
Br 0.091 0.449 0.169
Br 0.793 0.050 0.668
Br 0.940 0.819 0.318
Br 0.002 0.673 0.816
Br 0.756 0.923 0.512
Br 0.927 0.576 0.012
Br 0.890 0.363 0.001
Br 0.505 0.137 0.504
Br 0.944 0.260 0.404
Br 0.465 0.237 0.904
Br 0.230 0.759 0.110
Br 0.238 0.726 0.609
Br 0.660 0.807 0.691
Br 0.730 0.682 0.195
Br 0.853 0.341 0.785
Br 0.441 0.162 0.291
Br 0.759 0.848 0.019
Br 0.848 0.642 0.519
Cl 0.402 0.536 0.453
Cl 0.204 0.960 0.945
Cl 0.685 0.020 0.876
Cl 0.947 0.475 0.377
Cl 0.757 0.421 0.564
Cl 0.323 0.347 0.502
Cl 0.542 0.385 0.300
Cl 0.123 0.509 0.649
K has 7 or 9 Br/Cl at 3.08–3.88 Å; Er has 6 Br/Cl at 2.56–2.84 Å; Te has 3 to 6 Br at 2.48–2.96 Å.
```

Tensors and directions refer to the frame that has x along a and y in the plane of a and b. In it the conventional cell's vectors, in Å, are:

```
a = -6.8364 0.0001 -0.0055
b = -3.3688 -16.6992 -0.0006
c = -3.4159 0.0228 17.1621
```

### The strained cells

Hooke's law in Voigt's notation is σ = C ε, where the indices 1 to 6 stand for xx, yy, zz, yz, xz and xy, and a shear is the engineering strain, twice the tensor's entry. The symmetry of this cell leaves 21 independent constants. Each strain gives six stresses, and 6 strains fix them all. Each is taken with both signs, and half the difference of the two stresses is used, which cancels the stress at rest and the term of second order. In each run the first point has the atoms carried along by the strain, and the later ones relax them at a fixed cell. The last geometry is calculated again, from its own orbitals, since the stress settles later than the energy. The forces' change between such repeats is their noise, and can take them a little over the limit.

Strain 1 is ε₁ = 1%.

```
point 1
DAV:  15    -0.960956871014E+03    0.46037E-06   -0.43896E-06   810   0.145E-02
   1 F= -.96095687E+03 E0= -.96095687E+03  d E =-.131643E-11
  in kB      -6.62025    -2.67368    -2.45666     0.03693     0.01395    -0.39895
  largest force 200.2 meV/Å
point 2
DAV:   9    -0.960983337655E+03    0.73383E-06   -0.56496E-06   990   0.110E-02
   1 F= -.96098334E+03 E0= -.96098334E+03  d E =-.398828E-31
  in kB      -2.14110    -0.50109    -0.62945     0.01017    -0.00155     0.14640
  largest force 9.4 meV/Å
point 3
DAV:   7    -0.960983530861E+03   -0.40720E-07   -0.10118E-06   720   0.752E-03
   1 F= -.96098353E+03 E0= -.96098353E+03  d E =-.349455E-29
  in kB      -2.30242    -0.55090    -0.67060     0.00409    -0.00516     0.10598
  largest force 2.8 meV/Å
point 4
DAV:   6    -0.960983542233E+03   -0.24192E-05   -0.89458E-06   930   0.116E-02
   1 F= -.96098354E+03 E0= -.96098354E+03  d E =-.604622E-28
  in kB      -2.37919    -0.58631    -0.69813     0.00301    -0.00621     0.09533
  largest force 2.7 meV/Å
point 5
DAV:  14    -0.960983389713E+03   -0.38042E-07   -0.44118E-07   630   0.513E-03
   1 F= -.96098339E+03 E0= -.96098339E+03  d E =-.244962E-26
  in kB      -2.46677    -0.63700    -0.74921    -0.00318    -0.00827     0.08490
  largest force 7.0 meV/Å
point 6
DAV:  14    -0.960983545799E+03   -0.35707E-07   -0.31439E-07   630   0.415E-03
   1 F= -.96098355E+03 E0= -.96098355E+03  d E =-.102964E-25
  in kB      -2.37095    -0.58874    -0.70414     0.00078    -0.00611     0.09833
  largest force 2.5 meV/Å
point 7
DAV:  14    -0.960983542094E+03   -0.18452E-07   -0.22465E-07   630   0.351E-03
   1 F= -.96098354E+03 E0= -.96098354E+03  d E =-.275596E-25
  in kB      -2.36160    -0.58666    -0.70203    -0.00302    -0.00518     0.09326
  largest force 1.4 meV/Å
point 8
DAV:  14    -0.960983542204E+03   -0.25248E-08   -0.21157E-08   630   0.132E-03
   1 F= -.96098354E+03 E0= -.96098354E+03  d E =-.569492E-25
  in kB      -2.36156    -0.58659    -0.70205    -0.00311    -0.00519     0.09323
  largest force 1.2 meV/Å
```

The last point's cell, positions and forces are:

```
  volume of cell :     1979.19
      direct lattice vectors                 reciprocal lattice vectors
     6.904776700 -0.000121700  0.005532600     0.144850081 -0.029512131 -0.029110005
     3.402460000 16.699171600  0.000634500     0.000001119  0.059882985 -0.000079304
     3.454740600  0.022670700 17.167650300    -0.000046681  0.000007298  0.058258474

 POSITION                                       TOTAL-FORCE (eV/Angst)
 -----------------------------------------------------------------------------------
      4.16857      7.75236      7.77701        -0.000149     -0.000493      0.000105
      9.30058      0.70086     16.23728         0.000065      0.000346      0.000055
      9.41261     16.41383     15.05636         0.000452      0.000840      0.000313
      7.78148      8.75350      6.47288         0.000198     -0.000976      0.000054
      8.60497      9.67855      9.69029        -0.000823     -0.000528     -0.000187
      5.15869     10.90315      8.61671        -0.000579     -0.000505      0.000129
      4.22400     10.28167      5.15634        -0.000219     -0.000533      0.000556
      5.51383      8.22401     11.14651         0.000767      0.000083      0.000130
      3.98666      8.70586      2.52342         0.000614     -0.000262     -0.000319
      5.71365     16.52434     10.99041         0.000774      0.000864     -0.000155
      6.82445     15.49986      1.27476        -0.000183     -0.000000      0.000032
      3.39389     14.12627      0.09092        -0.000215      0.000184     -0.000109
      3.97293      1.94119     13.15452         0.000062      0.000212     -0.000155
      8.85038     12.87369      3.21702        -0.000379      0.000026      0.000065
     10.60992     12.12628     11.75435        -0.000238      0.000055      0.000382
      5.62512      6.57258      4.66623        -0.000026     -0.000104     -0.000008
      5.93737     14.76947     13.60987        -0.000091     -0.000210      0.000050
      3.26902      1.67334      4.13621        -0.000001     -0.000037     -0.000039
      8.53519      6.86248     12.73071        -0.000028      0.000144     -0.000031
      6.98559      0.25734      2.63740        -0.000002      0.000063      0.000030
      7.24858     13.08054     10.53473         0.000401      0.000500      0.000136
      5.45323     11.93818      2.08125         0.000113     -0.000161      0.000320
      8.82493      4.14275     15.43441         0.000189      0.000354     -0.000021
      3.55744      4.33980      6.88346         0.000055     -0.000601     -0.000184
      9.55941     15.89686      5.88943        -0.000253     -0.000482      0.000058
      3.65980      0.60933      8.15537         0.000272     -0.000133      0.000063
      8.79784      7.78262     16.85791         0.000314      0.000123      0.000238
     11.22249      9.21084     14.48282        -0.000215      0.000466      0.000095
      7.56162      9.20191      2.91402         0.000160      0.000328     -0.000116
      9.26125     15.88067     11.46963        -0.000088     -0.000221     -0.000106
      6.82012      3.03571      5.44971        -0.000062     -0.000091     -0.000049
      5.17653      5.47720     14.00039        -0.000099      0.000239     -0.000070
      7.09406      1.29371      8.78321         0.000144     -0.000070     -0.000421
      1.89208      7.09257      0.20977         0.000338      0.000388     -0.000260
      2.89522     10.63296      0.01690        -0.000239      0.000030     -0.000077
     11.50365     14.41895      8.65019        -0.000358      0.000030      0.000072
      8.41617     12.33332      6.94318        -0.000147     -0.000265     -0.000276
     10.07517     12.78646     15.51927        -0.000252      0.000286      0.000042
      5.76817      3.99920      1.88558         0.000230      0.000042      0.000025
      4.11038      4.60766     10.44346         0.000217      0.000071      0.000017
      7.54240      3.24799     11.85386         0.000212      0.000332     -0.000088
      2.28524      5.30758      3.33929         0.000237     -0.000086     -0.000125
      7.46740     11.02847     13.48671        -0.000228      0.000343      0.000204
      5.72661     13.98912      5.00592        -0.000165     -0.000384      0.000334
      2.10376      2.54290      0.33694        -0.000157      0.000057      0.000087
      7.37408      5.99172      8.91376        -0.000179     -0.000071      0.000031
      4.54584      4.24880      4.56814         0.000057     -0.000044      0.000040
      9.80154      4.27251     13.11287         0.000143     -0.000047      0.000009
      6.82073     11.86727      4.22193        -0.000065      0.000206     -0.000042
      8.55450     13.15623     12.70507        -0.000071     -0.000248      0.000164
      9.26975     15.82711      8.39666         0.000227      0.000095     -0.000027
     11.00434      9.26349     16.99767         0.000254     -0.000060     -0.000077
      7.99803      2.77825      2.88370         0.000122      0.000113     -0.000157
      6.35507      5.80190     11.44500         0.000025     -0.000009      0.000005
      9.88955     10.07832      7.39320        -0.000201      0.000232     -0.000191
     11.48960     15.05994     15.96459        -0.000198     -0.000289      0.000031
      4.58833     16.60796      0.09101        -0.000394     -0.000088     -0.000386
      6.43358      8.63149      8.70492        -0.000338     -0.000051     -0.000194
 -----------------------------------------------------------------------------------
    total drift:                                0.002650      0.003969     -0.000081
```

Strain 1 reversed is ε₁ = −1%.

```
point 1
DAV:  14    -0.960950968672E+03    0.48225E-07   -0.29108E-06   840   0.936E-03
   1 F= -.96095097E+03 E0= -.96095097E+03  d E =-.335937E-17
  in kB       7.11115     2.93775     2.65133    -0.00611     0.00716     0.74900
  largest force 213.2 meV/Å
point 2
DAV:   9    -0.960978196912E+03   -0.19326E-05   -0.23488E-05  1425   0.159E-02
   1 F= -.96097820E+03 E0= -.96097820E+03  d E =-.157597E-11
  in kB       2.47765     0.68152     0.74185     0.02007     0.01506     0.14936
  largest force 14.0 meV/Å
point 3
DAV:   7    -0.960978479548E+03   -0.43388E-06   -0.27659E-06   870   0.101E-02
   1 F= -.96097848E+03 E0= -.96097848E+03  d E =-.454917E-32
  in kB       2.51494     0.63594     0.76504     0.00574     0.01750     0.15374
  largest force 4.0 meV/Å
point 4
DAV:   6    -0.960978492604E+03   -0.22316E-05   -0.16285E-05  1095   0.128E-02
   1 F= -.96097849E+03 E0= -.96097849E+03  d E =-.378407E-30
  in kB       2.55489     0.67143     0.77660     0.00195     0.01889     0.16337
  largest force 2.4 meV/Å
point 5
DAV:  14    -0.960978390322E+03   -0.29853E-07   -0.27451E-07   630   0.438E-03
   1 F= -.96097839E+03 E0= -.96097839E+03  d E =-.816842E-27
  in kB       2.60315     0.72871     0.80468     0.00337     0.01577     0.16127
  largest force 5.9 meV/Å
point 6
DAV:  14    -0.960978506977E+03   -0.16647E-07   -0.26779E-07   630   0.394E-03
   1 F= -.96097851E+03 E0= -.96097851E+03  d E =-.185335E-24
  in kB       2.56966     0.69455     0.78813     0.00532     0.01497     0.15846
  largest force 2.0 meV/Å
point 7
DAV:  14    -0.960978507118E+03    0.17208E-08   -0.31454E-08   630   0.153E-03
   1 F= -.96097851E+03 E0= -.96097851E+03  d E =-.103882E-22
  in kB       2.56952     0.69440     0.78805     0.00524     0.01497     0.15841
  largest force 1.7 meV/Å
```

The last point's cell, positions and forces are:

```
  volume of cell :     1940.00
      direct lattice vectors                 reciprocal lattice vectors
     6.768048500 -0.000121700  0.005532600     0.147776344 -0.029512131 -0.029110004
     3.335084600 16.699171600  0.000634500     0.000001142  0.059882985 -0.000079304
     3.386329800  0.022670700 17.167650300    -0.000047624  0.000007298  0.058258474

 POSITION                                       TOTAL-FORCE (eV/Angst)
 -----------------------------------------------------------------------------------
      4.04093      7.75858      7.76483         0.000150     -0.000040     -0.000680
      9.07714      0.69495     16.22150        -0.000431      0.000168     -0.000422
      9.18779     16.37602     15.04277        -0.000271     -0.000057     -0.000153
      7.58252      8.79128      6.46650        -0.000035      0.000122     -0.000251
      8.44215      9.68994      9.70058         0.000592      0.000187      0.000437
      5.06968     10.91367      8.61927         0.000003      0.000159      0.000741
      4.13725     10.28885      5.13906        -0.000205      0.000468     -0.000935
      5.34863      8.20594     11.15186        -0.000945      0.000012     -0.000206
      3.95100      8.67900      2.51779         0.000182     -0.001467      0.000862
      5.62856     16.56317     10.98837         0.000017     -0.001053      0.000831
      6.70054     15.49060      1.28206         0.000229     -0.000486      0.000376
      3.34744     14.11913      0.08716         0.000247     -0.000200     -0.000182
      3.91557      1.93162     13.19494        -0.000053     -0.000164      0.000183
      8.73437     12.89631      3.23368        -0.000061      0.000851     -0.000930
     10.45827     12.09479     11.76676         0.000081     -0.000204     -0.000916
      5.53959      6.57838      4.70689         0.000213      0.000346      0.000151
      5.81292     14.76784     13.58774         0.000230     -0.000257     -0.000084
      3.22979      1.66574      4.13641         0.000484     -0.000115     -0.000010
      8.38856      6.86817     12.73200         0.000400      0.000336      0.000201
      6.79745      0.27716      2.63237         0.000160     -0.000172     -0.000125
      7.12686     13.07364     10.51639        -0.000599      0.000183      0.000739
      5.36489     11.94181      2.05989        -0.000674      0.000063      0.000392
      8.61267      4.13303     15.46289        -0.000472      0.000544      0.000689
      3.46257      4.34147      6.91244        -0.000333     -0.000201      0.000400
      9.40587     15.91993      5.87972        -0.000056     -0.000252     -0.000100
      3.54741      0.62647      8.09712        -0.000646      0.000618      0.000015
      8.60356      7.76055     16.80174        -0.000387     -0.000884      0.000082
     11.04501      9.18989     14.47005        -0.000273      0.000167      0.000049
      7.42434      9.19909      2.90746         0.000072      0.000090     -0.000354
      9.07994     15.88952     11.46120        -0.000262     -0.000618     -0.000114
      6.71699      3.02946      5.46611         0.000204     -0.000043     -0.000096
      5.09940      5.47617     14.02408         0.000341      0.000168      0.000384
      6.93936      1.32224      8.79524         0.000346      0.000241     -0.000229
      1.86104      7.07098      0.22388         0.000393      0.000219     -0.000308
      2.87953     10.62888      0.01572        -0.000194     -0.000066     -0.000738
     11.30235     14.42738      8.65764         0.000105      0.000036     -0.000353
      8.23854     12.38346      6.95262         0.000278      0.000403     -0.000257
      9.87503     12.73207     15.52764         0.000420     -0.000230     -0.000464
      5.62653      4.03445      1.89306        -0.000172      0.000540      0.000138
      3.99679      4.56862     10.45445        -0.000304     -0.000324      0.000306
      7.36377      3.22610     11.86528        -0.000206     -0.000037     -0.000023
      2.21544      5.32737      3.35329        -0.000066      0.000172     -0.000163
      7.28936     11.02039     13.46526         0.000045     -0.000055      0.000850
      5.57852     14.00019      4.97882        -0.000004      0.000168      0.000504
      2.08464      2.55070      0.33012         0.000208      0.000464      0.000026
      7.24081      5.98594      8.91410        -0.000016     -0.000177     -0.000185
      4.45635      4.26123      4.59925         0.000132      0.000308      0.000339
      9.60116      4.25533     13.14608        -0.000002      0.000061      0.000490
      6.69846     11.88405      4.21767         0.000664     -0.000238     -0.000109
      8.40258     13.13914     12.69962         0.000143      0.000250      0.000044
      9.07816     15.84266      8.38169         0.000080      0.000091     -0.000260
     10.79262      9.25123     16.98057         0.000044     -0.000014     -0.000541
      7.84176      2.78360      2.87615        -0.000168     -0.000040      0.000307
      6.22306      5.79610     11.44522        -0.000147      0.000508      0.000102
      9.68027     10.11173      7.38284         0.000417      0.000343      0.000055
     11.25240     15.02598     15.95413        -0.000233     -0.000324     -0.000078
      4.48749     16.62297      0.10050        -0.000107     -0.000403      0.000010
      6.28976      8.61795      8.72267         0.000443     -0.000160     -0.000439
 -----------------------------------------------------------------------------------
    total drift:                               -0.004098     -0.000623     -0.001575
```

Strain 2 is ε₂ = 1%.

```
point 1
DAV:  14    -0.960957283042E+03   -0.11166E-05   -0.11783E-05  1260   0.105E-02
   1 F= -.96095728E+03 E0= -.96095728E+03  d E =-.675046E-14
  in kB      -2.67809    -6.53544    -1.52494     0.00893     0.02066    -0.17868
  largest force 192.8 meV/Å
point 2
DAV:   9    -0.960990401133E+03    0.45704E-07   -0.28508E-06   825   0.935E-03
   1 F= -.96099040E+03 E0= -.96099040E+03  d E =-.469882E-33
  in kB      -0.48991    -0.94479    -0.66947     0.01093     0.00193     0.07147
  largest force 11.6 meV/Å
point 3
DAV:   7    -0.960990597738E+03   -0.11039E-06   -0.18476E-06   750   0.843E-03
   1 F= -.96099060E+03 E0= -.96099060E+03  d E =-.195917E-29
  in kB      -0.55293    -1.20135    -0.69145     0.01377    -0.00099     0.06004
  largest force 2.3 meV/Å
point 4
DAV:   6    -0.960990604156E+03   -0.16880E-05   -0.51498E-06   930   0.955E-03
   1 F= -.96099060E+03 E0= -.96099060E+03  d E =-.273178E-27
  in kB      -0.57219    -1.23256    -0.70360     0.01087    -0.00096     0.05906
  largest force 2.5 meV/Å
point 5
DAV:  14    -0.960990536548E+03   -0.56727E-07   -0.27952E-07   630   0.383E-03
   1 F= -.96099054E+03 E0= -.96099054E+03  d E =-.863925E-24
  in kB      -0.59430    -1.24950    -0.71022     0.01316     0.00379     0.05478
  largest force 4.8 meV/Å
point 6
DAV:  14    -0.960990615595E+03   -0.20555E-08   -0.28366E-07   630   0.385E-03
   1 F= -.96099062E+03 E0= -.96099062E+03  d E =-.696929E-26
  in kB      -0.57098    -1.21244    -0.70294     0.01290     0.00005     0.05754
  largest force 2.9 meV/Å
point 7
DAV:  14    -0.960990615657E+03   -0.12078E-08   -0.23740E-08   630   0.136E-03
   1 F= -.96099062E+03 E0= -.96099062E+03  d E =-.614095E-25
  in kB      -0.57084    -1.21247    -0.70292     0.01294     0.00009     0.05753
  largest force 1.4 meV/Å
```

The last point's cell, positions and forces are:

```
  volume of cell :     1979.19
      direct lattice vectors                 reciprocal lattice vectors
     6.836412600 -0.000122900  0.005532600     0.146298581 -0.029219932 -0.029110005
     3.368772300 16.866163300  0.000634500     0.000001130  0.059290084 -0.000079303
     3.420535200  0.022897400 17.167650300    -0.000047148  0.000007225  0.058258474

 POSITION                                       TOTAL-FORCE (eV/Angst)
 -----------------------------------------------------------------------------------
      4.10667      7.84481      7.76606         0.000173     -0.000084      0.000023
      9.18586      0.68762     16.22219         0.000148     -0.000199     -0.000480
      9.29027     16.55313     15.05433        -0.000258      0.000284      0.000152
      7.67511      8.86076      6.47393        -0.000196     -0.000719      0.000027
      8.51880      9.78838      9.69570         0.000003     -0.000200     -0.000515
      5.10426     11.00338      8.62584        -0.000407     -0.000423     -0.000306
      4.18242     10.37679      5.14811         0.000326     -0.000079      0.000373
      5.43819      8.29452     11.15814         0.000078      0.000132     -0.000236
      3.97605      8.78713      2.52277         0.000299      0.001003      0.000431
      5.67398     16.70110     10.99830        -0.000350      0.001035      0.000795
      6.75376     15.64176      1.28031        -0.000190     -0.000162     -0.000422
      3.35724     14.27451      0.09967         0.000078      0.000437     -0.000082
      3.94793      1.98134     13.15843         0.000180      0.000071      0.000283
      8.78229     13.00158      3.22480         0.000003     -0.000130     -0.000085
     10.52966     12.24625     11.76403        -0.000264      0.000090     -0.000746
      5.58492      6.61950      4.66809         0.000017     -0.000255      0.000462
      5.87393     14.91714     13.60071        -0.000191      0.000401      0.000618
      3.25817      1.70381      4.14074        -0.000074     -0.000029     -0.000178
      8.46940      6.91881     12.74787        -0.000059     -0.000203     -0.000357
      6.89141      0.27733      2.64208         0.000113     -0.000051     -0.000318
      7.19220     13.21471     10.52002        -0.000862      0.000090      0.000377
      5.40745     12.04806      2.07048        -0.000411      0.000084      0.000344
      8.72317      4.16447     15.44037         0.000334     -0.000380     -0.000078
      3.51276      4.39775      6.88526         0.000136     -0.000177     -0.000161
      9.47695     16.05246      5.89358         0.000038      0.000622     -0.000184
      3.60980      0.61916      8.13785         0.000205      0.000046      0.000281
      8.71253      7.85762     16.83675         0.000288      0.000030      0.000045
     11.13327      9.30778     14.48276         0.000031     -0.000156     -0.000232
      7.49204      9.29594      2.91176        -0.000286      0.000373      0.000613
      9.16312     16.04232     11.46827        -0.000022      0.000080      0.000360
      6.76863      3.06238      5.45176        -0.000089      0.000077     -0.000212
      5.13729      5.53608     14.01139        -0.000136     -0.000053     -0.000279
      7.02695      1.29546      8.78998        -0.000267     -0.000325      0.000134
      1.89214      7.18369      0.21598        -0.000205      0.000037     -0.000102
      2.88649     10.74181      0.02293         0.000264      0.000368      0.000290
     11.39803     14.56966      8.66507         0.000389     -0.000037      0.000138
      8.33064     12.45167      6.93588         0.000517      0.000037      0.000293
      9.96934     12.91401     15.51378         0.000556      0.000122      0.000340
      5.70562      4.03712      1.88176         0.000091     -0.000695     -0.000158
      4.06156      4.66210     10.44586         0.000097      0.000531      0.000043
      7.45764      3.30672     11.83434         0.000067      0.000362      0.000023
      2.25511      5.33655      3.31450         0.000049     -0.000657     -0.000006
      7.36682     11.17251     13.48178         0.000136      0.000726     -0.000659
      5.63789     14.08967      5.00656        -0.000024     -0.000670     -0.000244
      2.09422      2.53287      0.33018        -0.000169     -0.000702     -0.000076
      7.31414      6.08554      8.91782         0.000036      0.000334      0.000089
      4.50571      4.29543      4.57117        -0.000246      0.000712     -0.000066
      9.70626      4.31219     13.12152        -0.000046     -0.000673     -0.000085
      6.75654     11.98168      4.22280         0.000247      0.000241     -0.000063
      8.47536     13.28844     12.70300         0.000481     -0.000676      0.000060
      9.17463     15.99349      8.40132        -0.000408      0.000106     -0.000006
     10.90371      9.35448     16.99808        -0.000280     -0.000348     -0.000062
      7.92340      2.79295      2.87483        -0.000053      0.000401      0.000101
      6.29422      5.87538     11.44637         0.000063     -0.000809     -0.000102
      9.78087     10.18457      7.38549         0.000141      0.000128      0.000143
     11.36316     15.19910     15.95823         0.000114     -0.000103     -0.000266
      4.52890     16.76930      0.10274        -0.000087      0.000421     -0.000133
      6.35752      8.71921      8.72084        -0.000116     -0.000385      0.000058
 -----------------------------------------------------------------------------------
    total drift:                                0.003558      0.002448     -0.003041
```

Strain 2 reversed is ε₂ = −1%.

```
point 1
DAV:  15    -0.960950782876E+03    0.11887E-06   -0.40993E-06   765   0.165E-02
   1 F= -.96095078E+03 E0= -.96095078E+03  d E =-.694137E-11
  in kB       2.92140     7.17813     1.63622     0.02353    -0.00051     0.46983
  largest force 206.4 meV/Å
point 2
DAV:   9    -0.960985165140E+03    0.62824E-07   -0.37870E-06   795   0.107E-02
   1 F= -.96098517E+03 E0= -.96098517E+03  d E =-.184168E-28
  in kB       0.72036     1.44181     0.76455    -0.00116     0.01405     0.18271
  largest force 14.2 meV/Å
point 3
DAV:   7    -0.960985485853E+03    0.24940E-06   -0.33986E-06   855   0.116E-02
   1 F= -.96098549E+03 E0= -.96098549E+03  d E =-.243548E-28
  in kB       0.65950     1.36793     0.78638     0.00491     0.01322     0.21555
  largest force 4.8 meV/Å
point 4
DAV:   6    -0.960985529087E+03   -0.27276E-05   -0.11450E-05  1065   0.126E-02
   1 F= -.96098553E+03 E0= -.96098553E+03  d E =-.615441E-27
  in kB       0.68303     1.38430     0.79523     0.00115     0.01163     0.21165
  largest force 2.5 meV/Å
point 5
DAV:  14    -0.960985547889E+03   -0.14108E-07   -0.12514E-07   630   0.255E-03
   1 F= -.96098555E+03 E0= -.96098555E+03  d E =-.514854E-25
  in kB       0.69728     1.40774     0.79161    -0.00225     0.01125     0.21705
  largest force 2.3 meV/Å
point 6
DAV:  14    -0.960985547965E+03   -0.23210E-08   -0.15760E-08   630   0.114E-03
   1 F= -.96098555E+03 E0= -.96098555E+03  d E =-.123290E-23
  in kB       0.69736     1.40779     0.79167    -0.00229     0.01125     0.21706
  largest force 1.2 meV/Å
```

The last point's cell, positions and forces are:

```
  volume of cell :     1940.00
      direct lattice vectors                 reciprocal lattice vectors
     6.836412600 -0.000120500  0.005532600     0.146298581 -0.029810233 -0.029110005
     3.368772300 16.532179900  0.000634500     0.000001130  0.060487864 -0.000079304
     3.420535200  0.022444000 17.167650300    -0.000047148  0.000007371  0.058258474

 POSITION                                       TOTAL-FORCE (eV/Angst)
 -----------------------------------------------------------------------------------
      4.10547      7.66361      7.77892         0.000070     -0.000060      0.000301
      9.19003      0.70880     16.23817         0.000107      0.000118      0.000130
      9.31064     16.23757     15.04617         0.000107      0.000146     -0.000026
      7.69583      8.67690      6.46539        -0.000309      0.000423      0.000623
      8.53073      9.57944      9.69537        -0.000062     -0.000255      0.000271
      5.12830     10.81092      8.60857         0.000054      0.000192      0.000532
      4.18125     10.18928      5.14693        -0.000269     -0.000215      0.000123
      5.42745      8.13799     11.14013        -0.000460     -0.000775     -0.000084
      3.96658      8.59661      2.51521         0.000755     -0.000013      0.000149
      5.67276     16.38248     10.98046        -0.000073      0.000549      0.000124
      6.76941     15.34947      1.27846         0.000196     -0.000072     -0.000194
      3.38352     13.97240      0.08107         0.000006     -0.000067      0.000045
      3.93860      1.89325     13.19145        -0.000060     -0.000294     -0.000450
      8.79978     12.76618      3.22539         0.000299      0.000184     -0.000118
     10.53875     11.97765     11.75761         0.000364     -0.000104      0.000145
      5.57828      6.53213      4.70457        -0.000213      0.000429     -0.000496
      5.87640     14.61893     13.59957         0.000052      0.000242     -0.000116
      3.23820      1.63740      4.13085        -0.000088      0.000048      0.000196
      8.45093      6.81261     12.72054        -0.000128     -0.000185     -0.000033
      6.88879      0.25930      2.62778        -0.000209      0.000004      0.000053
      7.18239     12.94279     10.53129        -0.000099     -0.001215      0.000071
      5.40668     11.82861      2.07242         0.000387      0.000044     -0.000230
      8.70828      4.11121     15.45688        -0.000163     -0.000489     -0.000243
      3.50114      4.28404      6.90794        -0.000265      0.000582     -0.000008
      9.48663     15.76055      5.87450        -0.000081     -0.000072      0.000109
      3.59949      0.61717      8.11527         0.000209      0.000552     -0.000271
      8.69429      7.68586     16.82125        -0.000328     -0.000172     -0.000378
     11.13527      9.09792     14.46679        -0.000093     -0.000110     -0.000167
      7.49639      9.10367      2.90634        -0.000015     -0.000188      0.000211
      9.17922     15.72968     11.46249         0.000229      0.000303      0.000377
      6.76598      3.00496      5.46334         0.000205      0.000540     -0.000205
      5.13587      5.41699     14.01519         0.000028     -0.000294     -0.000060
      7.01128      1.31953      8.78511         0.000503      0.000055      0.000277
      1.86807      6.98228      0.21116         0.000345     -0.000487      0.000256
      2.89340     10.51981      0.00615        -0.000351      0.000166      0.000185
     11.40949     14.27669      8.64137         0.000189     -0.000234     -0.000231
      8.32379     12.26005      6.96028         0.000118      0.000208     -0.000171
      9.97719     12.60626     15.53566         0.000126     -0.000033     -0.000254
      5.68626      3.99873      1.89606        -0.000058      0.000380     -0.000294
      4.04200      4.51846     10.45377         0.000099     -0.000484     -0.000024
      7.44583      3.16873     11.88510         0.000034     -0.000349     -0.000257
      2.24381      5.30033      3.37488         0.000086      0.000410     -0.000456
      7.38889     10.87888     13.46911        -0.000072     -0.000219      0.000536
      5.66433     13.89337      4.98132        -0.000274      0.000172     -0.000024
      2.09341      2.56204      0.33729         0.000259      0.000179      0.000057
      7.30261      5.88897      8.91396        -0.000122      0.000113      0.000182
      4.49342      4.21587      4.59480         0.000001     -0.000816      0.000184
      9.69284      4.21698     13.13857         0.000065      0.000836      0.000231
      6.76119     11.76505      4.21720        -0.000002     -0.000144     -0.000289
      8.48132     13.00961     12.70208        -0.000349      0.000545     -0.000574
      9.17507     15.67644      8.37651        -0.000254     -0.000401      0.000306
     10.89759      9.16192     16.97737        -0.000155      0.000083      0.000058
      7.91344      2.77114      2.88443         0.000189     -0.000538      0.000039
      6.28144      5.72384     11.44668         0.000175      0.000528      0.000067
      9.79242     10.00307      7.39134        -0.000260     -0.000275     -0.000321
     11.37818     14.88704     15.96315        -0.000378      0.000176      0.000174
      4.54590     16.46313      0.08959        -0.000259      0.000125     -0.000176
      6.36990      8.52733      8.70588         0.000191      0.000224      0.000140
 -----------------------------------------------------------------------------------
    total drift:                                0.000093     -0.001065     -0.006162
```

Strain 3 is ε₃ = 1%.

```
point 1
DAV:  13    -0.960952235880E+03    0.26076E-05   -0.37430E-06  1005   0.122E-02
   1 F= -.96095224E+03 E0= -.96095224E+03  d E =-.584214E-13
  in kB      -2.41503    -1.48729    -7.28545     0.01931     0.03593     0.96985
  largest force 243.6 meV/Å
point 2
DAV:   9    -0.960985933482E+03    0.24201E-06   -0.54337E-06  1095   0.103E-02
   1 F= -.96098593E+03 E0= -.96098593E+03  d E =-.255043E-27
  in kB      -0.59686    -0.66862    -1.58143    -0.00438     0.00536     0.15390
  largest force 10.9 meV/Å
point 3
DAV:   7    -0.960986275365E+03   -0.86974E-06   -0.29673E-06   870   0.119E-02
   1 F= -.96098628E+03 E0= -.96098628E+03  d E =-.249776E-25
  in kB      -0.64269    -0.65929    -1.85223    -0.02169    -0.00391     0.20523
  largest force 2.7 meV/Å
point 4
DAV:   6    -0.960986285278E+03   -0.22507E-05   -0.58924E-06   945   0.110E-02
   1 F= -.96098629E+03 E0= -.96098629E+03  d E =-.335337E-24
  in kB      -0.66055    -0.67225    -1.90218    -0.02863    -0.00310     0.21444
  largest force 2.8 meV/Å
point 5
DAV:  14    -0.960986298460E+03   -0.21497E-07   -0.18884E-07   630   0.325E-03
   1 F= -.96098630E+03 E0= -.96098630E+03  d E =-.369113E-23
  in kB      -0.66825    -0.68233    -1.90169    -0.03816    -0.00715     0.22011
  largest force 3.1 meV/Å
point 6
DAV:  14    -0.960986327699E+03   -0.22341E-07   -0.16019E-07   630   0.295E-03
   1 F= -.96098633E+03 E0= -.96098633E+03  d E =-.850124E-23
  in kB      -0.65701    -0.67518    -1.86171    -0.03256    -0.00553     0.21012
  largest force 2.3 meV/Å
point 7
DAV:  14    -0.960986327759E+03   -0.15716E-08   -0.16710E-08   630   0.125E-03
   1 F= -.96098633E+03 E0= -.96098633E+03  d E =-.130853E-22
  in kB      -0.65691    -0.67517    -1.86168    -0.03256    -0.00555     0.21006
  largest force 1.5 meV/Å
```

The last point's cell, positions and forces are:

```
  volume of cell :     1979.19
      direct lattice vectors                 reciprocal lattice vectors
     6.836412600 -0.000121700  0.005587900     0.146298581 -0.029512131 -0.028821787
     3.368772300 16.699171600  0.000640800     0.000001130  0.059882985 -0.000078518
     3.420535200  0.022670700 17.339326800    -0.000047147  0.000007298  0.057681657

 POSITION                                       TOTAL-FORCE (eV/Angst)
 -----------------------------------------------------------------------------------
      4.11596      7.74865      7.83785        -0.000015     -0.000122      0.000280
      9.19906      0.71097     16.39805         0.000166      0.000495      0.000464
      9.29748     16.42428     15.21763         0.000356      0.001339      0.000485
      7.68244      8.75228      6.54309         0.000136     -0.000719      0.000220
      8.52984      9.69311      9.75900        -0.000102     -0.000189     -0.000468
      5.10887     10.90529      8.68805        -0.000267     -0.000255     -0.000242
      4.18515     10.27473      5.20255         0.000263     -0.000181     -0.000238
      5.43494      8.23168     11.23555        -0.000021      0.000011      0.000065
      3.97141      8.69559      2.55711        -0.000015      0.000733     -0.001035
      5.68287     16.52835     11.09494        -0.000128     -0.001057     -0.000557
      6.76916     15.48344      1.26186        -0.000054      0.000020     -0.000393
      3.36344     14.12348      0.07161         0.000258     -0.000012     -0.000329
      3.93220      1.94447     13.30178         0.000017      0.000392     -0.000006
      8.78802     12.89004      3.26459         0.000026     -0.000525     -0.000081
     10.52509     12.10786     11.88678         0.000108      0.000221     -0.000254
      5.57524      6.56589      4.72841         0.000013     -0.000064     -0.000005
      5.88137     14.79531     13.74066        -0.000112      0.000090      0.000373
      3.24575      1.65634      4.17749        -0.000265      0.000057      0.000519
      8.45564      6.87733     12.84783        -0.000312     -0.000198     -0.000062
      6.89855      0.24313      2.65294         0.000175     -0.000333     -0.000031
      7.17275     13.07118     10.65484         0.000019      0.000532     -0.000366
      5.40065     11.94436      2.11167         0.000182     -0.000295     -0.000259
      8.71787      4.15315     15.57025        -0.000079     -0.000112     -0.000601
      3.50933      4.33072      6.94129         0.000189      0.000095     -0.000518
      9.48656     15.90896      5.97295         0.000292     -0.000192      0.000317
      3.61551      0.62200      8.22664         0.000000     -0.000053     -0.000039
      8.70356      7.76136     17.03429         0.000083      0.000222      0.000132
     11.12251      9.20246     14.66817        -0.000571     -0.000021      0.000253
      7.49468      9.19880      2.94224        -0.000204     -0.000270      0.000437
      9.17610     15.88214     11.56971         0.000288      0.000169      0.000587
      6.76454      3.01575      5.49455        -0.000426     -0.000116      0.000058
      5.13310      5.49673     14.12264        -0.000427      0.000193     -0.000406
      7.03283      1.31067      8.88120         0.000420      0.000016      0.000032
      1.88344      7.06973      0.22875        -0.000305     -0.000451      0.000131
      2.88927     10.62465      0.03299         0.000480      0.000077      0.000338
     11.41227     14.42168      8.73875         0.000194     -0.000023      0.000212
      8.32431     12.34302      6.99631         0.000326      0.000485      0.000687
      9.97226     12.78549     15.64962         0.000241     -0.000041      0.000472
      5.69310      4.00082      1.92584         0.000029     -0.000871     -0.000262
      4.04897      4.59756     10.56199        -0.000051      0.000587     -0.000079
      7.44727      3.25189     11.97469        -0.000167      0.000641      0.000291
      2.24563      5.30066      3.38203        -0.000242     -0.000597      0.000314
      7.37024     11.04104     13.62251        -0.000387      0.000313     -0.000083
      5.65001     13.98795      5.04311         0.000127     -0.000134     -0.000469
      2.09664      2.54233      0.36941         0.000125     -0.000570      0.000288
      7.31122      5.99108      9.02200        -0.000032      0.000493      0.000066
      4.49681      4.24406      4.62389        -0.000061      0.000489      0.000126
      9.69626      4.27449     13.24768        -0.000073     -0.000442      0.000586
      6.75800     11.87375      4.25849        -0.000183      0.000382     -0.000063
      8.47368     13.15567     12.82749        -0.000033     -0.000697     -0.000096
      9.18691     15.84087      8.47934        -0.000582      0.000216     -0.000107
     10.90301      9.24449     17.18299         0.000417      0.000304     -0.000765
      7.91504      2.76116      2.91431         0.000039      0.000601     -0.000272
      6.28444      5.81511     11.55183         0.000020     -0.000257      0.000330
      9.78775     10.08462      7.44451         0.000056     -0.000761      0.000029
     11.37303     15.06159     16.10294         0.000005      0.000330      0.000013
      4.53937     16.61339      0.10164        -0.000060      0.000282     -0.000124
      6.36502      8.62529      8.79344         0.000124     -0.000225      0.000105
 -----------------------------------------------------------------------------------
    total drift:                                0.003714      0.003212      0.003336
```

Strain 3 reversed is ε₃ = −1%.

```
point 1
DAV:  14    -0.960945667553E+03    0.23149E-05   -0.25081E-06   765   0.985E-03
   1 F= -.96094567E+03 E0= -.96094567E+03  d E =-.587845E-30
  in kB       2.65800     1.65369     8.04969     0.00931    -0.01785    -0.85143
  largest force 272.0 meV/Å
point 2
DAV:   9    -0.960980203696E+03    0.21109E-06   -0.32189E-06   855   0.975E-03
   1 F= -.96098020E+03 E0= -.96098020E+03  d E =-.104198E-28
  in kB       0.81109     0.81944     2.30379     0.02657     0.00998    -0.01827
  largest force 20.3 meV/Å
point 3
DAV:   7    -0.960980557259E+03   -0.12943E-05   -0.48068E-06   855   0.124E-02
   1 F= -.96098056E+03 E0= -.96098056E+03  d E =-.436718E-28
  in kB       0.82095     0.80278     2.23409     0.03478     0.01493     0.04245
  largest force 3.1 meV/Å
point 4
DAV:   6    -0.960980532544E+03   -0.22773E-05   -0.19791E-05  1320   0.158E-02
   1 F= -.96098053E+03 E0= -.96098053E+03  d E =-.513769E-28
  in kB       0.82927     0.82152     2.23823     0.03992     0.01502     0.04311
  largest force 5.0 meV/Å
point 5
DAV:  14    -0.960980551142E+03   -0.92987E-08   -0.13676E-07   630   0.294E-03
   1 F= -.96098055E+03 E0= -.96098055E+03  d E =-.158827E-27
  in kB       0.83143     0.84170     2.24003     0.05272     0.01649     0.01555
  largest force 5.1 meV/Å
point 6
DAV:  14    -0.960980622610E+03   -0.52871E-07   -0.23106E-07   630   0.349E-03
   1 F= -.96098062E+03 E0= -.96098062E+03  d E =-.555653E-27
  in kB       0.83114     0.82789     2.24959     0.04528     0.01433     0.01206
  largest force 1.6 meV/Å
point 7
DAV:  14    -0.960980622770E+03   -0.57735E-08   -0.19559E-08   630   0.124E-03
   1 F= -.96098062E+03 E0= -.96098062E+03  d E =-.219119E-26
  in kB       0.83123     0.82810     2.24952     0.04529     0.01437     0.01209
  largest force 1.6 meV/Å
```

The last point's cell, positions and forces are:

```
  volume of cell :     1940.00
      direct lattice vectors                 reciprocal lattice vectors
     6.836412600 -0.000121700  0.005477300     0.146298581 -0.029512131 -0.029404045
     3.368772300 16.699171600  0.000628200     0.000001130  0.059882985 -0.000080105
     3.420535200  0.022670700 16.995973800    -0.000047148  0.000007298  0.058846943

 POSITION                                       TOTAL-FORCE (eV/Angst)
 -----------------------------------------------------------------------------------
      4.09369      7.75933      7.70467         0.000427      0.000337     -0.000971
      9.17660      0.68789     16.06075         0.000137     -0.000432     -0.001069
      9.30422     16.37002     14.88394        -0.000243     -0.000876     -0.000248
      7.68925      8.78660      6.39406        -0.000178      0.000596     -0.000052
      8.51683      9.67458      9.62993         0.000482     -0.000177      0.000716
      5.12392     10.90856      8.54573         0.000087     -0.000059      0.000692
      4.17986     10.29204      5.09407        -0.000472      0.001415     -0.000278
      5.43114      8.19530     11.05729        -0.000307      0.000078      0.000133
      3.96969      8.68887      2.48538        -0.000366     -0.000581      0.000964
      5.65687     16.55542     10.88697         0.000652      0.000590      0.000048
      6.75299     15.50955      1.29706        -0.000233     -0.000800      0.000724
      3.37727     14.12625      0.11003        -0.000414      0.000074      0.000487
      3.95894      1.92871     13.04772        -0.000228     -0.000299      0.000084
      8.79241     12.88061      3.18588         0.000020      0.000682      0.000187
     10.53859     12.11265     11.63553        -0.000123     -0.000622      0.000277
      5.59312      6.58662      4.64526        -0.000137      0.000095      0.000118
      5.86838     14.74176     13.46090         0.000869     -0.000405     -0.000399
      3.25578      1.68534      4.09184         0.000407     -0.000179     -0.000092
      8.47059      6.85290     12.60999         0.000453      0.000274     -0.000184
      6.88188      0.29854      2.61531        -0.000173      0.000280      0.000728
      7.19596     13.08145     10.40057        -0.000581     -0.000589      0.000834
      5.41327     11.93273      2.03269        -0.000586      0.000545      0.000497
      8.71615      4.12466     15.32102        -0.000149      0.000417      0.000956
      3.50946      4.34951      6.85166        -0.000198     -0.000696      0.000829
      9.47092     15.90424      5.79655        -0.000459      0.000094     -0.001037
      3.59010      0.61533      8.03139        -0.000383     -0.000226      0.000062
      8.70217      7.77764     16.63367        -0.000550     -0.000076     -0.000188
     11.14019      9.20156     14.28827        -0.000093      0.000591     -0.000826
      7.49304      9.20102      2.87855         0.000183      0.000311      0.000169
      9.16118     15.88663     11.35926        -0.000318     -0.000119      0.000037
      6.77547      3.05201      5.42096         0.000229      0.000112      0.000674
      5.14388      5.45804     13.89744         0.000373     -0.000155      0.000640
      7.00171      1.30124      8.69430        -0.000310      0.000299      0.000146
      1.87697      7.09657      0.20191         0.000106      0.000073      0.000079
      2.88700     10.63864      0.00169        -0.000682      0.000372     -0.000447
     11.39106     14.42288      8.56900        -0.000538     -0.000512     -0.000283
      8.33012     12.36967      6.89625         0.000045     -0.000114     -0.000035
      9.97388     12.73778     15.39544         0.000218      0.000063      0.000085
      5.70415      4.03877      1.85349         0.000487      0.000870     -0.000296
      4.05969      4.57732     10.33408         0.000662     -0.000807     -0.000111
      7.46080      3.22040     11.74086         0.000146     -0.000543     -0.000368
      2.25831      5.33832      3.31038         0.000162      0.000552     -0.000310
      7.38171     11.00871     13.33398         0.000220     -0.000600      0.000417
      5.64868     13.99646      4.94608         0.000090      0.000511      0.000760
      2.09321      2.55482      0.29723         0.000366      0.000371     -0.000981
      7.30591      5.98242      8.80172         0.000554     -0.000158     -0.000805
      4.50793      4.26800      4.54219         0.000061     -0.000173     -0.000185
      9.70790      4.25328     13.00737         0.000192      0.000032     -0.000480
      6.75903     11.87589      4.18369         0.000223     -0.000941     -0.000643
      8.47929     13.13908     12.58036         0.000045      0.001375     -0.000858
      9.15760     15.82686      8.30030         0.001185      0.000185      0.000362
     10.89537      9.27087     16.79971         0.000490     -0.000807      0.000610
      7.92705      2.80515      2.84521        -0.000279     -0.000603      0.000525
      6.29621      5.78074     11.33472        -0.000288      0.000414     -0.000014
      9.78495     10.10395      7.33272        -0.000433     -0.000207     -0.000220
     11.36793     15.02681     15.81954        -0.000462      0.000341     -0.000507
      4.53498     16.62231      0.09005        -0.000067     -0.000754     -0.000413
      6.36114      8.61962      8.62889        -0.000320      0.000561     -0.000541
 -----------------------------------------------------------------------------------
    total drift:                               -0.001021      0.001567     -0.002911
```

Strain 4 is ε₄ = 1.5%.

```
point 1
DAV:  13    -0.960975876214E+03   -0.56325E-06   -0.12681E-05  1260   0.152E-02
   1 F= -.96097588E+03 E0= -.96097588E+03  d E =-.857464E-11
  in kB       0.06742     0.09612     0.10477    -0.36930    -2.19819     0.14063
  largest force 122.4 meV/Å
point 2
DAV:   9    -0.960986109090E+03   -0.52858E-06   -0.10069E-05  1065   0.111E-02
   1 F= -.96098611E+03 E0= -.96098611E+03  d E =-.142218E-26
  in kB       0.03385     0.03322     0.04541    -0.08846    -1.00244     0.13249
  largest force 11.0 meV/Å
point 3
DAV:   7    -0.960986291906E+03   -0.13775E-05   -0.22564E-06   795   0.103E-02
   1 F= -.96098629E+03 E0= -.96098629E+03  d E =-.482763E-25
  in kB       0.04206     0.05488     0.03204    -0.08368    -1.07994     0.14155
  largest force 4.3 meV/Å
point 4
DAV:   7    -0.960986299060E+03   -0.13028E-05   -0.41048E-06   855   0.107E-02
   1 F= -.96098630E+03 E0= -.96098630E+03  d E =-.589648E-24
  in kB       0.02923     0.05112     0.01664    -0.09100    -1.09886     0.14144
  largest force 6.4 meV/Å
point 5
DAV:  14    -0.960986391644E+03   -0.10128E-07   -0.22967E-07   630   0.341E-03
   1 F= -.96098639E+03 E0= -.96098639E+03  d E =-.488928E-26
  in kB       0.03762     0.05295     0.02855    -0.10150    -1.07750     0.14299
  largest force 3.8 meV/Å
point 6
DAV:  14    -0.960986426220E+03   -0.37500E-07   -0.39868E-07   630   0.456E-03
   1 F= -.96098643E+03 E0= -.96098643E+03  d E =-.629434E-25
  in kB       0.04280     0.05382     0.03124    -0.09767    -1.04213     0.14809
  largest force 2.3 meV/Å
point 7
DAV:  14    -0.960986230662E+03   -0.36864E-07   -0.50175E-07   630   0.576E-03
   1 F= -.96098623E+03 E0= -.96098623E+03  d E =-.482785E-24
  in kB       0.05015     0.04755     0.03272    -0.10081    -0.99532     0.16176
  largest force 9.9 meV/Å
point 8
DAV:  14    -0.960986423441E+03   -0.39130E-07   -0.33241E-07   630   0.461E-03
   1 F= -.96098642E+03 E0= -.96098642E+03  d E =-.119266E-23
  in kB       0.04351     0.05080     0.02991    -0.09921    -1.03886     0.15211
  largest force 2.8 meV/Å
point 9
DAV:  14    -0.960986371049E+03   -0.41000E-08   -0.17771E-07   630   0.326E-03
   1 F= -.96098637E+03 E0= -.96098637E+03  d E =-.198888E-23
  in kB       0.04877     0.04882     0.02667    -0.10353    -1.03775     0.16144
  largest force 5.9 meV/Å
point 10
DAV:  14    -0.960986371118E+03   -0.14297E-08   -0.13748E-08   630   0.113E-03
   1 F= -.96098637E+03 E0= -.96098637E+03  d E =-.250444E-23
  in kB       0.04883     0.04876     0.02678    -0.10344    -1.03771     0.16146
  largest force 4.1 meV/Å
```

The last point's cell, positions and forces are:

```
  volume of cell :     1959.48
      direct lattice vectors                 reciprocal lattice vectors
     6.836412600 -0.000080200  0.005531700     0.146298581 -0.029295454 -0.028890289
     3.368772300 16.699176400  0.125878300     0.000001130  0.059886948 -0.000528456
     3.420535200  0.151428100 17.167820300    -0.000047148 -0.000429665  0.058261696

 POSITION                                       TOTAL-FORCE (eV/Angst)
 -----------------------------------------------------------------------------------
      4.11163      7.80496      7.83685         0.000595      0.001303     -0.001224
      9.18314      0.81395     16.21620        -0.000999      0.000155      0.003181
      9.30207     16.52072     15.17749        -0.001723     -0.003635      0.000827
      7.68244      8.82624      6.52797         0.001228      0.000333     -0.000472
      8.52808      9.74121      9.76196         0.000813      0.003535      0.000096
      5.11515     10.97642      8.67220         0.002000      0.001438     -0.000133
      4.17650     10.30434      5.20692        -0.002649      0.000361     -0.001010
      5.42681      8.29801     11.20657         0.001608      0.002082      0.000558
      3.96003      8.71518      2.57379         0.000202      0.000562      0.000959
      5.68993     16.62541     11.12653         0.000501     -0.001632      0.001218
      6.75839     15.50207      1.39856        -0.000129      0.000316      0.000175
      3.36737     14.13505      0.22792         0.000335      0.001012     -0.000616
      3.94201      2.03444     13.20057         0.000205     -0.000382      0.000074
      8.77464     12.90925      3.31429        -0.001067      0.000190      0.000636
     10.55490     12.19873     11.85858         0.001767     -0.000123     -0.000041
      5.58118      6.60451      4.72668        -0.000006      0.000930     -0.000377
      5.88743     14.84436     13.73295         0.000617     -0.000059     -0.001912
      3.24706      1.69736      4.15181        -0.000177      0.000308     -0.000785
      8.45548      6.95897     12.77980         0.000343      0.000640      0.000596
      6.88564      0.29152      2.63374         0.000086     -0.000518     -0.000479
      7.20359     13.15950     10.62307         0.000088      0.000590      0.000896
      5.39664     11.96036      2.16075        -0.000340      0.001024     -0.000280
      8.71183      4.24423     15.48982        -0.000034      0.000117      0.000554
      3.50705      4.37838      6.92396         0.000071      0.000314     -0.000440
      9.49182     15.97016      6.01829        -0.000816     -0.001202     -0.000442
      3.62470      0.69518      8.13952        -0.000662     -0.001925     -0.000903
      8.69089      7.91349     16.88397         0.000212     -0.000629      0.000471
     11.12906      9.32875     14.52996         0.000613      0.000165      0.000057
      7.48535      9.22113      2.96524         0.000731     -0.000963     -0.000240
      9.18413     15.96707     11.59835        -0.000765     -0.001837     -0.000230
      6.77130      3.06046      5.47103        -0.000838     -0.001005      0.000452
      5.12644      5.57278     14.06374         0.000625      0.000687      0.000700
      7.03898      1.38422      8.79831        -0.000310     -0.000261     -0.001132
      1.86873      7.09916      0.26738         0.000254      0.001051      0.000749
      6.29709     10.80102     17.24462        -0.000725     -0.001042     -0.000754
     11.42349     14.50269      8.77710        -0.000278     -0.001636      0.000515
      8.34277     12.40899      7.02667        -0.000504     -0.000300      0.000798
      9.95691     12.87734     15.63685         0.000280      0.000608     -0.000404
      5.69656      4.05310      1.91573         0.000206     -0.000230      0.000155
      4.04428      4.68812     10.48973        -0.000556     -0.000543     -0.000314
      7.44531      3.32183     11.90912        -0.000612      0.000071     -0.000061
      2.25019      5.33937      3.36651         0.000595      0.000311     -0.000439
      7.40557     11.08728     13.55958         0.000093      0.001406      0.000012
      5.62689     13.99405      5.09670        -0.000384      0.002403      0.000033
      2.08442      2.56237      0.33842         0.000393      0.000247      0.000444
      7.31225      6.06043      8.97405         0.000034      0.000370     -0.000651
      4.50043      4.28536      4.61044         0.000183     -0.000857      0.000250
      9.69342      4.36113     13.16935        -0.000946     -0.000325     -0.000276
      6.74679     11.88756      4.30711         0.001462     -0.003708     -0.000086
      8.49411     13.22189     12.80295        -0.003330     -0.000072      0.000819
      9.19323     15.91110      8.52431         0.001997      0.002149     -0.000181
     10.88840      9.40135     17.04199         0.000304     -0.000496     -0.000647
      7.91885      2.80279      2.89012        -0.000048     -0.000259      0.000268
      6.28213      5.88196     11.49955         0.000477      0.000117     -0.000109
      9.78721     10.14353      7.45381        -0.000751     -0.000259     -0.001037
     11.36781     15.15887     16.08073        -0.000116     -0.000530     -0.000205
      4.53521     16.62803      0.22095         0.000368     -0.000099      0.000384
      6.36323      8.69385      8.77258        -0.000515     -0.000266      0.000004
 -----------------------------------------------------------------------------------
    total drift:                                0.005868     -0.003456     -0.002992
```

Strain 4 reversed is ε₄ = −1.5%.

```
point 1
DAV:  14    -0.960975522586E+03    0.36340E-06   -0.86566E-06  1110   0.121E-02
   1 F= -.96097552E+03 E0= -.96097552E+03  d E =-.400535E-14
  in kB       0.05678     0.06267     0.02372     0.39790     2.22049     0.12804
  largest force 122.1 meV/Å
point 2
DAV:   9    -0.960985940464E+03   -0.10788E-05   -0.15068E-05  1230   0.123E-02
   1 F= -.96098594E+03 E0= -.96098594E+03  d E =-.501008E-12
  in kB       0.08561     0.07241     0.05876     0.11140     1.01190     0.14041
  largest force 10.7 meV/Å
point 3
DAV:   7    -0.960986054495E+03   -0.19280E-05   -0.27906E-06   870   0.116E-02
   1 F= -.96098605E+03 E0= -.96098605E+03  d E =-.478641E-11
  in kB       0.07112     0.07524     0.05120     0.10596     1.09576     0.14197
  largest force 2.9 meV/Å
point 4
DAV:   7    -0.960985974127E+03   -0.25875E-05   -0.53619E-06   930   0.138E-02
   1 F= -.96098597E+03 E0= -.96098597E+03  d E =-.420602E-32
  in kB       0.06787     0.06972     0.04820     0.10619     1.12291     0.14324
  largest force 5.8 meV/Å
point 5
DAV:  14    -0.960986083358E+03   -0.63221E-07   -0.25317E-07   630   0.331E-03
   1 F= -.96098608E+03 E0= -.96098608E+03  d E =-.136236E-26
  in kB       0.06721     0.06683     0.04579     0.11053     1.09806     0.14164
  largest force 4.9 meV/Å
point 6
DAV:  14    -0.960986125796E+03   -0.47854E-07   -0.39158E-07   630   0.494E-03
   1 F= -.96098613E+03 E0= -.96098613E+03  d E =-.701566E-24
  in kB       0.06681     0.05180     0.05798     0.11060     1.02638     0.13062
  largest force 7.8 meV/Å
point 7
DAV:  14    -0.960986172620E+03   -0.17051E-07   -0.19768E-07   630   0.369E-03
   1 F= -.96098617E+03 E0= -.96098617E+03  d E =-.165410E-23
  in kB       0.07136     0.06812     0.05419     0.10567     1.05976     0.13660
  largest force 3.8 meV/Å
point 8
DAV:  14    -0.960986198505E+03   -0.32291E-07   -0.25943E-07   630   0.388E-03
   1 F= -.96098620E+03 E0= -.96098620E+03  d E =-.449143E-23
  in kB       0.07282     0.06473     0.05245     0.10778     1.06027     0.13379
  largest force 0.8 meV/Å
point 9
DAV:  14    -0.960986198621E+03   -0.22810E-08   -0.26332E-08   630   0.147E-03
   1 F= -.96098620E+03 E0= -.96098620E+03  d E =-.699783E-23
  in kB       0.07284     0.06477     0.05248     0.10772     1.06023     0.13374
  largest force 0.9 meV/Å
```

The last point's cell, positions and forces are:

```
  volume of cell :     1959.48
      direct lattice vectors                 reciprocal lattice vectors
     6.836412600 -0.000163200  0.005533500     0.146298581 -0.029732128 -0.029332996
     3.368772300 16.699166800 -0.124609300     0.000001130  0.059885759  0.000369840
     3.420535200 -0.106086700 17.167480300    -0.000047147  0.000444261  0.058261806

 POSITION                                       TOTAL-FORCE (eV/Angst)
 -----------------------------------------------------------------------------------
      4.09504      7.70151      7.70997         0.000432      0.000210     -0.000053
      9.19402      0.58179     16.23987        -0.000439      0.000361      0.000001
      9.30063     16.27265     14.92289        -0.000272     -0.000171     -0.000102
      7.68301      8.71260      6.41144         0.000555     -0.000382      0.000117
      8.51701      9.62304      9.62971         0.000397     -0.000369      0.000033
      5.11226     10.83683      8.56471         0.000345     -0.000177     -0.000259
      4.18845     10.25959      5.09216         0.000319     -0.000161      0.000021
      5.43493      8.12979     11.09155        -0.000021      0.000110     -0.000043
      3.98175      8.67201      2.46458         0.000110     -0.000542     -0.000085
      5.65928     16.45883     10.85462         0.000037     -0.000727      0.000591
      6.76444     15.48923      1.15936         0.000095      0.000067      0.000115
      3.37242     14.11238     -0.04519         0.000040     -0.000096      0.000177
      3.94926      1.84003     13.14938         0.000013      0.000172     -0.000013
      8.80915     12.85687      3.13592         0.000046      0.000079     -0.000017
     10.51568     12.02677     11.65879         0.000026     -0.000269     -0.000006
      5.57747      6.54723      4.64495         0.000077      0.000053      0.000119
      5.86563     14.68987     13.46949        -0.000135     -0.000262     -0.000084
      3.24471      1.64280      4.12247         0.000001     -0.000109     -0.000111
      8.46811      6.77164     12.68290        -0.000132     -0.000078     -0.000007
      6.89167      0.24413      2.63489        -0.000050      0.000001     -0.000057
      7.17265     12.99823     10.42662         0.000053     -0.000160      0.000053
      5.41895     11.91682      1.98169        -0.000183      0.000062      0.000080
      8.72310      4.03214     15.40744        -0.000005     -0.000217     -0.000125
      3.50247      4.30393      6.87031        -0.000036      0.000051     -0.000121
      9.47270     15.84610      5.75082         0.000320      0.000220     -0.000044
      3.59205      0.54761      8.11985        -0.000105     -0.000138     -0.000124
      8.71438      7.63316     16.77330         0.000107     -0.000037     -0.000181
     11.14062      9.07706     14.42087        -0.000255     -0.000117      0.000095
      7.50178      9.17907      2.85465        -0.000083      0.000424     -0.000200
      9.16226     15.80437     11.33296        -0.000080      0.000254     -0.000019
      6.75943      3.00803      5.44515         0.000100      0.000159     -0.000070
      5.14970      5.38085     13.96151        -0.000081      0.000074     -0.000051
      7.00681      1.23041      8.77787        -0.000150      0.000005      0.000668
      1.89080      7.06844      0.16123        -0.000178      0.000168     -0.000459
      2.90199     10.61618     -0.04625        -0.000015      0.000126     -0.000164
     11.38981     14.34545      8.52616        -0.000073      0.000075     -0.000059
      8.31278     12.30467      6.86834         0.000013      0.000117     -0.000141
      9.99002     12.64231     15.40976        -0.000135      0.000133      0.000168
      5.69090      3.98090      1.86292         0.000036      0.000159      0.000015
      4.06214      4.48783     10.40918         0.000033      0.000145      0.000050
      7.46201      3.15163     11.81011        -0.000093      0.000071      0.000059
      2.24415      5.29665      3.32388        -0.000130     -0.000087      0.000194
      7.35416     10.96018     13.38737        -0.000151     -0.000135     -0.000189
      5.67608     13.99122      4.88935         0.000064      0.000151      0.000236
      2.10074      2.53324      0.33021        -0.000015      0.000081     -0.000057
      7.30260      5.91370      8.85465        -0.000058     -0.000016      0.000062
      4.49428      4.22585      4.55637         0.000029      0.000234     -0.000247
      9.70922      4.16733     13.09016        -0.000083      0.000004      0.000224
      6.77128     11.86092      4.13331        -0.000156      0.000038     -0.000014
      8.46463     13.07396     12.60042         0.000216      0.000429      0.000143
      9.16085     15.76025      8.25498        -0.000111     -0.000109     -0.000309
     10.91244      9.11673     16.93435        -0.000031      0.000081      0.000285
      7.91398      2.76034      2.87017         0.000022      0.000078     -0.000077
      6.29570      5.71451     11.39156        -0.000122     -0.000012      0.000114
      9.78199     10.04280      7.32384         0.000147      0.000093     -0.000018
     11.37363     14.92689     15.84014        -0.000171     -0.000033     -0.000057
      4.53928     16.60471     -0.02949        -0.000041     -0.000015      0.000009
      6.35911      8.55159      8.65416        -0.000044     -0.000066     -0.000065
 -----------------------------------------------------------------------------------
    total drift:                               -0.000796      0.002389      0.000483
```

Strain 5 is ε₅ = 1.5%.

```
point 1
DAV:  13    -0.960965098930E+03    0.21451E-05   -0.30168E-06   930   0.126E-02
   1 F= -.96096510E+03 E0= -.96096510E+03  d E =-.912474E-11
  in kB      -0.72161    -0.39851     1.51254     0.01841     0.01641    -3.51223
  largest force 157.4 meV/Å
point 2
DAV:  10    -0.960991596292E+03   -0.43411E-06   -0.14749E-06   780   0.723E-03
   1 F= -.96099160E+03 E0= -.96099160E+03  d E =-.428624E-31
  in kB       0.11389    -0.04077     0.23060    -0.01613     0.00135    -0.56486
  largest force 10.9 meV/Å
point 3
DAV:   7    -0.960992628415E+03    0.88163E-06   -0.33054E-06   900   0.135E-02
   1 F= -.96099263E+03 E0= -.96099263E+03  d E =-.993859E-30
  in kB       0.02078    -0.05927     0.13310    -0.02316     0.01135    -0.54373
  largest force 3.9 meV/Å
point 4
DAV:   7    -0.960993075320E+03   -0.48238E-06   -0.18151E-06   810   0.985E-03
   1 F= -.96099308E+03 E0= -.96099308E+03  d E =-.598161E-29
  in kB      -0.02559    -0.08120     0.16140    -0.02342     0.01037    -0.54014
  largest force 3.8 meV/Å
point 5
DAV:  14    -0.960992577860E+03   -0.20423E-06   -0.11090E-06   720   0.855E-03
   1 F= -.96099258E+03 E0= -.96099258E+03  d E =-.665985E-29
  in kB      -0.21779    -0.19093     0.27776    -0.02051     0.01271    -0.41770
  largest force 17.3 meV/Å
point 6
DAV:  14    -0.960993592645E+03   -0.15754E-06   -0.88848E-07   720   0.756E-03
   1 F= -.96099359E+03 E0= -.96099359E+03  d E =-.279917E-27
  in kB      -0.04812    -0.09163     0.22591    -0.02255     0.01359    -0.48673
  largest force 5.4 meV/Å
point 7
DAV:  14    -0.960993816755E+03   -0.67190E-07   -0.47942E-07   630   0.466E-03
   1 F= -.96099382E+03 E0= -.96099382E+03  d E =-.198654E-27
  in kB      -0.06323    -0.10001     0.27587    -0.01966     0.01919    -0.38292
  largest force 6.1 meV/Å
point 8
DAV:  14    -0.960993910016E+03   -0.25968E-07   -0.18598E-07   630   0.331E-03
   1 F= -.96099391E+03 E0= -.96099391E+03  d E =-.121720E-26
  in kB      -0.03377    -0.08441     0.24415    -0.02408     0.01743    -0.38841
  largest force 3.6 meV/Å
point 9
DAV:  14    -0.960993968740E+03   -0.17521E-07   -0.19247E-07   630   0.322E-03
   1 F= -.96099397E+03 E0= -.96099397E+03  d E =-.203545E-26
  in kB      -0.01745    -0.08098     0.23535    -0.02597     0.01889    -0.34816
  largest force 2.2 meV/Å
point 10
DAV:  14    -0.960993968813E+03   -0.76834E-08   -0.19941E-08   630   0.120E-03
   1 F= -.96099397E+03 E0= -.96099397E+03  d E =-.658113E-26
  in kB      -0.01736    -0.08100     0.23553    -0.02602     0.01889    -0.34807
  largest force 2.1 meV/Å
```

The last point's cell, positions and forces are:

```
  volume of cell :     1959.48
      direct lattice vectors                 reciprocal lattice vectors
     6.836454100 -0.000121700  0.056805700     0.146525148 -0.029512131 -0.030208944
     3.368777100 16.699171600  0.025900300     0.000001725  0.059882985 -0.000079316
     3.549292600  0.022670700 17.193304300    -0.000484113  0.000007298  0.058262105

 POSITION                                       TOTAL-FORCE (eV/Angst)
 -----------------------------------------------------------------------------------
      4.16862      7.74885      7.83020         0.000330      0.000537     -0.000525
      9.31464      0.70115     16.31745         0.000750     -0.000411     -0.000166
      9.43970     16.41884     15.12270         0.000256     -0.000974      0.000540
      7.75979      8.74258      6.53150        -0.000282      0.000941      0.000632
      8.57630      9.69625      9.76038        -0.001082     -0.001418     -0.000505
      5.18060     10.91127      8.63421        -0.000593     -0.000902     -0.000014
      4.25244     10.25405      5.16868        -0.000526     -0.000425     -0.000267
      5.48556      8.22961     11.20210        -0.000381     -0.000729      0.000185
      4.01220      8.68332      2.53613        -0.000750      0.000552      0.000118
      5.78280     16.55308     11.02346        -0.001010     -0.000936     -0.000108
      6.74538     15.48523      1.33181        -0.000570      0.001502     -0.000512
      3.36856     14.11895      0.09669        -0.000226      0.000904      0.000444
      3.98923      1.94118     13.20206        -0.000090      0.000008     -0.000114
      8.84304     12.86651      3.26613        -0.000784     -0.000232      0.000246
     10.65865     12.12757     11.81775        -0.000486      0.000587      0.001190
      5.55208      6.57075      4.72810        -0.000029     -0.000268     -0.000686
      6.00866     14.79038     13.63478        -0.000251      0.000186      0.000468
      3.20645      1.66717      4.18201        -0.000968      0.000414      0.000509
      8.49577      6.86992     12.82726        -0.001267     -0.000415      0.000200
      6.86401      0.25964      2.68967         0.000213      0.000514      0.000061
      7.32502     13.11164     10.56425         0.000839      0.000576     -0.000281
      5.47100     11.90927      2.09838         0.000974     -0.000462     -0.000263
      8.72068      4.11362     15.51658        -0.000005     -0.000280      0.000093
      3.43749      4.36115      6.92543         0.000494      0.000560     -0.000023
      9.59023     15.89733      5.96031         0.000152     -0.000256      0.000281
      3.75343      0.66078      8.17322        -0.000346      0.000828     -0.000020
      8.90750      7.73474     16.90999         0.000144     -0.000544     -0.000380
     11.29696      9.21126     14.55882         0.001275      0.000294      0.000000
      7.54571      9.16373      2.96364         0.000540     -0.000033      0.000265
      9.29687     15.92405     11.53595         0.000438     -0.000372      0.000473
      6.70964      3.02867      5.52053        -0.000615     -0.000202     -0.000562
      5.15635      5.47364     14.06886        -0.000944      0.000080     -0.000590
      7.17201      1.32228      8.81341         0.000359      0.000040     -0.001188
      1.95828      7.06999      0.20125         0.000571     -0.000132     -0.000362
      6.49832     10.63874     17.21390         0.000255     -0.000262     -0.000727
     11.53133     14.43718      8.72956         0.000596      0.000094     -0.000653
      8.39652     12.33983      6.98463         0.000261     -0.000014      0.000351
     10.10344     12.77269     15.57671         0.000490     -0.000389      0.000496
      5.67117      4.00614      1.94114         0.000249     -0.001473      0.000126
      4.10420      4.60765     10.49244        -0.000069      0.001052      0.000274
      7.49362      3.24551     11.91733        -0.000276      0.000561      0.001055
      2.21504      5.31267      3.36373        -0.000131     -0.000379      0.000706
      7.49299     11.05310     13.51691        -0.000682      0.000344     -0.000395
      5.69665     13.96014      5.02809        -0.000526     -0.000104     -0.000089
      2.08373      2.54527      0.36550        -0.000210      0.000155      0.000159
      7.37090      5.99359      8.99274        -0.000062      0.000166      0.000136
      4.45547      4.25570      4.62245         0.000332      0.000364      0.000618
      9.73103      4.26335     13.20934         0.000068     -0.000228      0.000526
      6.81298     11.84777      4.25743         0.000284      0.000946     -0.000181
      8.60324     13.17205     12.75290         0.000595     -0.001116     -0.000483
      9.30625     15.85760      8.46955        -0.001207     -0.000474     -0.000113
     11.08937      9.23822     17.07564        -0.001433      0.000669      0.000398
      7.88677      2.77503      2.95410         0.002054      0.000088     -0.000191
      6.33243      5.81079     11.51538         0.001779     -0.000056     -0.000100
      9.85050     10.08372      7.45919         0.001303      0.000712      0.000458
     11.49755     15.04976     16.04484         0.000728     -0.000559     -0.000256
      4.53083     16.61427      0.13447        -0.000536     -0.000176     -0.000688
      6.42297      8.62635      8.76752         0.000009      0.000545     -0.000569
 -----------------------------------------------------------------------------------
    total drift:                                0.000713      0.000267      0.004692
```

Strain 5 reversed is ε₅ = −1.5%.

```
point 1
DAV:  14    -0.960959995307E+03   -0.27665E-05   -0.21224E-05  1530   0.120E-02
   1 F= -.96096000E+03 E0= -.96096000E+03  d E =-.138406E-12
  in kB       0.97886     0.55493    -1.23255     0.00980     0.00374     3.76706
  largest force 157.6 meV/Å
point 2
DAV:   9    -0.960986626625E+03   -0.11821E-05   -0.19408E-05  1380   0.157E-02
   1 F= -.96098663E+03 E0= -.96098663E+03  d E =-.551772E-28
  in kB       0.12362     0.15281    -0.02583     0.03999     0.00750     0.85956
  largest force 8.9 meV/Å
point 3
DAV:   7    -0.960987702023E+03   -0.17945E-05   -0.10883E-05  1170   0.195E-02
   1 F= -.96098770E+03 E0= -.96098770E+03  d E =-.475465E-24
  in kB       0.06200     0.15991    -0.07718     0.04372     0.01073     0.74062
  largest force 7.1 meV/Å
point 4
DAV:   8    -0.960988084780E+03    0.30924E-06   -0.87210E-06  1050   0.139E-02
   1 F= -.96098808E+03 E0= -.96098808E+03  d E =-.281731E-25
  in kB       0.08201     0.18454    -0.14585     0.02990     0.01277     0.79368
  largest force 7.1 meV/Å
point 5
DAV:  14    -0.960988203601E+03   -0.66138E-08   -0.17858E-07   630   0.361E-03
   1 F= -.96098820E+03 E0= -.96098820E+03  d E =-.495860E-24
  in kB       0.10466     0.17316    -0.11506     0.02826     0.01194     0.81336
  largest force 3.6 meV/Å
point 6
DAV:  14    -0.960988351264E+03   -0.27889E-07   -0.23419E-07   630   0.356E-03
   1 F= -.96098835E+03 E0= -.96098835E+03  d E =-.470154E-23
  in kB       0.11966     0.15902    -0.10122     0.02278     0.00560     0.78781
  largest force 5.3 meV/Å
point 7
DAV:  14    -0.960988359814E+03   -0.16233E-07   -0.14998E-07   630   0.300E-03
   1 F= -.96098836E+03 E0= -.96098836E+03  d E =-.497148E-23
  in kB       0.10954     0.16946    -0.10646     0.02879     0.00689     0.76807
  largest force 1.8 meV/Å
point 8
DAV:  14    -0.960988410355E+03   -0.66866E-08   -0.22421E-07   630   0.343E-03
   1 F= -.96098841E+03 E0= -.96098841E+03  d E =-.773942E-23
  in kB       0.10551     0.17371    -0.10577     0.02805     0.00853     0.75157
  largest force 2.1 meV/Å
point 9
DAV:  14    -0.960988434421E+03    0.10859E-07   -0.24779E-07   630   0.364E-03
   1 F= -.96098843E+03 E0= -.96098843E+03  d E =-.100607E-22
  in kB       0.10387     0.17717    -0.10688     0.02760     0.00614     0.73901
  largest force 2.6 meV/Å
point 10
DAV:  14    -0.960987692739E+03   -0.78217E-07   -0.11046E-06   675   0.718E-03
   1 F= -.96098769E+03 E0= -.96098769E+03  d E =-.100354E-21
  in kB       0.08830     0.19014    -0.14691     0.02426    -0.01635     0.61362
  largest force 13.0 meV/Å
point 11
DAV:  14    -0.960988439129E+03   -0.75608E-07   -0.68321E-07   630   0.683E-03
   1 F= -.96098844E+03 E0= -.96098844E+03  d E =-.233134E-22
  in kB       0.09518     0.18675    -0.12220     0.02367     0.00091     0.71185
  largest force 5.2 meV/Å
point 12
DAV:  14    -0.960988237021E+03   -0.59470E-07   -0.77711E-07   630   0.729E-03
   1 F= -.96098824E+03 E0= -.96098824E+03  d E =-.827899E-22
  in kB       0.10233     0.19126    -0.13814     0.01606    -0.00863     0.67218
  largest force 9.7 meV/Å
point 13
DAV:  14    -0.960988443936E+03   -0.67408E-07   -0.62273E-07   630   0.655E-03
   1 F= -.96098844E+03 E0= -.96098844E+03  d E =-.320997E-22
  in kB       0.11007     0.18089    -0.12341     0.02047    -0.00104     0.71117
  largest force 4.8 meV/Å
point 14
DAV:  14    -0.960988402157E+03   -0.11765E-07   -0.17319E-07   630   0.333E-03
   1 F= -.96098840E+03 E0= -.96098840E+03  d E =-.605767E-22
  in kB       0.11862     0.17432    -0.12689     0.01482    -0.00323     0.70056
  largest force 4.7 meV/Å
point 15
DAV:  14    -0.960988402246E+03   -0.16225E-08   -0.14786E-08   630   0.120E-03
   1 F= -.96098840E+03 E0= -.96098840E+03  d E =-.608580E-22
  in kB       0.11859     0.17448    -0.12697     0.01484    -0.00320     0.70041
  largest force 3.4 meV/Å
```

The last point's cell, positions and forces are:

```
  volume of cell :     1959.48
      direct lattice vectors                 reciprocal lattice vectors
     6.836371100 -0.000121700 -0.045740500     0.146088474 -0.029512130 -0.028014341
     3.368767500 16.699171600 -0.024631300     0.000000535  0.059882985 -0.000079300
     3.291777800  0.022670700 17.141996300     0.000389813  0.000007298  0.058261397

 POSITION                                       TOTAL-FORCE (eV/Angst)
 -----------------------------------------------------------------------------------
      4.03231      7.75904      7.70788         0.000488     -0.000382      0.001037
      9.05822      0.69904     16.14104        -0.000574      0.000115      0.000298
      9.15562     16.37463     14.97448        -0.000871     -0.000604      0.000129
      7.59542      8.80246      6.40617        -0.000283      0.000031     -0.000119
      8.46123      9.67229      9.62815         0.000024      0.000312      0.000616
      5.03764     10.90316      8.60261         0.002077      0.000754     -0.001073
      4.10540     10.31700      5.12786         0.000031     -0.000734      0.000149
      5.36512      8.20182     11.09365         0.000472     -0.000396      0.000197
      3.94333      8.69982      2.50753        -0.001185     -0.001834     -0.002666
      5.58346     16.53685     10.94988        -0.001885      0.001535     -0.000935
      6.77438     15.50363      1.22184         0.000175     -0.000589      0.000373
      3.36768     14.12663      0.07561         0.001141     -0.000130     -0.000226
      3.89471      1.93909     13.15223        -0.000762     -0.000216      0.000701
      8.74304     12.90296      3.18316         0.000438     -0.001143      0.000570
     10.40823     12.09389     11.70377         0.000870      0.000255      0.000911
      5.60796      6.57237      4.64595        -0.000064     -0.000436      0.000570
      5.73963     14.75210     13.55986         0.000819      0.000689      0.000963
      3.28267      1.66659      4.09244         0.000173     -0.000514      0.000486
      8.41612      6.86476     12.64113        -0.000084      0.000666      0.000681
      6.90907      0.27101      2.57701         0.000229     -0.000080      0.000196
      7.05218     13.04989     10.48937         0.001183     -0.000594     -0.000710
      5.35048     11.96099      2.04188         0.000499      0.000653     -0.000578
      8.70342      4.16446     15.38066        -0.000534      0.000450      0.000322
      3.57261      4.31544      6.86941        -0.000267     -0.000859      0.000010
      9.39210     15.91865      5.80750        -0.000002     -0.002232      0.000680
      3.47826      0.58540      8.07722         0.000079      0.000004     -0.000124
      8.51588      7.79664     16.75769         0.000184      0.000339     -0.000827
     10.97986      9.19057     14.39799         0.000486      0.002382      0.000066
      7.45130      9.22945      2.85737         0.000112     -0.000172     -0.000308
      9.05513     15.85434     11.39043         0.000043     -0.000252     -0.000150
      6.81818      3.02984      5.39699        -0.000924     -0.000316     -0.000012
      5.10844      5.48530     13.95875        -0.000713      0.000398     -0.000142
      6.88981      1.29663      8.75729        -0.000012      0.000475     -0.001300
      1.82099      7.09019      0.22901        -0.000016     -0.000699     -0.000448
      2.84364     10.64040      0.01356         0.000017      0.000658      0.001032
     11.29410     14.41301      8.57630         0.000553     -0.000003      0.001638
      8.25418     12.37709      6.91211         0.001320     -0.000660     -0.001857
      9.84693     12.74871     15.46807         0.000138      0.001530     -0.000894
      5.71542      4.02364      1.83745        -0.000875      0.000310      0.000560
      3.99399      4.57098     10.40740        -0.001228      0.000434      0.000273
      7.40367      3.23226     11.80406        -0.000885     -0.000314     -0.000271
      2.27803      5.31685      3.33016        -0.001025      0.000366     -0.000370
      7.25939     11.00664     13.44003         0.000919      0.001895     -0.000736
      5.60622     14.02393      4.95220         0.000545     -0.002576     -0.000031
      2.10067      2.54661      0.30562        -0.000317      0.000403      0.000649
      7.23758      5.98535      8.83961        -0.000154     -0.000283      0.000572
      4.53807      4.24776      4.54460         0.001928      0.000023      0.000226
      9.66153      4.26948     13.05140         0.001611     -0.000264      0.000121
      6.70957     11.90053      4.18201        -0.000523      0.001681      0.000977
      8.35613     13.12909     12.65404        -0.001097     -0.000977      0.000807
      9.06260     15.81852      8.30868        -0.001049     -0.000073     -0.000632
     10.72553      9.26961     16.90806        -0.001162      0.000333      0.000323
      7.94331      2.78251      2.80781        -0.000099     -0.000229     -0.000329
      6.23539      5.78996     11.37843        -0.000171      0.000690     -0.000667
      9.71176     10.10352      7.31516        -0.000408      0.000791     -0.000494
     11.24074     15.04128     15.86990        -0.000049     -0.000298     -0.000144
      4.53966     16.61654      0.05569         0.000303      0.000022     -0.000073
      6.29117      8.62172      8.65826         0.000362     -0.000334     -0.000012
 -----------------------------------------------------------------------------------
    total drift:                               -0.001089      0.001080     -0.002609
```

Strain 6 is ε₆ = 1.5%.

```
point 1
DAV:  14    -0.960958701376E+03    0.17730E-05   -0.23297E-06   825   0.106E-02
   1 F= -.96095870E+03 E0= -.96095870E+03  d E =-.541396E-11
  in kB       0.18895     0.16267     0.06911    -4.07116    -0.37363     0.16044
  largest force 174.8 meV/Å
point 2
DAV:   9    -0.960990796521E+03   -0.11612E-05   -0.20486E-05  1335   0.159E-02
   1 F= -.96099080E+03 E0= -.96099080E+03  d E =-.128311E-11
  in kB       0.12237     0.14313     0.02777    -0.52581    -0.09307     0.12587
  largest force 14.6 meV/Å
point 3
DAV:   7    -0.960991364610E+03   -0.15246E-05   -0.11936E-05  1335   0.161E-02
   1 F= -.96099136E+03 E0= -.96099136E+03  d E =-.858914E-32
  in kB       0.03546     0.06456    -0.00677    -0.48708    -0.08485     0.11543
  largest force 6.6 meV/Å
point 4
DAV:   7    -0.960991404570E+03   -0.20870E-05   -0.12292E-05  1290   0.160E-02
   1 F= -.96099140E+03 E0= -.96099140E+03  d E =-.167776E-29
  in kB      -0.00932     0.00039    -0.03072    -0.51091    -0.10006     0.12044
  largest force 6.7 meV/Å
point 5
DAV:  14    -0.960991476068E+03   -0.10859E-07   -0.16058E-07   630   0.316E-03
   1 F= -.96099148E+03 E0= -.96099148E+03  d E =-.205893E-26
  in kB       0.00834     0.03897    -0.02945    -0.50730    -0.10071     0.12348
  largest force 6.9 meV/Å
point 6
DAV:  14    -0.960991533079E+03   -0.46206E-07   -0.20061E-07   630   0.323E-03
   1 F= -.96099153E+03 E0= -.96099153E+03  d E =-.148225E-24
  in kB       0.04007     0.07537    -0.01634    -0.49753    -0.09735     0.12581
  largest force 3.1 meV/Å
point 7
DAV:  14    -0.960991551401E+03   -0.22981E-07   -0.24096E-07   630   0.338E-03
   1 F= -.96099155E+03 E0= -.96099155E+03  d E =-.307363E-23
  in kB       0.03155     0.07074    -0.02142    -0.48868    -0.09910     0.12375
  largest force 2.7 meV/Å
point 8
DAV:  14    -0.960991551511E+03   -0.19318E-08   -0.22603E-08   630   0.133E-03
   1 F= -.96099155E+03 E0= -.96099155E+03  d E =-.839450E-26
  in kB       0.03144     0.07060    -0.02148    -0.48863    -0.09908     0.12367
  largest force 1.7 meV/Å
```

The last point's cell, positions and forces are:

```
  volume of cell :     1959.48
      direct lattice vectors                 reciprocal lattice vectors
     6.836411700  0.051151400  0.005532600     0.146528164 -0.030611092 -0.029110005
     3.494016100 16.724437400  0.000634500    -0.000448017  0.059886345 -0.000079303
     3.420705200  0.048324700 17.167650300    -0.000047205  0.000007652  0.058258474

 POSITION                                       TOTAL-FORCE (eV/Angst)
 -----------------------------------------------------------------------------------
      4.19599      7.77873      7.78046         0.000221     -0.000185     -0.000078
      9.16529      0.75799     16.22004        -0.000017      0.000165     -0.000530
      9.40664     16.45186     15.05096        -0.000358      0.000357     -0.000296
      7.76636      8.81313      6.46838        -0.000009      0.000042     -0.000076
      8.60538      9.74195      9.69173         0.000430      0.000183     -0.000027
      5.18615     10.94936      8.60121         0.000077      0.000421     -0.000015
      4.26361     10.30317      5.14324         0.000233     -0.000271      0.000091
      5.48958      8.28611     11.14588        -0.000286      0.000033     -0.000126
      4.07716      8.73281      2.50132        -0.000919      0.000343     -0.000390
      5.74985     16.59952     11.00696         0.001580     -0.000487      0.000097
      6.87343     15.53915      1.28092         0.000197      0.000002      0.000282
      3.48879     14.14931      0.10150        -0.000109     -0.000089     -0.000124
      3.98338      1.96665     13.16267        -0.000191     -0.000363      0.000063
      8.87595     12.93094      3.22705         0.000149      0.000228      0.000194
     10.64246     12.17496     11.75364         0.000320     -0.000214     -0.000165
      5.60248      6.61568      4.69009         0.000190      0.000148     -0.000397
      5.97901     14.79911     13.59841         0.000012      0.000280      0.000019
      3.28404      1.70152      4.12272         0.000068     -0.000031      0.000062
      8.48273      6.94013     12.76527        -0.000033      0.000284      0.000172
      6.89763      0.33924      2.64144        -0.000069     -0.000145     -0.000119
      7.28711     13.12395     10.52489        -0.000198     -0.000432     -0.000168
      5.49979     11.97216      2.06670         0.000182     -0.000391      0.000221
      8.75670      4.20072     15.45231        -0.000253      0.000088     -0.000036
      3.53037      4.37268      6.89645        -0.000062     -0.000157      0.000288
      9.55738     15.98638      5.89179         0.000270     -0.000011      0.000429
      3.54220      0.64966      8.13987        -0.000930      0.000825     -0.000420
      8.83215      7.83602     16.81873         0.000588      0.000199      0.000412
     11.24572      9.29128     14.46575        -0.000434     -0.000249      0.000050
      7.59425      9.24118      2.90328        -0.000239     -0.000350     -0.000192
      9.25721     15.94010     11.47053         0.000454      0.000083      0.000229
      6.79653      3.08193      5.45468         0.000230      0.000007      0.000040
      5.16849      5.50936     14.02274        -0.000038      0.000257      0.000143
      6.94854      1.36787      8.80496         0.000139     -0.000709      0.000109
      2.01722      7.10401      0.19779        -0.000280     -0.001041      0.000276
      2.99059     10.65954      0.00614         0.000450     -0.000126      0.000122
     11.49236     14.51725      8.65765        -0.000108     -0.000188     -0.000173
      8.40017     12.41475      6.94442        -0.000101      0.000465      0.000206
     10.09158     12.82981     15.52422        -0.000287     -0.000230     -0.000141
      5.71373      4.07768      1.88639        -0.000263      0.000394     -0.000183
      4.09394      4.65354     10.45664        -0.000007     -0.000631      0.000019
      7.49662      3.30570     11.85687        -0.000199     -0.000586      0.000224
      2.26275      5.33858      3.34863        -0.000152      0.000175     -0.000421
      7.49811     11.06837     13.47600        -0.000099     -0.000131      0.000266
      5.72271     14.02517      4.98597         0.000015      0.000303      0.000145
      2.09227      2.55236      0.31961         0.000132      0.000201      0.000065
      7.37618      6.03906      8.94004        -0.000514      0.000082      0.000027
      4.52059      4.29342      4.58186        -0.000275      0.000446     -0.000186
      9.73953      4.34356     13.13378        -0.000217      0.000421      0.000189
      6.84594     11.91264      4.21836         0.000740     -0.000264     -0.000605
      8.58197     13.19901     12.69970        -0.000547      0.000173      0.000312
      9.25275     15.90946      8.39731         0.000332      0.000292     -0.000005
     11.01244      9.34285     16.97872         0.000122      0.000800      0.000047
      7.94430      2.84966      2.87435        -0.000080     -0.000109     -0.000043
      6.32313      5.86603     11.45953         0.000154      0.000105     -0.000026
      9.86305     10.15528      7.37974         0.000398     -0.000165     -0.000000
     11.48319     15.11622     15.96468        -0.000149     -0.000108     -0.000043
      4.64283     16.64955      0.09581         0.000142      0.000084     -0.000035
      6.44687      8.67551      8.71437        -0.000402     -0.000221      0.000222
 -----------------------------------------------------------------------------------
    total drift:                                0.002377      0.003146     -0.000395
```

Strain 6 reversed is ε₆ = −1.5%.

```
point 1
DAV:  14    -0.960958225324E+03    0.25488E-05   -0.36772E-06   810   0.103E-02
   1 F= -.96095823E+03 E0= -.96095823E+03  d E =-.122724E-16
  in kB       0.13084     0.19030     0.06217     4.09813     0.39393     0.15196
  largest force 173.2 meV/Å
point 2
DAV:   9    -0.960990541745E+03   -0.14336E-05   -0.22184E-05  1500   0.162E-02
   1 F= -.96099054E+03 E0= -.96099054E+03  d E =-.155627E-15
  in kB       0.15791     0.14791     0.09541     0.54448     0.10940     0.17956
  largest force 13.4 meV/Å
point 3
DAV:   7    -0.960991217358E+03   -0.18259E-05   -0.25854E-05  1725   0.195E-02
   1 F= -.96099122E+03 E0= -.96099122E+03  d E =-.773887E-14
  in kB       0.03382     0.03328     0.07021     0.51136     0.09330     0.17586
  largest force 7.5 meV/Å
point 4
DAV:   8    -0.960991285807E+03    0.18303E-06   -0.13548E-05  1440   0.108E-02
   1 F= -.96099129E+03 E0= -.96099129E+03  d E =-.792832E-12
  in kB      -0.04896    -0.04740     0.04301     0.49191     0.10827     0.16438
  largest force 10.2 meV/Å
point 5
DAV:  14    -0.960991179878E+03   -0.62595E-07   -0.62881E-07   630   0.586E-03
   1 F= -.96099118E+03 E0= -.96099118E+03  d E =-.267982E-29
  in kB      -0.01203    -0.02852     0.07619     0.44019     0.11732     0.16867
  largest force 8.3 meV/Å
point 6
DAV:  14    -0.960991435119E+03   -0.85638E-07   -0.83156E-07   630   0.676E-03
   1 F= -.96099144E+03 E0= -.96099144E+03  d E =-.146634E-25
  in kB       0.04010     0.02590     0.08650     0.47474     0.11467     0.17202
  largest force 6.6 meV/Å
point 7
DAV:  14    -0.960991405277E+03   -0.20525E-07   -0.29618E-07   630   0.417E-03
   1 F= -.96099141E+03 E0= -.96099141E+03  d E =-.352753E-23
  in kB       0.03587     0.03563     0.06848     0.45368     0.10325     0.17735
  largest force 6.3 meV/Å
point 8
DAV:  14    -0.960991434936E+03   -0.15192E-07   -0.15100E-07   630   0.279E-03
   1 F= -.96099143E+03 E0= -.96099143E+03  d E =-.473105E-26
  in kB       0.03354     0.02326     0.07524     0.45855     0.10911     0.17511
  largest force 1.5 meV/Å
point 9
DAV:  14    -0.960991435011E+03   -0.22046E-08   -0.22304E-08   630   0.133E-03
   1 F= -.96099144E+03 E0= -.96099144E+03  d E =-.123134E-25
  in kB       0.03363     0.02329     0.07530     0.45850     0.10914     0.17516
  largest force 1.2 meV/Å
```

The last point's cell, positions and forces are:

```
  volume of cell :     1959.48
      direct lattice vectors                 reciprocal lattice vectors
     6.836413500 -0.051394800  0.005532600     0.146085458 -0.028416490 -0.029110005
     3.243528500 16.673905800  0.000634500     0.000450278  0.059886362 -0.000079304
     3.420365200 -0.002983300 17.167650300    -0.000047095  0.000006944  0.058258474

 POSITION                                       TOTAL-FORCE (eV/Angst)
 -----------------------------------------------------------------------------------
      4.00969      7.73142      7.76313         0.000215     -0.000223     -0.000143
      9.21206      0.63974     16.24081         0.000009     -0.000360     -0.000702
      9.19455     16.34047     15.04727         0.000205     -0.000002      0.000844
      7.59606      8.72982      6.47156        -0.000262      0.000063     -0.000378
      8.43729      9.62809      9.69951         0.000121     -0.000226     -0.000635
      5.03928     10.86607      8.63633        -0.000115     -0.000139     -0.000318
      4.09733     10.26658      5.15404         0.000205     -0.000898     -0.000816
      5.37023      8.14371     11.15267        -0.000191      0.000383     -0.000361
      3.86455      8.65333      2.53986         0.000644      0.000406     -0.000040
      5.60909     16.48811     10.96806        -0.000380      0.000403      0.000330
      6.65102     15.44973      1.27428        -0.000123      0.000083      0.000229
      3.25277     14.09601      0.07336        -0.000029     -0.000103      0.000048
      3.90307      1.90919     13.19028        -0.000209      0.000046     -0.000223
      8.70760     12.83564      3.21984         0.000135     -0.000050      0.000183
     10.42701     12.04846     11.76548        -0.000050     -0.000069      0.000144
      5.55632      6.53147      4.68282         0.000205      0.000164      0.000238
      5.77407     14.74241     13.59785         0.000220     -0.000245      0.000532
      3.20707      1.63457      4.15500        -0.000224      0.000133      0.000325
      8.43385      6.79068     12.70444         0.000087      0.000011     -0.000205
      6.88232      0.19090      2.62686        -0.000032      0.000125      0.000066
      7.09096     13.03835     10.52485        -0.000223     -0.000340     -0.000043
      5.31502     11.90422      2.07369         0.000542     -0.000561     -0.000124
      8.67468      4.07537     15.44823         0.000270     -0.000006      0.000037
      3.48033      4.30820      6.90023        -0.000097     -0.000061      0.000122
      9.41802     15.82725      5.87390        -0.000619      0.000215      0.000419
      3.68395      0.59202      8.11174        -0.000587      0.000216      0.000278
      8.57441      7.70218     16.84411         0.000585      0.000466     -0.000394
     11.02167      9.11096     14.48689         0.000760      0.000089      0.000073
      7.39239      9.15813      2.91689         0.000432      0.000189     -0.000196
      9.09576     15.83382     11.45648        -0.000780      0.000001      0.000081
      6.73209      2.97981      5.46303        -0.000165      0.000096      0.000198
      5.10137      5.44583     14.00456         0.000179     -0.000041      0.000050
      7.10735      1.24739      8.76531        -0.000657      0.000142      0.000114
      1.74398      7.06029      0.23369         0.000635      0.000127     -0.000485
      2.78661     10.60182      0.02474         0.000944     -0.000412     -0.000375
     11.32867     14.33012      8.64502        -0.000901      0.000020      0.000213
      8.25333     12.30232      6.94997        -0.000157     -0.000071      0.000078
      9.86040     12.69066     15.51975        -0.000258     -0.000162      0.000331
      5.67253      3.94936      1.89418        -0.000121      0.000266     -0.000060
      4.00651      4.52504     10.44457         0.000173      0.000052      0.000057
      7.40337      3.16908     11.86589         0.000146      0.000136      0.000068
      2.22966      5.29278      3.34490        -0.000080      0.000103      0.000160
      7.25640     10.98836     13.47449         0.000360     -0.000465     -0.000247
      5.58117     13.96287      4.99480         0.000085     -0.000076      0.000109
      2.09435      2.54090      0.35169        -0.000030      0.000006     -0.000068
      7.23629      5.93806      8.89138         0.000014      0.000129      0.000063
      4.47385      4.21324      4.58678        -0.000339      0.000078      0.000099
      9.65761      4.18578     13.12861         0.000042      0.000134     -0.000095
      6.67216     11.83708      4.21975        -0.000125     -0.000050     -0.000001
      8.37810     13.10137     12.70382        -0.000097     -0.000021      0.000288
      9.11083     15.76244      8.37878        -0.000229      0.000126      0.000029
     10.78770      9.16986     16.99997        -0.000053      0.000249     -0.000073
      7.88866      2.70872      2.88779        -0.000167      0.000170      0.000061
      6.25013      5.73183     11.43327         0.000091      0.000018     -0.000018
      9.70412     10.03458      7.39727        -0.000059     -0.000219     -0.000039
     11.25973     14.97183     15.95215         0.000052      0.000007      0.000060
      4.43287     16.58127      0.09516         0.000052     -0.000003      0.000025
      6.27335      8.57261      8.71334        -0.000048     -0.000047      0.000086
 -----------------------------------------------------------------------------------
    total drift:                                0.002287     -0.001039     -0.002875
```

### From the stresses to their changes

With a finite basis, VASP's normal stresses carry an offset, which its energies don't, and which falls as one over the volume. It can be read from any strain that changes the volume, provided that both its cells settled and stayed in the same state. Between the two signs, Simpson's rule gives the work per volume as (σ₊ + 4σ₀ + σ₋)·ε/3, and the excess of that over the rise in energy per volume, divided by the change in relative volume, is the offset.

| strain | work (MPa) | rise in energy (MPa) | change in relative volume | offset (GPa) |
| --- | --- | --- | --- | --- |
| 1 | -0.09 | -0.41 | 0.020 | 0.016 |
| 2 | -0.10 | -0.41 | 0.020 | 0.016 |
| 3 | -0.14 | -0.47 | 0.020 | 0.016 |

Their median, 0.016 GPa, times the unstrained volume over the cell's own, is taken off every normal stress from here on. The values span 0.001 GPa. That leaves the unstrained cell with a stress of -0.018 -0.019 -0.017 -0.001 -0.013 -0.001 GPa.

Strain 1. Less the offset, the relaxed stress is 0.220 0.043 0.054 0.001 -0.009 0.000 GPa, and the opposite strain's -0.273 -0.086 -0.095 -0.001 -0.016 -0.001. Half their difference is 0.247 0.064 0.075 0.001 0.003 0.000 GPa. From the first points, with the atoms clamped, it is 0.687 0.281 0.256 0.000 0.057 -0.002 GPa. The atoms relaxed away from where the strain put them. Taking half the difference between the two signs, the root mean square and the largest shift of each element are, in mÅ: Cl 21.8 and 29.8; K 25.0 and 25.9; Br 21.0 and 36.4; Te 14.0 and 19.0; Er 13.1 and 18.8.

Strain 2. Less the offset, the relaxed stress is 0.041 0.105 0.054 0.000 -0.006 -0.001 GPa, and the opposite strain's -0.086 -0.157 -0.096 -0.001 -0.022 0.000. Half their difference is 0.064 0.131 0.075 0.001 0.008 -0.001 GPa. From the first points, with the atoms clamped, it is 0.280 0.686 0.158 -0.001 0.032 0.001 GPa. The atoms relaxed away from where the strain put them. Taking half the difference between the two signs, the root mean square and the largest shift of each element are, in mÅ: Cl 14.0 and 19.6; K 10.6 and 10.8; Br 24.5 and 46.6; Te 11.6 and 13.6; Er 15.3 and 18.9.

Strain 3. Less the offset, the relaxed stress is 0.050 0.051 0.170 0.001 -0.021 0.003 GPa, and the opposite strain's -0.100 -0.099 -0.241 -0.001 -0.001 -0.005. Half their difference is 0.075 0.075 0.206 0.001 -0.010 0.004 GPa. From the first points, with the atoms clamped, it is 0.254 0.157 0.767 -0.003 -0.091 -0.001 GPa. The atoms relaxed away from where the strain put them. Taking half the difference between the two signs, the root mean square and the largest shift of each element are, in mÅ: Cl 23.4 and 34.3; K 16.0 and 19.7; Br 23.8 and 46.1; Te 16.0 and 25.7; Er 18.5 and 25.1.

Strain 4. Less the offset, the relaxed stress is -0.021 -0.021 -0.019 0.104 -0.016 0.010 GPa, and the opposite strain's -0.024 -0.023 -0.022 -0.106 -0.013 -0.011. Half their difference is 0.001 0.001 0.001 0.105 -0.001 0.011 GPa. From the first points, with the atoms clamped, it is -0.001 -0.002 -0.004 0.221 -0.001 0.038 GPa. The atoms relaxed away from where the strain put them. Taking half the difference between the two signs, the root mean square and the largest shift of each element are, in mÅ: Cl 17.9 and 28.6; K 17.5 and 19.4; Br 22.2 and 45.6; Te 20.9 and 26.0; Er 10.8 and 12.7.

Strain 5. Less the offset, the relaxed stress is -0.015 -0.008 -0.040 -0.002 0.035 0.003 GPa, and the opposite strain's -0.028 -0.034 -0.004 0.000 -0.070 -0.001. Half their difference is 0.007 0.013 -0.018 -0.001 0.052 0.002 GPa. From the first points, with the atoms clamped, it is 0.085 0.048 -0.137 -0.001 0.364 0.000 GPa. The atoms relaxed away from where the strain put them. Taking half the difference between the two signs, the root mean square and the largest shift of each element are, in mÅ: Cl 33.7 and 48.3; K 21.8 and 23.5; Br 59.8 and 121.5; Te 57.5 and 76.0; Er 29.3 and 51.9.

Strain 6. Less the offset, the relaxed stress is -0.019 -0.023 -0.014 0.010 -0.012 0.049 GPa, and the opposite strain's -0.020 -0.019 -0.024 -0.011 -0.018 -0.046. Half their difference is 0.000 -0.002 0.005 0.010 0.003 0.047 GPa. From the first points, with the atoms clamped, it is -0.003 0.001 0.000 0.038 0.000 0.408 GPa. The atoms relaxed away from where the strain put them. Taking half the difference between the two signs, the root mean square and the largest shift of each element are, in mÅ: Cl 25.6 and 36.7; K 52.9 and 58.6; Br 38.1 and 91.7; Te 28.9 and 48.9; Er 19.1 and 24.9.

### Checks

The energies give a second estimate of each strain's stiffness, ε·Cε/|ε|², which owes nothing to the stresses. It can be much noisier, since the number of plane waves changes in steps with the cell, and so is only a check against gross errors. The sag is the work done on a cell, by the trapezoid rule, less its rise in energy, as a mean over the two signs. It is near zero if the response is linear, and large if the atoms or electrons fell into another state.

| strain | stiffness from the stresses (GPa) | from the energies (GPa) | mean sag (meV/atom) | largest shift of an atom (mÅ) | largest stress that the fit misses (GPa) |
| --- | --- | --- | --- | --- | --- |
| 1 | 24.7 | 24.4 | 0.003 | 37.8 | 0.001 |
| 2 | 13.1 | 12.8 | 0.003 | 47.1 | 0.001 |
| 3 | 20.6 | 20.4 | 0.002 | 51.3 | 0.002 |
| 4 | 7.0 | 7.0 | 0.000 | 46.6 | 0.000 |
| 5 | 3.5 | 3.4 | 0.001 | 124.5 | 0.001 |
| 6 | 3.2 | 3.2 | -0.002 | 101.6 | 0.000 |

To test the k-mesh, strain 1's relaxed cells were calculated again on a 4×2×2 mesh, without relaxing further. Less the offset, the stress came out, in GPa, as:

```
strain 1          0.2208 0.0441 0.0533 0.0001 -0.0095 0.0010
strain 1 reversed -0.2723 -0.0840 -0.0955 -0.0020 -0.0160 0.0003
```

Divided by the strain's smallest component, 1%, the change in half their difference moves a constant by at most 0.02 GPa.

To test the strain's size, strain 6 was repeated at half of it.

For ε₆ = 0.75%, the points were:

```
point 1
DAV:  14    -0.960986664865E+03    0.86072E-06   -0.18806E-05  1290   0.130E-02
   1 F= -.96098666E+03 E0= -.96098666E+03  d E =-.106640E-28
  in kB       0.06591     0.06063     0.02616    -2.02707    -0.18113     0.14000
  largest force 87.4 meV/Å
point 2
DAV:   9    -0.960994709735E+03   -0.21844E-06   -0.46628E-06   840   0.104E-02
   1 F= -.96099471E+03 E0= -.96099471E+03  d E =-.102430E-27
  in kB       0.05660     0.06516     0.02001    -0.25854    -0.04241     0.12099
  largest force 6.6 meV/Å
point 3
DAV:   7    -0.960994845735E+03   -0.18053E-06   -0.13640E-06   825   0.807E-03
   1 F= -.96099485E+03 E0= -.96099485E+03  d E =-.682339E-26
  in kB       0.02594     0.03188     0.00396    -0.23637    -0.03808     0.11660
  largest force 4.4 meV/Å
point 4
DAV:   6    -0.960994866993E+03   -0.24919E-05   -0.14032E-05  1245   0.124E-02
   1 F= -.96099487E+03 E0= -.96099487E+03  d E =-.717861E-25
  in kB       0.01922     0.01337    -0.00349    -0.25864    -0.04593     0.11995
  largest force 2.6 meV/Å
point 5
DAV:  14    -0.960990191376E+03   -0.77711E-07   -0.68671E-07   720   0.635E-03
   1 F= -.96099019E+03 E0= -.96099019E+03  d E =-.557882E-23
  in kB      -0.04792    -0.15246    -0.09717    -0.42991    -0.10397     0.16516
  largest force 36.0 meV/Å
point 6
DAV:  14    -0.960994842070E+03   -0.92372E-07   -0.76112E-07   720   0.705E-03
   1 F= -.96099484E+03 E0= -.96099484E+03  d E =-.123318E-25
  in kB       0.02021     0.01483    -0.00729    -0.27184    -0.05062     0.12687
  largest force 5.5 meV/Å
point 7
DAV:  14    -0.960994750577E+03   -0.37380E-07   -0.26391E-07   630   0.380E-03
   1 F= -.96099475E+03 E0= -.96099475E+03  d E =-.368266E-25
  in kB       0.03043     0.02243    -0.00290    -0.28038    -0.05015     0.13498
  largest force 7.4 meV/Å
point 8
DAV:  14    -0.960994858558E+03   -0.10652E-07   -0.19310E-07   630   0.324E-03
   1 F= -.96099486E+03 E0= -.96099486E+03  d E =-.105388E-24
  in kB       0.02738     0.02726    -0.00445    -0.27229    -0.04751     0.12976
  largest force 2.5 meV/Å
point 9
DAV:  14    -0.960994858635E+03   -0.23974E-08   -0.21636E-08   630   0.130E-03
   1 F= -.96099486E+03 E0= -.96099486E+03  d E =-.149210E-24
  in kB       0.02744     0.02734    -0.00432    -0.27228    -0.04751     0.12969
  largest force 2.5 meV/Å
```

For ε₆ = −0.75%, the points were:

```
point 1
DAV:  15    -0.960986458298E+03    0.13431E-06   -0.38301E-06   810   0.158E-02
   1 F= -.96098646E+03 E0= -.96098646E+03  d E =-.114385E-31
  in kB       0.03641     0.07381     0.02303     2.05663     0.20258     0.13611
  largest force 86.3 meV/Å
point 2
DAV:   9    -0.960994597793E+03   -0.29125E-06   -0.48127E-06   870   0.106E-02
   1 F= -.96099460E+03 E0= -.96099460E+03  d E =-.241053E-27
  in kB       0.07699     0.06946     0.05523     0.27944     0.05915     0.14191
  largest force 6.3 meV/Å
point 3
DAV:   7    -0.960994810399E+03   -0.18120E-06   -0.35224E-06  1005   0.104E-02
   1 F= -.96099481E+03 E0= -.96099481E+03  d E =-.959368E-27
  in kB       0.02552     0.02053     0.03583     0.24158     0.04991     0.14833
  largest force 3.4 meV/Å
point 4
DAV:   7    -0.960994828809E+03   -0.21655E-06   -0.15014E-06   720   0.910E-03
   1 F= -.96099483E+03 E0= -.96099483E+03  d E =-.302525E-26
  in kB       0.01124     0.00814     0.02759     0.26318     0.06330     0.14336
  largest force 2.6 meV/Å
point 5
DAV:  14    -0.960994832161E+03   -0.13701E-07   -0.18701E-07   630   0.330E-03
   1 F= -.96099483E+03 E0= -.96099483E+03  d E =-.413296E-25
  in kB       0.01192     0.00626     0.03024     0.27108     0.06722     0.13953
  largest force 5.6 meV/Å
point 6
DAV:  14    -0.960994858068E+03   -0.15567E-07   -0.16155E-07   630   0.289E-03
   1 F= -.96099486E+03 E0= -.96099486E+03  d E =-.357156E-24
  in kB       0.02462     0.01713     0.03786     0.27015     0.06113     0.14178
  largest force 1.5 meV/Å
point 7
DAV:  14    -0.960994858162E+03   -0.20518E-08   -0.17074E-08   630   0.119E-03
   1 F= -.96099486E+03 E0= -.96099486E+03  d E =-.353859E-23
  in kB       0.02462     0.01714     0.03780     0.27019     0.06113     0.14179
  largest force 1.5 meV/Å
```

Less the offset, the relaxed stress is -0.019 -0.019 -0.016 0.005 -0.013 0.027 GPa, and the opposite strain's -0.019 -0.018 -0.020 -0.006 -0.014 -0.027. Half their difference is 0.000 -0.001 0.002 0.005 0.001 0.027 GPa. Doubled, that is 0.000 -0.001 0.004 0.011 0.001 0.054 GPa, against the whole strain's 0.000 -0.002 0.005 0.010 0.003 0.047. The difference has a part of 0.0001 GPa that is common to the three normal stresses, and at most 0.0069 GPa besides. The first is read as noise in the pressure, which any strain would have, and over a normal strain of 1% it is 0.01 GPa in a constant. The second holds noise as well as any curvature, and over the whole strain's smallest component, 1.5%, it is 0.46 GPa.

### The tensor

A least-squares fit of a tensor with the crystal's symmetry to all these stresses has 15 to spare. It leaves at most 0.15 GPa unexplained in a constant, and a standard deviation of 0.06 GPa. With the atoms relaxed it is, in GPa:

```
    24.7      6.4      7.5      0.1      0.4      0.0
     6.4     13.1      7.5      0.1      0.8     -0.1
     7.5      7.5     20.6      0.1     -1.1      0.3
     0.1      0.1      0.1      7.0     -0.1      0.7
     0.4      0.8     -1.1     -0.1      3.5      0.2
     0.0     -0.1      0.3      0.7      0.2      3.2
```

With the atoms clamped it is:

```
    68.7     28.0     25.5      0.0      5.7     -0.2
    28.0     68.6     15.8     -0.1      3.2      0.1
    25.5     15.8     76.7     -0.3     -9.1      0.0
     0.0     -0.1     -0.3     14.7      0.0      2.6
     5.7      3.2     -9.1      0.0     24.3      0.0
    -0.2      0.1      0.0      2.6      0.0     27.2
```

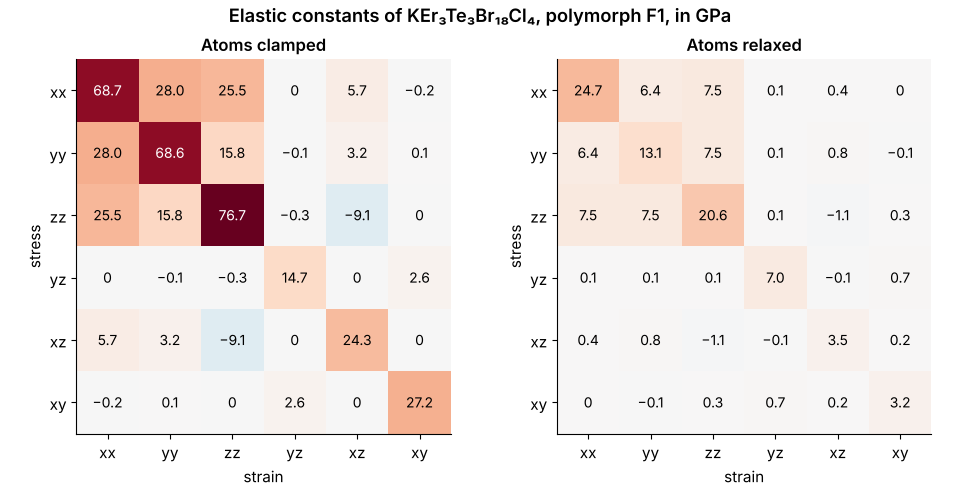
The elastic constants of polymorph F1 in GPa, with the atoms carried along by the strain (left) and after they relax (right). The atoms' own relaxation lowers the six diagonal constants by 53 to 88%.

The error bar of a constant is taken as the root of the summed squares of the fit's scatter, the change with the mesh and the change with the size of the strain, which is √(0.06² + 0.02² + 0.46²) = 0.46 GPa. A constant with an index of 1, 2 or 3 also has the noise in the pressure, which makes √(0.46² + 0.01²) = 0.46 GPa. It covers those alone, as far as the runs here test them. It leaves out the cutoff, the Fourier grids, the limit on forces, the stress left in the unstrained cell, the functional's error and the effect of temperature.

A crystal is mechanically stable if every strain costs energy, which needs all six eigenvalues to be positive in Kelvin's form, where each shear's row and column is multiplied by √2. They are 5.3, 6.4, 9.4, 14.2, 15.6 and 34.7 GPa. It is mechanically stable, since the tensor's least eigenvalue is 5.3 GPa, for a strain in the proportions ε₂ = −0.41, ε₃ = 0.29, ε₄ = 0.16, ε₅ = 1, ε₆ = −0.86. This tests uniform strains only. The atoms relax within each strained cell's own size and symmetry, so an unstable vibration need not show.

### A polycrystal's moduli

The compliance is the tensor's inverse. In 1/TPa it is:

```
   48.49   -16.41   -11.92    -0.46    -5.76     0.71
  -16.41   106.73   -35.15    -1.64   -35.53    10.49
  -11.92   -35.15    67.74     0.99    32.42   -10.57
   -0.46    -1.64     0.99   146.35     5.69   -32.85
   -5.76   -35.53    32.42     5.69   306.95   -21.21
    0.71    10.49   -10.57   -32.85   -21.21   326.64
```

Voigt's bound gives every grain the same strain. With A = C₁₁ + C₂₂ + C₃₃ = 58.4, B = C₁₂ + C₁₃ + C₂₃ = 21.4 and D = C₄₄ + C₅₅ + C₆₆ = 13.6 GPa, the bulk modulus is (A + 2B)/9 = 11.2 GPa and the shear modulus (A − B + 3D)/15 = 5.2 GPa. Reuss's bound gives every grain the same stress. The same sums of the compliance are A′ = 222.96, B′ = -63.49 and D′ = 779.95 per TPa, so the bulk modulus is 1/(A′ + 2B′) = 10.4 GPa and the shear modulus 15/(4A′ − 4B′ + 3D′) = 4.3 GPa.

Hill's means of the two bounds are K = 10.8 GPa and G = 4.7 GPa. Young's modulus is then 9KG/(3K + G) = 12.4 GPa, and Poisson's ratio (3K − 2G)/(6K + 2G) = 0.309. The universal index of anisotropy comes from the ratios of the bounds, as 5 × 5.196/4.303 + 11.232/10.419 − 6 = 1.11, where an isotropic solid has 0.

Pugh's ratio K/G is 2.28. The larger it is, the more easily the crystal shears for its resistance to compression.

### How it depends on direction

Written with four indices, C_ijkl is the entry of Voigt's matrix, and S_ijkl is that of the compliance above, halved for each of its two pairs of indices that is a shear. Along a unit vector n, Young's modulus is 1/(S_ijkl n_i n_j n_k n_l), and the linear compressibility, by which a pressure shortens that direction, is S_ijkk n_i n_j. The shear modulus and Poisson's ratio also depend on a second direction at right angles, so the table has their ranges. The squares of the three sound speeds are the eigenvalues of C_ijkl n_j n_l over the density. The directions are those of the conventional cell.

| direction | Young's modulus (GPa) | linear compressibility (1/TPa) | shear modulus (GPa) | Poisson's ratio | sound speeds (km/s) |
| --- | --- | --- | --- | --- | --- |
| [1 0 0] | 20.6 | 20.14 | 2.9 to 3.4 | 0.25 to 0.34 | 0.85, 0.91, 2.41 |
| [0 1 0] | 8.8 | 53.92 | 3.3 to 6.7 | 0.09 to 0.43 | 0.91, 1.28, 1.75 |
| [0 0 1] | 16.3 | 22.34 | 3.2 to 6.1 | 0.18 to 0.46 | 0.91, 1.25, 2.22 |
| [1 1 0] | 8.0 | 45.92 | 4.8 to 5.1 | 0.21 to 0.42 | 1.13, 1.17, 1.82 |
| [1 −1 0] | 9.5 | 53.59 | 3.2 to 6.8 | 0.10 to 0.39 | 0.91, 1.28, 1.77 |
| [1 0 1] | 13.3 | 24.43 | 4.3 to 5.0 | 0.19 to 0.48 | 1.12, 1.19, 2.16 |
| [1 0 −1] | 11.8 | 18.94 | 3.9 to 7.1 | 0.26 to 0.52 | 1.02, 1.29, 2.15 |
| [0 1 1] | 12.2 | 38.43 | 3.3 to 4.8 | 0.17 to 0.36 | 0.94, 1.09, 2.09 |
| [0 1 −1] | 16.2 | 36.92 | 3.2 to 4.4 | 0.09 to 0.31 | 0.87, 1.06, 2.15 |
| [1 1 1] | 9.5 | 36.54 | 4.3 to 5.5 | 0.15 to 0.51 | 1.02, 1.22, 2.01 |
| [1 1 −1] | 15.0 | 34.11 | 3.3 to 4.3 | 0.10 to 0.38 | 0.92, 1.08, 2.13 |
| [1 −1 1] | 13.0 | 37.21 | 3.9 to 4.7 | 0.16 to 0.36 | 1.00, 1.07, 2.10 |
| [1 −1 −1] | 16.0 | 37.95 | 2.7 to 4.7 | 0.12 to 0.27 | 0.80, 1.08, 2.14 |

Over all directions, given as Cartesian unit vectors, Young's modulus runs from 7.5 GPa along (0.57, 0.79, -0.23) to 20.7 GPa along (1.00, 0.00, 0.03), and the linear compressibility runs from 15.96 per TPa along (0.73, 0.00, 0.69) to 55.18 per TPa along (0.01, 1.00, -0.02). The shear modulus runs from 2.7 to 7.7 GPa, and Poisson's ratio from 0.02 to 0.69.

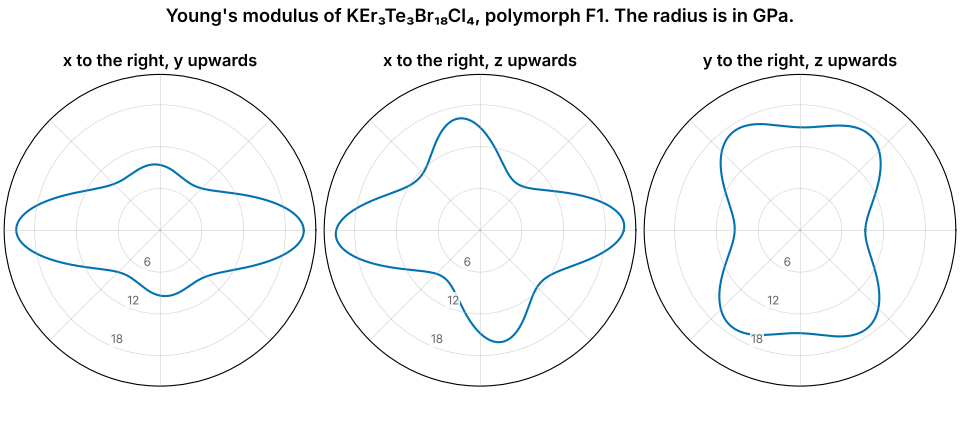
Young's modulus of polymorph F1 along each direction in the three Cartesian planes. An isotropic solid would give three equal circles. Over all directions, in these planes or not, it runs from 7.5 to 20.7 GPa.

### Sound and the Debye temperature

With the standard atomic masses, the cell's 5007.49 u in 1959.59 Å³ make a density ρ of 4.243 g/cm³. In a polycrystal the longitudinal speed is √((K + 4G/3)/ρ) = 2.011 km/s and the transverse √(G/ρ) = 1.058 km/s. With these as v_l and v_t, Debye's mean speed is v = [(2/v_t³ + 1/v_l³)/3]^(−1/3) = 1.183 km/s. Averaging the single crystal's own 1/v³ over directions gives 1.164 km/s instead. With 58 atoms in the cell, Debye's wave number is k_D = (6π² N/V)^(1/3) = 1.2057 per Å, and the Debye temperature is ħ k_D v/k_B = 109 K. It governs the lattice's heat capacity at low temperatures, and ignores the optical branches.

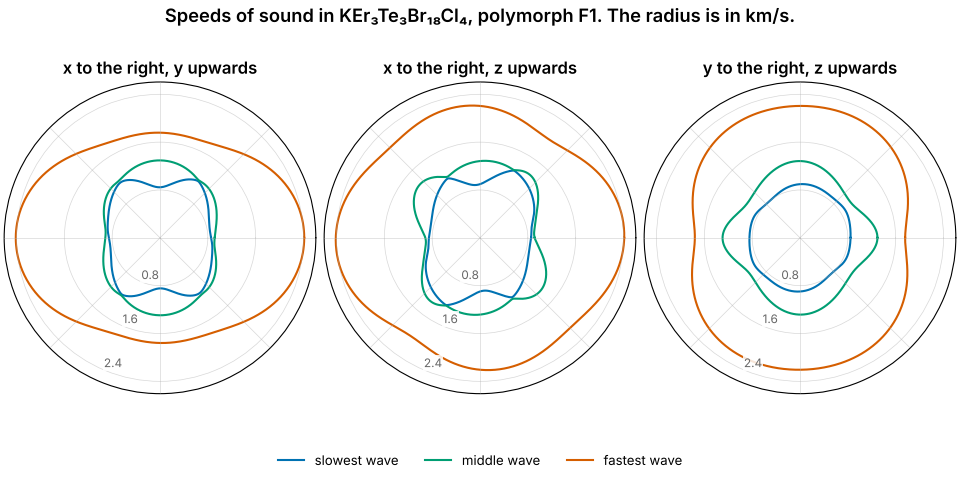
The phase speeds of the three sound waves of polymorph F1 along each direction in the three Cartesian planes. In these planes the slowest falls to 0.80 km/s, and the fastest reaches 2.41 km/s.

For error bars, the working above was repeated on 1,000 tensors. In each, every independent constant was shifted by a Gaussian draw with a standard deviation of 0.46 GPa. The noise in the pressure, 0.01 GPa, was drawn once for all the constants whose indices are both at most 3, and separately for each that has one such index. Half the range that holds the middle 68% of the results gives K = 10.8 ± 0.2 GPa, G = 4.7 ± 0.2 GPa, a Young's modulus of 12.4 ± 0.5 GPa, a Poisson's ratio of 0.309 ± 0.009, a longitudinal speed of 2.01 ± 0.02 km/s, a transverse speed of 1.06 ± 0.03 km/s and a Debye temperature of 109 ± 3 K. These leave out the uncertainty of Hill's mean itself, which the bounds put within ±0.4 GPa for K and ±0.4 GPa for G.

### Films

A film that is held to a substrate has an equal strain e in its plane and no stress on its faces. Its energy per volume is M e², where M is the plane's biaxial modulus, and its strain along the normal is proportional to e. The tensor gives these for the low-index planes:

| plane | biaxial modulus (GPa) | normal strain over e | energy at a misfit of 2% (meV/atom) |
| --- | --- | --- | --- |
| (1 0 0) | 19.2 | -0.67 | 1.6 |
| (0 1 0) | 22.7 | -1.06 | 1.9 |
| (0 0 1) | 19.2 | -0.76 | 1.6 |
| (1 1 0) | 19.1 | -0.66 | 1.6 |
| (1 0 1) | 18.3 | -0.73 | 1.5 |
| (1 0 −1) | 13.9 | -0.97 | 1.2 |
| (1 −1 0) | 18.4 | -0.85 | 1.6 |
| (0 1 1) | 25.1 | -0.62 | 2.1 |
| (0 1 −1) | 24.7 | -0.61 | 2.1 |
| (1 1 1) | 17.6 | -0.77 | 1.5 |
| (1 1 −1) | 14.0 | -0.95 | 1.2 |
| (1 −1 1) | 16.6 | -0.98 | 1.4 |
| (1 −1 −1) | 16.5 | -0.87 | 1.4 |

### How far to trust it

These are the constants of a perfect crystal at 0 K without vibrations. Warming usually softens a crystal, and pores soften a polycrystal much more. No error bar here covers the functional's own error. The cell has no centre of inversion, so a strain may polarise it. These constants are at zero electric field, and the sound speeds leave out the stiffening that such a polarisation would bring.

## Compression and biaxial strain of KEr3Te3Br18Cl4, polymorph F1

The elastic constants hold for small strains. These calculations go further, to see how the crystal stiffens under pressure, which of its bonds give way, and what it would cost to hold it to a substrate. They also follow its gap.

This polymorph has several orderings, and the values are for one of them: F1-117, 58 atoms in P1, standing for 59% of the weight at 300 K.

### The set-up

The settings and the unstrained structure are those of the elastic constants: VASP with plane waves up to 600 eV and r²SCAN+rVV10, in a cell of 58 atoms with a 3×1×1 k-mesh. There is no spin polarisation or spin–orbit coupling. The 4f electrons of Er are frozen in the core, as in the trivalent ion, so any moment of theirs, its coupling to strain and any change of valence are left out. Normal stresses first have the finite basis's offset taken off, which the strained cells put at 0.016 GPa, with tension positive, times the unstrained volume over the cell's own. The unstrained cell keeps a stress of -0.018 -0.019 -0.017 -0.001 -0.013 -0.001 GPa, with tension positive and in the order xx, yy, zz, yz, xz, xy. All pressures, stresses and energies here are counted from the unstrained cell's. A gap is the least over the k-mesh and the two k-points at which an earlier k-mesh had its band edges, so an edge that moved elsewhere, or to another k-point that was equivalent before the strain, would be missed. The k-points are in the calculated cell's reciprocal vectors. A relaxation starts from a guess in the open learned potential PET-OMat, as far as that stays near the start, and DFT takes it to forces under 10 meV/Å, or 20 after eight points. One that doesn't get there may end by repeating its best geometry. For each point the listings have VASP's last cycle, its energy in eV and its stress, and then the largest force. The stress is in kbar, in the order xx, yy, zz, xy, yz, zx, and is positive in compression, so a tenth of the mean of the first three is a pressure in GPa. The unstrained cell's last point was:

```
DAV:  14    -0.960995927822E+03   -0.21864E-08   -0.16688E-08   630   0.121E-03
   1 F= -.96099593E+03 E0= -.96099593E+03  d E =-.556661E-25
  in kB       0.01266     0.02939     0.00756     0.01402     0.01076     0.13169
```

The levels, in eV, are:

```
on the mesh  k = 0.0000 0.0000 0.0000  highest filled -0.1849  lowest empty 2.1877
on the mesh  k = 0.3333 0.0000 0.0000  highest filled -0.1853  lowest empty 2.1828
at an edge   k = 0.2500 0.5000 0.5000  highest filled -0.1352  lowest empty 2.2091
at an edge   k = 0.5000 0.5000 0.0000  highest filled -0.2984  lowest empty 2.1418
```

The gap is 2.1418 − (-0.1352) = 2.2770 eV.

### Under pressure

At each pressure the cell and the atoms relax to the least enthalpy, E + PV. The cell keeps its atoms and whatever symmetry it has, so a transition that needs a larger or less symmetric one would not show. Space groups are those found within 0.01 Å.

At a target of 0.50 GPa the points were:

```
point 1
DAV:  13    -0.960882586452E+03    0.76737E-06   -0.14718E-05  1335   0.137E-02
   1 F= -.96088259E+03 E0= -.96088259E+03  d E =-.608958E-23
  in kB       4.29917     4.49721     4.44318     0.00135     0.03086     0.12291
  largest force 40.3 meV/Å
point 2
DAV:  10    -0.960872651211E+03    0.15925E-05   -0.23495E-06   900   0.881E-03
   1 F= -.96087265E+03 E0= -.96087265E+03  d E =-.509804E-23
  in kB       4.94313     4.91914     4.95719     0.01408     0.03373     0.17187
  largest force 21.3 meV/Å
point 3
DAV:   9    -0.960869533614E+03   -0.12700E-05   -0.37127E-06   720   0.149E-02
   1 F= -.96086953E+03 E0= -.96086953E+03  d E =-.192912E-24
  in kB       5.05788     5.03797     5.03838     0.01364     0.01671     0.15446
  largest force 5.0 meV/Å
```

The last point's cell, positions and forces are:

```
  volume of cell :     1881.16
      direct lattice vectors                 reciprocal lattice vectors
     6.773808154 -0.000304612 -0.002001191     0.147617455 -0.030159033 -0.029228645
     3.337472272 16.337025217 -0.001359027     0.000002727  0.061210090 -0.000086409
     3.370454293  0.023845172 16.997665626     0.000017380  0.000001343  0.058828160

 POSITION                                       TOTAL-FORCE (eV/Angst)
 -----------------------------------------------------------------------------------
      4.01663      7.56939      7.69870        -0.001403      0.001498     -0.001667
      9.04754      0.70836     16.06030        -0.000900     -0.001259     -0.002805
      9.19293     15.99290     14.86372        -0.002220     -0.000254     -0.001838
      7.60315      8.62461      6.37455        -0.001571      0.001293     -0.001792
      8.43828      9.44625      9.62919        -0.000415     -0.001490      0.000027
      5.09253     10.69857      8.53906        -0.000427      0.000699      0.003235
      4.11618     10.10463      5.08967         0.000030      0.004362      0.000758
      5.33732      7.99904     11.03060         0.001339     -0.001556     -0.000331
      3.92688      8.46903      2.48136        -0.000212      0.004458      0.000680
      5.59542     16.22269     10.87137         0.000588     -0.004917     -0.000974
      6.70251     15.19299      1.29207         0.000132     -0.001029      0.000282
      3.37528     13.80143      0.09527         0.001808     -0.001369      0.000735
      3.93630      1.83098     13.10217         0.001737      0.000321     -0.000731
      8.73598     12.64625      3.19726        -0.000302     -0.001081     -0.000419
     10.44631     11.79962     11.64001        -0.000779      0.000206     -0.000436
      5.57006      6.49506      4.69792         0.000882      0.000674     -0.000058
      5.78222     14.41219     13.45668         0.001464     -0.000077     -0.001586
      3.24413      1.61287      4.05840         0.000032      0.000134     -0.000129
      8.40562      6.74034     12.54538        -0.000511      0.000686      0.002107
      6.80105      0.30430      2.58779        -0.001341     -0.000345      0.000085
      7.09406     12.77440     10.41564         0.001341     -0.002250      0.001687
      5.34797     11.70241      2.03219         0.000444      0.000815      0.000265
      8.64099      4.08114     15.34138        -0.002245      0.001650      0.000025
      3.49788      4.21410      6.88195        -0.001824     -0.003073     -0.000457
      9.38365     15.60511      5.76931         0.002386      0.001400      0.002419
      3.48760      0.60644      7.97903         0.003313     -0.001609     -0.000452
      8.53381      7.60074     16.58108         0.001842      0.002522      0.001823
     11.02497      8.96180     14.26653         0.001382      0.000706     -0.000853
      7.41687      9.00197      2.86796         0.000229      0.001486     -0.001927
      9.06977     15.53911     11.34696         0.000346     -0.001012     -0.001577
      6.76724      2.99310      5.42395        -0.000364     -0.002650      0.000550
      5.14000      5.33045     13.89785        -0.000435      0.001530     -0.000729
      6.87439      1.33998      8.70094         0.002155     -0.000424     -0.000260
      1.79569      6.86619      0.21336         0.002224      0.000424     -0.001050
      6.22520     10.42444     16.99483         0.002384      0.000591     -0.000124
     11.27813     14.10472      8.54601         0.000997     -0.000134     -0.000483
      8.21595     12.18974      6.93247        -0.000980     -0.000192     -0.000015
      9.85709     12.37604     15.43023        -0.001328      0.001104     -0.000929
      5.64933      4.03450      1.85921         0.000640      0.000120      0.001268
      4.00888      4.38265     10.33795         0.000009     -0.000644     -0.000162
      7.39176      3.05901     11.79546        -0.001797      0.000040      0.000960
      2.24809      5.31129      3.37802        -0.001075     -0.000430      0.001105
      7.29539     10.68324     13.32440         0.000612      0.001641      0.000980
      5.59160     13.79438      4.91328         0.000191     -0.001155      0.000024
      2.09412      2.59010      0.28148        -0.000299     -0.000821      0.001802
      7.23230      5.76449      8.77021        -0.000209      0.001498      0.001495
      4.48842      4.18542      4.57173        -0.003225     -0.000253      0.000321
      9.62884      4.14760     13.02699        -0.003630     -0.000608      0.000042
      6.68811     11.65466      4.17845         0.002396     -0.000453      0.003186
      8.38524     12.82433     12.58360         0.001893      0.001503      0.002243
      9.03868     15.48690      8.26303        -0.001770     -0.001266     -0.004203
     10.74387      9.06085     16.76818        -0.002090      0.001958     -0.000084
      7.87359      2.79255      2.83060        -0.000818     -0.000653     -0.000151
      6.24296      5.60502     11.31567        -0.000772     -0.000091     -0.000969
      9.68491      9.93081      7.33406         0.000288     -0.002506      0.000233
     11.24706     14.66870     15.82085        -0.000807      0.000975     -0.000344
      4.49792     16.30251      0.07032         0.000060      0.001079     -0.000223
      6.29284      8.39965      8.61055         0.000603     -0.001776     -0.000581
 -----------------------------------------------------------------------------------
    total drift:                               -0.009668     -0.001049     -0.000598
```

The levels, in eV, are:

```
on the mesh  k = 0.0000 0.0000 0.0000  highest filled 0.1905  lowest empty 2.5088
on the mesh  k = 0.3333 0.0000 0.0000  highest filled 0.1745  lowest empty 2.5051
at an edge   k = 0.2500 0.5000 0.5000  highest filled 0.2258  lowest empty 2.5363
at an edge   k = 0.5000 0.5000 0.0000  highest filled 0.0789  lowest empty 2.4604
```

The gap is 2.4604 − 0.2258 = 2.2346 eV.

At a target of 1.00 GPa the points were:

```
point 1
DAV:  13    -0.960643992706E+03    0.17871E-05   -0.25034E-06   900   0.115E-02
   1 F= -.96064399E+03 E0= -.96064399E+03  d E =-.147411E-18
  in kB       8.69639     9.03071     8.98501    -0.02448     0.01825     0.09130
  largest force 55.1 meV/Å
point 2
DAV:  10    -0.960597689280E+03    0.24170E-05   -0.32994E-06   930   0.101E-02
   1 F= -.96059769E+03 E0= -.96059769E+03  d E =-.100166E-22
  in kB       9.96579     9.97563     9.96078     0.02362     0.01243     0.19532
  largest force 23.4 meV/Å
point 3
DAV:   8    -0.960596391017E+03    0.18434E-05   -0.24056E-05  1425   0.140E-02
   1 F= -.96059639E+03 E0= -.96059639E+03  d E =-.360820E-20
  in kB      10.06573    10.06340    10.06674     0.01099     0.01137     0.16146
  largest force 7.7 meV/Å
point 4
DAV:   7    -0.960600543158E+03    0.13804E-06   -0.14715E-06   750   0.892E-03
   1 F= -.96060054E+03 E0= -.96060054E+03  d E =-.173387E-20
  in kB      10.00300    10.01484     9.99736     0.00927     0.01347     0.14444
  largest force 4.2 meV/Å
point 5
DAV:   9    -0.960605301970E+03   -0.26661E-06   -0.47988E-06   840   0.102E-02
   1 F= -.96060530E+03 E0= -.96060530E+03  d E =-.130909E-21
  in kB       9.91948     9.93611     9.89766     0.01308     0.01682     0.13483
  largest force 9.4 meV/Å
```

The last point's cell, positions and forces are:

```
  volume of cell :     1824.73
      direct lattice vectors                 reciprocal lattice vectors
     6.718978844 -0.004305905  0.013176946     0.148870877 -0.030559765 -0.029738117
     3.300909281 16.072126151  0.008368159     0.000040056  0.062211345 -0.000095576
     3.381159793  0.023789356 16.901850952    -0.000116082 -0.000006976  0.059188349

 POSITION                                       TOTAL-FORCE (eV/Angst)
 -----------------------------------------------------------------------------------
      3.97894      7.42636      7.69139         0.000119     -0.003293     -0.000881
      8.99377      0.71585     16.00262         0.000394      0.002588     -0.000360
      9.16302     15.72674     14.77832         0.000435     -0.001866      0.002735
      7.57695      8.48355      6.34158         0.000597     -0.000669      0.002959
      8.39520      9.28417      9.61482        -0.000601     -0.001197     -0.000196
      5.11203     10.54171      8.48733        -0.001417     -0.002845     -0.000622
      4.10451      9.94772      5.05920        -0.000735     -0.000700      0.002223
      5.27130      7.86457     10.97671        -0.000136     -0.001685      0.000023
      3.92123      8.31336      2.44819         0.000413     -0.001380      0.001816
      5.60592     15.97006     10.79228         0.000344      0.000147      0.001148
      6.64570     14.95616      1.32084         0.000372      0.000148     -0.001655
      3.37659     13.56646      0.09637         0.000841      0.002149     -0.001703
      3.90209      1.75679     13.06862        -0.001670     -0.001053     -0.000935
      8.72028     12.45103      3.19019        -0.001622      0.002019      0.001026
     10.43598     11.58903     11.57698         0.000127      0.000277      0.001030
      5.50006      6.42938      4.72459        -0.001049      0.001399     -0.001121
      5.77564     14.17217     13.38273        -0.001294      0.000915      0.003463
      3.17856      1.56336      4.04595        -0.002620      0.002255      0.000126
      8.32292      6.64762     12.48679        -0.002467     -0.002495     -0.000486
      6.70399      0.30047      2.57697         0.000293      0.002217     -0.001182
      7.08765     12.58438     10.35773        -0.000920      0.000619     -0.001787
      5.33394     11.50783      2.01823        -0.000618      0.001039     -0.000301
      8.51427      4.01235     15.30375        -0.001669     -0.000716     -0.000230
      3.39520      4.13907      6.88413        -0.000066      0.003038     -0.000655
      9.36448     15.36910      5.72312        -0.001598     -0.001886     -0.000540
      3.49784      0.61103      7.89120         0.000950      0.003178     -0.003092
      8.50105      7.46204     16.44699         0.000558     -0.001964     -0.001717
     11.00629      8.79583     14.16341        -0.002217      0.001808      0.002416
      7.38621      8.83589      2.86025         0.000387     -0.001426      0.002307
      9.06188     15.30861     11.29903        -0.000000     -0.000182      0.002623
      6.67844      2.95128      5.43702        -0.001615      0.001551      0.001246
      5.08635      5.22422     13.85869         0.000425     -0.001202      0.000423
      6.86591      1.35968      8.65133         0.001583      0.000369     -0.000784
      1.78508      6.71182      0.20579         0.002132     -0.002623      0.000068
      6.25115     10.25532     16.87513        -0.000521     -0.000328     -0.000078
     11.24854     13.86629      8.49347        -0.000920     -0.000406     -0.000524
      8.16293     12.04514      6.92584         0.001104     -0.001905      0.000788
      9.80905     12.11155     15.37726         0.000185      0.000846      0.001905
      5.54980      4.01850      1.86833        -0.000497     -0.000028     -0.001765
      3.94104      4.25627     10.29103        -0.000579     -0.000090      0.000165
      7.29667      2.93291     11.79455         0.000872      0.000948      0.000272
      2.17635      5.29624      3.41981        -0.000100     -0.000318     -0.001385
      7.28263     10.45986     13.22886         0.003131     -0.000415      0.000873
      5.57325     13.62213      4.87189         0.003084     -0.001398     -0.000367
      2.07044      2.62501      0.28683         0.000122      0.000293     -0.000124
      7.17474      5.59336      8.73554        -0.000541      0.000422      0.000019
      4.40240      4.13229      4.58502         0.003745     -0.003325      0.001656
      9.51896      4.05558     12.99980         0.004520      0.002826     -0.000154
      6.66599     11.46987      4.16752        -0.003867      0.000781     -0.005728
      8.37643     12.61141     12.52573        -0.004582     -0.003157     -0.006706
      9.00552     15.23414      8.20893         0.002815      0.007479      0.005041
     10.70731      8.91184     16.65853         0.004020     -0.004700      0.001413
      7.77040      2.78149      2.84552         0.002120      0.001414     -0.001797
      6.16970      5.47418     11.27823         0.002604     -0.000884     -0.000951
      9.63824      9.79256      7.32717        -0.001946      0.002935      0.000445
     11.19763     14.40428     15.76424         0.000984     -0.000595      0.001540
      1.16444      0.00043      0.06607        -0.002092      0.001156     -0.001172
      6.27060      8.23092      8.57195        -0.001317     -0.000083     -0.000747
 -----------------------------------------------------------------------------------
    total drift:                               -0.010137     -0.003054     -0.001686
```

The levels, in eV, are:

```
on the mesh  k = 0.0000 0.0000 0.0000  highest filled 0.4746  lowest empty 2.7765
on the mesh  k = 0.3333 0.0000 0.0000  highest filled 0.4447  lowest empty 2.7491
at an edge   k = 0.2500 0.5000 0.5000  highest filled 0.4977  lowest empty 2.7912
at an edge   k = 0.5000 0.5000 0.0000  highest filled 0.3637  lowest empty 2.6994
```

The gap is 2.6994 − 0.4977 = 2.2017 eV.

At a target of 2.00 GPa the points were:

```
point 1
DAV:  15    -0.959858743870E+03   -0.11326E-05   -0.29726E-06   720   0.145E-02
   1 F= -.95985874E+03 E0= -.95985874E+03  d E =-.268701E-22
  in kB      17.78381    18.54674    18.35912    -0.00756    -0.03081     0.05409
  largest force 72.3 meV/Å
point 2
DAV:  10    -0.959771948595E+03    0.11409E-05   -0.59082E-06  1035   0.107E-02
   1 F= -.95977195E+03 E0= -.95977195E+03  d E =-.619400E-26
  in kB      19.88819    20.09055    19.97729     0.02513     0.00435     0.20742
  largest force 21.9 meV/Å
point 3
DAV:  10    -0.959780969136E+03    0.84691E-06   -0.14625E-06   720   0.105E-02
   1 F= -.95978097E+03 E0= -.95978097E+03  d E =-.769397E-24
  in kB      20.11691    20.13913    20.11288    -0.00216     0.01883     0.22508
  largest force 13.1 meV/Å
point 4
DAV:  10    -0.959806188893E+03    0.93806E-06   -0.23215E-06   735   0.123E-02
   1 F= -.95980619E+03 E0= -.95980619E+03  d E =-.409265E-24
  in kB      20.02343    19.93672    19.92757    -0.00378     0.01034     0.18141
  largest force 9.1 meV/Å
point 5
DAV:   9    -0.959811102534E+03   -0.79583E-06   -0.68260E-06   930   0.108E-02
   1 F= -.95981110E+03 E0= -.95981110E+03  d E =-.198711E-24
  in kB      19.99551    19.94020    19.94661     0.01430     0.00057     0.15037
  largest force 9.9 meV/Å
```

The last point's cell, positions and forces are:

```
  volume of cell :     1739.32
      direct lattice vectors                 reciprocal lattice vectors
     6.625758625 -0.012977202  0.007096984     0.150897431 -0.031026798 -0.029955372
     3.234018924 15.718704682  0.010150921     0.000124676  0.063592897 -0.000115182
     3.319535198  0.023734670 16.697269485    -0.000064213 -0.000025473  0.059902834

 POSITION                                       TOTAL-FORCE (eV/Angst)
 -----------------------------------------------------------------------------------
      3.84601      7.24041      7.62248        -0.003719     -0.004685     -0.002892
      8.79695      0.71990     15.81426        -0.002184      0.002883     -0.003698
      9.00965     15.32116     14.56273        -0.004887     -0.001241      0.004454
      7.47290      8.33067      6.23433        -0.000710      0.000154     -0.000640
      8.25164      9.05665      9.53490         0.000186      0.001214      0.003793
      5.08251     10.31393      8.39444        -0.000092      0.001282      0.001235
      4.02445      9.75267      4.99955        -0.001690      0.001230     -0.000050
      5.14283      7.63678     10.83310         0.002674     -0.003508      0.000886
      3.87202      8.09506      2.39558        -0.000068     -0.000093     -0.001700
      5.54268     15.64733     10.64565         0.000765      0.000502     -0.001701
      6.52379     14.64899      1.33559         0.001236     -0.000057      0.000907
      3.36022     13.26935      0.10848        -0.001645      0.002568      0.001085
      3.86842      1.66329     12.98437        -0.000514     -0.001141     -0.000579
      8.62306     12.20919      3.15130        -0.000962      0.001160      0.001029
     10.30898     11.28791     11.42494        -0.001505     -0.000816      0.002007
      5.42518      6.34029      4.73150        -0.000176      0.000914     -0.002273
      5.66030     13.83796     13.22469        -0.000376     -0.003118      0.000520
      3.12146      1.50408      3.97448        -0.000073      0.001764     -0.000905
      8.22245      6.51338     12.26959         0.000037     -0.002135     -0.000503
      6.56484      0.32851      2.51423         0.001093      0.001941     -0.001906
      6.96944     12.32195     10.22042         0.001566      0.000319      0.001240
      5.24636     11.24364      1.97490         0.002343      0.000692      0.002252
      8.39157      3.95485     15.17236        -0.001235     -0.001478      0.000261
      3.32195      4.02113      6.85270         0.000707     -0.000100      0.000466
      9.23163     15.06358      5.60748        -0.001057      0.000841      0.000347
      3.39386      0.59524      7.71475         0.003613     -0.001694     -0.001268
      8.26596      7.30821     16.14666         0.003331      0.001488     -0.001015
     10.84104      8.56022     13.93864        -0.000735      0.000325      0.000661
      7.28526      8.62401      2.82055        -0.000011      0.000958      0.000395
      8.94772     14.98491     11.16358        -0.000465     -0.001641      0.001197
      6.60755      2.89905      5.39411         0.000685      0.001446      0.000096
      5.06215      5.09072     13.71822         0.000584     -0.001773      0.000006
      6.73766      1.39504      8.54806         0.001202     -0.000923     -0.000894
      1.67458      6.49507      0.21052         0.003303     -0.000962     -0.000456
      6.12305     10.04702     16.66096        -0.000710      0.000981     -0.000695
      4.45210     13.54813      8.36503        -0.000467      0.000483      0.000075
      7.99784     11.86064      6.86842        -0.002423      0.000617     -0.001087
      9.60932     11.74600     15.22218        -0.002891      0.000523     -0.000452
      5.43389      4.03185      1.83550         0.000662      0.001942     -0.001514
      3.86042      4.03118     10.15871        -0.001061     -0.001861      0.000478
      7.18261      2.75065     11.73722         0.000513      0.000349     -0.002195
      2.11803      5.28585      3.45936         0.000362      0.001861     -0.000044
      7.15266     10.14904     13.03916         0.000772      0.000124     -0.000224
      5.46887     13.39520      4.78468         0.001596     -0.000605     -0.000560
      2.05885      2.67605      0.24710        -0.000385     -0.000772     -0.001077
      7.05968      5.35227      8.57507        -0.001236      0.000405     -0.001702
      4.32657      4.05508      4.56344         0.002149     -0.002369      0.000815
      9.38894      3.94079     12.87511         0.002081      0.002127      0.001045
      6.56681     11.23126      4.12563        -0.001801      0.001089     -0.002033
      8.25469     12.30984     12.38446        -0.000934     -0.000399     -0.003826
      8.84053     14.90035      8.08189         0.001750      0.001528      0.000167
     10.49082      8.70893     16.41967        -0.000317     -0.001398      0.001551
      7.65231      2.78570      2.79569        -0.001727     -0.001945     -0.000360
      6.08233      5.26921     11.12752        -0.001519      0.000582      0.000382
      9.49529      9.62826      7.27478        -0.003116      0.003116     -0.003027
     11.01320     14.02822     15.60661        -0.001872     -0.000350     -0.001800
      1.15362      0.06638      0.02823         0.004512     -0.000416      0.005275
      6.16900      7.98216      8.44180         0.004839     -0.001930      0.008449
 -----------------------------------------------------------------------------------
    total drift:                               -0.011203     -0.003045      0.000593
```

The levels, in eV, are:

```
on the mesh  k = 0.0000 0.0000 0.0000  highest filled 0.9552  lowest empty 3.2052
on the mesh  k = 0.3333 0.0000 0.0000  highest filled 0.9073  lowest empty 3.1674
at an edge   k = 0.2500 0.5000 0.5000  highest filled 0.9597  lowest empty 3.2186
at an edge   k = 0.5000 0.5000 0.0000  highest filled 0.8531  lowest empty 3.1143
```

The gap is 3.1143 − 0.9597 = 2.1546 eV.

Together, the points are:

| pressure (GPa) | volume (Å³/atom) | energy (meV/atom) | a, b, c (Å) | space group | gap (eV) | Er–Br (Å) | Er–Cl (Å) | K–Br (Å) | K–Cl (Å) | Te–Br (Å) |
| --- | --- | --- | --- | --- | --- | --- | --- | --- | --- | --- |
| 0.000 | 33.786 | 0.00 | 6.8364, 17.0356, 17.4988 | P1 | 2.277 | 2.7674 | 2.6150 | 3.4076 | 3.0787 | 2.6410 |
| 0.503 | 32.434 | 2.18 | 6.7738, 16.6744, 17.3370 | P1 | 2.235 | 2.7609 | 2.6077 | 3.3882 | 3.0845 | 2.6370 |
| 0.991 | 31.461 | 6.73 | 6.7190, 16.4076, 17.2154 | P1 | 2.202 | 2.7557 | 2.6019 | 3.3634 | 3.0858 | 2.6334 |
| 1.996 | 29.988 | 20.43 | 6.6258, 16.0479, 17.0145 | P1 | 2.155 | 2.7462 | 2.5916 | 3.3348 | 3.0906 | 2.6269 |

By 2.00 GPa the crystal's lengths have changed by -3.90% on average, and its mean bond lengths by -0.76% for Er–Br, -0.90% for Er–Cl, -2.13% for K–Br, +0.38% for K–Cl and -0.53% for Te–Br. The columns of bonds follow the same pairs of atoms at every pressure, those that at rest are within 1.2 times an atom's nearest distance and under 1 Å longer than the sum of the covalent radii, or else under 1.1 times that sum, counting only a cation's distances to anions. No kind of bond shortens nearly as much as the cell, so the volume is lost largely by bending or from the spaces between the polyhedra.

The Birch–Murnaghan equation of third order is P = (3K/2)(x⁷ − x⁵)[1 + (3/4)(K′ − 4)(x² − 1)], with x = (V₀/V)^(1/3). With V₀ held at 33.786 Å³/atom, a fit to 4 points gives K = 10.44 ± 0.01 GPa and K′ = 8.25 ± 0.01, where the error bars are the standard errors of the fit. It returns the pressures 0.000 0.503 0.991 1.996 GPa, and misses none by more than 0.000. A single crystal under pressure has the same stress everywhere, so K should equal Reuss's bound from the elastic tensor, which is 10.4 GPa.

The parabola through the three points nearest to zero pressure gives the gap a slope of -92.7 ± 2.0 meV/GPa. Against the logarithm of the volume the slope, which is the gap's deformation potential, is +1.01 ± 0.06 eV. The error bar is the largest change as further points join the fit.

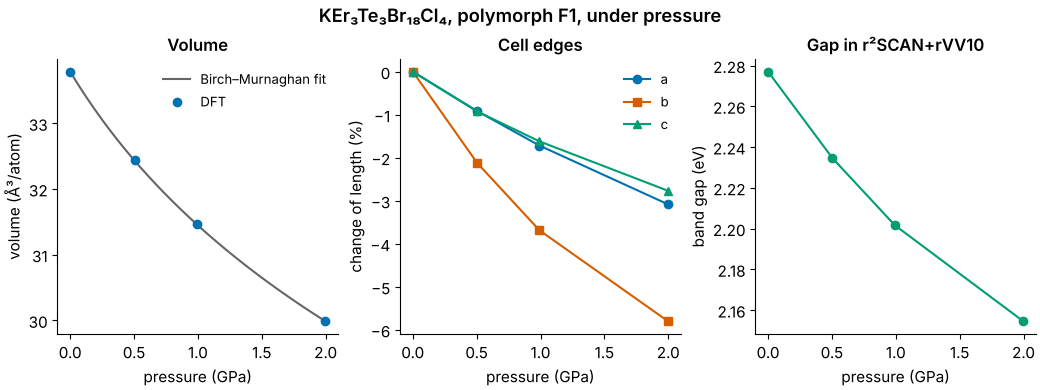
The volume of polymorph F1 against pressure (left), and the change in its cell's edges (middle) and its gap in DFT (right). That is the conventional P1 cell of these runs, whose a, b and c at rest are 6.84, 17.04 and 17.50 Å. At 2.00 GPa the volume is 11.2% smaller than at rest.

### As a strained film

The (0 0 1) planes are the lattice's most widely spaced, with the normal (0.00, 0.00, 1.00), and are the one orientation tried for a film. That plane is stretched or squeezed equally in all directions, as a substrate would hold it, with a positive misfit for a stretch, while the atoms, the thickness and the tilt of the cell's third axis relax. The cell is bulk crystal, with no surface or interface.

At a misfit of -2.0% the points were:

```
point 1
DAV:  13    -0.960883846376E+03    0.77705E-06   -0.58011E-06  1080   0.138E-02
   1 F= -.96088385E+03 E0= -.96088385E+03  d E =-.162833E-31
  in kB       5.09582     2.79946    -0.67871    -0.05005     0.03384     0.15177
  largest force 20.1 meV/Å
point 2
DAV:  11    -0.960889144021E+03    0.45438E-06   -0.20144E-06   720   0.109E-02
   1 F= -.96088914E+03 E0= -.96088914E+03  d E =-.335590E-26
  in kB       5.53060     3.16945    -0.07198    -0.06998    -0.00861     0.14318
  largest force 9.5 meV/Å
point 3
DAV:   9    -0.960889509623E+03   -0.14981E-05   -0.31961E-06   825   0.118E-02
   1 F= -.96088951E+03 E0= -.96088951E+03  d E =-.401016E-24
  in kB       5.61668     3.22037     0.10128    -0.07198     0.00690     0.14960
  largest force 10.1 meV/Å
point 4
DAV:   7    -0.960890080662E+03    0.31362E-06   -0.40105E-06   960   0.124E-02
   1 F= -.96089008E+03 E0= -.96089008E+03  d E =-.142280E-23
  in kB       5.55049     3.17472     0.05201    -0.07301     0.01373     0.15181
  largest force 4.0 meV/Å
```

The last point's cell, positions and forces are:

```
  volume of cell :     1911.73
      direct lattice vectors                 reciprocal lattice vectors
     6.699684453 -0.000118283  0.028050211     0.149382299 -0.030115549 -0.029155907
     3.301399556 16.365188384  0.011113355     0.000001396  0.061105085 -0.000075782
     3.410254574  0.021563821 17.450400620    -0.000240122  0.000009493  0.057352189

 POSITION                                       TOTAL-FORCE (eV/Angst)
 -----------------------------------------------------------------------------------
      4.03351      7.57117      7.90403        -0.000315     -0.000324      0.000696
      9.04862      0.73102     16.53947         0.000022     -0.000711      0.001539
      9.15851     16.09611     15.33170        -0.000214     -0.000629      0.000551
      7.54418      8.58559      6.60596        -0.000658      0.000979      0.000584
      8.41651      9.50402      9.84209        -0.000185      0.000364     -0.001074
      5.07571     10.72275      8.73138         0.000971      0.001426     -0.000949
      4.12749     10.07877      5.22460        -0.000182     -0.001441     -0.000802
      5.28926      8.06683     11.30220        -0.000275      0.000522     -0.000272
      3.93566      8.47481      2.56493         0.001424     -0.002099     -0.001989
      5.63599     16.24181     11.14800         0.002064     -0.002676     -0.002174
      6.66221     15.17068      1.28759        -0.000590      0.000372     -0.000134
      3.34195     13.81243      0.04953        -0.000436      0.000026      0.000328
      3.87754      1.84186     13.45103         0.000855     -0.000119      0.000788
      8.70537     12.67195      3.32178         0.000573     -0.001166     -0.000911
     10.42438     11.81423     11.99161         0.000842      0.001320     -0.000290
      5.47249      6.48825      4.84075         0.000144      0.000707     -0.000659
      5.81368     14.51573     13.81577         0.000479     -0.001039      0.000440
      3.18494      1.57959      4.20954        -0.002836      0.000644      0.000972
      8.31231      6.77902     12.92922         0.000162     -0.000697      0.000586
      6.71499      0.23183      2.67726         0.000014      0.000950      0.000362
      7.08530     12.80054     10.74125         0.002400      0.002943     -0.000426
      5.32969     11.71993      2.12810         0.001465     -0.001138      0.000624
      8.49948      4.07575     15.70776        -0.000626     -0.000628      0.000414
      3.38485      4.23450      7.02363        -0.000738      0.000486     -0.000094
      9.37403     15.63781      6.02520         0.000975     -0.000198     -0.002202
      3.54398      0.65362      8.21792         0.000408     -0.000559      0.000930
      8.56243      7.55259     17.09725         0.000464     -0.000329      0.001509
     11.00487      8.97472     14.77853        -0.002541      0.000914     -0.000871
      7.37787      8.99167      2.97191         0.000946     -0.000794      0.000781
      9.05999     15.58766     11.65100         0.000272     -0.000030      0.000664
      6.65004      2.95911      5.57173         0.000110     -0.000581      0.000017
      5.06990      5.37042     14.23886        -0.000824      0.000372      0.000687
      6.91163      1.37152      8.95659         0.000462      0.001121     -0.002031
      1.83809      6.83317      0.23802         0.001280     -0.000174     -0.000481
      2.88923     10.38888      0.02510         0.000543      0.000699     -0.002532
      4.56684     14.14421      8.77341         0.000067     -0.000136     -0.001032
      8.17472     12.18653      7.08241        -0.001826     -0.002035      0.000702
      9.83915     12.44054     15.78730         0.000022      0.000928     -0.000275
      5.53897      3.99106      1.98855         0.000213      0.000076      0.001277
      3.94986      4.41910     10.66111        -0.000420      0.000614     -0.000051
      7.28034      3.09854     12.11925        -0.000200      0.000298      0.000152
      2.16514      5.27681      3.47185        -0.000366     -0.000051     -0.000130
      7.25953     10.76148     13.69734        -0.000152     -0.001275     -0.001385
      5.55188     13.78262      5.04096         0.000445      0.001486     -0.000637
      2.08191      2.57339      0.40405         0.000721     -0.000507     -0.000451
      7.20270      5.79243      9.11719        -0.000037      0.000507      0.000678
      4.38875      4.18030      4.71433        -0.001551     -0.000566      0.000055
      9.50065      4.15812     13.39507        -0.002209      0.001012      0.000341
      6.66069     11.65720      4.28502        -0.001715     -0.000676      0.001692
      8.37325     12.87710     12.91565         0.000163      0.000681      0.001025
      9.04120     15.55034      8.52102         0.001304      0.001082      0.001243
     10.75403      9.02582     17.28451         0.002766      0.000047      0.000997
      7.74898      2.73398      2.96971        -0.001006      0.000612      0.000093
      6.16504      5.66772     11.64612        -0.001271     -0.000174      0.000684
      9.62760      9.92860      7.50910        -0.001027      0.000179      0.000122
     11.21202     14.72510     16.22424        -0.000302     -0.000686      0.000034
      4.45830     16.31889      0.12445        -0.000191     -0.000093      0.000250
      6.27107      8.42267      8.87549         0.000116      0.000165      0.000033
 -----------------------------------------------------------------------------------
    total drift:                               -0.003207     -0.003849     -0.002818
```

The levels, in eV, are:

```
on the mesh  k = 0.0000 0.0000 0.0000  highest filled 0.0390  lowest empty 2.3894
on the mesh  k = 0.3333 0.0000 0.0000  highest filled 0.0276  lowest empty 2.3428
at an edge   k = 0.2500 0.5000 0.5000  highest filled 0.0802  lowest empty 2.3805
at an edge   k = 0.5000 0.5000 0.0000  highest filled -0.0771  lowest empty 2.2932
```

The gap is 2.2932 − 0.0802 = 2.2130 eV.

At a misfit of +2.0% the points were:

```
point 1
DAV:  13    -0.960907924552E+03    0.14278E-05   -0.84286E-06  1110   0.135E-02
   1 F= -.96090792E+03 E0= -.96090792E+03  d E =-.157979E-28
  in kB      -4.16008    -1.82326     0.76309     0.08419    -0.00589     0.13153
  largest force 17.4 meV/Å
point 2
DAV:  10    -0.960913658983E+03   -0.28339E-05   -0.64666E-06   870   0.126E-02
   1 F= -.96091366E+03 E0= -.96091366E+03  d E =-.951558E-26
  in kB      -4.50764    -2.25144     0.04124     0.09269     0.02361     0.12890
  largest force 9.4 meV/Å
point 3
DAV:   9    -0.960914066655E+03    0.20782E-06   -0.14846E-05  1245   0.111E-02
   1 F= -.96091407E+03 E0= -.96091407E+03  d E =-.847646E-24
  in kB      -4.60694    -2.29134    -0.15066     0.08220     0.01924     0.12261
  largest force 10.3 meV/Å
point 4
DAV:   7    -0.960914515317E+03   -0.25325E-05   -0.60519E-06  1020   0.141E-02
   1 F= -.96091452E+03 E0= -.96091452E+03  d E =-.836166E-23
  in kB      -4.51520    -2.18310    -0.06222     0.07140     0.01109     0.12235
  largest force 3.9 meV/Å
```

The last point's cell, positions and forces are:

```
  volume of cell :     2010.10
      direct lattice vectors                 reciprocal lattice vectors
     6.973199903 -0.000126475 -0.031112746     0.143277271 -0.028940624 -0.028775671
     3.436183045 17.033153556 -0.021655693     0.000000772  0.058708795 -0.000065662
     3.399651583  0.018866045 16.908269838     0.000263644  0.000021939  0.059089623

 POSITION                                       TOTAL-FORCE (eV/Angst)
 -----------------------------------------------------------------------------------
      4.17261      7.93200      7.63895        -0.000794     -0.000239      0.000765
      9.30964      0.66557     15.93870         0.000167     -0.000502     -0.002444
      9.41632     16.70120     14.78983         0.000516      0.000011     -0.001239
      7.81305      8.95145      6.33671        -0.000167      0.000333     -0.000177
      8.62666      9.85388      9.54907        -0.000987      0.000721      0.002687
      5.14283     11.07888      8.52561        -0.001145     -0.000264      0.003196
      4.21806     10.48761      5.07779        -0.000004      0.003859      0.000551
      5.56796      8.34696     10.99840         0.001345      0.002024      0.002421
      3.99409      8.91506      2.46267        -0.001381      0.001526      0.001439
      5.66749     16.83780     10.82952        -0.000860      0.001484      0.000192
      6.87329     15.82198      1.26286        -0.000278     -0.000108      0.000852
      3.40238     14.44255      0.13642        -0.000491     -0.000227      0.000359
      3.98925      2.01417     12.89827         0.000035     -0.000419      0.000496
      8.85908     13.09917      3.12128         0.000607      0.000661     -0.000766
     10.59593     12.40446     11.53641         0.001527     -0.000379     -0.001753
      5.69774      6.67953      4.51378         0.000838     -0.000164     -0.000406
      5.89289     15.02051     13.39887         0.000065      0.000324      0.000419
      3.34539      1.76804      4.05204        -0.000488     -0.001927      0.000931
      8.60921      6.93934     12.51822        -0.000454      0.001047      0.000034
      7.09233      0.31177      2.59718         0.000396     -0.001310      0.001091
      7.23952     13.34735     10.32567        -0.001165     -0.001666      0.000193
      5.46595     12.15780      2.01564        -0.000063      0.000595     -0.000400
      8.92546      4.18748     15.16674         0.000339      0.000084      0.001113
      3.65411      4.45685      6.75287        -0.000078     -0.000470      0.001531
      9.53751     16.16366      5.72771        -0.000185      0.000118     -0.001790
      3.60783      0.55987      8.02861        -0.001195      0.000571     -0.000507
      8.78209      8.00150     16.55785        -0.000811     -0.001171     -0.001182
     11.21193      9.43121     14.17458         0.000407     -0.000508     -0.001388
      7.59835      9.41653      2.83541        -0.000801     -0.000542      0.000454
      9.24093     16.17029     11.27606         0.000333      0.001318      0.000226
      6.91753      3.13605      5.33554         0.001463     -0.000802      0.000782
      5.20263      5.56112     13.78369         0.001063     -0.000660     -0.000123
      7.05967      1.23577      8.61943         0.000228      0.001557      0.001111
      1.88349      7.33396      0.18530        -0.000147     -0.001344     -0.000682
      2.86313     10.88065      0.00446        -0.001191     -0.000261     -0.000489
     11.49419     14.69764      8.49234        -0.000896     -0.000174     -0.000371
      8.47163     12.52003      6.81641         0.000355      0.001356     -0.000079
     10.08086     13.08552     15.27502         0.001040     -0.001313     -0.000579
      5.88330      4.05412      1.77694        -0.000135      0.000742     -0.001251
      4.15408      4.73654     10.23444         0.000150     -0.000920     -0.000387
      7.61944      3.36180     11.58022        -0.000442     -0.001075      0.000800
      2.36148      5.36662      3.19870         0.000077      0.000403      0.000868
      7.46112     11.29785     13.28272        -0.000941     -0.002308      0.000672
      5.74531     14.19312      4.95563        -0.000637      0.002417      0.000135
      2.11647      2.52316      0.26715         0.000120      0.000640     -0.000774
      7.39722      6.17173      8.70640         0.000845     -0.000911     -0.000076
      4.63562      4.34241      4.43665         0.000952      0.000609     -0.001253
      9.89357      4.35508     12.84530         0.002940     -0.001471     -0.001519
      6.84647     12.08404      4.14973         0.000131      0.000066     -0.000203
      8.54262     13.42529     12.49806        -0.000262      0.000131      0.000102
      9.25603     16.10575      8.23882        -0.001338     -0.002041     -0.000200
     10.98989      9.49259     16.69177        -0.001908      0.000755      0.000148
      1.14052      2.83570      2.81285         0.002129      0.000153     -0.001385
      6.40557      5.91606     11.24161         0.001472      0.000289     -0.000610
      9.93665     10.25294      7.26458        -0.000378      0.000764      0.000280
     11.50484     15.36406     15.70621        -0.000286     -0.000819     -0.000786
      4.62682     16.91712      0.06935         0.000268     -0.000520     -0.001067
      6.44796      8.81553      8.55737         0.000097     -0.000043      0.000039
 -----------------------------------------------------------------------------------
    total drift:                               -0.004028      0.003462      0.007777
```

The levels, in eV, are:

```
on the mesh  k = 0.0000 0.0000 0.0000  highest filled -0.3825  lowest empty 1.9708
at an edge   k = 0.2500 0.5000 0.5000  highest filled -0.3382  lowest empty 2.0202
at an edge   k = 0.5000 0.5000 0.0000  highest filled -0.4810  lowest empty 1.9857
```

The gap is 1.9708 − (-0.3382) = 2.3090 eV.

The stress that the unstrained cell keeps does work on any strain, which would favour one sign. So the strain energy is the energy less V₀ σ₀:ε, where ε is the whole strain of the relaxed cell. Together, the points are:

| misfit (%) | energy (meV/atom) | strain energy (meV/atom) | from the elastic tensor (meV/atom) | mean tension in the plane (GPa) | strain along the normal (%) | space group | gap (eV) |
| --- | --- | --- | --- | --- | --- | --- | --- |
| -2.0 | 1.82 | 1.75 | 1.62 | -0.435 | 1.58 | P1 | 2.213 |
| 0.0 | 0.00 | 0.00 | 0.00 | 0.000 | 0.00 | P1 | 2.277 |
| 2.0 | 1.40 | 1.48 | 1.62 | 0.337 | -1.41 | P1 | 2.309 |

The elastic tensor gives this plane a biaxial modulus M of 19.2 GPa, an energy of M e² per volume, and a strain along the normal of -0.76 e. The strain energies depart from that as the response stops being linear.

A strain can split a band edge or change which band it is, so the gap's slope is given for each side, from the unstrained point and the nearest other. For each 1% by which the misfit rises it is +32 meV when squeezed and +16 meV when stretched.

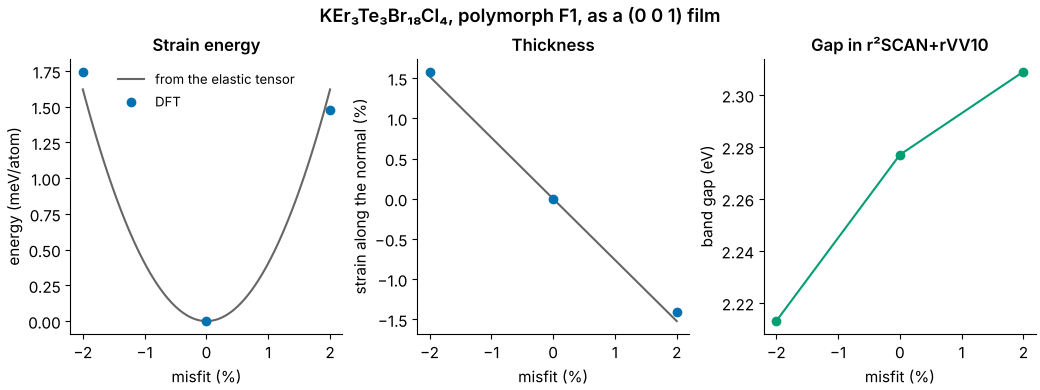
The strain energy of polymorph F1 when its (0 0 1) plane is stretched or squeezed equally in all directions (left), and its strain along the normal (middle) and its gap in DFT (right). The grey lines are what the elastic tensor predicts.

### How far to trust it

The error bars are those of the fits, and leave out the functional's error and the effect of temperature. These runs follow this polymorph alone, in its own cell and symmetry, so they would miss most transitions. These gaps are those of r²SCAN+rVV10, which are usually too small, so their changes mean more than their sizes.

## Ideal strength of KEr3Te3Br18Cl4, polymorph F1

The ideal strength is the highest stress that a perfect crystal bears before it gives way. A real one fails at its flaws far sooner, but the ideal strength sets the limit, and shows which bonds go first and whether shear or tension is the easier way to fail.

This polymorph has several orderings, and the values are for one of them: F1-117, 58 atoms in P1, standing for 59% of the weight at 300 K.

The settings and the unstrained structure are those of the elastic constants: VASP with plane waves up to 600 eV and r²SCAN+rVV10, in a cell of 58 atoms with a 3×1×1 k-mesh. There is no spin polarisation or spin–orbit coupling. The 4f electrons of Er are frozen in the core, as in the trivalent ion, so any moment of theirs, its coupling to strain and any change of valence are left out. A load is applied in steps, each to the last one's relaxed cell. One strain is imposed, and the other five and the atoms relax until those stresses match the unstrained cell's, to forces under 10 meV/Å, or 20 after eight points. A relaxation starts from a guess in the open learned potential PET-OMat, where that stays near the start. That guess could break a bond too soon, so where the stress falls by over 3% straight after its highest, the step is done again without it. A load ends once its stress has fallen by about 2% from its highest, or after twelve steps, or at a step that doesn't settle. So only the first peak is found, which may be a slip or a change of structure rather than a fracture. The first pull is across the most widely spaced planes. The shear slides the most widely spaced planes along their shortest repeat, in one sense only. The cell keeps whatever symmetry the load leaves it, so a weaker way of failing that breaks that symmetry, or needs a larger cell, would be missed. The numbers of k-points and of points in the Fourier grids stay as they were, so along a stretch the k-mesh gets finer and the grids coarser.

For each point the listings have VASP's last cycle, its energy in eV and its stress, and then the largest force. The stress is in kbar, in the order xx, yy, zz, xy, yz, zx, and is positive in compression. In the tables it is multiplied by −0.1 and resolved on the load. It is the true stress, and the strain is the engineering one. Normal stresses first have the finite basis's offset taken off, which is 0.016 GPa, with tension positive, times the unstrained volume over the cell's own. The unstrained cell keeps a stress of -0.018 -0.019 -0.017 -0.001 -0.013 -0.001 GPa, with tension positive and in the order xx, yy, zz, yz, xz, xy. Indices are the conventional cell's, and Cartesian directions refer to the frame that has x along a and y in the plane of a and b. The unstrained cell's last point was:

```
DAV:  14    -0.960995927822E+03   -0.21864E-08   -0.16688E-08   630   0.121E-03
   1 F= -.96099593E+03 E0= -.96099593E+03  d E =-.556661E-25
  in kB       0.01266     0.02939     0.00756     0.01402     0.01076     0.13169
```

Gaps are followed on the k-mesh alone, whose points are in the calculated cell's reciprocal vectors, so the true one may be smaller.

The levels, in eV, are:

```
on the mesh  k = 0.0000 0.0000 0.0000  highest filled -0.1849  lowest empty 2.1877
on the mesh  k = 0.3333 0.0000 0.0000  highest filled -0.1853  lowest empty 2.1828
```

The gap is 2.1828 − (-0.1849) = 2.3677 eV.

### The pull along [−1 0 2]

In Cartesian axes the pull is along (0.00, 0.00, 1.00). Each step adds a strain of 4% to the last cell. Step 2, where the stress falls, started without a guess.

Step 1:

```
point 1
DAV:  14    -0.960875946765E+03    0.20994E-05   -0.35547E-06   765   0.119E-02
   1 F= -.96087595E+03 E0= -.96087595E+03  d E =-.605625E-15
  in kB       0.30464     0.52511    -3.53100     0.02569     0.04440     0.12373
  largest force 30.8 meV/Å
point 2
DAV:  10    -0.960882125460E+03   -0.89152E-07   -0.31802E-06   720   0.116E-02
   1 F= -.96088213E+03 E0= -.96088213E+03  d E =-.242494E-29
  in kB       0.02400     0.12300    -4.17658     0.00370     0.03119     0.15717
  largest force 9.5 meV/Å
point 3
DAV:  10    -0.960883070449E+03    0.90549E-06   -0.20606E-06   720   0.122E-02
   1 F= -.96088307E+03 E0= -.96088307E+03  d E =-.156105E-23
  in kB      -0.06898    -0.08972    -4.39392     0.00061     0.00390     0.15355
  largest force 7.7 meV/Å
point 4
DAV:   7    -0.960883371844E+03   -0.24512E-05   -0.18004E-06   825   0.842E-03
   1 F= -.96088337E+03 E0= -.96088337E+03  d E =-.304245E-22
  in kB      -0.02451    -0.06372    -4.28491     0.00633     0.00257     0.14440
  largest force 3.2 meV/Å
point 5
DAV:   9    -0.960883048971E+03   -0.24267E-05   -0.19444E-06   720   0.121E-02
   1 F= -.96088305E+03 E0= -.96088305E+03  d E =-.567420E-25
  in kB       0.06125     0.11945    -4.17030     0.02250     0.01619     0.13151
  largest force 9.3 meV/Å
point 6
DAV:   7    -0.960883376665E+03    0.17360E-05   -0.59742E-06  1020   0.134E-02
   1 F= -.96088338E+03 E0= -.96088338E+03  d E =-.696518E-25
  in kB       0.04804     0.08425    -4.22690     0.01890     0.01224     0.13402
  largest force 2.9 meV/Å
```

The last point's cell, positions and forces are:

```
  volume of cell :     1992.17
      direct lattice vectors                 reciprocal lattice vectors
     6.802475729 -0.023106529  0.033119072     0.147044127 -0.029552503 -0.028592510
     3.296172643 16.394290085  0.006663104     0.000207296  0.060955189 -0.000050263
     3.475030057  0.002916033 17.868196480    -0.000272627  0.000032046  0.056018373

 POSITION                                       TOTAL-FORCE (eV/Angst)
 -----------------------------------------------------------------------------------
      4.12301      7.54490      8.06993        -0.000340      0.001102      0.001838
      9.27923      0.75430     16.96411         0.001143     -0.000436      0.000771
      9.30086     16.24685     15.75137         0.001021      0.000565      0.000282
      7.67427      8.48466      6.78252        -0.001121      0.000574      0.000798
      8.52237      9.51723      9.97788        -0.000704     -0.000006     -0.001114
      5.10994     10.70472      8.88142        -0.001413     -0.000173     -0.000933
      4.19049     10.04698      5.37015        -0.000582      0.000440      0.000689
      5.41673      8.10541     11.49223        -0.000614      0.000680     -0.000710
      3.91423      8.49517      2.69515         0.000243      0.001921     -0.000789
      5.68096     16.21424     11.39885         0.000756     -0.001531      0.000139
      6.72661     15.15924      1.22332        -0.000607     -0.000627     -0.001481
      6.78659     13.85639     17.83638        -0.000657     -0.000485     -0.001355
      3.90102      1.87759     13.72114        -0.000988     -0.000795      0.001526
      8.74759     12.66775      3.40079        -0.000136      0.000052     -0.000670
     10.46066     11.82344     12.29347        -0.000823     -0.000142     -0.000505
      5.51400      6.43364      4.91531        -0.000358      0.000836      0.002068
      5.89616     14.62869     14.15680         0.000190      0.000428      0.000152
      3.18880      1.52868      4.32986        -0.001726     -0.001263     -0.000210
      8.42802      6.79160     13.16990        -0.000949      0.000309     -0.000296
      6.87283      0.11773      2.71661        -0.000467     -0.001928     -0.000833
      7.09961     12.79593     11.06637         0.001459     -0.000812      0.000342
      5.34821     11.72424      2.24633         0.000778     -0.000347      0.000854
      8.65246      4.11447     15.95579        -0.000639      0.000945     -0.001192
      3.43180      4.19598      7.10863        -0.000849     -0.000867     -0.000642
      9.46273     15.60169      6.25738         0.002365      0.000094      0.000007
      3.67797      0.63392      8.50700         0.002624      0.001292      0.000270
      8.66869      7.50140     17.71391         0.001901     -0.001135      0.000788
     11.03313      8.97741     15.31658         0.001038      0.000272      0.000516
      7.44166      8.96987      3.08605         0.000767      0.000582     -0.000142
      9.16117     15.59744     11.89716         0.001730     -0.000557     -0.000186
      6.70021      2.88950      5.66108        -0.001170     -0.000135     -0.000048
      5.12301      5.43560     14.46589        -0.000779      0.000153     -0.000027
      7.09174      1.33065      9.16139         0.001382     -0.000807     -0.000704
      1.82055      6.81871      0.28014         0.000326      0.000968     -0.001446
      2.84773     10.38259      0.10338         0.001472     -0.001064     -0.000210
     11.39139     14.12640      9.02342         0.001605      0.000895     -0.000619
      8.27575     12.08306      7.15780        -0.000324     -0.000277     -0.000993
      9.94047     12.58837     16.03474         0.000267      0.000523     -0.000839
      5.62863      3.88144      2.09037        -0.000217     -0.000055      0.000995
      4.03443      4.45828     10.91012        -0.000392     -0.000093      0.001196
      7.40762      3.13996     12.37179        -0.000380     -0.000118      0.001523
      2.19951      5.20166      3.55120         0.000029      0.000828      0.001892
      7.30260     10.84155     14.08980         0.000910     -0.000567     -0.001447
      5.62021     13.76158      5.19007        -0.000073     -0.000870     -0.001124
      2.11740      2.54897      0.52035        -0.000262      0.001391      0.000571
      7.30469      5.80066      9.35438        -0.001295     -0.000848      0.001013
      4.43461      4.11934      4.79571         0.001041      0.000574     -0.000504
      9.64762      4.18209     13.63746         0.000712     -0.001114     -0.000857
      6.71706     11.64642      4.39232         0.000818      0.000083      0.000484
      8.42892     12.92062     13.22671        -0.000777      0.000834      0.001646
      9.17519     15.55707      8.76403        -0.002055     -0.000330     -0.000251
     10.87856      8.96473     17.83400        -0.002590      0.000071     -0.001217
      7.84592      2.63876      3.07636        -0.000225      0.000598      0.000511
      6.26425      5.70095     11.88377        -0.000179     -0.000321      0.000556
      9.76685      9.85359      7.65067        -0.000184     -0.000114      0.000204
     11.36610     14.82502     16.56193         0.000001      0.000179     -0.000460
      4.49656     16.33158      0.12460        -0.000045      0.000913     -0.000122
      6.35921      8.42630      9.04058        -0.000659     -0.000285      0.000294
 -----------------------------------------------------------------------------------
    total drift:                               -0.002675     -0.000020     -0.001303
```

The levels, in eV, are:

```
on the mesh  k = 0.3333 0.0000 0.0000  highest filled -0.3104  lowest empty 2.0344
```

The gap is 2.0344 − (-0.3104) = 2.3448 eV.

Step 2:

```
point 1
DAV:  21    -0.960046832044E+03   -0.16609E-05   -0.86786E-06  1065   0.110E-02
   1 F= -.96004683E+03 E0= -.96004683E+03  d E =-.326688E-19
  in kB      -8.55317    -5.51428   -28.01074     0.02100     0.11153     2.50405
  largest force 848.8 meV/Å
point 2
DAV:  12    -0.960581845811E+03    0.16432E-05   -0.13950E-05  1260   0.117E-02
   1 F= -.96058185E+03 E0= -.96058185E+03  d E =-.891886E-20
  in kB       0.35979    -0.42851    -5.67502     0.02517    -0.00112    -0.66615
  largest force 253.0 meV/Å
point 3
DAV:  11    -0.960619947117E+03   -0.26983E-05   -0.77882E-06  1155   0.109E-02
   1 F= -.96061995E+03 E0= -.96061995E+03  d E =-.178920E-17
  in kB       0.33105    -0.08011    -6.38739     0.00918    -0.00086     0.21781
  largest force 181.5 meV/Å
point 4
DAV:  11    -0.960631493388E+03   -0.22882E-05   -0.21106E-06   900   0.807E-03
   1 F= -.96063149E+03 E0= -.96063149E+03  d E =-.343999E-23
  in kB      -0.20973     0.26838    -6.96518     0.00617    -0.00817     0.40851
  largest force 121.9 meV/Å
point 5
DAV:  10    -0.960645400031E+03    0.41792E-06   -0.36070E-06   855   0.129E-02
   1 F= -.96064540E+03 E0= -.96064540E+03  d E =-.123965E-20
  in kB      -0.11672    -0.04345    -5.25967     0.01793     0.03333     0.18025
  largest force 54.6 meV/Å
point 6
DAV:  10    -0.960648382319E+03    0.84627E-06   -0.45723E-06   960   0.116E-02
   1 F= -.96064838E+03 E0= -.96064838E+03  d E =-.148748E-19
  in kB      -0.01790    -0.15529    -4.04294     0.03344     0.00046    -0.02611
  largest force 50.6 meV/Å
point 7
DAV:  10    -0.960652079448E+03   -0.33129E-06   -0.17970E-06   765   0.749E-03
   1 F= -.96065208E+03 E0= -.96065208E+03  d E =-.516966E-21
  in kB       0.11518    -0.00792    -4.05469     0.04118    -0.00082     0.00621
  largest force 36.9 meV/Å
point 8
DAV:  10    -0.960656571139E+03   -0.24147E-06   -0.14426E-06   810   0.749E-03
   1 F= -.96065657E+03 E0= -.96065657E+03  d E =-.158414E-22
  in kB       0.13307     0.21005    -4.67804     0.05025     0.00010     0.03997
  largest force 27.1 meV/Å
point 9
DAV:  10    -0.960661108597E+03   -0.16423E-05   -0.38179E-06  1005   0.110E-02
   1 F= -.96066111E+03 E0= -.96066111E+03  d E =-.183828E-21
  in kB       0.04212     0.20505    -4.69069     0.08146    -0.01737     0.20032
  largest force 44.2 meV/Å
point 10
DAV:  10    -0.960667320744E+03   -0.87609E-06   -0.52175E-06  1035   0.132E-02
   1 F= -.96066732E+03 E0= -.96066732E+03  d E =-.107756E-20
  in kB      -0.07254     0.06206    -4.15041     0.07737     0.00095     0.27049
  largest force 32.8 meV/Å
point 11
DAV:  10    -0.960672748425E+03   -0.19145E-05   -0.14128E-05  1395   0.172E-02
   1 F= -.96067275E+03 E0= -.96067275E+03  d E =-.305643E-18
  in kB      -0.07732    -0.11677    -2.99460     0.04563    -0.05831     0.26032
  largest force 60.7 meV/Å
point 12
DAV:  10    -0.960680773621E+03    0.31950E-06   -0.22221E-06   870   0.950E-03
   1 F= -.96068077E+03 E0= -.96068077E+03  d E =-.100335E-18
  in kB      -0.01123    -0.14359    -2.41664     0.03408    -0.01207     0.12336
  largest force 52.5 meV/Å
point 13
DAV:  10    -0.960694446870E+03    0.98814E-06   -0.26435E-05  1500   0.188E-02
   1 F= -.96069445E+03 E0= -.96069445E+03  d E =-.164265E-16
  in kB       0.02653    -0.14594    -2.23204    -0.00258     0.08748     0.00790
  largest force 37.6 meV/Å
point 14
DAV:  10    -0.960704888825E+03    0.63704E-06   -0.68227E-06   990   0.125E-02
   1 F= -.96070489E+03 E0= -.96070489E+03  d E =-.150026E-17
  in kB       0.09087    -0.00089    -2.10301    -0.00651     0.14196    -0.05158
  largest force 40.0 meV/Å
point 15
DAV:  10    -0.960713720984E+03    0.34359E-06   -0.21331E-05  1485   0.185E-02
   1 F= -.96071372E+03 E0= -.96071372E+03  d E =-.428947E-15
  in kB       0.02285     0.04978    -1.67596    -0.08705     0.15322     0.05840
  largest force 46.2 meV/Å
point 16
DAV:  10    -0.960720357921E+03   -0.12266E-05   -0.13709E-05  1320   0.176E-02
   1 F= -.96072036E+03 E0= -.96072036E+03  d E =-.504037E-15
  in kB      -0.07041     0.07504    -0.80605    -0.04676     0.11183     0.24063
  largest force 42.1 meV/Å
point 17
DAV:  10    -0.960724500675E+03   -0.17666E-06   -0.11013E-06   810   0.690E-03
   1 F= -.96072450E+03 E0= -.96072450E+03  d E =-.640158E-14
  in kB      -0.13821     0.01957    -0.22810    -0.00673     0.10033     0.17240
  largest force 27.1 meV/Å
point 18
DAV:   9    -0.960726092609E+03   -0.66675E-06   -0.49490E-06   900   0.101E-02
   1 F= -.96072609E+03 E0= -.96072609E+03  d E =-.268559E-15
  in kB       0.07698     0.00728    -0.28038     0.01592    -0.07427     0.17818
  largest force 27.0 meV/Å
```

The last point's cell, positions and forces are:

```
  volume of cell :     2014.89
      direct lattice vectors                 reciprocal lattice vectors
     6.856493927  0.102653044 -0.198959009     0.145684096 -0.033745635 -0.023029734
     3.625425728 15.903730378 -0.369722566    -0.000917745  0.063109255  0.000934097
     2.864905131 -0.231606603 18.462515501     0.001551568  0.000900144  0.053934329

 POSITION                                       TOTAL-FORCE (eV/Angst)
 -----------------------------------------------------------------------------------
      4.02023      7.13978      7.95635         0.004334     -0.000063      0.002116
      9.03708      0.51395     17.17723        -0.005909      0.001898      0.002110
      9.32824     15.55013     15.62838         0.000790     -0.002453     -0.017844
      7.52560      8.11032      6.75629        -0.000203     -0.003581     -0.000309
      8.41559      9.14618      9.88953        -0.006570     -0.002413      0.014366
      4.91753     10.30987      8.91367         0.001035      0.005356      0.000386
      3.91557      9.84629      5.49985        -0.011041     -0.006959      0.003154
      5.19040      7.85117     11.44025        -0.003858     -0.001784      0.003671
      3.53378      8.27247      2.94888         0.003091      0.005613     -0.001267
      1.91606      0.00139     11.84409        -0.003020      0.000592     -0.001982
      7.46256     14.32344      0.30867         0.000670     -0.003317      0.010811
      6.87576     12.86459     17.50251         0.005795      0.002209      0.000042
      3.80945      1.89129     14.32813         0.000456     -0.002985      0.007708
      8.40745     12.56780      3.47515        -0.004718     -0.001935      0.006459
     10.45280     11.56550     11.80183        -0.012339      0.002783      0.010601
      5.80939      6.00332      4.70169         0.002920      0.001351      0.001983
      5.90679     14.11538     14.02539         0.002629     -0.001879     -0.003037
      3.62581      1.05497      3.94480         0.002990     -0.000459      0.003168
      8.26120      6.77403     13.11078        -0.001329     -0.006310     -0.001292
      4.10950     15.56720      2.01543         0.003481      0.002753     -0.002996
      7.08856     12.63441     10.74426         0.000006     -0.003363     -0.005085
      4.99894     11.61213      2.34262        -0.004554      0.005775     -0.003279
      8.70178      4.39597     16.19431         0.001997     -0.003138      0.004805
      3.95730      3.58640      6.89803         0.010340      0.000377     -0.013095
      9.01466     15.29263      6.25110        -0.006899      0.001152     -0.012930
      3.04318      0.81043      9.00052        -0.004027     -0.001715      0.006492
      4.76644      7.11783      0.25710        -0.016227      0.002965      0.021343
      9.67391      8.39365     16.11625         0.002510     -0.002710      0.010382
      7.15341      8.85480      3.22012        -0.000433     -0.001415      0.007262
      9.14811     15.34969     11.83493         0.004841      0.002090      0.008147
      7.19574      2.42955      5.29745         0.001231     -0.000858     -0.010069
      5.00207      5.56333     14.65995         0.008512      0.005049      0.003908
      6.51195      1.60678      9.36652        -0.003390      0.000088      0.001604
      8.25734      6.63007      0.44759         0.002899      0.008088     -0.004112
      9.08954     10.23330      0.12533        -0.003432      0.001073     -0.001901
     11.18303     13.91677      8.85055        -0.003891      0.001317      0.001638
      7.97758     11.72481      7.12992         0.010938      0.002699      0.018109
     10.04913     11.97596     15.43115         0.008680      0.009183      0.004214
      5.97696      3.52837      1.80585        -0.001988     -0.001467      0.000844
      3.83660      4.16503     11.26927         0.003479      0.002679     -0.006345
      7.30098      3.06565     12.78897        -0.009826     -0.009747     -0.001165
      2.53870      4.72409      3.46497        -0.002476     -0.006604     -0.002102
      7.32407     10.40756     13.55945         0.007507      0.007768     -0.003680
      5.30259     13.58760      5.36266         0.003959     -0.009170     -0.002349
      2.43149      2.26690      0.33717        -0.007542     -0.007120      0.003860
      7.10663      5.43738      9.48187        -0.004342     -0.000141     -0.002812
      4.85618      3.64940      4.54592        -0.003268      0.000584      0.007699
      9.59060      4.27370     13.83988        -0.001386      0.010592      0.003034
      6.40387     11.50781      4.48799         0.002550      0.005806     -0.015968
      8.46311     12.56550     12.90912         0.003147     -0.008269     -0.015906
      8.94277     15.30794      8.76957         0.008760     -0.002452     -0.002205
      6.90727      8.71550      0.16050         0.007502     -0.006144     -0.011106
      1.38253      2.19209      2.86996         0.003581     -0.000346     -0.002059
      6.07492      5.51192     12.02634         0.008208      0.007287      0.001444
      9.59472      9.54633      7.54477         0.006025      0.000337     -0.023167
     11.46769     14.13846     16.21956         0.003604     -0.003177     -0.007430
      8.04391     15.34612     17.88844        -0.010655      0.005689      0.012898
      6.21676      8.05786      9.01382        -0.005142     -0.001176     -0.008764
 -----------------------------------------------------------------------------------
    total drift:                               -0.001096     -0.003315      0.003639
```

The levels, in eV, are:

```
on the mesh  k = 0.0000 0.0000 0.0000  highest filled -0.3573  lowest empty 1.9509
```

The gap is 1.9509 − (-0.3573) = 2.3082 eV.

The table follows the longest of each kind of bond that the unstrained crystal has, which are the contacts within 1.2 times an atom's nearest distance and under 1 Å longer than the sum of the covalent radii, or else under 1.1 times that sum, counting only a cation's distances to anions. Together, the steps are:

| strain (%) | stress (GPa) | energy (meV/atom) | volume (Å³/atom) | space group | gap on the mesh (eV) | longest Er–Br (Å) | longest Er–Cl (Å) | longest K–Br (Å) | longest K–Cl (Å) | longest Te–Br (Å) |
| --- | --- | --- | --- | --- | --- | --- | --- | --- | --- | --- |
| 0.00 | -0.017 | 0.00 | 33.786 | P1 | 2.368 | 2.844 | 2.661 | 3.588 | 3.079 | 2.957 |
| 4.00 | 0.407 | 1.94 | 34.348 | P1 | 2.345 | 2.847 | 2.660 | 3.609 | 3.105 | 2.967 |
| 8.15 | 0.012 | 4.65 | 34.739 | P1 | 2.308 | 2.846 | 2.655 | 3.697 | 3.022 | 2.981 |

In the relaxed steps the other five stresses stay within 0.008 GPa of the unstrained cell's. The first step's rise in stress over its strain is 10.6 GPa, where the elastic tensor, calculated separately, gives 14.8 for a very small one. The work of a step is the mean of stress times volume at its two ends, times its logarithmic strain, summed over the components. Up to step 1 that comes to 1.7 meV per atom, against a rise in energy of 1.9.

The highest stress is 0.41 GPa, at step 1, so the peak lies at a strain between 0.0 and 8.1%. If the curve bends downwards, no step rises by more than the one before it, so the peak is at most 2 × 0.407 − (-0.017) = 0.83 GPa. The strength is then 0.41 to 0.83 GPa. At step 2 the bond that has stretched most in proportion, which need not be the longest, is K–Br, from 3.43 Å at rest to 3.66.

### The shear on (0 0 −1) along [−1 0 0]

In Cartesian axes the plane's normal is (0.00, 0.00, -1.00), and the side that it faces slides along (1.00, 0.00, 0.00). Each step adds a strain of 5.3% to the last cell. Step 3, where the stress falls, started without a guess.

Step 1:

```
point 1
DAV:  14    -0.960870521355E+03    0.22129E-05   -0.82143E-06   885   0.137E-02
   1 F= -.96087052E+03 E0= -.96087052E+03  d E =-.116901E-13
  in kB       0.17219     0.35476    -0.11116    -0.02177     0.01722     1.86510
  largest force 72.1 meV/Å
point 2
DAV:  11    -0.960899536192E+03   -0.65298E-06   -0.78931E-06  1170   0.106E-02
   1 F= -.96089954E+03 E0= -.96089954E+03  d E =-.641854E-21
  in kB      -0.08279     0.00438    -0.14089    -0.02053     0.03873     1.93334
  largest force 56.1 meV/Å
point 3
DAV:  10    -0.960909773176E+03    0.65423E-06   -0.58260E-06   975   0.103E-02
   1 F= -.96090977E+03 E0= -.96090977E+03  d E =-.712687E-22
  in kB      -0.14746    -0.10733    -0.22147    -0.02610     0.01667     1.98285
  largest force 46.4 meV/Å
point 4
DAV:  10    -0.960916463120E+03   -0.43669E-06   -0.24465E-05  1650   0.156E-02
   1 F= -.96091646E+03 E0= -.96091646E+03  d E =-.132650E-23
  in kB      -0.04735    -0.15255    -0.10426     0.01260    -0.00709     2.18215
  largest force 34.2 meV/Å
point 5
DAV:  10    -0.960917976782E+03    0.57203E-06   -0.12892E-06   810   0.747E-03
   1 F= -.96091798E+03 E0= -.96091798E+03  d E =-.996618E-24
  in kB      -0.04057    -0.08904    -0.10839     0.03478     0.00594     2.29582
  largest force 29.2 meV/Å
point 6
DAV:   7    -0.960919481337E+03    0.23613E-05   -0.25651E-05  1695   0.212E-02
   1 F= -.96091948E+03 E0= -.96091948E+03  d E =-.498105E-22
  in kB       0.02824     0.07861     0.08337     0.04771     0.01073     2.31693
  largest force 26.2 meV/Å
point 7
DAV:   8    -0.960919804921E+03    0.18373E-05   -0.72663E-06  1020   0.100E-02
   1 F= -.96091980E+03 E0= -.96091980E+03  d E =-.210723E-21
  in kB      -0.00736     0.03499     0.01698     0.01566     0.01370     2.31990
  largest force 9.4 meV/Å
```

The last point's cell, positions and forces are:

```
  volume of cell :     1968.04
      direct lattice vectors                 reciprocal lattice vectors
     6.844638929  0.003920819  0.005545172     0.146133910 -0.029342447 -0.021424192
     3.382404006 16.844240548  0.001525459    -0.000033945  0.059374297 -0.000082557
     2.508204049  0.025174498 17.073922016    -0.000047458  0.000004225  0.058575817

 POSITION                                       TOTAL-FORCE (eV/Angst)
 -----------------------------------------------------------------------------------
      3.67743      7.82767      7.63182         0.002168      0.001419     -0.000321
      8.31093      0.70879     16.07638         0.001163     -0.001267      0.002691
      8.40715     16.47633     14.94167        -0.001303     -0.000738     -0.000133
      7.22866      8.93145      6.41510        -0.000125      0.001893      0.000667
      8.07992      9.72730      9.64179         0.000647     -0.000855     -0.003201
      4.63835     10.97501      8.63103        -0.000730      0.000325     -0.003861
      3.80524     10.43559      5.14016        -0.004441     -0.003989     -0.001924
      4.91440      8.26613     11.05948        -0.000233     -0.002227      0.000659
      3.82891      8.76308      2.54436        -0.000163      0.001073     -0.000650
      5.07718     16.72228     10.94274        -0.001317     -0.000866      0.000367
      6.79287     15.65070      1.25691         0.000074     -0.000403      0.002340
      3.37393     14.26489      0.11680        -0.000341      0.000418      0.001220
      3.39623      2.00924     13.12622         0.000510     -0.000390     -0.000492
      8.55520     13.02596      3.28542         0.002369     -0.001077     -0.000456
      9.81354     12.19541     11.77374        -0.001277      0.001656     -0.000895
      5.54379      6.58195      4.66161        -0.000461     -0.000139      0.000098
      5.05689     14.86786     13.51929         0.000456      0.001160      0.000553
      3.24682      1.67727      4.06852        -0.000549     -0.000057     -0.000911
      7.93439      6.92673     12.61884        -0.001081     -0.001246     -0.001249
      6.89711      0.27357      2.61403        -0.000950      0.000103      0.001561
      6.50231     13.13694     10.48412        -0.000495     -0.004254      0.001423
      5.19479     12.08001      2.07875        -0.001304      0.002089     -0.000935
      8.21491      4.25852     15.37310        -0.000593     -0.001013     -0.000619
      3.52273      4.29966      6.86277        -0.000697      0.000404     -0.000406
      9.02541     16.04488      5.83946         0.003098      0.000929      0.002412
      2.95949      0.53016      7.99260         0.000736     -0.001139      0.002088
      7.63725      7.93405     16.67636        -0.001549     -0.000749      0.003320
     10.23573      9.29437     14.40450         0.001746      0.001741     -0.000696
      7.28959      9.34507      2.90133         0.002513     -0.001703      0.000200
      8.46864     15.97092     11.38898         0.002461      0.006208     -0.004660
      6.77549      3.03053      5.41133         0.000321      0.000965      0.000542
      4.61284      5.57549     13.91401         0.000056     -0.000682      0.000360
      6.34955      1.29138      8.78482        -0.004872     -0.006741      0.001921
      1.70440      7.18745      0.27843         0.000135      0.001378     -0.000420
      2.74319     10.75642      0.09537        -0.001033     -0.003135      0.001316
     10.80154     14.54411      8.68162        -0.001142      0.002607      0.000144
      7.93287     12.47849      6.97531         0.001066      0.005707      0.005262
      9.13724     12.88016     15.48295        -0.001533     -0.005529      0.002568
      5.70262      4.03458      1.84153        -0.000667      0.000678      0.000054
      3.53383      4.63159     10.35535         0.000247      0.000626      0.000303
      6.93349      3.29586     11.79002        -0.001963      0.001013     -0.000150
      2.24455      5.32048      3.31002        -0.000758      0.000599      0.000404
      6.60646     11.12925     13.45491         0.005787     -0.000345      0.003779
      5.36062     14.13753      4.99214         0.000526      0.002345      0.001009
      2.10674      2.53211      0.29418         0.000041      0.000206     -0.000487
      6.83205      6.06033      8.82732        -0.000066     -0.000335      0.000842
      4.49666      4.24921      4.54227         0.000958     -0.000262     -0.000774
      9.18276      4.34733     13.04990         0.001760      0.001435      0.000906
      6.50376     12.02551      4.24453        -0.005984     -0.002720     -0.006762
      7.74433     13.23494     12.67756        -0.005124     -0.000709     -0.006455
      8.57778     15.94130      8.32587         0.005455      0.000759     -0.002716
      9.86311      9.38355     16.90172         0.001280      0.002285     -0.000247
      1.07463      2.78636      2.82474         0.000602     -0.000513      0.000277
      5.76651      5.84919     11.34043         0.001147      0.000371      0.000106
      9.36420     10.17723      7.33865         0.003296     -0.003215     -0.000165
     10.51324     15.19421     15.84482         0.002174      0.004284      0.000093
      4.56149     16.74830      0.08138        -0.001468      0.000064      0.000551
      5.90919      8.70181      8.65510        -0.000573      0.001557     -0.000453
 -----------------------------------------------------------------------------------
    total drift:                                0.001328     -0.005658     -0.004049
```

The levels, in eV, are:

```
on the mesh  k = 0.0000 0.0000 0.0000  highest filled -0.1818  lowest empty 2.1332
```

The gap is 2.1332 − (-0.1818) = 2.3150 eV.

Step 2:

```
point 1
DAV:  15    -0.960330604493E+03    0.11106E-05   -0.22878E-06   765   0.129E-02
   1 F= -.96033060E+03 E0= -.96033060E+03  d E =-.719595E-25
  in kB       3.94783     2.41877    -3.10686    -0.01674     0.04091    15.69430
  largest force 544.4 meV/Å
point 2
DAV:  10    -0.960663715289E+03    0.11214E-05   -0.11731E-05  1275   0.147E-02
   1 F= -.96066372E+03 E0= -.96066372E+03  d E =-.102986E-21
  in kB       0.74039     0.64524     0.99206     0.03650    -0.01794     5.67126
  largest force 96.6 meV/Å
point 3
DAV:   9    -0.960677675842E+03   -0.17059E-05   -0.24058E-05  1620   0.161E-02
   1 F= -.96067768E+03 E0= -.96067768E+03  d E =-.281901E-19
  in kB      -0.00615     0.21727    -0.03912     0.00733     0.00237     5.21425
  largest force 67.1 meV/Å
point 4
DAV:   9    -0.960683140073E+03    0.17670E-05   -0.10108E-05  1155   0.134E-02
   1 F= -.96068314E+03 E0= -.96068314E+03  d E =-.217383E-17
  in kB      -0.20513     0.02716    -0.21951    -0.00018     0.01974     4.81809
  largest force 17.1 meV/Å
point 5
DAV:  10    -0.960685815844E+03    0.87402E-06   -0.67082E-06  1110   0.106E-02
   1 F= -.96068582E+03 E0= -.96068582E+03  d E =-.202030E-13
  in kB      -0.27885    -0.23148    -0.18079     0.02008     0.03416     4.38694
  largest force 30.7 meV/Å
point 6
DAV:   9    -0.960686782129E+03   -0.20536E-05   -0.25793E-06   780   0.126E-02
   1 F= -.96068678E+03 E0= -.96068678E+03  d E =-.407134E-14
  in kB      -0.04865    -0.04639    -0.00318     0.01647     0.01768     4.66544
  largest force 11.1 meV/Å
point 7
DAV:   9    -0.960687084221E+03   -0.18412E-06   -0.22097E-06   780   0.993E-03
   1 F= -.96068708E+03 E0= -.96068708E+03  d E =-.736895E-13
  in kB       0.04292     0.01095     0.05147     0.01460     0.00782     4.69766
  largest force 4.8 meV/Å
```

The last point's cell, positions and forces are:

```
  volume of cell :     1987.55
      direct lattice vectors                 reciprocal lattice vectors
     6.850502858  0.008581637  0.005550550     0.146022105 -0.028986391 -0.013710361
     3.396569123 17.107455701  0.006620624    -0.000073160  0.058468611 -0.000102731
     1.599186813  0.031808801 16.964877727    -0.000047747 -0.000013334  0.058949837

 POSITION                                       TOTAL-FORCE (eV/Angst)
 -----------------------------------------------------------------------------------
      3.27478      7.92780      7.50669         0.000841     -0.000864     -0.001787
      7.47096      0.74689     15.91182        -0.001339      0.001219      0.000507
      7.53035     16.71539     14.82102         0.000184     -0.000627     -0.000702
      6.76707      9.12348      6.35490         0.001718     -0.000587      0.001859
      7.65910      9.81761      9.57712         0.002075      0.000437     -0.000365
      4.17536     11.09274      8.59600         0.001001      0.000730      0.000266
      3.42403     10.58880      5.10199         0.002188      0.001688     -0.000377
      4.39742      8.39003     10.97358        -0.000176     -0.001571     -0.000840
      3.70992      8.85462      2.55731        -0.000730     -0.001329      0.001709
      4.49865     17.12404     10.87885        -0.001138      0.004616      0.000761
      6.86028     15.93325      1.22984         0.001135      0.000054      0.000018
      3.40717     14.52132      0.09501         0.000813     -0.000828     -0.000927
      2.83844      2.13426     13.05966        -0.001952      0.001072      0.000500
      8.32407     13.23345      3.34688         0.001358     -0.000778     -0.000288
      9.09759     12.39367     11.79300         0.000453      0.000409     -0.001226
      5.47123      6.59943      4.62921        -0.002438     -0.000172     -0.000155
     11.09254     15.15618     13.38597        -0.001050     -0.000774      0.002169
      3.19996      1.69988      4.03227        -0.000719     -0.000872      0.001318
      7.38103      7.03477     12.53041        -0.000179      0.001139      0.001362
      6.89309      0.25968      2.59464         0.000166      0.001113      0.000384
      5.86351     13.28492     10.41570        -0.000525     -0.000586      0.001398
      5.01081     12.28047      2.08093         0.000869      0.001478      0.001538
      7.64016      4.39058     15.26741        -0.000142      0.000576      0.000039
      3.43437      4.31292      6.80426        -0.000307     -0.000709      0.000378
      8.61501     16.24309      5.81578         0.002309      0.001832     -0.001807
      2.35479      0.47593      7.82231         0.000581      0.000944      0.000175
      6.61696      8.12688     16.50195        -0.000397     -0.000872      0.000184
      9.35076      9.50373     14.33392         0.000863     -0.002754     -0.000541
      7.09077      9.50478      2.88373         0.001425      0.000019      0.000139
      7.73955     16.23540     11.28667         0.002280     -0.001991      0.000548
      6.70865      3.02934      5.38061        -0.000304     -0.002119      0.001713
      4.04281      5.72475     13.82415         0.000148      0.001356      0.001849
      5.70878      1.30187      8.73309         0.000918      0.000145      0.000204
      1.57617      7.34329      0.30585         0.000481      0.000169      0.000359
      2.61458     10.93280      0.20549         0.000530      0.000749     -0.000452
     10.21609     14.82389      8.78463         0.000982     -0.001175     -0.000373
      7.59652     12.63670      6.99426         0.001403     -0.003191      0.000158
      8.34500     13.15238     15.41593         0.001555      0.002199     -0.000354
      5.66043      4.03438      1.79239        -0.002243      0.001096      0.000275
      2.99532      4.74588     10.24940        -0.003869     -0.001385      0.000344
      6.38291      3.40952     11.69673        -0.000562      0.000227     -0.001064
      2.18552      5.32785      3.25465        -0.002228      0.001231     -0.000307
      5.82809     11.40006     13.46206         0.001692      0.000430     -0.001700
      5.06962     14.30079      5.01913         0.001456      0.000561      0.002302
      2.11566      2.52172      0.29476        -0.001550      0.000877      0.000719
      6.36842      6.19231      8.77645        -0.001227     -0.000906      0.001368
      4.43628      4.26091      4.49569        -0.000030     -0.000498     -0.001173
      8.63187      4.47601     12.95632        -0.000729     -0.000767     -0.000529
      6.26664     12.22045      4.26897        -0.002586      0.001347      0.001125
      7.01913     13.45766     12.63934        -0.000505     -0.001847      0.000858
      8.00532     16.18672      8.27745        -0.000504      0.000876      0.000183
      8.85104      9.56124     16.81516        -0.000805     -0.000711     -0.000028
      1.01646      2.78737      2.79664        -0.001520     -0.001954     -0.003209
      5.21499      5.96269     11.24969        -0.000581      0.000534     -0.002745
      8.95394     10.27546      7.26297        -0.002720      0.002635      0.000007
      9.68411     15.50319     15.68940        -0.000503     -0.001259     -0.003096
      4.61015     16.99901      0.08327         0.001309      0.000433     -0.001239
      5.46986      8.83465      8.60418         0.002825     -0.001066     -0.001431
 -----------------------------------------------------------------------------------
    total drift:                               -0.002593      0.006546     -0.004537
```

The levels, in eV, are:

```
on the mesh  k = 0.0000 0.0000 0.0000  highest filled -0.2132  lowest empty 2.0544
```

The gap is 2.0544 − (-0.2132) = 2.2676 eV.

Step 3:

```
point 1
DAV:  14    -0.959929483049E+03    0.40133E-06   -0.28158E-06   810   0.118E-02
   1 F= -.95992948E+03 E0= -.95992948E+03  d E =-.719506E-23
  in kB       4.25831     2.63868    -2.70990    -0.03188     0.09525    18.22052
  largest force 545.6 meV/Å
point 2
DAV:  13    -0.960284311557E+03   -0.94108E-06   -0.11335E-05  1215   0.124E-02
   1 F= -.96028431E+03 E0= -.96028431E+03  d E =-.451314E-15
  in kB       0.82064     0.78401     1.13212     0.02775     0.00383     7.25713
  largest force 125.1 meV/Å
point 3
DAV:  10    -0.960302708346E+03    0.14871E-05   -0.23503E-06   915   0.983E-03
   1 F= -.96030271E+03 E0= -.96030271E+03  d E =-.303955E-11
  in kB      -0.07285     0.29948    -0.04328     0.00178     0.01761     7.01556
  largest force 97.4 meV/Å
point 4
DAV:  10    -0.960314578241E+03    0.82061E-06   -0.22497E-06   975   0.890E-03
   1 F= -.96031458E+03 E0= -.96031458E+03  d E =-.517944E-29
  in kB      -0.41569    -0.01466    -0.51558     0.00114     0.02600     6.58982
  largest force 41.8 meV/Å
point 5
DAV:  10    -0.960322527233E+03    0.49983E-06   -0.22441E-06   870   0.875E-03
   1 F= -.96032253E+03 E0= -.96032253E+03  d E =-.554051E-26
  in kB      -0.21264    -0.05038    -0.17971     0.00321     0.01959     6.20207
  largest force 22.1 meV/Å
point 6
DAV:  10    -0.960329930854E+03    0.76382E-06   -0.32710E-06   915   0.112E-02
   1 F= -.96032993E+03 E0= -.96032993E+03  d E =-.209787E-22
  in kB       0.08037     0.06047     0.06790    -0.02447    -0.00711     5.83065
  largest force 21.8 meV/Å
point 7
DAV:  10    -0.960339430808E+03    0.21013E-05   -0.21374E-05  1605   0.186E-02
   1 F= -.96033943E+03 E0= -.96033943E+03  d E =-.478262E-22
  in kB       0.27492     0.18349     0.10730    -0.04906    -0.03066     5.33768
  largest force 33.9 meV/Å
point 8
DAV:  11    -0.960350548164E+03    0.17643E-06   -0.68700E-06  1020   0.100E-02
   1 F= -.96035055E+03 E0= -.96035055E+03  d E =-.110216E-19
  in kB       0.38161     0.27883     0.05967    -0.05929    -0.06525     4.88690
  largest force 48.6 meV/Å
point 9
DAV:  11    -0.960366720777E+03   -0.48440E-06   -0.12062E-05  1200   0.988E-03
   1 F= -.96036672E+03 E0= -.96036672E+03  d E =-.322980E-19
  in kB       0.35287     0.33251     0.03733    -0.06718    -0.10044     4.37994
  largest force 49.6 meV/Å
point 10
DAV:  11    -0.960389281931E+03    0.35084E-06   -0.10073E-05  1110   0.100E-02
   1 F= -.96038928E+03 E0= -.96038928E+03  d E =-.122945E-20
  in kB       0.17156     0.34580     0.01865    -0.10090    -0.10890     3.84624
  largest force 57.1 meV/Å
point 11
DAV:  11    -0.960411160166E+03    0.30294E-06   -0.16006E-05  1230   0.113E-02
   1 F= -.96041116E+03 E0= -.96041116E+03  d E =-.577031E-24
  in kB      -0.11585     0.27742    -0.02929    -0.06887    -0.10000     3.42520
  largest force 100.0 meV/Å
point 12
DAV:  11    -0.960429763815E+03   -0.12185E-05   -0.24541E-05  1290   0.146E-02
   1 F= -.96042976E+03 E0= -.96042976E+03  d E =-.907170E-24
  in kB      -0.38913     0.10078    -0.14994    -0.02868    -0.04503     3.07566
  largest force 121.5 meV/Å
point 13
DAV:  11    -0.960446054976E+03    0.44769E-07   -0.76154E-06   975   0.872E-03
   1 F= -.96044605E+03 E0= -.96044605E+03  d E =-.303668E-27
  in kB      -0.61948    -0.16314    -0.28302     0.00516     0.02442     2.74655
  largest force 89.3 meV/Å
point 14
DAV:  10    -0.960453558847E+03    0.20462E-05   -0.68271E-06  1140   0.130E-02
   1 F= -.96045356E+03 E0= -.96045356E+03  d E =-.394095E-28
  in kB      -0.29290    -0.24833    -0.22215     0.09438     0.05231     2.54573
  largest force 58.1 meV/Å
point 15
DAV:  10    -0.960456942397E+03    0.15227E-05   -0.14253E-05  1305   0.137E-02
   1 F= -.96045694E+03 E0= -.96045694E+03  d E =-.119879E-29
  in kB      -0.22801    -0.20187    -0.34138     0.10857     0.07917     2.42117
  largest force 70.1 meV/Å
point 16
DAV:  10    -0.960461547953E+03    0.71694E-06   -0.23413E-06   720   0.122E-02
   1 F= -.96046155E+03 E0= -.96046155E+03  d E =-.563165E-29
  in kB       0.03038    -0.19905     0.05093    -0.08257     0.08487     2.49616
  largest force 60.1 meV/Å
point 17
DAV:  10    -0.960462674305E+03    0.24663E-05   -0.30419E-06   870   0.976E-03
   1 F= -.96046267E+03 E0= -.96046267E+03  d E =-.645831E-27
  in kB       0.20918     0.00071     0.02894    -0.00135     0.00519     2.75845
  largest force 54.5 meV/Å
point 18
DAV:   9    -0.960464977305E+03   -0.25226E-05   -0.12610E-05  1110   0.115E-02
   1 F= -.96046498E+03 E0= -.96046498E+03  d E =-.105423E-26
  in kB       0.08957     0.00251    -0.00547     0.01703     0.00656     2.66158
  largest force 27.8 meV/Å
```

The last point's cell, positions and forces are:

```
  volume of cell :     2023.21
      direct lattice vectors                 reciprocal lattice vectors
     6.825366218 -0.088919565  0.005487748     0.146196790 -0.024619003 -0.006513057
     3.138438472 18.663866931 -0.100747415     0.000696319  0.053463692  0.000244051
     0.692351619 -0.081362768 15.848571347    -0.000046196  0.000348387  0.063100977

 POSITION                                       TOTAL-FORCE (eV/Angst)
 -----------------------------------------------------------------------------------
      2.98610      8.56901      7.19187        -0.005667     -0.003895     -0.001752
      6.53066      0.39351     15.05317        -0.000540      0.000436     -0.006345
      6.31780     18.00278     13.88936        -0.000015      0.004128     -0.004528
      6.47443      9.67153      6.05035        -0.001145      0.001948      0.000067
      7.38512     10.36606      9.30357         0.000633     -0.002462     -0.003985
      3.90466     11.67693      8.37342         0.007453      0.000852      0.004574
      3.13110     11.23113      4.80860        -0.005130      0.000188      0.001130
      4.21642      8.77909     10.67938        -0.004514     -0.000148      0.002160
      3.25580      9.75546      2.13115        -0.000974     -0.000910      0.005306
      6.93832     -0.05564     10.16096         0.005191      0.002903      0.000437
      6.54403     17.22331      1.38049        -0.002308     -0.001650     -0.001893
      3.04452     15.92137      0.32689         0.012998     -0.004670      0.007755
      2.45700      2.14996     11.86682         0.003154     -0.004300      0.000210
      7.76746     14.08281      3.18361        -0.001960     -0.002582      0.003537
      7.83507     13.82632     10.59517         0.004996     -0.000817      0.002251
      5.38180      7.18981      3.70505        -0.000164      0.002452     -0.004606
      9.89872     16.42244     12.41510         0.003906     -0.005737     -0.000245
      3.23418      2.21904      4.13327        -0.002574     -0.006167      0.001981
      7.20254      7.09151     12.07015         0.007928      0.002297      0.002848
      6.95345      0.26277      2.89553        -0.000216      0.001989      0.001862
      4.68013     15.01752      9.19928        -0.003942     -0.001762     -0.005689
      4.51277     13.09843      1.92325        -0.010057      0.007415     -0.008274
      7.20787      4.06234     14.26533         0.003325      0.001771     -0.004787
      3.30609      5.26337      6.21307        -0.000542      0.000637      0.002686
      7.04511     17.53946      4.92341         0.000499      0.013085      0.024526
      1.37758      0.60648      7.16996         0.010371     -0.004151      0.004050
      5.22929      9.00886     15.01051         0.001012      0.001818     -0.002326
      7.73508     10.64508     12.84872         0.004513     -0.006068     -0.002727
      6.69213     10.31516      2.55733        -0.000144      0.000599      0.001053
      6.63076     17.76888     10.43643        -0.000305      0.004590      0.001689
      6.63466      3.72823      5.17482         0.006893     -0.000479     -0.000822
      3.75885      5.62196     13.18097         0.001305      0.002832      0.001038
      4.79085      1.30068      7.81537        -0.006308     -0.003663     -0.001762
      8.65424      8.25136     15.59506        -0.000198      0.000747     -0.000614
      2.85728     11.93911     15.67032         0.001637      0.003778      0.000464
      8.94215     16.39551      7.77524        -0.007775     -0.000266     -0.001948
      7.29467     13.16912      6.70663         0.004098      0.002399      0.001836
      7.04523     14.42623     14.23886        -0.002309      0.002203     -0.001199
      5.62420      3.86120      1.50409        -0.001649     -0.002904      0.003467
      2.76899      5.26453      9.49222         0.006867     -0.001370      0.000518
      6.07656      3.67718     10.61426        -0.007287      0.006361     -0.000894
      2.15249      5.54216      2.52087        -0.006645     -0.013281      0.001706
      4.51649     12.83354     12.09253         0.002713      0.005013     -0.003715
      4.46902     14.78540      5.08700        -0.003856     -0.001624     -0.000579
      2.20960      2.29365      0.38033        -0.001677     -0.000228      0.002861
      6.15296      6.79278      8.29160         0.000761      0.000744     -0.004604
      4.38788      4.82952      3.99165        -0.005186     -0.001475     -0.000615
      1.50000      4.52769     12.04166        -0.001272     -0.003691     -0.004258
      5.80503     12.87637      4.10120         0.014078     -0.002964      0.000684
      5.78805     14.91529     11.48138        -0.011975      0.001633      0.011629
      6.71477     17.77113      7.42237         0.002880      0.004819     -0.016298
      7.45226     10.45124     15.34951        -0.000816     -0.004389      0.006076
      0.99432      2.93914      2.75434         0.003152      0.012829     -0.004540
      4.96738      6.31686     10.70732        -0.010458     -0.005966     -0.009748
      8.65047     10.82491      6.98442        -0.002238     -0.004209     -0.005124
      8.44810     16.72018     14.70913        -0.004693      0.001888     -0.002814
      4.31364     18.38695      0.27623         0.000990      0.000230      0.009407
      5.18520      9.40905      8.30732         0.003189     -0.000754     -0.001118
 -----------------------------------------------------------------------------------
    total drift:                               -0.003551     -0.000465     -0.006768
```

The levels, in eV, are:

```
on the mesh  k = 0.0000 0.0000 0.0000  highest filled -0.3173  lowest empty 1.9428
on the mesh  k = 0.3333 0.0000 0.0000  highest filled -0.3329  lowest empty 1.9295
```

The gap is 1.9295 − (-0.3173) = 2.2468 eV.

The table follows the longest of each kind of bond that the unstrained crystal has, which are the contacts within 1.2 times an atom's nearest distance and under 1 Å longer than the sum of the covalent radii, or else under 1.1 times that sum, counting only a cation's distances to anions. Together, the steps are:

| strain (%) | stress (GPa) | energy (meV/atom) | volume (Å³/atom) | space group | gap on the mesh (eV) | longest Er–Br (Å) | longest Er–Cl (Å) | longest K–Br (Å) | longest K–Cl (Å) | longest Te–Br (Å) |
| --- | --- | --- | --- | --- | --- | --- | --- | --- | --- | --- |
| 0.00 | 0.013 | 0.00 | 33.786 | P1 | 2.368 | 2.844 | 2.661 | 3.588 | 3.079 | 2.957 |
| 5.34 | 0.232 | 1.31 | 33.932 | P1 | 2.315 | 2.843 | 2.675 | 3.617 | 3.088 | 2.966 |
| 10.65 | 0.470 | 5.32 | 34.268 | P1 | 2.268 | 2.843 | 2.691 | 3.741 | 3.093 | 2.976 |
| 15.87 | 0.266 | 9.15 | 34.883 | P1 | 2.247 | 2.865 | 2.681 | 3.685 | 3.060 | 2.942 |

In the relaxed steps the other five stresses stay within 0.008 GPa of the unstrained cell's. The first step's rise in stress over its strain is 4.1 GPa, where the elastic tensor, calculated separately, gives 3.3 for a very small one. The work of a step is the mean of stress times volume at its two ends, times its logarithmic strain, summed over the components. Up to step 2 that comes to 5.3 meV per atom, against a rise in energy of 5.3.

The highest stress is 0.47 GPa, at step 2, so the peak lies at a strain between 5.3 and 15.9%. The curve doesn't bend steadily downwards before it, so the steps set no upper limit, and the strength is at least that. At step 3 the bond that has stretched most in proportion, which need not be the longest, is K–Br, from 3.43 Å at rest to 3.69.

### All the loads

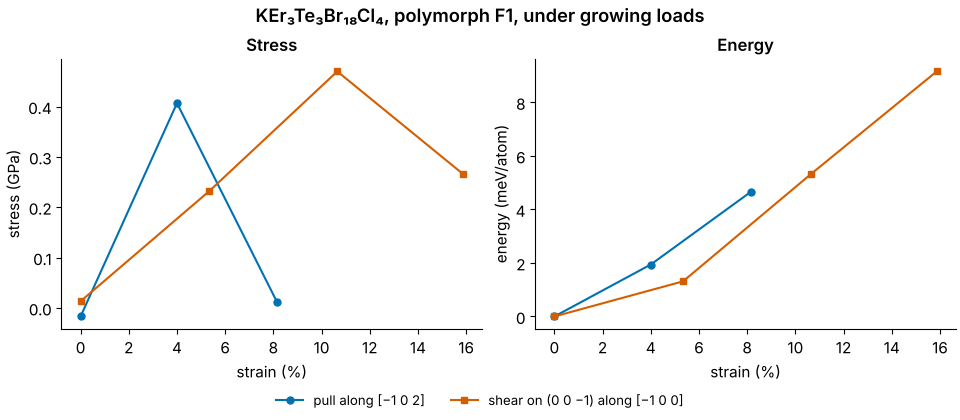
The stress (left) and the energy (right) of polymorph F1 along each load, with the other strains and the atoms relaxed at every step. A curve's peak, which lies near its highest point, is its ideal strength.

In the pull along [−1 0 2], step 2 stopped short of the limits, with a force of 27 meV/Å. In the shear on (0 0 −1) along [−1 0 0], step 3 stopped short of the limits, with a force of 28 meV/Å. These strengths are for a perfect crystal at 0 K, with its symmetry kept, and along these loads alone. The weakest direction may be another, and vibrations and flaws would lower them all. Their ranges come from the steps' size alone, and leave out the k-mesh and the functional's error.

## Vibrations at the zone centre, in DFT: polymorph F1 of KEr3Te3Br18Cl4

Polymorph F1 of KEr3Te3Br18Cl4 has several orderings, and each that is calculated stands for those nearest to it. At 300 K, ordering F1-117 (P1) stands for 59% and ordering F1-1 (Cc) stands for 34% of the polymorph. Orderings that stand for the other 6% weren't taken further.

### Ordering F1-117 (P1)

#### The relaxed cell

Frequencies are curvatures of the energy at its minimum, and a low one moves a lot with a small error in the structure. So the cell and the atoms were relaxed again with the settings that give the forces: r²SCAN+rVV10 in our DFT code, with projector-augmented waves up to 500 eV and a mesh of 4×2×2 k-points through Γ. All the runs here are without spin polarisation or spin–orbit coupling. Our DFT code's steps follow, between which the energy can also shift slightly as the basis follows the cell. The aim was forces under 0.004 eV/Å and stresses under 0.01 GPa.

| Step | Energy above the lowest (meV/atom) | Largest force component (eV/Å) | Pressure (GPa) |
| --- | --- | --- | --- |
| 1 | 0.081 | 0.0274 | -0.056 |
| 2 | 0.037 | 0.0151 | 0.032 |
| 3 | 0.019 | 0.0074 | 0.006 |
| 4 | 0.018 | 0.0209 | 0.006 |
| 5 | 0.014 | 0.0086 | 0.001 |
| 6 | 0.010 | 0.0055 | -0.002 |
| 7 | 0.006 | 0.0057 | -0.002 |
| 8 | 0.004 | 0.0046 | -0.001 |
| 9 | 0.002 | 0.0057 | 0.000 |
| 10 | 0.001 | 0.0059 | 0.001 |
| 11 | 0.000 | 0.0027 | 0.001 |
| 12 | 0.015 | 0.0027 | 0.001 |

The volume went from 33.828 to 33.715 Å³ per atom. The total energy at rest is -3531.2987 eV per atom, which compares only with runs of the same build and settings. The space group is P1 and the point group 1. The gap on this mesh is 2.29 eV. The primitive cell that it returned, averaged over that symmetry, has these vectors, as rows in Å. They fix the Cartesian axes x, y and z of every tensor below:

```
 6.8320  -0.0016   0.0167
 3.3629  16.6765   0.0067
 3.4462   0.0225  17.1706
```

| Atom | Fractional coordinates in the primitive cell |
| --- | --- |
| Cl1 | 0.14525 0.46380 0.45259 |
| Cl2 | 0.85122 0.04058 0.94524 |
| Cl3 | 0.43933 0.98060 0.87651 |
| Cl4 | 0.67736 0.52478 0.37661 |
| Cl5 | 0.67818 0.57925 0.56458 |
| Cl6 | 0.17526 0.65269 0.50188 |
| Cl7 | 0.15851 0.61573 0.29968 |
| Cl8 | 0.22653 0.49108 0.64935 |
| K1 | 0.25080 0.52006 0.14679 |
| K2 | 0.02232 0.99015 0.63990 |
| Br1 | 0.49410 0.92778 0.07441 |
| Br2 | 0.07422 0.84547 0.00482 |
| Br3 | 0.13594 0.11497 0.76751 |
| Br4 | 0.81408 0.77126 0.18748 |
| Br5 | 0.84232 0.72441 0.68487 |
| Br6 | 0.48555 0.39316 0.27275 |
| Br7 | 0.02786 0.88351 0.79197 |
| Br8 | 0.30331 0.09919 0.24100 |
| Br9 | 0.66377 0.41051 0.74141 |
| Br10 | 0.92191 0.01560 0.15309 |
| Br11 | 0.36069 0.78245 0.61300 |
| Br12 | 0.38092 0.71478 0.12015 |
| Br13 | 0.70115 0.24656 0.89957 |
| Br14 | 0.18093 0.25946 0.40175 |
| Br15 | 0.74878 0.95189 0.34231 |
| Br16 | 0.27450 0.03683 0.47305 |
| Br17 | 0.55461 0.46362 0.98022 |
| Br18 | 0.93699 0.54998 0.84294 |
| Br19 | 0.74013 0.55026 0.16941 |
| Br20 | 0.53966 0.95087 0.66748 |
| Br21 | 0.73934 0.18082 0.31767 |
| Br22 | 0.18103 0.32697 0.81615 |
| Br23 | 0.73460 0.07776 0.51118 |
| Br24 | 0.06032 0.42373 0.01230 |
| Br25 | 0.10921 0.63646 0.00106 |
| Br26 | 0.99248 0.86311 0.50364 |
| Br27 | 0.65088 0.73974 0.40469 |
| Br28 | 0.63102 0.76263 0.90433 |
| Br29 | 0.65898 0.24014 0.10979 |
| Br30 | 0.15403 0.27385 0.60857 |
| Br31 | 0.64927 0.19291 0.69042 |
| Br32 | 0.07311 0.31813 0.19494 |
| Br33 | 0.36104 0.65942 0.78514 |
| Br34 | 0.26933 0.83791 0.29036 |
| Br35 | 0.22119 0.15255 0.01944 |
| Br36 | 0.63337 0.35801 0.51904 |
| Te1 | 0.39741 0.25430 0.26700 |
| Te2 | 0.91041 0.25432 0.76458 |
| Te3 | 0.51639 0.71087 0.24538 |
| Te4 | 0.48295 0.78655 0.73976 |
| Te5 | 0.63232 0.94765 0.48828 |
| Te6 | 0.82751 0.55284 0.98935 |
| Er1 | 0.99133 0.16628 0.16756 |
| Er2 | 0.41581 0.34633 0.66668 |
| Er3 | 0.91832 0.60413 0.43021 |
| Er4 | 0.75510 0.89952 0.92956 |
| Er5 | 0.17043 0.99498 0.00565 |
| Er6 | 0.42213 0.51570 0.50747 |

The PAW data set of Er is a trivalent one, with the 4f shell in the core. That fixes the shell's number of electrons, and leaves it with no bands and no magnetic moment in this calculation. So transitions from or to 4f levels are in none of the results, and nor is any coupling of those transitions to the vibrations.

#### Displaced cells and force constants

Each atom that symmetry doesn't relate to an earlier one was moved by 0.015 Å, in as many directions as its site's symmetry needs, and in both senses unless symmetry turns one into the other. That takes 348 cells, where there would be 348 without symmetry. Our DFT code returned these energies in eV (at zero smearing) and forces along x, y and z in eV/Å, with the shifts in Å:

```
at rest; energy -204815.324878
Cl1 -0.00014 -0.00111 0.00041
Cl2 -0.00021 0.00041 0.00025
Cl3 -0.00126 0.00038 -0.00019
Cl4 -0.00081 0.00008 0.00091
Cl5 0.00099 0.00086 0.00128
Cl6 0.00067 -0.00022 -0.00044
Cl7 -0.00102 -0.00100 0.00083
Cl8 -0.00025 0.00000 0.00053
K1 0.00025 0.00029 -0.00007
K2 0.00021 -0.00038 0.00014
Br1 0.00087 -0.00013 0.00057
Br2 -0.00035 0.00087 -0.00022
Br3 -0.00028 0.00006 0.00068
Br4 0.00024 -0.00041 0.00002
Br5 -0.00027 0.00072 -0.00012
Br6 0.00001 -0.00074 0.00050
Br7 -0.00005 0.00033 0.00110
Br8 0.00079 -0.00025 0.00029
Br9 0.00105 -0.00009 0.00043
Br10 -0.00069 -0.00025 0.00045
Br11 -0.00024 0.00036 -0.00084
Br12 -0.00024 0.00000 -0.00058
Br13 0.00031 -0.00051 -0.00015
Br14 0.00013 -0.00042 -0.00036
Br15 -0.00027 0.00002 0.00068
Br16 0.00005 0.00103 0.00023
Br17 -0.00111 -0.00052 0.00004
Br18 -0.00010 0.00008 -0.00010
Br19 -0.00053 0.00049 0.00001
Br20 -0.00037 -0.00089 0.00061
Br21 0.00086 0.00004 0.00007
Br22 0.00091 -0.00044 -0.00024
Br23 -0.00113 -0.00016 0.00066
Br24 0.00032 0.00052 0.00049
Br25 -0.00028 -0.00052 -0.00029
Br26 -0.00067 -0.00042 -0.00047
Br27 -0.00052 0.00105 -0.00154
Br28 -0.00077 -0.00123 -0.00093
Br29 0.00039 0.00027 -0.00031
Br30 -0.00031 0.00007 -0.00056
Br31 -0.00033 0.00070 0.00043
Br32 -0.00028 -0.00020 0.00019
Br33 -0.00066 -0.00115 -0.00007
Br34 -0.00064 0.00087 0.00020
Br35 0.00021 0.00017 -0.00042
Br36 0.00001 0.00059 -0.00036
Te1 -0.00050 0.00122 0.00026
Te2 -0.00152 -0.00034 0.00009
Te3 0.00179 -0.00121 0.00015
Te4 0.00272 0.00106 0.00107
Te5 0.00178 -0.00046 -0.00202
Te6 0.00149 0.00051 -0.00007
Er1 -0.00065 0.00011 0.00035
Er2 -0.00114 -0.00090 0.00142
Er3 0.00056 -0.00024 -0.00152
Er4 -0.00002 0.00081 -0.00052
Er5 0.00128 0.00006 -0.00095
Er6 -0.00025 0.00018 -0.00199

Cl1 moved by 0.01500 0.00000 0.00004; energy -204815.324251
Cl1 -0.08394 -0.00814 -0.02860
Cl2 -0.00015 0.00032 0.00035
Cl3 -0.00125 0.00032 -0.00005
Cl4 0.01221 0.00001 -0.00114
Cl5 0.01879 0.00366 -0.00069
Cl6 -0.00240 0.00636 -0.00037
Cl7 -0.00311 -0.00189 0.00230
Cl8 -0.00005 -0.00092 0.00490
K1 0.00027 0.00008 -0.00055
K2 0.00021 -0.00025 0.00027
Br1 0.00089 -0.00017 0.00074
Br2 -0.00029 0.00075 -0.00008
Br3 -0.00018 -0.00026 0.00070
Br4 0.00007 -0.00052 0.00018
Br5 -0.00049 0.00087 0.00000
Br6 0.00033 -0.00183 -0.00191
Br7 -0.00017 0.00036 0.00126
Br8 0.00086 -0.00020 0.00040
Br9 0.00147 -0.00034 0.00081
Br10 -0.00071 -0.00027 0.00053
Br11 -0.00037 0.00026 -0.00084
Br12 -0.00013 -0.00007 -0.00008
Br13 0.00018 -0.00055 0.00017
Br14 -0.00037 0.00093 0.00050
Br15 -0.00027 -0.00005 0.00032
Br16 0.00007 0.00100 0.00016
Br17 -0.00102 -0.00039 0.00015
Br18 -0.00011 0.00008 0.00045
Br19 -0.00059 0.00077 0.00058
Br20 -0.00035 -0.00084 0.00032
Br21 0.00076 0.00010 0.00008
Br22 0.00074 -0.00061 0.00009
Br23 -0.00131 -0.00031 0.00060
Br24 0.00033 0.00057 0.00058
Br25 -0.00007 -0.00040 -0.00016
Br26 -0.00085 -0.00039 -0.00056
Br27 0.00415 -0.00358 -0.00023
Br28 -0.00071 -0.00122 -0.00076
Br29 0.00038 0.00019 -0.00020
Br30 -0.00060 -0.00019 -0.00052
Br31 -0.00013 0.00029 0.00065
Br32 -0.00029 -0.00013 0.00018
Br33 -0.00060 -0.00102 -0.00018
Br34 -0.00053 0.00082 0.00045
Br35 0.00017 0.00013 -0.00029
Br36 0.00452 -0.00328 0.00223
Te1 0.00021 0.00126 -0.00055
Te2 -0.00165 0.00042 -0.00061
Te3 0.00193 -0.00131 -0.00159
Te4 0.00306 0.00068 0.00096
Te5 0.00212 0.00011 -0.00106
Te6 0.00127 0.00023 -0.00133
Er1 -0.00079 0.00010 0.00011
Er2 -0.00090 0.00121 -0.00062
Er3 0.00512 -0.00979 0.00345
Er4 -0.00004 0.00088 -0.00094
Er5 0.00123 0.00028 -0.00130
Er6 0.04307 0.01588 0.02073

Cl1 moved by -0.01500 0.00000 -0.00004; energy -204815.324270
Cl1 0.08054 0.00370 0.02770
Cl2 -0.00027 0.00051 0.00014
Cl3 -0.00127 0.00043 -0.00032
Cl4 -0.01395 0.00026 0.00286
Cl5 -0.01666 -0.00178 0.00335
Cl6 0.00367 -0.00685 -0.00054
Cl7 0.00108 -0.00016 -0.00060
Cl8 -0.00049 0.00090 -0.00383
K1 0.00022 0.00050 0.00040
K2 0.00020 -0.00051 0.00001
Br1 0.00085 -0.00009 0.00041
Br2 -0.00040 0.00098 -0.00035
Br3 -0.00039 0.00038 0.00065
Br4 0.00040 -0.00030 -0.00014
Br5 -0.00004 0.00057 -0.00025
Br6 -0.00032 0.00037 0.00290
Br7 0.00006 0.00030 0.00095
Br8 0.00072 -0.00028 0.00018
Br9 0.00063 0.00015 0.00005
Br10 -0.00068 -0.00022 0.00038
Br11 -0.00011 0.00047 -0.00083
Br12 -0.00036 0.00006 -0.00108
Br13 0.00045 -0.00046 -0.00046
Br14 0.00065 -0.00175 -0.00121
Br15 -0.00026 0.00008 0.00105
Br16 0.00002 0.00105 0.00031
Br17 -0.00120 -0.00064 -0.00008
Br18 -0.00008 0.00008 -0.00065
Br19 -0.00047 0.00020 -0.00057
Br20 -0.00039 -0.00094 0.00089
Br21 0.00096 -0.00002 0.00007
Br22 0.00108 -0.00027 -0.00057
Br23 -0.00096 0.00000 0.00073
Br24 0.00031 0.00047 0.00040
Br25 -0.00049 -0.00065 -0.00041
Br26 -0.00049 -0.00045 -0.00038
Br27 -0.00519 0.00564 -0.00285
Br28 -0.00083 -0.00124 -0.00111
Br29 0.00039 0.00035 -0.00040
Br30 -0.00002 0.00032 -0.00061
Br31 -0.00052 0.00111 0.00021
Br32 -0.00027 -0.00027 0.00021
Br33 -0.00071 -0.00128 0.00004
Br34 -0.00076 0.00092 -0.00005
Br35 0.00024 0.00020 -0.00055
Br36 -0.00443 0.00436 -0.00286
Te1 -0.00123 0.00114 0.00106
Te2 -0.00140 -0.00109 0.00078
Te3 0.00166 -0.00111 0.00190
Te4 0.00239 0.00143 0.00117
Te5 0.00144 -0.00104 -0.00297
Te6 0.00171 0.00080 0.00118
Er1 -0.00052 0.00012 0.00057
Er2 -0.00136 -0.00299 0.00343
Er3 -0.00426 0.01000 -0.00656
Er4 0.00000 0.00074 -0.00010
Er5 0.00133 -0.00017 -0.00062
Er6 -0.04022 -0.01400 -0.02303

Cl1 moved by 0.00297 0.01470 0.00001; energy -204815.324071
Cl1 -0.02200 -0.10457 -0.01439
Cl2 -0.00011 0.00081 0.00030
Cl3 -0.00144 0.00063 -0.00009
Cl4 -0.00068 -0.00230 -0.00009
Cl5 0.00154 0.00221 0.00344
Cl6 0.00649 0.01330 0.00435
Cl7 -0.00033 0.00132 -0.00459
Cl8 -0.00068 -0.00210 0.00115
K1 0.00020 0.00121 0.00001
K2 0.00016 -0.00084 -0.00002
Br1 0.00069 0.00010 0.00062
Br2 -0.00027 0.00123 -0.00024
Br3 -0.00033 0.00043 0.00055
Br4 0.00039 -0.00033 -0.00025
Br5 -0.00056 0.00092 -0.00019
Br6 -0.00050 0.00059 0.00274
Br7 -0.00035 0.00060 0.00139
Br8 0.00121 0.00051 0.00081
Br9 0.00083 -0.00024 0.00013
Br10 -0.00055 0.00036 0.00069
Br11 0.00003 0.00010 -0.00039
Br12 -0.00039 0.00002 -0.00137
Br13 0.00052 -0.00042 -0.00075
Br14 0.00031 0.00563 0.00339
Br15 -0.00025 0.00021 0.00073
Br16 -0.00063 0.00173 0.00014
Br17 -0.00140 -0.00086 0.00000
Br18 -0.00012 0.00003 -0.00024
Br19 -0.00043 -0.00026 -0.00058
Br20 -0.00032 -0.00048 0.00067
Br21 0.00052 0.00016 0.00032
Br22 0.00093 -0.00045 -0.00054
Br23 -0.00091 0.00050 0.00074
Br24 0.00050 0.00013 0.00040
Br25 -0.00065 -0.00084 -0.00036
Br26 -0.00163 0.00028 -0.00054
Br27 -0.00492 0.00697 -0.00359
Br28 -0.00052 -0.00106 -0.00062
Br29 -0.00014 0.00069 0.00044
Br30 -0.00015 0.00051 -0.00196
Br31 -0.00040 0.00086 0.00032
Br32 0.00000 -0.00003 0.00039
Br33 -0.00070 -0.00120 0.00005
Br34 -0.00074 0.00072 -0.00010
Br35 0.00020 0.00064 -0.00009
Br36 -0.00156 -0.00012 -0.00245
Te1 0.00010 -0.00074 -0.00337
Te2 -0.00198 -0.00080 0.00176
Te3 0.00176 -0.00054 0.00320
Te4 0.00285 0.00069 -0.00008
Te5 0.00301 -0.00285 -0.00219
Te6 0.00189 0.00154 0.00050
Er1 -0.00064 -0.00097 -0.00041
Er2 -0.00094 -0.00022 0.00400
Er3 -0.01418 0.05140 -0.00534
Er4 0.00000 -0.00003 -0.00084
Er5 0.00136 -0.00107 -0.00127
Er6 0.03589 0.02625 0.01374

Cl1 moved by -0.00297 -0.01470 -0.00001; energy -204815.324117
Cl1 0.02207 0.09977 0.01515
Cl2 -0.00031 0.00001 0.00019
Cl3 -0.00107 0.00012 -0.00028
Cl4 -0.00095 0.00243 0.00194
Cl5 0.00040 -0.00051 -0.00089
Cl6 -0.00498 -0.01331 -0.00507
Cl7 -0.00174 -0.00330 0.00621
Cl8 0.00016 0.00212 -0.00017
K1 0.00030 -0.00064 -0.00016
K2 0.00025 0.00008 0.00030
Br1 0.00105 -0.00037 0.00052
Br2 -0.00042 0.00050 -0.00019
Br3 -0.00024 -0.00030 0.00081
Br4 0.00008 -0.00050 0.00029
Br5 0.00003 0.00051 -0.00006
Br6 0.00053 -0.00203 -0.00173
Br7 0.00024 0.00005 0.00082
Br8 0.00036 -0.00101 -0.00024
Br9 0.00126 0.00007 0.00073
Br10 -0.00084 -0.00085 0.00021
Br11 -0.00051 0.00062 -0.00128
Br12 -0.00010 -0.00003 0.00020
Br13 0.00010 -0.00060 0.00046
Br14 -0.00008 -0.00675 -0.00424
Br15 -0.00028 -0.00018 0.00064
Br16 0.00073 0.00032 0.00033
Br17 -0.00082 -0.00017 0.00007
Br18 -0.00008 0.00014 0.00003
Br19 -0.00063 0.00123 0.00059
Br20 -0.00043 -0.00130 0.00055
Br21 0.00121 -0.00009 -0.00018
Br22 0.00090 -0.00043 0.00005
Br23 -0.00135 -0.00082 0.00059
Br24 0.00014 0.00092 0.00058
Br25 0.00009 -0.00021 -0.00021
Br26 0.00029 -0.00113 -0.00040
Br27 0.00384 -0.00479 0.00050
Br28 -0.00102 -0.00141 -0.00125
Br29 0.00092 -0.00015 -0.00106
Br30 -0.00047 -0.00039 0.00087
Br31 -0.00026 0.00055 0.00054
Br32 -0.00057 -0.00036 0.00000
Br33 -0.00061 -0.00110 -0.00019
Br34 -0.00055 0.00101 0.00050
Br35 0.00022 -0.00032 -0.00075
Br36 0.00159 0.00133 0.00176
Te1 -0.00115 0.00314 0.00397
Te2 -0.00105 0.00011 -0.00160
Te3 0.00184 -0.00186 -0.00290
Te4 0.00259 0.00144 0.00222
Te5 0.00054 0.00192 -0.00186
Te6 0.00109 -0.00052 -0.00064
Er1 -0.00067 0.00119 0.00111
Er2 -0.00133 -0.00163 -0.00118
Er3 0.01372 -0.04944 0.00180
Er4 -0.00004 0.00166 -0.00018
Er5 0.00120 0.00119 -0.00063
Er6 -0.03518 -0.02594 -0.01716

Cl1 moved by 0.00295 0.00002 0.01471; energy -204815.324534
Cl1 -0.04452 -0.01181 -0.03818
Cl2 -0.00010 0.00034 0.00043
Cl3 -0.00127 0.00034 0.00006
Cl4 0.00502 -0.00089 -0.00169
Cl5 0.00582 0.00548 0.00210
Cl6 0.00032 0.00637 -0.00286
Cl7 -0.00208 -0.00666 0.00537
Cl8 0.00338 -0.00107 0.00790
K1 0.00020 0.00008 -0.00095
K2 0.00023 -0.00027 0.00030
Br1 0.00086 -0.00015 0.00085
Br2 -0.00025 0.00076 -0.00002
Br3 -0.00014 -0.00043 0.00075
Br4 0.00003 -0.00063 0.00017
Br5 -0.00054 0.00084 0.00004
Br6 -0.00155 0.00242 0.00455
Br7 -0.00027 0.00041 0.00141
Br8 0.00110 0.00013 0.00049
Br9 0.00165 -0.00062 0.00075
Br10 -0.00068 -0.00013 0.00063
Br11 -0.00030 0.00034 -0.00071
Br12 -0.00030 -0.00010 -0.00023
Br13 0.00008 -0.00057 0.00035
Br14 0.00039 0.00162 -0.00029
Br15 -0.00023 -0.00001 0.00016
Br16 0.00000 0.00107 0.00011
Br17 -0.00105 -0.00041 0.00023
Br18 -0.00014 0.00007 0.00077
Br19 -0.00055 0.00070 0.00079
Br20 -0.00032 -0.00076 0.00022
Br21 0.00066 0.00019 0.00007
Br22 0.00072 -0.00065 0.00008
Br23 -0.00129 -0.00026 0.00058
Br24 0.00037 0.00052 0.00062
Br25 -0.00006 -0.00042 -0.00009
Br26 -0.00093 -0.00035 -0.00060
Br27 0.00186 -0.00162 -0.00057
Br28 -0.00063 -0.00119 -0.00060
Br29 0.00033 0.00051 0.00002
Br30 -0.00071 -0.00059 -0.00009
Br31 -0.00011 0.00023 0.00060
Br32 -0.00026 -0.00005 0.00014
Br33 -0.00054 -0.00091 -0.00020
Br34 -0.00061 0.00069 0.00036
Br35 0.00014 0.00022 -0.00015
Br36 0.00256 -0.00180 0.00040
Te1 -0.00122 -0.00103 0.00035
Te2 -0.00151 0.00081 -0.00105
Te3 0.00293 -0.00050 -0.00097
Te4 0.00292 0.00038 0.00060
Te5 0.00216 -0.00020 -0.00079
Te6 0.00128 0.00032 -0.00204
Er1 -0.00073 -0.00018 -0.00014
Er2 -0.00174 0.00247 0.00005
Er3 0.00202 -0.00444 0.00664
Er4 -0.00004 0.00077 -0.00124
Er5 0.00122 0.00017 -0.00157
Er6 0.02643 0.01043 0.01613

Cl1 moved by -0.00295 -0.00002 -0.01471; energy -204815.324525
Cl1 0.04285 0.00921 0.03886
Cl2 -0.00032 0.00048 0.00006
Cl3 -0.00124 0.00041 -0.00043
Cl4 -0.00671 0.00108 0.00352
Cl5 -0.00382 -0.00375 0.00049
Cl6 0.00101 -0.00684 0.00192
Cl7 0.00006 0.00480 -0.00379
Cl8 -0.00375 0.00109 -0.00661
K1 0.00030 0.00050 0.00081
K2 0.00019 -0.00050 -0.00002
Br1 0.00088 -0.00012 0.00030
Br2 -0.00044 0.00097 -0.00041
Br3 -0.00043 0.00055 0.00060
Br4 0.00045 -0.00020 -0.00013
Br5 0.00001 0.00059 -0.00029
Br6 0.00164 -0.00397 -0.00367
Br7 0.00016 0.00024 0.00080
Br8 0.00048 -0.00062 0.00009
Br9 0.00046 0.00044 0.00011
Br10 -0.00070 -0.00036 0.00028
Br11 -0.00019 0.00038 -0.00097
Br12 -0.00018 0.00009 -0.00093
Br13 0.00055 -0.00045 -0.00064
Br14 -0.00013 -0.00246 -0.00042
Br15 -0.00031 0.00004 0.00121
Br16 0.00010 0.00098 0.00036
Br17 -0.00117 -0.00062 -0.00016
Br18 -0.00006 0.00009 -0.00097
Br19 -0.00051 0.00028 -0.00077
Br20 -0.00042 -0.00102 0.00100
Br21 0.00107 -0.00012 0.00008
Br22 0.00110 -0.00024 -0.00056
Br23 -0.00098 -0.00006 0.00074
Br24 0.00027 0.00053 0.00036
Br25 -0.00050 -0.00063 -0.00048
Br26 -0.00041 -0.00050 -0.00034
Br27 -0.00287 0.00367 -0.00250
Br28 -0.00092 -0.00127 -0.00127
Br29 0.00045 0.00003 -0.00064
Br30 0.00010 0.00071 -0.00102
Br31 -0.00054 0.00117 0.00026
Br32 -0.00031 -0.00034 0.00025
Br33 -0.00077 -0.00139 0.00006
Br34 -0.00068 0.00106 0.00004
Br35 0.00028 0.00011 -0.00070
Br36 -0.00252 0.00297 -0.00112
Te1 0.00022 0.00347 0.00017
Te2 -0.00153 -0.00148 0.00123
Te3 0.00064 -0.00193 0.00125
Te4 0.00252 0.00173 0.00155
Te5 0.00139 -0.00072 -0.00325
Te6 0.00170 0.00071 0.00190
Er1 -0.00058 0.00041 0.00083
Er2 -0.00054 -0.00424 0.00280
Er3 -0.00092 0.00389 -0.00961
Er4 0.00000 0.00085 0.00021
Er5 0.00134 -0.00005 -0.00033
Er6 -0.02576 -0.00966 -0.02008

Cl2 moved by 0.01500 0.00000 0.00004; energy -204815.324233
Cl1 -0.00008 -0.00102 0.00051
Cl2 -0.08625 0.00575 -0.03130
Cl3 0.01290 0.00034 -0.00227
Cl4 -0.00080 0.00013 0.00106
Cl5 0.00100 0.00092 0.00148
Cl6 0.00073 -0.00011 -0.00030
Cl7 -0.00113 -0.00102 0.00100
Cl8 -0.00026 0.00003 0.00064
K1 0.00025 0.00017 0.00005
K2 0.00024 -0.00019 -0.00034
Br1 0.01597 -0.00273 -0.00124
Br2 -0.00261 -0.00469 0.00006
Br3 0.00015 0.00110 -0.00159
Br4 0.00002 -0.00059 0.00014
Br5 -0.00051 0.00090 0.00009
Br6 0.00012 -0.00041 0.00054
Br7 -0.00210 0.00122 0.00223
Br8 0.00116 0.00000 0.00064
Br9 0.00112 -0.00014 0.00054
Br10 -0.00077 0.00034 0.00424
Br11 -0.00014 0.00043 -0.00030
Br12 -0.00033 0.00011 -0.00056
Br13 -0.00029 -0.00171 0.00068
Br14 -0.00001 -0.00038 -0.00005
Br15 -0.00030 0.00006 0.00121
Br16 0.00014 0.00090 0.00036
Br17 -0.00108 -0.00050 -0.00005
Br18 -0.00011 0.00014 -0.00052
Br19 -0.00051 0.00044 -0.00028
Br20 -0.00043 -0.00119 0.00126
Br21 0.00069 0.00021 0.00039
Br22 0.00080 -0.00050 -0.00023
Br23 -0.00112 -0.00020 0.00077
Br24 0.00014 0.00064 0.00042
Br25 -0.00051 -0.00060 -0.00038
Br26 -0.00045 -0.00056 -0.00033
Br27 -0.00045 0.00106 -0.00132
Br28 0.00380 0.00379 0.00053
Br29 0.00011 0.00054 -0.00024
Br30 -0.00033 0.00013 -0.00043
Br31 -0.00033 0.00063 0.00041
Br32 -0.00011 0.00018 0.00041
Br33 -0.00056 -0.00107 0.00018
Br34 -0.00062 0.00081 0.00011
Br35 0.00369 0.00380 0.00208
Br36 -0.00003 0.00062 -0.00021
Te1 -0.00059 0.00045 -0.00043
Te2 -0.00080 -0.00037 -0.00074
Te3 0.00213 -0.00093 -0.00004
Te4 0.00308 0.00103 -0.00074
Te5 0.00155 -0.00018 -0.00341
Te6 0.00188 -0.00003 0.00093
Er1 -0.00037 -0.00163 -0.00151
Er2 -0.00127 -0.00088 0.00116
Er3 0.00055 -0.00031 -0.00198
Er4 0.00420 0.00939 0.00339
Er5 0.04914 -0.01427 0.02566
Er6 -0.00030 -0.00004 -0.00238

Cl2 moved by -0.01500 0.00000 -0.00004; energy -204815.324255
Cl1 -0.00020 -0.00120 0.00031
Cl2 0.08264 -0.00280 0.02983
Cl3 -0.01556 0.00028 0.00179
Cl4 -0.00082 0.00003 0.00077
Cl5 0.00098 0.00081 0.00109
Cl6 0.00062 -0.00034 -0.00059
Cl7 -0.00092 -0.00098 0.00066
Cl8 -0.00023 -0.00004 0.00042
K1 0.00025 0.00041 -0.00019
K2 0.00018 -0.00058 0.00061
Br1 -0.01410 0.00233 0.00248
Br2 0.00185 0.00646 -0.00051
Br3 -0.00072 -0.00099 0.00294
Br4 0.00045 -0.00024 -0.00010
Br5 -0.00002 0.00054 -0.00034
Br6 -0.00010 -0.00106 0.00047
Br7 0.00200 -0.00050 0.00002
Br8 0.00042 -0.00049 -0.00006
Br9 0.00098 -0.00005 0.00033
Br10 -0.00066 -0.00082 -0.00333
Br11 -0.00035 0.00029 -0.00138
Br12 -0.00016 -0.00012 -0.00061
Br13 0.00093 0.00066 -0.00096
Br14 0.00027 -0.00045 -0.00067
Br15 -0.00024 -0.00003 0.00016
Br16 -0.00005 0.00115 0.00011
Br17 -0.00113 -0.00053 0.00012
Br18 -0.00009 0.00002 0.00031
Br19 -0.00054 0.00053 0.00028
Br20 -0.00032 -0.00059 -0.00005
Br21 0.00103 -0.00013 -0.00024
Br22 0.00103 -0.00038 -0.00025
Br23 -0.00115 -0.00011 0.00056
Br24 0.00050 0.00040 0.00055
Br25 -0.00005 -0.00045 -0.00019
Br26 -0.00089 -0.00028 -0.00061
Br27 -0.00059 0.00105 -0.00175
Br28 -0.00535 -0.00622 -0.00241
Br29 0.00066 0.00000 -0.00038
Br30 -0.00029 -0.00001 -0.00068
Br31 -0.00033 0.00077 0.00044
Br32 -0.00046 -0.00058 -0.00001
Br33 -0.00075 -0.00123 -0.00032
Br34 -0.00067 0.00093 0.00029
Br35 -0.00322 -0.00338 -0.00285
Br36 0.00005 0.00057 -0.00050
Te1 -0.00042 0.00198 0.00096
Te2 -0.00224 -0.00026 0.00089
Te3 0.00146 -0.00147 0.00034
Te4 0.00238 0.00109 0.00288
Te5 0.00200 -0.00075 -0.00064
Te6 0.00110 0.00105 -0.00106
Er1 -0.00092 0.00184 0.00217
Er2 -0.00101 -0.00092 0.00166
Er3 0.00057 -0.00016 -0.00107
Er4 -0.00451 -0.00846 -0.00446
Er5 -0.04309 0.01300 -0.02562
Er6 -0.00020 0.00040 -0.00161

Cl2 moved by 0.00297 0.01470 0.00001; energy -204815.324190
Cl1 -0.00023 -0.00067 0.00037
Cl2 -0.01170 -0.09098 0.00721
Cl3 0.00427 -0.00196 -0.00001
Cl4 -0.00063 0.00035 0.00085
Cl5 0.00119 0.00118 0.00133
Cl6 0.00060 0.00020 -0.00036
Cl7 -0.00081 -0.00072 0.00061
Cl8 -0.00038 0.00070 0.00027
K1 0.00028 -0.00019 0.00013
K2 0.00027 0.00061 -0.00004
Br1 0.00681 -0.00005 -0.00221
Br2 -0.00600 0.00912 -0.00465
Br3 0.00040 0.00179 -0.00222
Br4 0.00036 -0.00034 0.00025
Br5 -0.00054 0.00094 0.00025
Br6 0.00009 -0.00030 0.00063
Br7 -0.00167 0.00361 0.00687
Br8 0.00116 -0.00031 0.00072
Br9 0.00065 0.00068 -0.00006
Br10 -0.00032 -0.00173 0.00175
Br11 -0.00011 0.00044 0.00016
Br12 -0.00054 -0.00023 -0.00103
Br13 0.00014 0.00581 -0.00381
Br14 -0.00007 -0.00033 0.00022
Br15 -0.00024 -0.00001 0.00098
Br16 0.00036 0.00065 0.00033
Br17 -0.00041 0.00022 0.00008
Br18 -0.00012 0.00029 -0.00024
Br19 -0.00060 0.00088 -0.00014
Br20 -0.00049 -0.00175 0.00143
Br21 0.00076 0.00009 0.00045
Br22 0.00124 -0.00032 -0.00049
Br23 -0.00131 -0.00057 0.00079
Br24 0.00004 0.00123 0.00039
Br25 0.00066 0.00017 -0.00025
Br26 -0.00022 -0.00080 -0.00035
Br27 -0.00077 0.00123 -0.00176
Br28 0.00493 0.00652 0.00180
Br29 0.00017 0.00048 0.00068
Br30 0.00024 0.00053 -0.00129
Br31 -0.00062 0.00084 0.00023
Br32 -0.00015 0.00010 0.00038
Br33 -0.00053 -0.00120 0.00027
Br34 -0.00061 0.00082 0.00006
Br35 0.00309 0.00094 0.00268
Br36 0.00001 0.00108 -0.00066
Te1 -0.00020 0.00052 -0.00131
Te2 -0.00197 -0.00232 0.00354
Te3 0.00193 -0.00141 0.00108
Te4 0.00309 0.00147 -0.00240
Te5 0.00129 0.00068 -0.00313
Te6 0.00033 -0.00203 0.00045
Er1 -0.00059 -0.00007 -0.00280
Er2 -0.00123 -0.00203 0.00211
Er3 0.00059 -0.00116 -0.00138
Er4 0.01514 0.05040 0.00176
Er5 -0.01667 0.01800 -0.00871
Er6 -0.00036 -0.00111 -0.00178

Cl2 moved by -0.00297 -0.01470 -0.00001; energy -204815.324160
Cl1 -0.00006 -0.00155 0.00044
Cl2 0.01346 0.09525 -0.00606
Cl3 -0.00687 0.00275 -0.00034
Cl4 -0.00099 -0.00019 0.00097
Cl5 0.00079 0.00055 0.00124
Cl6 0.00075 -0.00064 -0.00052
Cl7 -0.00123 -0.00127 0.00105
Cl8 -0.00011 -0.00070 0.00078
K1 0.00021 0.00077 -0.00027
K2 0.00015 -0.00137 0.00031
Br1 -0.00522 -0.00015 0.00338
Br2 0.00544 -0.00761 0.00434
Br3 -0.00096 -0.00168 0.00354
Br4 0.00012 -0.00048 -0.00021
Br5 0.00001 0.00049 -0.00050
Br6 -0.00008 -0.00119 0.00038
Br7 0.00158 -0.00299 -0.00474
Br8 0.00041 -0.00019 -0.00014
Br9 0.00145 -0.00086 0.00091
Br10 -0.00108 0.00121 -0.00093
Br11 -0.00039 0.00028 -0.00185
Br12 0.00005 0.00023 -0.00013
Br13 0.00044 -0.00657 0.00341
Br14 0.00033 -0.00050 -0.00094
Br15 -0.00030 0.00004 0.00038
Br16 -0.00027 0.00141 0.00014
Br17 -0.00181 -0.00126 -0.00001
Br18 -0.00007 -0.00013 0.00005
Br19 -0.00046 0.00010 0.00015
Br20 -0.00025 -0.00003 -0.00022
Br21 0.00097 -0.00002 -0.00031
Br22 0.00058 -0.00057 0.00001
Br23 -0.00096 0.00026 0.00053
Br24 0.00059 -0.00019 0.00059
Br25 -0.00123 -0.00122 -0.00033
Br26 -0.00112 -0.00004 -0.00059
Br27 -0.00028 0.00088 -0.00132
Br28 -0.00658 -0.00914 -0.00371
Br29 0.00061 0.00006 -0.00128
Br30 -0.00085 -0.00039 0.00016
Br31 -0.00004 0.00056 0.00062
Br32 -0.00041 -0.00051 0.00001
Br33 -0.00079 -0.00110 -0.00042
Br34 -0.00068 0.00093 0.00034
Br35 -0.00259 -0.00061 -0.00346
Br36 0.00000 0.00011 -0.00005
Te1 -0.00080 0.00193 0.00184
Te2 -0.00109 0.00168 -0.00333
Te3 0.00165 -0.00103 -0.00078
Te4 0.00237 0.00062 0.00457
Te5 0.00227 -0.00161 -0.00090
Te6 0.00265 0.00306 -0.00061
Er1 -0.00070 0.00034 0.00348
Er2 -0.00105 0.00023 0.00073
Er3 0.00053 0.00069 -0.00165
Er4 -0.01712 -0.05244 -0.00328
Er5 0.01915 -0.01765 0.00674
Er6 -0.00014 0.00146 -0.00220

Cl2 moved by 0.00295 0.00002 0.01471; energy -204815.324507
Cl1 -0.00003 -0.00106 0.00059
Cl2 -0.04751 0.01400 -0.04117
Cl3 0.00498 0.00138 -0.00298
Cl4 -0.00083 0.00010 0.00117
Cl5 0.00097 0.00090 0.00160
Cl6 0.00078 -0.00013 -0.00022
Cl7 -0.00123 -0.00107 0.00117
Cl8 -0.00025 -0.00011 0.00076
K1 0.00026 0.00021 0.00007
K2 0.00016 -0.00017 -0.00074
Br1 0.00468 -0.00463 0.00212
Br2 -0.00052 -0.00495 -0.00170
Br3 -0.00173 -0.00280 0.00407
Br4 0.00001 -0.00054 0.00018
Br5 -0.00057 0.00106 0.00013
Br6 0.00017 -0.00023 0.00057
Br7 -0.00167 0.00625 0.00572
Br8 0.00135 0.00033 0.00059
Br9 0.00135 -0.00046 0.00063
Br10 0.00222 0.00055 0.00793
Br11 -0.00036 0.00047 -0.00042
Br12 -0.00026 0.00002 -0.00041
Br13 0.00042 -0.00248 -0.00002
Br14 -0.00009 -0.00037 0.00009
Br15 -0.00029 0.00010 0.00153
Br16 0.00012 0.00092 0.00045
Br17 -0.00118 -0.00059 -0.00010
Br18 -0.00006 0.00008 -0.00070
Br19 -0.00048 0.00034 -0.00038
Br20 -0.00039 -0.00113 0.00156
Br21 0.00065 0.00027 0.00038
Br22 0.00069 -0.00060 -0.00023
Br23 -0.00107 -0.00014 0.00081
Br24 0.00016 0.00058 0.00041
Br25 -0.00063 -0.00067 -0.00042
Br26 -0.00041 -0.00055 -0.00025
Br27 -0.00034 0.00102 -0.00115
Br28 0.00119 0.00121 -0.00008
Br29 0.00000 0.00067 -0.00017
Br30 -0.00039 -0.00017 -0.00022
Br31 -0.00029 0.00056 0.00038
Br32 -0.00009 0.00026 0.00036
Br33 -0.00067 -0.00091 0.00007
Br34 -0.00054 0.00064 0.00009
Br35 0.00243 0.00249 0.00033
Br36 -0.00006 0.00053 -0.00006
Te1 -0.00052 0.00001 -0.00074
Te2 -0.00207 0.00182 -0.00005
Te3 0.00188 -0.00058 -0.00043
Te4 0.00436 0.00019 -0.00002
Te5 0.00152 -0.00027 -0.00425
Te6 0.00196 0.00036 0.00121
Er1 -0.00118 -0.00299 -0.00070
Er2 -0.00121 -0.00060 0.00089
Er3 0.00054 -0.00017 -0.00232
Er4 0.00071 0.00177 0.00634
Er5 0.03367 -0.01080 0.02041
Er6 -0.00031 0.00009 -0.00269

Cl2 moved by -0.00295 -0.00002 -0.01471; energy -204815.324504
Cl1 -0.00026 -0.00116 0.00022
Cl2 0.04541 -0.01277 0.04139
Cl3 -0.00756 -0.00066 0.00262
Cl4 -0.00079 0.00006 0.00065
Cl5 0.00101 0.00083 0.00096
Cl6 0.00057 -0.00032 -0.00067
Cl7 -0.00081 -0.00092 0.00049
Cl8 -0.00024 0.00011 0.00029
K1 0.00023 0.00037 -0.00021
K2 0.00025 -0.00059 0.00102
Br1 -0.00292 0.00435 -0.00095
Br2 -0.00019 0.00669 0.00123
Br3 0.00124 0.00300 -0.00282
Br4 0.00046 -0.00028 -0.00014
Br5 0.00004 0.00037 -0.00038
Br6 -0.00015 -0.00125 0.00043
Br7 0.00160 -0.00572 -0.00358
Br8 0.00023 -0.00082 -0.00001
Br9 0.00075 0.00028 0.00023
Br10 -0.00351 -0.00106 -0.00678
Br11 -0.00012 0.00025 -0.00125
Br12 -0.00023 -0.00003 -0.00076
Br13 0.00021 0.00146 -0.00027
Br14 0.00035 -0.00046 -0.00081
Br15 -0.00024 -0.00007 -0.00017
Br16 -0.00002 0.00113 0.00002
Br17 -0.00104 -0.00043 0.00017
Br18 -0.00014 0.00008 0.00050
Br19 -0.00058 0.00063 0.00039
Br20 -0.00036 -0.00065 -0.00035
Br21 0.00107 -0.00020 -0.00023
Br22 0.00114 -0.00028 -0.00025
Br23 -0.00120 -0.00017 0.00051
Br24 0.00047 0.00046 0.00057
Br25 0.00007 -0.00037 -0.00015
Br26 -0.00093 -0.00030 -0.00069
Br27 -0.00071 0.00108 -0.00194
Br28 -0.00269 -0.00361 -0.00178
Br29 0.00077 -0.00013 -0.00045
Br30 -0.00022 0.00030 -0.00091
Br31 -0.00037 0.00084 0.00047
Br32 -0.00048 -0.00066 0.00003
Br33 -0.00063 -0.00139 -0.00020
Br34 -0.00075 0.00110 0.00030
Br35 -0.00199 -0.00215 -0.00117
Br36 0.00008 0.00066 -0.00065
Te1 -0.00048 0.00243 0.00127
Te2 -0.00097 -0.00251 0.00022
Te3 0.00170 -0.00183 0.00075
Te4 0.00106 0.00194 0.00214
Te5 0.00203 -0.00065 0.00021
Te6 0.00101 0.00066 -0.00136
Er1 -0.00013 0.00319 0.00140
Er2 -0.00107 -0.00121 0.00194
Er3 0.00058 -0.00030 -0.00072
Er4 -0.00075 -0.00003 -0.00734
Er5 -0.02964 0.01045 -0.02215
Er6 -0.00020 0.00027 -0.00129

Cl3 moved by 0.01500 0.00000 0.00004; energy -204815.324332
Cl1 -0.00013 -0.00130 0.00039
Cl2 0.01407 0.00327 0.00385
Cl3 -0.07178 0.03175 0.00408
Cl4 -0.00088 -0.00004 0.00088
Cl5 0.00091 0.00072 0.00120
Cl6 0.00068 -0.00042 -0.00053
Cl7 -0.00105 -0.00109 0.00085
Cl8 -0.00017 -0.00027 0.00060
K1 0.00024 0.00051 -0.00018
K2 0.00012 -0.00079 0.00048
Br1 -0.00148 0.00021 0.00504
Br2 0.01074 0.00343 0.00295
Br3 0.00163 -0.00278 0.00150
Br4 0.00034 -0.00046 -0.00001
Br5 0.00021 0.00044 -0.00043
Br6 -0.00007 -0.00103 0.00047
Br7 0.00560 -0.00070 -0.00136
Br8 0.00050 -0.00038 0.00005
Br9 0.00145 -0.00064 0.00058
Br10 0.00172 -0.00198 -0.00571
Br11 -0.00033 0.00032 -0.00135
Br12 -0.00006 0.00006 -0.00038
Br13 0.00030 -0.00046 -0.00019
Br14 0.00023 -0.00045 -0.00059
Br15 -0.00025 -0.00007 0.00026
Br16 -0.00008 0.00119 0.00014
Br17 -0.00133 -0.00075 0.00005
Br18 -0.00008 -0.00002 0.00009
Br19 -0.00050 0.00035 0.00015
Br20 -0.00059 -0.00039 0.00006
Br21 0.00108 -0.00024 -0.00029
Br22 0.00078 -0.00045 -0.00019
Br23 -0.00108 0.00000 0.00057
Br24 0.00048 0.00025 0.00053
Br25 -0.00041 -0.00066 -0.00025
Br26 -0.00094 -0.00022 -0.00056
Br27 -0.00045 0.00100 -0.00152
Br28 -0.00238 -0.00464 -0.00129
Br29 0.00066 0.00003 -0.00042
Br30 -0.00041 -0.00006 -0.00047
Br31 -0.00021 0.00062 0.00051
Br32 -0.00041 -0.00055 0.00005
Br33 -0.00071 -0.00120 -0.00020
Br34 -0.00066 0.00088 0.00031
Br35 0.00001 -0.00146 -0.00179
Br36 0.00003 0.00042 -0.00029
Te1 -0.00061 0.00189 0.00078
Te2 -0.00202 0.00093 0.00053
Te3 0.00159 -0.00118 -0.00023
Te4 0.00235 0.00131 0.00303
Te5 0.00197 -0.00091 -0.00084
Te6 0.00163 0.00154 -0.00060
Er1 -0.00036 0.00185 0.00161
Er2 -0.00117 -0.00061 0.00120
Er3 0.00057 0.00013 -0.00140
Er4 0.02659 -0.02255 0.01098
Er5 0.01432 -0.00509 -0.02071
Er6 -0.00020 0.00073 -0.00195

Cl3 moved by -0.01500 0.00000 -0.00004; energy -204815.324378
Cl1 -0.00015 -0.00092 0.00043
Cl2 -0.01437 -0.00237 -0.00322
Cl3 0.06760 -0.02956 -0.00668
Cl4 -0.00074 0.00019 0.00094
Cl5 0.00107 0.00100 0.00137
Cl6 0.00066 -0.00002 -0.00035
Cl7 -0.00100 -0.00091 0.00081
Cl8 -0.00031 0.00027 0.00045
K1 0.00025 0.00008 0.00004
K2 0.00029 0.00002 -0.00020
Br1 0.00319 -0.00046 -0.00395
Br2 -0.01135 -0.00170 -0.00332
Br3 -0.00223 0.00295 -0.00017
Br4 0.00013 -0.00037 0.00005
Br5 -0.00073 0.00099 0.00017
Br6 0.00009 -0.00045 0.00053
Br7 -0.00567 0.00131 0.00350
Br8 0.00108 -0.00011 0.00053
Br9 0.00065 0.00046 0.00028
Br10 -0.00313 0.00149 0.00662
Br11 -0.00015 0.00040 -0.00033
Br12 -0.00043 -0.00006 -0.00079
Br13 0.00032 -0.00056 -0.00011
Br14 0.00003 -0.00038 -0.00012
Br15 -0.00029 0.00010 0.00112
Br16 0.00018 0.00086 0.00033
Br17 -0.00089 -0.00029 0.00002
Br18 -0.00011 0.00018 -0.00029
Br19 -0.00056 0.00062 -0.00014
Br20 -0.00015 -0.00139 0.00119
Br21 0.00064 0.00032 0.00043
Br22 0.00104 -0.00044 -0.00029
Br23 -0.00119 -0.00031 0.00076
Br24 0.00015 0.00079 0.00044
Br25 -0.00015 -0.00039 -0.00032
Br26 -0.00040 -0.00062 -0.00038
Br27 -0.00060 0.00111 -0.00155
Br28 0.00078 0.00220 -0.00060
Br29 0.00011 0.00051 -0.00020
Br30 -0.00021 0.00019 -0.00065
Br31 -0.00045 0.00078 0.00034
Br32 -0.00015 0.00015 0.00034
Br33 -0.00060 -0.00109 0.00006
Br34 -0.00063 0.00086 0.00009
Br35 0.00043 0.00178 0.00091
Br36 -0.00001 0.00077 -0.00042
Te1 -0.00040 0.00055 -0.00025
Te2 -0.00101 -0.00159 -0.00036
Te3 0.00199 -0.00124 0.00052
Te4 0.00307 0.00079 -0.00088
Te5 0.00159 -0.00002 -0.00322
Te6 0.00136 -0.00051 0.00046
Er1 -0.00095 -0.00164 -0.00090
Er2 -0.00111 -0.00118 0.00163
Er3 0.00056 -0.00060 -0.00164
Er4 -0.02464 0.02254 -0.01093
Er5 -0.01219 0.00531 0.01993
Er6 -0.00030 -0.00037 -0.00204

Cl3 moved by 0.00297 0.01470 0.00001; energy -204815.324671
Cl1 -0.00019 -0.00088 0.00038
Cl2 0.00266 -0.00140 0.00197
Cl3 0.01468 -0.03124 0.01403
Cl4 -0.00071 0.00022 0.00085
Cl5 0.00110 0.00103 0.00129
Cl6 0.00063 0.00000 -0.00041
Cl7 -0.00090 -0.00085 0.00068
Cl8 -0.00033 0.00040 0.00037
K1 0.00026 0.00003 0.00007
K2 0.00019 0.00010 0.00023
Br1 0.00090 -0.00222 -0.00193
Br2 -0.00220 0.00101 -0.00325
Br3 -0.00244 0.00286 -0.00042
Br4 0.00038 -0.00037 0.00010
Br5 -0.00036 0.00077 0.00007
Br6 0.00006 -0.00052 0.00053
Br7 -0.00024 0.00027 0.00225
Br8 0.00103 -0.00033 0.00055
Br9 0.00063 0.00057 0.00024
Br10 -0.00082 -0.00009 0.00084
Br11 -0.00007 0.00037 -0.00022
Br12 -0.00044 -0.00014 -0.00078
Br13 0.00032 -0.00072 -0.00038
Br14 0.00006 -0.00038 -0.00013
Br15 -0.00023 0.00000 0.00068
Br16 0.00021 0.00083 0.00027
Br17 -0.00076 -0.00014 0.00006
Br18 -0.00017 0.00036 -0.00016
Br19 -0.00055 0.00066 -0.00015
Br20 -0.00045 -0.00160 0.00157
Br21 0.00067 0.00018 0.00049
Br22 0.00119 -0.00036 -0.00032
Br23 -0.00125 -0.00039 0.00073
Br24 0.00010 0.00094 0.00043
Br25 -0.00001 -0.00022 -0.00032
Br26 -0.00042 -0.00064 -0.00045
Br27 -0.00067 0.00114 -0.00169
Br28 -0.00254 0.00669 -0.00155
Br29 0.00010 0.00037 0.00000
Br30 -0.00013 0.00023 -0.00077
Br31 -0.00052 0.00091 0.00042
Br32 -0.00016 0.00006 0.00041
Br33 -0.00063 -0.00132 0.00014
Br34 -0.00063 0.00081 0.00012
Br35 -0.00122 0.00277 0.00445
Br36 0.00000 0.00087 -0.00054
Te1 -0.00047 0.00084 -0.00032
Te2 -0.00140 -0.00231 0.00023
Te3 0.00182 -0.00126 0.00069
Te4 0.00213 0.00174 -0.00185
Te5 0.00152 0.00011 -0.00225
Te6 0.00111 -0.00126 0.00052
Er1 0.00003 0.00010 -0.00205
Er2 -0.00108 -0.00157 0.00187
Er3 0.00057 -0.00072 -0.00139
Er4 -0.01335 0.01805 -0.00758
Er5 0.00329 0.00613 -0.00679
Er6 -0.00030 -0.00050 -0.00183

Cl3 moved by -0.00297 -0.01470 -0.00001; energy -204815.324668
Cl1 -0.00009 -0.00134 0.00043
Cl2 -0.00302 0.00220 -0.00146
Cl3 -0.01776 0.03201 -0.01411
Cl4 -0.00090 -0.00006 0.00097
Cl5 0.00088 0.00070 0.00128
Cl6 0.00072 -0.00044 -0.00048
Cl7 -0.00115 -0.00114 0.00098
Cl8 -0.00016 -0.00040 0.00068
K1 0.00023 0.00055 -0.00021
K2 0.00022 -0.00086 0.00005
Br1 0.00083 0.00199 0.00303
Br2 0.00146 0.00070 0.00284
Br3 0.00183 -0.00270 0.00176
Br4 0.00010 -0.00045 -0.00007
Br5 -0.00018 0.00066 -0.00032
Br6 -0.00004 -0.00096 0.00047
Br7 0.00011 0.00039 -0.00004
Br8 0.00054 -0.00017 0.00003
Br9 0.00146 -0.00074 0.00062
Br10 -0.00054 -0.00043 -0.00001
Br11 -0.00042 0.00035 -0.00146
Br12 -0.00005 0.00013 -0.00039
Br13 0.00030 -0.00031 0.00008
Br14 0.00020 -0.00045 -0.00059
Br15 -0.00030 0.00003 0.00068
Br16 -0.00012 0.00122 0.00020
Br17 -0.00146 -0.00089 0.00001
Br18 -0.00002 -0.00020 -0.00004
Br19 -0.00051 0.00031 0.00017
Br20 -0.00029 -0.00018 -0.00034
Br21 0.00106 -0.00011 -0.00034
Br22 0.00063 -0.00052 -0.00016
Br23 -0.00102 0.00008 0.00059
Br24 0.00054 0.00010 0.00054
Br25 -0.00055 -0.00083 -0.00025
Br26 -0.00092 -0.00020 -0.00049
Br27 -0.00038 0.00097 -0.00139
Br28 0.00107 -0.00939 -0.00028
Br29 0.00067 0.00017 -0.00061
Br30 -0.00048 -0.00010 -0.00035
Br31 -0.00014 0.00050 0.00043
Br32 -0.00040 -0.00046 -0.00002
Br33 -0.00068 -0.00098 -0.00028
Br34 -0.00066 0.00093 0.00028
Br35 0.00160 -0.00238 -0.00519
Br36 0.00002 0.00032 -0.00018
Te1 -0.00054 0.00161 0.00085
Te2 -0.00164 0.00162 -0.00006
Te3 0.00176 -0.00117 -0.00038
Te4 0.00332 0.00035 0.00397
Te5 0.00203 -0.00104 -0.00178
Te6 0.00187 0.00229 -0.00067
Er1 -0.00133 0.00016 0.00273
Er2 -0.00120 -0.00023 0.00097
Er3 0.00055 0.00025 -0.00165
Er4 0.01366 -0.01634 0.00661
Er5 -0.00052 -0.00594 0.00449
Er6 -0.00020 0.00086 -0.00215

Cl3 moved by 0.00295 0.00002 0.01471; energy -204815.324154
Cl1 -0.00001 -0.00108 0.00062
Cl2 0.00059 0.00153 -0.00147
Cl3 -0.00892 0.01952 -0.09655
Cl4 -0.00085 0.00009 0.00122
Cl5 0.00094 0.00086 0.00162
Cl6 0.00080 -0.00012 -0.00020
Cl7 -0.00133 -0.00113 0.00131
Cl8 -0.00020 -0.00023 0.00082
K1 0.00027 0.00027 0.00004
K2 0.00032 -0.00036 -0.00047
Br1 0.00462 -0.00421 0.01120
Br2 -0.00003 -0.00070 0.00057
Br3 0.00178 -0.00362 0.00096
Br4 -0.00014 -0.00065 0.00023
Br5 -0.00059 0.00108 -0.00001
Br6 0.00016 -0.00029 0.00058
Br7 0.00033 0.00159 -0.00025
Br8 0.00125 0.00028 0.00058
Br9 0.00172 -0.00094 0.00068
Br10 -0.00201 0.00195 0.00618
Br11 -0.00024 0.00050 -0.00094
Br12 -0.00015 0.00002 -0.00025
Br13 0.00052 -0.00047 -0.00073
Br14 -0.00013 -0.00035 0.00021
Br15 -0.00067 -0.00008 0.00291
Br16 0.00025 0.00079 0.00041
Br17 -0.00120 -0.00063 -0.00011
Br18 -0.00001 0.00003 -0.00075
Br19 -0.00047 0.00029 -0.00036
Br20 0.00009 0.00003 0.00860
Br21 0.00067 0.00034 0.00057
Br22 0.00053 -0.00061 -0.00029
Br23 -0.00116 -0.00024 0.00089
Br24 0.00018 0.00052 0.00041
Br25 -0.00067 -0.00069 -0.00044
Br26 -0.00074 -0.00034 -0.00025
Br27 -0.00025 0.00114 -0.00095
Br28 -0.00173 -0.00158 -0.00325
Br29 -0.00011 0.00066 -0.00011
Br30 -0.00028 -0.00003 -0.00044
Br31 -0.00030 0.00030 0.00031
Br32 -0.00002 0.00026 0.00045
Br33 -0.00055 -0.00057 -0.00011
Br34 -0.00053 0.00061 0.00021
Br35 -0.00008 0.00373 0.00168
Br36 -0.00005 0.00046 0.00001
Te1 -0.00062 0.00012 -0.00097
Te2 -0.00198 0.00259 0.00167
Te3 0.00190 -0.00041 -0.00106
Te4 0.00297 -0.00238 0.00066
Te5 0.00210 0.00002 -0.00714
Te6 0.00201 0.00060 0.00122
Er1 -0.00089 -0.00259 -0.00128
Er2 -0.00145 -0.00044 0.00070
Er3 0.00056 -0.00016 -0.00247
Er4 0.02700 -0.01752 0.02412
Er5 -0.02292 0.00209 0.05200
Er6 -0.00029 0.00020 -0.00280

Cl3 moved by -0.00295 -0.00002 -0.01471; energy -204815.324177
Cl1 -0.00028 -0.00114 0.00019
Cl2 -0.00104 -0.00071 0.00193
Cl3 0.00736 -0.01843 0.09391
Cl4 -0.00077 0.00006 0.00060
Cl5 0.00105 0.00087 0.00095
Cl6 0.00054 -0.00033 -0.00069
Cl7 -0.00071 -0.00086 0.00034
Cl8 -0.00029 0.00023 0.00023
K1 0.00023 0.00031 -0.00018
K2 0.00009 -0.00040 0.00074
Br1 -0.00279 0.00383 -0.00973
Br2 -0.00071 0.00244 -0.00104
Br3 -0.00238 0.00382 0.00041
Br4 0.00061 -0.00017 -0.00019
Br5 0.00007 0.00035 -0.00024
Br6 -0.00015 -0.00119 0.00043
Br7 -0.00046 -0.00095 0.00248
Br8 0.00033 -0.00077 0.00000
Br9 0.00037 0.00077 0.00018
Br10 0.00064 -0.00243 -0.00526
Br11 -0.00025 0.00022 -0.00073
Br12 -0.00034 -0.00003 -0.00092
Br13 0.00010 -0.00055 0.00045
Br14 0.00039 -0.00048 -0.00094
Br15 0.00015 0.00012 -0.00159
Br16 -0.00016 0.00126 0.00006
Br17 -0.00101 -0.00039 0.00018
Br18 -0.00018 0.00014 0.00055
Br19 -0.00059 0.00068 0.00037
Br20 -0.00084 -0.00185 -0.00767
Br21 0.00106 -0.00027 -0.00042
Br22 0.00130 -0.00027 -0.00019
Br23 -0.00111 -0.00007 0.00043
Br24 0.00046 0.00053 0.00056
Br25 0.00011 -0.00036 -0.00013
Br26 -0.00060 -0.00051 -0.00069
Br27 -0.00080 0.00096 -0.00214
Br28 0.00018 -0.00079 0.00140
Br29 0.00089 -0.00013 -0.00051
Br30 -0.00034 0.00016 -0.00068
Br31 -0.00036 0.00111 0.00055
Br32 -0.00055 -0.00066 -0.00006
Br33 -0.00077 -0.00173 -0.00003
Br34 -0.00076 0.00113 0.00019
Br35 0.00049 -0.00338 -0.00253
Br36 0.00007 0.00073 -0.00072
Te1 -0.00038 0.00232 0.00152
Te2 -0.00105 -0.00329 -0.00154
Te3 0.00168 -0.00199 0.00138
Te4 0.00246 0.00454 0.00144
Te5 0.00144 -0.00096 0.00318
Te6 0.00097 0.00041 -0.00136
Er1 -0.00043 0.00281 0.00200
Er2 -0.00082 -0.00136 0.00214
Er3 0.00056 -0.00031 -0.00057
Er4 -0.02607 0.01845 -0.02514
Er5 0.02363 -0.00166 -0.05168
Er6 -0.00022 0.00016 -0.00119

Cl4 moved by 0.01500 0.00000 0.00004; energy -204815.324365
Cl1 0.01298 -0.00364 0.00383
Cl2 -0.00020 0.00059 0.00022
Cl3 -0.00132 0.00049 -0.00021
Cl4 -0.06781 -0.02933 0.00487
Cl5 -0.00228 0.00070 0.00653
Cl6 0.01283 -0.00297 0.00337
Cl7 0.00526 0.00033 -0.00223
Cl8 0.00197 0.00252 -0.00622
K1 0.00013 0.00071 0.00040
K2 0.00020 -0.00060 0.00002
Br1 0.00080 -0.00003 0.00052
Br2 -0.00034 0.00105 -0.00029
Br3 -0.00037 0.00035 0.00065
Br4 0.00050 -0.00029 -0.00017
Br5 -0.00021 0.00077 -0.00015
Br6 0.00207 0.00221 0.00125
Br7 -0.00009 0.00041 0.00113
Br8 0.00124 0.00034 0.00047
Br9 0.00072 0.00005 0.00018
Br10 -0.00062 -0.00002 0.00052
Br11 -0.00005 0.00033 -0.00064
Br12 -0.00031 0.00000 -0.00099
Br13 0.00041 -0.00047 -0.00039
Br14 0.00013 -0.00048 -0.00042
Br15 -0.00025 0.00013 0.00085
Br16 -0.00016 0.00125 0.00024
Br17 -0.00123 -0.00067 -0.00006
Br18 -0.00011 0.00011 -0.00053
Br19 -0.00086 -0.00001 -0.00032
Br20 -0.00036 -0.00077 0.00077
Br21 0.00073 0.00002 0.00013
Br22 0.00112 -0.00019 -0.00059
Br23 -0.00097 0.00013 0.00071
Br24 0.00037 0.00038 0.00041
Br25 -0.00052 -0.00070 -0.00036
Br26 -0.00082 -0.00026 -0.00044
Br27 -0.00249 0.00461 -0.00182
Br28 -0.00071 -0.00118 -0.00090
Br29 0.00029 0.00038 -0.00021
Br30 -0.00003 0.00031 -0.00066
Br31 -0.00048 0.00108 0.00026
Br32 -0.00015 -0.00013 0.00028
Br33 -0.00070 -0.00122 0.00005
Br34 -0.00068 0.00084 0.00005
Br35 0.00023 0.00034 -0.00036
Br36 -0.00027 0.00229 -0.00180
Te1 -0.00103 -0.00007 0.00073
Te2 -0.00157 -0.00099 0.00061
Te3 0.00169 -0.00114 0.00198
Te4 0.00259 0.00108 0.00063
Te5 0.00192 -0.00152 -0.00253
Te6 0.00165 0.00093 0.00093
Er1 -0.00070 -0.00011 0.00011
Er2 -0.00085 -0.00292 0.00276
Er3 0.02468 0.02131 0.00850
Er4 0.00000 0.00048 -0.00044
Er5 0.00133 -0.00044 -0.00094
Er6 0.01270 0.00364 -0.02030

Cl4 moved by -0.01500 0.00000 -0.00004; energy -204815.324398
Cl1 -0.01316 0.00135 -0.00289
Cl2 -0.00022 0.00023 0.00027
Cl3 -0.00119 0.00026 -0.00016
Cl4 0.06451 0.02808 -0.00518
Cl5 0.00421 0.00101 -0.00403
Cl6 -0.01139 0.00252 -0.00418
Cl7 -0.00724 -0.00227 0.00381
Cl8 -0.00249 -0.00254 0.00730
K1 0.00037 -0.00013 -0.00053
K2 0.00022 -0.00017 0.00026
Br1 0.00094 -0.00024 0.00063
Br2 -0.00035 0.00068 -0.00014
Br3 -0.00020 -0.00022 0.00070
Br4 -0.00002 -0.00053 0.00021
Br5 -0.00032 0.00066 -0.00010
Br6 -0.00209 -0.00374 -0.00027
Br7 -0.00002 0.00025 0.00108
Br8 0.00033 -0.00083 0.00011
Br9 0.00138 -0.00023 0.00068
Br10 -0.00077 -0.00047 0.00038
Br11 -0.00044 0.00039 -0.00104
Br12 -0.00018 -0.00001 -0.00018
Br13 0.00022 -0.00055 0.00010
Br14 0.00013 -0.00036 -0.00030
Br15 -0.00028 -0.00010 0.00051
Br16 0.00026 0.00080 0.00023
Br17 -0.00099 -0.00036 0.00013
Br18 -0.00009 0.00005 0.00033
Br19 -0.00020 0.00097 0.00037
Br20 -0.00039 -0.00101 0.00044
Br21 0.00099 0.00005 0.00002
Br22 0.00071 -0.00069 0.00011
Br23 -0.00129 -0.00044 0.00062
Br24 0.00027 0.00066 0.00056
Br25 -0.00004 -0.00036 -0.00021
Br26 -0.00053 -0.00058 -0.00050
Br27 0.00138 -0.00254 -0.00129
Br28 -0.00083 -0.00128 -0.00097
Br29 0.00048 0.00016 -0.00040
Br30 -0.00059 -0.00018 -0.00046
Br31 -0.00018 0.00033 0.00059
Br32 -0.00042 -0.00026 0.00010
Br33 -0.00062 -0.00108 -0.00019
Br34 -0.00061 0.00089 0.00035
Br35 0.00019 -0.00001 -0.00048
Br36 0.00032 -0.00109 0.00104
Te1 0.00003 0.00249 -0.00021
Te2 -0.00146 0.00031 -0.00044
Te3 0.00186 -0.00125 -0.00168
Te4 0.00286 0.00104 0.00150
Te5 0.00164 0.00059 -0.00151
Te6 0.00133 0.00010 -0.00109
Er1 -0.00060 0.00032 0.00058
Er2 -0.00144 0.00114 0.00009
Er3 -0.02158 -0.02023 -0.01050
Er4 -0.00005 0.00113 -0.00059
Er5 0.00123 0.00055 -0.00097
Er6 -0.01361 -0.00332 0.01739

Cl4 moved by 0.00297 0.01470 0.00001; energy -204815.324487
Cl1 0.00230 -0.00394 0.00011
Cl2 -0.00016 0.00071 0.00025
Cl3 -0.00138 0.00056 -0.00015
Cl4 -0.04280 -0.04466 -0.01283
Cl5 -0.00006 -0.00142 0.00658
Cl6 0.00762 -0.00156 0.00397
Cl7 0.00182 -0.00087 -0.00145
Cl8 0.00059 0.00092 -0.00195
K1 0.00024 0.00096 -0.00001
K2 0.00018 -0.00074 -0.00007
Br1 0.00074 0.00004 0.00056
Br2 -0.00032 0.00117 -0.00028
Br3 -0.00038 0.00041 0.00064
Br4 0.00046 -0.00033 -0.00028
Br5 -0.00037 0.00080 -0.00016
Br6 0.00290 0.00310 0.00175
Br7 -0.00020 0.00049 0.00125
Br8 0.00139 0.00065 0.00056
Br9 0.00065 -0.00010 0.00005
Br10 -0.00055 0.00022 0.00061
Br11 0.00005 0.00024 -0.00056
Br12 -0.00047 0.00002 -0.00143
Br13 0.00044 -0.00045 -0.00051
Br14 0.00012 -0.00065 -0.00015
Br15 -0.00018 0.00038 0.00085
Br16 -0.00039 0.00149 0.00020
Br17 -0.00133 -0.00078 -0.00003
Br18 -0.00013 0.00007 -0.00026
Br19 -0.00056 -0.00049 -0.00103
Br20 -0.00035 -0.00068 0.00088
Br21 0.00051 0.00011 0.00018
Br22 0.00118 -0.00020 -0.00080
Br23 -0.00083 0.00040 0.00075
Br24 0.00045 0.00023 0.00038
Br25 -0.00065 -0.00082 -0.00035
Br26 -0.00095 -0.00003 -0.00040
Br27 0.00079 0.01191 -0.00090
Br28 -0.00062 -0.00113 -0.00078
Br29 0.00017 0.00048 -0.00005
Br30 0.00011 0.00028 -0.00092
Br31 -0.00054 0.00116 0.00010
Br32 -0.00004 0.00007 0.00024
Br33 -0.00070 -0.00126 0.00007
Br34 -0.00070 0.00070 -0.00011
Br35 0.00023 0.00052 -0.00022
Br36 0.00147 0.00437 -0.00656
Te1 -0.00077 -0.00129 0.00023
Te2 -0.00153 -0.00100 0.00097
Te3 0.00242 0.00009 0.00389
Te4 0.00265 0.00103 0.00029
Te5 0.00218 -0.00280 -0.00294
Te6 0.00183 0.00126 0.00049
Er1 -0.00077 -0.00068 -0.00022
Er2 -0.00182 -0.00157 0.00450
Er3 0.02275 0.02503 0.00932
Er4 0.00001 0.00023 -0.00061
Er5 0.00134 -0.00080 -0.00109
Er6 0.00196 0.00816 -0.00260

Cl4 moved by -0.00297 -0.01470 -0.00001; energy -204815.324495
Cl1 -0.00262 0.00173 0.00070
Cl2 -0.00026 0.00011 0.00024
Cl3 -0.00113 0.00019 -0.00022
Cl4 0.03957 0.04403 0.01418
Cl5 0.00202 0.00309 -0.00405
Cl6 -0.00618 0.00113 -0.00482
Cl7 -0.00384 -0.00112 0.00311
Cl8 -0.00107 -0.00089 0.00291
K1 0.00025 -0.00038 -0.00013
K2 0.00023 -0.00003 0.00034
Br1 0.00100 -0.00031 0.00058
Br2 -0.00038 0.00057 -0.00015
Br3 -0.00019 -0.00028 0.00072
Br4 0.00002 -0.00050 0.00032
Br5 -0.00016 0.00063 -0.00009
Br6 -0.00298 -0.00467 -0.00080
Br7 0.00010 0.00016 0.00095
Br8 0.00017 -0.00115 0.00001
Br9 0.00145 -0.00007 0.00081
Br10 -0.00083 -0.00072 0.00029
Br11 -0.00054 0.00049 -0.00112
Br12 -0.00002 -0.00003 0.00026
Br13 0.00019 -0.00057 0.00021
Br14 0.00014 -0.00018 -0.00057
Br15 -0.00035 -0.00034 0.00052
Br16 0.00049 0.00056 0.00027
Br17 -0.00089 -0.00025 0.00010
Br18 -0.00006 0.00010 0.00005
Br19 -0.00050 0.00146 0.00107
Br20 -0.00039 -0.00110 0.00034
Br21 0.00122 -0.00004 -0.00003
Br22 0.00064 -0.00068 0.00033
Br23 -0.00143 -0.00071 0.00058
Br24 0.00019 0.00082 0.00059
Br25 0.00009 -0.00023 -0.00023
Br26 -0.00038 -0.00082 -0.00054
Br27 -0.00178 -0.00947 -0.00213
Br28 -0.00092 -0.00133 -0.00109
Br29 0.00060 0.00006 -0.00057
Br30 -0.00072 -0.00014 -0.00020
Br31 -0.00011 0.00025 0.00076
Br32 -0.00053 -0.00047 0.00015
Br33 -0.00061 -0.00104 -0.00021
Br34 -0.00059 0.00104 0.00051
Br35 0.00019 -0.00019 -0.00063
Br36 -0.00148 -0.00325 0.00599
Te1 -0.00024 0.00375 0.00028
Te2 -0.00151 0.00032 -0.00079
Te3 0.00115 -0.00245 -0.00361
Te4 0.00279 0.00110 0.00185
Te5 0.00137 0.00185 -0.00112
Te6 0.00115 -0.00024 -0.00063
Er1 -0.00053 0.00090 0.00092
Er2 -0.00044 -0.00026 -0.00168
Er3 -0.02015 -0.02492 -0.01173
Er4 -0.00006 0.00139 -0.00042
Er5 0.00122 0.00092 -0.00082
Er6 -0.00237 -0.00778 -0.00158

Cl4 moved by 0.00295 0.00002 0.01471; energy -204815.324155
Cl1 0.00046 -0.00223 -0.00116
Cl2 -0.00007 0.00035 0.00047
Cl3 -0.00130 0.00035 0.00012
Cl4 -0.00823 -0.02034 -0.09768
Cl5 0.00545 0.00606 0.01388
Cl6 0.00112 0.00151 0.00011
Cl7 -0.00093 -0.00229 -0.00129
Cl8 -0.00137 -0.00305 0.00706
K1 0.00040 0.00028 -0.00065
K2 0.00022 -0.00034 0.00026
Br1 0.00083 -0.00012 0.00089
Br2 -0.00022 0.00073 0.00003
Br3 -0.00013 -0.00037 0.00075
Br4 -0.00009 -0.00074 0.00007
Br5 -0.00071 0.00098 0.00012
Br6 0.00202 0.00281 0.00072
Br7 -0.00040 0.00049 0.00159
Br8 0.00145 0.00059 0.00053
Br9 0.00158 -0.00058 0.00078
Br10 -0.00064 -0.00002 0.00067
Br11 -0.00014 0.00035 -0.00047
Br12 -0.00025 -0.00020 -0.00067
Br13 0.00004 -0.00060 0.00048
Br14 0.00035 -0.00041 -0.00099
Br15 -0.00016 0.00007 0.00009
Br16 -0.00006 0.00114 0.00009
Br17 -0.00090 -0.00026 0.00020
Br18 -0.00047 0.00029 0.00234
Br19 0.00009 -0.00048 0.00879
Br20 -0.00031 -0.00071 0.00026
Br21 0.00047 0.00021 0.00000
Br22 0.00073 -0.00071 0.00029
Br23 -0.00127 -0.00017 0.00059
Br24 0.00027 0.00064 0.00071
Br25 -0.00039 -0.00061 -0.00009
Br26 -0.00103 -0.00029 -0.00063
Br27 -0.00146 0.00187 -0.00400
Br28 -0.00052 -0.00131 -0.00035
Br29 0.00043 0.00035 -0.00022
Br30 -0.00086 -0.00035 -0.00029
Br31 -0.00001 0.00021 0.00074
Br32 -0.00027 0.00022 0.00006
Br33 -0.00054 -0.00094 -0.00009
Br34 -0.00049 0.00017 0.00015
Br35 0.00016 0.00028 -0.00008
Br36 -0.00044 -0.00379 0.00259
Te1 -0.00089 -0.00169 0.00190
Te2 -0.00167 0.00071 -0.00130
Te3 0.00182 0.00251 0.00003
Te4 0.00298 0.00022 -0.00023
Te5 0.00227 -0.00056 -0.00077
Te6 0.00183 -0.00005 -0.00526
Er1 -0.00100 -0.00035 -0.00033
Er2 -0.00134 0.00214 -0.00070
Er3 0.02534 0.01638 0.02330
Er4 -0.00002 0.00076 -0.00147
Er5 0.00124 0.00010 -0.00170
Er6 -0.02298 0.00079 0.04974

Cl4 moved by -0.00295 -0.00002 -0.01471; energy -204815.324144
Cl1 -0.00077 0.00000 0.00194
Cl2 -0.00035 0.00047 0.00002
Cl3 -0.00121 0.00041 -0.00050
Cl4 0.00752 0.02005 0.09712
Cl5 -0.00337 -0.00418 -0.01093
Cl6 0.00018 -0.00196 -0.00104
Cl7 -0.00113 0.00030 0.00298
Cl8 0.00089 0.00303 -0.00598
K1 0.00009 0.00030 0.00051
K2 0.00019 -0.00042 0.00002
Br1 0.00091 -0.00015 0.00025
Br2 -0.00048 0.00100 -0.00046
Br3 -0.00043 0.00050 0.00061
Br4 0.00057 -0.00008 -0.00003
Br5 0.00018 0.00045 -0.00037
Br6 -0.00203 -0.00435 0.00029
Br7 0.00030 0.00017 0.00061
Br8 0.00011 -0.00110 0.00004
Br9 0.00052 0.00039 0.00007
Br10 -0.00075 -0.00047 0.00023
Br11 -0.00035 0.00037 -0.00121
Br12 -0.00024 0.00019 -0.00050
Br13 0.00059 -0.00042 -0.00078
Br14 -0.00010 -0.00042 0.00029
Br15 -0.00037 -0.00004 0.00128
Br16 0.00016 0.00091 0.00039
Br17 -0.00132 -0.00077 -0.00013
Br18 0.00028 -0.00013 -0.00260
Br19 -0.00116 0.00149 -0.00910
Br20 -0.00044 -0.00107 0.00095
Br21 0.00126 -0.00014 0.00015
Br22 0.00109 -0.00017 -0.00078
Br23 -0.00099 -0.00014 0.00074
Br24 0.00037 0.00040 0.00027
Br25 -0.00017 -0.00043 -0.00048
Br26 -0.00031 -0.00056 -0.00031
Br27 0.00042 0.00014 0.00093
Br28 -0.00102 -0.00115 -0.00153
Br29 0.00034 0.00019 -0.00039
Br30 0.00025 0.00048 -0.00084
Br31 -0.00065 0.00120 0.00011
Br32 -0.00029 -0.00062 0.00032
Br33 -0.00077 -0.00135 -0.00005
Br34 -0.00080 0.00158 0.00025
Br35 0.00026 0.00004 -0.00076
Br36 0.00045 0.00495 -0.00331
Te1 -0.00012 0.00414 -0.00141
Te2 -0.00137 -0.00138 0.00149
Te3 0.00176 -0.00497 0.00022
Te4 0.00247 0.00189 0.00239
Te5 0.00128 -0.00035 -0.00327
Te6 0.00114 0.00109 0.00520
Er1 -0.00030 0.00058 0.00102
Er2 -0.00095 -0.00393 0.00357
Er3 -0.02325 -0.01619 -0.02630
Er4 -0.00002 0.00086 0.00044
Er5 0.00132 0.00002 -0.00020
Er6 0.02065 -0.00063 -0.05144

Cl5 moved by 0.01500 0.00000 0.00004; energy -204815.324322
Cl1 0.01752 -0.00413 0.00171
Cl2 -0.00020 0.00061 0.00022
Cl3 -0.00134 0.00050 -0.00023
Cl4 -0.00402 -0.00030 0.00612
Cl5 -0.07467 -0.02675 -0.00469
Cl6 0.01317 -0.00315 0.00088
Cl7 0.00395 -0.00071 -0.00547
Cl8 0.00404 0.00358 -0.00330
K1 0.00032 0.00071 0.00025
K2 0.00019 -0.00064 0.00008
Br1 0.00080 -0.00003 0.00053
Br2 -0.00033 0.00103 -0.00027
Br3 -0.00039 0.00041 0.00064
Br4 0.00045 -0.00026 -0.00019
Br5 -0.00011 0.00259 0.00143
Br6 -0.00004 -0.00087 0.00036
Br7 -0.00015 0.00050 0.00120
Br8 0.00082 -0.00013 0.00033
Br9 0.00066 0.00002 0.00011
Br10 -0.00065 -0.00007 0.00049
Br11 0.00008 -0.00090 -0.00127
Br12 -0.00021 0.00008 -0.00098
Br13 0.00046 -0.00046 -0.00050
Br14 0.00000 -0.00044 -0.00002
Br15 -0.00029 0.00006 0.00083
Br16 -0.00012 0.00122 0.00024
Br17 -0.00123 -0.00067 -0.00005
Br18 -0.00018 0.00014 -0.00037
Br19 -0.00042 0.00012 -0.00029
Br20 -0.00043 -0.00071 0.00061
Br21 0.00082 0.00003 0.00016
Br22 0.00110 -0.00024 -0.00062
Br23 -0.00097 0.00008 0.00069
Br24 0.00036 0.00038 0.00043
Br25 -0.00053 -0.00070 -0.00037
Br26 -0.00082 -0.00025 -0.00047
Br27 -0.00220 0.00186 -0.00232
Br28 -0.00072 -0.00117 -0.00082
Br29 0.00027 0.00032 -0.00022
Br30 0.00009 0.00045 -0.00080
Br31 -0.00053 0.00111 0.00023
Br32 -0.00022 -0.00017 0.00025
Br33 -0.00071 -0.00139 -0.00003
Br34 -0.00068 0.00088 0.00010
Br35 0.00024 0.00033 -0.00040
Br36 -0.00013 0.00361 -0.00093
Te1 -0.00034 0.00117 -0.00035
Te2 -0.00159 -0.00107 0.00093
Te3 0.00111 -0.00129 0.00135
Te4 0.00407 0.00042 0.00040
Te5 0.00195 -0.00130 -0.00227
Te6 0.00179 0.00095 0.00056
Er1 -0.00062 -0.00019 0.00025
Er2 -0.00083 -0.00324 0.00344
Er3 0.00624 0.00587 -0.01087
Er4 0.00001 0.00042 -0.00055
Er5 0.00133 -0.00042 -0.00089
Er6 0.03383 0.02220 0.01472

Cl5 moved by -0.01500 0.00000 -0.00004; energy -204815.324279
Cl1 -0.01791 0.00184 -0.00102
Cl2 -0.00023 0.00021 0.00027
Cl3 -0.00117 0.00025 -0.00015
Cl4 0.00247 0.00048 -0.00424
Cl5 0.07922 0.03011 0.00955
Cl6 -0.01181 0.00278 -0.00186
Cl7 -0.00597 -0.00128 0.00715
Cl8 -0.00462 -0.00368 0.00444
K1 0.00018 -0.00013 -0.00038
K2 0.00023 -0.00011 0.00020
Br1 0.00095 -0.00024 0.00062
Br2 -0.00036 0.00070 -0.00016
Br3 -0.00018 -0.00028 0.00072
Br4 0.00003 -0.00056 0.00024
Br5 -0.00041 -0.00113 -0.00165
Br6 0.00005 -0.00062 0.00064
Br7 0.00005 0.00015 0.00100
Br8 0.00076 -0.00036 0.00025
Br9 0.00144 -0.00019 0.00075
Br10 -0.00073 -0.00042 0.00041
Br11 -0.00057 0.00162 -0.00042
Br12 -0.00027 -0.00009 -0.00018
Br13 0.00016 -0.00056 0.00021
Br14 0.00026 -0.00039 -0.00071
Br15 -0.00025 -0.00003 0.00054
Br16 0.00022 0.00083 0.00023
Br17 -0.00099 -0.00036 0.00012
Br18 -0.00001 0.00003 0.00016
Br19 -0.00064 0.00085 0.00030
Br20 -0.00032 -0.00108 0.00060
Br21 0.00090 0.00005 -0.00001
Br22 0.00072 -0.00064 0.00014
Br23 -0.00130 -0.00040 0.00063
Br24 0.00028 0.00067 0.00054
Br25 -0.00003 -0.00035 -0.00020
Br26 -0.00052 -0.00060 -0.00047
Br27 0.00114 0.00023 -0.00071
Br28 -0.00082 -0.00129 -0.00106
Br29 0.00050 0.00021 -0.00039
Br30 -0.00071 -0.00033 -0.00032
Br31 -0.00013 0.00029 0.00063
Br32 -0.00035 -0.00023 0.00014
Br33 -0.00060 -0.00092 -0.00011
Br34 -0.00061 0.00087 0.00030
Br35 0.00018 0.00000 -0.00044
Br36 0.00018 -0.00244 0.00023
Te1 -0.00067 0.00127 0.00089
Te2 -0.00144 0.00040 -0.00077
Te3 0.00245 -0.00113 -0.00105
Te4 0.00140 0.00172 0.00176
Te5 0.00161 0.00038 -0.00178
Te6 0.00119 0.00007 -0.00070
Er1 -0.00069 0.00041 0.00044
Er2 -0.00148 0.00147 -0.00063
Er3 -0.00483 -0.00624 0.00708
Er4 -0.00005 0.00121 -0.00048
Er5 0.00123 0.00054 -0.00101
Er6 -0.03712 -0.02354 -0.02028

Cl5 moved by 0.00297 0.01470 0.00001; energy -204815.324547
Cl1 0.00599 -0.00089 0.00475
Cl2 -0.00015 0.00076 0.00026
Cl3 -0.00141 0.00059 -0.00017
Cl4 -0.00161 -0.00220 0.00710
Cl5 -0.04134 -0.03765 -0.01135
Cl6 0.00486 -0.00322 -0.00103
Cl7 0.00163 -0.00057 -0.00294
Cl8 0.00286 0.00161 -0.00219
K1 0.00028 0.00075 0.00002
K2 0.00023 -0.00095 0.00002
Br1 0.00074 0.00004 0.00060
Br2 -0.00029 0.00111 -0.00023
Br3 -0.00047 0.00067 0.00061
Br4 0.00031 -0.00039 -0.00038
Br5 0.00068 0.00274 0.00170
Br6 0.00009 -0.00050 0.00050
Br7 -0.00035 0.00064 0.00150
Br8 0.00092 0.00006 0.00040
Br9 0.00056 0.00064 -0.00030
Br10 -0.00061 0.00009 0.00055
Br11 -0.00122 0.00385 0.00065
Br12 -0.00040 0.00004 -0.00128
Br13 0.00051 -0.00039 -0.00070
Br14 -0.00004 -0.00047 0.00017
Br15 -0.00026 0.00016 0.00077
Br16 -0.00029 0.00142 0.00020
Br17 -0.00133 -0.00077 -0.00003
Br18 -0.00017 0.00014 -0.00022
Br19 -0.00039 -0.00009 -0.00022
Br20 -0.00026 -0.00046 0.00060
Br21 0.00074 0.00007 0.00022
Br22 0.00114 -0.00024 -0.00070
Br23 -0.00086 0.00030 0.00070
Br24 0.00040 0.00027 0.00044
Br25 -0.00065 -0.00082 -0.00036
Br26 -0.00103 -0.00011 -0.00048
Br27 -0.00183 0.00376 -0.00674
Br28 -0.00056 -0.00115 -0.00057
Br29 0.00017 0.00042 -0.00010
Br30 0.00024 0.00041 -0.00105
Br31 -0.00054 0.00118 0.00020
Br32 -0.00016 -0.00010 0.00029
Br33 -0.00081 -0.00134 0.00025
Br34 -0.00074 0.00071 0.00002
Br35 0.00024 0.00047 -0.00033
Br36 0.00196 0.00529 -0.00092
Te1 -0.00045 0.00053 -0.00081
Te2 -0.00141 -0.00169 0.00134
Te3 0.00238 -0.00007 0.00256
Te4 0.00301 0.00046 -0.00110
Te5 0.00216 -0.00210 -0.00212
Te6 0.00195 0.00127 0.00035
Er1 -0.00060 -0.00049 0.00009
Er2 -0.00160 -0.00271 0.00456
Er3 0.00239 0.00881 -0.00426
Er4 0.00003 0.00010 -0.00085
Er5 0.00135 -0.00073 -0.00102
Er6 0.02402 0.02074 0.01103

Cl5 moved by -0.00297 -0.01470 -0.00001; energy -204815.324513
Cl1 -0.00633 -0.00135 -0.00395
Cl2 -0.00027 0.00006 0.00023
Cl3 -0.00110 0.00016 -0.00020
Cl4 0.00001 0.00240 -0.00526
Cl5 0.04475 0.03957 0.01445
Cl6 -0.00346 0.00276 0.00013
Cl7 -0.00371 -0.00142 0.00466
Cl8 -0.00340 -0.00162 0.00326
K1 0.00022 -0.00017 -0.00017
K2 0.00019 0.00019 0.00025
Br1 0.00101 -0.00031 0.00055
Br2 -0.00040 0.00062 -0.00020
Br3 -0.00010 -0.00054 0.00075
Br4 0.00016 -0.00044 0.00041
Br5 -0.00116 -0.00126 -0.00189
Br6 -0.00007 -0.00098 0.00050
Br7 0.00024 0.00002 0.00071
Br8 0.00065 -0.00055 0.00019
Br9 0.00154 -0.00083 0.00117
Br10 -0.00077 -0.00058 0.00036
Br11 0.00067 -0.00300 -0.00228
Br12 -0.00009 -0.00005 0.00011
Br13 0.00012 -0.00063 0.00041
Br14 0.00030 -0.00037 -0.00089
Br15 -0.00028 -0.00013 0.00059
Br16 0.00039 0.00063 0.00027
Br17 -0.00089 -0.00026 0.00010
Br18 -0.00003 0.00003 0.00002
Br19 -0.00067 0.00106 0.00024
Br20 -0.00049 -0.00132 0.00061
Br21 0.00099 0.00000 -0.00007
Br22 0.00068 -0.00064 0.00022
Br23 -0.00141 -0.00061 0.00063
Br24 0.00024 0.00077 0.00053
Br25 0.00009 -0.00023 -0.00022
Br26 -0.00031 -0.00074 -0.00046
Br27 0.00077 -0.00162 0.00356
Br28 -0.00098 -0.00131 -0.00130
Br29 0.00061 0.00012 -0.00051
Br30 -0.00086 -0.00028 -0.00007
Br31 -0.00012 0.00023 0.00066
Br32 -0.00041 -0.00030 0.00009
Br33 -0.00050 -0.00096 -0.00038
Br34 -0.00055 0.00103 0.00037
Br35 0.00017 -0.00014 -0.00051
Br36 -0.00201 -0.00423 0.00018
Te1 -0.00056 0.00189 0.00134
Te2 -0.00163 0.00102 -0.00117
Te3 0.00122 -0.00232 -0.00225
Te4 0.00244 0.00167 0.00323
Te5 0.00139 0.00117 -0.00192
Te6 0.00104 -0.00024 -0.00050
Er1 -0.00071 0.00071 0.00060
Er2 -0.00068 0.00090 -0.00175
Er3 -0.00125 -0.00937 0.00123
Er4 -0.00008 0.00151 -0.00018
Er5 0.00121 0.00084 -0.00089
Er6 -0.02582 -0.02058 -0.01560

Cl5 moved by 0.00295 0.00002 0.01471; energy -204815.324190
Cl1 0.00137 0.00087 0.00189
Cl2 -0.00002 0.00046 0.00052
Cl3 -0.00135 0.00042 0.00016
Cl4 0.00365 0.00419 0.01311
Cl5 -0.02099 -0.01612 -0.09030
Cl6 0.00124 -0.00148 -0.00253
Cl7 -0.00493 -0.00164 0.00767
Cl8 -0.00175 -0.00204 -0.00084
K1 0.00021 -0.00007 -0.00095
K2 0.00029 -0.00058 0.00045
Br1 0.00081 -0.00010 0.00102
Br2 -0.00017 0.00074 0.00012
Br3 -0.00007 -0.00050 0.00072
Br4 -0.00007 -0.00068 0.00032
Br5 0.00015 0.00301 0.00185
Br6 0.00024 0.00003 0.00030
Br7 -0.00057 0.00071 0.00181
Br8 0.00110 0.00013 0.00046
Br9 0.00122 -0.00167 0.00073
Br10 -0.00069 -0.00008 0.00070
Br11 -0.00056 0.00180 -0.00027
Br12 -0.00018 -0.00018 0.00001
Br13 0.00022 -0.00063 0.00013
Br14 0.00016 -0.00036 -0.00030
Br15 -0.00020 -0.00005 -0.00013
Br16 0.00002 0.00107 0.00006
Br17 -0.00104 -0.00040 0.00028
Br18 -0.00038 0.00022 0.00120
Br19 -0.00054 0.00070 0.00154
Br20 -0.00018 -0.00026 -0.00031
Br21 0.00068 0.00015 0.00014
Br22 0.00089 -0.00051 -0.00027
Br23 -0.00120 -0.00026 0.00048
Br24 0.00038 0.00047 0.00072
Br25 -0.00012 -0.00048 0.00001
Br26 -0.00081 -0.00041 -0.00068
Br27 0.00042 -0.00321 0.00102
Br28 -0.00040 -0.00113 -0.00017
Br29 0.00032 0.00036 -0.00006
Br30 -0.00045 -0.00017 -0.00085
Br31 -0.00035 0.00049 0.00032
Br32 -0.00022 0.00002 0.00022
Br33 -0.00046 -0.00009 0.00036
Br34 -0.00057 0.00066 0.00036
Br35 0.00015 0.00029 -0.00010
Br36 -0.00024 0.00146 -0.00207
Te1 -0.00080 -0.00034 0.00012
Te2 -0.00219 0.00132 -0.00020
Te3 0.00228 0.00006 -0.00200
Te4 0.00319 -0.00199 -0.00085
Te5 0.00184 -0.00016 0.00019
Te6 0.00146 0.00036 -0.00317
Er1 -0.00078 -0.00022 -0.00027
Er2 -0.00099 0.00129 0.00257
Er3 -0.01361 -0.00397 0.04151
Er4 -0.00002 0.00037 -0.00189
Er5 0.00122 0.00002 -0.00182
Er6 0.03337 0.01810 0.02699

Cl5 moved by -0.00295 -0.00002 -0.01471; energy -204815.324135
Cl1 -0.00164 -0.00308 -0.00106
Cl2 -0.00040 0.00036 -0.00003
Cl3 -0.00116 0.00033 -0.00053
Cl4 -0.00538 -0.00418 -0.01167
Cl5 0.02283 0.01815 0.09536
Cl6 0.00013 0.00102 0.00166
Cl7 0.00289 -0.00036 -0.00606
Cl8 0.00126 0.00203 0.00186
K1 0.00028 0.00065 0.00081
K2 0.00013 -0.00018 -0.00017
Br1 0.00093 -0.00017 0.00013
Br2 -0.00053 0.00099 -0.00054
Br3 -0.00049 0.00062 0.00064
Br4 0.00054 -0.00014 -0.00028
Br5 -0.00066 -0.00151 -0.00206
Br6 -0.00022 -0.00151 0.00071
Br7 0.00047 -0.00005 0.00040
Br8 0.00048 -0.00062 0.00012
Br9 0.00088 0.00145 0.00013
Br10 -0.00069 -0.00041 0.00021
Br11 0.00006 -0.00109 -0.00143
Br12 -0.00031 0.00017 -0.00117
Br13 0.00041 -0.00039 -0.00043
Br14 0.00010 -0.00047 -0.00041
Br15 -0.00033 0.00008 0.00150
Br16 0.00007 0.00098 0.00041
Br17 -0.00117 -0.00063 -0.00021
Br18 0.00018 -0.00006 -0.00140
Br19 -0.00052 0.00028 -0.00152
Br20 -0.00057 -0.00152 0.00152
Br21 0.00105 -0.00008 0.00001
Br22 0.00094 -0.00037 -0.00022
Br23 -0.00107 -0.00006 0.00084
Br24 0.00025 0.00057 0.00026
Br25 -0.00044 -0.00056 -0.00058
Br26 -0.00053 -0.00043 -0.00026
Br27 -0.00145 0.00536 -0.00411
Br28 -0.00114 -0.00133 -0.00170
Br29 0.00045 0.00018 -0.00055
Br30 -0.00016 0.00030 -0.00028
Br31 -0.00031 0.00092 0.00053
Br32 -0.00035 -0.00042 0.00017
Br33 -0.00085 -0.00218 -0.00047
Br34 -0.00072 0.00108 0.00004
Br35 0.00026 0.00005 -0.00074
Br36 0.00027 -0.00022 0.00133
Te1 -0.00021 0.00277 0.00039
Te2 -0.00086 -0.00197 0.00038
Te3 0.00129 -0.00249 0.00228
Te4 0.00228 0.00406 0.00300
Te5 0.00171 -0.00076 -0.00422
Te6 0.00152 0.00067 0.00301
Er1 -0.00052 0.00044 0.00095
Er2 -0.00130 -0.00308 0.00031
Er3 0.01622 0.00398 -0.04658
Er4 -0.00002 0.00124 0.00085
Er5 0.00134 0.00009 -0.00009
Er6 -0.03522 -0.01847 -0.03105

Cl6 moved by 0.01500 0.00000 0.00004; energy -204815.324333
Cl1 -0.00314 0.00538 0.00065
Cl2 -0.00016 0.00032 0.00034
Cl3 -0.00124 0.00033 -0.00006
Cl4 0.01125 0.00464 -0.00105
Cl5 0.01350 0.00253 -0.00063
Cl6 -0.07291 0.00291 -0.02934
Cl7 -0.00283 -0.00085 0.00499
Cl8 -0.00072 -0.00149 0.00232
K1 0.00022 -0.00003 -0.00052
K2 0.00025 -0.00026 0.00031
Br1 0.00089 -0.00017 0.00074
Br2 -0.00030 0.00074 -0.00009
Br3 -0.00020 -0.00018 0.00071
Br4 -0.00001 -0.00058 0.00018
Br5 0.00106 -0.00006 -0.00155
Br6 0.00016 -0.00037 0.00047
Br7 -0.00006 0.00030 0.00120
Br8 0.00090 -0.00016 0.00035
Br9 0.00137 -0.00022 0.00070
Br10 -0.00071 -0.00029 0.00051
Br11 0.00148 0.00102 0.00156
Br12 -0.00018 -0.00006 -0.00018
Br13 0.00018 -0.00055 0.00016
Br14 0.00016 -0.00029 -0.00048
Br15 -0.00022 -0.00001 0.00039
Br16 0.00011 0.00093 0.00018
Br17 -0.00103 -0.00040 0.00015
Br18 -0.00012 0.00009 0.00040
Br19 -0.00058 0.00077 0.00056
Br20 -0.00018 -0.00064 0.00034
Br21 0.00082 0.00009 0.00003
Br22 0.00078 -0.00057 0.00008
Br23 -0.00126 -0.00055 0.00057
Br24 0.00031 0.00059 0.00058
Br25 -0.00009 -0.00042 -0.00015
Br26 -0.00045 -0.00204 -0.00061
Br27 0.00504 -0.00054 -0.00151
Br28 -0.00054 -0.00127 -0.00061
Br29 0.00044 0.00027 -0.00028
Br30 -0.00062 -0.00017 -0.00041
Br31 -0.00010 0.00031 0.00072
Br32 -0.00030 -0.00014 0.00017
Br33 -0.00061 -0.00101 -0.00023
Br34 -0.00057 0.00082 0.00039
Br35 0.00018 0.00011 -0.00033
Br36 0.00186 -0.00557 0.00111
Te1 -0.00064 0.00067 0.00057
Te2 -0.00161 0.00019 -0.00065
Te3 0.00232 -0.00106 -0.00107
Te4 0.00186 0.00159 0.00011
Te5 0.00130 0.00033 -0.00121
Te6 0.00132 0.00027 -0.00124
Er1 -0.00074 0.00018 0.00020
Er2 -0.00083 0.00036 -0.00059
Er3 0.03202 0.01072 0.02091
Er4 -0.00010 0.00082 -0.00089
Er5 0.00124 0.00029 -0.00127
Er6 0.01205 -0.01759 0.00229

Cl6 moved by -0.01500 0.00000 -0.00004; energy -204815.324302
Cl1 0.00293 -0.00756 0.00018
Cl2 -0.00027 0.00050 0.00015
Cl3 -0.00127 0.00042 -0.00032
Cl4 -0.01300 -0.00457 0.00286
Cl5 -0.01150 -0.00092 0.00327
Cl6 0.07637 -0.00127 0.03012
Cl7 0.00086 -0.00113 -0.00333
Cl8 0.00021 0.00153 -0.00129
K1 0.00028 0.00061 0.00039
K2 0.00016 -0.00050 -0.00004
Br1 0.00085 -0.00009 0.00041
Br2 -0.00040 0.00099 -0.00035
Br3 -0.00037 0.00031 0.00065
Br4 0.00048 -0.00025 -0.00014
Br5 -0.00158 0.00150 0.00133
Br6 -0.00014 -0.00112 0.00053
Br7 -0.00003 0.00035 0.00100
Br8 0.00068 -0.00033 0.00024
Br9 0.00073 0.00003 0.00016
Br10 -0.00067 -0.00020 0.00039
Br11 -0.00194 -0.00026 -0.00320
Br12 -0.00031 0.00006 -0.00100
Br13 0.00044 -0.00047 -0.00046
Br14 0.00010 -0.00054 -0.00023
Br15 -0.00031 0.00005 0.00099
Br16 -0.00001 0.00112 0.00030
Br17 -0.00118 -0.00063 -0.00008
Br18 -0.00007 0.00007 -0.00060
Br19 -0.00048 0.00020 -0.00056
Br20 -0.00057 -0.00114 0.00088
Br21 0.00091 -0.00002 0.00012
Br22 0.00105 -0.00031 -0.00056
Br23 -0.00101 0.00023 0.00076
Br24 0.00032 0.00046 0.00039
Br25 -0.00047 -0.00063 -0.00042
Br26 -0.00086 0.00118 -0.00033
Br27 -0.00607 0.00273 -0.00164
Br28 -0.00100 -0.00119 -0.00126
Br29 0.00034 0.00027 -0.00033
Br30 0.00001 0.00030 -0.00072
Br31 -0.00056 0.00109 0.00014
Br32 -0.00026 -0.00026 0.00022
Br33 -0.00070 -0.00128 0.00009
Br34 -0.00073 0.00093 0.00000
Br35 0.00024 0.00022 -0.00052
Br36 -0.00182 0.00676 -0.00182
Te1 -0.00036 0.00178 -0.00005
Te2 -0.00143 -0.00086 0.00083
Te3 0.00127 -0.00137 0.00139
Te4 0.00356 0.00054 0.00205
Te5 0.00222 -0.00125 -0.00285
Te6 0.00166 0.00076 0.00111
Er1 -0.00057 0.00004 0.00049
Er2 -0.00144 -0.00217 0.00342
Er3 -0.03343 -0.01232 -0.02571
Er4 0.00006 0.00080 -0.00013
Er5 0.00132 -0.00018 -0.00064
Er6 -0.01223 0.01700 -0.00628

Cl6 moved by 0.00297 0.01470 0.00001; energy -204815.324110
Cl1 0.00565 0.01196 0.00566
Cl2 -0.00009 0.00079 0.00034
Cl3 -0.00145 0.00063 -0.00002
Cl4 -0.00108 0.00021 0.00281
Cl5 0.00057 -0.00118 0.00023
Cl6 -0.01244 -0.10140 -0.02331
Cl7 -0.00187 -0.00297 0.00205
Cl8 -0.00039 0.00267 -0.00328
K1 0.00024 0.00056 -0.00032
K2 0.00011 -0.00100 -0.00026
Br1 0.00072 0.00005 0.00075
Br2 -0.00023 0.00104 -0.00010
Br3 -0.00047 0.00076 0.00060
Br4 0.00020 -0.00056 -0.00001
Br5 -0.00154 0.00129 -0.00016
Br6 0.00024 -0.00011 0.00054
Br7 -0.00066 0.00073 0.00166
Br8 0.00105 0.00030 0.00048
Br9 0.00045 0.00026 -0.00004
Br10 -0.00057 0.00019 0.00057
Br11 0.00194 0.00068 0.00228
Br12 -0.00037 -0.00011 -0.00092
Br13 0.00049 -0.00041 -0.00064
Br14 -0.00010 -0.00026 0.00045
Br15 -0.00031 0.00011 0.00027
Br16 -0.00088 0.00204 0.00007
Br17 -0.00132 -0.00075 0.00003
Br18 -0.00019 0.00015 0.00003
Br19 -0.00040 -0.00005 -0.00007
Br20 -0.00026 -0.00034 0.00076
Br21 0.00058 0.00015 0.00021
Br22 0.00122 -0.00018 -0.00073
Br23 -0.00107 0.00119 0.00074
Br24 0.00042 0.00026 0.00048
Br25 -0.00059 -0.00081 -0.00027
Br26 -0.00478 0.00662 -0.00069
Br27 0.00166 -0.00086 -0.00300
Br28 -0.00027 -0.00115 -0.00003
Br29 0.00008 0.00049 0.00000
Br30 0.00019 0.00042 -0.00108
Br31 -0.00056 0.00139 0.00012
Br32 -0.00016 0.00002 0.00029
Br33 -0.00092 -0.00168 0.00010
Br34 -0.00045 0.00022 0.00013
Br35 0.00024 0.00053 -0.00026
Br36 -0.00086 0.00648 -0.00250
Te1 -0.00036 -0.00030 -0.00116
Te2 -0.00155 -0.00179 0.00131
Te3 0.00186 0.00074 0.00201
Te4 0.00361 0.00190 -0.00099
Te5 0.00527 -0.00333 -0.00093
Te6 0.00191 0.00129 -0.00019
Er1 -0.00063 -0.00072 -0.00002
Er2 -0.00135 -0.00293 0.00471
Er3 0.02904 0.02414 0.01487
Er4 -0.00009 -0.00010 -0.00135
Er5 0.00136 -0.00074 -0.00126
Er6 -0.02083 0.05347 -0.00090

Cl6 moved by -0.00297 -0.01470 -0.00001; energy -204815.324101
Cl1 -0.00609 -0.01460 -0.00501
Cl2 -0.00033 0.00003 0.00016
Cl3 -0.00106 0.00013 -0.00035
Cl4 -0.00048 0.00000 -0.00097
Cl5 0.00144 0.00294 0.00233
Cl6 0.01287 0.10354 0.02287
Cl7 -0.00017 0.00098 -0.00029
Cl8 -0.00010 -0.00268 0.00436
K1 0.00026 0.00001 0.00017
K2 0.00030 0.00023 0.00053
Br1 0.00102 -0.00032 0.00040
Br2 -0.00047 0.00069 -0.00033
Br3 -0.00009 -0.00062 0.00076
Br4 0.00027 -0.00027 0.00006
Br5 0.00103 0.00014 -0.00010
Br6 -0.00022 -0.00136 0.00046
Br7 0.00056 -0.00007 0.00055
Br8 0.00053 -0.00079 0.00010
Br9 0.00164 -0.00044 0.00090
Br10 -0.00081 -0.00068 0.00033
Br11 -0.00237 0.00004 -0.00387
Br12 -0.00012 0.00010 -0.00024
Br13 0.00014 -0.00061 0.00035
Br14 0.00037 -0.00057 -0.00118
Br15 -0.00022 -0.00008 0.00109
Br16 0.00096 0.00003 0.00040
Br17 -0.00089 -0.00028 0.00004
Br18 -0.00001 0.00001 -0.00022
Br19 -0.00066 0.00102 0.00009
Br20 -0.00049 -0.00144 0.00046
Br21 0.00114 -0.00008 -0.00007
Br22 0.00061 -0.00070 0.00025
Br23 -0.00120 -0.00147 0.00059
Br24 0.00022 0.00078 0.00049
Br25 0.00003 -0.00024 -0.00030
Br26 0.00332 -0.00722 -0.00026
Br27 -0.00265 0.00293 -0.00010
Br28 -0.00126 -0.00131 -0.00182
Br29 0.00069 0.00005 -0.00061
Br30 -0.00081 -0.00029 -0.00004
Br31 -0.00009 0.00001 0.00074
Br32 -0.00041 -0.00042 0.00010
Br33 -0.00039 -0.00062 -0.00024
Br34 -0.00084 0.00152 0.00027
Br35 0.00018 -0.00020 -0.00058
Br36 0.00087 -0.00532 0.00180
Te1 -0.00065 0.00272 0.00170
Te2 -0.00149 0.00110 -0.00114
Te3 0.00174 -0.00312 -0.00172
Te4 0.00182 0.00026 0.00311
Te5 -0.00165 0.00238 -0.00309
Te6 0.00107 -0.00026 0.00004
Er1 -0.00068 0.00093 0.00071
Er2 -0.00092 0.00110 -0.00189
Er3 -0.02887 -0.02452 -0.01851
Er4 0.00004 0.00172 0.00031
Er5 0.00120 0.00086 -0.00065
Er6 0.02220 -0.05566 -0.00294

Cl6 moved by 0.00295 0.00002 0.01471; energy -204815.324512
Cl1 -0.00063 0.00488 -0.00192
Cl2 -0.00006 0.00045 0.00046
Cl3 -0.00134 0.00042 0.00011
Cl4 0.00524 0.00461 0.00035
Cl5 0.00482 0.00034 -0.00147
Cl6 -0.04218 -0.01699 -0.04074
Cl7 0.00064 0.00037 0.00971
Cl8 0.00077 -0.00526 0.00298
K1 0.00025 -0.00020 -0.00097
K2 0.00024 -0.00047 0.00036
Br1 0.00083 -0.00011 0.00095
Br2 -0.00020 0.00074 0.00006
Br3 -0.00022 -0.00010 0.00070
Br4 -0.00012 -0.00071 0.00020
Br5 -0.00250 0.00153 0.00120
Br6 0.00028 -0.00016 0.00037
Br7 -0.00074 0.00068 0.00169
Br8 0.00101 0.00001 0.00041
Br9 0.00135 -0.00032 0.00058
Br10 -0.00070 -0.00016 0.00062
Br11 0.00206 0.00147 0.00164
Br12 -0.00021 -0.00010 -0.00018
Br13 0.00019 -0.00054 0.00009
Br14 0.00015 -0.00033 -0.00034
Br15 -0.00022 -0.00001 0.00000
Br16 -0.00004 0.00112 0.00009
Br17 -0.00108 -0.00043 0.00024
Br18 -0.00019 0.00015 0.00084
Br19 -0.00051 0.00076 0.00099
Br20 -0.00012 -0.00035 0.00002
Br21 0.00073 0.00014 0.00009
Br22 0.00081 -0.00060 -0.00002
Br23 -0.00122 -0.00026 0.00054
Br24 0.00036 0.00051 0.00066
Br25 -0.00009 -0.00047 -0.00005
Br26 -0.00098 -0.00079 -0.00098
Br27 0.00079 -0.00120 -0.00126
Br28 -0.00039 -0.00119 -0.00012
Br29 0.00036 0.00033 -0.00017
Br30 -0.00059 -0.00019 -0.00064
Br31 -0.00009 0.00027 0.00063
Br32 -0.00026 -0.00004 0.00020
Br33 -0.00065 -0.00118 -0.00026
Br34 -0.00060 0.00075 0.00029
Br35 0.00017 0.00023 -0.00020
Br36 0.00069 -0.00144 0.00013
Te1 -0.00072 0.00012 0.00030
Te2 -0.00159 0.00011 -0.00040
Te3 0.00315 0.00006 -0.00192
Te4 0.00360 0.00111 0.00022
Te5 0.00199 -0.00022 -0.00030
Te6 0.00140 0.00042 -0.00228
Er1 -0.00075 -0.00008 -0.00005
Er2 -0.00163 0.00143 0.00089
Er3 0.02546 0.01014 0.02254
Er4 -0.00008 0.00045 -0.00170
Er5 0.00125 0.00010 -0.00163
Er6 0.00216 0.00019 0.00642

Cl6 moved by -0.00295 -0.00002 -0.01471; energy -204815.324517
Cl1 0.00037 -0.00708 0.00279
Cl2 -0.00036 0.00038 0.00003
Cl3 -0.00117 0.00034 -0.00048
Cl4 -0.00692 -0.00450 0.00145
Cl5 -0.00279 0.00137 0.00403
Cl6 0.04528 0.01689 0.04040
Cl7 -0.00276 -0.00243 -0.00831
Cl8 -0.00124 0.00515 -0.00190
K1 0.00024 0.00078 0.00083
K2 0.00018 -0.00029 -0.00008
Br1 0.00091 -0.00015 0.00020
Br2 -0.00049 0.00100 -0.00049
Br3 -0.00035 0.00023 0.00066
Br4 0.00060 -0.00011 -0.00016
Br5 0.00192 -0.00007 -0.00140
Br6 -0.00026 -0.00132 0.00063
Br7 0.00062 -0.00002 0.00052
Br8 0.00057 -0.00050 0.00017
Br9 0.00075 0.00014 0.00027
Br10 -0.00068 -0.00033 0.00029
Br11 -0.00248 -0.00070 -0.00327
Br12 -0.00028 0.00010 -0.00099
Br13 0.00043 -0.00048 -0.00039
Br14 0.00011 -0.00050 -0.00037
Br15 -0.00031 0.00004 0.00136
Br16 0.00013 0.00094 0.00038
Br17 -0.00113 -0.00060 -0.00017
Br18 0.00000 0.00002 -0.00104
Br19 -0.00055 0.00021 -0.00098
Br20 -0.00062 -0.00142 0.00119
Br21 0.00100 -0.00006 0.00006
Br22 0.00102 -0.00028 -0.00047
Br23 -0.00105 -0.00006 0.00079
Br24 0.00028 0.00053 0.00031
Br25 -0.00047 -0.00058 -0.00052
Br26 -0.00035 -0.00009 0.00004
Br27 -0.00185 0.00332 -0.00181
Br28 -0.00115 -0.00127 -0.00174
Br29 0.00041 0.00021 -0.00044
Br30 -0.00003 0.00032 -0.00048
Br31 -0.00057 0.00113 0.00023
Br32 -0.00030 -0.00036 0.00019
Br33 -0.00066 -0.00112 0.00011
Br34 -0.00069 0.00099 0.00011
Br35 0.00025 0.00010 -0.00064
Br36 -0.00069 0.00271 -0.00086
Te1 -0.00028 0.00231 0.00022
Te2 -0.00145 -0.00079 0.00059
Te3 0.00042 -0.00248 0.00220
Te4 0.00185 0.00103 0.00193
Te5 0.00156 -0.00071 -0.00374
Te6 0.00158 0.00062 0.00213
Er1 -0.00055 0.00030 0.00073
Er2 -0.00066 -0.00322 0.00197
Er3 -0.02589 -0.01116 -0.02605
Er4 0.00003 0.00116 0.00066
Er5 0.00132 0.00001 -0.00028
Er6 -0.00276 0.00040 -0.01042

Cl7 moved by 0.01500 0.00000 0.00004; energy -204815.324622
Cl1 -0.00224 0.00003 -0.00029
Cl2 -0.00032 0.00065 0.00005
Cl3 -0.00128 0.00051 -0.00050
Cl4 0.00543 0.00168 -0.00021
Cl5 0.00595 0.00258 -0.00370
Cl6 -0.00117 -0.00071 0.00167
Cl7 -0.03321 -0.00582 0.03470
Cl8 0.00004 0.00074 -0.00053
K1 0.00040 0.00165 0.00057
K2 0.00019 -0.00043 0.00017
Br1 0.00081 0.00003 0.00019
Br2 -0.00037 0.00150 -0.00087
Br3 -0.00038 0.00036 0.00064
Br4 0.00648 0.00301 -0.00249
Br5 -0.00002 0.00057 -0.00029
Br6 -0.00018 -0.00074 0.00047
Br7 0.00025 0.00023 0.00054
Br8 0.00086 -0.00005 0.00038
Br9 0.00079 0.00018 0.00022
Br10 -0.00060 0.00013 0.00054
Br11 -0.00055 0.00038 -0.00123
Br12 0.00094 0.00052 -0.00161
Br13 0.00046 -0.00045 -0.00054
Br14 -0.00006 -0.00040 0.00014
Br15 -0.00047 -0.00016 0.00135
Br16 0.00008 0.00100 0.00035
Br17 -0.00136 -0.00078 -0.00004
Br18 -0.00009 0.00002 -0.00062
Br19 0.00097 -0.00079 -0.00065
Br20 -0.00041 -0.00094 0.00072
Br21 0.00078 0.00006 0.00021
Br22 0.00098 -0.00036 -0.00049
Br23 -0.00107 -0.00014 0.00076
Br24 0.00037 0.00027 0.00027
Br25 -0.00076 -0.00086 -0.00057
Br26 -0.00055 -0.00048 -0.00034
Br27 0.00578 -0.00442 -0.00105
Br28 -0.00106 -0.00125 -0.00159
Br29 0.00020 0.00041 -0.00013
Br30 -0.00007 0.00026 -0.00082
Br31 -0.00047 0.00092 0.00029
Br32 -0.00019 -0.00001 0.00026
Br33 -0.00072 -0.00123 -0.00012
Br34 -0.00069 0.00221 0.00061
Br35 0.00025 0.00048 -0.00036
Br36 -0.00004 0.00136 -0.00092
Te1 -0.00014 0.00062 -0.00062
Te2 -0.00143 -0.00099 0.00094
Te3 -0.00286 -0.00417 -0.00115
Te4 0.00284 0.00151 0.00239
Te5 0.00177 0.00007 -0.00290
Te6 0.00220 0.00136 0.00136
Er1 -0.00067 -0.00060 0.00004
Er2 -0.00116 -0.00196 0.00254
Er3 0.01639 0.00333 -0.02660
Er4 0.00024 0.00066 0.00071
Er5 0.00131 -0.00101 -0.00051
Er6 -0.00217 -0.00050 -0.00135

Cl7 moved by -0.01500 0.00000 -0.00004; energy -204815.324652
Cl1 0.00194 -0.00222 0.00103
Cl2 -0.00010 0.00018 0.00044
Cl3 -0.00123 0.00025 0.00012
Cl4 -0.00706 -0.00157 0.00211
Cl5 -0.00397 -0.00085 0.00624
Cl6 0.00250 0.00027 -0.00258
Cl7 0.03115 0.00364 -0.03414
Cl8 -0.00053 -0.00074 0.00157
K1 0.00012 -0.00104 -0.00069
K2 0.00022 -0.00034 0.00011
Br1 0.00093 -0.00030 0.00095
Br2 -0.00033 0.00025 0.00043
Br3 -0.00019 -0.00022 0.00072
Br4 -0.00584 -0.00368 0.00240
Br5 -0.00051 0.00086 0.00004
Br6 0.00021 -0.00072 0.00053
Br7 -0.00035 0.00043 0.00166
Br8 0.00072 -0.00044 0.00020
Br9 0.00131 -0.00036 0.00063
Br10 -0.00078 -0.00061 0.00036
Br11 0.00006 0.00034 -0.00045
Br12 -0.00144 -0.00053 0.00042
Br13 0.00017 -0.00057 0.00024
Br14 0.00032 -0.00043 -0.00085
Br15 -0.00006 0.00019 0.00003
Br16 0.00002 0.00105 0.00012
Br17 -0.00086 -0.00025 0.00012
Br18 -0.00011 0.00014 0.00041
Br19 -0.00202 0.00173 0.00062
Br20 -0.00033 -0.00084 0.00050
Br21 0.00095 0.00002 -0.00006
Br22 0.00085 -0.00052 0.00000
Br23 -0.00119 -0.00017 0.00056
Br24 0.00027 0.00077 0.00070
Br25 0.00019 -0.00020 0.00000
Br26 -0.00079 -0.00036 -0.00060
Br27 -0.00683 0.00656 -0.00194
Br28 -0.00049 -0.00121 -0.00028
Br29 0.00057 0.00013 -0.00048
Br30 -0.00054 -0.00012 -0.00030
Br31 -0.00018 0.00049 0.00057
Br32 -0.00037 -0.00038 0.00013
Br33 -0.00060 -0.00107 -0.00002
Br34 -0.00063 -0.00046 -0.00020
Br35 0.00017 -0.00015 -0.00048
Br36 0.00006 -0.00016 0.00020
Te1 -0.00088 0.00178 0.00114
Te2 -0.00161 0.00031 -0.00075
Te3 0.00662 0.00179 0.00144
Te4 0.00260 0.00061 -0.00024
Te5 0.00178 -0.00100 -0.00115
Te6 0.00079 -0.00032 -0.00149
Er1 -0.00064 0.00080 0.00064
Er2 -0.00112 0.00015 0.00031
Er3 -0.01558 -0.00386 0.02478
Er4 -0.00027 0.00096 -0.00173
Er5 0.00125 0.00110 -0.00139
Er6 0.00172 0.00085 -0.00264

Cl7 moved by 0.00297 0.01470 0.00001; energy -204815.324687
Cl1 -0.00138 0.00158 -0.00524
Cl2 -0.00025 0.00074 0.00013
Cl3 -0.00135 0.00057 -0.00037
Cl4 0.00170 0.00027 -0.00085
Cl5 0.00229 0.00158 -0.00044
Cl6 0.00043 -0.00233 0.00134
Cl7 -0.01220 -0.02230 0.00926
Cl8 -0.00016 0.00027 -0.00040
K1 0.00102 0.00481 0.00564
K2 0.00018 -0.00056 0.00004
Br1 0.00071 0.00011 0.00024
Br2 -0.00033 0.00144 -0.00066
Br3 -0.00038 0.00040 0.00064
Br4 0.00227 0.00263 -0.00224
Br5 -0.00010 0.00062 -0.00024
Br6 0.00077 0.00189 0.00035
Br7 0.00009 0.00033 0.00081
Br8 0.00133 0.00065 0.00057
Br9 0.00082 0.00011 0.00024
Br10 -0.00051 0.00042 0.00067
Br11 -0.00020 0.00034 -0.00095
Br12 0.00099 0.00041 -0.00323
Br13 0.00040 -0.00046 -0.00043
Br14 0.00005 -0.00041 -0.00013
Br15 -0.00036 -0.00010 0.00129
Br16 -0.00020 0.00130 0.00030
Br17 -0.00159 -0.00087 0.00018
Br18 -0.00017 0.00002 -0.00018
Br19 -0.00006 -0.00151 -0.00042
Br20 -0.00041 -0.00088 0.00087
Br21 0.00053 0.00038 0.00021
Br22 0.00101 -0.00035 -0.00043
Br23 -0.00096 0.00017 0.00080
Br24 0.00050 0.00014 0.00037
Br25 -0.00082 -0.00108 -0.00032
Br26 -0.00086 -0.00024 -0.00041
Br27 -0.00130 -0.00027 0.00162
Br28 -0.00088 -0.00125 -0.00129
Br29 0.00014 0.00056 0.00000
Br30 -0.00014 0.00022 -0.00087
Br31 -0.00040 0.00093 0.00036
Br32 -0.00009 0.00019 0.00029
Br33 -0.00073 -0.00134 -0.00001
Br34 0.00107 0.00262 -0.00023
Br35 0.00023 0.00067 -0.00017
Br36 -0.00003 0.00099 -0.00092
Te1 -0.00163 -0.00182 -0.00040
Te2 -0.00153 -0.00104 0.00072
Te3 -0.00003 0.00197 0.00215
Te4 0.00266 0.00152 0.00146
Te5 0.00214 -0.00129 -0.00309
Te6 0.00226 0.00178 0.00039
Er1 -0.00080 -0.00118 -0.00041
Er2 -0.00108 -0.00163 0.00251
Er3 0.00536 0.00724 -0.00932
Er4 0.00014 0.00046 0.00033
Er5 0.00141 -0.00127 -0.00079
Er6 0.00046 0.00188 0.00067

Cl7 moved by -0.00297 -0.01470 -0.00001; energy -204815.324723
Cl1 0.00111 -0.00384 0.00616
Cl2 -0.00017 0.00009 0.00036
Cl3 -0.00116 0.00019 -0.00001
Cl4 -0.00333 -0.00011 0.00270
Cl5 -0.00024 0.00017 0.00293
Cl6 0.00089 0.00187 -0.00225
Cl7 0.00982 0.02016 -0.00712
Cl8 -0.00033 -0.00026 0.00144
K1 -0.00052 -0.00428 -0.00600
K2 0.00024 -0.00020 0.00024
Br1 0.00104 -0.00037 0.00090
Br2 -0.00036 0.00030 0.00023
Br3 -0.00019 -0.00027 0.00071
Br4 -0.00175 -0.00339 0.00223
Br5 -0.00043 0.00081 -0.00001
Br6 -0.00074 -0.00342 0.00065
Br7 -0.00019 0.00033 0.00139
Br8 0.00025 -0.00114 0.00002
Br9 0.00128 -0.00029 0.00062
Br10 -0.00087 -0.00091 0.00023
Br11 -0.00029 0.00038 -0.00073
Br12 -0.00146 -0.00041 0.00202
Br13 0.00023 -0.00056 0.00013
Br14 0.00021 -0.00043 -0.00059
Br15 -0.00017 0.00013 0.00008
Br16 0.00030 0.00075 0.00017
Br17 -0.00063 -0.00016 -0.00011
Br18 -0.00002 0.00014 -0.00003
Br19 -0.00100 0.00246 0.00042
Br20 -0.00034 -0.00090 0.00035
Br21 0.00120 -0.00031 -0.00006
Br22 0.00081 -0.00053 -0.00005
Br23 -0.00131 -0.00049 0.00053
Br24 0.00013 0.00090 0.00061
Br25 0.00025 0.00003 -0.00026
Br26 -0.00048 -0.00061 -0.00053
Br27 0.00027 0.00233 -0.00467
Br28 -0.00067 -0.00121 -0.00058
Br29 0.00064 -0.00002 -0.00061
Br30 -0.00048 -0.00009 -0.00025
Br31 -0.00026 0.00048 0.00050
Br32 -0.00047 -0.00059 0.00010
Br33 -0.00058 -0.00096 -0.00013
Br34 -0.00229 -0.00077 0.00061
Br35 0.00018 -0.00034 -0.00067
Br36 0.00005 0.00021 0.00020
Te1 0.00063 0.00426 0.00092
Te2 -0.00150 0.00037 -0.00053
Te3 0.00363 -0.00436 -0.00187
Te4 0.00279 0.00060 0.00069
Te5 0.00141 0.00038 -0.00097
Te6 0.00073 -0.00075 -0.00052
Er1 -0.00050 0.00140 0.00110
Er2 -0.00120 -0.00018 0.00033
Er3 -0.00413 -0.00756 0.00612
Er4 -0.00018 0.00116 -0.00134
Er5 0.00116 0.00137 -0.00111
Er6 -0.00098 -0.00156 -0.00465

Cl7 moved by 0.00295 0.00002 0.01471; energy -204815.324277
Cl1 0.00085 -0.00662 0.00459
Cl2 -0.00007 0.00020 0.00052
Cl3 -0.00125 0.00025 0.00023
Cl4 -0.00254 -0.00129 -0.00088
Cl5 -0.00426 -0.00136 0.00846
Cl6 0.00441 0.00004 0.00829
Cl7 0.02764 -0.00022 -0.08813
Cl8 -0.00041 -0.00138 0.00207
K1 0.00091 0.00552 0.00884
K2 0.00021 -0.00041 0.00007
Br1 0.00096 -0.00037 0.00111
Br2 -0.00024 0.00043 0.00019
Br3 -0.00017 -0.00026 0.00076
Br4 0.00028 -0.00247 0.00078
Br5 -0.00088 0.00096 -0.00003
Br6 0.00029 0.00005 0.00060
Br7 -0.00060 0.00053 0.00191
Br8 0.00081 -0.00016 0.00022
Br9 0.00146 -0.00044 0.00077
Br10 -0.00070 -0.00039 0.00041
Br11 0.00010 0.00019 -0.00009
Br12 -0.00395 -0.00241 0.00159
Br13 0.00003 -0.00061 0.00057
Br14 0.00053 -0.00036 -0.00133
Br15 -0.00006 0.00023 -0.00009
Br16 -0.00012 0.00121 0.00007
Br17 -0.00121 -0.00027 0.00070
Br18 -0.00030 0.00018 0.00145
Br19 -0.00040 0.00063 0.00143
Br20 -0.00032 -0.00075 0.00051
Br21 0.00072 0.00025 -0.00015
Br22 0.00089 -0.00053 0.00019
Br23 -0.00123 -0.00004 0.00057
Br24 0.00036 0.00068 0.00083
Br25 0.00018 -0.00049 0.00022
Br26 -0.00121 -0.00021 -0.00069
Br27 -0.00611 0.00511 -0.00487
Br28 -0.00032 -0.00141 0.00018
Br29 0.00058 0.00021 -0.00058
Br30 -0.00069 -0.00025 -0.00008
Br31 -0.00003 0.00041 0.00070
Br32 -0.00050 0.00001 0.00000
Br33 -0.00063 -0.00121 0.00001
Br34 -0.00040 -0.00031 -0.00070
Br35 0.00019 -0.00001 -0.00037
Br36 0.00020 -0.00077 0.00039
Te1 -0.00105 0.00039 0.00192
Te2 -0.00166 0.00038 -0.00151
Te3 0.00941 0.00529 0.00689
Te4 0.00290 0.00061 -0.00130
Te5 0.00241 -0.00135 -0.00085
Te6 0.00130 0.00002 -0.00376
Er1 -0.00077 0.00020 0.00044
Er2 -0.00123 0.00086 -0.00041
Er3 -0.02379 -0.00509 0.05382
Er4 -0.00007 0.00098 -0.00212
Er5 0.00112 0.00091 -0.00162
Er6 -0.00159 0.00468 -0.00276

Cl7 moved by -0.00295 -0.00002 -0.01471; energy -204815.324268
Cl1 -0.00115 0.00430 -0.00373
Cl2 -0.00036 0.00062 -0.00002
Cl3 -0.00127 0.00050 -0.00060
Cl4 0.00092 0.00144 0.00266
Cl5 0.00620 0.00306 -0.00580
Cl6 -0.00299 -0.00046 -0.00893
Cl7 -0.02763 -0.00106 0.08755
Cl8 -0.00008 0.00137 -0.00102
K1 -0.00044 -0.00537 -0.00957
K2 0.00020 -0.00036 0.00021
Br1 0.00078 0.00010 0.00004
Br2 -0.00045 0.00130 -0.00062
Br3 -0.00040 0.00038 0.00060
Br4 0.00015 0.00166 -0.00074
Br5 0.00035 0.00047 -0.00022
Br6 -0.00027 -0.00151 0.00040
Br7 0.00049 0.00012 0.00030
Br8 0.00077 -0.00033 0.00037
Br9 0.00064 0.00026 0.00009
Br10 -0.00068 -0.00010 0.00050
Br11 -0.00059 0.00053 -0.00159
Br12 0.00355 0.00249 -0.00288
Br13 0.00059 -0.00041 -0.00086
Br14 -0.00027 -0.00047 0.00060
Br15 -0.00047 -0.00020 0.00145
Br16 0.00022 0.00085 0.00040
Br17 -0.00100 -0.00076 -0.00064
Br18 0.00011 -0.00002 -0.00165
Br19 -0.00066 0.00035 -0.00141
Br20 -0.00043 -0.00103 0.00070
Br21 0.00101 -0.00018 0.00029
Br22 0.00093 -0.00035 -0.00067
Br23 -0.00104 -0.00027 0.00076
Br24 0.00027 0.00037 0.00015
Br25 -0.00074 -0.00056 -0.00079
Br26 -0.00014 -0.00064 -0.00025
Br27 0.00506 -0.00300 0.00175
Br28 -0.00122 -0.00105 -0.00205
Br29 0.00019 0.00033 -0.00004
Br30 0.00007 0.00038 -0.00105
Br31 -0.00063 0.00099 0.00016
Br32 -0.00007 -0.00041 0.00039
Br33 -0.00068 -0.00109 -0.00015
Br34 -0.00091 0.00205 0.00110
Br35 0.00023 0.00034 -0.00047
Br36 -0.00019 0.00195 -0.00110
Te1 0.00003 0.00204 -0.00139
Te2 -0.00138 -0.00105 0.00168
Te3 -0.00585 -0.00774 -0.00671
Te4 0.00255 0.00150 0.00344
Te5 0.00115 0.00042 -0.00317
Te6 0.00167 0.00100 0.00361
Er1 -0.00054 0.00003 0.00025
Er2 -0.00105 -0.00265 0.00324
Er3 0.02287 0.00432 -0.05414
Er4 0.00003 0.00063 0.00109
Er5 0.00144 -0.00079 -0.00030
Er6 0.00109 -0.00430 -0.00117

Cl8 moved by 0.01500 0.00000 0.00004; energy -204815.324588
Cl1 0.00008 -0.00159 0.00400
Cl2 -0.00023 0.00027 0.00025
Cl3 -0.00119 0.00027 -0.00016
Cl4 0.00139 0.00047 -0.00065
Cl5 0.00535 0.00320 -0.00117
Cl6 0.00022 -0.00029 0.00068
Cl7 -0.00074 -0.00097 0.00061
Cl8 -0.03839 0.02975 0.02210
K1 0.00026 0.00025 0.00007
K2 0.00019 -0.00018 0.00020
Br1 0.00091 -0.00019 0.00055
Br2 -0.00037 0.00078 -0.00022
Br3 0.00010 -0.00085 0.00068
Br4 0.00024 -0.00040 -0.00001
Br5 0.00006 0.00081 -0.00028
Br6 -0.00002 -0.00069 0.00055
Br7 0.00009 0.00017 0.00103
Br8 0.00077 -0.00027 0.00027
Br9 0.00703 -0.00393 0.00375
Br10 -0.00070 -0.00031 0.00042
Br11 -0.00020 0.00028 -0.00072
Br12 -0.00027 0.00001 -0.00070
Br13 0.00032 -0.00056 -0.00010
Br14 0.00012 -0.00039 -0.00061
Br15 -0.00026 0.00000 0.00069
Br16 0.00008 0.00099 0.00025
Br17 -0.00095 -0.00037 0.00002
Br18 -0.00017 0.00035 -0.00133
Br19 -0.00054 0.00040 -0.00077
Br20 -0.00039 -0.00121 0.00076
Br21 0.00084 0.00007 -0.00003
Br22 0.00120 0.00053 -0.00030
Br23 -0.00123 -0.00025 0.00069
Br24 0.00022 0.00067 0.00043
Br25 -0.00039 -0.00058 -0.00035
Br26 -0.00057 -0.00050 -0.00045
Br27 -0.00062 0.00122 -0.00167
Br28 -0.00085 -0.00141 -0.00099
Br29 0.00043 0.00026 -0.00038
Br30 -0.00030 0.00267 -0.00079
Br31 0.00147 -0.00079 0.00098
Br32 -0.00036 -0.00017 0.00013
Br33 -0.00060 -0.00130 0.00025
Br34 -0.00062 0.00077 0.00015
Br35 0.00021 0.00012 -0.00044
Br36 0.00148 -0.00344 -0.00411
Te1 -0.00040 0.00114 0.00064
Te2 -0.00391 0.00096 0.00011
Te3 0.00180 -0.00106 0.00058
Te4 0.00243 0.00187 0.00088
Te5 0.00176 -0.00023 -0.00216
Te6 0.00161 0.00008 0.00149
Er1 -0.00069 0.00018 0.00046
Er2 0.01268 -0.02835 0.00118
Er3 -0.00147 -0.00012 -0.00109
Er4 -0.00001 0.00117 -0.00039
Er5 0.00126 0.00026 -0.00097
Er6 0.01181 0.00042 -0.02403

Cl8 moved by -0.01500 0.00000 -0.00004; energy -204815.324594
Cl1 -0.00036 -0.00065 -0.00322
Cl2 -0.00019 0.00055 0.00024
Cl3 -0.00133 0.00048 -0.00021
Cl4 -0.00304 -0.00032 0.00251
Cl5 -0.00330 -0.00142 0.00366
Cl6 0.00114 -0.00016 -0.00157
Cl7 -0.00131 -0.00102 0.00105
Cl8 0.03816 -0.02940 -0.02073
K1 0.00023 0.00033 -0.00021
K2 0.00022 -0.00058 0.00008
Br1 0.00084 -0.00008 0.00060
Br2 -0.00033 0.00095 -0.00021
Br3 -0.00067 0.00096 0.00068
Br4 0.00023 -0.00042 0.00005
Br5 -0.00060 0.00063 0.00003
Br6 0.00003 -0.00079 0.00045
Br7 -0.00020 0.00049 0.00117
Br8 0.00080 -0.00022 0.00031
Br9 -0.00484 0.00364 -0.00281
Br10 -0.00069 -0.00019 0.00048
Br11 -0.00029 0.00045 -0.00096
Br12 -0.00022 -0.00002 -0.00047
Br13 0.00031 -0.00046 -0.00020
Br14 0.00014 -0.00044 -0.00011
Br15 -0.00027 0.00003 0.00067
Br16 0.00001 0.00106 0.00022
Br17 -0.00127 -0.00066 0.00005
Br18 -0.00002 -0.00020 0.00112
Br19 -0.00052 0.00058 0.00080
Br20 -0.00036 -0.00057 0.00045
Br21 0.00089 0.00000 0.00017
Br22 0.00063 -0.00141 -0.00019
Br23 -0.00104 -0.00006 0.00064
Br24 0.00041 0.00037 0.00055
Br25 -0.00017 -0.00047 -0.00023
Br26 -0.00077 -0.00035 -0.00049
Br27 -0.00043 0.00089 -0.00141
Br28 -0.00070 -0.00105 -0.00088
Br29 0.00035 0.00028 -0.00023
Br30 -0.00031 -0.00256 -0.00034
Br31 -0.00215 0.00224 -0.00014
Br32 -0.00020 -0.00023 0.00026
Br33 -0.00071 -0.00100 -0.00039
Br34 -0.00067 0.00097 0.00024
Br35 0.00021 0.00021 -0.00040
Br36 -0.00148 0.00459 0.00336
Te1 -0.00061 0.00129 -0.00011
Te2 0.00088 -0.00160 0.00008
Te3 0.00179 -0.00136 -0.00028
Te4 0.00303 0.00024 0.00125
Te5 0.00179 -0.00070 -0.00188
Te6 0.00137 0.00096 -0.00166
Er1 -0.00062 0.00004 0.00023
Er2 -0.01522 0.02617 0.00173
Er3 0.00260 -0.00034 -0.00194
Er4 -0.00003 0.00045 -0.00064
Er5 0.00130 -0.00015 -0.00094
Er6 -0.01247 0.00002 0.01968

Cl8 moved by 0.00297 0.01470 0.00001; energy -204815.324295
Cl1 -0.00097 -0.00315 0.00025
Cl2 -0.00018 0.00108 0.00013
Cl3 -0.00151 0.00081 -0.00035
Cl4 0.00209 0.00057 -0.00291
Cl5 0.00544 0.00221 -0.00197
Cl6 -0.00090 0.00276 -0.00519
Cl7 -0.00024 -0.00088 -0.00073
Cl8 0.02027 -0.08279 0.01322
K1 0.00023 0.00066 0.00031
K2 0.00025 -0.00165 -0.00027
Br1 0.00069 0.00013 0.00049
Br2 -0.00030 0.00127 -0.00030
Br3 -0.00061 0.00084 0.00040
Br4 0.00042 -0.00028 -0.00015
Br5 -0.00103 0.00084 0.00018
Br6 -0.00014 -0.00134 0.00055
Br7 -0.00061 0.00096 0.00145
Br8 0.00059 -0.00034 0.00018
Br9 -0.00201 -0.00112 -0.00127
Br10 -0.00062 -0.00003 0.00034
Br11 -0.00012 0.00030 -0.00060
Br12 -0.00032 0.00006 -0.00095
Br13 0.00098 -0.00038 -0.00155
Br14 -0.00009 -0.00054 -0.00023
Br15 -0.00032 0.00020 0.00095
Br16 -0.00047 0.00166 0.00029
Br17 -0.00162 -0.00106 -0.00009
Br18 0.00008 0.00006 0.00018
Br19 -0.00051 0.00020 -0.00031
Br20 -0.00022 0.00032 0.00035
Br21 0.00093 -0.00004 0.00007
Br22 0.00169 0.00128 -0.00312
Br23 -0.00071 0.00075 0.00055
Br24 0.00053 -0.00002 0.00052
Br25 -0.00062 -0.00082 -0.00036
Br26 -0.00149 0.00026 -0.00049
Br27 -0.00110 0.00195 -0.00217
Br28 -0.00034 -0.00080 -0.00049
Br29 0.00025 0.00030 -0.00047
Br30 0.00328 0.00520 -0.00010
Br31 -0.00485 0.00787 -0.00138
Br32 -0.00023 -0.00036 0.00026
Br33 0.00003 0.00027 -0.00028
Br34 -0.00068 0.00096 0.00010
Br35 0.00036 0.00047 -0.00072
Br36 -0.00346 -0.00066 0.00630
Te1 -0.00020 0.00226 -0.00017
Te2 -0.00162 -0.00108 0.00424
Te3 0.00168 -0.00170 0.00169
Te4 0.00314 -0.00164 0.00046
Te5 0.00267 -0.00281 -0.00210
Te6 0.00181 0.00196 -0.00004
Er1 -0.00049 -0.00009 0.00088
Er2 -0.01888 0.05641 -0.00397
Er3 0.00093 -0.00068 0.00242
Er4 -0.00003 -0.00065 -0.00080
Er5 0.00141 -0.00111 -0.00048
Er6 -0.00225 0.01116 -0.00278

Cl8 moved by -0.00297 -0.01470 -0.00001; energy -204815.324279
Cl1 0.00072 0.00090 0.00062
Cl2 -0.00024 -0.00026 0.00037
Cl3 -0.00101 -0.00006 -0.00002
Cl4 -0.00377 -0.00040 0.00480
Cl5 -0.00341 -0.00049 0.00449
Cl6 0.00222 -0.00316 0.00419
Cl7 -0.00181 -0.00113 0.00240
Cl8 -0.02253 0.08659 -0.01271
K1 0.00027 -0.00008 -0.00045
K2 0.00016 0.00090 0.00055
Br1 0.00105 -0.00040 0.00066
Br2 -0.00040 0.00046 -0.00013
Br3 0.00004 -0.00070 0.00096
Br4 0.00006 -0.00055 0.00019
Br5 0.00050 0.00059 -0.00042
Br6 0.00016 -0.00013 0.00045
Br7 0.00051 -0.00030 0.00075
Br8 0.00099 -0.00015 0.00041
Br9 0.00409 0.00101 0.00212
Br10 -0.00076 -0.00046 0.00056
Br11 -0.00037 0.00042 -0.00108
Br12 -0.00017 -0.00007 -0.00021
Br13 -0.00036 -0.00064 0.00126
Br14 0.00035 -0.00029 -0.00048
Br15 -0.00021 -0.00017 0.00042
Br16 0.00057 0.00039 0.00018
Br17 -0.00059 0.00003 0.00016
Br18 -0.00027 0.00010 -0.00039
Br19 -0.00055 0.00077 0.00033
Br20 -0.00053 -0.00211 0.00086
Br21 0.00079 0.00011 0.00008
Br22 0.00013 -0.00218 0.00268
Br23 -0.00156 -0.00107 0.00078
Br24 0.00010 0.00107 0.00046
Br25 0.00006 -0.00023 -0.00021
Br26 0.00015 -0.00111 -0.00045
Br27 0.00006 0.00015 -0.00090
Br28 -0.00120 -0.00167 -0.00138
Br29 0.00052 0.00024 -0.00014
Br30 -0.00396 -0.00520 -0.00105
Br31 0.00426 -0.00658 0.00226
Br32 -0.00033 -0.00004 0.00013
Br33 -0.00133 -0.00255 0.00015
Br34 -0.00061 0.00078 0.00030
Br35 0.00005 -0.00014 -0.00012
Br36 0.00351 0.00190 -0.00706
Te1 -0.00081 0.00016 0.00069
Te2 -0.00143 0.00035 -0.00410
Te3 0.00190 -0.00070 -0.00140
Te4 0.00231 0.00377 0.00168
Te5 0.00088 0.00189 -0.00194
Te6 0.00117 -0.00094 -0.00011
Er1 -0.00081 0.00031 -0.00020
Er2 0.01832 -0.06187 0.00739
Er3 0.00021 0.00028 -0.00546
Er4 -0.00001 0.00227 -0.00024
Er5 0.00115 0.00123 -0.00143
Er6 0.00177 -0.01085 -0.00122

Cl8 moved by 0.00295 0.00002 0.01471; energy -204815.324364
Cl1 0.00411 -0.00142 0.00740
Cl2 -0.00011 0.00011 0.00046
Cl3 -0.00117 0.00019 0.00010
Cl4 -0.00697 -0.00093 0.00838
Cl5 -0.00194 -0.00064 0.00025
Cl6 0.00234 -0.00437 0.00185
Cl7 -0.00200 -0.00170 0.00254
Cl8 0.01279 0.01402 -0.07244
K1 0.00023 0.00015 -0.00096
K2 0.00026 0.00019 0.00067
Br1 0.00092 -0.00022 0.00085
Br2 -0.00027 0.00071 -0.00003
Br3 0.00033 -0.00193 0.00064
Br4 0.00003 -0.00059 0.00023
Br5 -0.00003 0.00047 -0.00001
Br6 0.00027 0.00006 0.00045
Br7 0.00006 0.00012 0.00107
Br8 0.00115 0.00011 0.00056
Br9 0.00667 -0.00469 0.00236
Br10 -0.00072 -0.00013 0.00078
Br11 -0.00048 0.00049 -0.00134
Br12 -0.00012 -0.00010 0.00001
Br13 0.00004 -0.00056 0.00013
Br14 0.00004 -0.00043 0.00034
Br15 -0.00021 -0.00006 0.00024
Br16 0.00022 0.00081 0.00013
Br17 -0.00095 -0.00029 0.00027
Br18 -0.00046 0.00004 0.00399
Br19 -0.00051 0.00088 0.00220
Br20 -0.00033 -0.00108 -0.00004
Br21 0.00073 0.00010 0.00035
Br22 -0.00033 -0.00323 0.00123
Br23 -0.00127 -0.00060 0.00065
Br24 0.00039 0.00061 0.00058
Br25 0.00026 -0.00019 -0.00006
Br26 -0.00028 -0.00076 -0.00056
Br27 0.00032 -0.00034 -0.00093
Br28 -0.00086 -0.00117 -0.00105
Br29 0.00022 0.00038 0.00029
Br30 -0.00094 0.00018 -0.00234
Br31 0.00045 -0.00185 0.00087
Br32 -0.00006 -0.00002 0.00035
Br33 -0.00021 -0.00047 -0.00044
Br34 -0.00070 0.00098 0.00040
Br35 0.00004 0.00016 0.00010
Br36 -0.00350 0.00744 -0.00130
Te1 -0.00080 -0.00031 -0.00110
Te2 -0.00114 0.00476 0.00054
Te3 0.00209 -0.00090 -0.00221
Te4 0.00240 0.00071 0.00259
Te5 0.00129 0.00060 -0.00098
Te6 0.00056 0.00016 -0.00388
Er1 -0.00072 -0.00022 -0.00075
Er2 -0.00123 -0.00523 0.01152
Er3 0.00009 0.00418 -0.00279
Er4 -0.00007 0.00123 -0.00092
Er5 0.00119 0.00045 -0.00183
Er6 -0.01111 -0.00585 0.04060

Cl8 moved by -0.00295 -0.00002 -0.01471; energy -204815.324336
Cl1 -0.00450 -0.00083 -0.00681
Cl2 -0.00031 0.00071 0.00003
Cl3 -0.00134 0.00057 -0.00048
Cl4 0.00544 0.00110 -0.00669
Cl5 0.00393 0.00237 0.00237
Cl6 -0.00100 0.00400 -0.00276
Cl7 -0.00004 -0.00029 -0.00088
Cl8 -0.01462 -0.01482 0.07657
K1 0.00026 0.00044 0.00083
K2 0.00015 -0.00097 -0.00039
Br1 0.00083 -0.00005 0.00029
Br2 -0.00042 0.00103 -0.00040
Br3 -0.00090 0.00205 0.00071
Br4 0.00045 -0.00024 -0.00019
Br5 -0.00050 0.00096 -0.00024
Br6 -0.00026 -0.00155 0.00056
Br7 -0.00016 0.00054 0.00113
Br8 0.00043 -0.00060 0.00002
Br9 -0.00451 0.00445 -0.00150
Br10 -0.00066 -0.00036 0.00013
Br11 -0.00001 0.00023 -0.00034
Br12 -0.00037 0.00009 -0.00118
Br13 0.00059 -0.00045 -0.00044
Br14 0.00021 -0.00041 -0.00106
Br15 -0.00033 0.00009 0.00114
Br16 -0.00013 0.00124 0.00034
Br17 -0.00127 -0.00074 -0.00021
Br18 0.00025 0.00013 -0.00411
Br19 -0.00055 0.00010 -0.00218
Br20 -0.00041 -0.00070 0.00126
Br21 0.00100 -0.00003 -0.00020
Br22 0.00213 0.00228 -0.00169
Br23 -0.00100 0.00029 0.00067
Br24 0.00024 0.00043 0.00040
Br25 -0.00082 -0.00086 -0.00052
Br26 -0.00107 -0.00008 -0.00038
Br27 -0.00137 0.00246 -0.00215
Br28 -0.00069 -0.00129 -0.00082
Br29 0.00055 0.00016 -0.00090
Br30 0.00035 0.00000 0.00121
Br31 -0.00116 0.00332 -0.00003
Br32 -0.00051 -0.00038 0.00004
Br33 -0.00109 -0.00182 0.00031
Br34 -0.00059 0.00076 0.00000
Br35 0.00037 0.00017 -0.00095
Br36 0.00355 -0.00630 0.00062
Te1 -0.00020 0.00276 0.00163
Te2 -0.00187 -0.00541 -0.00030
Te3 0.00149 -0.00154 0.00251
Te4 0.00305 0.00141 -0.00045
Te5 0.00227 -0.00154 -0.00307
Te6 0.00241 0.00089 0.00376
Er1 -0.00058 0.00044 0.00145
Er2 -0.00110 0.00356 -0.00875
Er3 0.00102 -0.00469 -0.00029
Er4 0.00002 0.00038 -0.00010
Er5 0.00137 -0.00034 -0.00007
Er6 0.01198 0.00684 -0.04744

K1 moved by 0.01500 0.00000 0.00004; energy -204815.324750
Cl1 -0.00012 -0.00117 0.00035
Cl2 -0.00021 0.00045 0.00026
Cl3 -0.00126 0.00039 -0.00017
Cl4 -0.00093 0.00010 0.00109
Cl5 0.00106 0.00088 0.00123
Cl6 0.00064 -0.00023 -0.00044
Cl7 -0.00089 -0.00024 0.00149
Cl8 -0.00023 -0.00002 0.00051
K1 -0.01719 0.00221 -0.00206
K2 0.00021 -0.00039 0.00016
Br1 0.00086 -0.00016 0.00066
Br2 -0.00033 0.00094 -0.00020
Br3 -0.00030 0.00007 0.00068
Br4 -0.00015 -0.00055 0.00011
Br5 -0.00026 0.00074 -0.00012
Br6 0.00251 -0.00118 0.00301
Br7 -0.00007 0.00035 0.00111
Br8 0.00128 0.00012 0.00048
Br9 0.00106 -0.00007 0.00044
Br10 -0.00071 -0.00029 0.00051
Br11 -0.00026 0.00038 -0.00089
Br12 -0.00070 0.00113 -0.00154
Br13 0.00028 -0.00051 -0.00012
Br14 0.00035 -0.00031 -0.00051
Br15 -0.00027 0.00002 0.00067
Br16 0.00002 0.00105 0.00022
Br17 -0.00097 -0.00290 -0.00399
Br18 -0.00034 0.00013 -0.00042
Br19 0.00723 0.00003 -0.00036
Br20 -0.00036 -0.00084 0.00055
Br21 0.00101 0.00003 0.00024
Br22 0.00083 -0.00048 -0.00031
Br23 -0.00114 -0.00015 0.00066
Br24 0.00073 0.00278 0.00202
Br25 -0.00072 -0.00235 0.00140
Br26 -0.00070 -0.00041 -0.00049
Br27 -0.00056 0.00102 -0.00165
Br28 -0.00078 -0.00116 -0.00095
Br29 0.00018 0.00049 -0.00034
Br30 -0.00033 0.00005 -0.00060
Br31 -0.00036 0.00068 0.00040
Br32 0.00049 -0.00061 0.00036
Br33 -0.00063 -0.00104 -0.00008
Br34 -0.00088 0.00115 0.00013
Br35 0.00017 0.00013 -0.00040
Br36 0.00003 0.00057 -0.00041
Te1 -0.00325 -0.00086 -0.00049
Te2 -0.00132 -0.00029 0.00009
Te3 0.00382 -0.00123 0.00117
Te4 0.00271 0.00087 0.00118
Te5 0.00182 -0.00049 -0.00194
Te6 0.00886 0.00091 0.00062
Er1 -0.00021 0.00065 0.00037
Er2 -0.00120 -0.00089 0.00155
Er3 0.00036 -0.00044 -0.00158
Er4 0.00002 0.00067 -0.00060
Er5 0.00125 0.00002 -0.00106
Er6 -0.00014 0.00028 -0.00201

K1 moved by -0.01500 0.00000 -0.00004; energy -204815.324741
Cl1 -0.00017 -0.00106 0.00046
Cl2 -0.00021 0.00038 0.00023
Cl3 -0.00125 0.00036 -0.00021
Cl4 -0.00069 0.00006 0.00072
Cl5 0.00092 0.00085 0.00134
Cl6 0.00070 -0.00022 -0.00045
Cl7 -0.00117 -0.00178 0.00013
Cl8 -0.00026 0.00002 0.00055
K1 0.01803 -0.00165 0.00206
K2 0.00021 -0.00037 0.00012
Br1 0.00088 -0.00011 0.00049
Br2 -0.00037 0.00079 -0.00023
Br3 -0.00027 0.00006 0.00068
Br4 0.00063 -0.00028 -0.00007
Br5 -0.00027 0.00070 -0.00013
Br6 -0.00248 -0.00036 -0.00194
Br7 -0.00004 0.00031 0.00109
Br8 0.00030 -0.00061 0.00010
Br9 0.00104 -0.00011 0.00042
Br10 -0.00067 -0.00020 0.00040
Br11 -0.00022 0.00034 -0.00078
Br12 0.00023 -0.00112 0.00038
Br13 0.00035 -0.00051 -0.00017
Br14 -0.00009 -0.00052 -0.00022
Br15 -0.00026 0.00001 0.00070
Br16 0.00008 0.00100 0.00025
Br17 -0.00124 0.00185 0.00398
Br18 0.00015 0.00004 0.00024
Br19 -0.00857 0.00104 0.00047
Br20 -0.00038 -0.00094 0.00067
Br21 0.00072 0.00004 -0.00009
Br22 0.00100 -0.00040 -0.00017
Br23 -0.00113 -0.00016 0.00067
Br24 -0.00015 -0.00179 -0.00111
Br25 0.00014 0.00131 -0.00199
Br26 -0.00065 -0.00043 -0.00045
Br27 -0.00049 0.00110 -0.00143
Br28 -0.00076 -0.00131 -0.00092
Br29 0.00060 0.00005 -0.00027
Br30 -0.00028 0.00008 -0.00053
Br31 -0.00029 0.00072 0.00045
Br32 -0.00106 0.00020 0.00002
Br33 -0.00068 -0.00126 -0.00006
Br34 -0.00040 0.00058 0.00026
Br35 0.00024 0.00020 -0.00044
Br36 -0.00001 0.00062 -0.00030
Te1 0.00225 0.00331 0.00102
Te2 -0.00172 -0.00038 0.00008
Te3 -0.00027 -0.00111 -0.00085
Te4 0.00274 0.00125 0.00096
Te5 0.00174 -0.00043 -0.00210
Te6 -0.00589 0.00012 -0.00087
Er1 -0.00110 -0.00043 0.00033
Er2 -0.00108 -0.00090 0.00128
Er3 0.00079 -0.00003 -0.00148
Er4 -0.00007 0.00095 -0.00043
Er5 0.00131 0.00009 -0.00085
Er6 -0.00037 0.00008 -0.00198

K1 moved by 0.00297 0.01470 0.00001; energy -204815.324768
Cl1 -0.00034 -0.00016 0.00022
Cl2 -0.00032 -0.00004 0.00019
Cl3 -0.00105 0.00008 -0.00024
Cl4 -0.00042 0.00067 0.00085
Cl5 0.00142 0.00125 0.00083
Cl6 0.00035 0.00011 -0.00087
Cl7 0.00032 0.00346 0.00625
Cl8 -0.00028 0.00037 0.00038
K1 -0.00138 -0.01505 -0.00528
K2 0.00022 -0.00019 0.00015
Br1 0.00113 -0.00055 0.00071
Br2 -0.00042 0.00031 -0.00012
Br3 -0.00027 -0.00004 0.00066
Br4 0.00006 -0.00029 -0.00038
Br5 -0.00026 0.00070 -0.00009
Br6 -0.00207 -0.00058 -0.00141
Br7 -0.00001 0.00019 0.00114
Br8 0.00060 -0.00125 0.00020
Br9 0.00105 0.00000 0.00043
Br10 -0.00092 -0.00145 0.00000
Br11 -0.00029 0.00036 -0.00079
Br12 -0.00079 0.00303 -0.00336
Br13 0.00043 -0.00048 -0.00027
Br14 -0.00019 -0.00052 0.00040
Br15 -0.00021 -0.00002 0.00055
Br16 0.00038 0.00066 0.00028
Br17 -0.00040 0.00217 0.00266
Br18 0.00018 0.00069 0.00012
Br19 0.00035 0.00217 0.00125
Br20 -0.00040 -0.00111 0.00067
Br21 0.00169 -0.00066 0.00031
Br22 0.00088 -0.00045 -0.00030
Br23 -0.00126 -0.00053 0.00061
Br24 0.00105 0.00457 0.00246
Br25 0.00107 0.00405 -0.00346
Br26 -0.00032 -0.00077 -0.00050
Br27 -0.00089 0.00095 -0.00249
Br28 -0.00074 -0.00146 -0.00072
Br29 0.00067 -0.00027 -0.00017
Br30 -0.00019 0.00014 -0.00054
Br31 -0.00041 0.00069 0.00035
Br32 0.00046 -0.00187 0.00040
Br33 -0.00070 -0.00127 -0.00010
Br34 -0.00065 0.00060 -0.00027
Br35 0.00022 -0.00070 -0.00107
Br36 -0.00010 0.00099 -0.00033
Te1 -0.00150 0.00556 -0.00223
Te2 -0.00150 -0.00021 0.00045
Te3 0.00478 -0.00091 0.00442
Te4 0.00271 0.00137 0.00088
Te5 0.00124 0.00071 -0.00187
Te6 -0.00163 -0.00716 -0.00252
Er1 -0.00025 0.00324 0.00163
Er2 -0.00120 -0.00133 0.00141
Er3 -0.00062 -0.00209 0.00143
Er4 -0.00009 0.00168 -0.00077
Er5 0.00114 0.00188 -0.00043
Er6 -0.00032 -0.00124 -0.00173

K1 moved by -0.00297 -0.01470 -0.00001; energy -204815.324759
Cl1 0.00006 -0.00207 0.00059
Cl2 -0.00010 0.00087 0.00030
Cl3 -0.00147 0.00068 -0.00013
Cl4 -0.00120 -0.00051 0.00097
Cl5 0.00057 0.00048 0.00174
Cl6 0.00099 -0.00056 -0.00002
Cl7 -0.00235 -0.00539 -0.00436
Cl8 -0.00021 -0.00037 0.00067
K1 0.00178 0.01542 0.00501
K2 0.00019 -0.00057 0.00013
Br1 0.00061 0.00028 0.00044
Br2 -0.00027 0.00142 -0.00031
Br3 -0.00030 0.00017 0.00070
Br4 0.00042 -0.00053 0.00042
Br5 -0.00027 0.00074 -0.00016
Br6 0.00213 -0.00096 0.00248
Br7 -0.00010 0.00046 0.00107
Br8 0.00097 0.00075 0.00038
Br9 0.00105 -0.00018 0.00043
Br10 -0.00046 0.00096 0.00090
Br11 -0.00019 0.00036 -0.00089
Br12 0.00038 -0.00282 0.00213
Br13 0.00020 -0.00054 -0.00002
Br14 0.00045 -0.00031 -0.00112
Br15 -0.00032 0.00005 0.00081
Br16 -0.00029 0.00139 0.00019
Br17 -0.00181 -0.00316 -0.00258
Br18 -0.00037 -0.00053 -0.00033
Br19 -0.00137 -0.00119 -0.00124
Br20 -0.00035 -0.00067 0.00054
Br21 0.00003 0.00074 -0.00017
Br22 0.00095 -0.00044 -0.00019
Br23 -0.00100 0.00021 0.00072
Br24 -0.00047 -0.00357 -0.00156
Br25 -0.00168 -0.00504 0.00278
Br26 -0.00102 -0.00008 -0.00044
Br27 -0.00016 0.00116 -0.00059
Br28 -0.00080 -0.00100 -0.00115
Br29 0.00010 0.00081 -0.00045
Br30 -0.00043 -0.00001 -0.00058
Br31 -0.00025 0.00072 0.00050
Br32 -0.00106 0.00144 -0.00001
Br33 -0.00061 -0.00103 -0.00004
Br34 -0.00064 0.00115 0.00066
Br35 0.00020 0.00104 0.00024
Br36 0.00012 0.00020 -0.00039
Te1 0.00053 -0.00313 0.00280
Te2 -0.00154 -0.00046 -0.00028
Te3 -0.00117 -0.00154 -0.00408
Te4 0.00274 0.00074 0.00126
Te5 0.00231 -0.00164 -0.00217
Te6 0.00460 0.00817 0.00241
Er1 -0.00105 -0.00304 -0.00094
Er2 -0.00108 -0.00046 0.00142
Er3 0.00174 0.00161 -0.00449
Er4 0.00005 -0.00007 -0.00027
Er5 0.00142 -0.00177 -0.00148
Er6 -0.00018 0.00160 -0.00226

K1 moved by 0.00295 0.00002 0.01471; energy -204815.324628
Cl1 -0.00060 -0.00094 -0.00039
Cl2 -0.00009 0.00059 0.00037
Cl3 -0.00137 0.00054 -0.00005
Cl4 -0.00037 0.00005 0.00028
Cl5 0.00132 0.00090 0.00033
Cl6 0.00022 -0.00038 -0.00125
Cl7 -0.00038 0.00507 0.01034
Cl8 -0.00011 0.00035 -0.00040
K1 -0.00522 -0.00424 -0.03292
K2 0.00023 -0.00038 0.00039
Br1 0.00082 -0.00005 0.00089
Br2 -0.00023 0.00121 -0.00006
Br3 -0.00023 -0.00012 0.00060
Br4 -0.00007 -0.00088 0.00042
Br5 -0.00012 0.00075 -0.00016
Br6 0.00405 -0.00080 0.00378
Br7 -0.00002 0.00041 0.00102
Br8 0.00168 0.00075 0.00074
Br9 0.00084 -0.00029 0.00018
Br10 -0.00063 0.00014 0.00091
Br11 -0.00047 0.00050 -0.00139
Br12 -0.00024 -0.00089 0.00086
Br13 0.00050 -0.00040 -0.00079
Br14 0.00026 -0.00025 -0.00029
Br15 -0.00023 0.00003 0.00030
Br16 -0.00002 0.00110 0.00014
Br17 -0.00356 0.00355 0.00821
Br18 -0.00006 0.00050 -0.00036
Br19 0.00019 0.00134 0.00356
Br20 -0.00030 -0.00058 0.00000
Br21 0.00060 0.00043 0.00034
Br22 0.00067 -0.00052 -0.00064
Br23 -0.00116 -0.00019 0.00059
Br24 0.00208 0.00298 0.00263
Br25 0.00129 -0.00439 0.00467
Br26 -0.00072 -0.00040 -0.00056
Br27 0.00032 0.00024 -0.00140
Br28 -0.00088 -0.00053 -0.00135
Br29 0.00032 0.00038 0.00054
Br30 -0.00020 0.00010 -0.00107
Br31 -0.00065 0.00065 0.00013
Br32 0.00023 0.00011 0.00053
Br33 -0.00045 -0.00047 -0.00016
Br34 -0.00091 0.00122 0.00066
Br35 0.00009 0.00035 0.00013
Br36 0.00009 0.00097 -0.00112
Te1 -0.00288 -0.00379 -0.00092
Te2 -0.00133 0.00020 0.00147
Te3 0.00392 0.00062 -0.00307
Te4 0.00264 -0.00013 0.00255
Te5 0.00183 -0.00041 -0.00103
Te6 0.00189 -0.00301 -0.00111
Er1 -0.00114 -0.00038 -0.00113
Er2 -0.00108 -0.00128 0.00301
Er3 -0.00163 0.00055 0.00332
Er4 -0.00001 -0.00008 -0.00084
Er5 0.00116 -0.00048 -0.00171
Er6 0.00011 -0.00031 0.00031

K1 moved by -0.00295 -0.00002 -0.01471; energy -204815.324628
Cl1 0.00032 -0.00128 0.00120
Cl2 -0.00033 0.00023 0.00012
Cl3 -0.00114 0.00021 -0.00032
Cl4 -0.00124 0.00010 0.00154
Cl5 0.00067 0.00083 0.00224
Cl6 0.00112 -0.00007 0.00036
Cl7 -0.00164 -0.00664 -0.00809
Cl8 -0.00038 -0.00035 0.00145
K1 0.00558 0.00453 0.03281
K2 0.00018 -0.00039 -0.00011
Br1 0.00092 -0.00021 0.00026
Br2 -0.00046 0.00052 -0.00037
Br3 -0.00034 0.00025 0.00076
Br4 0.00055 0.00006 -0.00037
Br5 -0.00041 0.00069 -0.00009
Br6 -0.00393 -0.00083 -0.00267
Br7 -0.00009 0.00024 0.00119
Br8 -0.00010 -0.00124 -0.00016
Br9 0.00126 0.00011 0.00068
Br10 -0.00076 -0.00063 -0.00001
Br11 -0.00002 0.00022 -0.00029
Br12 -0.00026 0.00087 -0.00202
Br13 0.00013 -0.00062 0.00050
Br14 0.00000 -0.00058 -0.00043
Br15 -0.00031 0.00000 0.00107
Br16 0.00011 0.00095 0.00033
Br17 0.00155 -0.00472 -0.00850
Br18 -0.00013 -0.00034 0.00014
Br19 -0.00120 -0.00037 -0.00356
Br20 -0.00044 -0.00120 0.00122
Br21 0.00113 -0.00036 -0.00019
Br22 0.00116 -0.00036 0.00016
Br23 -0.00111 -0.00012 0.00074
Br24 -0.00155 -0.00203 -0.00177
Br25 -0.00198 0.00357 -0.00549
Br26 -0.00062 -0.00044 -0.00038
Br27 -0.00136 0.00186 -0.00168
Br28 -0.00067 -0.00193 -0.00052
Br29 0.00045 0.00016 -0.00115
Br30 -0.00041 0.00003 -0.00005
Br31 0.00000 0.00075 0.00073
Br32 -0.00079 -0.00051 -0.00014
Br33 -0.00086 -0.00183 0.00002
Br34 -0.00038 0.00053 -0.00026
Br35 0.00032 -0.00002 -0.00097
Br36 -0.00007 0.00022 0.00040
Te1 0.00186 0.00621 0.00144
Te2 -0.00171 -0.00087 -0.00130
Te3 -0.00032 -0.00304 0.00333
Te4 0.00280 0.00226 -0.00041
Te5 0.00173 -0.00052 -0.00302
Te6 0.00105 0.00406 0.00098
Er1 -0.00016 0.00061 0.00183
Er2 -0.00120 -0.00052 -0.00017
Er3 0.00275 -0.00100 -0.00635
Er4 -0.00003 0.00170 -0.00019
Er5 0.00141 0.00059 -0.00019
Er6 -0.00061 0.00067 -0.00429

K2 moved by 0.01500 0.00000 0.00004; energy -204815.324760
Cl1 -0.00014 -0.00116 0.00043
Cl2 -0.00018 0.00047 0.00019
Cl3 -0.00134 0.00038 -0.00005
Cl4 -0.00082 0.00006 0.00093
Cl5 0.00097 0.00089 0.00137
Cl6 0.00072 -0.00033 -0.00042
Cl7 -0.00104 -0.00102 0.00084
Cl8 -0.00026 0.00005 0.00058
K1 0.00025 0.00030 -0.00005
K2 -0.01589 -0.00234 -0.00230
Br1 0.00092 -0.00015 0.00051
Br2 -0.00037 0.00088 -0.00020
Br3 0.00221 0.00034 0.00308
Br4 0.00025 -0.00043 0.00002
Br5 -0.00049 0.00081 -0.00009
Br6 -0.00001 -0.00075 0.00050
Br7 -0.00050 -0.00058 0.00185
Br8 0.00080 -0.00027 0.00030
Br9 0.00155 -0.00047 0.00062
Br10 -0.00067 -0.00023 0.00042
Br11 -0.00084 0.00009 -0.00156
Br12 -0.00027 -0.00002 -0.00064
Br13 0.00053 -0.00061 -0.00030
Br14 0.00009 -0.00042 -0.00034
Br15 -0.00054 -0.00007 0.00035
Br16 0.00049 0.00348 -0.00490
Br17 -0.00114 -0.00055 0.00002
Br18 -0.00010 0.00008 -0.00013
Br19 -0.00052 0.00044 -0.00006
Br20 0.00523 -0.00053 0.00035
Br21 0.00077 0.00007 0.00001
Br22 0.00106 -0.00043 -0.00008
Br23 0.00054 -0.00348 0.00367
Br24 0.00032 0.00051 0.00048
Br25 -0.00031 -0.00054 -0.00030
Br26 -0.00116 0.00157 0.00112
Br27 -0.00055 0.00097 -0.00158
Br28 -0.00076 -0.00118 -0.00103
Br29 0.00036 0.00028 -0.00034
Br30 -0.00051 -0.00015 -0.00060
Br31 0.00045 0.00114 0.00066
Br32 -0.00032 -0.00018 0.00017
Br33 -0.00083 -0.00139 -0.00012
Br34 -0.00062 0.00076 0.00019
Br35 0.00023 0.00019 -0.00048
Br36 -0.00003 0.00063 -0.00033
Te1 -0.00028 0.00118 0.00027
Te2 -0.00428 0.00181 -0.00064
Te3 0.00179 -0.00101 0.00029
Te4 0.00402 0.00131 0.00191
Te5 0.00960 -0.00071 -0.00135
Te6 0.00154 0.00055 0.00003
Er1 -0.00072 0.00011 0.00048
Er2 -0.00071 -0.00143 0.00142
Er3 0.00061 -0.00005 -0.00161
Er4 -0.00014 0.00098 -0.00053
Er5 0.00136 -0.00005 -0.00091
Er6 -0.00029 0.00024 -0.00212

K2 moved by -0.01500 0.00000 -0.00004; energy -204815.324752
Cl1 -0.00015 -0.00107 0.00039
Cl2 -0.00024 0.00036 0.00030
Cl3 -0.00117 0.00037 -0.00032
Cl4 -0.00080 0.00010 0.00089
Cl5 0.00101 0.00084 0.00120
Cl6 0.00063 -0.00011 -0.00047
Cl7 -0.00101 -0.00097 0.00082
Cl8 -0.00023 -0.00005 0.00047
K1 0.00025 0.00028 -0.00009
K2 0.01658 0.00153 0.00282
Br1 0.00082 -0.00012 0.00064
Br2 -0.00032 0.00086 -0.00023
Br3 -0.00276 -0.00016 -0.00166
Br4 0.00023 -0.00039 0.00002
Br5 -0.00004 0.00063 -0.00017
Br6 0.00002 -0.00074 0.00050
Br7 0.00038 0.00128 0.00029
Br8 0.00078 -0.00022 0.00028
Br9 0.00055 0.00029 0.00024
Br10 -0.00071 -0.00027 0.00048
Br11 0.00036 0.00063 -0.00011
Br12 -0.00022 0.00001 -0.00052
Br13 0.00009 -0.00041 0.00000
Br14 0.00017 -0.00042 -0.00038
Br15 0.00001 0.00010 0.00103
Br16 -0.00038 -0.00141 0.00527
Br17 -0.00108 -0.00048 0.00005
Br18 -0.00010 0.00009 -0.00007
Br19 -0.00054 0.00054 0.00007
Br20 -0.00615 -0.00135 0.00096
Br21 0.00096 0.00000 0.00014
Br22 0.00076 -0.00045 -0.00040
Br23 -0.00289 0.00325 -0.00248
Br24 0.00032 0.00053 0.00049
Br25 -0.00025 -0.00051 -0.00027
Br26 -0.00018 -0.00242 -0.00208
Br27 -0.00050 0.00114 -0.00150
Br28 -0.00079 -0.00128 -0.00085
Br29 0.00041 0.00026 -0.00027
Br30 -0.00010 0.00028 -0.00052
Br31 -0.00112 0.00028 0.00020
Br32 -0.00024 -0.00022 0.00022
Br33 -0.00047 -0.00089 -0.00002
Br34 -0.00067 0.00098 0.00021
Br35 0.00018 0.00014 -0.00036
Br36 0.00005 0.00056 -0.00038
Te1 -0.00073 0.00126 0.00026
Te2 0.00125 -0.00250 0.00081
Te3 0.00180 -0.00140 0.00001
Te4 0.00140 0.00075 0.00025
Te5 -0.00606 -0.00023 -0.00281
Te6 0.00144 0.00048 -0.00017
Er1 -0.00059 0.00012 0.00021
Er2 -0.00157 -0.00037 0.00142
Er3 0.00051 -0.00042 -0.00144
Er4 0.00012 0.00064 -0.00052
Er5 0.00120 0.00017 -0.00100
Er6 -0.00021 0.00012 -0.00187

K2 moved by 0.00297 0.01470 0.00001; energy -204815.324748
Cl1 -0.00001 -0.00161 0.00050
Cl2 -0.00002 0.00138 0.00040
Cl3 -0.00167 0.00094 -0.00006
Cl4 -0.00102 -0.00024 0.00100
Cl5 0.00073 0.00035 0.00115
Cl6 0.00080 -0.00088 -0.00055
Cl7 -0.00107 -0.00118 0.00082
Cl8 -0.00005 -0.00131 0.00108
K1 0.00024 0.00049 -0.00006
K2 -0.00491 -0.01626 0.00756
Br1 0.00055 0.00020 0.00097
Br2 -0.00008 0.00115 0.00018
Br3 0.00271 0.00028 0.00342
Br4 0.00024 -0.00044 -0.00004
Br5 -0.00001 0.00072 0.00009
Br6 0.00000 -0.00082 0.00052
Br7 -0.00138 0.00564 -0.00639
Br8 0.00080 -0.00013 0.00030
Br9 0.00139 -0.00122 0.00056
Br10 -0.00063 0.00013 0.00053
Br11 0.00075 0.00089 0.00093
Br12 -0.00024 -0.00002 -0.00069
Br13 0.00073 -0.00062 -0.00099
Br14 -0.00002 -0.00038 -0.00019
Br15 -0.00062 0.00061 0.00029
Br16 -0.00049 0.00428 -0.00431
Br17 -0.00145 -0.00089 -0.00001
Br18 -0.00013 0.00006 -0.00006
Br19 -0.00049 0.00022 -0.00013
Br20 0.00118 0.00099 -0.00077
Br21 0.00084 0.00006 0.00011
Br22 0.00014 -0.00113 -0.00044
Br23 -0.00240 0.00340 -0.00141
Br24 0.00044 0.00016 0.00053
Br25 -0.00065 -0.00084 -0.00028
Br26 -0.00206 0.00543 0.00330
Br27 -0.00057 0.00074 -0.00180
Br28 -0.00052 -0.00131 -0.00011
Br29 0.00024 0.00036 -0.00034
Br30 -0.00065 -0.00053 -0.00075
Br31 -0.00082 -0.00080 0.00018
Br32 -0.00021 -0.00019 0.00026
Br33 -0.00081 -0.00164 0.00034
Br34 -0.00057 0.00065 0.00021
Br35 0.00033 0.00058 -0.00049
Br36 -0.00001 -0.00023 0.00031
Te1 -0.00041 0.00124 -0.00016
Te2 -0.00149 0.00469 0.00247
Te3 0.00182 -0.00068 0.00050
Te4 0.00080 0.00198 -0.00209
Te5 0.00786 -0.00839 0.00129
Te6 0.00203 0.00165 -0.00010
Er1 -0.00063 -0.00037 0.00041
Er2 -0.00131 0.00205 0.00016
Er3 0.00059 0.00086 -0.00132
Er4 0.00096 -0.00081 -0.00313
Er5 0.00139 -0.00133 -0.00113
Er6 -0.00015 0.00212 -0.00258

K2 moved by -0.00297 -0.01470 -0.00001; energy -204815.324757
Cl1 -0.00027 -0.00062 0.00031
Cl2 -0.00041 -0.00055 0.00009
Cl3 -0.00085 -0.00019 -0.00031
Cl4 -0.00060 0.00039 0.00082
Cl5 0.00126 0.00138 0.00142
Cl6 0.00055 0.00044 -0.00033
Cl7 -0.00098 -0.00082 0.00085
Cl8 -0.00044 0.00130 -0.00003
K1 0.00026 0.00009 -0.00008
K2 0.00534 0.01565 -0.00744
Br1 0.00119 -0.00046 0.00018
Br2 -0.00061 0.00059 -0.00061
Br3 -0.00319 -0.00005 -0.00193
Br4 0.00024 -0.00038 0.00008
Br5 -0.00051 0.00071 -0.00035
Br6 0.00002 -0.00066 0.00048
Br7 0.00132 -0.00506 0.00885
Br8 0.00077 -0.00036 0.00028
Br9 0.00071 0.00103 0.00030
Br10 -0.00075 -0.00062 0.00037
Br11 -0.00123 -0.00023 -0.00263
Br12 -0.00025 0.00001 -0.00047
Br13 -0.00010 -0.00040 0.00069
Br14 0.00028 -0.00046 -0.00053
Br15 0.00009 -0.00058 0.00107
Br16 0.00060 -0.00228 0.00474
Br17 -0.00077 -0.00014 0.00008
Br18 -0.00007 0.00011 -0.00014
Br19 -0.00057 0.00075 0.00014
Br20 -0.00197 -0.00277 0.00199
Br21 0.00088 0.00002 0.00004
Br22 0.00168 0.00025 -0.00005
Br23 0.00012 -0.00372 0.00271
Br24 0.00020 0.00088 0.00045
Br25 0.00009 -0.00021 -0.00030
Br26 0.00064 -0.00643 -0.00445
Br27 -0.00047 0.00137 -0.00128
Br28 -0.00103 -0.00115 -0.00176
Br29 0.00053 0.00018 -0.00028
Br30 0.00003 0.00065 -0.00038
Br31 0.00015 0.00222 0.00068
Br32 -0.00035 -0.00021 0.00013
Br33 -0.00050 -0.00067 -0.00048
Br34 -0.00072 0.00109 0.00018
Br35 0.00009 -0.00024 -0.00035
Br36 0.00003 0.00142 -0.00102
Te1 -0.00059 0.00119 0.00068
Te2 -0.00154 -0.00534 -0.00226
Te3 0.00177 -0.00173 -0.00020
Te4 0.00465 0.00018 0.00425
Te5 -0.00433 0.00750 -0.00531
Te6 0.00096 -0.00061 -0.00004
Er1 -0.00068 0.00059 0.00029
Er2 -0.00097 -0.00383 0.00267
Er3 0.00053 -0.00132 -0.00173
Er4 -0.00100 0.00243 0.00209
Er5 0.00117 0.00144 -0.00079
Er6 -0.00036 -0.00176 -0.00142

K2 moved by 0.00295 0.00002 0.01471; energy -204815.324600
Cl1 -0.00001 -0.00131 0.00054
Cl2 -0.00067 0.00034 -0.00055
Cl3 -0.00094 0.00040 -0.00083
Cl4 -0.00093 -0.00011 0.00106
Cl5 0.00093 0.00077 0.00162
Cl6 0.00085 -0.00067 -0.00025
Cl7 -0.00100 -0.00111 0.00075
Cl8 -0.00019 -0.00041 0.00106
K1 0.00027 0.00030 0.00018
K2 -0.00546 0.00737 -0.03687
Br1 0.00108 -0.00018 -0.00027
Br2 -0.00072 0.00102 -0.00091
Br3 0.00367 -0.00005 0.00383
Br4 0.00038 -0.00046 0.00001
Br5 -0.00083 0.00134 0.00042
Br6 0.00007 -0.00055 0.00043
Br7 0.00014 -0.00797 0.01278
Br8 0.00060 -0.00004 0.00006
Br9 0.00192 -0.00108 0.00085
Br10 -0.00050 -0.00049 -0.00037
Br11 -0.00019 0.00097 0.00061
Br12 -0.00045 -0.00015 -0.00113
Br13 0.00045 -0.00066 -0.00013
Br14 0.00030 -0.00052 -0.00098
Br15 -0.00023 -0.00052 0.00054
Br16 -0.00305 -0.00328 0.01035
Br17 -0.00117 -0.00059 -0.00007
Br18 -0.00005 0.00005 -0.00055
Br19 -0.00044 0.00016 -0.00064
Br20 0.00008 -0.00173 0.00436
Br21 0.00061 0.00011 -0.00032
Br22 0.00064 -0.00084 0.00001
Br23 0.00218 -0.00389 0.00440
Br24 0.00029 0.00056 0.00040
Br25 -0.00034 -0.00055 -0.00039
Br26 0.00102 0.00330 0.00389
Br27 -0.00067 0.00035 -0.00197
Br28 -0.00006 -0.00054 -0.00088
Br29 0.00047 0.00026 -0.00080
Br30 -0.00037 -0.00005 0.00022
Br31 0.00017 0.00039 0.00076
Br32 -0.00060 -0.00014 -0.00009
Br33 -0.00093 -0.00141 0.00034
Br34 -0.00044 0.00020 0.00012
Br35 0.00031 -0.00016 -0.00115
Br36 -0.00011 0.00039 0.00021
Te1 -0.00030 0.00064 0.00157
Te2 -0.00384 0.00465 -0.00090
Te3 0.00171 0.00007 0.00166
Te4 0.00501 -0.00075 -0.00215
Te5 0.00187 0.00390 -0.00346
Te6 0.00154 0.00047 0.00100
Er1 -0.00060 0.00039 0.00180
Er2 -0.00160 -0.00034 -0.00005
Er3 0.00057 0.00073 -0.00189
Er4 -0.00163 0.00019 0.00334
Er5 0.00156 0.00046 0.00124
Er6 -0.00039 0.00078 -0.00284

K2 moved by -0.00295 -0.00002 -0.01471; energy -204815.324594
Cl1 -0.00027 -0.00092 0.00027
Cl2 0.00025 0.00048 0.00104
Cl3 -0.00157 0.00035 0.00046
Cl4 -0.00069 0.00027 0.00077
Cl5 0.00106 0.00096 0.00095
Cl6 0.00049 0.00023 -0.00063
Cl7 -0.00105 -0.00089 0.00090
Cl8 -0.00030 0.00041 0.00000
K1 0.00023 0.00029 -0.00032
K2 0.00576 -0.00784 0.03729
Br1 0.00066 -0.00008 0.00141
Br2 0.00002 0.00071 0.00048
Br3 -0.00413 0.00032 -0.00236
Br4 0.00010 -0.00037 0.00003
Br5 0.00030 0.00009 -0.00067
Br6 -0.00005 -0.00093 0.00057
Br7 -0.00024 0.00816 -0.01001
Br8 0.00098 -0.00045 0.00052
Br9 0.00019 0.00089 0.00001
Br10 -0.00088 0.00000 0.00127
Br11 -0.00030 -0.00024 -0.00228
Br12 -0.00003 0.00014 -0.00004
Br13 0.00017 -0.00036 -0.00017
Br14 -0.00004 -0.00031 0.00026
Br15 -0.00029 0.00055 0.00082
Br16 0.00339 0.00548 -0.01032
Br17 -0.00105 -0.00044 0.00014
Br18 -0.00015 0.00011 0.00035
Br19 -0.00062 0.00081 0.00065
Br20 -0.00078 -0.00006 -0.00316
Br21 0.00112 -0.00004 0.00046
Br22 0.00118 -0.00004 -0.00049
Br23 -0.00463 0.00371 -0.00324
Br24 0.00034 0.00048 0.00057
Br25 -0.00022 -0.00050 -0.00019
Br26 -0.00248 -0.00436 -0.00502
Br27 -0.00038 0.00176 -0.00110
Br28 -0.00148 -0.00192 -0.00099
Br29 0.00030 0.00028 0.00018
Br30 -0.00024 0.00019 -0.00134
Br31 -0.00082 0.00102 0.00009
Br32 0.00003 -0.00026 0.00048
Br33 -0.00038 -0.00090 -0.00048
Br34 -0.00085 0.00154 0.00028
Br35 0.00011 0.00049 0.00031
Br36 0.00012 0.00080 -0.00092
Te1 -0.00071 0.00180 -0.00104
Te2 0.00079 -0.00531 0.00106
Te3 0.00187 -0.00249 -0.00136
Te4 0.00045 0.00287 0.00426
Te5 0.00165 -0.00485 -0.00057
Te6 0.00144 0.00056 -0.00114
Er1 -0.00071 -0.00016 -0.00111
Er2 -0.00068 -0.00147 0.00288
Er3 0.00055 -0.00120 -0.00115
Er4 0.00159 0.00141 -0.00436
Er5 0.00100 -0.00035 -0.00314
Er6 -0.00012 -0.00042 -0.00115

Br1 moved by 0.01500 0.00000 0.00004; energy -204815.324373
Cl1 -0.00012 -0.00130 0.00039
Cl2 0.01478 0.00353 0.00106
Cl3 -0.00357 0.00087 0.00411
Cl4 -0.00088 -0.00004 0.00089
Cl5 0.00092 0.00074 0.00124
Cl6 0.00069 -0.00038 -0.00049
Cl7 -0.00108 -0.00115 0.00093
Cl8 -0.00021 -0.00019 0.00056
K1 0.00024 0.00056 -0.00012
K2 0.00026 -0.00071 0.00034
Br1 -0.06788 0.02342 -0.00645
Br2 0.01384 0.00306 0.00101
Br3 -0.00030 0.00014 0.00056
Br4 0.00093 -0.00236 0.00144
Br5 -0.00002 0.00053 -0.00035
Br6 -0.00008 -0.00105 0.00046
Br7 0.00365 -0.00012 -0.00281
Br8 0.00055 -0.00038 0.00002
Br9 0.00108 -0.00021 0.00046
Br10 0.00538 -0.00272 -0.00253
Br11 -0.00021 0.00027 -0.00123
Br12 0.00017 0.00096 -0.00073
Br13 0.00020 -0.00050 0.00015
Br14 0.00025 -0.00046 -0.00066
Br15 -0.00033 -0.00006 0.00047
Br16 -0.00007 0.00117 0.00016
Br17 -0.00127 -0.00070 0.00004
Br18 -0.00010 0.00004 0.00001
Br19 -0.00053 0.00025 -0.00004
Br20 -0.00027 -0.00056 0.00030
Br21 0.00103 -0.00015 -0.00025
Br22 0.00087 -0.00044 -0.00017
Br23 -0.00110 -0.00003 0.00061
Br24 0.00048 0.00032 0.00050
Br25 -0.00040 -0.00063 -0.00030
Br26 -0.00091 -0.00024 -0.00054
Br27 -0.00043 0.00100 -0.00140
Br28 -0.00178 -0.00194 -0.00157
Br29 0.00071 -0.00009 -0.00052
Br30 -0.00041 0.00001 -0.00049
Br31 -0.00027 0.00067 0.00048
Br32 -0.00041 -0.00052 0.00004
Br33 -0.00069 -0.00116 -0.00014
Br34 -0.00058 0.00101 0.00007
Br35 0.00027 -0.00252 -0.00092
Br36 0.00003 0.00044 -0.00033
Te1 -0.00060 0.00190 0.00099
Te2 -0.00140 -0.00023 -0.00045
Te3 0.00241 -0.00053 -0.00058
Te4 0.00210 0.00127 0.00211
Te5 0.00204 -0.00088 -0.00140
Te6 0.00159 0.00126 -0.00023
Er1 -0.00039 0.00173 0.00202
Er2 -0.00110 -0.00061 0.00133
Er3 0.00056 0.00017 -0.00156
Er4 0.00402 -0.00439 -0.01005
Er5 0.02850 -0.01873 0.01549
Er6 -0.00020 0.00064 -0.00195

Br1 moved by -0.01500 0.00000 -0.00004; energy -204815.324337
Cl1 -0.00016 -0.00092 0.00042
Cl2 -0.01528 -0.00267 -0.00066
Cl3 0.00110 -0.00013 -0.00444
Cl4 -0.00074 0.00020 0.00093
Cl5 0.00107 0.00099 0.00133
Cl6 0.00065 -0.00007 -0.00040
Cl7 -0.00096 -0.00084 0.00073
Cl8 -0.00028 0.00019 0.00048
K1 0.00025 0.00002 -0.00002
K2 0.00016 -0.00005 -0.00006
Br1 0.07153 -0.02490 0.00944
Br2 -0.01453 -0.00145 -0.00158
Br3 -0.00027 -0.00001 0.00080
Br4 -0.00044 0.00149 -0.00137
Br5 -0.00051 0.00090 0.00010
Br6 0.00009 -0.00043 0.00055
Br7 -0.00376 0.00078 0.00505
Br8 0.00103 -0.00012 0.00056
Br9 0.00102 0.00003 0.00039
Br10 -0.00682 0.00234 0.00352
Br11 -0.00028 0.00045 -0.00045
Br12 -0.00066 -0.00096 -0.00045
Br13 0.00042 -0.00052 -0.00045
Br14 0.00001 -0.00038 -0.00006
Br15 -0.00020 0.00010 0.00090
Br16 0.00016 0.00088 0.00031
Br17 -0.00094 -0.00033 0.00003
Br18 -0.00009 0.00012 -0.00021
Br19 -0.00053 0.00073 0.00005
Br20 -0.00048 -0.00122 0.00092
Br21 0.00069 0.00023 0.00040
Br22 0.00095 -0.00044 -0.00032
Br23 -0.00117 -0.00029 0.00072
Br24 0.00016 0.00073 0.00047
Br25 -0.00016 -0.00042 -0.00027
Br26 -0.00043 -0.00060 -0.00040
Br27 -0.00062 0.00111 -0.00168
Br28 0.00024 -0.00051 -0.00026
Br29 0.00006 0.00063 -0.00009
Br30 -0.00020 0.00012 -0.00064
Br31 -0.00039 0.00073 0.00038
Br32 -0.00015 0.00012 0.00035
Br33 -0.00062 -0.00113 0.00000
Br34 -0.00071 0.00074 0.00033
Br35 0.00016 0.00287 0.00009
Br36 -0.00002 0.00075 -0.00038
Te1 -0.00040 0.00053 -0.00047
Te2 -0.00164 -0.00045 0.00063
Te3 0.00120 -0.00190 0.00089
Te4 0.00334 0.00085 0.00002
Te5 0.00151 -0.00004 -0.00264
Te6 0.00140 -0.00024 0.00008
Er1 -0.00094 -0.00153 -0.00134
Er2 -0.00118 -0.00119 0.00151
Er3 0.00056 -0.00064 -0.00148
Er4 -0.00392 0.00595 0.00854
Er5 -0.02792 0.02012 -0.01876
Er6 -0.00030 -0.00029 -0.00203

Br1 moved by 0.00297 0.01470 0.00001; energy -204815.324706
Cl1 -0.00018 -0.00090 0.00040
Cl2 0.00034 0.00159 -0.00360
Cl3 -0.00137 -0.00171 -0.00341
Cl4 -0.00072 0.00021 0.00090
Cl5 0.00108 0.00099 0.00129
Cl6 0.00064 -0.00006 -0.00042
Cl7 -0.00088 -0.00082 0.00059
Cl8 -0.00029 0.00024 0.00046
K1 0.00022 -0.00007 0.00001
K2 0.00021 -0.00011 0.00013
Br1 0.01081 -0.02554 0.00784
Br2 0.00127 -0.00012 0.00155
Br3 -0.00035 0.00027 0.00062
Br4 -0.00093 0.00094 -0.00104
Br5 -0.00032 0.00074 0.00014
Br6 0.00012 -0.00038 0.00055
Br7 -0.00087 0.00071 0.00236
Br8 0.00104 0.00077 0.00127
Br9 0.00097 0.00011 0.00037
Br10 -0.00144 0.00018 0.00173
Br11 -0.00010 0.00040 -0.00031
Br12 0.00083 0.00337 -0.00177
Br13 0.00042 -0.00054 -0.00050
Br14 0.00003 -0.00034 -0.00003
Br15 -0.00024 0.00005 0.00071
Br16 0.00019 0.00087 0.00028
Br17 -0.00088 -0.00025 0.00005
Br18 -0.00011 0.00018 -0.00017
Br19 -0.00062 0.00071 -0.00002
Br20 -0.00045 -0.00127 0.00078
Br21 0.00074 0.00012 0.00032
Br22 0.00099 -0.00041 -0.00033
Br23 -0.00119 -0.00031 0.00069
Br24 0.00013 0.00082 0.00045
Br25 -0.00004 -0.00036 -0.00030
Br26 -0.00045 -0.00061 -0.00042
Br27 -0.00065 0.00109 -0.00171
Br28 -0.00014 0.00063 0.00304
Br29 0.00006 0.00038 0.00001
Br30 -0.00016 0.00017 -0.00070
Br31 -0.00041 0.00076 0.00036
Br32 -0.00018 0.00003 0.00032
Br33 -0.00058 -0.00124 0.00005
Br34 -0.00047 0.00084 -0.00022
Br35 -0.00186 0.00366 -0.00027
Br36 -0.00001 0.00078 -0.00042
Te1 -0.00063 0.00042 -0.00043
Te2 -0.00153 -0.00084 0.00080
Te3 0.00204 -0.00126 0.00138
Te4 0.00213 0.00178 -0.00067
Te5 0.00151 0.00002 -0.00231
Te6 0.00121 -0.00057 0.00007
Er1 -0.00018 -0.00045 -0.00165
Er2 -0.00119 -0.00129 0.00158
Er3 0.00054 -0.00067 -0.00136
Er4 -0.00052 0.00675 -0.00009
Er5 -0.00729 0.00989 -0.00697
Er6 -0.00030 -0.00033 -0.00196

Br1 moved by -0.00297 -0.01470 -0.00001; energy -204815.324703
Cl1 -0.00011 -0.00132 0.00042
Cl2 -0.00066 -0.00074 0.00405
Cl3 -0.00113 0.00243 0.00307
Cl4 -0.00090 -0.00005 0.00092
Cl5 0.00090 0.00073 0.00128
Cl6 0.00071 -0.00038 -0.00046
Cl7 -0.00117 -0.00118 0.00108
Cl8 -0.00020 -0.00024 0.00059
K1 0.00027 0.00065 -0.00014
K2 0.00021 -0.00065 0.00015
Br1 -0.00892 0.02555 -0.00707
Br2 -0.00203 0.00186 -0.00201
Br3 -0.00022 -0.00015 0.00073
Br4 0.00143 -0.00179 0.00111
Br5 -0.00022 0.00069 -0.00039
Br6 -0.00010 -0.00110 0.00045
Br7 0.00073 -0.00004 -0.00011
Br8 0.00053 -0.00124 -0.00066
Br9 0.00114 -0.00030 0.00050
Br10 0.00008 -0.00067 -0.00083
Br11 -0.00039 0.00032 -0.00137
Br12 -0.00138 -0.00355 0.00065
Br13 0.00021 -0.00048 0.00020
Br14 0.00023 -0.00050 -0.00069
Br15 -0.00029 -0.00002 0.00066
Br16 -0.00009 0.00119 0.00019
Br17 -0.00133 -0.00078 0.00002
Br18 -0.00009 -0.00001 -0.00003
Br19 -0.00044 0.00026 0.00003
Br20 -0.00030 -0.00051 0.00044
Br21 0.00099 -0.00004 -0.00017
Br22 0.00083 -0.00047 -0.00015
Br23 -0.00108 0.00000 0.00063
Br24 0.00050 0.00022 0.00052
Br25 -0.00053 -0.00069 -0.00027
Br26 -0.00089 -0.00023 -0.00051
Br27 -0.00040 0.00102 -0.00137
Br28 -0.00141 -0.00313 -0.00499
Br29 0.00071 0.00016 -0.00062
Br30 -0.00045 -0.00003 -0.00042
Br31 -0.00025 0.00064 0.00049
Br32 -0.00039 -0.00043 0.00007
Br33 -0.00073 -0.00105 -0.00019
Br34 -0.00082 0.00090 0.00063
Br35 0.00222 -0.00324 -0.00060
Br36 0.00003 0.00041 -0.00029
Te1 -0.00038 0.00201 0.00096
Te2 -0.00151 0.00017 -0.00063
Te3 0.00154 -0.00115 -0.00108
Te4 0.00334 0.00032 0.00282
Te5 0.00205 -0.00095 -0.00174
Te6 0.00177 0.00160 -0.00021
Er1 -0.00113 0.00068 0.00234
Er2 -0.00109 -0.00051 0.00125
Er3 0.00058 0.00020 -0.00169
Er4 0.00040 -0.00510 -0.00067
Er5 0.00985 -0.00999 0.00515
Er6 -0.00020 0.00069 -0.00203

Br1 moved by 0.00295 0.00002 0.01471; energy -204815.324195
Cl1 0.00003 -0.00113 0.00065
Cl2 0.00092 -0.00141 0.00232
Cl3 0.00262 -0.00284 0.01007
Cl4 -0.00088 0.00005 0.00124
Cl5 0.00093 0.00087 0.00173
Cl6 0.00084 -0.00011 -0.00011
Cl7 -0.00141 -0.00128 0.00146
Cl8 -0.00026 -0.00012 0.00082
K1 0.00033 0.00046 0.00022
K2 0.00016 -0.00004 -0.00065
Br1 -0.02036 0.01346 -0.08910
Br2 0.00145 0.00240 -0.00170
Br3 -0.00005 -0.00065 0.00050
Br4 0.00105 -0.00271 0.00187
Br5 -0.00069 0.00109 0.00024
Br6 0.00026 -0.00007 0.00056
Br7 -0.00387 0.00120 0.00673
Br8 0.00105 0.00188 0.00102
Br9 0.00134 -0.00042 0.00059
Br10 -0.00128 0.00213 -0.00052
Br11 -0.00021 0.00055 -0.00022
Br12 -0.00048 -0.00120 -0.00008
Br13 0.00033 -0.00055 -0.00006
Br14 0.00003 -0.00029 -0.00004
Br15 -0.00054 -0.00009 0.00175
Br16 0.00015 0.00088 0.00048
Br17 -0.00109 -0.00052 -0.00013
Br18 -0.00004 0.00011 -0.00091
Br19 -0.00035 -0.00004 -0.00084
Br20 -0.00042 -0.00112 0.00207
Br21 0.00084 0.00011 0.00005
Br22 0.00075 -0.00055 -0.00017
Br23 -0.00107 -0.00013 0.00089
Br24 0.00025 0.00065 0.00033
Br25 -0.00035 -0.00050 -0.00048
Br26 -0.00049 -0.00047 -0.00019
Br27 -0.00017 0.00102 -0.00083
Br28 0.00024 0.00232 0.00106
Br29 0.00023 0.00053 -0.00060
Br30 -0.00037 -0.00002 -0.00032
Br31 -0.00026 0.00051 0.00046
Br32 -0.00028 0.00006 0.00011
Br33 -0.00059 -0.00094 0.00006
Br34 -0.00060 -0.00037 0.00110
Br35 0.00012 -0.00091 -0.00210
Br36 -0.00005 0.00049 -0.00003
Te1 -0.00128 -0.00060 -0.00008
Te2 -0.00179 0.00108 -0.00007
Te3 0.00180 0.00134 -0.00152
Te4 0.00358 -0.00031 -0.00091
Te5 0.00169 -0.00024 -0.00496
Te6 0.00150 0.00017 0.00194
Er1 -0.00063 -0.00207 0.00156
Er2 -0.00125 -0.00063 0.00081
Er3 0.00056 0.00010 -0.00280
Er4 -0.01184 0.00461 0.04212
Er5 0.03022 -0.01592 0.02747
Er6 -0.00031 0.00017 -0.00289

Br1 moved by -0.00295 -0.00002 -0.01471; energy -204815.324161
Cl1 -0.00031 -0.00109 0.00016
Cl2 -0.00133 0.00222 -0.00182
Cl3 -0.00523 0.00370 -0.01077
Cl4 -0.00074 0.00010 0.00059
Cl5 0.00105 0.00086 0.00084
Cl6 0.00051 -0.00033 -0.00078
Cl7 -0.00064 -0.00072 0.00020
Cl8 -0.00023 0.00011 0.00024
K1 0.00017 0.00012 -0.00036
K2 0.00026 -0.00073 0.00092
Br1 0.02210 -0.01398 0.09278
Br2 -0.00214 -0.00065 0.00129
Br3 -0.00051 0.00077 0.00086
Br4 -0.00055 0.00182 -0.00179
Br5 0.00016 0.00034 -0.00049
Br6 -0.00024 -0.00140 0.00044
Br7 0.00378 -0.00054 -0.00457
Br8 0.00053 -0.00233 -0.00042
Br9 0.00076 0.00024 0.00027
Br10 -0.00007 -0.00260 0.00140
Br11 -0.00027 0.00017 -0.00145
Br12 -0.00001 0.00120 -0.00111
Br13 0.00029 -0.00047 -0.00023
Br14 0.00023 -0.00054 -0.00068
Br15 0.00000 0.00012 -0.00038
Br16 -0.00005 0.00117 -0.00001
Br17 -0.00113 -0.00051 0.00020
Br18 -0.00016 0.00005 0.00070
Br19 -0.00071 0.00101 0.00084
Br20 -0.00032 -0.00067 -0.00085
Br21 0.00089 -0.00004 0.00009
Br22 0.00107 -0.00034 -0.00031
Br23 -0.00119 -0.00018 0.00044
Br24 0.00039 0.00039 0.00065
Br25 -0.00021 -0.00055 -0.00009
Br26 -0.00085 -0.00037 -0.00075
Br27 -0.00088 0.00109 -0.00225
Br28 -0.00177 -0.00480 -0.00293
Br29 0.00055 0.00000 -0.00002
Br30 -0.00025 0.00015 -0.00080
Br31 -0.00039 0.00090 0.00040
Br32 -0.00028 -0.00046 0.00028
Br33 -0.00072 -0.00137 -0.00020
Br34 -0.00069 0.00207 -0.00066
Br35 0.00031 0.00119 0.00124
Br36 0.00007 0.00069 -0.00067
Te1 0.00025 0.00301 0.00062
Te2 -0.00125 -0.00175 0.00023
Te3 0.00180 -0.00371 0.00183
Te4 0.00186 0.00244 0.00302
Te5 0.00186 -0.00069 0.00091
Te6 0.00148 0.00085 -0.00207
Er1 -0.00068 0.00228 -0.00083
Er2 -0.00103 -0.00116 0.00202
Er3 0.00056 -0.00056 -0.00025
Er4 0.01307 -0.00348 -0.04520
Er5 -0.02894 0.01674 -0.02961
Er6 -0.00019 0.00019 -0.00111

Br2 moved by 0.01500 0.00000 0.00004; energy -204815.324336
Cl1 -0.00009 -0.00105 0.00049
Cl2 -0.00242 -0.00500 0.00054
Cl3 0.00974 -0.00368 -0.00206
Cl4 -0.00080 0.00011 0.00104
Cl5 0.00101 0.00092 0.00147
Cl6 0.00073 -0.00011 -0.00030
Cl7 -0.00104 -0.00098 0.00094
Cl8 -0.00027 0.00005 0.00061
K1 0.00027 0.00021 0.00004
K2 0.00018 -0.00010 -0.00023
Br1 0.01508 -0.00122 -0.00039
Br2 -0.07145 0.00217 -0.02695
Br3 -0.00015 -0.00026 0.00064
Br4 0.00149 0.00042 -0.00174
Br5 -0.00057 0.00094 0.00008
Br6 0.00007 -0.00055 0.00053
Br7 -0.00142 0.00018 0.00464
Br8 0.00102 -0.00016 0.00050
Br9 0.00115 -0.00017 0.00048
Br10 -0.00094 0.00075 0.00155
Br11 -0.00016 0.00043 -0.00040
Br12 0.00155 -0.00087 0.00202
Br13 0.00034 -0.00061 -0.00023
Br14 0.00002 -0.00039 -0.00010
Br15 -0.00031 0.00002 0.00113
Br16 0.00012 0.00092 0.00035
Br17 -0.00111 -0.00051 -0.00003
Br18 -0.00008 0.00010 -0.00044
Br19 -0.00037 0.00024 -0.00023
Br20 -0.00042 -0.00116 0.00118
Br21 0.00075 0.00016 0.00035
Br22 0.00086 -0.00049 -0.00027
Br23 -0.00113 -0.00021 0.00076
Br24 0.00018 0.00086 0.00040
Br25 -0.00052 0.00123 -0.00040
Br26 -0.00048 -0.00052 -0.00033
Br27 -0.00026 0.00112 -0.00117
Br28 0.00548 -0.00017 -0.00136
Br29 0.00014 0.00047 -0.00018
Br30 -0.00028 0.00006 -0.00053
Br31 -0.00034 0.00064 0.00041
Br32 -0.00011 0.00011 0.00043
Br33 -0.00057 -0.00104 0.00011
Br34 -0.00067 0.00081 0.00003
Br35 0.00182 0.00504 0.00095
Br36 -0.00002 0.00063 -0.00026
Te1 -0.00054 0.00081 -0.00036
Te2 -0.00163 0.00016 0.00033
Te3 0.00153 -0.00177 -0.00070
Te4 0.00321 0.00072 -0.00030
Te5 0.00163 -0.00024 -0.00321
Te6 0.00144 -0.00003 0.00076
Er1 -0.00045 -0.00084 -0.00123
Er2 -0.00121 -0.00095 0.00127
Er3 0.00048 -0.00023 -0.00194
Er4 0.03069 -0.01106 0.02161
Er5 0.00912 0.01411 0.00203
Er6 -0.00028 -0.00003 -0.00233

Br2 moved by -0.01500 0.00000 -0.00004; energy -204815.324338
Cl1 -0.00020 -0.00118 0.00032
Cl2 0.00204 0.00580 -0.00003
Cl3 -0.01236 0.00452 0.00167
Cl4 -0.00082 0.00005 0.00078
Cl5 0.00098 0.00081 0.00110
Cl6 0.00062 -0.00033 -0.00059
Cl7 -0.00100 -0.00101 0.00071
Cl8 -0.00022 -0.00006 0.00044
K1 0.00023 0.00037 -0.00018
K2 0.00023 -0.00066 0.00051
Br1 -0.01330 0.00112 0.00165
Br2 0.07261 -0.00208 0.02796
Br3 -0.00042 0.00039 0.00072
Br4 -0.00100 -0.00126 0.00182
Br5 0.00004 0.00049 -0.00033
Br6 -0.00006 -0.00093 0.00047
Br7 0.00136 0.00046 -0.00242
Br8 0.00056 -0.00033 0.00008
Br9 0.00095 -0.00001 0.00038
Br10 -0.00046 -0.00129 -0.00067
Br11 -0.00033 0.00029 -0.00129
Br12 -0.00201 0.00083 -0.00314
Br13 0.00029 -0.00041 -0.00006
Br14 0.00025 -0.00044 -0.00062
Br15 -0.00022 0.00001 0.00023
Br16 -0.00003 0.00113 0.00012
Br17 -0.00110 -0.00052 0.00011
Br18 -0.00012 0.00006 0.00024
Br19 -0.00068 0.00073 0.00024
Br20 -0.00032 -0.00062 0.00002
Br21 0.00097 -0.00009 -0.00020
Br22 0.00096 -0.00039 -0.00021
Br23 -0.00114 -0.00010 0.00056
Br24 0.00046 0.00018 0.00058
Br25 -0.00001 -0.00225 -0.00017
Br26 -0.00086 -0.00033 -0.00060
Br27 -0.00078 0.00099 -0.00191
Br28 -0.00697 -0.00238 -0.00060
Br29 0.00064 0.00007 -0.00043
Br30 -0.00034 0.00007 -0.00059
Br31 -0.00031 0.00076 0.00045
Br32 -0.00046 -0.00051 -0.00004
Br33 -0.00075 -0.00126 -0.00025
Br34 -0.00061 0.00093 0.00036
Br35 -0.00139 -0.00473 -0.00179
Br36 0.00004 0.00056 -0.00045
Te1 -0.00046 0.00163 0.00089
Te2 -0.00141 -0.00084 -0.00016
Te3 0.00204 -0.00066 0.00102
Te4 0.00224 0.00140 0.00246
Te5 0.00192 -0.00069 -0.00082
Te6 0.00152 0.00106 -0.00092
Er1 -0.00085 0.00107 0.00193
Er2 -0.00107 -0.00084 0.00156
Er3 0.00064 -0.00024 -0.00110
Er4 -0.03284 0.01372 -0.02417
Er5 -0.00645 -0.01344 -0.00397
Er6 -0.00022 0.00039 -0.00165

Br2 moved by 0.00297 0.01470 0.00001; energy -204815.324131
Cl1 -0.00025 -0.00071 0.00034
Cl2 -0.00617 0.00892 -0.00449
Cl3 0.00351 -0.00082 -0.00264
Cl4 -0.00062 0.00035 0.00077
Cl5 0.00116 0.00109 0.00117
Cl6 0.00056 0.00000 -0.00052
Cl7 -0.00042 -0.00055 0.00030
Cl8 -0.00033 0.00043 0.00040
K1 0.00032 -0.00030 0.00029
K2 0.00021 -0.00005 0.00021
Br1 0.00594 -0.00183 0.00145
Br2 -0.01356 -0.10029 0.01196
Br3 -0.00043 0.00048 0.00065
Br4 0.00218 0.00025 -0.00039
Br5 -0.00031 0.00064 -0.00005
Br6 0.00022 0.00001 0.00060
Br7 0.00004 -0.00139 0.00130
Br8 0.00144 0.00013 0.00080
Br9 0.00087 0.00036 0.00029
Br10 -0.00072 0.00407 0.00532
Br11 -0.00010 0.00031 -0.00039
Br12 -0.00219 0.00015 -0.00289
Br13 0.00055 -0.00041 -0.00091
Br14 -0.00006 -0.00032 0.00016
Br15 -0.00019 0.00012 0.00068
Br16 0.00027 0.00077 0.00029
Br17 -0.00025 0.00043 0.00011
Br18 -0.00005 0.00019 0.00025
Br19 -0.00065 0.00097 -0.00012
Br20 -0.00048 -0.00146 0.00090
Br21 0.00048 0.00042 0.00068
Br22 0.00115 -0.00035 -0.00037
Br23 -0.00123 -0.00042 0.00070
Br24 0.00018 0.00220 0.00035
Br25 0.00405 0.00952 0.00003
Br26 -0.00031 -0.00076 -0.00044
Br27 -0.00100 0.00113 -0.00240
Br28 -0.00094 -0.00234 0.00087
Br29 -0.00018 0.00068 0.00015
Br30 -0.00002 0.00026 -0.00081
Br31 -0.00043 0.00087 0.00035
Br32 -0.00001 0.00062 0.00060
Br33 -0.00073 -0.00165 0.00002
Br34 -0.00044 0.00035 0.00005
Br35 0.00178 0.00790 0.00246
Br36 -0.00003 0.00094 -0.00048
Te1 -0.00046 -0.00037 -0.00101
Te2 -0.00172 -0.00150 0.00142
Te3 0.00085 -0.00026 0.00103
Te4 0.00267 0.00251 -0.00096
Te5 0.00132 0.00038 -0.00237
Te6 -0.00168 -0.00225 -0.00065
Er1 -0.00039 -0.00226 -0.00328
Er2 -0.00121 -0.00166 0.00167
Er3 0.00064 -0.00119 -0.00081
Er4 -0.01493 0.01831 -0.00803
Er5 0.02247 0.05808 -0.00283
Er6 -0.00035 -0.00071 -0.00175

Br2 moved by -0.00297 -0.01470 -0.00001; energy -204815.324127
Cl1 -0.00004 -0.00152 0.00047
Cl2 0.00561 -0.00788 0.00487
Cl3 -0.00589 0.00150 0.00225
Cl4 -0.00099 -0.00019 0.00106
Cl5 0.00082 0.00064 0.00140
Cl6 0.00078 -0.00044 -0.00036
Cl7 -0.00163 -0.00145 0.00137
Cl8 -0.00016 -0.00043 0.00065
K1 0.00017 0.00088 -0.00043
K2 0.00020 -0.00071 0.00006
Br1 -0.00408 0.00151 -0.00031
Br2 0.01094 0.09854 -0.01252
Br3 -0.00014 -0.00036 0.00071
Br4 -0.00171 -0.00108 0.00043
Br5 -0.00023 0.00080 -0.00019
Br6 -0.00020 -0.00149 0.00040
Br7 -0.00014 0.00204 0.00101
Br8 0.00014 -0.00062 -0.00022
Br9 0.00123 -0.00055 0.00057
Br10 -0.00067 -0.00452 -0.00434
Br11 -0.00039 0.00042 -0.00129
Br12 0.00172 -0.00014 0.00175
Br13 0.00008 -0.00061 0.00060
Br14 0.00032 -0.00051 -0.00087
Br15 -0.00034 -0.00008 0.00069
Br16 -0.00018 0.00128 0.00018
Br17 -0.00198 -0.00147 -0.00004
Br18 -0.00014 -0.00003 -0.00046
Br19 -0.00041 0.00001 0.00014
Br20 -0.00026 -0.00033 0.00033
Br21 0.00125 -0.00034 -0.00052
Br22 0.00067 -0.00054 -0.00012
Br23 -0.00104 0.00011 0.00063
Br24 0.00045 -0.00120 0.00063
Br25 -0.00474 -0.01097 -0.00062
Br26 -0.00103 -0.00009 -0.00050
Br27 -0.00004 0.00098 -0.00067
Br28 -0.00063 -0.00008 -0.00275
Br29 0.00095 -0.00014 -0.00076
Br30 -0.00059 -0.00013 -0.00031
Br31 -0.00022 0.00053 0.00051
Br32 -0.00055 -0.00102 -0.00020
Br33 -0.00058 -0.00065 -0.00016
Br34 -0.00085 0.00140 0.00035
Br35 -0.00134 -0.00744 -0.00326
Br36 0.00005 0.00024 -0.00023
Te1 -0.00055 0.00282 0.00153
Te2 -0.00132 0.00084 -0.00123
Te3 0.00273 -0.00218 -0.00072
Te4 0.00280 -0.00042 0.00308
Te5 0.00223 -0.00131 -0.00169
Te6 0.00471 0.00327 0.00052
Er1 -0.00090 0.00249 0.00393
Er2 -0.00107 -0.00014 0.00117
Er3 0.00048 0.00072 -0.00224
Er4 0.01483 -0.01686 0.00702
Er5 -0.01800 -0.05415 0.00096
Er6 -0.00015 0.00106 -0.00224

Br2 moved by 0.00295 0.00002 0.01471; energy -204815.324513
Cl1 0.00000 -0.00115 0.00059
Cl2 -0.00037 -0.00519 -0.00119
Cl3 0.00396 -0.00407 -0.00037
Cl4 -0.00088 0.00003 0.00120
Cl5 0.00094 0.00087 0.00166
Cl6 0.00081 -0.00011 -0.00016
Cl7 -0.00167 -0.00132 0.00139
Cl8 -0.00026 -0.00007 0.00073
K1 0.00027 0.00037 0.00010
K2 0.00022 0.00006 -0.00063
Br1 0.00498 0.00117 -0.00138
Br2 -0.04057 0.01863 -0.04110
Br3 -0.00004 -0.00048 0.00056
Br4 -0.00217 -0.00109 0.00144
Br5 -0.00074 0.00114 0.00014
Br6 0.00006 -0.00060 0.00052
Br7 0.00155 -0.00104 0.01041
Br8 0.00103 -0.00007 0.00040
Br9 0.00125 -0.00034 0.00054
Br10 0.00017 0.00560 0.00331
Br11 -0.00021 0.00047 -0.00048
Br12 0.00257 -0.00142 0.00200
Br13 0.00031 -0.00060 -0.00007
Br14 0.00001 -0.00041 -0.00013
Br15 -0.00038 0.00000 0.00150
Br16 0.00008 0.00094 0.00044
Br17 -0.00123 -0.00065 -0.00010
Br18 -0.00007 0.00008 -0.00078
Br19 -0.00030 0.00003 -0.00051
Br20 -0.00033 -0.00111 0.00157
Br21 0.00075 0.00027 0.00033
Br22 0.00078 -0.00054 -0.00021
Br23 -0.00109 -0.00015 0.00084
Br24 0.00023 0.00058 0.00039
Br25 -0.00074 0.00000 -0.00100
Br26 -0.00047 -0.00047 -0.00024
Br27 -0.00011 0.00108 -0.00069
Br28 0.00015 0.00110 -0.00058
Br29 0.00014 0.00053 -0.00041
Br30 -0.00035 0.00000 -0.00042
Br31 -0.00030 0.00055 0.00043
Br32 -0.00007 0.00022 0.00039
Br33 -0.00055 -0.00095 -0.00008
Br34 -0.00066 0.00104 -0.00003
Br35 0.00068 0.00129 -0.00009
Br36 -0.00003 0.00052 -0.00013
Te1 -0.00048 0.00081 -0.00018
Te2 -0.00169 0.00070 0.00004
Te3 0.00232 -0.00211 0.00023
Te4 0.00412 -0.00049 -0.00057
Te5 0.00169 -0.00037 -0.00416
Te6 0.00191 0.00044 0.00147
Er1 -0.00132 -0.00192 0.00013
Er2 -0.00122 -0.00071 0.00102
Er3 0.00050 0.00008 -0.00266
Er4 0.02415 -0.01033 0.02128
Er5 0.00294 -0.00100 0.00596
Er6 -0.00027 0.00015 -0.00270

Br2 moved by -0.00295 -0.00002 -0.01471; energy -204815.324517
Cl1 -0.00028 -0.00108 0.00022
Cl2 -0.00004 0.00601 0.00173
Cl3 -0.00653 0.00486 -0.00002
Cl4 -0.00074 0.00012 0.00063
Cl5 0.00104 0.00086 0.00091
Cl6 0.00054 -0.00033 -0.00072
Cl7 -0.00039 -0.00069 0.00028
Cl8 -0.00023 0.00007 0.00032
K1 0.00023 0.00021 -0.00024
K2 0.00020 -0.00083 0.00091
Br1 -0.00316 -0.00141 0.00251
Br2 0.04139 -0.01725 0.04111
Br3 -0.00053 0.00060 0.00079
Br4 0.00258 0.00025 -0.00136
Br5 0.00022 0.00029 -0.00039
Br6 -0.00004 -0.00089 0.00048
Br7 -0.00174 0.00176 -0.00848
Br8 0.00054 -0.00042 0.00018
Br9 0.00085 0.00016 0.00032
Br10 -0.00155 -0.00599 -0.00237
Br11 -0.00027 0.00026 -0.00119
Br12 -0.00298 0.00135 -0.00312
Br13 0.00031 -0.00042 -0.00021
Br14 0.00025 -0.00043 -0.00059
Br15 -0.00016 0.00003 -0.00013
Br16 0.00001 0.00112 0.00003
Br17 -0.00099 -0.00038 0.00017
Br18 -0.00012 0.00008 0.00057
Br19 -0.00076 0.00093 0.00051
Br20 -0.00042 -0.00067 -0.00035
Br21 0.00098 -0.00020 -0.00018
Br22 0.00105 -0.00035 -0.00027
Br23 -0.00118 -0.00016 0.00049
Br24 0.00040 0.00046 0.00058
Br25 0.00018 -0.00101 0.00043
Br26 -0.00087 -0.00038 -0.00070
Br27 -0.00093 0.00103 -0.00237
Br28 -0.00171 -0.00356 -0.00128
Br29 0.00064 0.00001 -0.00021
Br30 -0.00027 0.00013 -0.00070
Br31 -0.00035 0.00085 0.00042
Br32 -0.00050 -0.00062 0.00000
Br33 -0.00076 -0.00135 -0.00005
Br34 -0.00063 0.00071 0.00042
Br35 -0.00028 -0.00104 -0.00078
Br36 0.00005 0.00066 -0.00058
Te1 -0.00053 0.00164 0.00072
Te2 -0.00134 -0.00136 0.00012
Te3 0.00126 -0.00035 0.00010
Te4 0.00132 0.00261 0.00269
Te5 0.00187 -0.00056 0.00011
Te6 0.00107 0.00060 -0.00160
Er1 0.00000 0.00214 0.00059
Er2 -0.00106 -0.00108 0.00181
Er3 0.00062 -0.00054 -0.00040
Er4 -0.02556 0.01246 -0.02270
Er5 -0.00047 0.00087 -0.00786
Er6 -0.00023 0.00021 -0.00129

Br3 moved by 0.01500 0.00000 0.00004; energy -204815.324569
Cl1 -0.00003 -0.00118 0.00054
Cl2 0.00022 0.00101 -0.00134
Cl3 0.00070 -0.00223 0.00158
Cl4 -0.00089 0.00000 0.00108
Cl5 0.00089 0.00070 0.00152
Cl6 0.00075 -0.00043 -0.00040
Cl7 -0.00112 -0.00107 0.00096
Cl8 0.00014 -0.00041 0.00108
K1 0.00023 0.00031 -0.00001
K2 0.00269 0.00210 0.00358
Br1 0.00086 -0.00020 0.00081
Br2 -0.00021 0.00069 0.00001
Br3 -0.04087 0.04350 -0.00315
Br4 0.00017 -0.00045 0.00002
Br5 -0.00009 0.00052 -0.00023
Br6 0.00006 -0.00060 0.00051
Br7 -0.00009 -0.00037 0.00135
Br8 0.00088 -0.00012 0.00038
Br9 0.00519 -0.00402 0.00175
Br10 -0.00073 -0.00011 0.00069
Br11 -0.00023 0.00032 -0.00092
Br12 -0.00021 0.00001 -0.00056
Br13 0.00224 -0.00323 -0.00335
Br14 0.00009 -0.00041 -0.00025
Br15 -0.00025 0.00003 0.00064
Br16 0.00012 0.00096 0.00011
Br17 -0.00144 -0.00092 -0.00012
Br18 -0.00011 0.00019 -0.00021
Br19 -0.00051 0.00038 -0.00015
Br20 0.00066 -0.00251 0.00014
Br21 0.00077 0.00009 0.00016
Br22 -0.00124 0.00331 -0.00132
Br23 -0.00114 -0.00014 0.00064
Br24 0.00025 0.00048 0.00053
Br25 -0.00056 -0.00071 -0.00034
Br26 -0.00065 -0.00045 -0.00051
Br27 -0.00045 0.00089 -0.00148
Br28 -0.00101 -0.00165 -0.00093
Br29 0.00026 0.00037 -0.00026
Br30 -0.00092 0.00165 -0.00012
Br31 0.00499 -0.00271 0.00154
Br32 -0.00025 -0.00008 0.00024
Br33 -0.00086 -0.00159 0.00005
Br34 -0.00060 0.00076 0.00019
Br35 0.00017 0.00035 -0.00003
Br36 0.00002 0.00048 0.00007
Te1 -0.00053 0.00087 0.00005
Te2 0.02720 -0.03660 0.00357
Te3 0.00179 -0.00090 0.00007
Te4 0.00250 0.00222 0.00131
Te5 0.00164 -0.00038 -0.00182
Te6 0.00212 0.00102 0.00020
Er1 -0.00046 -0.00028 -0.00016
Er2 -0.00377 -0.00236 0.00060
Er3 0.00064 0.00014 -0.00189
Er4 0.00036 0.00153 -0.00132
Er5 0.00095 0.00055 -0.00232
Er6 -0.00033 0.00068 -0.00278

Br3 moved by -0.01500 0.00000 -0.00004; energy -204815.324577
Cl1 -0.00025 -0.00104 0.00028
Cl2 -0.00064 -0.00019 0.00185
Cl3 -0.00316 0.00291 -0.00190
Cl4 -0.00073 0.00016 0.00074
Cl5 0.00110 0.00103 0.00105
Cl6 0.00059 -0.00001 -0.00049
Cl7 -0.00093 -0.00092 0.00070
Cl8 -0.00063 0.00041 -0.00002
K1 0.00026 0.00027 -0.00013
K2 -0.00228 -0.00292 -0.00338
Br1 0.00089 -0.00007 0.00034
Br2 -0.00048 0.00104 -0.00044
Br3 0.04030 -0.04443 0.00462
Br4 0.00030 -0.00038 0.00002
Br5 -0.00044 0.00091 -0.00001
Br6 -0.00004 -0.00088 0.00049
Br7 -0.00002 0.00105 0.00085
Br8 0.00069 -0.00037 0.00020
Br9 -0.00306 0.00383 -0.00088
Br10 -0.00066 -0.00038 0.00022
Br11 -0.00026 0.00041 -0.00076
Br12 -0.00028 -0.00002 -0.00061
Br13 -0.00163 0.00229 0.00309
Br14 0.00017 -0.00042 -0.00047
Br15 -0.00029 0.00001 0.00073
Br16 -0.00003 0.00109 0.00036
Br17 -0.00077 -0.00011 0.00019
Br18 -0.00008 -0.00003 0.00001
Br19 -0.00055 0.00059 0.00016
Br20 -0.00138 0.00068 0.00106
Br21 0.00095 -0.00001 -0.00002
Br22 0.00311 -0.00415 0.00086
Br23 -0.00113 -0.00018 0.00069
Br24 0.00038 0.00057 0.00045
Br25 -0.00001 -0.00034 -0.00024
Br26 -0.00069 -0.00039 -0.00042
Br27 -0.00060 0.00122 -0.00159
Br28 -0.00053 -0.00081 -0.00093
Br29 0.00052 0.00017 -0.00036
Br30 0.00029 -0.00153 -0.00099
Br31 -0.00571 0.00433 -0.00077
Br32 -0.00032 -0.00032 0.00015
Br33 -0.00046 -0.00072 -0.00019
Br34 -0.00068 0.00098 0.00021
Br35 0.00025 -0.00002 -0.00081
Br36 0.00000 0.00071 -0.00078
Te1 -0.00048 0.00156 0.00047
Te2 -0.03028 0.03686 -0.00346
Te3 0.00179 -0.00152 0.00023
Te4 0.00296 -0.00009 0.00082
Te5 0.00192 -0.00055 -0.00221
Te6 0.00087 0.00001 -0.00034
Er1 -0.00085 0.00050 0.00085
Er2 0.00146 0.00051 0.00222
Er3 0.00048 -0.00061 -0.00116
Er4 -0.00042 0.00008 0.00029
Er5 0.00163 -0.00043 0.00040
Er6 -0.00017 -0.00032 -0.00121

Br3 moved by 0.00297 0.01470 0.00001; energy -204815.324156
Cl1 -0.00043 -0.00070 0.00000
Cl2 0.00090 0.00207 -0.00316
Cl3 -0.00364 0.00319 -0.00298
Cl4 -0.00054 0.00035 0.00045
Cl5 0.00131 0.00137 0.00070
Cl6 0.00045 0.00047 -0.00055
Cl7 -0.00076 -0.00073 0.00048
Cl8 -0.00105 0.00086 -0.00118
K1 0.00025 0.00019 -0.00024
K2 0.00090 0.00018 0.00053
Br1 0.00095 0.00005 -0.00011
Br2 -0.00064 0.00132 -0.00065
Br3 0.03594 -0.10602 0.00850
Br4 0.00040 -0.00029 0.00001
Br5 -0.00075 0.00117 0.00006
Br6 -0.00012 -0.00112 0.00048
Br7 -0.00031 0.00238 0.00062
Br8 0.00058 -0.00068 0.00014
Br9 -0.00944 0.00904 -0.00307
Br10 -0.00073 -0.00078 -0.00014
Br11 -0.00016 0.00065 -0.00088
Br12 -0.00030 0.00000 -0.00056
Br13 -0.00217 -0.00164 0.00527
Br14 0.00030 -0.00037 -0.00056
Br15 -0.00046 -0.00004 0.00138
Br16 -0.00019 0.00115 0.00068
Br17 -0.00057 0.00005 0.00029
Br18 -0.00026 0.00028 0.00078
Br19 -0.00062 0.00091 0.00062
Br20 -0.00156 0.00275 0.00160
Br21 0.00115 -0.00013 -0.00005
Br22 0.00198 0.00424 -0.00004
Br23 -0.00124 -0.00024 0.00073
Br24 0.00040 0.00076 0.00057
Br25 0.00040 -0.00003 -0.00013
Br26 -0.00068 -0.00013 -0.00010
Br27 -0.00072 0.00166 -0.00160
Br28 -0.00038 -0.00013 -0.00103
Br29 0.00072 0.00000 -0.00029
Br30 -0.00045 0.00168 -0.00443
Br31 -0.00200 -0.00420 -0.00198
Br32 -0.00031 -0.00051 0.00013
Br33 0.00000 0.00035 -0.00048
Br34 -0.00079 0.00132 0.00025
Br35 0.00019 -0.00049 -0.00104
Br36 0.00006 0.00076 -0.00148
Te1 -0.00061 0.00222 0.00073
Te2 -0.02690 0.08277 -0.00390
Te3 0.00180 -0.00240 0.00009
Te4 0.00271 -0.00285 0.00168
Te5 0.00234 -0.00067 -0.00386
Te6 0.00044 -0.00093 -0.00162
Er1 -0.00094 0.00129 0.00106
Er2 0.00387 0.00432 0.00588
Er3 0.00046 -0.00161 -0.00058
Er4 -0.00015 -0.00162 0.00086
Er5 0.00169 -0.00008 0.00191
Er6 -0.00029 -0.00144 0.00019

Br3 moved by -0.00297 -0.01470 -0.00001; energy -204815.324174
Cl1 0.00015 -0.00152 0.00081
Cl2 -0.00134 -0.00123 0.00369
Cl3 0.00119 -0.00248 0.00266
Cl4 -0.00107 -0.00019 0.00137
Cl5 0.00067 0.00036 0.00186
Cl6 0.00090 -0.00092 -0.00033
Cl7 -0.00129 -0.00126 0.00118
Cl8 0.00056 -0.00087 0.00222
K1 0.00025 0.00039 0.00010
K2 -0.00057 -0.00105 -0.00038
Br1 0.00079 -0.00032 0.00126
Br2 -0.00005 0.00042 0.00022
Br3 -0.03416 0.10207 -0.00695
Br4 0.00007 -0.00054 0.00003
Br5 0.00022 0.00026 -0.00031
Br6 0.00014 -0.00036 0.00053
Br7 0.00019 -0.00178 0.00160
Br8 0.00099 0.00019 0.00044
Br9 0.01138 -0.00901 0.00386
Br10 -0.00065 0.00029 0.00104
Br11 -0.00033 0.00007 -0.00080
Br12 -0.00019 -0.00001 -0.00061
Br13 0.00277 0.00061 -0.00551
Br14 -0.00004 -0.00047 -0.00016
Br15 -0.00007 0.00007 -0.00001
Br16 0.00029 0.00090 -0.00021
Br17 -0.00164 -0.00109 -0.00022
Br18 0.00006 -0.00012 -0.00098
Br19 -0.00044 0.00007 -0.00060
Br20 0.00085 -0.00458 -0.00043
Br21 0.00058 0.00020 0.00019
Br22 -0.00015 -0.00488 -0.00041
Br23 -0.00103 -0.00007 0.00059
Br24 0.00024 0.00028 0.00040
Br25 -0.00097 -0.00102 -0.00044
Br26 -0.00067 -0.00071 -0.00084
Br27 -0.00033 0.00045 -0.00148
Br28 -0.00117 -0.00233 -0.00084
Br29 0.00005 0.00054 -0.00033
Br30 -0.00019 -0.00149 0.00323
Br31 0.00133 0.00551 0.00281
Br32 -0.00025 0.00011 0.00026
Br33 -0.00131 -0.00265 0.00034
Br34 -0.00050 0.00042 0.00015
Br35 0.00023 0.00083 0.00019
Br36 -0.00004 0.00042 0.00077
Te1 -0.00040 0.00022 -0.00020
Te2 0.02170 -0.07960 0.00403
Te3 0.00179 -0.00002 0.00021
Te4 0.00274 0.00496 0.00046
Te5 0.00122 -0.00028 -0.00018
Te6 0.00254 0.00196 0.00147
Er1 -0.00037 -0.00107 -0.00035
Er2 -0.00609 -0.00601 -0.00302
Er3 0.00066 0.00113 -0.00246
Er4 0.00010 0.00323 -0.00190
Er5 0.00087 0.00016 -0.00382
Er6 -0.00021 0.00180 -0.00417

Br3 moved by 0.00295 0.00002 0.01471; energy -204815.324704
Cl1 -0.00010 -0.00126 0.00050
Cl2 -0.00240 -0.00194 0.00388
Cl3 -0.00005 -0.00140 0.00027
Cl4 -0.00085 0.00003 0.00102
Cl5 0.00093 0.00077 0.00138
Cl6 0.00072 -0.00035 -0.00042
Cl7 -0.00108 -0.00104 0.00095
Cl8 -0.00017 -0.00036 0.00061
K1 0.00024 0.00027 -0.00014
K2 0.00296 0.00224 0.00341
Br1 0.00075 -0.00018 0.00046
Br2 -0.00036 0.00081 -0.00028
Br3 -0.01192 0.01727 -0.02186
Br4 0.00023 -0.00042 0.00003
Br5 -0.00023 0.00066 -0.00011
Br6 0.00003 -0.00069 0.00052
Br7 -0.00011 0.00035 0.00122
Br8 0.00086 -0.00021 0.00037
Br9 0.00277 -0.00225 0.00068
Br10 -0.00066 -0.00026 0.00043
Br11 -0.00032 0.00029 -0.00084
Br12 -0.00024 -0.00001 -0.00055
Br13 -0.00300 0.00518 -0.00055
Br14 0.00002 -0.00043 -0.00021
Br15 -0.00023 0.00008 0.00047
Br16 -0.00015 0.00117 0.00018
Br17 -0.00097 -0.00038 0.00004
Br18 -0.00013 0.00019 -0.00012
Br19 -0.00054 0.00051 0.00006
Br20 -0.00025 -0.00127 0.00009
Br21 0.00083 0.00004 0.00016
Br22 -0.00028 0.00236 -0.00178
Br23 -0.00107 -0.00008 0.00055
Br24 0.00031 0.00056 0.00047
Br25 -0.00020 -0.00047 -0.00028
Br26 -0.00060 -0.00038 -0.00051
Br27 -0.00046 0.00096 -0.00149
Br28 -0.00081 -0.00120 -0.00093
Br29 0.00030 0.00030 -0.00023
Br30 0.00017 -0.00450 0.00062
Br31 0.00084 -0.00262 0.00033
Br32 -0.00023 -0.00017 0.00025
Br33 -0.00081 -0.00142 0.00002
Br34 -0.00065 0.00087 0.00020
Br35 0.00010 0.00005 -0.00026
Br36 0.00000 0.00053 -0.00026
Te1 -0.00043 0.00109 -0.00021
Te2 0.00908 -0.01466 0.01435
Te3 0.00180 -0.00118 0.00001
Te4 0.00309 0.00183 0.00062
Te5 0.00195 -0.00091 -0.00117
Te6 0.00134 0.00030 -0.00002
Er1 -0.00057 0.00002 -0.00005
Er2 -0.00125 -0.00088 0.00239
Er3 0.00054 0.00005 -0.00175
Er4 0.00084 0.00096 -0.00006
Er5 0.00061 0.00061 -0.00011
Er6 -0.00020 0.00056 -0.00235

Br3 moved by -0.00295 -0.00002 -0.01471; energy -204815.324687
Cl1 -0.00019 -0.00096 0.00031
Cl2 0.00189 0.00268 -0.00327
Cl3 -0.00244 0.00211 -0.00063
Cl4 -0.00077 0.00013 0.00080
Cl5 0.00105 0.00095 0.00119
Cl6 0.00063 -0.00010 -0.00047
Cl7 -0.00097 -0.00096 0.00072
Cl8 -0.00031 0.00035 0.00046
K1 0.00025 0.00031 0.00000
K2 -0.00265 -0.00316 -0.00322
Br1 0.00099 -0.00009 0.00069
Br2 -0.00034 0.00092 -0.00015
Br3 0.01144 -0.01670 0.02306
Br4 0.00025 -0.00041 0.00001
Br5 -0.00029 0.00077 -0.00014
Br6 -0.00001 -0.00079 0.00049
Br7 0.00000 0.00029 0.00099
Br8 0.00072 -0.00028 0.00021
Br9 -0.00058 0.00200 0.00021
Br10 -0.00072 -0.00023 0.00048
Br11 -0.00017 0.00043 -0.00083
Br12 -0.00025 0.00000 -0.00062
Br13 0.00356 -0.00614 0.00026
Br14 0.00024 -0.00041 -0.00051
Br15 -0.00030 -0.00004 0.00088
Br16 0.00024 0.00089 0.00029
Br17 -0.00125 -0.00066 0.00003
Br18 -0.00006 -0.00003 -0.00009
Br19 -0.00052 0.00046 -0.00005
Br20 -0.00050 -0.00051 0.00110
Br21 0.00089 0.00003 -0.00001
Br22 0.00211 -0.00322 0.00128
Br23 -0.00120 -0.00023 0.00078
Br24 0.00032 0.00048 0.00050
Br25 -0.00037 -0.00059 -0.00029
Br26 -0.00075 -0.00046 -0.00043
Br27 -0.00059 0.00115 -0.00159
Br28 -0.00074 -0.00127 -0.00094
Br29 0.00047 0.00024 -0.00038
Br30 -0.00077 0.00478 -0.00181
Br31 -0.00155 0.00409 0.00054
Br32 -0.00034 -0.00023 0.00014
Br33 -0.00050 -0.00089 -0.00015
Br34 -0.00064 0.00087 0.00019
Br35 0.00031 0.00028 -0.00056
Br36 0.00002 0.00066 -0.00044
Te1 -0.00058 0.00134 0.00073
Te2 -0.01196 0.01364 -0.01402
Te3 0.00178 -0.00123 0.00029
Te4 0.00235 0.00031 0.00152
Te5 0.00160 -0.00002 -0.00285
Te6 0.00165 0.00073 -0.00011
Er1 -0.00073 0.00019 0.00074
Er2 -0.00109 -0.00096 0.00041
Er3 0.00059 -0.00051 -0.00130
Er4 -0.00086 0.00067 -0.00098
Er5 0.00194 -0.00049 -0.00179
Er6 -0.00031 -0.00020 -0.00165

Br4 moved by 0.01500 0.00000 0.00004; energy -204815.323968
Cl1 -0.00031 -0.00092 0.00023
Cl2 -0.00043 0.00057 0.00006
Cl3 -0.00115 0.00049 -0.00059
Cl4 -0.00054 0.00025 0.00052
Cl5 0.00120 0.00090 0.00093
Cl6 0.00043 -0.00021 -0.00076
Cl7 0.00510 -0.00023 -0.00030
Cl8 -0.00024 0.00018 0.00031
K1 -0.00015 0.00019 -0.00031
K2 0.00021 -0.00038 0.00028
Br1 0.00157 -0.00147 0.00126
Br2 0.00090 0.00262 -0.00292
Br3 -0.00035 0.00025 0.00068
Br4 -0.12070 -0.04823 0.04797
Br5 -0.00012 0.00062 -0.00021
Br6 0.00015 -0.00030 0.00051
Br7 0.00016 0.00023 0.00057
Br8 0.00105 0.00004 0.00043
Br9 0.00096 0.00004 0.00037
Br10 -0.00047 0.00032 0.00056
Br11 -0.00029 0.00033 -0.00104
Br12 0.01250 0.00369 0.00264
Br13 0.00035 -0.00050 -0.00026
Br14 0.00009 -0.00038 -0.00023
Br15 -0.00028 -0.00078 0.00117
Br16 0.00007 0.00094 0.00020
Br17 -0.00107 -0.00049 0.00015
Br18 -0.00021 0.00012 0.00026
Br19 -0.00160 0.00258 0.00166
Br20 -0.00034 -0.00092 0.00060
Br21 0.00070 0.00017 0.00020
Br22 0.00099 -0.00039 -0.00029
Br23 -0.00106 -0.00008 0.00088
Br24 0.00019 0.00048 0.00075
Br25 0.00007 -0.00107 -0.00090
Br26 -0.00027 -0.00080 -0.00070
Br27 -0.00160 0.00043 -0.00210
Br28 -0.00104 -0.00168 -0.00124
Br29 0.00021 0.00045 -0.00020
Br30 -0.00023 0.00013 -0.00065
Br31 -0.00035 0.00080 0.00041
Br32 -0.00019 0.00011 0.00025
Br33 -0.00066 -0.00120 -0.00010
Br34 0.00686 -0.00402 -0.00426
Br35 0.00032 0.00067 -0.00032
Br36 0.00000 0.00079 -0.00051
Te1 -0.00056 0.00030 -0.00005
Te2 -0.00153 -0.00075 0.00033
Te3 0.09587 0.04659 -0.04549
Te4 0.00259 0.00139 0.00173
Te5 0.00153 0.00028 -0.00278
Te6 0.00250 0.00092 -0.00127
Er1 -0.00089 -0.00099 -0.00026
Er2 -0.00113 -0.00119 0.00168
Er3 -0.00030 -0.00014 0.00062
Er4 0.00057 0.00080 0.00131
Er5 0.00115 -0.00136 -0.00047
Er6 -0.00026 -0.00019 -0.00135

Br4 moved by -0.01500 0.00000 -0.00004; energy -204815.323933
Cl1 0.00002 -0.00130 0.00059
Cl2 0.00001 0.00025 0.00043
Cl3 -0.00136 0.00026 0.00022
Cl4 -0.00107 -0.00009 0.00131
Cl5 0.00078 0.00083 0.00164
Cl6 0.00092 -0.00024 -0.00012
Cl7 -0.00721 -0.00184 0.00203
Cl8 -0.00025 -0.00018 0.00074
K1 0.00064 0.00040 0.00017
K2 0.00020 -0.00038 0.00000
Br1 0.00019 0.00122 -0.00011
Br2 -0.00159 -0.00085 0.00242
Br3 -0.00022 -0.00012 0.00068
Br4 0.12688 0.05068 -0.05102
Br5 -0.00041 0.00082 -0.00004
Br6 -0.00014 -0.00118 0.00049
Br7 -0.00027 0.00043 0.00164
Br8 0.00053 -0.00054 0.00015
Br9 0.00114 -0.00022 0.00049
Br10 -0.00090 -0.00080 0.00033
Br11 -0.00020 0.00039 -0.00063
Br12 -0.01325 -0.00386 -0.00393
Br13 0.00027 -0.00052 -0.00003
Br14 0.00017 -0.00046 -0.00049
Br15 -0.00026 0.00081 0.00019
Br16 0.00002 0.00111 0.00027
Br17 -0.00115 -0.00055 -0.00008
Br18 0.00001 0.00004 -0.00046
Br19 0.00055 -0.00159 -0.00165
Br20 -0.00041 -0.00086 0.00062
Br21 0.00103 -0.00010 -0.00005
Br22 0.00083 -0.00049 -0.00019
Br23 -0.00121 -0.00023 0.00045
Br24 0.00044 0.00056 0.00023
Br25 -0.00067 0.00002 0.00033
Br26 -0.00107 -0.00005 -0.00024
Br27 0.00055 0.00169 -0.00103
Br28 -0.00050 -0.00078 -0.00062
Br29 0.00057 0.00009 -0.00041
Br30 -0.00039 0.00000 -0.00047
Br31 -0.00031 0.00060 0.00044
Br32 -0.00037 -0.00051 0.00014
Br33 -0.00065 -0.00110 -0.00004
Br34 -0.00832 0.00580 0.00481
Br35 0.00010 -0.00034 -0.00052
Br36 0.00002 0.00040 -0.00020
Te1 -0.00044 0.00214 0.00058
Te2 -0.00151 0.00008 -0.00016
Te3 -0.09751 -0.05214 0.04894
Te4 0.00286 0.00073 0.00040
Te5 0.00202 -0.00121 -0.00127
Te6 0.00049 0.00011 0.00111
Er1 -0.00043 0.00121 0.00095
Er2 -0.00115 -0.00061 0.00115
Er3 0.00144 -0.00034 -0.00369
Er4 -0.00057 0.00081 -0.00238
Er5 0.00136 0.00147 -0.00145
Er6 -0.00024 0.00055 -0.00264

Br4 moved by 0.00297 0.01470 0.00001; energy -204815.324380
Cl1 -0.00028 -0.00097 0.00018
Cl2 -0.00043 0.00055 0.00011
Cl3 -0.00128 0.00045 -0.00050
Cl4 -0.00063 0.00018 0.00048
Cl5 0.00118 0.00087 0.00092
Cl6 0.00046 -0.00034 -0.00078
Cl7 0.00347 0.00150 -0.00212
Cl8 -0.00023 0.00016 0.00031
K1 0.00005 0.00040 -0.00056
K2 0.00019 -0.00041 0.00013
Br1 -0.00089 0.00136 -0.00120
Br2 0.00073 0.00172 -0.00160
Br3 -0.00033 0.00023 0.00068
Br4 -0.07141 -0.05269 0.03304
Br5 -0.00015 0.00064 -0.00017
Br6 0.00019 -0.00020 0.00056
Br7 0.00012 0.00024 0.00086
Br8 0.00101 0.00003 0.00039
Br9 0.00097 0.00003 0.00037
Br10 -0.00076 -0.00004 0.00068
Br11 -0.00030 0.00035 -0.00098
Br12 0.00619 -0.00027 0.00390
Br13 0.00033 -0.00050 -0.00022
Br14 0.00016 -0.00037 -0.00035
Br15 -0.00057 0.00005 0.00230
Br16 -0.00006 0.00106 0.00028
Br17 -0.00121 -0.00065 0.00016
Br18 -0.00026 0.00010 0.00036
Br19 0.00183 0.00526 0.00130
Br20 -0.00038 -0.00096 0.00081
Br21 0.00068 0.00015 0.00011
Br22 0.00099 -0.00039 -0.00028
Br23 -0.00101 0.00006 0.00097
Br24 0.00026 0.00033 0.00064
Br25 -0.00102 -0.00039 0.00058
Br26 -0.00056 -0.00055 -0.00040
Br27 -0.00061 -0.00001 -0.00234
Br28 -0.00098 -0.00149 -0.00113
Br29 0.00027 0.00037 -0.00021
Br30 -0.00024 0.00013 -0.00063
Br31 -0.00032 0.00082 0.00043
Br32 -0.00027 0.00000 0.00019
Br33 -0.00070 -0.00127 -0.00006
Br34 -0.00357 -0.00574 0.00212
Br35 0.00020 0.00054 -0.00025
Br36 0.00001 0.00077 -0.00053
Te1 -0.00063 0.00012 0.00010
Te2 -0.00155 -0.00073 0.00023
Te3 0.06482 0.04768 -0.03625
Te4 0.00272 0.00144 0.00140
Te5 0.00196 0.00002 -0.00335
Te6 0.00260 0.00136 -0.00168
Er1 -0.00065 -0.00042 -0.00006
Er2 -0.00113 -0.00120 0.00170
Er3 -0.00047 0.00031 0.00090
Er4 -0.00026 0.00106 0.00067
Er5 0.00203 -0.00072 -0.00098
Er6 -0.00027 -0.00006 -0.00121

Br4 moved by -0.00297 -0.01470 -0.00001; energy -204815.324385
Cl1 0.00000 -0.00125 0.00063
Cl2 0.00000 0.00027 0.00038
Cl3 -0.00123 0.00030 0.00012
Cl4 -0.00098 -0.00002 0.00134
Cl5 0.00081 0.00086 0.00165
Cl6 0.00088 -0.00011 -0.00011
Cl7 -0.00554 -0.00352 0.00379
Cl8 -0.00026 -0.00017 0.00074
K1 0.00046 0.00015 0.00042
K2 0.00022 -0.00036 0.00015
Br1 0.00259 -0.00160 0.00230
Br2 -0.00141 0.00004 0.00113
Br3 -0.00024 -0.00010 0.00068
Br4 0.07458 0.05251 -0.03425
Br5 -0.00037 0.00079 -0.00008
Br6 -0.00018 -0.00128 0.00044
Br7 -0.00022 0.00042 0.00134
Br8 0.00057 -0.00052 0.00020
Br9 0.00113 -0.00021 0.00048
Br10 -0.00062 -0.00043 0.00022
Br11 -0.00019 0.00037 -0.00070
Br12 -0.00672 0.00028 -0.00507
Br13 0.00029 -0.00052 -0.00007
Br14 0.00010 -0.00047 -0.00037
Br15 0.00004 -0.00001 -0.00089
Br16 0.00016 0.00099 0.00020
Br17 -0.00100 -0.00037 -0.00009
Br18 0.00007 0.00006 -0.00056
Br19 -0.00299 -0.00451 -0.00131
Br20 -0.00036 -0.00082 0.00041
Br21 0.00104 -0.00007 0.00004
Br22 0.00083 -0.00049 -0.00020
Br23 -0.00126 -0.00037 0.00036
Br24 0.00037 0.00072 0.00033
Br25 0.00048 -0.00063 -0.00114
Br26 -0.00078 -0.00030 -0.00054
Br27 -0.00044 0.00213 -0.00077
Br28 -0.00057 -0.00099 -0.00074
Br29 0.00050 0.00017 -0.00040
Br30 -0.00037 0.00001 -0.00049
Br31 -0.00033 0.00059 0.00043
Br32 -0.00030 -0.00039 0.00019
Br33 -0.00062 -0.00104 -0.00007
Br34 0.00234 0.00751 -0.00174
Br35 0.00022 -0.00021 -0.00059
Br36 0.00001 0.00042 -0.00018
Te1 -0.00038 0.00230 0.00042
Te2 -0.00149 0.00005 -0.00006
Te3 -0.06383 -0.05062 0.03788
Te4 0.00272 0.00069 0.00074
Te5 0.00160 -0.00093 -0.00072
Te6 0.00034 -0.00037 0.00154
Er1 -0.00066 0.00063 0.00074
Er2 -0.00115 -0.00061 0.00114
Er3 0.00158 -0.00079 -0.00391
Er4 0.00023 0.00057 -0.00168
Er5 0.00053 0.00082 -0.00094
Er6 -0.00023 0.00042 -0.00277

Br4 moved by 0.00295 0.00002 0.01471; energy -204815.324656
Cl1 -0.00002 -0.00138 0.00049
Cl2 -0.00014 0.00065 0.00034
Cl3 -0.00127 0.00049 -0.00005
Cl4 -0.00095 -0.00015 0.00092
Cl5 0.00082 0.00052 0.00155
Cl6 0.00078 -0.00029 -0.00036
Cl7 -0.00219 -0.00260 0.00184
Cl8 -0.00028 -0.00013 0.00070
K1 0.00026 -0.00015 0.00026
K2 0.00021 -0.00044 0.00016
Br1 0.00235 -0.00171 0.00224
Br2 -0.00183 0.00114 0.00100
Br3 -0.00029 0.00009 0.00069
Br4 0.02445 0.01366 -0.03512
Br5 -0.00029 0.00071 -0.00013
Br6 -0.00004 -0.00076 0.00054
Br7 -0.00017 0.00040 0.00096
Br8 0.00075 -0.00028 0.00027
Br9 0.00108 -0.00009 0.00047
Br10 -0.00079 -0.00029 0.00066
Br11 -0.00003 0.00032 -0.00063
Br12 0.00589 0.00410 -0.00323
Br13 0.00028 -0.00051 -0.00006
Br14 0.00018 -0.00041 -0.00048
Br15 -0.00020 0.00089 0.00101
Br16 0.00001 0.00107 0.00018
Br17 -0.00096 -0.00034 0.00010
Br18 -0.00003 0.00012 0.00023
Br19 0.00031 0.00155 -0.00080
Br20 -0.00037 -0.00084 0.00049
Br21 0.00085 0.00004 0.00004
Br22 0.00093 -0.00044 -0.00019
Br23 -0.00113 -0.00010 0.00063
Br24 0.00029 0.00057 0.00044
Br25 -0.00027 0.00102 0.00156
Br26 -0.00080 -0.00034 -0.00055
Br27 -0.00147 -0.00113 0.00563
Br28 -0.00072 -0.00135 -0.00093
Br29 0.00043 0.00024 -0.00035
Br30 -0.00035 0.00004 -0.00051
Br31 -0.00029 0.00069 0.00047
Br32 -0.00034 -0.00021 0.00016
Br33 -0.00067 -0.00126 -0.00006
Br34 -0.00390 0.00331 0.00086
Br35 0.00024 0.00022 -0.00033
Br36 0.00002 0.00044 -0.00026
Te1 -0.00044 0.00130 0.00048
Te2 -0.00153 -0.00038 -0.00012
Te3 -0.02353 -0.01842 0.02494
Te4 0.00250 0.00120 0.00075
Te5 0.00187 -0.00087 -0.00140
Te6 0.00098 -0.00030 -0.00067
Er1 -0.00060 0.00028 0.00040
Er2 -0.00113 -0.00075 0.00120
Er3 0.00003 0.00094 -0.00191
Er4 0.00134 0.00026 -0.00062
Er5 0.00027 -0.00102 -0.00165
Er6 -0.00011 0.00070 -0.00225

Br4 moved by -0.00295 -0.00002 -0.01471; energy -204815.324653
Cl1 -0.00026 -0.00085 0.00032
Cl2 -0.00029 0.00017 0.00015
Cl3 -0.00125 0.00026 -0.00032
Cl4 -0.00067 0.00030 0.00090
Cl5 0.00116 0.00121 0.00101
Cl6 0.00057 -0.00016 -0.00053
Cl7 0.00017 0.00058 -0.00018
Cl8 -0.00021 0.00013 0.00035
K1 0.00023 0.00073 -0.00040
K2 0.00020 -0.00032 0.00012
Br1 -0.00065 0.00150 -0.00114
Br2 0.00117 0.00057 -0.00145
Br3 -0.00027 0.00004 0.00066
Br4 -0.02389 -0.01447 0.03536
Br5 -0.00024 0.00072 -0.00012
Br6 0.00005 -0.00072 0.00046
Br7 0.00006 0.00025 0.00125
Br8 0.00083 -0.00021 0.00031
Br9 0.00102 -0.00009 0.00039
Br10 -0.00059 -0.00020 0.00024
Br11 -0.00045 0.00041 -0.00104
Br12 -0.00642 -0.00413 0.00209
Br13 0.00035 -0.00050 -0.00024
Br14 0.00008 -0.00042 -0.00024
Br15 -0.00032 -0.00084 0.00036
Br16 0.00009 0.00098 0.00029
Br17 -0.00126 -0.00070 -0.00003
Br18 -0.00016 0.00004 -0.00043
Br19 -0.00136 -0.00057 0.00083
Br20 -0.00037 -0.00093 0.00072
Br21 0.00087 0.00003 0.00011
Br22 0.00089 -0.00044 -0.00030
Br23 -0.00114 -0.00021 0.00069
Br24 0.00035 0.00047 0.00054
Br25 -0.00026 -0.00211 -0.00219
Br26 -0.00054 -0.00050 -0.00039
Br27 0.00040 0.00318 -0.00841
Br28 -0.00082 -0.00111 -0.00094
Br29 0.00035 0.00030 -0.00026
Br30 -0.00027 0.00009 -0.00061
Br31 -0.00037 0.00071 0.00039
Br32 -0.00022 -0.00019 0.00023
Br33 -0.00064 -0.00104 -0.00008
Br34 0.00259 -0.00158 -0.00047
Br35 0.00017 0.00011 -0.00051
Br36 0.00000 0.00075 -0.00045
Te1 -0.00057 0.00113 0.00005
Te2 -0.00151 -0.00029 0.00029
Te3 0.02707 0.01602 -0.02511
Te4 0.00295 0.00091 0.00138
Te5 0.00168 -0.00006 -0.00263
Te6 0.00201 0.00134 0.00053
Er1 -0.00071 -0.00006 0.00028
Er2 -0.00115 -0.00105 0.00163
Er3 0.00108 -0.00139 -0.00110
Er4 -0.00142 0.00137 -0.00041
Er5 0.00231 0.00116 -0.00024
Er6 -0.00039 -0.00034 -0.00173

Br5 moved by 0.01500 0.00000 0.00004; energy -204815.323983
Cl1 -0.00037 -0.00137 0.00017
Cl2 -0.00045 0.00018 -0.00001
Cl3 -0.00079 0.00019 -0.00061
Cl4 -0.00075 -0.00004 0.00045
Cl5 0.00115 0.00177 0.00168
Cl6 0.00199 -0.00182 -0.00299
Cl7 -0.00078 -0.00088 0.00016
Cl8 0.00009 -0.00086 0.00070
K1 0.00025 0.00030 0.00008
K2 -0.00002 -0.00009 -0.00039
Br1 0.00112 -0.00023 0.00009
Br2 -0.00065 0.00089 -0.00064
Br3 -0.00011 -0.00046 0.00067
Br4 0.00038 -0.00033 -0.00004
Br5 -0.11817 0.04656 0.04307
Br6 -0.00007 -0.00098 0.00050
Br7 0.00837 -0.00083 -0.00046
Br8 0.00067 -0.00043 0.00021
Br9 0.00134 -0.00046 0.00058
Br10 -0.00068 -0.00049 0.00021
Br11 0.01161 -0.00325 0.00291
Br12 -0.00031 0.00001 -0.00079
Br13 0.00026 -0.00056 0.00002
Br14 0.00018 -0.00043 -0.00050
Br15 -0.00042 -0.00001 0.00104
Br16 0.00008 0.00100 0.00037
Br17 -0.00110 -0.00044 0.00004
Br18 -0.00015 0.00103 0.00052
Br19 -0.00051 0.00054 0.00009
Br20 -0.00128 -0.00259 0.00248
Br21 0.00096 -0.00003 0.00001
Br22 0.00072 -0.00060 -0.00011
Br23 -0.00127 -0.00009 0.00095
Br24 0.00042 0.00043 0.00074
Br25 0.00015 -0.00017 -0.00047
Br26 -0.00054 0.00033 -0.00117
Br27 -0.00088 0.00158 -0.00189
Br28 -0.00153 -0.00033 -0.00169
Br29 0.00049 0.00018 -0.00041
Br30 -0.00051 -0.00014 -0.00043
Br31 -0.00023 0.00037 0.00047
Br32 -0.00031 -0.00033 0.00018
Br33 0.00745 0.00352 -0.00460
Br34 -0.00067 0.00095 0.00017
Br35 0.00019 -0.00009 -0.00061
Br36 0.00011 0.00003 -0.00023
Te1 -0.00051 0.00176 0.00056
Te2 -0.00162 0.00080 -0.00028
Te3 0.00171 -0.00161 0.00088
Te4 0.09169 -0.04511 -0.04044
Te5 0.00304 -0.00096 -0.00342
Te6 0.00120 -0.00035 -0.00114
Er1 -0.00064 0.00052 0.00067
Er2 -0.00135 0.00041 0.00073
Er3 0.00132 -0.00018 0.00093
Er4 -0.00109 0.00075 0.00257
Er5 0.00126 0.00054 -0.00020
Er6 -0.00045 0.00187 -0.00137

Br5 moved by -0.01500 0.00000 -0.00004; energy -204815.323963
Cl1 0.00008 -0.00086 0.00064
Cl2 0.00003 0.00065 0.00051
Cl3 -0.00172 0.00056 0.00025
Cl4 -0.00086 0.00020 0.00138
Cl5 0.00085 -0.00005 0.00090
Cl6 -0.00065 0.00133 0.00204
Cl7 -0.00127 -0.00111 0.00150
Cl8 -0.00057 0.00084 0.00035
K1 0.00024 0.00028 -0.00022
K2 0.00043 -0.00068 0.00067
Br1 0.00062 -0.00003 0.00106
Br2 -0.00005 0.00084 0.00021
Br3 -0.00046 0.00059 0.00068
Br4 0.00009 -0.00050 0.00008
Br5 0.12326 -0.04843 -0.04616
Br6 0.00009 -0.00050 0.00051
Br7 -0.00854 0.00158 0.00274
Br8 0.00091 -0.00006 0.00037
Br9 0.00076 0.00028 0.00028
Br10 -0.00071 0.00000 0.00069
Br11 -0.01235 0.00413 -0.00471
Br12 -0.00018 -0.00002 -0.00037
Br13 0.00036 -0.00046 -0.00032
Br14 0.00008 -0.00041 -0.00022
Br15 -0.00011 0.00005 0.00033
Br16 0.00001 0.00106 0.00010
Br17 -0.00112 -0.00059 0.00003
Br18 -0.00005 -0.00086 -0.00073
Br19 -0.00055 0.00043 -0.00008
Br20 0.00054 0.00079 -0.00126
Br21 0.00076 0.00010 0.00014
Br22 0.00110 -0.00029 -0.00037
Br23 -0.00100 -0.00022 0.00037
Br24 0.00021 0.00061 0.00023
Br25 -0.00071 -0.00088 -0.00010
Br26 -0.00083 -0.00117 0.00024
Br27 -0.00016 0.00053 -0.00118
Br28 -0.00002 -0.00215 -0.00021
Br29 0.00029 0.00036 -0.00021
Br30 -0.00010 0.00027 -0.00070
Br31 -0.00042 0.00104 0.00038
Br32 -0.00026 -0.00006 0.00021
Br33 -0.00894 -0.00586 0.00462
Br34 -0.00062 0.00079 0.00023
Br35 0.00023 0.00042 -0.00023
Br36 -0.00009 0.00116 -0.00048
Te1 -0.00050 0.00067 -0.00003
Te2 -0.00142 -0.00147 0.00046
Te3 0.00187 -0.00081 -0.00059
Te4 -0.09136 0.05036 0.04545
Te5 0.00053 0.00003 -0.00064
Te6 0.00178 0.00138 0.00099
Er1 -0.00067 -0.00030 0.00002
Er2 -0.00093 -0.00221 0.00210
Er3 -0.00016 -0.00029 -0.00401
Er4 0.00106 0.00089 -0.00362
Er5 0.00130 -0.00043 -0.00171
Er6 -0.00011 -0.00151 -0.00262

Br5 moved by 0.00297 0.01470 0.00001; energy -204815.324685
Cl1 -0.00004 -0.00099 0.00045
Cl2 -0.00008 0.00055 0.00050
Cl3 -0.00143 0.00045 0.00014
Cl4 -0.00075 0.00013 0.00107
Cl5 0.00281 0.00264 0.00322
Cl6 0.00017 0.00018 0.00000
Cl7 -0.00112 -0.00104 0.00096
Cl8 -0.00009 -0.00007 0.00030
K1 0.00027 0.00027 -0.00001
K2 0.00025 -0.00033 0.00064
Br1 0.00074 -0.00009 0.00088
Br2 -0.00019 0.00074 0.00008
Br3 -0.00043 0.00045 0.00066
Br4 0.00017 -0.00045 0.00002
Br5 0.02251 -0.03139 -0.01380
Br6 0.00004 -0.00062 0.00051
Br7 -0.00224 0.00408 0.00477
Br8 0.00085 -0.00016 0.00033
Br9 0.00091 0.00006 0.00039
Br10 -0.00071 -0.00011 0.00061
Br11 -0.00182 -0.00137 -0.00397
Br12 -0.00019 0.00001 -0.00050
Br13 0.00029 -0.00048 -0.00014
Br14 0.00012 -0.00041 -0.00032
Br15 -0.00014 0.00001 0.00039
Br16 0.00019 0.00087 0.00018
Br17 -0.00099 -0.00045 -0.00003
Br18 0.00023 0.00030 -0.00163
Br19 -0.00050 0.00042 -0.00024
Br20 -0.00251 0.00172 0.00013
Br21 0.00080 0.00008 0.00011
Br22 0.00103 -0.00038 -0.00024
Br23 -0.00113 -0.00033 0.00061
Br24 0.00020 0.00071 0.00023
Br25 -0.00030 -0.00054 -0.00044
Br26 0.00030 0.00009 -0.00188
Br27 -0.00038 0.00095 -0.00143
Br28 -0.00105 -0.00193 -0.00038
Br29 0.00034 0.00032 -0.00026
Br30 -0.00025 0.00011 -0.00062
Br31 -0.00032 0.00079 0.00044
Br32 -0.00029 -0.00010 0.00019
Br33 0.00507 -0.00611 -0.00351
Br34 -0.00060 0.00077 0.00019
Br35 0.00021 0.00031 -0.00028
Br36 0.00004 0.00078 -0.00050
Te1 -0.00048 0.00093 0.00018
Te2 -0.00139 -0.00113 0.00016
Te3 0.00173 -0.00093 -0.00002
Te4 -0.02227 0.03019 0.01821
Te5 0.00101 0.00025 -0.00100
Te6 0.00129 0.00083 0.00106
Er1 -0.00067 -0.00014 0.00013
Er2 -0.00121 -0.00103 0.00159
Er3 0.00085 -0.00016 -0.00218
Er4 0.00085 0.00122 -0.00261
Er5 0.00129 -0.00014 -0.00159
Er6 -0.00095 -0.00034 -0.00176

Br5 moved by -0.00297 -0.01470 -0.00001; energy -204815.324664
Cl1 -0.00025 -0.00124 0.00035
Cl2 -0.00034 0.00027 -0.00001
Cl3 -0.00108 0.00030 -0.00052
Cl4 -0.00087 0.00002 0.00075
Cl5 -0.00089 -0.00097 -0.00072
Cl6 0.00118 -0.00065 -0.00092
Cl7 -0.00092 -0.00095 0.00069
Cl8 -0.00040 0.00006 0.00075
K1 0.00023 0.00031 -0.00012
K2 0.00017 -0.00042 -0.00037
Br1 0.00101 -0.00018 0.00025
Br2 -0.00051 0.00099 -0.00052
Br3 -0.00013 -0.00033 0.00070
Br4 0.00031 -0.00038 0.00002
Br5 -0.02291 0.03312 0.01356
Br6 -0.00003 -0.00087 0.00050
Br7 0.00224 -0.00338 -0.00254
Br8 0.00072 -0.00034 0.00025
Br9 0.00119 -0.00024 0.00047
Br10 -0.00068 -0.00038 0.00029
Br11 0.00136 0.00207 0.00230
Br12 -0.00030 -0.00002 -0.00067
Br13 0.00034 -0.00054 -0.00015
Br14 0.00014 -0.00043 -0.00040
Br15 -0.00039 0.00001 0.00098
Br16 -0.00009 0.00118 0.00029
Br17 -0.00123 -0.00058 0.00010
Br18 -0.00042 -0.00014 0.00147
Br19 -0.00056 0.00056 0.00026
Br20 0.00169 -0.00337 0.00108
Br21 0.00092 -0.00001 0.00004
Br22 0.00079 -0.00051 -0.00024
Br23 -0.00114 0.00002 0.00072
Br24 0.00044 0.00033 0.00075
Br25 -0.00026 -0.00051 -0.00014
Br26 -0.00161 -0.00093 0.00091
Br27 -0.00067 0.00117 -0.00165
Br28 -0.00049 -0.00053 -0.00151
Br29 0.00044 0.00022 -0.00035
Br30 -0.00036 0.00002 -0.00050
Br31 -0.00034 0.00061 0.00042
Br32 -0.00027 -0.00030 0.00020
Br33 -0.00642 0.00381 0.00341
Br34 -0.00069 0.00098 0.00021
Br35 0.00020 0.00002 -0.00056
Br36 -0.00002 0.00040 -0.00021
Te1 -0.00053 0.00151 0.00035
Te2 -0.00165 0.00047 0.00001
Te3 0.00185 -0.00150 0.00032
Te4 0.02760 -0.02846 -0.01606
Te5 0.00252 -0.00116 -0.00304
Te6 0.00170 0.00018 -0.00122
Er1 -0.00064 0.00037 0.00057
Er2 -0.00106 -0.00076 0.00124
Er3 0.00029 -0.00031 -0.00084
Er4 -0.00090 0.00040 0.00163
Er5 0.00127 0.00026 -0.00031
Er6 0.00044 0.00073 -0.00223

Br5 moved by 0.00295 0.00002 0.01471; energy -204815.324667
Cl1 -0.00007 -0.00125 0.00049
Cl2 -0.00005 0.00070 0.00040
Cl3 -0.00146 0.00059 -0.00010
Cl4 -0.00082 0.00003 0.00106
Cl5 0.00250 0.00250 0.00299
Cl6 -0.00047 -0.00028 0.00063
Cl7 -0.00113 -0.00106 0.00082
Cl8 -0.00033 0.00015 0.00070
K1 0.00025 0.00033 -0.00008
K2 0.00020 -0.00012 0.00057
Br1 0.00070 0.00016 0.00089
Br2 -0.00021 0.00090 -0.00007
Br3 -0.00036 0.00016 0.00072
Br4 0.00018 -0.00042 0.00002
Br5 0.01982 -0.01246 -0.03235
Br6 0.00001 -0.00073 0.00051
Br7 -0.00141 0.00307 0.00303
Br8 0.00084 -0.00022 0.00034
Br9 0.00098 0.00000 0.00040
Br10 -0.00074 -0.00012 0.00065
Br11 0.00627 -0.00369 -0.00320
Br12 -0.00008 0.00004 -0.00040
Br13 0.00036 -0.00050 -0.00027
Br14 0.00009 -0.00041 -0.00025
Br15 -0.00017 -0.00001 0.00093
Br16 0.00024 0.00080 0.00030
Br17 -0.00114 -0.00055 -0.00001
Br18 -0.00007 -0.00085 0.00046
Br19 -0.00053 0.00046 -0.00007
Br20 0.00036 -0.00149 -0.00022
Br21 0.00087 0.00004 0.00014
Br22 0.00093 -0.00042 -0.00029
Br23 -0.00117 -0.00028 0.00058
Br24 0.00032 0.00047 0.00049
Br25 -0.00040 -0.00059 -0.00036
Br26 -0.00058 -0.00235 0.00153
Br27 -0.00043 0.00111 -0.00153
Br28 -0.00169 0.00085 0.00452
Br29 0.00034 0.00030 -0.00024
Br30 -0.00026 0.00011 -0.00062
Br31 -0.00039 0.00074 0.00039
Br32 -0.00024 -0.00017 0.00024
Br33 -0.00397 -0.00348 0.00055
Br34 -0.00065 0.00096 0.00020
Br35 0.00021 0.00034 -0.00030
Br36 0.00003 0.00061 -0.00031
Te1 -0.00052 0.00119 0.00003
Te2 -0.00143 -0.00058 0.00032
Te3 0.00163 -0.00130 -0.00025
Te4 -0.01892 0.01651 0.02350
Te5 0.00107 0.00048 -0.00235
Te6 0.00163 0.00078 0.00042
Er1 -0.00065 -0.00007 0.00010
Er2 -0.00109 -0.00118 0.00154
Er3 0.00166 0.00010 -0.00179
Er4 -0.00029 -0.00025 -0.00148
Er5 0.00138 -0.00044 -0.00133
Er6 -0.00119 0.00079 -0.00258

Br5 moved by -0.00295 -0.00002 -0.01471; energy -204815.324671
Cl1 -0.00022 -0.00097 0.00031
Cl2 -0.00037 0.00012 0.00009
Cl3 -0.00105 0.00016 -0.00028
Cl4 -0.00080 0.00013 0.00075
Cl5 -0.00057 -0.00084 -0.00047
Cl6 0.00184 -0.00017 -0.00155
Cl7 -0.00091 -0.00094 0.00084
Cl8 -0.00015 -0.00017 0.00035
K1 0.00024 0.00025 -0.00006
K2 0.00021 -0.00065 -0.00030
Br1 0.00104 -0.00042 0.00026
Br2 -0.00049 0.00083 -0.00036
Br3 -0.00021 -0.00004 0.00064
Br4 0.00029 -0.00040 0.00002
Br5 -0.02038 0.01394 0.03239
Br6 0.00000 -0.00075 0.00049
Br7 0.00136 -0.00240 -0.00083
Br8 0.00074 -0.00028 0.00024
Br9 0.00112 -0.00018 0.00046
Br10 -0.00065 -0.00038 0.00025
Br11 -0.00681 0.00445 0.00154
Br12 -0.00041 -0.00005 -0.00077
Br13 0.00026 -0.00051 -0.00002
Br14 0.00017 -0.00042 -0.00047
Br15 -0.00037 0.00004 0.00044
Br16 -0.00015 0.00125 0.00018
Br17 -0.00108 -0.00048 0.00007
Br18 -0.00012 0.00098 -0.00065
Br19 -0.00053 0.00051 0.00007
Br20 -0.00110 -0.00030 0.00145
Br21 0.00085 0.00003 0.00001
Br22 0.00090 -0.00046 -0.00019
Br23 -0.00110 -0.00003 0.00075
Br24 0.00032 0.00057 0.00049
Br25 -0.00016 -0.00046 -0.00022
Br26 -0.00074 0.00156 -0.00252
Br27 -0.00062 0.00100 -0.00155
Br28 0.00012 -0.00324 -0.00615
Br29 0.00043 0.00024 -0.00037
Br30 -0.00036 0.00002 -0.00050
Br31 -0.00027 0.00066 0.00047
Br32 -0.00033 -0.00022 0.00015
Br33 0.00265 0.00119 -0.00070
Br34 -0.00064 0.00078 0.00020
Br35 0.00020 -0.00001 -0.00055
Br36 -0.00001 0.00058 -0.00040
Te1 -0.00048 0.00125 0.00050
Te2 -0.00161 -0.00009 -0.00015
Te3 0.00195 -0.00111 0.00055
Te4 0.02443 -0.01448 -0.02183
Te5 0.00249 -0.00142 -0.00169
Te6 0.00135 0.00025 -0.00055
Er1 -0.00066 0.00030 0.00059
Er2 -0.00119 -0.00060 0.00128
Er3 -0.00056 -0.00058 -0.00125
Er4 0.00023 0.00186 0.00049
Er5 0.00118 0.00055 -0.00057
Er6 0.00071 -0.00045 -0.00138

Br6 moved by 0.01500 0.00000 0.00004; energy -204815.324567
Cl1 0.00019 -0.00170 -0.00127
Cl2 -0.00010 0.00048 0.00039
Cl3 -0.00133 0.00044 -0.00001
Cl4 0.00130 0.00270 0.00259
Cl5 0.00095 0.00095 0.00153
Cl6 0.00082 -0.00002 -0.00020
Cl7 -0.00122 -0.00020 0.00115
Cl8 -0.00027 -0.00015 0.00080
K1 0.00274 -0.00233 0.00348
K2 0.00019 -0.00039 0.00020
Br1 0.00078 0.00000 0.00085
Br2 -0.00028 0.00107 -0.00018
Br3 -0.00023 -0.00008 0.00069
Br4 0.00038 -0.00025 -0.00005
Br5 -0.00035 0.00077 -0.00010
Br6 -0.04144 -0.04505 -0.00404
Br7 -0.00017 0.00041 0.00124
Br8 0.00496 0.00364 0.00163
Br9 0.00115 -0.00021 0.00053
Br10 -0.00029 0.00010 0.00092
Br11 -0.00020 0.00035 -0.00081
Br12 -0.00022 0.00004 -0.00066
Br13 0.00027 -0.00053 -0.00002
Br14 0.00212 0.00246 -0.00358
Br15 -0.00030 -0.00008 0.00062
Br16 -0.00030 0.00141 0.00008
Br17 -0.00103 -0.00046 -0.00009
Br18 -0.00008 0.00007 -0.00015
Br19 0.00075 0.00239 -0.00073
Br20 -0.00036 -0.00079 0.00047
Br21 -0.00126 -0.00385 -0.00105
Br22 0.00083 -0.00049 -0.00015
Br23 -0.00119 -0.00011 0.00071
Br24 0.00033 0.00049 0.00046
Br25 -0.00026 -0.00049 -0.00034
Br26 -0.00093 -0.00023 -0.00051
Br27 -0.00079 0.00149 -0.00155
Br28 -0.00069 -0.00106 -0.00086
Br29 -0.00021 -0.00131 0.00001
Br30 -0.00044 -0.00003 -0.00048
Br31 -0.00029 0.00058 0.00047
Br32 0.00519 0.00314 0.00134
Br33 -0.00062 -0.00104 -0.00008
Br34 -0.00081 0.00123 0.00029
Br35 0.00023 0.00026 -0.00001
Br36 -0.00002 0.00042 0.00006
Te1 0.02853 0.03823 0.00478
Te2 -0.00154 0.00001 -0.00016
Te3 0.00160 -0.00228 0.00040
Te4 0.00275 0.00075 0.00095
Te5 0.00240 -0.00097 -0.00177
Te6 0.00135 0.00046 0.00015
Er1 -0.00332 0.00165 -0.00038
Er2 -0.00095 -0.00050 0.00084
Er3 0.00121 -0.00110 -0.00244
Er4 0.00009 0.00046 -0.00092
Er5 0.00119 -0.00036 -0.00172
Er6 -0.00075 -0.00036 -0.00331

Br6 moved by -0.01500 0.00000 -0.00004; energy -204815.324567
Cl1 -0.00047 -0.00053 0.00209
Cl2 -0.00032 0.00035 0.00010
Cl3 -0.00118 0.00031 -0.00036
Cl4 -0.00286 -0.00246 -0.00071
Cl5 0.00104 0.00078 0.00104
Cl6 0.00052 -0.00043 -0.00069
Cl7 -0.00083 -0.00181 0.00050
Cl8 -0.00022 0.00014 0.00025
K1 -0.00224 0.00298 -0.00369
K2 0.00022 -0.00037 0.00008
Br1 0.00096 -0.00026 0.00030
Br2 -0.00041 0.00067 -0.00025
Br3 -0.00033 0.00021 0.00067
Br4 0.00009 -0.00057 0.00009
Br5 -0.00018 0.00067 -0.00014
Br6 0.04145 0.04464 0.00519
Br7 0.00006 0.00025 0.00096
Br8 -0.00335 -0.00414 -0.00104
Br9 0.00095 0.00003 0.00033
Br10 -0.00109 -0.00059 -0.00001
Br11 -0.00028 0.00037 -0.00087
Br12 -0.00027 -0.00005 -0.00050
Br13 0.00035 -0.00049 -0.00027
Br14 -0.00188 -0.00338 0.00289
Br15 -0.00024 0.00011 0.00075
Br16 0.00039 0.00064 0.00039
Br17 -0.00119 -0.00057 0.00016
Br18 -0.00012 0.00009 -0.00006
Br19 -0.00178 -0.00137 0.00071
Br20 -0.00039 -0.00099 0.00075
Br21 0.00304 0.00388 0.00122
Br22 0.00100 -0.00039 -0.00033
Br23 -0.00107 -0.00020 0.00062
Br24 0.00030 0.00055 0.00052
Br25 -0.00031 -0.00055 -0.00023
Br26 -0.00041 -0.00061 -0.00042
Br27 -0.00025 0.00062 -0.00153
Br28 -0.00085 -0.00140 -0.00101
Br29 0.00097 0.00187 -0.00061
Br30 -0.00018 0.00016 -0.00064
Br31 -0.00037 0.00082 0.00038
Br32 -0.00582 -0.00376 -0.00105
Br33 -0.00070 -0.00125 -0.00006
Br34 -0.00048 0.00052 0.00011
Br35 0.00019 0.00006 -0.00083
Br36 0.00004 0.00077 -0.00076
Te1 -0.02959 -0.03675 -0.00433
Te2 -0.00150 -0.00068 0.00033
Te3 0.00200 -0.00015 -0.00010
Te4 0.00270 0.00137 0.00119
Te5 0.00116 0.00004 -0.00227
Te6 0.00164 0.00057 -0.00029
Er1 0.00199 -0.00138 0.00107
Er2 -0.00133 -0.00130 0.00198
Er3 -0.00011 0.00064 -0.00060
Er4 -0.00013 0.00116 -0.00011
Er5 0.00137 0.00048 -0.00020
Er6 0.00026 0.00071 -0.00069

Br6 moved by 0.00297 0.01470 0.00001; energy -204815.323898
Cl1 -0.00117 0.00028 0.00347
Cl2 0.00013 0.00081 0.00071
Cl3 -0.00156 0.00066 0.00035
Cl4 0.00257 0.00393 0.00428
Cl5 0.00086 0.00114 0.00212
Cl6 0.00107 0.00036 0.00012
Cl7 -0.00109 0.00184 0.00168
Cl8 -0.00020 -0.00065 0.00137
K1 0.00031 0.00008 0.00069
K2 0.00020 -0.00046 0.00034
Br1 0.00055 0.00032 0.00135
Br2 -0.00015 0.00161 -0.00010
Br3 -0.00014 -0.00037 0.00070
Br4 0.00070 0.00007 -0.00010
Br5 -0.00052 0.00090 -0.00006
Br6 -0.05057 -0.12113 -0.01064
Br7 -0.00041 0.00062 0.00151
Br8 0.01274 0.01008 0.00432
Br9 0.00130 -0.00056 0.00063
Br10 0.00030 0.00063 0.00217
Br11 -0.00015 0.00037 -0.00083
Br12 -0.00027 0.00031 -0.00057
Br13 0.00012 -0.00049 0.00013
Br14 0.00347 -0.00013 -0.00689
Br15 -0.00019 0.00017 -0.00002
Br16 -0.00066 0.00176 -0.00010
Br17 -0.00085 -0.00042 -0.00045
Br18 0.00010 0.00000 -0.00092
Br19 0.00150 0.00507 -0.00172
Br20 -0.00030 -0.00045 -0.00002
Br21 -0.00106 0.00334 -0.00050
Br22 0.00060 -0.00063 -0.00008
Br23 -0.00122 0.00011 0.00061
Br24 0.00048 0.00037 0.00043
Br25 -0.00025 -0.00025 -0.00072
Br26 -0.00143 0.00016 -0.00062
Br27 -0.00104 0.00238 -0.00145
Br28 -0.00054 -0.00056 -0.00079
Br29 0.00031 0.00113 0.00377
Br30 -0.00071 -0.00024 -0.00051
Br31 -0.00027 0.00034 0.00052
Br32 0.00334 -0.00372 0.00286
Br33 -0.00049 -0.00066 -0.00012
Br34 -0.00126 0.00233 0.00058
Br35 0.00017 0.00039 0.00084
Br36 0.00002 -0.00014 0.00045
Te1 0.03431 0.09484 0.00752
Te2 -0.00141 0.00079 -0.00054
Te3 0.00182 -0.00535 -0.00041
Te4 0.00280 -0.00026 0.00096
Te5 0.00309 -0.00220 -0.00053
Te6 0.00087 0.00046 0.00204
Er1 -0.00666 0.00603 -0.00425
Er2 -0.00077 0.00047 0.00036
Er3 0.00109 -0.00315 -0.00344
Er4 0.00022 -0.00060 -0.00170
Er5 0.00127 -0.00155 -0.00341
Er6 -0.00097 -0.00020 -0.00542

Br6 moved by -0.00297 -0.01470 -0.00001; energy -204815.323886
Cl1 0.00088 -0.00255 -0.00268
Cl2 -0.00055 0.00001 -0.00023
Cl3 -0.00095 0.00009 -0.00073
Cl4 -0.00407 -0.00368 -0.00235
Cl5 0.00112 0.00058 0.00044
Cl6 0.00028 -0.00082 -0.00100
Cl7 -0.00099 -0.00378 -0.00001
Cl8 -0.00029 0.00064 -0.00033
K1 0.00013 0.00059 -0.00091
K2 0.00022 -0.00030 -0.00007
Br1 0.00119 -0.00058 -0.00021
Br2 -0.00055 0.00011 -0.00033
Br3 -0.00043 0.00050 0.00065
Br4 -0.00022 -0.00090 0.00015
Br5 -0.00001 0.00053 -0.00019
Br6 0.05381 0.12598 0.01199
Br7 0.00031 0.00004 0.00069
Br8 -0.01146 -0.01092 -0.00386
Br9 0.00079 0.00038 0.00023
Br10 -0.00170 -0.00112 -0.00129
Br11 -0.00034 0.00035 -0.00084
Br12 -0.00022 -0.00032 -0.00060
Br13 0.00051 -0.00053 -0.00043
Br14 -0.00330 -0.00075 0.00629
Br15 -0.00034 -0.00014 0.00139
Br16 0.00076 0.00029 0.00057
Br17 -0.00137 -0.00062 0.00053
Br18 -0.00030 0.00017 0.00072
Br19 -0.00249 -0.00401 0.00167
Br20 -0.00045 -0.00133 0.00124
Br21 0.00281 -0.00343 0.00066
Br22 0.00123 -0.00025 -0.00040
Br23 -0.00105 -0.00043 0.00072
Br24 0.00016 0.00067 0.00054
Br25 -0.00032 -0.00081 0.00014
Br26 0.00010 -0.00101 -0.00031
Br27 -0.00001 -0.00028 -0.00163
Br28 -0.00101 -0.00191 -0.00108
Br29 0.00045 -0.00061 -0.00445
Br30 0.00010 0.00038 -0.00062
Br31 -0.00039 0.00107 0.00034
Br32 -0.00399 0.00340 -0.00250
Br33 -0.00082 -0.00164 -0.00002
Br34 -0.00002 -0.00060 -0.00019
Br35 0.00024 -0.00006 -0.00169
Br36 0.00000 0.00133 -0.00118
Te1 -0.03829 -0.09844 -0.00724
Te2 -0.00163 -0.00148 0.00072
Te3 0.00175 0.00297 0.00072
Te4 0.00265 0.00239 0.00118
Te5 0.00046 0.00128 -0.00353
Te6 0.00212 0.00059 -0.00220
Er1 0.00547 -0.00596 0.00500
Er2 -0.00152 -0.00228 0.00249
Er3 0.00002 0.00272 0.00038
Er4 -0.00027 0.00223 0.00069
Er5 0.00129 0.00168 0.00152
Er6 0.00048 0.00058 0.00145

Br6 moved by 0.00295 0.00002 0.01471; energy -204815.324690
Cl1 -0.00250 0.00153 0.00473
Cl2 -0.00016 0.00054 0.00034
Cl3 -0.00130 0.00043 -0.00007
Cl4 0.00036 0.00174 0.00131
Cl5 0.00084 0.00091 0.00116
Cl6 0.00067 -0.00014 -0.00052
Cl7 -0.00109 -0.00097 0.00101
Cl8 -0.00020 0.00001 0.00051
K1 0.00311 -0.00259 0.00333
K2 0.00020 -0.00036 0.00008
Br1 0.00081 -0.00005 0.00070
Br2 -0.00031 0.00100 -0.00019
Br3 -0.00026 0.00001 0.00069
Br4 0.00028 -0.00032 0.00004
Br5 -0.00029 0.00073 -0.00011
Br6 -0.01262 -0.02032 -0.02353
Br7 -0.00013 0.00037 0.00122
Br8 0.00286 0.00221 0.00069
Br9 0.00112 -0.00014 0.00051
Br10 -0.00056 0.00010 0.00052
Br11 -0.00024 0.00037 -0.00080
Br12 -0.00032 0.00007 -0.00058
Br13 0.00019 -0.00050 0.00001
Br14 -0.00321 -0.00615 -0.00086
Br15 -0.00030 -0.00009 0.00066
Br16 0.00015 0.00093 0.00023
Br17 -0.00131 -0.00066 -0.00004
Br18 -0.00006 0.00001 -0.00037
Br19 -0.00049 0.00069 -0.00056
Br20 -0.00038 -0.00090 0.00063
Br21 -0.00034 -0.00280 -0.00152
Br22 0.00088 -0.00046 -0.00016
Br23 -0.00115 -0.00020 0.00064
Br24 0.00037 0.00044 0.00037
Br25 -0.00020 -0.00054 -0.00034
Br26 -0.00061 -0.00047 -0.00047
Br27 -0.00056 0.00103 -0.00152
Br28 -0.00071 -0.00112 -0.00088
Br29 0.00081 0.00499 0.00134
Br30 -0.00041 0.00002 -0.00050
Br31 -0.00027 0.00067 0.00048
Br32 0.00095 0.00298 0.00026
Br33 -0.00065 -0.00113 -0.00007
Br34 -0.00080 0.00117 0.00029
Br35 0.00019 0.00025 -0.00029
Br36 -0.00008 0.00070 -0.00020
Te1 0.01108 0.01764 0.01460
Te2 -0.00144 -0.00018 -0.00040
Te3 0.00215 -0.00210 -0.00038
Te4 0.00275 0.00098 0.00094
Te5 0.00169 -0.00029 -0.00195
Te6 0.00167 0.00096 0.00090
Er1 -0.00094 0.00025 0.00124
Er2 -0.00106 -0.00078 0.00103
Er3 0.00144 -0.00042 -0.00103
Er4 -0.00001 0.00052 -0.00078
Er5 0.00130 -0.00034 -0.00135
Er6 -0.00089 -0.00027 -0.00103

Br6 moved by -0.00295 -0.00002 -0.01471; energy -204815.324676
Cl1 0.00212 -0.00366 -0.00378
Cl2 -0.00026 0.00028 0.00016
Cl3 -0.00121 0.00032 -0.00030
Cl4 -0.00196 -0.00154 0.00052
Cl5 0.00114 0.00082 0.00141
Cl6 0.00067 -0.00030 -0.00037
Cl7 -0.00096 -0.00101 0.00066
Cl8 -0.00029 -0.00002 0.00054
K1 -0.00272 0.00332 -0.00356
K2 0.00021 -0.00040 0.00020
Br1 0.00093 -0.00022 0.00045
Br2 -0.00039 0.00074 -0.00024
Br3 -0.00031 0.00012 0.00066
Br4 0.00020 -0.00050 0.00000
Br5 -0.00024 0.00070 -0.00014
Br6 0.01274 0.01842 0.02432
Br7 0.00002 0.00028 0.00099
Br8 -0.00120 -0.00264 -0.00008
Br9 0.00098 -0.00004 0.00035
Br10 -0.00081 -0.00059 0.00040
Br11 -0.00025 0.00035 -0.00087
Br12 -0.00017 -0.00008 -0.00059
Br13 0.00043 -0.00052 -0.00030
Br14 0.00340 0.00526 0.00015
Br15 -0.00023 0.00012 0.00070
Br16 -0.00006 0.00112 0.00024
Br17 -0.00091 -0.00037 0.00011
Br18 -0.00013 0.00015 0.00016
Br19 -0.00057 0.00028 0.00055
Br20 -0.00036 -0.00088 0.00058
Br21 0.00207 0.00285 0.00165
Br22 0.00094 -0.00043 -0.00032
Br23 -0.00112 -0.00011 0.00069
Br24 0.00026 0.00060 0.00061
Br25 -0.00036 -0.00051 -0.00024
Br26 -0.00073 -0.00038 -0.00047
Br27 -0.00050 0.00109 -0.00156
Br28 -0.00083 -0.00134 -0.00099
Br29 -0.00002 -0.00461 -0.00203
Br30 -0.00021 0.00010 -0.00063
Br31 -0.00038 0.00073 0.00038
Br32 -0.00157 -0.00344 0.00014
Br33 -0.00066 -0.00116 -0.00007
Br34 -0.00049 0.00058 0.00011
Br35 0.00023 0.00008 -0.00054
Br36 0.00010 0.00048 -0.00049
Te1 -0.01194 -0.01489 -0.01388
Te2 -0.00160 -0.00048 0.00056
Te3 0.00143 -0.00034 0.00068
Te4 0.00270 0.00113 0.00119
Te5 0.00188 -0.00064 -0.00208
Te6 0.00131 0.00007 -0.00103
Er1 -0.00042 0.00001 -0.00058
Er2 -0.00121 -0.00101 0.00180
Er3 -0.00030 -0.00006 -0.00202
Er4 -0.00003 0.00109 -0.00026
Er5 0.00126 0.00045 -0.00057
Er6 0.00038 0.00062 -0.00295

Br7 moved by 0.01500 0.00000 0.00004; energy -204815.324630
Cl1 -0.00025 -0.00139 0.00021
Cl2 -0.00226 -0.00084 -0.00103
Cl3 0.00437 -0.00091 -0.00087
Cl4 -0.00085 -0.00007 0.00056
Cl5 0.00089 0.00058 0.00077
Cl6 0.00066 -0.00085 -0.00114
Cl7 -0.00072 -0.00092 0.00021
Cl8 -0.00010 -0.00061 0.00061
K1 0.00023 0.00034 -0.00003
K2 -0.00023 -0.00171 0.00047
Br1 0.00457 -0.00169 -0.00406
Br2 -0.00174 0.00123 0.00175
Br3 -0.00031 -0.00020 0.00063
Br4 0.00045 -0.00029 -0.00014
Br5 0.00829 -0.00336 -0.00329
Br6 -0.00011 -0.00109 0.00045
Br7 -0.03311 0.00724 0.03077
Br8 0.00051 -0.00059 0.00008
Br9 0.00120 -0.00042 0.00055
Br10 -0.00036 -0.00090 -0.00054
Br11 0.00096 -0.00038 -0.00264
Br12 -0.00052 -0.00004 -0.00102
Br13 0.00011 -0.00054 0.00037
Br14 0.00028 -0.00047 -0.00076
Br15 -0.00027 0.00006 0.00018
Br16 -0.00029 0.00136 0.00015
Br17 -0.00110 -0.00050 0.00016
Br18 -0.00030 0.00032 0.00071
Br19 -0.00057 0.00054 0.00014
Br20 0.00204 0.00063 -0.00018
Br21 0.00094 -0.00006 -0.00018
Br22 0.00079 -0.00050 -0.00010
Br23 -0.00106 0.00017 0.00042
Br24 0.00041 0.00048 0.00061
Br25 -0.00012 -0.00043 -0.00014
Br26 -0.00128 0.00002 -0.00081
Br27 -0.00087 0.00103 -0.00231
Br28 0.00557 0.00471 -0.00087
Br29 0.00062 0.00007 -0.00056
Br30 -0.00052 -0.00011 -0.00036
Br31 -0.00021 0.00048 0.00050
Br32 -0.00042 -0.00043 0.00006
Br33 -0.00082 -0.00281 0.00045
Br34 -0.00072 0.00098 0.00015
Br35 0.00016 -0.00059 -0.00096
Br36 0.00006 0.00023 -0.00029
Te1 -0.00038 0.00199 0.00113
Te2 -0.00135 0.00066 -0.00085
Te3 0.00205 -0.00162 0.00157
Te4 0.00036 0.00278 -0.00015
Te5 0.00271 -0.00156 -0.00043
Te6 0.00142 0.00000 -0.00117
Er1 -0.00067 0.00119 0.00139
Er2 -0.00116 0.00003 0.00104
Er3 0.00080 0.00001 -0.00005
Er4 0.01243 -0.00353 -0.01985
Er5 0.00002 0.00079 0.00007
Er6 -0.00024 0.00145 -0.00137

Br7 moved by -0.01500 0.00000 -0.00004; energy -204815.324632
Cl1 -0.00003 -0.00084 0.00060
Cl2 0.00183 0.00162 0.00145
Cl3 -0.00689 0.00171 0.00058
Cl4 -0.00077 0.00022 0.00126
Cl5 0.00109 0.00114 0.00179
Cl6 0.00069 0.00039 0.00024
Cl7 -0.00132 -0.00108 0.00144
Cl8 -0.00038 0.00059 0.00044
K1 0.00026 0.00024 -0.00011
K2 0.00066 0.00090 -0.00016
Br1 -0.00284 0.00142 0.00519
Br2 0.00103 0.00050 -0.00220
Br3 -0.00025 0.00030 0.00072
Br4 0.00002 -0.00054 0.00018
Br5 -0.00864 0.00461 0.00291
Br6 0.00012 -0.00040 0.00055
Br7 0.03283 -0.00625 -0.02936
Br8 0.00106 0.00009 0.00050
Br9 0.00091 0.00023 0.00031
Br10 -0.00103 0.00041 0.00144
Br11 -0.00147 0.00110 0.00092
Br12 0.00003 0.00003 -0.00015
Br13 0.00051 -0.00048 -0.00066
Br14 -0.00001 -0.00037 0.00003
Br15 -0.00026 -0.00002 0.00118
Br16 0.00038 0.00069 0.00032
Br17 -0.00112 -0.00053 -0.00009
Br18 0.00010 -0.00015 -0.00090
Br19 -0.00049 0.00043 -0.00013
Br20 -0.00277 -0.00237 0.00134
Br21 0.00079 0.00013 0.00033
Br22 0.00103 -0.00039 -0.00038
Br23 -0.00120 -0.00047 0.00090
Br24 0.00023 0.00056 0.00037
Br25 -0.00044 -0.00062 -0.00043
Br26 -0.00007 -0.00086 -0.00013
Br27 -0.00018 0.00107 -0.00078
Br28 -0.00714 -0.00721 -0.00091
Br29 0.00015 0.00047 -0.00006
Br30 -0.00010 0.00024 -0.00076
Br31 -0.00044 0.00091 0.00036
Br32 -0.00014 0.00003 0.00033
Br33 -0.00052 0.00050 -0.00057
Br34 -0.00057 0.00076 0.00025
Br35 0.00025 0.00091 0.00012
Br36 -0.00004 0.00095 -0.00042
Te1 -0.00063 0.00046 -0.00059
Te2 -0.00170 -0.00130 0.00101
Te3 0.00153 -0.00080 -0.00126
Te4 0.00541 -0.00081 0.00222
Te5 0.00085 0.00062 -0.00359
Te6 0.00156 0.00103 0.00102
Er1 -0.00064 -0.00096 -0.00069
Er2 -0.00113 -0.00181 0.00178
Er3 0.00033 -0.00048 -0.00297
Er4 -0.01276 0.00521 0.01981
Er5 0.00259 -0.00068 -0.00198
Er6 -0.00027 -0.00108 -0.00261

Br7 moved by 0.00297 0.01470 0.00001; energy -204815.324723
Cl1 -0.00014 -0.00090 0.00044
Cl2 0.00021 0.00333 0.00587
Cl3 -0.00112 0.00025 0.00115
Cl4 -0.00074 0.00020 0.00098
Cl5 0.00115 0.00109 0.00152
Cl6 0.00064 0.00006 -0.00022
Cl7 -0.00106 -0.00096 0.00093
Cl8 -0.00037 0.00054 0.00036
K1 0.00026 0.00016 0.00002
K2 -0.00079 0.00492 -0.00781
Br1 0.00118 0.00001 0.00059
Br2 -0.00076 -0.00074 -0.00121
Br3 -0.00099 0.00227 0.00084
Br4 0.00018 -0.00046 0.00008
Br5 0.00019 0.00387 0.00220
Br6 0.00006 -0.00053 0.00052
Br7 -0.00003 -0.02134 0.00647
Br8 0.00090 -0.00014 0.00038
Br9 0.00061 0.00064 0.00024
Br10 -0.00071 -0.00028 0.00087
Br11 -0.00115 0.00070 0.00169
Br12 -0.00035 -0.00002 -0.00059
Br13 0.00034 -0.00052 -0.00021
Br14 0.00011 -0.00040 -0.00027
Br15 -0.00018 -0.00001 0.00055
Br16 0.00041 0.00079 0.00007
Br17 -0.00089 -0.00028 0.00001
Br18 -0.00009 -0.00001 -0.00044
Br19 -0.00051 0.00050 -0.00020
Br20 0.00005 -0.00224 0.00040
Br21 0.00079 0.00009 0.00015
Br22 0.00117 -0.00015 -0.00031
Br23 -0.00131 -0.00042 0.00068
Br24 0.00018 0.00079 0.00040
Br25 -0.00012 -0.00041 -0.00028
Br26 -0.00035 -0.00083 -0.00057
Br27 -0.00051 0.00104 -0.00138
Br28 0.00253 -0.00037 -0.00410
Br29 0.00032 0.00034 -0.00016
Br30 -0.00015 0.00027 -0.00075
Br31 -0.00046 0.00097 0.00038
Br32 -0.00028 -0.00007 0.00020
Br33 -0.00253 0.00082 0.00042
Br34 -0.00060 0.00073 0.00014
Br35 0.00022 0.00026 -0.00012
Br36 -0.00001 0.00093 -0.00054
Te1 -0.00047 0.00079 0.00004
Te2 -0.00047 -0.00267 0.00033
Te3 0.00184 -0.00095 0.00017
Te4 0.00220 0.00471 -0.00138
Te5 0.00132 0.00045 -0.00191
Te6 0.00124 -0.00031 0.00065
Er1 -0.00069 -0.00018 -0.00017
Er2 -0.00104 -0.00186 0.00195
Er3 0.00053 -0.00051 -0.00199
Er4 0.00040 0.00512 -0.00191
Er5 0.00015 0.00163 -0.00306
Er6 -0.00035 -0.00070 -0.00209

Br7 moved by -0.00297 -0.01470 -0.00001; energy -204815.324714
Cl1 -0.00015 -0.00133 0.00036
Cl2 -0.00064 -0.00245 -0.00527
Cl3 -0.00136 0.00049 -0.00150
Cl4 -0.00088 -0.00004 0.00084
Cl5 0.00084 0.00064 0.00104
Cl6 0.00070 -0.00051 -0.00067
Cl7 -0.00098 -0.00103 0.00072
Cl8 -0.00012 -0.00055 0.00069
K1 0.00023 0.00042 -0.00016
K2 0.00116 -0.00563 0.00785
Br1 0.00060 -0.00030 0.00051
Br2 0.00005 0.00248 0.00075
Br3 0.00042 -0.00208 0.00052
Br4 0.00030 -0.00037 -0.00004
Br5 -0.00078 -0.00251 -0.00251
Br6 -0.00005 -0.00095 0.00048
Br7 -0.00019 0.02195 -0.00369
Br8 0.00068 -0.00036 0.00020
Br9 0.00148 -0.00082 0.00062
Br10 -0.00067 -0.00022 0.00003
Br11 0.00068 0.00002 -0.00339
Br12 -0.00015 0.00001 -0.00058
Br13 0.00028 -0.00050 -0.00008
Br14 0.00015 -0.00044 -0.00045
Br15 -0.00035 0.00004 0.00081
Br16 -0.00032 0.00126 0.00040
Br17 -0.00133 -0.00075 0.00006
Br18 -0.00010 0.00017 0.00024
Br19 -0.00055 0.00047 0.00021
Br20 -0.00078 0.00046 0.00080
Br21 0.00094 -0.00002 0.00000
Br22 0.00065 -0.00073 -0.00017
Br23 -0.00096 0.00011 0.00065
Br24 0.00045 0.00025 0.00058
Br25 -0.00044 -0.00063 -0.00029
Br26 -0.00099 -0.00001 -0.00037
Br27 -0.00054 0.00107 -0.00170
Br28 -0.00413 -0.00210 0.00228
Br29 0.00046 0.00020 -0.00046
Br30 -0.00047 -0.00013 -0.00037
Br31 -0.00020 0.00044 0.00047
Br32 -0.00029 -0.00033 0.00018
Br33 0.00128 -0.00322 -0.00057
Br34 -0.00069 0.00101 0.00025
Br35 0.00019 0.00006 -0.00072
Br36 0.00002 0.00026 -0.00017
Te1 -0.00053 0.00165 0.00049
Te2 -0.00255 0.00199 -0.00016
Te3 0.00174 -0.00147 0.00014
Te4 0.00318 -0.00254 0.00351
Te5 0.00223 -0.00138 -0.00212
Te6 0.00174 0.00133 -0.00080
Er1 -0.00062 0.00041 0.00087
Er2 -0.00124 0.00006 0.00089
Er3 0.00059 0.00004 -0.00105
Er4 -0.00026 -0.00351 0.00055
Er5 0.00239 -0.00148 0.00115
Er6 -0.00015 0.00106 -0.00189

Br7 moved by 0.00295 0.00002 0.01471; energy -204815.324341
Cl1 -0.00001 -0.00091 0.00064
Cl2 0.00046 0.00581 0.00446
Cl3 -0.00253 0.00175 -0.00123
Cl4 -0.00079 0.00019 0.00133
Cl5 0.00107 0.00118 0.00187
Cl6 0.00077 0.00019 -0.00001
Cl7 -0.00152 -0.00116 0.00162
Cl8 -0.00029 0.00024 0.00052
K1 0.00026 0.00034 -0.00015
K2 0.00085 -0.00817 0.01116
Br1 -0.00227 0.00158 0.00611
Br2 0.00285 0.00036 0.00906
Br3 -0.00004 -0.00053 0.00074
Br4 -0.00024 -0.00052 -0.00005
Br5 -0.00021 0.00390 0.00151
Br6 0.00012 -0.00042 0.00058
Br7 0.02393 0.00037 -0.07904
Br8 0.00115 0.00013 0.00059
Br9 0.00106 -0.00014 0.00036
Br10 -0.00091 0.00084 0.00169
Br11 -0.00422 0.00318 0.00236
Br12 0.00009 0.00020 0.00013
Br13 0.00067 -0.00053 -0.00101
Br14 -0.00012 -0.00035 0.00026
Br15 -0.00048 -0.00002 0.00205
Br16 0.00000 0.00080 0.00086
Br17 -0.00126 -0.00069 -0.00011
Br18 0.00008 -0.00015 -0.00090
Br19 -0.00047 0.00034 -0.00010
Br20 -0.00053 -0.00128 0.00249
Br21 0.00084 0.00014 0.00046
Br22 0.00079 -0.00062 -0.00043
Br23 -0.00106 -0.00029 0.00102
Br24 0.00022 0.00040 0.00040
Br25 -0.00080 -0.00071 -0.00049
Br26 -0.00024 -0.00047 -0.00007
Br27 -0.00003 0.00127 -0.00038
Br28 -0.00610 -0.00511 -0.00361
Br29 0.00006 0.00054 0.00007
Br30 -0.00012 0.00013 -0.00080
Br31 -0.00052 0.00053 0.00025
Br32 -0.00002 0.00007 0.00043
Br33 -0.00030 -0.00011 -0.00092
Br34 -0.00061 0.00092 0.00029
Br35 0.00034 0.00130 0.00020
Br36 -0.00002 0.00076 -0.00030
Te1 -0.00067 0.00052 -0.00111
Te2 -0.00195 0.00030 0.00157
Te3 0.00174 -0.00098 -0.00206
Te4 0.01005 -0.00535 0.00625
Te5 0.00154 0.00001 -0.00565
Te6 0.00211 0.00133 0.00108
Er1 -0.00073 -0.00140 -0.00109
Er2 -0.00124 -0.00108 0.00151
Er3 0.00055 -0.00045 -0.00315
Er4 -0.02122 0.00605 0.04293
Er5 0.00035 -0.00356 -0.00149
Er6 -0.00039 -0.00070 -0.00272

Br7 moved by -0.00295 -0.00002 -0.01471; energy -204815.324315
Cl1 -0.00027 -0.00131 0.00017
Cl2 -0.00089 -0.00489 -0.00391
Cl3 0.00001 -0.00099 0.00083
Cl4 -0.00083 -0.00003 0.00050
Cl5 0.00091 0.00055 0.00070
Cl6 0.00058 -0.00064 -0.00087
Cl7 -0.00053 -0.00083 0.00004
Cl8 -0.00020 -0.00025 0.00053
K1 0.00024 0.00025 0.00001
K2 -0.00045 0.00788 -0.01145
Br1 0.00400 -0.00183 -0.00491
Br2 -0.00348 0.00133 -0.00921
Br3 -0.00052 0.00064 0.00062
Br4 0.00072 -0.00030 0.00009
Br5 -0.00039 -0.00249 -0.00175
Br6 -0.00011 -0.00105 0.00043
Br7 -0.02246 -0.00047 0.07971
Br8 0.00043 -0.00062 -0.00001
Br9 0.00104 -0.00005 0.00050
Br10 -0.00048 -0.00132 -0.00078
Br11 0.00383 -0.00256 -0.00418
Br12 -0.00058 -0.00021 -0.00130
Br13 -0.00005 -0.00049 0.00071
Br14 0.00038 -0.00049 -0.00098
Br15 -0.00006 0.00005 -0.00068
Br16 0.00011 0.00125 -0.00039
Br17 -0.00096 -0.00034 0.00018
Br18 -0.00027 0.00031 0.00069
Br19 -0.00058 0.00062 0.00010
Br20 -0.00021 -0.00051 -0.00127
Br21 0.00089 -0.00006 -0.00031
Br22 0.00103 -0.00027 -0.00005
Br23 -0.00121 -0.00002 0.00030
Br24 0.00041 0.00064 0.00058
Br25 0.00024 -0.00034 -0.00008
Br26 -0.00109 -0.00038 -0.00086
Br27 -0.00101 0.00084 -0.00270
Br28 0.00454 0.00263 0.00170
Br29 0.00071 0.00000 -0.00068
Br30 -0.00049 0.00000 -0.00032
Br31 -0.00013 0.00087 0.00061
Br32 -0.00054 -0.00047 -0.00004
Br33 -0.00103 -0.00217 0.00079
Br34 -0.00067 0.00082 0.00011
Br35 0.00007 -0.00097 -0.00104
Br36 0.00004 0.00042 -0.00041
Te1 -0.00033 0.00191 0.00164
Te2 -0.00110 -0.00096 -0.00140
Te3 0.00185 -0.00143 0.00236
Te4 -0.00465 0.00750 -0.00421
Te5 0.00201 -0.00093 0.00159
Te6 0.00088 -0.00030 -0.00121
Er1 -0.00058 0.00161 0.00178
Er2 -0.00104 -0.00072 0.00132
Er3 0.00057 -0.00001 0.00009
Er4 0.01961 -0.00413 -0.04200
Er5 0.00221 0.00366 -0.00038
Er6 -0.00011 0.00105 -0.00128

Br8 moved by 0.01500 0.00000 0.00004; energy -204815.324440
Cl1 -0.00008 -0.00070 0.00070
Cl2 0.00016 0.00071 0.00074
Cl3 -0.00154 0.00068 0.00034
Cl4 -0.00036 0.00061 0.00150
Cl5 0.00102 0.00100 0.00160
Cl6 0.00078 0.00002 -0.00024
Cl7 -0.00095 -0.00046 0.00084
Cl8 -0.00026 -0.00020 0.00090
K1 0.00074 0.00000 0.00074
K2 0.00022 -0.00037 -0.00006
Br1 0.00064 0.00018 0.00089
Br2 -0.00012 0.00148 -0.00001
Br3 -0.00019 -0.00017 0.00073
Br4 0.00050 -0.00024 -0.00007
Br5 -0.00038 0.00081 -0.00005
Br6 0.00417 0.01078 0.00172
Br7 -0.00033 0.00050 0.00153
Br8 -0.05875 0.01202 -0.02613
Br9 0.00123 -0.00028 0.00059
Br10 0.00573 0.00359 0.00388
Br11 -0.00019 0.00039 -0.00067
Br12 -0.00031 0.00007 -0.00073
Br13 0.00014 -0.00054 0.00034
Br14 -0.00078 -0.00113 0.00029
Br15 0.00002 -0.00045 0.00103
Br16 0.00032 0.00073 0.00054
Br17 -0.00114 -0.00059 -0.00005
Br18 -0.00003 0.00002 -0.00042
Br19 -0.00020 0.00121 -0.00076
Br20 -0.00037 -0.00088 0.00069
Br21 0.01066 -0.00312 -0.00135
Br22 0.00082 -0.00048 -0.00002
Br23 -0.00113 -0.00014 0.00068
Br24 0.00043 0.00040 0.00046
Br25 -0.00022 -0.00046 -0.00042
Br26 -0.00060 -0.00046 -0.00042
Br27 -0.00074 0.00145 -0.00163
Br28 -0.00055 -0.00084 -0.00071
Br29 0.01155 -0.00427 -0.00014
Br30 -0.00050 -0.00004 -0.00018
Br31 -0.00019 0.00059 0.00056
Br32 -0.00265 -0.00486 -0.00048
Br33 -0.00063 -0.00108 -0.00004
Br34 -0.00074 0.00123 0.00029
Br35 0.00006 0.00058 0.00249
Br36 -0.00006 0.00042 0.00008
Te1 0.00049 0.00071 0.00087
Te2 -0.00143 0.00024 -0.00108
Te3 0.00172 -0.00250 0.00044
Te4 0.00281 0.00071 0.00050
Te5 0.00143 -0.00027 -0.00202
Te6 0.00134 0.00076 0.00093
Er1 0.02785 -0.01353 0.02001
Er2 -0.00109 -0.00046 0.00061
Er3 0.00052 -0.00128 -0.00199
Er4 -0.00002 -0.00018 -0.00142
Er5 0.00157 -0.00190 -0.00313
Er6 -0.00038 -0.00007 -0.00329

Br8 moved by -0.01500 0.00000 -0.00004; energy -204815.324407
Cl1 -0.00021 -0.00153 0.00010
Cl2 -0.00058 0.00011 -0.00025
Cl3 -0.00097 0.00007 -0.00072
Cl4 -0.00126 -0.00045 0.00032
Cl5 0.00096 0.00073 0.00097
Cl6 0.00056 -0.00046 -0.00064
Cl7 -0.00109 -0.00154 0.00082
Cl8 -0.00023 0.00020 0.00015
K1 -0.00024 0.00057 -0.00088
K2 0.00020 -0.00040 0.00034
Br1 0.00111 -0.00044 0.00027
Br2 -0.00058 0.00025 -0.00042
Br3 -0.00038 0.00029 0.00062
Br4 -0.00002 -0.00059 0.00011
Br5 -0.00015 0.00063 -0.00020
Br6 -0.00414 -0.01225 -0.00073
Br7 0.00022 0.00016 0.00068
Br8 0.06226 -0.01407 0.02817
Br9 0.00087 0.00010 0.00027
Br10 -0.00722 -0.00420 -0.00310
Br11 -0.00030 0.00034 -0.00101
Br12 -0.00018 -0.00008 -0.00044
Br13 0.00048 -0.00048 -0.00064
Br14 0.00101 0.00027 -0.00099
Br15 -0.00053 0.00046 0.00034
Br16 -0.00023 0.00132 -0.00007
Br17 -0.00107 -0.00044 0.00013
Br18 -0.00017 0.00014 0.00022
Br19 -0.00086 -0.00024 0.00078
Br20 -0.00038 -0.00090 0.00052
Br21 -0.00901 0.00338 0.00153
Br22 0.00100 -0.00040 -0.00046
Br23 -0.00114 -0.00017 0.00065
Br24 0.00020 0.00064 0.00052
Br25 -0.00034 -0.00059 -0.00016
Br26 -0.00074 -0.00039 -0.00051
Br27 -0.00030 0.00066 -0.00145
Br28 -0.00099 -0.00162 -0.00116
Br29 -0.01086 0.00489 -0.00048
Br30 -0.00011 0.00017 -0.00094
Br31 -0.00047 0.00081 0.00030
Br32 0.00204 0.00447 0.00083
Br33 -0.00068 -0.00122 -0.00010
Br34 -0.00056 0.00051 0.00011
Br35 0.00039 -0.00027 -0.00334
Br36 0.00007 0.00077 -0.00079
Te1 -0.00123 0.00190 -0.00030
Te2 -0.00161 -0.00091 0.00126
Te3 0.00186 0.00007 -0.00014
Te4 0.00264 0.00140 0.00164
Te5 0.00214 -0.00067 -0.00202
Te6 0.00164 0.00026 -0.00108
Er1 -0.03105 0.01502 -0.02074
Er2 -0.00119 -0.00134 0.00222
Er3 0.00060 0.00081 -0.00105
Er4 -0.00001 0.00180 0.00039
Er5 0.00097 0.00203 0.00124
Er6 -0.00012 0.00042 -0.00069

Br8 moved by 0.00297 0.01470 0.00001; energy -204815.324385
Cl1 -0.00009 -0.00028 0.00083
Cl2 0.00010 0.00037 0.00087
Cl3 -0.00145 0.00039 0.00047
Cl4 -0.00015 0.00097 0.00177
Cl5 0.00111 0.00118 0.00170
Cl6 0.00078 0.00035 -0.00016
Cl7 -0.00082 -0.00003 0.00088
Cl8 -0.00027 -0.00014 0.00096
K1 0.00070 -0.00084 0.00102
K2 0.00018 -0.00026 0.00031
Br1 0.00069 0.00095 0.00274
Br2 -0.00022 0.00135 -0.00002
Br3 -0.00014 -0.00044 0.00070
Br4 0.00057 -0.00015 -0.00009
Br5 -0.00047 0.00086 -0.00004
Br6 0.00471 0.01144 0.00240
Br7 -0.00044 0.00054 0.00163
Br8 0.00113 -0.06757 0.00488
Br9 0.00128 -0.00035 0.00060
Br10 0.00384 0.00027 0.00454
Br11 -0.00019 0.00038 -0.00080
Br12 -0.00033 0.00025 -0.00055
Br13 0.00031 -0.00054 0.00015
Br14 -0.00093 0.00016 0.00351
Br15 -0.00051 0.00003 -0.00038
Br16 -0.00046 0.00146 -0.00044
Br17 -0.00089 -0.00030 -0.00013
Br18 0.00003 0.00010 -0.00072
Br19 -0.00033 0.00221 -0.00051
Br20 -0.00036 -0.00068 0.00003
Br21 0.00363 -0.00347 0.00070
Br22 0.00073 -0.00055 -0.00007
Br23 -0.00145 -0.00037 0.00055
Br24 0.00017 0.00091 0.00052
Br25 0.00011 -0.00016 -0.00044
Br26 -0.00114 -0.00012 -0.00066
Br27 -0.00088 0.00196 -0.00159
Br28 -0.00052 -0.00059 -0.00065
Br29 0.00221 -0.00046 -0.00194
Br30 -0.00044 -0.00005 -0.00026
Br31 -0.00032 0.00043 0.00045
Br32 -0.00068 0.00071 -0.00038
Br33 -0.00052 -0.00076 -0.00012
Br34 -0.00136 0.00193 0.00068
Br35 0.00032 -0.00132 -0.00024
Br36 -0.00009 0.00047 0.00020
Te1 0.00729 0.03770 -0.00063
Te2 -0.00149 0.00073 -0.00046
Te3 0.00217 -0.00477 -0.00046
Te4 0.00277 0.00005 0.00086
Te5 0.00280 -0.00105 -0.00003
Te6 0.00103 -0.00035 0.00120
Er1 -0.02245 0.02089 -0.01111
Er2 -0.00114 -0.00040 0.00046
Er3 0.00056 -0.00238 -0.00213
Er4 0.00050 -0.00015 -0.00238
Er5 0.00123 0.00019 -0.00445
Er6 -0.00045 -0.00068 -0.00376

Br8 moved by -0.00297 -0.01470 -0.00001; energy -204815.324398
Cl1 -0.00019 -0.00195 -0.00002
Cl2 -0.00052 0.00046 -0.00038
Cl3 -0.00107 0.00037 -0.00084
Cl4 -0.00146 -0.00081 0.00007
Cl5 0.00087 0.00055 0.00087
Cl6 0.00057 -0.00080 -0.00072
Cl7 -0.00123 -0.00196 0.00079
Cl8 -0.00021 0.00013 0.00010
K1 -0.00020 0.00142 -0.00114
K2 0.00023 -0.00050 -0.00003
Br1 0.00105 -0.00124 -0.00164
Br2 -0.00047 0.00039 -0.00041
Br3 -0.00043 0.00057 0.00066
Br4 -0.00009 -0.00067 0.00013
Br5 -0.00006 0.00057 -0.00021
Br6 -0.00456 -0.01258 -0.00138
Br7 0.00034 0.00012 0.00058
Br8 -0.00041 0.06506 -0.00456
Br9 0.00082 0.00016 0.00026
Br10 -0.00531 -0.00074 -0.00369
Br11 -0.00030 0.00035 -0.00087
Br12 -0.00016 -0.00026 -0.00062
Br13 0.00031 -0.00048 -0.00044
Br14 0.00117 -0.00098 -0.00416
Br15 -0.00002 0.00000 0.00176
Br16 0.00055 0.00060 0.00091
Br17 -0.00133 -0.00074 0.00020
Br18 -0.00022 0.00006 0.00051
Br19 -0.00073 -0.00124 0.00051
Br20 -0.00039 -0.00109 0.00119
Br21 -0.00180 0.00343 -0.00056
Br22 0.00109 -0.00033 -0.00040
Br23 -0.00082 0.00007 0.00077
Br24 0.00047 0.00013 0.00046
Br25 -0.00067 -0.00089 -0.00014
Br26 -0.00021 -0.00072 -0.00027
Br27 -0.00017 0.00015 -0.00149
Br28 -0.00102 -0.00187 -0.00122
Br29 -0.00131 0.00094 0.00133
Br30 -0.00018 0.00018 -0.00086
Br31 -0.00034 0.00098 0.00041
Br32 0.00010 -0.00099 0.00074
Br33 -0.00079 -0.00153 -0.00002
Br34 0.00008 -0.00019 -0.00028
Br35 0.00011 0.00167 -0.00053
Br36 0.00011 0.00071 -0.00091
Te1 -0.00747 -0.03336 0.00146
Te2 -0.00155 -0.00139 0.00061
Te3 0.00140 0.00234 0.00077
Te4 0.00268 0.00206 0.00128
Te5 0.00076 0.00011 -0.00403
Te6 0.00195 0.00139 -0.00132
Er1 0.02090 -0.02084 0.01171
Er2 -0.00114 -0.00139 0.00236
Er3 0.00056 0.00190 -0.00093
Er4 -0.00055 0.00176 0.00135
Er5 0.00132 -0.00013 0.00254
Er6 -0.00006 0.00104 -0.00025

Br8 moved by 0.00295 0.00002 0.01471; energy -204815.324578
Cl1 -0.00002 -0.00052 0.00064
Cl2 0.00020 0.00083 0.00058
Cl3 -0.00155 0.00074 0.00026
Cl4 -0.00055 0.00042 0.00124
Cl5 0.00104 0.00099 0.00150
Cl6 0.00075 0.00000 -0.00030
Cl7 -0.00092 -0.00063 0.00074
Cl8 -0.00027 -0.00015 0.00087
K1 0.00053 0.00011 0.00050
K2 0.00022 -0.00037 -0.00013
Br1 0.00056 0.00094 0.00140
Br2 -0.00010 0.00145 -0.00011
Br3 -0.00018 -0.00015 0.00075
Br4 0.00043 -0.00031 -0.00004
Br5 -0.00036 0.00079 -0.00005
Br6 0.00213 0.00533 0.00086
Br7 -0.00032 0.00049 0.00152
Br8 -0.03696 0.01200 -0.03367
Br9 0.00124 -0.00026 0.00061
Br10 0.00331 0.00271 0.00221
Br11 -0.00019 0.00039 -0.00064
Br12 -0.00031 0.00003 -0.00075
Br13 0.00011 -0.00053 0.00049
Br14 0.00162 0.00371 0.00102
Br15 -0.00001 -0.00028 0.00100
Br16 0.00067 0.00037 0.00155
Br17 -0.00119 -0.00062 -0.00001
Br18 -0.00007 0.00005 -0.00030
Br19 -0.00033 0.00089 -0.00052
Br20 -0.00037 -0.00096 0.00084
Br21 0.00196 0.00078 -0.00214
Br22 0.00085 -0.00046 0.00004
Br23 -0.00109 -0.00020 0.00055
Br24 0.00039 0.00050 0.00047
Br25 -0.00026 -0.00050 -0.00037
Br26 -0.00045 -0.00054 -0.00042
Br27 -0.00072 0.00132 -0.00167
Br28 -0.00054 -0.00087 -0.00068
Br29 0.00773 -0.00505 -0.00044
Br30 -0.00054 -0.00004 -0.00006
Br31 -0.00014 0.00062 0.00059
Br32 -0.00302 -0.00326 -0.00195
Br33 -0.00066 -0.00115 -0.00002
Br34 -0.00071 0.00113 0.00028
Br35 0.00222 0.00042 0.00456
Br36 -0.00008 0.00049 0.00008
Te1 -0.00168 -0.00464 0.00984
Te2 -0.00140 0.00021 -0.00146
Te3 0.00174 -0.00195 0.00057
Te4 0.00282 0.00088 0.00040
Te5 0.00119 0.00008 -0.00216
Te6 0.00146 0.00073 0.00055
Er1 0.02179 -0.01111 0.01917
Er2 -0.00112 -0.00054 0.00048
Er3 0.00064 -0.00112 -0.00170
Er4 -0.00003 -0.00021 -0.00131
Er5 0.00104 -0.00282 -0.00232
Er6 -0.00049 -0.00016 -0.00293

Br8 moved by -0.00295 -0.00002 -0.01471; energy -204815.324562
Cl1 -0.00026 -0.00170 0.00017
Cl2 -0.00063 -0.00001 -0.00009
Cl3 -0.00096 0.00000 -0.00063
Cl4 -0.00107 -0.00027 0.00058
Cl5 0.00095 0.00074 0.00106
Cl6 0.00060 -0.00045 -0.00059
Cl7 -0.00112 -0.00136 0.00092
Cl8 -0.00022 0.00015 0.00018
K1 -0.00003 0.00048 -0.00064
K2 0.00020 -0.00040 0.00041
Br1 0.00119 -0.00123 -0.00027
Br2 -0.00060 0.00027 -0.00032
Br3 -0.00039 0.00028 0.00060
Br4 0.00005 -0.00052 0.00009
Br5 -0.00016 0.00064 -0.00020
Br6 -0.00213 -0.00688 0.00013
Br7 0.00021 0.00016 0.00068
Br8 0.03986 -0.01312 0.03460
Br9 0.00086 0.00008 0.00025
Br10 -0.00477 -0.00324 -0.00132
Br11 -0.00030 0.00033 -0.00104
Br12 -0.00018 -0.00004 -0.00042
Br13 0.00052 -0.00049 -0.00078
Br14 -0.00132 -0.00439 -0.00168
Br15 -0.00052 0.00030 0.00038
Br16 -0.00056 0.00166 -0.00102
Br17 -0.00103 -0.00041 0.00009
Br18 -0.00013 0.00011 0.00010
Br19 -0.00073 0.00007 0.00054
Br20 -0.00038 -0.00082 0.00037
Br21 -0.00018 -0.00067 0.00229
Br22 0.00097 -0.00043 -0.00052
Br23 -0.00118 -0.00011 0.00077
Br24 0.00024 0.00054 0.00051
Br25 -0.00030 -0.00055 -0.00020
Br26 -0.00089 -0.00031 -0.00052
Br27 -0.00032 0.00078 -0.00141
Br28 -0.00100 -0.00160 -0.00119
Br29 -0.00699 0.00562 -0.00021
Br30 -0.00008 0.00018 -0.00106
Br31 -0.00051 0.00079 0.00026
Br32 0.00245 0.00288 0.00235
Br33 -0.00065 -0.00115 -0.00012
Br34 -0.00058 0.00061 0.00012
Br35 -0.00187 -0.00007 -0.00554
Br36 0.00009 0.00070 -0.00079
Te1 0.00067 0.00695 -0.00926
Te2 -0.00163 -0.00089 0.00164
Te3 0.00184 -0.00045 -0.00027
Te4 0.00263 0.00124 0.00174
Te5 0.00236 -0.00100 -0.00188
Te6 0.00153 0.00030 -0.00070
Er1 -0.02430 0.01196 -0.01881
Er2 -0.00117 -0.00126 0.00235
Er3 0.00048 0.00065 -0.00134
Er4 -0.00001 0.00184 0.00027
Er5 0.00151 0.00297 0.00041
Er6 -0.00001 0.00052 -0.00105

Br9 moved by 0.01500 0.00000 0.00004; energy -204815.324438
Cl1 0.00027 -0.00142 0.00092
Cl2 -0.00014 -0.00001 0.00054
Cl3 -0.00086 -0.00013 0.00042
Cl4 -0.00114 -0.00026 0.00152
Cl5 0.00060 0.00044 0.00155
Cl6 0.00099 -0.00089 -0.00020
Cl7 -0.00128 -0.00118 0.00130
Cl8 0.00562 -0.00426 0.00498
K1 0.00026 0.00029 -0.00028
K2 0.00071 -0.00013 0.00092
Br1 0.00091 -0.00023 0.00086
Br2 -0.00025 0.00066 -0.00003
Br3 0.00385 -0.01140 0.00157
Br4 0.00015 -0.00048 0.00007
Br5 0.00002 0.00051 -0.00025
Br6 0.00011 -0.00050 0.00055
Br7 0.00009 -0.00014 0.00109
Br8 0.00097 -0.00005 0.00045
Br9 -0.05935 -0.01220 -0.02735
Br10 -0.00071 -0.00006 0.00076
Br11 -0.00032 0.00028 -0.00099
Br12 -0.00019 -0.00003 -0.00043
Br13 -0.00061 0.00023 0.00042
Br14 -0.00005 -0.00042 0.00011
Br15 -0.00019 0.00007 0.00039
Br16 0.00002 0.00109 0.00014
Br17 -0.00090 -0.00028 0.00023
Br18 0.00067 0.00097 0.00071
Br19 -0.00052 0.00047 0.00015
Br20 -0.00008 -0.00170 -0.00010
Br21 0.00077 0.00007 0.00029
Br22 0.01081 0.00274 -0.00159
Br23 -0.00102 -0.00003 0.00063
Br24 0.00033 0.00047 0.00050
Br25 -0.00021 -0.00049 -0.00020
Br26 -0.00062 -0.00049 -0.00060
Br27 -0.00028 0.00064 -0.00133
Br28 -0.00097 -0.00159 -0.00102
Br29 0.00019 0.00037 0.00007
Br30 0.01101 0.00447 -0.00051
Br31 -0.00261 0.00539 -0.00011
Br32 -0.00014 -0.00008 0.00032
Br33 -0.00078 -0.00159 0.00007
Br34 -0.00062 0.00080 0.00024
Br35 0.00014 0.00035 0.00000
Br36 -0.00022 0.00025 0.00260
Te1 -0.00041 0.00065 -0.00089
Te2 -0.00056 0.00050 0.00070
Te3 0.00182 -0.00089 -0.00041
Te4 0.00263 0.00243 0.00132
Te5 0.00163 -0.00070 -0.00104
Te6 0.00129 0.00047 -0.00019
Er1 -0.00060 -0.00033 -0.00040
Er2 0.02809 0.01212 0.02176
Er3 0.00050 0.00086 -0.00242
Er4 -0.00012 0.00175 -0.00093
Er5 0.00120 0.00025 -0.00221
Er6 0.00014 0.00235 -0.00465

Br9 moved by -0.01500 0.00000 -0.00004; energy -204815.324396
Cl1 -0.00056 -0.00081 -0.00012
Cl2 -0.00028 0.00083 -0.00005
Cl3 -0.00166 0.00088 -0.00080
Cl4 -0.00047 0.00042 0.00030
Cl5 0.00139 0.00128 0.00103
Cl6 0.00036 0.00045 -0.00069
Cl7 -0.00076 -0.00082 0.00036
Cl8 -0.00624 0.00437 -0.00407
K1 0.00024 0.00029 0.00014
K2 -0.00029 -0.00063 -0.00065
Br1 0.00084 -0.00004 0.00029
Br2 -0.00045 0.00107 -0.00040
Br3 -0.00440 0.01152 -0.00022
Br4 0.00033 -0.00035 -0.00003
Br5 -0.00055 0.00092 0.00000
Br6 -0.00009 -0.00098 0.00045
Br7 -0.00020 0.00080 0.00112
Br8 0.00061 -0.00045 0.00013
Br9 0.06344 0.01353 0.02972
Br10 -0.00067 -0.00043 0.00014
Br11 -0.00016 0.00044 -0.00069
Br12 -0.00030 0.00002 -0.00074
Br13 0.00121 -0.00122 -0.00070
Br14 0.00031 -0.00042 -0.00083
Br15 -0.00034 -0.00004 0.00098
Br16 0.00008 0.00096 0.00033
Br17 -0.00132 -0.00075 -0.00016
Br18 -0.00083 -0.00077 -0.00089
Br19 -0.00054 0.00050 -0.00014
Br20 -0.00067 -0.00008 0.00132
Br21 0.00096 0.00000 -0.00014
Br22 -0.00906 -0.00381 0.00115
Br23 -0.00124 -0.00029 0.00070
Br24 0.00031 0.00057 0.00047
Br25 -0.00036 -0.00056 -0.00038
Br26 -0.00072 -0.00036 -0.00034
Br27 -0.00077 0.00146 -0.00175
Br28 -0.00057 -0.00087 -0.00085
Br29 0.00059 0.00017 -0.00069
Br30 -0.01171 -0.00443 -0.00061
Br31 0.00191 -0.00399 0.00094
Br32 -0.00042 -0.00031 0.00006
Br33 -0.00054 -0.00071 -0.00020
Br34 -0.00067 0.00094 0.00016
Br35 0.00027 -0.00002 -0.00084
Br36 0.00027 0.00095 -0.00332
Te1 -0.00059 0.00179 0.00143
Te2 -0.00221 -0.00134 -0.00049
Te3 0.00176 -0.00153 0.00072
Te4 0.00282 -0.00030 0.00082
Te5 0.00192 -0.00022 -0.00301
Te6 0.00170 0.00057 0.00006
Er1 -0.00070 0.00055 0.00110
Er2 -0.03231 -0.01515 -0.02041
Er3 0.00062 -0.00133 -0.00062
Er4 0.00008 -0.00013 -0.00010
Er5 0.00136 -0.00014 0.00031
Er6 -0.00067 -0.00201 0.00068

Br9 moved by 0.00297 0.01470 0.00001; energy -204815.324331
Cl1 -0.00030 -0.00128 0.00003
Cl2 -0.00024 0.00111 -0.00006
Cl3 -0.00171 0.00104 -0.00081
Cl4 -0.00074 -0.00004 0.00052
Cl5 0.00102 0.00150 -0.00026
Cl6 0.00062 0.00002 -0.00060
Cl7 -0.00081 -0.00088 0.00052
Cl8 -0.00277 -0.00120 -0.00241
K1 0.00027 0.00038 -0.00032
K2 -0.00006 -0.00138 -0.00062
Br1 0.00076 0.00008 0.00032
Br2 -0.00041 0.00130 -0.00041
Br3 -0.00328 0.00753 -0.00051
Br4 0.00035 -0.00033 0.00000
Br5 -0.00057 0.00090 0.00001
Br6 -0.00009 -0.00114 0.00049
Br7 -0.00034 0.00103 0.00112
Br8 0.00064 -0.00042 0.00019
Br9 -0.02353 -0.06939 -0.01662
Br10 -0.00067 -0.00030 0.00023
Br11 -0.00018 0.00060 -0.00096
Br12 -0.00026 -0.00001 -0.00053
Br13 0.00101 0.00041 -0.00367
Br14 0.00004 -0.00044 -0.00041
Br15 -0.00036 0.00007 0.00112
Br16 -0.00016 0.00126 0.00035
Br17 -0.00067 -0.00012 0.00067
Br18 0.00075 0.00070 0.00196
Br19 -0.00055 0.00071 0.00071
Br20 -0.00046 0.00063 0.00075
Br21 0.00101 -0.00006 0.00001
Br22 0.00204 -0.00255 -0.00133
Br23 -0.00092 0.00029 0.00062
Br24 0.00064 0.00027 0.00062
Br25 0.00023 -0.00023 0.00001
Br26 -0.00099 -0.00009 -0.00037
Br27 -0.00065 0.00148 -0.00166
Br28 -0.00050 -0.00050 -0.00090
Br29 0.00043 0.00020 -0.00043
Br30 0.00210 0.00098 0.00107
Br31 -0.00078 0.00331 0.00080
Br32 -0.00023 -0.00043 0.00024
Br33 0.00014 0.00002 -0.00058
Br34 -0.00076 0.00122 0.00026
Br35 0.00028 0.00013 -0.00079
Br36 -0.00022 -0.00102 0.00055
Te1 -0.00049 0.00203 0.00028
Te2 -0.00791 0.03436 0.00188
Te3 0.00183 -0.00204 0.00002
Te4 0.00235 -0.00216 0.00185
Te5 0.00210 -0.00140 -0.00277
Te6 0.00059 0.00011 -0.00248
Er1 -0.00064 0.00043 0.00091
Er2 0.03158 0.02474 0.02077
Er3 0.00014 -0.00080 -0.00017
Er4 0.00003 -0.00085 -0.00020
Er5 0.00139 -0.00068 0.00025
Er6 -0.00008 0.00093 0.00075

Br9 moved by -0.00297 -0.01470 -0.00001; energy -204815.324319
Cl1 0.00002 -0.00095 0.00078
Cl2 -0.00019 -0.00028 0.00055
Cl3 -0.00080 -0.00029 0.00045
Cl4 -0.00088 0.00019 0.00130
Cl5 0.00096 0.00024 0.00280
Cl6 0.00073 -0.00047 -0.00029
Cl7 -0.00124 -0.00111 0.00114
Cl8 0.00228 0.00115 0.00345
K1 0.00023 0.00021 0.00018
K2 0.00048 0.00062 0.00090
Br1 0.00098 -0.00034 0.00082
Br2 -0.00029 0.00044 -0.00002
Br3 0.00277 -0.00754 0.00187
Br4 0.00013 -0.00049 0.00004
Br5 0.00004 0.00053 -0.00026
Br6 0.00011 -0.00034 0.00052
Br7 0.00023 -0.00037 0.00109
Br8 0.00094 -0.00007 0.00039
Br9 0.02590 0.07091 0.01793
Br10 -0.00072 -0.00019 0.00067
Br11 -0.00031 0.00013 -0.00072
Br12 -0.00022 0.00000 -0.00064
Br13 -0.00038 -0.00145 0.00342
Br14 0.00021 -0.00039 -0.00030
Br15 -0.00017 -0.00004 0.00025
Br16 0.00025 0.00080 0.00012
Br17 -0.00155 -0.00091 -0.00059
Br18 -0.00091 -0.00051 -0.00211
Br19 -0.00051 0.00026 -0.00069
Br20 -0.00029 -0.00240 0.00045
Br21 0.00071 0.00013 0.00014
Br22 -0.00020 0.00173 0.00087
Br23 -0.00134 -0.00060 0.00071
Br24 0.00000 0.00076 0.00036
Br25 -0.00079 -0.00082 -0.00057
Br26 -0.00035 -0.00076 -0.00057
Br27 -0.00039 0.00063 -0.00142
Br28 -0.00104 -0.00196 -0.00097
Br29 0.00034 0.00034 -0.00019
Br30 -0.00268 -0.00083 -0.00218
Br31 0.00012 -0.00209 0.00003
Br32 -0.00034 0.00003 0.00015
Br33 -0.00144 -0.00230 0.00043
Br34 -0.00053 0.00052 0.00014
Br35 0.00014 0.00020 -0.00005
Br36 0.00026 0.00219 -0.00122
Te1 -0.00052 0.00041 0.00024
Te2 0.00555 -0.03637 -0.00153
Te3 0.00175 -0.00037 0.00028
Te4 0.00309 0.00426 0.00030
Te5 0.00145 0.00047 -0.00126
Te6 0.00240 0.00093 0.00230
Er1 -0.00066 -0.00021 -0.00022
Er2 -0.03499 -0.02664 -0.01866
Er3 0.00098 0.00034 -0.00287
Er4 -0.00007 0.00246 -0.00085
Er5 0.00117 0.00078 -0.00217
Er6 -0.00042 -0.00053 -0.00472

Br9 moved by 0.00295 0.00002 0.01471; energy -204815.324574
Cl1 0.00031 -0.00155 0.00075
Cl2 -0.00009 -0.00018 0.00048
Cl3 -0.00103 0.00006 0.00015
Cl4 -0.00112 -0.00031 0.00143
Cl5 0.00060 0.00012 0.00169
Cl6 0.00100 -0.00088 -0.00029
Cl7 -0.00128 -0.00118 0.00131
Cl8 0.00409 -0.00317 0.00268
K1 0.00026 0.00029 -0.00037
K2 0.00049 -0.00024 0.00067
Br1 0.00091 -0.00022 0.00078
Br2 -0.00028 0.00068 -0.00008
Br3 0.00180 -0.00587 0.00083
Br4 0.00016 -0.00047 0.00008
Br5 -0.00006 0.00061 -0.00021
Br6 0.00012 -0.00051 0.00057
Br7 0.00009 0.00002 0.00101
Br8 0.00098 -0.00007 0.00047
Br9 -0.03824 -0.01404 -0.03417
Br10 -0.00072 -0.00010 0.00075
Br11 -0.00032 0.00033 -0.00101
Br12 -0.00019 -0.00003 -0.00039
Br13 0.00179 -0.00454 0.00103
Br14 -0.00009 -0.00044 0.00025
Br15 -0.00023 0.00005 0.00050
Br16 -0.00002 0.00113 0.00018
Br17 -0.00061 0.00000 0.00108
Br18 0.00065 0.00078 0.00058
Br19 -0.00052 0.00056 0.00032
Br20 -0.00020 -0.00131 0.00012
Br21 0.00080 0.00005 0.00035
Br22 0.00207 -0.00114 -0.00250
Br23 -0.00106 -0.00012 0.00065
Br24 0.00038 0.00054 0.00039
Br25 -0.00007 -0.00041 -0.00020
Br26 -0.00066 -0.00044 -0.00055
Br27 -0.00026 0.00067 -0.00130
Br28 -0.00095 -0.00147 -0.00106
Br29 0.00015 0.00037 0.00018
Br30 0.00699 0.00564 -0.00060
Br31 -0.00302 0.00388 -0.00164
Br32 -0.00010 -0.00011 0.00036
Br33 -0.00073 -0.00143 0.00004
Br34 -0.00065 0.00088 0.00025
Br35 0.00013 0.00026 0.00001
Br36 0.00195 0.00051 0.00452
Te1 -0.00040 0.00068 -0.00127
Te2 -0.00298 0.00610 0.00996
Te3 0.00183 -0.00106 -0.00054
Te4 0.00265 0.00181 0.00148
Te5 0.00174 -0.00068 -0.00142
Te6 0.00099 0.00007 -0.00040
Er1 -0.00063 -0.00025 -0.00055
Er2 0.02243 0.01009 0.02123
Er3 0.00050 0.00093 -0.00234
Er4 0.00002 0.00159 -0.00067
Er5 0.00108 0.00035 -0.00187
Er6 -0.00044 0.00319 -0.00368

Br9 moved by -0.00295 -0.00002 -0.01471; energy -204815.324552
Cl1 -0.00060 -0.00068 0.00006
Cl2 -0.00033 0.00100 0.00001
Cl3 -0.00148 0.00070 -0.00053
Cl4 -0.00049 0.00047 0.00039
Cl5 0.00138 0.00163 0.00087
Cl6 0.00034 0.00044 -0.00059
Cl7 -0.00077 -0.00082 0.00035
Cl8 -0.00466 0.00321 -0.00166
K1 0.00024 0.00029 0.00023
K2 -0.00008 -0.00053 -0.00040
Br1 0.00083 -0.00004 0.00037
Br2 -0.00042 0.00105 -0.00036
Br3 -0.00239 0.00607 0.00052
Br4 0.00031 -0.00036 -0.00004
Br5 -0.00047 0.00082 -0.00004
Br6 -0.00011 -0.00097 0.00043
Br7 -0.00020 0.00064 0.00120
Br8 0.00060 -0.00043 0.00011
Br9 0.04173 0.01447 0.03541
Br10 -0.00067 -0.00039 0.00016
Br11 -0.00017 0.00040 -0.00066
Br12 -0.00030 0.00002 -0.00077
Br13 -0.00113 0.00337 -0.00126
Br14 0.00035 -0.00040 -0.00097
Br15 -0.00030 -0.00002 0.00087
Br16 0.00012 0.00093 0.00029
Br17 -0.00160 -0.00101 -0.00095
Br18 -0.00082 -0.00060 -0.00077
Br19 -0.00054 0.00041 -0.00030
Br20 -0.00055 -0.00046 0.00110
Br21 0.00093 0.00002 -0.00020
Br22 -0.00020 0.00022 0.00202
Br23 -0.00121 -0.00019 0.00068
Br24 0.00026 0.00050 0.00058
Br25 -0.00050 -0.00064 -0.00038
Br26 -0.00068 -0.00040 -0.00039
Br27 -0.00079 0.00144 -0.00178
Br28 -0.00060 -0.00099 -0.00081
Br29 0.00062 0.00017 -0.00080
Br30 -0.00764 -0.00555 -0.00056
Br31 0.00235 -0.00250 0.00251
Br32 -0.00047 -0.00029 0.00003
Br33 -0.00058 -0.00087 -0.00018
Br34 -0.00064 0.00086 0.00014
Br35 0.00029 0.00007 -0.00085
Br36 -0.00200 0.00065 -0.00536
Te1 -0.00061 0.00176 0.00180
Te2 -0.00006 -0.00664 -0.00972
Te3 0.00175 -0.00136 0.00084
Te4 0.00280 0.00029 0.00066
Te5 0.00181 -0.00025 -0.00264
Te6 0.00199 0.00096 0.00026
Er1 -0.00068 0.00048 0.00124
Er2 -0.02597 -0.01251 -0.01876
Er3 0.00063 -0.00141 -0.00070
Er4 -0.00006 0.00003 -0.00035
Er5 0.00148 -0.00024 -0.00003
Er6 -0.00007 -0.00286 -0.00031

Br10 moved by 0.01500 0.00000 0.00004; energy -204815.324563
Cl1 -0.00016 -0.00096 0.00042
Cl2 -0.00026 0.00082 0.00319
Cl3 0.00115 -0.00025 -0.00199
Cl4 -0.00073 0.00020 0.00095
Cl5 0.00103 0.00094 0.00127
Cl6 0.00065 -0.00010 -0.00045
Cl7 -0.00093 -0.00083 0.00080
Cl8 -0.00025 0.00007 0.00049
K1 0.00023 0.00006 0.00000
K2 0.00023 -0.00032 0.00033
Br1 0.00698 -0.00217 -0.00132
Br2 -0.00058 0.00090 0.00072
Br3 -0.00032 0.00003 0.00072
Br4 0.00045 -0.00053 -0.00012
Br5 -0.00025 0.00070 -0.00017
Br6 0.00041 0.00021 0.00055
Br7 0.00028 0.00024 0.00082
Br8 0.00730 0.00318 0.00316
Br9 0.00103 -0.00006 0.00041
Br10 -0.04131 -0.03000 0.02327
Br11 -0.00027 0.00036 -0.00101
Br12 -0.00021 0.00008 -0.00045
Br13 0.00032 -0.00052 -0.00040
Br14 0.00010 -0.00038 -0.00024
Br15 -0.00047 -0.00038 -0.00071
Br16 0.00023 0.00085 0.00026
Br17 -0.00107 -0.00048 0.00005
Br18 -0.00009 0.00009 -0.00011
Br19 -0.00056 0.00084 0.00018
Br20 -0.00039 -0.00075 -0.00056
Br21 0.00115 -0.00108 -0.00010
Br22 0.00088 -0.00048 -0.00034
Br23 -0.00124 -0.00034 0.00058
Br24 0.00020 0.00063 0.00052
Br25 -0.00018 -0.00045 -0.00027
Br26 -0.00083 -0.00033 -0.00058
Br27 -0.00060 0.00128 -0.00155
Br28 -0.00091 -0.00143 -0.00110
Br29 0.00026 -0.00234 -0.00040
Br30 -0.00026 0.00008 -0.00064
Br31 -0.00042 0.00066 0.00035
Br32 0.00171 0.00156 0.00093
Br33 -0.00060 -0.00099 -0.00013
Br34 -0.00072 0.00120 0.00045
Br35 0.00176 0.00362 -0.00368
Br36 0.00001 0.00065 -0.00038
Te1 -0.00291 0.00003 -0.00008
Te2 -0.00141 -0.00028 0.00051
Te3 0.00169 -0.00207 -0.00019
Te4 0.00265 0.00078 0.00164
Te5 0.00185 0.00014 -0.00037
Te6 0.00149 0.00026 -0.00017
Er1 0.01332 0.02697 -0.00073
Er2 -0.00118 -0.00096 0.00152
Er3 0.00059 -0.00067 -0.00145
Er4 -0.00173 0.00116 0.00015
Er5 0.01318 0.00067 -0.02252
Er6 -0.00028 -0.00007 -0.00203

Br10 moved by -0.01500 0.00000 -0.00004; energy -204815.324583
Cl1 -0.00013 -0.00127 0.00039
Cl2 -0.00015 0.00001 -0.00271
Cl3 -0.00369 0.00101 0.00165
Cl4 -0.00088 -0.00005 0.00087
Cl5 0.00095 0.00079 0.00129
Cl6 0.00070 -0.00035 -0.00044
Cl7 -0.00111 -0.00116 0.00086
Cl8 -0.00024 -0.00007 0.00056
K1 0.00027 0.00052 -0.00014
K2 0.00018 -0.00044 -0.00005
Br1 -0.00522 0.00182 0.00236
Br2 -0.00010 0.00084 -0.00114
Br3 -0.00025 0.00010 0.00064
Br4 0.00002 -0.00030 0.00017
Br5 -0.00028 0.00074 -0.00008
Br6 -0.00039 -0.00168 0.00045
Br7 -0.00039 0.00042 0.00138
Br8 -0.00565 -0.00356 -0.00249
Br9 0.00107 -0.00012 0.00045
Br10 0.04004 0.02906 -0.02189
Br11 -0.00022 0.00037 -0.00066
Br12 -0.00028 -0.00009 -0.00072
Br13 0.00030 -0.00050 0.00011
Br14 0.00016 -0.00046 -0.00049
Br15 -0.00006 0.00043 0.00205
Br16 -0.00014 0.00121 0.00020
Br17 -0.00115 -0.00055 0.00002
Br18 -0.00010 0.00007 -0.00009
Br19 -0.00050 0.00013 -0.00017
Br20 -0.00036 -0.00103 0.00179
Br21 0.00058 0.00115 0.00024
Br22 0.00095 -0.00041 -0.00014
Br23 -0.00102 0.00003 0.00075
Br24 0.00043 0.00041 0.00046
Br25 -0.00038 -0.00060 -0.00030
Br26 -0.00050 -0.00052 -0.00036
Br27 -0.00045 0.00083 -0.00153
Br28 -0.00063 -0.00103 -0.00077
Br29 0.00053 0.00289 -0.00022
Br30 -0.00035 0.00005 -0.00048
Br31 -0.00023 0.00075 0.00050
Br32 -0.00229 -0.00200 -0.00056
Br33 -0.00072 -0.00131 0.00000
Br34 -0.00057 0.00054 -0.00004
Br35 -0.00135 -0.00325 0.00281
Br36 0.00001 0.00054 -0.00033
Te1 0.00191 0.00238 0.00063
Te2 -0.00163 -0.00039 -0.00034
Te3 0.00190 -0.00035 0.00048
Te4 0.00280 0.00135 0.00048
Te5 0.00171 -0.00108 -0.00369
Te6 0.00149 0.00077 0.00002
Er1 -0.01479 -0.02625 0.00150
Er2 -0.00110 -0.00084 0.00131
Er3 0.00053 0.00020 -0.00159
Er4 0.00169 0.00045 -0.00118
Er5 -0.01069 -0.00065 0.02012
Er6 -0.00023 0.00043 -0.00196

Br10 moved by 0.00297 0.01470 0.00001; energy -204815.324160
Cl1 -0.00017 -0.00047 0.00053
Cl2 0.00036 -0.00108 0.00156
Cl3 -0.00252 0.00077 0.00203
Cl4 -0.00058 0.00053 0.00110
Cl5 0.00117 0.00118 0.00141
Cl6 0.00062 0.00024 -0.00035
Cl7 -0.00064 -0.00038 0.00060
Cl8 -0.00031 0.00024 0.00065
K1 0.00020 -0.00096 0.00034
K2 0.00023 0.00000 -0.00008
Br1 -0.00044 0.00041 0.00307
Br2 0.00059 0.00492 0.00548
Br3 -0.00016 -0.00051 0.00064
Br4 0.00082 -0.00035 -0.00016
Br5 -0.00050 0.00089 0.00004
Br6 0.00043 0.00025 0.00079
Br7 -0.00064 0.00042 0.00226
Br8 0.00590 0.00013 0.00307
Br9 0.00123 -0.00018 0.00053
Br10 -0.03865 -0.09019 -0.00248
Br11 -0.00019 0.00043 -0.00058
Br12 -0.00032 -0.00006 -0.00071
Br13 0.00049 -0.00060 -0.00033
Br14 -0.00052 -0.00035 0.00099
Br15 -0.00034 -0.00022 -0.00108
Br16 0.00064 0.00042 0.00040
Br17 -0.00055 0.00014 -0.00005
Br18 -0.00003 0.00024 -0.00043
Br19 -0.00071 0.00168 0.00024
Br20 -0.00041 -0.00105 0.00008
Br21 0.00035 0.00190 0.00340
Br22 0.00082 -0.00053 -0.00027
Br23 -0.00139 -0.00074 0.00059
Br24 -0.00011 0.00143 0.00058
Br25 0.00062 0.00016 -0.00028
Br26 -0.00049 -0.00062 -0.00045
Br27 -0.00091 0.00156 -0.00185
Br28 -0.00037 -0.00051 -0.00045
Br29 -0.00304 0.00509 -0.00084
Br30 -0.00017 0.00009 -0.00044
Br31 -0.00041 0.00052 0.00033
Br32 0.00453 0.00696 0.00244
Br33 -0.00057 -0.00092 -0.00004
Br34 -0.00109 0.00193 0.00056
Br35 0.00406 0.00032 -0.00750
Br36 -0.00014 0.00087 -0.00007
Te1 -0.00122 0.00040 -0.00373
Te2 -0.00171 0.00065 0.00064
Te3 0.00164 -0.00369 0.00040
Te4 0.00291 0.00024 0.00000
Te5 0.00163 0.00119 -0.00126
Te6 0.00049 -0.00184 0.00019
Er1 0.02475 0.06310 0.00294
Er2 -0.00131 -0.00108 0.00091
Er3 0.00064 -0.00179 -0.00141
Er4 -0.00102 0.00063 -0.00365
Er5 0.00689 0.00917 -0.00783
Er6 -0.00039 -0.00103 -0.00249

Br10 moved by -0.00297 -0.01470 -0.00001; energy -204815.324195
Cl1 -0.00012 -0.00175 0.00028
Cl2 -0.00074 0.00193 -0.00100
Cl3 -0.00007 0.00000 -0.00232
Cl4 -0.00104 -0.00037 0.00073
Cl5 0.00081 0.00055 0.00116
Cl6 0.00072 -0.00069 -0.00054
Cl7 -0.00141 -0.00162 0.00106
Cl8 -0.00018 -0.00024 0.00041
K1 0.00030 0.00153 -0.00047
K2 0.00018 -0.00076 0.00035
Br1 0.00212 -0.00065 -0.00193
Br2 -0.00129 -0.00328 -0.00607
Br3 -0.00041 0.00062 0.00071
Br4 -0.00036 -0.00048 0.00021
Br5 -0.00003 0.00054 -0.00029
Br6 -0.00041 -0.00174 0.00021
Br7 0.00052 0.00025 -0.00005
Br8 -0.00428 -0.00067 -0.00247
Br9 0.00087 -0.00001 0.00033
Br10 0.03538 0.08533 0.00279
Br11 -0.00030 0.00029 -0.00109
Br12 -0.00018 0.00005 -0.00046
Br13 0.00013 -0.00042 0.00004
Br14 0.00077 -0.00049 -0.00170
Br15 -0.00019 0.00025 0.00244
Br16 -0.00054 0.00163 0.00007
Br17 -0.00167 -0.00117 0.00012
Br18 -0.00017 -0.00008 0.00022
Br19 -0.00036 -0.00071 -0.00024
Br20 -0.00033 -0.00074 0.00116
Br21 0.00138 -0.00181 -0.00321
Br22 0.00101 -0.00035 -0.00021
Br23 -0.00088 0.00043 0.00074
Br24 0.00074 -0.00039 0.00040
Br25 -0.00118 -0.00121 -0.00030
Br26 -0.00084 -0.00023 -0.00049
Br27 -0.00013 0.00055 -0.00123
Br28 -0.00116 -0.00194 -0.00141
Br29 0.00375 -0.00445 0.00020
Br30 -0.00044 0.00004 -0.00068
Br31 -0.00024 0.00089 0.00052
Br32 -0.00501 -0.00723 -0.00201
Br33 -0.00074 -0.00138 -0.00010
Br34 -0.00019 -0.00019 -0.00016
Br35 -0.00359 0.00000 0.00656
Br36 0.00016 0.00031 -0.00063
Te1 0.00018 0.00209 0.00423
Te2 -0.00133 -0.00131 -0.00048
Te3 0.00195 0.00126 -0.00010
Te4 0.00254 0.00187 0.00212
Te5 0.00192 -0.00211 -0.00280
Te6 0.00249 0.00285 -0.00033
Er1 -0.02416 -0.05864 -0.00175
Er2 -0.00097 -0.00072 0.00191
Er3 0.00048 0.00131 -0.00164
Er4 0.00101 0.00091 0.00260
Er5 -0.00435 -0.00909 0.00606
Er6 -0.00012 0.00138 -0.00150

Br10 moved by 0.00295 0.00002 0.01471; energy -204815.324401
Cl1 -0.00007 -0.00086 0.00057
Cl2 0.00343 0.00108 0.00732
Cl3 -0.00680 0.00189 0.00634
Cl4 -0.00072 0.00025 0.00113
Cl5 0.00104 0.00097 0.00152
Cl6 0.00073 -0.00009 -0.00029
Cl7 -0.00092 -0.00077 0.00076
Cl8 -0.00028 -0.00009 0.00085
K1 0.00030 -0.00021 0.00039
K2 0.00018 -0.00028 -0.00064
Br1 -0.00090 0.00135 -0.00013
Br2 0.00069 0.00545 0.00257
Br3 -0.00006 -0.00057 0.00062
Br4 0.00039 -0.00023 0.00018
Br5 -0.00050 0.00092 0.00011
Br6 0.00054 0.00109 0.00047
Br7 -0.00096 0.00092 0.00248
Br8 0.00551 0.00387 0.00191
Br9 0.00135 -0.00036 0.00066
Br10 0.01303 -0.01296 -0.06740
Br11 -0.00015 0.00043 -0.00024
Br12 -0.00042 -0.00011 -0.00098
Br13 0.00020 -0.00050 0.00051
Br14 -0.00011 -0.00041 -0.00018
Br15 -0.00110 -0.00047 0.00703
Br16 0.00019 0.00086 0.00034
Br17 -0.00091 -0.00029 -0.00006
Br18 -0.00005 0.00015 -0.00046
Br19 -0.00050 0.00072 -0.00050
Br20 -0.00034 -0.00131 0.00313
Br21 -0.00032 0.00362 0.00225
Br22 0.00082 -0.00048 0.00002
Br23 -0.00107 -0.00028 0.00063
Br24 0.00022 0.00094 0.00049
Br25 0.00015 -0.00019 -0.00036
Br26 -0.00012 -0.00077 -0.00029
Br27 -0.00066 0.00104 -0.00171
Br28 -0.00011 -0.00009 -0.00036
Br29 0.00005 -0.00031 -0.00191
Br30 -0.00045 -0.00004 -0.00004
Br31 -0.00012 0.00058 0.00059
Br32 0.00010 0.00169 0.00064
Br33 -0.00075 -0.00134 0.00012
Br34 -0.00041 0.00058 -0.00008
Br35 -0.00295 -0.00560 -0.00122
Br36 -0.00014 0.00061 0.00010
Te1 0.00013 -0.00339 0.00085
Te2 -0.00175 0.00089 -0.00118
Te3 0.00165 -0.00115 0.00128
Te4 0.00322 0.00099 -0.00112
Te5 0.00062 -0.00056 -0.00469
Te6 0.00095 -0.00045 0.00074
Er1 -0.00021 0.00461 0.00838
Er2 -0.00118 -0.00063 0.00043
Er3 0.00056 -0.00067 -0.00180
Er4 -0.00025 -0.00298 -0.00121
Er5 -0.01039 0.00314 0.03417
Er6 -0.00034 -0.00018 -0.00273

Br10 moved by -0.00295 -0.00002 -0.01471; energy -204815.324382
Cl1 -0.00021 -0.00137 0.00024
Cl2 -0.00394 -0.00025 -0.00706
Cl3 0.00436 -0.00116 -0.00681
Cl4 -0.00089 -0.00010 0.00069
Cl5 0.00095 0.00076 0.00105
Cl6 0.00062 -0.00036 -0.00060
Cl7 -0.00113 -0.00123 0.00090
Cl8 -0.00021 0.00009 0.00020
K1 0.00020 0.00080 -0.00054
K2 0.00023 -0.00048 0.00092
Br1 0.00263 -0.00162 0.00132
Br2 -0.00138 -0.00380 -0.00304
Br3 -0.00051 0.00071 0.00074
Br4 0.00008 -0.00060 -0.00014
Br5 -0.00003 0.00051 -0.00036
Br6 -0.00053 -0.00256 0.00052
Br7 0.00086 -0.00027 -0.00027
Br8 -0.00389 -0.00431 -0.00134
Br9 0.00075 0.00018 0.00020
Br10 -0.01552 0.01309 0.07054
Br11 -0.00034 0.00030 -0.00144
Br12 -0.00007 0.00010 -0.00019
Br13 0.00043 -0.00052 -0.00080
Br14 0.00037 -0.00043 -0.00056
Br15 0.00053 0.00047 -0.00547
Br16 -0.00010 0.00120 0.00012
Br17 -0.00131 -0.00074 0.00013
Br18 -0.00014 0.00002 0.00026
Br19 -0.00055 0.00025 0.00051
Br20 -0.00041 -0.00047 -0.00188
Br21 0.00202 -0.00346 -0.00206
Br22 0.00101 -0.00040 -0.00050
Br23 -0.00119 -0.00003 0.00069
Br24 0.00042 0.00009 0.00048
Br25 -0.00072 -0.00086 -0.00022
Br26 -0.00122 -0.00008 -0.00065
Br27 -0.00039 0.00107 -0.00137
Br28 -0.00143 -0.00238 -0.00150
Br29 0.00075 0.00080 0.00130
Br30 -0.00016 0.00017 -0.00108
Br31 -0.00054 0.00083 0.00027
Br32 -0.00072 -0.00216 -0.00027
Br33 -0.00056 -0.00097 -0.00026
Br34 -0.00087 0.00116 0.00048
Br35 0.00340 0.00597 0.00041
Br36 0.00016 0.00058 -0.00082
Te1 -0.00111 0.00582 -0.00026
Te2 -0.00129 -0.00157 0.00134
Te3 0.00194 -0.00127 -0.00097
Te4 0.00223 0.00115 0.00326
Te5 0.00291 -0.00041 0.00069
Te6 0.00204 0.00149 -0.00089
Er1 -0.00117 -0.00454 -0.00773
Er2 -0.00110 -0.00116 0.00240
Er3 0.00056 0.00021 -0.00124
Er4 0.00020 0.00462 0.00013
Er5 0.01416 -0.00342 -0.03822
Er6 -0.00016 0.00054 -0.00125

Br11 moved by 0.01500 0.00000 0.00004; energy -204815.324457
Cl1 -0.00027 -0.00081 0.00038
Cl2 -0.00011 0.00054 0.00010
Cl3 -0.00135 0.00057 -0.00016
Cl4 -0.00062 0.00034 0.00098
Cl5 0.00131 -0.00016 0.00090
Cl6 0.00235 0.00161 0.00150
Cl7 -0.00133 -0.00089 0.00125
Cl8 -0.00020 0.00011 0.00027
K1 0.00023 0.00024 -0.00030
K2 -0.00040 0.00075 0.00032
Br1 0.00090 0.00001 0.00060
Br2 -0.00026 0.00099 -0.00020
Br3 -0.00027 0.00014 0.00060
Br4 0.00020 -0.00046 0.00024
Br5 0.01184 -0.00337 0.00427
Br6 0.00005 -0.00065 0.00050
Br7 0.00116 -0.00083 -0.00323
Br8 0.00085 -0.00020 0.00033
Br9 0.00097 -0.00001 0.00037
Br10 -0.00072 -0.00018 0.00056
Br11 -0.05586 -0.00858 -0.05726
Br12 0.00010 -0.00004 0.00012
Br13 0.00032 -0.00048 -0.00022
Br14 0.00011 -0.00041 -0.00028
Br15 -0.00020 0.00002 0.00055
Br16 0.00013 0.00101 0.00032
Br17 -0.00121 -0.00062 0.00006
Br18 -0.00012 0.00015 0.00021
Br19 -0.00058 0.00067 0.00045
Br20 0.00339 0.00685 0.00302
Br21 0.00086 0.00004 0.00012
Br22 0.00094 -0.00043 -0.00030
Br23 -0.00131 -0.00017 0.00066
Br24 0.00038 0.00039 0.00058
Br25 -0.00020 -0.00069 -0.00010
Br26 0.00150 -0.00136 0.00178
Br27 -0.00068 0.00192 -0.00048
Br28 0.00187 -0.00082 0.00220
Br29 0.00036 0.00029 -0.00024
Br30 -0.00026 0.00010 -0.00065
Br31 -0.00035 0.00076 0.00040
Br32 -0.00023 -0.00019 0.00024
Br33 -0.00263 -0.00129 -0.00187
Br34 -0.00063 0.00096 0.00033
Br35 0.00019 0.00026 -0.00032
Br36 0.00001 0.00078 -0.00051
Te1 -0.00056 0.00106 0.00007
Te2 -0.00154 -0.00053 0.00027
Te3 0.00093 -0.00150 -0.00187
Te4 0.03720 0.00758 0.04843
Te5 0.00365 0.00053 -0.00138
Te6 0.00164 0.00121 -0.00093
Er1 -0.00066 0.00004 0.00016
Er2 -0.00112 -0.00112 0.00174
Er3 0.00140 -0.00148 -0.00169
Er4 -0.00205 -0.00161 0.00010
Er5 0.00149 -0.00027 -0.00119
Er6 -0.00062 -0.00076 -0.00184

Br11 moved by -0.01500 0.00000 -0.00004; energy -204815.324467
Cl1 -0.00001 -0.00142 0.00043
Cl2 -0.00032 0.00029 0.00039
Cl3 -0.00116 0.00018 -0.00021
Cl4 -0.00100 -0.00018 0.00084
Cl5 0.00067 0.00189 0.00166
Cl6 -0.00107 -0.00212 -0.00245
Cl7 -0.00072 -0.00110 0.00041
Cl8 -0.00029 -0.00012 0.00078
K1 0.00027 0.00034 0.00016
K2 0.00081 -0.00152 -0.00004
Br1 0.00084 -0.00027 0.00055
Br2 -0.00043 0.00074 -0.00023
Br3 -0.00030 -0.00002 0.00075
Br4 0.00028 -0.00036 -0.00020
Br5 -0.01212 0.00472 -0.00427
Br6 -0.00003 -0.00083 0.00050
Br7 -0.00128 0.00151 0.00545
Br8 0.00073 -0.00029 0.00025
Br9 0.00113 -0.00017 0.00049
Br10 -0.00067 -0.00031 0.00035
Br11 0.05472 0.00922 0.05365
Br12 -0.00058 0.00003 -0.00128
Br13 0.00030 -0.00054 -0.00008
Br14 0.00015 -0.00043 -0.00044
Br15 -0.00033 0.00001 0.00082
Br16 -0.00003 0.00104 0.00015
Br17 -0.00101 -0.00041 0.00001
Br18 -0.00008 0.00001 -0.00040
Br19 -0.00048 0.00031 -0.00043
Br20 -0.00410 -0.00846 -0.00178
Br21 0.00087 0.00003 0.00003
Br22 0.00088 -0.00045 -0.00018
Br23 -0.00096 -0.00016 0.00067
Br24 0.00026 0.00065 0.00039
Br25 -0.00036 -0.00035 -0.00048
Br26 -0.00290 0.00054 -0.00278
Br27 -0.00036 0.00020 -0.00256
Br28 -0.00340 -0.00164 -0.00403
Br29 0.00042 0.00025 -0.00038
Br30 -0.00035 0.00003 -0.00048
Br31 -0.00031 0.00065 0.00045
Br32 -0.00033 -0.00021 0.00015
Br33 0.00130 -0.00100 0.00169
Br34 -0.00066 0.00079 0.00007
Br35 0.00022 0.00007 -0.00052
Br36 0.00001 0.00041 -0.00020
Te1 -0.00044 0.00138 0.00045
Te2 -0.00150 -0.00014 -0.00010
Te3 0.00264 -0.00092 0.00215
Te4 -0.03127 -0.00550 -0.04453
Te5 -0.00012 -0.00140 -0.00268
Te6 0.00134 -0.00019 0.00076
Er1 -0.00065 0.00018 0.00052
Er2 -0.00116 -0.00067 0.00110
Er3 -0.00025 0.00099 -0.00135
Er4 0.00201 0.00323 -0.00115
Er5 0.00107 0.00038 -0.00073
Er6 0.00010 0.00112 -0.00214

Br11 moved by 0.00297 0.01470 0.00001; energy -204815.324616
Cl1 -0.00027 -0.00129 0.00040
Cl2 -0.00012 0.00050 0.00031
Cl3 -0.00131 0.00043 -0.00003
Cl4 -0.00080 0.00001 0.00092
Cl5 -0.00015 0.00426 0.00287
Cl6 0.00163 0.00034 0.00089
Cl7 -0.00106 -0.00100 0.00073
Cl8 -0.00032 -0.00002 0.00062
K1 0.00026 0.00028 0.00002
K2 -0.00020 0.00049 0.00084
Br1 0.00079 -0.00005 0.00078
Br2 -0.00026 0.00082 -0.00012
Br3 -0.00032 0.00038 0.00060
Br4 0.00020 -0.00043 0.00002
Br5 -0.00154 -0.00105 -0.00263
Br6 0.00001 -0.00071 0.00051
Br7 -0.00054 0.00057 0.00327
Br8 0.00082 -0.00023 0.00032
Br9 0.00096 0.00018 0.00040
Br10 -0.00070 -0.00016 0.00054
Br11 -0.01996 -0.03194 -0.01974
Br12 -0.00015 0.00002 -0.00047
Br13 0.00029 -0.00048 -0.00013
Br14 0.00011 -0.00042 -0.00031
Br15 -0.00003 0.00006 0.00037
Br16 0.00061 0.00022 0.00040
Br17 -0.00108 -0.00047 -0.00005
Br18 -0.00006 -0.00002 -0.00037
Br19 -0.00049 0.00045 -0.00017
Br20 0.00912 0.00979 0.00521
Br21 0.00083 0.00006 0.00010
Br22 0.00104 -0.00037 -0.00022
Br23 -0.00107 -0.00009 0.00059
Br24 0.00027 0.00058 0.00043
Br25 0.00001 -0.00046 -0.00052
Br26 0.00035 -0.00194 -0.00102
Br27 -0.00053 0.00136 -0.00114
Br28 0.00045 -0.00173 0.00082
Br29 0.00036 0.00029 -0.00028
Br30 -0.00027 0.00012 -0.00059
Br31 -0.00028 0.00088 0.00048
Br32 -0.00028 -0.00016 0.00020
Br33 -0.00345 0.00215 -0.01138
Br34 -0.00064 0.00088 0.00017
Br35 0.00021 0.00026 -0.00033
Br36 0.00005 0.00061 -0.00036
Te1 -0.00046 0.00114 0.00019
Te2 -0.00152 -0.00112 0.00006
Te3 0.00163 -0.00116 0.00005
Te4 0.01642 0.01586 0.02092
Te5 0.00058 0.00163 -0.00043
Te6 0.00131 0.00060 0.00045
Er1 -0.00067 -0.00003 0.00019
Er2 -0.00113 -0.00127 0.00149
Er3 0.00167 0.00010 -0.00146
Er4 -0.00055 0.00033 -0.00075
Er5 0.00143 -0.00008 -0.00131
Er6 -0.00119 0.00104 -0.00234

Br11 moved by -0.00297 -0.01470 -0.00001; energy -204815.324607
Cl1 -0.00001 -0.00093 0.00041
Cl2 -0.00030 0.00032 0.00017
Cl3 -0.00120 0.00032 -0.00034
Cl4 -0.00082 0.00015 0.00090
Cl5 0.00220 -0.00268 -0.00036
Cl6 -0.00030 -0.00079 -0.00181
Cl7 -0.00098 -0.00099 0.00092
Cl8 -0.00017 0.00002 0.00043
K1 0.00023 0.00030 -0.00016
K2 0.00058 -0.00119 -0.00055
Br1 0.00096 -0.00022 0.00036
Br2 -0.00044 0.00091 -0.00031
Br3 -0.00024 -0.00025 0.00076
Br4 0.00028 -0.00040 0.00001
Br5 0.00094 0.00254 0.00237
Br6 0.00001 -0.00077 0.00049
Br7 0.00043 0.00007 -0.00105
Br8 0.00075 -0.00027 0.00026
Br9 0.00114 -0.00036 0.00046
Br10 -0.00068 -0.00033 0.00036
Br11 0.01932 0.03262 0.01812
Br12 -0.00034 -0.00003 -0.00071
Br13 0.00034 -0.00054 -0.00017
Br14 0.00015 -0.00041 -0.00041
Br15 -0.00051 -0.00003 0.00100
Br16 -0.00053 0.00185 0.00007
Br17 -0.00114 -0.00056 0.00011
Br18 -0.00014 0.00018 0.00016
Br19 -0.00056 0.00051 0.00017
Br20 -0.00954 -0.01122 -0.00384
Br21 0.00089 0.00002 0.00005
Br22 0.00078 -0.00051 -0.00025
Br23 -0.00119 -0.00021 0.00074
Br24 0.00036 0.00046 0.00055
Br25 -0.00057 -0.00059 -0.00005
Br26 -0.00169 0.00110 0.00010
Br27 -0.00051 0.00072 -0.00196
Br28 -0.00203 -0.00074 -0.00273
Br29 0.00042 0.00024 -0.00033
Br30 -0.00035 0.00002 -0.00053
Br31 -0.00038 0.00053 0.00038
Br32 -0.00029 -0.00024 0.00019
Br33 0.00214 -0.00451 0.01141
Br34 -0.00065 0.00086 0.00022
Br35 0.00021 0.00007 -0.00052
Br36 -0.00004 0.00058 -0.00035
Te1 -0.00054 0.00130 0.00035
Te2 -0.00152 0.00044 0.00010
Te3 0.00197 -0.00125 0.00029
Te4 -0.01113 -0.01398 -0.01904
Te5 0.00304 -0.00256 -0.00364
Te6 0.00167 0.00041 -0.00057
Er1 -0.00064 0.00025 0.00051
Er2 -0.00115 -0.00053 0.00134
Er3 -0.00058 -0.00055 -0.00159
Er4 0.00052 0.00133 -0.00027
Er5 0.00113 0.00021 -0.00060
Er6 0.00071 -0.00071 -0.00166

Br11 moved by 0.00295 0.00002 0.01471; energy -204815.323850
Cl1 -0.00017 -0.00061 0.00054
Cl2 0.00034 0.00134 0.00053
Cl3 -0.00178 0.00114 -0.00019
Cl4 -0.00058 0.00037 0.00126
Cl5 0.00063 0.00223 0.00189
Cl6 0.00330 0.00270 0.00191
Cl7 -0.00147 -0.00101 0.00175
Cl8 -0.00012 0.00024 -0.00005
K1 0.00019 0.00034 -0.00066
K2 -0.00063 0.00178 0.00176
Br1 0.00049 0.00050 0.00128
Br2 0.00011 0.00125 0.00005
Br3 -0.00036 0.00006 0.00067
Br4 0.00003 -0.00052 0.00030
Br5 0.00590 -0.00402 -0.00245
Br6 0.00005 -0.00073 0.00053
Br7 -0.00159 0.00303 0.00392
Br8 0.00096 -0.00024 0.00047
Br9 0.00089 -0.00016 0.00027
Br10 -0.00087 0.00006 0.00111
Br11 -0.06726 -0.00945 -0.12665
Br12 0.00050 0.00000 0.00095
Br13 0.00046 -0.00048 -0.00060
Br14 -0.00004 -0.00038 0.00014
Br15 -0.00002 -0.00012 0.00147
Br16 0.00120 0.00017 0.00055
Br17 -0.00143 -0.00090 0.00012
Br18 -0.00003 0.00005 0.00039
Br19 -0.00067 0.00084 0.00109
Br20 0.00165 0.00334 -0.00105
Br21 0.00099 0.00001 0.00034
Br22 0.00078 -0.00051 -0.00049
Br23 -0.00180 -0.00120 0.00056
Br24 0.00051 0.00006 0.00067
Br25 -0.00050 -0.00110 0.00024
Br26 0.00397 -0.00266 0.00141
Br27 0.00002 0.00239 0.00306
Br28 0.00511 -0.00080 0.00621
Br29 0.00027 0.00032 0.00003
Br30 -0.00022 0.00009 -0.00091
Br31 -0.00060 0.00058 0.00018
Br32 -0.00002 -0.00024 0.00042
Br33 0.00026 -0.00727 0.00804
Br34 -0.00074 0.00140 0.00039
Br35 0.00019 0.00062 0.00003
Br36 0.00006 0.00096 -0.00069
Te1 -0.00072 0.00129 -0.00081
Te2 -0.00129 -0.00021 0.00108
Te3 0.00069 -0.00212 -0.00368
Te4 0.05258 0.01116 0.10438
Te5 0.00163 0.00368 -0.00332
Te6 0.00210 0.00274 -0.00188
Er1 -0.00066 -0.00020 -0.00057
Er2 -0.00108 -0.00098 0.00227
Er3 0.00060 -0.00098 -0.00310
Er4 -0.00275 -0.00468 -0.00124
Er5 0.00153 -0.00142 -0.00203
Er6 -0.00060 -0.00176 -0.00190

Br11 moved by -0.00295 -0.00002 -0.01471; energy -204815.323912
Cl1 -0.00012 -0.00162 0.00028
Cl2 -0.00076 -0.00051 -0.00003
Cl3 -0.00074 -0.00038 -0.00018
Cl4 -0.00104 -0.00021 0.00057
Cl5 0.00135 -0.00047 0.00071
Cl6 -0.00203 -0.00324 -0.00285
Cl7 -0.00058 -0.00098 -0.00008
Cl8 -0.00037 -0.00024 0.00110
K1 0.00030 0.00024 0.00051
K2 0.00103 -0.00250 -0.00149
Br1 0.00125 -0.00077 -0.00013
Br2 -0.00080 0.00048 -0.00048
Br3 -0.00021 0.00007 0.00068
Br4 0.00044 -0.00030 -0.00027
Br5 -0.00628 0.00536 0.00210
Br6 -0.00003 -0.00075 0.00047
Br7 0.00144 -0.00230 -0.00162
Br8 0.00061 -0.00025 0.00012
Br9 0.00121 -0.00002 0.00058
Br10 -0.00052 -0.00055 -0.00020
Br11 0.06275 0.01010 0.11844
Br12 -0.00099 -0.00001 -0.00212
Br13 0.00016 -0.00054 0.00030
Br14 0.00030 -0.00046 -0.00086
Br15 -0.00052 0.00015 -0.00011
Br16 -0.00113 0.00189 -0.00008
Br17 -0.00079 -0.00013 -0.00005
Br18 -0.00016 0.00011 -0.00060
Br19 -0.00039 0.00013 -0.00107
Br20 -0.00241 -0.00512 0.00223
Br21 0.00074 0.00007 -0.00019
Br22 0.00104 -0.00037 0.00001
Br23 -0.00045 0.00091 0.00077
Br24 0.00013 0.00098 0.00031
Br25 -0.00006 0.00005 -0.00081
Br26 -0.00538 0.00185 -0.00236
Br27 -0.00104 -0.00030 -0.00625
Br28 -0.00652 -0.00167 -0.00788
Br29 0.00051 0.00022 -0.00064
Br30 -0.00040 0.00004 -0.00022
Br31 -0.00006 0.00083 0.00067
Br32 -0.00054 -0.00016 -0.00003
Br33 -0.00154 0.00474 -0.00789
Br34 -0.00055 0.00034 0.00001
Br35 0.00023 -0.00028 -0.00086
Br36 -0.00004 0.00024 -0.00002
Te1 -0.00029 0.00115 0.00133
Te2 -0.00175 -0.00046 -0.00090
Te3 0.00290 -0.00030 0.00397
Te4 -0.04314 -0.00868 -0.09596
Te5 0.00190 -0.00462 -0.00075
Te6 0.00088 -0.00169 0.00173
Er1 -0.00065 0.00042 0.00125
Er2 -0.00120 -0.00082 0.00057
Er3 0.00054 0.00050 0.00002
Er4 0.00267 0.00625 0.00022
Er5 0.00103 0.00152 0.00012
Er6 0.00007 0.00210 -0.00210

Br12 moved by 0.01500 0.00000 0.00004; energy -204815.324434
Cl1 -0.00002 -0.00129 0.00032
Cl2 -0.00030 0.00013 0.00025
Cl3 -0.00107 0.00014 -0.00013
Cl4 -0.00087 -0.00014 0.00093
Cl5 0.00102 0.00070 0.00135
Cl6 0.00074 -0.00036 -0.00042
Cl7 0.00017 0.00000 -0.00322
Cl8 -0.00027 -0.00007 0.00066
K1 -0.00022 -0.00023 0.00004
K2 0.00018 -0.00037 -0.00007
Br1 0.00129 0.00091 0.00025
Br2 0.00141 -0.00146 0.00223
Br3 -0.00025 0.00000 0.00068
Br4 0.01323 0.00362 0.00383
Br5 -0.00033 0.00078 0.00006
Br6 0.00003 -0.00078 0.00042
Br7 -0.00033 0.00028 0.00150
Br8 0.00072 -0.00032 0.00024
Br9 0.00110 -0.00012 0.00047
Br10 -0.00066 -0.00032 0.00026
Br11 0.00010 0.00039 -0.00014
Br12 -0.05887 0.00961 -0.05687
Br13 0.00028 -0.00052 -0.00004
Br14 0.00015 -0.00044 -0.00044
Br15 -0.00028 -0.00003 0.00090
Br16 -0.00006 0.00115 0.00024
Br17 -0.00106 -0.00047 0.00017
Br18 -0.00009 0.00006 -0.00018
Br19 0.00413 -0.00793 0.00267
Br20 -0.00042 -0.00103 0.00100
Br21 0.00089 0.00003 0.00002
Br22 0.00091 -0.00044 -0.00019
Br23 -0.00108 -0.00002 0.00074
Br24 0.00014 0.00052 0.00051
Br25 0.00153 0.00026 0.00189
Br26 -0.00061 -0.00017 -0.00026
Br27 0.00219 0.00084 0.00143
Br28 -0.00081 -0.00197 0.00009
Br29 0.00042 0.00024 -0.00039
Br30 -0.00034 0.00005 -0.00049
Br31 -0.00028 0.00070 0.00048
Br32 -0.00029 -0.00025 0.00017
Br33 -0.00065 -0.00123 0.00005
Br34 -0.00257 0.00089 -0.00139
Br35 0.00022 0.00000 -0.00055
Br36 0.00000 0.00049 -0.00025
Te1 -0.00056 0.00136 0.00046
Te2 -0.00157 -0.00023 -0.00013
Te3 0.03732 -0.00746 0.04678
Te4 0.00205 0.00124 -0.00076
Te5 0.00200 -0.00127 -0.00272
Te6 0.00334 -0.00025 0.00031
Er1 -0.00064 0.00030 0.00061
Er2 -0.00114 -0.00082 0.00121
Er3 -0.00156 0.00207 -0.00077
Er4 0.00057 0.00186 -0.00073
Er5 0.00107 0.00084 -0.00080
Er6 -0.00002 0.00056 -0.00227

Br12 moved by -0.01500 0.00000 -0.00004; energy -204815.324445
Cl1 -0.00026 -0.00094 0.00049
Cl2 -0.00013 0.00070 0.00024
Cl3 -0.00144 0.00061 -0.00024
Cl4 -0.00075 0.00030 0.00090
Cl5 0.00096 0.00103 0.00122
Cl6 0.00061 -0.00009 -0.00046
Cl7 -0.00223 -0.00201 0.00490
Cl8 -0.00022 0.00007 0.00040
K1 0.00071 0.00079 -0.00017
K2 0.00023 -0.00040 0.00035
Br1 0.00045 -0.00117 0.00090
Br2 -0.00216 0.00326 -0.00273
Br3 -0.00032 0.00013 0.00068
Br4 -0.01251 -0.00438 -0.00354
Br5 -0.00020 0.00065 -0.00031
Br6 -0.00002 -0.00071 0.00059
Br7 0.00023 0.00037 0.00070
Br8 0.00085 -0.00017 0.00034
Br9 0.00100 -0.00006 0.00039
Br10 -0.00073 -0.00017 0.00064
Br11 -0.00058 0.00033 -0.00153
Br12 0.05762 -0.00950 0.05367
Br13 0.00034 -0.00050 -0.00025
Br14 0.00011 -0.00039 -0.00028
Br15 -0.00026 0.00006 0.00048
Br16 0.00016 0.00091 0.00024
Br17 -0.00115 -0.00056 -0.00010
Br18 -0.00011 0.00010 -0.00003
Br19 -0.00513 0.00871 -0.00263
Br20 -0.00033 -0.00075 0.00022
Br21 0.00084 0.00005 0.00013
Br22 0.00091 -0.00044 -0.00029
Br23 -0.00119 -0.00029 0.00058
Br24 0.00049 0.00054 0.00046
Br25 -0.00215 -0.00132 -0.00253
Br26 -0.00073 -0.00068 -0.00068
Br27 -0.00322 0.00127 -0.00446
Br28 -0.00073 -0.00051 -0.00192
Br29 0.00035 0.00030 -0.00022
Br30 -0.00028 0.00008 -0.00063
Br31 -0.00038 0.00071 0.00038
Br32 -0.00027 -0.00015 0.00021
Br33 -0.00066 -0.00107 -0.00019
Br34 0.00125 0.00084 0.00175
Br35 0.00020 0.00033 -0.00029
Br36 0.00002 0.00070 -0.00046
Te1 -0.00045 0.00109 0.00007
Te2 -0.00147 -0.00045 0.00030
Te3 -0.03314 0.00509 -0.04462
Te4 0.00339 0.00089 0.00288
Te5 0.00155 0.00034 -0.00134
Te6 -0.00037 0.00123 -0.00047
Er1 -0.00067 -0.00008 0.00008
Er2 -0.00114 -0.00098 0.00161
Er3 0.00269 -0.00254 -0.00229
Er4 -0.00059 -0.00023 -0.00029
Er5 0.00147 -0.00074 -0.00111
Er6 -0.00048 -0.00020 -0.00173

Br12 moved by 0.00297 0.01470 0.00001; energy -204815.324654
Cl1 -0.00018 -0.00111 0.00030
Cl2 -0.00012 0.00010 0.00025
Cl3 -0.00116 0.00019 -0.00016
Cl4 -0.00081 0.00006 0.00072
Cl5 0.00108 0.00086 0.00111
Cl6 0.00063 -0.00035 -0.00053
Cl7 -0.00028 -0.00049 -0.00249
Cl8 -0.00024 0.00005 0.00045
K1 0.00121 0.00279 -0.00114
K2 0.00018 -0.00039 -0.00004
Br1 0.00193 0.00343 -0.00091
Br2 -0.00082 0.00070 -0.00094
Br3 -0.00027 0.00005 0.00067
Br4 0.00651 -0.00067 0.00413
Br5 -0.00026 0.00074 -0.00005
Br6 0.00006 -0.00044 0.00055
Br7 -0.00014 0.00031 0.00139
Br8 0.00085 -0.00002 0.00030
Br9 0.00104 -0.00010 0.00041
Br10 -0.00060 -0.00033 0.00030
Br11 -0.00021 0.00040 -0.00069
Br12 -0.00243 -0.02993 -0.00431
Br13 0.00032 -0.00051 -0.00016
Br14 0.00017 -0.00040 -0.00042
Br15 -0.00031 -0.00011 0.00103
Br16 -0.00002 0.00112 0.00032
Br17 -0.00172 -0.00133 -0.00003
Br18 -0.00036 0.00008 0.00017
Br19 -0.00883 0.00774 -0.00333
Br20 -0.00043 -0.00097 0.00093
Br21 0.00073 0.00011 0.00003
Br22 0.00093 -0.00043 -0.00025
Br23 -0.00107 -0.00004 0.00076
Br24 0.00026 0.00046 0.00058
Br25 -0.00111 -0.00190 0.00092
Br26 -0.00099 -0.00025 -0.00015
Br27 -0.00075 0.00036 -0.00208
Br28 -0.00074 -0.00114 -0.00085
Br29 0.00037 0.00030 -0.00029
Br30 -0.00029 0.00008 -0.00057
Br31 -0.00032 0.00074 0.00044
Br32 -0.00034 -0.00002 0.00013
Br33 -0.00065 -0.00116 0.00000
Br34 0.00157 0.00463 0.01133
Br35 0.00015 0.00012 -0.00046
Br36 0.00001 0.00065 -0.00042
Te1 -0.00049 0.00050 0.00038
Te2 -0.00158 -0.00034 0.00009
Te3 0.00178 0.01104 -0.00128
Te4 0.00263 0.00113 0.00046
Te5 0.00206 -0.00068 -0.00278
Te6 0.00370 0.00238 -0.00167
Er1 -0.00067 -0.00016 0.00034
Er2 -0.00113 -0.00099 0.00152
Er3 0.00030 0.00028 -0.00097
Er4 -0.00101 0.00153 -0.00079
Er5 0.00220 0.00113 -0.00055
Er6 -0.00033 0.00020 -0.00169

Br12 moved by -0.00297 -0.01470 -0.00001; energy -204815.324655
Cl1 -0.00011 -0.00111 0.00051
Cl2 -0.00030 0.00072 0.00024
Cl3 -0.00135 0.00056 -0.00021
Cl4 -0.00080 0.00010 0.00111
Cl5 0.00090 0.00087 0.00146
Cl6 0.00072 -0.00010 -0.00036
Cl7 -0.00179 -0.00150 0.00422
Cl8 -0.00025 -0.00005 0.00060
K1 -0.00081 -0.00241 0.00104
K2 0.00023 -0.00038 0.00032
Br1 -0.00013 -0.00352 0.00200
Br2 0.00014 0.00101 0.00051
Br3 -0.00030 0.00008 0.00069
Br4 -0.00596 -0.00021 -0.00407
Br5 -0.00027 0.00070 -0.00020
Br6 -0.00004 -0.00104 0.00045
Br7 0.00004 0.00035 0.00081
Br8 0.00073 -0.00047 0.00028
Br9 0.00107 -0.00008 0.00044
Br10 -0.00078 -0.00016 0.00061
Br11 -0.00028 0.00033 -0.00099
Br12 0.00190 0.03005 0.00323
Br13 0.00031 -0.00051 -0.00014
Br14 0.00009 -0.00044 -0.00030
Br15 -0.00022 0.00014 0.00034
Br16 0.00012 0.00093 0.00015
Br17 -0.00049 0.00030 0.00010
Br18 0.00017 0.00008 -0.00037
Br19 0.00797 -0.00690 0.00340
Br20 -0.00032 -0.00081 0.00028
Br21 0.00099 -0.00004 0.00012
Br22 0.00089 -0.00046 -0.00023
Br23 -0.00120 -0.00028 0.00057
Br24 0.00038 0.00058 0.00039
Br25 0.00058 0.00088 -0.00148
Br26 -0.00035 -0.00060 -0.00079
Br27 -0.00033 0.00175 -0.00103
Br28 -0.00080 -0.00131 -0.00104
Br29 0.00041 0.00023 -0.00032
Br30 -0.00032 0.00005 -0.00056
Br31 -0.00034 0.00067 0.00042
Br32 -0.00022 -0.00038 0.00026
Br33 -0.00066 -0.00114 -0.00014
Br34 -0.00287 -0.00283 -0.01072
Br35 0.00027 0.00021 -0.00038
Br36 0.00001 0.00054 -0.00029
Te1 -0.00051 0.00194 0.00015
Te2 -0.00146 -0.00033 0.00009
Te3 0.00160 -0.01343 0.00118
Te4 0.00282 0.00099 0.00169
Te5 0.00150 -0.00024 -0.00125
Te6 -0.00073 -0.00136 0.00155
Er1 -0.00063 0.00038 0.00035
Er2 -0.00115 -0.00081 0.00131
Er3 0.00085 -0.00078 -0.00208
Er4 0.00096 0.00009 -0.00025
Er5 0.00037 -0.00099 -0.00136
Er6 -0.00018 0.00015 -0.00230

Br12 moved by 0.00295 0.00002 0.01471; energy -204815.323896
Cl1 0.00037 -0.00203 0.00064
Cl2 -0.00020 -0.00010 0.00042
Cl3 -0.00102 0.00009 0.00013
Cl4 -0.00122 -0.00073 0.00091
Cl5 0.00060 0.00021 0.00197
Cl6 0.00109 -0.00067 -0.00011
Cl7 -0.00181 -0.00326 0.00250
Cl8 -0.00037 -0.00037 0.00117
K1 -0.00079 -0.00238 0.00157
K2 0.00014 -0.00048 -0.00044
Br1 0.00082 -0.00112 0.00107
Br2 0.00248 -0.00238 0.00230
Br3 -0.00025 0.00007 0.00071
Br4 0.00609 0.00426 -0.00262
Br5 -0.00049 0.00085 0.00014
Br6 -0.00007 -0.00071 0.00050
Br7 -0.00054 0.00040 0.00199
Br8 0.00063 -0.00020 0.00014
Br9 0.00122 -0.00007 0.00060
Br10 -0.00055 -0.00041 -0.00001
Br11 0.00051 0.00035 0.00069
Br12 -0.06763 0.00897 -0.12047
Br13 0.00015 -0.00056 0.00033
Br14 0.00029 -0.00043 -0.00082
Br15 -0.00019 0.00005 0.00107
Br16 -0.00027 0.00143 0.00028
Br17 -0.00028 0.00012 0.00030
Br18 0.00010 0.00027 0.00072
Br19 0.00159 -0.00345 -0.00159
Br20 -0.00050 -0.00119 0.00163
Br21 0.00073 0.00010 -0.00017
Br22 0.00103 -0.00040 0.00001
Br23 -0.00094 0.00031 0.00084
Br24 -0.00026 0.00138 0.00045
Br25 0.00400 0.00145 0.00203
Br26 -0.00091 0.00031 0.00008
Br27 0.00563 0.00108 0.00539
Br28 -0.00025 -0.00228 0.00249
Br29 0.00047 0.00025 -0.00064
Br30 -0.00043 0.00001 -0.00024
Br31 -0.00007 0.00075 0.00066
Br32 -0.00053 -0.00008 -0.00003
Br33 -0.00077 -0.00169 0.00015
Br34 0.00071 0.00717 0.00868
Br35 0.00028 -0.00018 -0.00072
Br36 0.00000 0.00014 0.00008
Te1 -0.00029 0.00108 0.00125
Te2 -0.00171 -0.00043 -0.00096
Te3 0.05051 -0.01122 0.09889
Te4 0.00184 0.00181 -0.00260
Te5 0.00247 -0.00285 -0.00364
Te6 0.00173 -0.00298 -0.00143
Er1 -0.00062 0.00016 0.00111
Er2 -0.00114 -0.00056 0.00049
Er3 -0.00239 0.00517 -0.00200
Er4 -0.00001 0.00148 -0.00193
Er5 0.00099 0.00173 -0.00085
Er6 0.00002 0.00175 -0.00311

Br12 moved by -0.00295 -0.00002 -0.01471; energy -204815.323948
Cl1 -0.00065 -0.00020 0.00017
Cl2 -0.00022 0.00092 0.00007
Cl3 -0.00149 0.00066 -0.00049
Cl4 -0.00040 0.00088 0.00092
Cl5 0.00138 0.00151 0.00061
Cl6 0.00026 0.00022 -0.00077
Cl7 -0.00027 0.00120 -0.00078
Cl8 -0.00013 0.00036 -0.00012
K1 0.00127 0.00292 -0.00173
K2 0.00027 -0.00029 0.00071
Br1 0.00092 0.00082 0.00011
Br2 -0.00326 0.00421 -0.00279
Br3 -0.00031 0.00006 0.00065
Br4 -0.00545 -0.00498 0.00255
Br5 -0.00005 0.00058 -0.00039
Br6 0.00008 -0.00077 0.00050
Br7 0.00043 0.00026 0.00022
Br8 0.00094 -0.00029 0.00044
Br9 0.00089 -0.00011 0.00026
Br10 -0.00083 -0.00008 0.00091
Br11 -0.00100 0.00037 -0.00237
Br12 0.06314 -0.00898 0.11323
Br13 0.00048 -0.00046 -0.00063
Br14 -0.00002 -0.00040 0.00009
Br15 -0.00034 -0.00001 0.00030
Br16 0.00036 0.00063 0.00019
Br17 -0.00195 -0.00116 -0.00023
Br18 -0.00030 -0.00011 -0.00093
Br19 -0.00266 0.00442 0.00156
Br20 -0.00025 -0.00059 -0.00041
Br21 0.00099 -0.00003 0.00032
Br22 0.00079 -0.00048 -0.00049
Br23 -0.00133 -0.00062 0.00049
Br24 0.00091 -0.00036 0.00053
Br25 -0.00465 -0.00254 -0.00263
Br26 -0.00043 -0.00116 -0.00102
Br27 -0.00653 0.00105 -0.00826
Br28 -0.00128 -0.00016 -0.00443
Br29 0.00030 0.00028 0.00002
Br30 -0.00019 0.00012 -0.00088
Br31 -0.00058 0.00066 0.00020
Br32 -0.00003 -0.00032 0.00042
Br33 -0.00055 -0.00062 -0.00029
Br34 -0.00195 -0.00519 -0.00798
Br35 0.00014 0.00051 -0.00012
Br36 0.00001 0.00105 -0.00078
Te1 -0.00071 0.00135 -0.00071
Te2 -0.00133 -0.00024 0.00113
Te3 -0.04299 0.00847 -0.09274
Te4 0.00362 0.00031 0.00473
Te5 0.00108 0.00190 -0.00041
Te6 0.00123 0.00402 0.00126
Er1 -0.00069 0.00006 -0.00041
Er2 -0.00114 -0.00123 0.00233
Er3 0.00347 -0.00558 -0.00102
Er4 -0.00002 0.00014 0.00087
Er5 0.00155 -0.00161 -0.00108
Er6 -0.00052 -0.00137 -0.00088

Br13 moved by 0.01500 0.00000 0.00004; energy -204815.324633
Cl1 -0.00028 -0.00087 0.00019
Cl2 -0.00082 0.00038 0.00047
Cl3 -0.00127 0.00039 0.00003
Cl4 -0.00071 0.00018 0.00061
Cl5 0.00114 0.00103 0.00116
Cl6 0.00054 -0.00002 -0.00054
Cl7 -0.00088 -0.00094 0.00052
Cl8 -0.00024 0.00067 0.00024
K1 0.00021 0.00041 0.00012
K2 0.00043 -0.00001 0.00024
Br1 0.00076 0.00000 0.00061
Br2 -0.00032 0.00110 -0.00022
Br3 0.00166 -0.00284 -0.00310
Br4 0.00028 -0.00040 -0.00002
Br5 -0.00032 0.00070 -0.00006
Br6 -0.00003 -0.00093 0.00039
Br7 -0.00025 0.00040 0.00150
Br8 0.00062 -0.00021 0.00012
Br9 0.00015 0.00078 0.00211
Br10 -0.00068 -0.00007 0.00033
Br11 -0.00023 0.00034 -0.00069
Br12 -0.00027 0.00001 -0.00074
Br13 -0.03302 -0.00114 0.04821
Br14 0.00099 -0.00046 -0.00188
Br15 -0.00020 0.00001 0.00042
Br16 0.00015 0.00089 0.00013
Br17 -0.00203 -0.00107 0.00008
Br18 -0.00017 0.00004 0.00034
Br19 -0.00051 0.00036 -0.00012
Br20 -0.00026 -0.00137 0.00048
Br21 0.00084 0.00008 -0.00024
Br22 0.00563 0.00110 -0.00474
Br23 -0.00117 -0.00021 0.00061
Br24 0.00019 0.00044 0.00057
Br25 -0.00069 -0.00079 -0.00029
Br26 -0.00063 -0.00050 -0.00053
Br27 -0.00068 0.00116 -0.00175
Br28 -0.00060 -0.00110 -0.00068
Br29 0.00056 0.00037 -0.00225
Br30 0.00418 0.00144 -0.00530
Br31 -0.00284 -0.00043 0.00328
Br32 -0.00043 -0.00023 0.00005
Br33 -0.00067 -0.00127 -0.00007
Br34 -0.00063 0.00078 0.00016
Br35 0.00054 0.00028 -0.00062
Br36 0.00041 0.00117 -0.00091
Te1 -0.00191 0.00166 0.00343
Te2 0.02620 0.00195 -0.03780
Te3 0.00178 -0.00109 0.00071
Te4 0.00284 0.00135 0.00045
Te5 0.00166 -0.00019 -0.00142
Te6 0.00257 0.00128 -0.00060
Er1 0.00022 -0.00037 0.00103
Er2 -0.00362 -0.00214 0.00029
Er3 0.00064 -0.00070 -0.00097
Er4 -0.00037 -0.00008 -0.00112
Er5 0.00190 -0.00053 -0.00094
Er6 -0.00033 -0.00077 -0.00127

Br13 moved by -0.01500 0.00000 -0.00004; energy -204815.324625
Cl1 -0.00001 -0.00136 0.00062
Cl2 0.00039 0.00047 0.00002
Cl3 -0.00125 0.00036 -0.00040
Cl4 -0.00091 -0.00003 0.00121
Cl5 0.00084 0.00070 0.00141
Cl6 0.00080 -0.00043 -0.00035
Cl7 -0.00117 -0.00105 0.00115
Cl8 -0.00025 -0.00068 0.00081
K1 0.00028 0.00017 -0.00027
K2 -0.00001 -0.00076 0.00004
Br1 0.00098 -0.00026 0.00053
Br2 -0.00037 0.00063 -0.00021
Br3 -0.00221 0.00295 0.00436
Br4 0.00020 -0.00042 0.00007
Br5 -0.00021 0.00073 -0.00019
Br6 0.00005 -0.00055 0.00061
Br7 0.00015 0.00026 0.00070
Br8 0.00096 -0.00028 0.00047
Br9 0.00197 -0.00098 -0.00124
Br10 -0.00070 -0.00043 0.00057
Br11 -0.00026 0.00039 -0.00099
Br12 -0.00021 -0.00002 -0.00042
Br13 0.03355 0.00004 -0.04739
Br14 -0.00074 -0.00037 0.00119
Br15 -0.00033 0.00002 0.00095
Br16 -0.00006 0.00116 0.00034
Br17 -0.00017 0.00004 -0.00001
Br18 -0.00003 0.00012 -0.00054
Br19 -0.00055 0.00062 0.00013
Br20 -0.00048 -0.00041 0.00073
Br21 0.00088 0.00000 0.00039
Br22 -0.00373 -0.00192 0.00404
Br23 -0.00109 -0.00010 0.00071
Br24 0.00045 0.00060 0.00040
Br25 0.00014 -0.00025 -0.00028
Br26 -0.00071 -0.00035 -0.00040
Br27 -0.00037 0.00095 -0.00132
Br28 -0.00094 -0.00137 -0.00119
Br29 0.00022 0.00017 0.00165
Br30 -0.00486 -0.00133 0.00421
Br31 0.00215 0.00182 -0.00246
Br32 -0.00014 -0.00016 0.00034
Br33 -0.00064 -0.00103 -0.00007
Br34 -0.00066 0.00096 0.00024
Br35 -0.00013 0.00004 -0.00021
Br36 -0.00039 0.00001 0.00020
Te1 0.00092 0.00078 -0.00294
Te2 -0.02920 -0.00255 0.03711
Te3 0.00181 -0.00133 -0.00041
Te4 0.00261 0.00077 0.00169
Te5 0.00190 -0.00074 -0.00262
Te6 0.00039 -0.00026 0.00046
Er1 -0.00154 0.00060 -0.00034
Er2 0.00139 0.00037 0.00259
Er3 0.00048 0.00023 -0.00208
Er4 0.00032 0.00170 0.00009
Er5 0.00066 0.00064 -0.00096
Er6 -0.00017 0.00114 -0.00272

Br13 moved by 0.00297 0.01470 0.00001; energy -204815.324697
Cl1 -0.00021 -0.00096 0.00031
Cl2 -0.00146 0.00669 -0.00141
Cl3 -0.00120 0.00016 -0.00012
Cl4 -0.00075 0.00015 0.00076
Cl5 0.00107 0.00100 0.00113
Cl6 0.00061 -0.00007 -0.00048
Cl7 -0.00094 -0.00095 0.00066
Cl8 -0.00029 0.00027 0.00042
K1 0.00024 0.00034 0.00008
K2 0.00015 -0.00040 0.00003
Br1 0.00086 -0.00014 0.00054
Br2 -0.00044 0.00103 -0.00028
Br3 -0.00258 -0.00110 0.00612
Br4 0.00025 -0.00040 0.00000
Br5 -0.00032 0.00075 -0.00010
Br6 -0.00002 -0.00075 0.00049
Br7 -0.00012 0.00034 0.00117
Br8 0.00073 -0.00027 0.00025
Br9 0.00158 0.00090 -0.00340
Br10 -0.00070 -0.00030 0.00044
Br11 -0.00021 0.00038 -0.00078
Br12 -0.00026 0.00000 -0.00066
Br13 -0.00683 -0.02266 0.01786
Br14 0.00039 -0.00041 -0.00078
Br15 -0.00026 0.00001 0.00072
Br16 0.00009 0.00096 0.00024
Br17 -0.00150 0.00188 0.00129
Br18 -0.00018 -0.00001 0.00011
Br19 -0.00051 0.00043 -0.00013
Br20 -0.00045 -0.00064 0.00071
Br21 0.00086 0.00005 -0.00001
Br22 0.00251 -0.00025 -0.00362
Br23 -0.00113 -0.00015 0.00064
Br24 0.00023 0.00020 0.00057
Br25 -0.00045 -0.00063 -0.00028
Br26 -0.00066 -0.00043 -0.00045
Br27 -0.00061 0.00116 -0.00164
Br28 -0.00070 -0.00115 -0.00087
Br29 0.00038 0.00027 -0.00066
Br30 0.00163 0.00038 -0.00294
Br31 -0.00185 -0.00076 0.00238
Br32 -0.00033 -0.00016 0.00013
Br33 -0.00061 -0.00109 -0.00010
Br34 -0.00063 0.00083 0.00017
Br35 0.00029 0.00019 -0.00043
Br36 0.00012 0.00074 -0.00071
Te1 -0.00083 0.00137 0.00111
Te2 0.00700 0.01327 -0.01493
Te3 0.00178 -0.00118 0.00041
Te4 0.00269 0.00082 0.00097
Te5 0.00173 -0.00037 -0.00215
Te6 0.00197 0.00117 -0.00025
Er1 -0.00042 0.00004 0.00026
Er2 -0.00141 -0.00054 0.00132
Er3 0.00056 -0.00058 -0.00119
Er4 -0.00032 0.00057 -0.00066
Er5 0.00171 0.00036 -0.00072
Er6 -0.00022 -0.00035 -0.00157

Br13 moved by -0.00297 -0.01470 -0.00001; energy -204815.324709
Cl1 -0.00007 -0.00126 0.00050
Cl2 0.00109 -0.00615 0.00199
Cl3 -0.00130 0.00059 -0.00026
Cl4 -0.00087 0.00001 0.00107
Cl5 0.00091 0.00072 0.00143
Cl6 0.00074 -0.00038 -0.00041
Cl7 -0.00111 -0.00105 0.00100
Cl8 -0.00020 -0.00028 0.00063
K1 0.00025 0.00024 -0.00022
K2 0.00026 -0.00037 0.00025
Br1 0.00088 -0.00013 0.00061
Br2 -0.00026 0.00069 -0.00015
Br3 0.00209 0.00121 -0.00482
Br4 0.00022 -0.00042 0.00004
Br5 -0.00021 0.00068 -0.00015
Br6 0.00003 -0.00072 0.00051
Br7 0.00002 0.00032 0.00103
Br8 0.00085 -0.00023 0.00034
Br9 0.00050 -0.00103 0.00413
Br10 -0.00068 -0.00019 0.00046
Br11 -0.00027 0.00035 -0.00089
Br12 -0.00023 0.00000 -0.00050
Br13 0.00755 0.02200 -0.01861
Br14 -0.00015 -0.00042 0.00009
Br15 -0.00027 0.00002 0.00065
Br16 0.00000 0.00109 0.00023
Br17 -0.00073 -0.00282 -0.00117
Br18 -0.00001 0.00017 -0.00031
Br19 -0.00055 0.00054 0.00013
Br20 -0.00030 -0.00114 0.00051
Br21 0.00087 0.00002 0.00016
Br22 -0.00063 -0.00065 0.00307
Br23 -0.00114 -0.00016 0.00068
Br24 0.00040 0.00084 0.00040
Br25 -0.00012 -0.00042 -0.00029
Br26 -0.00068 -0.00042 -0.00049
Br27 -0.00043 0.00095 -0.00144
Br28 -0.00084 -0.00132 -0.00100
Br29 0.00039 0.00027 0.00008
Br30 -0.00233 -0.00027 0.00189
Br31 0.00120 0.00218 -0.00154
Br32 -0.00023 -0.00023 0.00026
Br33 -0.00070 -0.00121 -0.00004
Br34 -0.00066 0.00091 0.00022
Br35 0.00012 0.00013 -0.00041
Br36 -0.00011 0.00044 0.00000
Te1 -0.00015 0.00105 -0.00065
Te2 -0.01024 -0.01415 0.01556
Te3 0.00180 -0.00124 -0.00011
Te4 0.00276 0.00130 0.00117
Te5 0.00182 -0.00056 -0.00190
Te6 0.00103 -0.00013 0.00012
Er1 -0.00091 0.00020 0.00041
Er2 -0.00081 -0.00122 0.00155
Er3 0.00056 0.00011 -0.00186
Er4 0.00029 0.00106 -0.00036
Er5 0.00084 -0.00023 -0.00119
Er6 -0.00028 0.00072 -0.00242

Br13 moved by 0.00295 0.00002 0.01471; energy -204815.324089
Cl1 0.00014 -0.00173 0.00080
Cl2 0.00046 -0.00335 0.00025
Cl3 -0.00130 0.00016 -0.00072
Cl4 -0.00103 -0.00021 0.00153
Cl5 0.00067 0.00041 0.00161
Cl6 0.00095 -0.00074 -0.00028
Cl7 -0.00137 -0.00119 0.00155
Cl8 -0.00020 -0.00128 0.00075
K1 0.00027 0.00018 -0.00068
K2 0.00010 -0.00112 0.00021
Br1 0.00115 -0.00052 0.00060
Br2 -0.00043 0.00018 -0.00013
Br3 -0.00305 0.00550 0.00018
Br4 0.00013 -0.00046 0.00012
Br5 -0.00011 0.00069 -0.00027
Br6 0.00012 -0.00052 0.00061
Br7 0.00041 0.00018 0.00022
Br8 0.00123 -0.00004 0.00079
Br9 0.00143 -0.00354 0.00177
Br10 -0.00095 -0.00034 0.00114
Br11 -0.00031 0.00039 -0.00124
Br12 -0.00015 -0.00003 -0.00016
Br13 0.03954 0.00793 -0.11436
Br14 -0.00120 -0.00040 0.00203
Br15 -0.00033 0.00014 0.00115
Br16 -0.00020 0.00136 0.00035
Br17 0.00042 0.00214 0.00067
Br18 0.00006 0.00016 -0.00089
Br19 -0.00060 0.00075 0.00048
Br20 -0.00038 -0.00033 0.00047
Br21 0.00072 0.00005 0.00077
Br22 -0.00254 -0.00298 -0.00413
Br23 -0.00074 0.00047 0.00065
Br24 0.00033 0.00062 0.00007
Br25 0.00059 0.00008 -0.00024
Br26 -0.00087 -0.00018 -0.00043
Br27 -0.00014 0.00079 -0.00103
Br28 -0.00122 -0.00162 -0.00153
Br29 -0.00090 0.00067 0.00435
Br30 -0.01017 -0.00284 0.00836
Br31 0.00073 0.00126 0.00382
Br32 0.00016 -0.00005 0.00063
Br33 -0.00065 -0.00094 -0.00008
Br34 -0.00070 0.00110 0.00031
Br35 -0.00066 -0.00068 0.00149
Br36 -0.00069 -0.00091 0.00038
Te1 0.00091 0.00047 -0.00417
Te2 -0.03006 -0.00700 0.09630
Te3 0.00183 -0.00147 -0.00126
Te4 0.00257 0.00072 0.00248
Te5 0.00187 -0.00163 -0.00258
Te6 -0.00084 -0.00141 0.00082
Er1 0.00000 -0.00064 -0.00269
Er2 0.00372 0.00319 0.00571
Er3 0.00043 0.00096 -0.00275
Er4 0.00080 0.00282 0.00083
Er5 0.00031 0.00237 -0.00132
Er6 -0.00027 0.00243 -0.00329

Br13 moved by -0.00295 -0.00002 -0.01471; energy -204815.324068
Cl1 -0.00042 -0.00049 0.00001
Cl2 -0.00090 0.00419 0.00022
Cl3 -0.00121 0.00060 0.00035
Cl4 -0.00059 0.00037 0.00029
Cl5 0.00131 0.00132 0.00096
Cl6 0.00039 0.00029 -0.00061
Cl7 -0.00067 -0.00081 0.00010
Cl8 -0.00029 0.00128 0.00031
K1 0.00023 0.00040 0.00054
K2 0.00031 0.00035 0.00007
Br1 0.00060 0.00025 0.00054
Br2 -0.00027 0.00156 -0.00030
Br3 0.00250 -0.00541 0.00119
Br4 0.00035 -0.00036 -0.00008
Br5 -0.00042 0.00075 0.00002
Br6 -0.00011 -0.00096 0.00039
Br7 -0.00052 0.00048 0.00199
Br8 0.00034 -0.00045 -0.00022
Br9 0.00070 0.00341 -0.00096
Br10 -0.00044 -0.00015 -0.00023
Br11 -0.00018 0.00033 -0.00043
Br12 -0.00034 0.00002 -0.00101
Br13 -0.04171 -0.00932 0.11942
Br14 0.00147 -0.00044 -0.00273
Br15 -0.00020 -0.00011 0.00021
Br16 0.00030 0.00069 0.00012
Br17 -0.00264 -0.00316 -0.00061
Br18 -0.00025 0.00001 0.00068
Br19 -0.00046 0.00022 -0.00047
Br20 -0.00036 -0.00145 0.00075
Br21 0.00101 0.00002 -0.00063
Br22 0.00438 0.00212 0.00375
Br23 -0.00153 -0.00079 0.00068
Br24 0.00030 0.00042 0.00091
Br25 -0.00115 -0.00113 -0.00033
Br26 -0.00047 -0.00067 -0.00051
Br27 -0.00091 0.00132 -0.00205
Br28 -0.00033 -0.00084 -0.00034
Br29 0.00164 -0.00012 -0.00485
Br30 0.00973 0.00303 -0.00973
Br31 -0.00137 0.00014 -0.00314
Br32 -0.00073 -0.00035 -0.00025
Br33 -0.00066 -0.00135 -0.00006
Br34 -0.00059 0.00064 0.00009
Br35 0.00107 0.00099 -0.00231
Br36 0.00072 0.00210 -0.00109
Te1 -0.00191 0.00197 0.00471
Te2 0.02962 0.00663 -0.10115
Te3 0.00175 -0.00095 0.00157
Te4 0.00288 0.00140 -0.00035
Te5 0.00168 0.00071 -0.00146
Te6 0.00382 0.00244 -0.00095
Er1 -0.00127 0.00085 0.00339
Er2 -0.00607 -0.00502 -0.00299
Er3 0.00069 -0.00144 -0.00029
Er4 -0.00085 -0.00122 -0.00186
Er5 0.00226 -0.00226 -0.00057
Er6 -0.00024 -0.00208 -0.00070

Br14 moved by 0.01500 0.00000 0.00004; energy -204815.324626
Cl1 -0.00066 -0.00082 0.00077
Cl2 -0.00035 0.00024 0.00005
Cl3 -0.00116 0.00028 -0.00047
Cl4 -0.00081 0.00007 0.00114
Cl5 0.00087 0.00072 0.00134
Cl6 0.00070 -0.00047 -0.00043
Cl7 -0.00121 -0.00104 0.00128
Cl8 -0.00026 -0.00022 0.00044
K1 0.00047 -0.00008 0.00002
K2 0.00017 -0.00053 0.00032
Br1 0.00099 -0.00026 0.00045
Br2 -0.00046 0.00069 -0.00031
Br3 -0.00032 0.00024 0.00057
Br4 0.00020 -0.00038 0.00008
Br5 -0.00022 0.00070 -0.00018
Br6 0.00201 0.00230 -0.00332
Br7 0.00009 0.00028 0.00083
Br8 -0.00010 -0.00112 0.00198
Br9 0.00087 -0.00014 0.00024
Br10 -0.00072 -0.00089 0.00021
Br11 -0.00026 0.00035 -0.00100
Br12 -0.00023 0.00003 -0.00043
Br13 0.00117 -0.00041 -0.00167
Br14 -0.03385 -0.00037 0.04871
Br15 -0.00034 0.00007 0.00107
Br16 -0.00082 0.00144 0.00030
Br17 -0.00097 -0.00036 -0.00008
Br18 -0.00003 0.00007 -0.00042
Br19 -0.00040 0.00100 -0.00013
Br20 -0.00035 -0.00075 0.00050
Br21 0.00583 -0.00153 -0.00451
Br22 0.00089 -0.00048 -0.00059
Br23 -0.00126 -0.00004 0.00077
Br24 0.00031 0.00054 0.00045
Br25 -0.00023 -0.00045 -0.00035
Br26 -0.00108 -0.00014 -0.00048
Br27 -0.00034 0.00093 -0.00128
Br28 -0.00090 -0.00132 -0.00114
Br29 0.00487 -0.00096 -0.00505
Br30 -0.00028 -0.00003 -0.00238
Br31 -0.00047 0.00074 0.00030
Br32 -0.00262 0.00082 0.00327
Br33 -0.00064 -0.00106 -0.00010
Br34 -0.00067 0.00101 0.00021
Br35 0.00057 -0.00043 -0.00098
Br36 0.00048 0.00026 -0.00082
Te1 0.02731 -0.00045 -0.03851
Te2 -0.00300 -0.00088 0.00334
Te3 0.00188 -0.00158 -0.00053
Te4 0.00268 0.00095 0.00159
Te5 0.00283 -0.00126 -0.00249
Te6 0.00131 0.00025 0.00059
Er1 -0.00316 0.00136 -0.00070
Er2 -0.00015 -0.00036 0.00203
Er3 0.00023 0.00063 -0.00218
Er4 0.00002 0.00118 0.00002
Er5 0.00123 0.00091 -0.00024
Er6 0.00034 0.00074 -0.00210

Br14 moved by -0.01500 0.00000 -0.00004; energy -204815.324622
Cl1 0.00036 -0.00143 0.00004
Cl2 -0.00007 0.00059 0.00045
Cl3 -0.00135 0.00047 0.00010
Cl4 -0.00081 0.00009 0.00068
Cl5 0.00112 0.00101 0.00122
Cl6 0.00064 0.00002 -0.00046
Cl7 -0.00083 -0.00095 0.00038
Cl8 -0.00023 0.00022 0.00061
K1 0.00003 0.00066 -0.00016
K2 0.00024 -0.00023 -0.00005
Br1 0.00075 -0.00001 0.00070
Br2 -0.00023 0.00104 -0.00012
Br3 -0.00025 -0.00012 0.00079
Br4 0.00028 -0.00045 -0.00004
Br5 -0.00031 0.00073 -0.00007
Br6 -0.00198 -0.00376 0.00423
Br7 -0.00020 0.00038 0.00138
Br8 0.00170 0.00065 -0.00139
Br9 0.00123 -0.00004 0.00062
Br10 -0.00066 0.00041 0.00069
Br11 -0.00022 0.00038 -0.00067
Br12 -0.00026 -0.00004 -0.00074
Br13 -0.00055 -0.00061 0.00139
Br14 0.03401 -0.00040 -0.04828
Br15 -0.00019 -0.00004 0.00030
Br16 0.00093 0.00062 0.00016
Br17 -0.00125 -0.00067 0.00015
Br18 -0.00017 0.00009 0.00022
Br19 -0.00066 -0.00003 0.00014
Br20 -0.00039 -0.00103 0.00071
Br21 -0.00402 0.00153 0.00443
Br22 0.00093 -0.00040 0.00012
Br23 -0.00100 -0.00027 0.00055
Br24 0.00033 0.00050 0.00053
Br25 -0.00034 -0.00060 -0.00022
Br26 -0.00025 -0.00071 -0.00046
Br27 -0.00071 0.00118 -0.00180
Br28 -0.00064 -0.00114 -0.00072
Br29 -0.00416 0.00151 0.00447
Br30 -0.00032 0.00017 0.00126
Br31 -0.00018 0.00067 0.00056
Br32 0.00203 -0.00120 -0.00291
Br33 -0.00067 -0.00124 -0.00004
Br34 -0.00062 0.00073 0.00019
Br35 -0.00016 0.00077 0.00014
Br36 -0.00048 0.00094 0.00013
Te1 -0.02826 0.00283 0.03814
Te2 -0.00003 0.00021 -0.00320
Te3 0.00170 -0.00083 0.00083
Te4 0.00277 0.00117 0.00054
Te5 0.00070 0.00035 -0.00155
Te6 0.00167 0.00078 -0.00074
Er1 0.00189 -0.00116 0.00144
Er2 -0.00214 -0.00145 0.00080
Er3 0.00089 -0.00111 -0.00086
Er4 -0.00007 0.00044 -0.00105
Er5 0.00132 -0.00081 -0.00167
Er6 -0.00084 -0.00039 -0.00188

Br14 moved by 0.00297 0.01470 0.00001; energy -204815.324703
Cl1 0.00109 0.00501 0.00229
Cl2 -0.00020 0.00046 0.00024
Cl3 -0.00127 0.00040 -0.00017
Cl4 -0.00087 -0.00015 0.00097
Cl5 0.00094 0.00079 0.00135
Cl6 0.00080 -0.00014 -0.00038
Cl7 -0.00105 -0.00100 0.00097
Cl8 -0.00022 -0.00017 0.00049
K1 0.00039 0.00009 0.00009
K2 0.00020 -0.00037 0.00007
Br1 0.00086 -0.00007 0.00068
Br2 -0.00035 0.00092 -0.00023
Br3 -0.00028 0.00014 0.00065
Br4 0.00027 -0.00036 0.00003
Br5 -0.00027 0.00073 -0.00013
Br6 0.00334 -0.00038 -0.00661
Br7 -0.00008 0.00035 0.00113
Br8 -0.00009 0.00026 0.00474
Br9 0.00102 -0.00013 0.00038
Br10 -0.00066 -0.00030 0.00040
Br11 -0.00024 0.00035 -0.00083
Br12 -0.00026 0.00002 -0.00056
Br13 0.00043 -0.00047 -0.00041
Br14 -0.00648 -0.02206 0.00157
Br15 -0.00022 -0.00005 0.00069
Br16 -0.00016 0.00336 -0.00067
Br17 -0.00111 -0.00052 -0.00002
Br18 -0.00007 0.00008 -0.00030
Br19 -0.00038 0.00098 -0.00019
Br20 -0.00038 -0.00089 0.00068
Br21 0.00121 -0.00044 0.00174
Br22 0.00092 -0.00044 -0.00032
Br23 -0.00111 -0.00047 0.00062
Br24 0.00028 0.00057 0.00048
Br25 -0.00026 -0.00049 -0.00034
Br26 -0.00075 -0.00038 -0.00048
Br27 -0.00051 0.00107 -0.00148
Br28 -0.00075 -0.00117 -0.00093
Br29 0.00042 -0.00004 -0.00003
Br30 -0.00024 -0.00002 -0.00090
Br31 -0.00035 0.00077 0.00044
Br32 0.00020 -0.00126 -0.00082
Br33 -0.00066 -0.00115 -0.00006
Br34 -0.00069 0.00099 0.00023
Br35 0.00027 0.00006 -0.00032
Br36 -0.00006 0.00049 -0.00045
Te1 0.00217 0.01402 -0.00049
Te2 -0.00183 -0.00043 0.00067
Te3 0.00188 -0.00160 -0.00007
Te4 0.00274 0.00103 0.00106
Te5 0.00191 -0.00015 -0.00210
Te6 0.00149 0.00048 0.00037
Er1 -0.00145 0.00111 -0.00002
Er2 -0.00099 -0.00075 0.00189
Er3 0.00072 -0.00011 -0.00168
Er4 0.00002 0.00068 -0.00060
Er5 0.00121 -0.00003 -0.00103
Er6 -0.00048 0.00077 -0.00230

Br14 moved by -0.00297 -0.01470 -0.00001; energy -204815.324716
Cl1 -0.00133 -0.00696 -0.00139
Cl2 -0.00022 0.00037 0.00025
Cl3 -0.00124 0.00035 -0.00020
Cl4 -0.00075 0.00031 0.00085
Cl5 0.00104 0.00094 0.00121
Cl6 0.00054 -0.00030 -0.00051
Cl7 -0.00100 -0.00100 0.00069
Cl8 -0.00027 0.00018 0.00056
K1 0.00010 0.00049 -0.00023
K2 0.00021 -0.00039 0.00021
Br1 0.00089 -0.00019 0.00046
Br2 -0.00035 0.00081 -0.00020
Br3 -0.00028 -0.00002 0.00071
Br4 0.00021 -0.00046 0.00001
Br5 -0.00026 0.00071 -0.00012
Br6 -0.00320 -0.00104 0.00745
Br7 -0.00003 0.00031 0.00108
Br8 0.00165 -0.00081 -0.00430
Br9 0.00109 -0.00006 0.00049
Br10 -0.00073 -0.00018 0.00050
Br11 -0.00025 0.00037 -0.00084
Br12 -0.00023 -0.00003 -0.00060
Br13 0.00018 -0.00055 0.00014
Br14 0.00688 0.02100 -0.00286
Br15 -0.00032 0.00008 0.00067
Br16 0.00027 -0.00141 0.00118
Br17 -0.00111 -0.00051 0.00009
Br18 -0.00012 0.00008 0.00010
Br19 -0.00068 0.00000 0.00020
Br20 -0.00036 -0.00089 0.00053
Br21 0.00048 0.00054 -0.00161
Br22 0.00090 -0.00044 -0.00015
Br23 -0.00116 0.00016 0.00070
Br24 0.00035 0.00047 0.00049
Br25 -0.00030 -0.00056 -0.00024
Br26 -0.00059 -0.00047 -0.00046
Br27 -0.00054 0.00104 -0.00160
Br28 -0.00079 -0.00129 -0.00093
Br29 0.00026 0.00060 -0.00050
Br30 -0.00037 0.00015 -0.00019
Br31 -0.00030 0.00063 0.00042
Br32 -0.00076 0.00084 0.00121
Br33 -0.00065 -0.00115 -0.00008
Br34 -0.00060 0.00075 0.00017
Br35 0.00013 0.00028 -0.00051
Br36 0.00007 0.00071 -0.00026
Te1 -0.00342 -0.01158 0.00162
Te2 -0.00118 -0.00023 -0.00056
Te3 0.00170 -0.00082 0.00038
Te4 0.00271 0.00108 0.00107
Te5 0.00164 -0.00078 -0.00193
Te6 0.00149 0.00055 -0.00051
Er1 0.00021 -0.00094 0.00075
Er2 -0.00130 -0.00105 0.00092
Er3 0.00040 -0.00036 -0.00135
Er4 -0.00007 0.00093 -0.00044
Er5 0.00136 0.00013 -0.00089
Er6 -0.00002 -0.00043 -0.00167

Br14 moved by 0.00295 0.00002 0.01471; energy -204815.324072
Cl1 0.00059 0.00260 0.00036
Cl2 0.00007 0.00089 0.00060
Cl3 -0.00147 0.00063 0.00038
Cl4 -0.00087 0.00030 0.00032
Cl5 0.00131 0.00130 0.00128
Cl6 0.00056 0.00057 -0.00040
Cl7 -0.00057 -0.00088 -0.00014
Cl8 -0.00049 0.00013 0.00125
K1 0.00015 0.00101 0.00004
K2 0.00022 -0.00024 -0.00045
Br1 0.00060 0.00023 0.00093
Br2 -0.00011 0.00129 -0.00006
Br3 -0.00018 -0.00012 0.00079
Br4 0.00036 -0.00042 -0.00012
Br5 -0.00039 0.00078 0.00000
Br6 -0.00275 -0.00608 -0.00010
Br7 -0.00041 0.00049 0.00175
Br8 0.00125 0.00326 0.00182
Br9 0.00147 -0.00025 0.00090
Br10 -0.00058 0.00095 0.00057
Br11 -0.00017 0.00039 -0.00039
Br12 -0.00032 -0.00005 -0.00099
Br13 -0.00103 -0.00062 0.00225
Br14 0.03991 -0.00770 -0.11639
Br15 -0.00012 -0.00009 0.00002
Br16 0.00163 -0.00132 0.00073
Br17 -0.00140 -0.00089 0.00016
Br18 -0.00016 -0.00002 0.00044
Br19 -0.00053 -0.00010 -0.00020
Br20 -0.00045 -0.00117 0.00104
Br21 -0.00247 0.00260 -0.00374
Br22 0.00079 -0.00046 0.00048
Br23 -0.00113 -0.00029 0.00021
Br24 0.00071 -0.00014 0.00049
Br25 -0.00052 -0.00078 -0.00025
Br26 0.00022 -0.00107 -0.00042
Br27 -0.00101 0.00142 -0.00213
Br28 -0.00045 -0.00101 -0.00043
Br29 -0.00934 0.00287 0.00850
Br30 -0.00148 -0.00023 0.00484
Br31 0.00012 0.00057 0.00084
Br32 0.00081 -0.00080 0.00382
Br33 -0.00072 -0.00139 0.00003
Br34 -0.00062 0.00061 0.00016
Br35 -0.00040 0.00165 0.00032
Br36 -0.00119 0.00147 0.00153
Te1 -0.02980 0.00645 0.09743
Te2 -0.00005 0.00048 -0.00438
Te3 0.00170 -0.00070 0.00168
Te4 0.00284 0.00130 -0.00030
Te5 -0.00051 0.00148 -0.00127
Te6 0.00165 0.00174 -0.00066
Er1 0.00395 -0.00403 0.00453
Er2 -0.00054 -0.00016 -0.00161
Er3 0.00141 -0.00223 -0.00005
Er4 -0.00005 -0.00016 -0.00170
Er5 0.00117 -0.00195 -0.00219
Er6 -0.00120 -0.00213 -0.00216

Br14 moved by -0.00295 -0.00002 -0.01471; energy -204815.324059
Cl1 -0.00089 -0.00483 0.00043
Cl2 -0.00049 -0.00007 -0.00011
Cl3 -0.00104 0.00012 -0.00075
Cl4 -0.00075 -0.00014 0.00150
Cl5 0.00068 0.00043 0.00128
Cl6 0.00079 -0.00101 -0.00049
Cl7 -0.00147 -0.00112 0.00181
Cl8 0.00000 -0.00013 -0.00020
K1 0.00035 -0.00043 -0.00019
K2 0.00019 -0.00052 0.00073
Br1 0.00115 -0.00050 0.00022
Br2 -0.00058 0.00044 -0.00037
Br3 -0.00038 0.00025 0.00057
Br4 0.00011 -0.00041 0.00016
Br5 -0.00014 0.00065 -0.00025
Br6 0.00279 0.00464 0.00113
Br7 0.00031 0.00017 0.00046
Br8 0.00035 -0.00381 -0.00129
Br9 0.00062 0.00007 -0.00005
Br10 -0.00081 -0.00144 0.00034
Br11 -0.00032 0.00033 -0.00129
Br12 -0.00017 0.00004 -0.00017
Br13 0.00166 -0.00040 -0.00252
Br14 -0.04247 0.00711 0.12104
Br15 -0.00041 0.00012 0.00134
Br16 -0.00153 0.00337 -0.00027
Br17 -0.00081 -0.00014 -0.00009
Br18 -0.00003 0.00018 -0.00065
Br19 -0.00053 0.00107 0.00021
Br20 -0.00030 -0.00061 0.00017
Br21 0.00421 -0.00255 0.00399
Br22 0.00104 -0.00042 -0.00096
Br23 -0.00113 -0.00002 0.00112
Br24 -0.00008 0.00119 0.00048
Br25 -0.00004 -0.00027 -0.00032
Br26 -0.00156 0.00022 -0.00052
Br27 -0.00003 0.00068 -0.00095
Br28 -0.00110 -0.00146 -0.00144
Br29 0.01028 -0.00238 -0.00936
Br30 0.00084 0.00035 -0.00583
Br31 -0.00078 0.00083 0.00001
Br32 -0.00137 0.00042 -0.00362
Br33 -0.00060 -0.00091 -0.00017
Br34 -0.00067 0.00113 0.00024
Br35 0.00082 -0.00133 -0.00116
Br36 0.00119 -0.00027 -0.00223
Te1 0.03144 -0.00423 -0.10196
Te2 -0.00298 -0.00115 0.00457
Te3 0.00188 -0.00172 -0.00139
Te4 0.00261 0.00081 0.00244
Te5 0.00407 -0.00241 -0.00276
Te6 0.00133 -0.00072 0.00051
Er1 -0.00532 0.00428 -0.00395
Er2 -0.00171 -0.00162 0.00445
Er3 -0.00028 0.00178 -0.00299
Er4 0.00001 0.00179 0.00068
Er5 0.00139 0.00208 0.00028
Er6 0.00070 0.00248 -0.00182

Br15 moved by 0.01500 0.00000 0.00004; energy -204815.324714
Cl1 -0.00015 -0.00110 0.00045
Cl2 -0.00024 0.00045 0.00022
Cl3 -0.00123 0.00040 -0.00061
Cl4 -0.00080 0.00016 0.00102
Cl5 0.00097 0.00088 0.00135
Cl6 0.00072 -0.00027 -0.00041
Cl7 -0.00123 -0.00105 0.00108
Cl8 -0.00024 -0.00006 0.00059
K1 0.00024 0.00035 -0.00003
K2 -0.00006 -0.00069 0.00022
Br1 0.00081 -0.00009 0.00031
Br2 -0.00040 0.00095 -0.00032
Br3 -0.00026 -0.00014 0.00071
Br4 0.00023 -0.00072 0.00009
Br5 -0.00042 0.00088 0.00001
Br6 -0.00002 -0.00066 0.00047
Br7 -0.00006 0.00042 0.00089
Br8 0.00106 -0.00055 0.00049
Br9 0.00113 -0.00021 0.00045
Br10 -0.00089 -0.00028 -0.00034
Br11 -0.00018 0.00060 -0.00059
Br12 -0.00025 -0.00005 -0.00050
Br13 0.00038 -0.00052 -0.00023
Br14 0.00005 -0.00035 -0.00019
Br15 -0.02160 0.00473 0.01484
Br16 0.00472 -0.00154 -0.00771
Br17 -0.00114 -0.00055 -0.00002
Br18 -0.00005 0.00006 -0.00039
Br19 -0.00042 -0.00007 -0.00061
Br20 -0.00072 -0.00046 -0.00271
Br21 0.00051 0.00059 -0.00017
Br22 0.00088 -0.00047 -0.00025
Br23 -0.00234 0.00036 0.00476
Br24 0.00033 0.00050 0.00039
Br25 -0.00032 -0.00055 -0.00036
Br26 -0.00014 -0.00224 0.00747
Br27 -0.00047 0.00289 -0.00170
Br28 -0.00081 -0.00116 -0.00109
Br29 0.00039 0.00023 -0.00035
Br30 -0.00035 0.00002 -0.00061
Br31 -0.00024 0.00073 0.00051
Br32 -0.00037 -0.00021 0.00014
Br33 -0.00050 -0.00067 -0.00011
Br34 0.00071 -0.00045 0.00005
Br35 0.00019 0.00012 -0.00055
Br36 0.00000 0.00054 -0.00029
Te1 -0.00010 0.00102 0.00016
Te2 -0.00174 0.00008 0.00023
Te3 0.00273 -0.00059 -0.00026
Te4 0.00261 -0.00071 0.00133
Te5 0.01702 -0.00128 -0.01601
Te6 0.00154 0.00052 0.00064
Er1 -0.00043 0.00042 0.00078
Er2 -0.00110 -0.00079 0.00136
Er3 0.00089 -0.00030 -0.00179
Er4 0.00001 0.00069 0.00007
Er5 0.00148 -0.00006 -0.00069
Er6 -0.00031 0.00026 -0.00219

Br15 moved by -0.01500 0.00000 -0.00004; energy -204815.324723
Cl1 -0.00014 -0.00113 0.00037
Cl2 -0.00019 0.00037 0.00026
Cl3 -0.00127 0.00035 0.00022
Cl4 -0.00082 0.00000 0.00081
Cl5 0.00101 0.00085 0.00122
Cl6 0.00063 -0.00017 -0.00048
Cl7 -0.00082 -0.00094 0.00059
Cl8 -0.00025 0.00006 0.00047
K1 0.00026 0.00024 -0.00011
K2 0.00048 -0.00007 0.00005
Br1 0.00093 -0.00018 0.00083
Br2 -0.00030 0.00078 -0.00012
Br3 -0.00030 0.00026 0.00065
Br4 0.00024 -0.00011 -0.00004
Br5 -0.00011 0.00056 -0.00026
Br6 0.00004 -0.00082 0.00053
Br7 -0.00005 0.00024 0.00131
Br8 0.00051 0.00007 0.00008
Br9 0.00098 0.00002 0.00041
Br10 -0.00047 -0.00019 0.00121
Br11 -0.00031 0.00013 -0.00109
Br12 -0.00023 0.00004 -0.00066
Br13 0.00025 -0.00050 -0.00007
Br14 0.00020 -0.00048 -0.00052
Br15 0.02092 -0.00471 -0.01322
Br16 -0.00473 0.00369 0.00839
Br17 -0.00108 -0.00048 0.00008
Br18 -0.00014 0.00010 0.00018
Br19 -0.00063 0.00102 0.00060
Br20 -0.00003 -0.00131 0.00382
Br21 0.00120 -0.00052 0.00032
Br22 0.00094 -0.00042 -0.00023
Br23 0.00004 -0.00067 -0.00345
Br24 0.00030 0.00054 0.00058
Br25 -0.00025 -0.00050 -0.00022
Br26 -0.00117 0.00133 -0.00830
Br27 -0.00056 -0.00078 -0.00137
Br28 -0.00073 -0.00131 -0.00079
Br29 0.00038 0.00031 -0.00026
Br30 -0.00026 0.00012 -0.00051
Br31 -0.00042 0.00067 0.00034
Br32 -0.00020 -0.00019 0.00025
Br33 -0.00080 -0.00161 -0.00003
Br34 -0.00198 0.00212 0.00033
Br35 0.00023 0.00022 -0.00030
Br36 0.00001 0.00065 -0.00042
Te1 -0.00089 0.00141 0.00036
Te2 -0.00130 -0.00074 -0.00005
Te3 0.00089 -0.00182 0.00054
Te4 0.00283 0.00277 0.00084
Te5 -0.01325 0.00042 0.01157
Te6 0.00144 0.00051 -0.00076
Er1 -0.00090 -0.00023 -0.00010
Er2 -0.00118 -0.00100 0.00147
Er3 0.00023 -0.00017 -0.00127
Er4 -0.00004 0.00094 -0.00107
Er5 0.00106 0.00018 -0.00117
Er6 -0.00019 0.00009 -0.00181

Br15 moved by 0.00297 0.01470 0.00001; energy -204815.324716
Cl1 -0.00021 -0.00090 0.00040
Cl2 -0.00017 0.00038 0.00031
Cl3 -0.00134 0.00038 -0.00036
Cl4 -0.00070 0.00043 0.00097
Cl5 0.00103 0.00101 0.00123
Cl6 0.00065 -0.00013 -0.00045
Cl7 -0.00124 -0.00109 0.00113
Cl8 -0.00026 0.00017 0.00046
K1 0.00025 0.00027 -0.00004
K2 0.00007 0.00017 -0.00037
Br1 0.00078 -0.00007 0.00043
Br2 -0.00035 0.00098 -0.00026
Br3 -0.00027 -0.00004 0.00074
Br4 -0.00054 -0.00028 0.00104
Br5 -0.00033 0.00075 -0.00012
Br6 -0.00009 -0.00054 0.00041
Br7 -0.00001 0.00031 0.00101
Br8 0.00040 -0.00020 0.00013
Br9 0.00112 -0.00007 0.00046
Br10 -0.00113 -0.00040 -0.00010
Br11 -0.00023 0.00045 -0.00092
Br12 -0.00029 -0.00013 -0.00053
Br13 0.00032 -0.00051 -0.00004
Br14 0.00016 -0.00048 -0.00044
Br15 0.00009 -0.02206 0.00563
Br16 -0.00189 0.00047 0.00450
Br17 -0.00108 -0.00049 0.00001
Br18 -0.00007 0.00008 -0.00024
Br19 -0.00056 0.00038 -0.00010
Br20 -0.00060 -0.00097 -0.00232
Br21 0.00091 0.00343 -0.00095
Br22 0.00104 -0.00036 -0.00019
Br23 -0.00101 0.00063 0.00960
Br24 0.00029 0.00058 0.00046
Br25 -0.00027 -0.00051 -0.00034
Br26 -0.00184 -0.00027 -0.00287
Br27 0.00054 0.00625 -0.00249
Br28 -0.00084 -0.00117 -0.00110
Br29 0.00044 0.00018 -0.00043
Br30 -0.00030 0.00010 -0.00048
Br31 -0.00003 0.00107 0.00072
Br32 -0.00045 -0.00020 0.00003
Br33 -0.00053 -0.00085 -0.00012
Br34 -0.00138 0.00188 0.00059
Br35 0.00013 -0.00007 -0.00049
Br36 -0.00002 0.00075 -0.00040
Te1 0.00028 0.00110 0.00079
Te2 -0.00200 -0.00027 -0.00028
Te3 0.00197 -0.00059 -0.00085
Te4 0.00252 0.00014 0.00155
Te5 0.00440 0.01043 -0.01289
Te6 0.00147 0.00039 0.00023
Er1 -0.00037 0.00135 0.00095
Er2 -0.00113 -0.00132 0.00147
Er3 0.00131 -0.00099 -0.00169
Er4 0.00005 0.00075 -0.00018
Er5 0.00164 -0.00003 -0.00135
Er6 -0.00036 -0.00029 -0.00188

Br15 moved by -0.00297 -0.01470 -0.00001; energy -204815.324718
Cl1 -0.00008 -0.00132 0.00041
Cl2 -0.00025 0.00044 0.00017
Cl3 -0.00117 0.00037 -0.00003
Cl4 -0.00092 -0.00028 0.00086
Cl5 0.00095 0.00072 0.00134
Cl6 0.00069 -0.00031 -0.00043
Cl7 -0.00081 -0.00091 0.00053
Cl8 -0.00023 -0.00017 0.00059
K1 0.00024 0.00031 -0.00009
K2 0.00034 -0.00093 0.00064
Br1 0.00096 -0.00020 0.00071
Br2 -0.00034 0.00075 -0.00018
Br3 -0.00030 0.00016 0.00062
Br4 0.00103 -0.00054 -0.00102
Br5 -0.00021 0.00068 -0.00013
Br6 0.00011 -0.00093 0.00059
Br7 -0.00009 0.00035 0.00118
Br8 0.00118 -0.00029 0.00045
Br9 0.00098 -0.00011 0.00040
Br10 -0.00024 -0.00007 0.00099
Br11 -0.00026 0.00027 -0.00076
Br12 -0.00020 0.00012 -0.00064
Br13 0.00031 -0.00051 -0.00026
Br14 0.00009 -0.00036 -0.00027
Br15 -0.00075 0.02188 -0.00375
Br16 0.00199 0.00154 -0.00402
Br17 -0.00113 -0.00054 0.00006
Br18 -0.00012 0.00008 0.00004
Br19 -0.00050 0.00059 0.00011
Br20 -0.00015 -0.00080 0.00345
Br21 0.00083 -0.00318 0.00106
Br22 0.00078 -0.00052 -0.00029
Br23 -0.00121 -0.00086 -0.00812
Br24 0.00034 0.00046 0.00051
Br25 -0.00030 -0.00054 -0.00024
Br26 0.00050 -0.00055 0.00194
Br27 -0.00164 -0.00435 -0.00054
Br28 -0.00071 -0.00129 -0.00078
Br29 0.00033 0.00037 -0.00019
Br30 -0.00032 0.00003 -0.00064
Br31 -0.00063 0.00033 0.00013
Br32 -0.00012 -0.00019 0.00036
Br33 -0.00078 -0.00144 -0.00002
Br34 0.00010 -0.00015 -0.00020
Br35 0.00029 0.00040 -0.00036
Br36 0.00004 0.00044 -0.00031
Te1 -0.00127 0.00133 -0.00027
Te2 -0.00104 -0.00039 0.00045
Te3 0.00159 -0.00183 0.00117
Te4 0.00292 0.00194 0.00061
Te5 -0.00073 -0.01120 0.00826
Te6 0.00151 0.00063 -0.00036
Er1 -0.00094 -0.00114 -0.00027
Er2 -0.00115 -0.00048 0.00136
Er3 -0.00021 0.00053 -0.00136
Er4 -0.00009 0.00088 -0.00082
Er5 0.00091 0.00016 -0.00052
Er6 -0.00014 0.00065 -0.00212

Br15 moved by 0.00295 0.00002 0.01471; energy -204815.323842
Cl1 -0.00050 -0.00099 -0.00004
Cl2 0.00030 0.00061 0.00099
Cl3 -0.00168 0.00047 0.00207
Cl4 -0.00064 0.00023 0.00030
Cl5 0.00113 0.00093 0.00045
Cl6 0.00039 -0.00059 -0.00106
Cl7 -0.00041 -0.00054 -0.00002
Cl8 -0.00023 0.00025 0.00008
K1 0.00023 0.00017 -0.00044
K2 -0.00018 -0.00077 0.00008
Br1 0.00065 -0.00005 0.00164
Br2 0.00009 0.00079 0.00049
Br3 -0.00032 0.00073 0.00048
Br4 0.00070 0.00101 0.00025
Br5 0.00006 0.00038 0.00008
Br6 -0.00006 -0.00142 0.00049
Br7 -0.00055 0.00031 0.00253
Br8 0.00118 -0.00144 0.00057
Br9 0.00077 0.00038 0.00031
Br10 -0.00208 -0.00170 0.00672
Br11 -0.00036 0.00012 0.00003
Br12 -0.00004 0.00029 -0.00022
Br13 0.00006 -0.00042 0.00036
Br14 0.00049 -0.00047 -0.00107
Br15 0.01027 0.00290 -0.14492
Br16 -0.00468 0.00443 -0.00054
Br17 -0.00103 -0.00041 0.00031
Br18 -0.00033 0.00020 0.00135
Br19 -0.00081 0.00189 0.00188
Br20 0.00009 -0.00233 0.01215
Br21 0.00158 -0.00080 0.00083
Br22 0.00138 -0.00013 -0.00015
Br23 0.00179 0.00660 0.00870
Br24 0.00039 0.00045 0.00081
Br25 -0.00007 -0.00043 0.00007
Br26 0.00421 -0.00443 0.00467
Br27 -0.00148 0.00077 -0.00266
Br28 -0.00017 -0.00130 0.00037
Br29 0.00075 0.00002 -0.00003
Br30 -0.00030 0.00017 -0.00063
Br31 0.00015 0.00152 0.00097
Br32 -0.00004 -0.00057 0.00045
Br33 -0.00151 -0.00336 0.00037
Br34 0.00038 0.00324 0.00130
Br35 0.00000 0.00037 0.00052
Br36 0.00007 0.00085 -0.00086
Te1 -0.00159 0.00345 0.00090
Te2 -0.00195 -0.00215 -0.00087
Te3 0.00129 -0.00656 -0.00127
Te4 0.00391 0.00721 -0.00262
Te5 -0.01301 -0.00855 0.11434
Te6 0.00129 0.00059 -0.00324
Er1 -0.00088 0.00100 -0.00176
Er2 -0.00091 -0.00176 0.00222
Er3 0.00107 -0.00120 0.00085
Er4 -0.00040 0.00033 -0.00395
Er5 0.00185 -0.00044 -0.00423
Er6 -0.00028 0.00017 -0.00042

Br15 moved by -0.00295 -0.00002 -0.01471; energy -204815.323861
Cl1 0.00021 -0.00123 0.00085
Cl2 -0.00072 0.00021 -0.00050
Cl3 -0.00083 0.00029 -0.00243
Cl4 -0.00098 -0.00006 0.00152
Cl5 0.00085 0.00080 0.00211
Cl6 0.00096 0.00014 0.00016
Cl7 -0.00163 -0.00146 0.00168
Cl8 -0.00026 -0.00025 0.00096
K1 0.00026 0.00041 0.00030
K2 0.00059 0.00000 0.00020
Br1 0.00109 -0.00021 -0.00048
Br2 -0.00078 0.00094 -0.00091
Br3 -0.00024 -0.00060 0.00087
Br4 -0.00025 -0.00187 -0.00022
Br5 -0.00058 0.00105 -0.00033
Br6 0.00008 -0.00007 0.00051
Br7 0.00044 0.00035 -0.00032
Br8 0.00039 0.00095 0.00001
Br9 0.00133 -0.00056 0.00055
Br10 0.00074 0.00128 -0.00602
Br11 -0.00012 0.00061 -0.00169
Br12 -0.00044 -0.00030 -0.00094
Br13 0.00056 -0.00060 -0.00065
Br14 -0.00023 -0.00036 0.00035
Br15 -0.00962 -0.00272 0.13833
Br16 0.00472 -0.00234 0.00098
Br17 -0.00118 -0.00062 -0.00024
Br18 0.00013 -0.00004 -0.00154
Br19 -0.00025 -0.00091 -0.00186
Br20 -0.00084 0.00053 -0.01063
Br21 0.00016 0.00085 -0.00066
Br22 0.00045 -0.00075 -0.00033
Br23 -0.00399 -0.00672 -0.00715
Br24 0.00025 0.00059 0.00017
Br25 -0.00049 -0.00061 -0.00064
Br26 -0.00543 0.00346 -0.00540
Br27 0.00043 0.00138 -0.00043
Br28 -0.00137 -0.00116 -0.00222
Br29 0.00003 0.00052 -0.00058
Br30 -0.00032 -0.00003 -0.00050
Br31 -0.00080 -0.00011 -0.00011
Br32 -0.00052 0.00017 -0.00005
Br33 0.00019 0.00104 -0.00051
Br34 -0.00170 -0.00145 -0.00091
Br35 0.00042 -0.00004 -0.00135
Br36 -0.00005 0.00035 0.00015
Te1 0.00055 -0.00100 -0.00038
Te2 -0.00109 0.00146 0.00104
Te3 0.00233 0.00409 0.00153
Te4 0.00155 -0.00501 0.00473
Te5 0.01522 0.00729 -0.11088
Te6 0.00169 0.00045 0.00307
Er1 -0.00042 -0.00077 0.00243
Er2 -0.00137 -0.00004 0.00062
Er3 0.00006 0.00071 -0.00387
Er4 0.00035 0.00129 0.00289
Er5 0.00072 0.00054 0.00227
Er6 -0.00023 0.00018 -0.00355

Br16 moved by 0.01500 0.00000 0.00004; energy -204815.324252
Cl1 -0.00012 -0.00181 0.00035
Cl2 -0.00011 0.00071 0.00030
Cl3 -0.00139 0.00057 0.00005
Cl4 -0.00102 -0.00033 0.00084
Cl5 0.00082 0.00055 0.00129
Cl6 0.00073 -0.00117 -0.00054
Cl7 -0.00099 -0.00126 0.00065
Cl8 -0.00021 -0.00055 0.00070
K1 0.00022 0.00064 -0.00013
K2 0.00062 -0.00105 -0.00315
Br1 0.00076 0.00004 0.00070
Br2 -0.00027 0.00108 -0.00019
Br3 -0.00021 -0.00020 0.00046
Br4 0.00026 -0.00053 -0.00002
Br5 -0.00023 0.00085 0.00007
Br6 -0.00034 -0.00140 0.00068
Br7 -0.00039 0.00077 0.00112
Br8 0.00107 -0.00082 0.00087
Br9 0.00102 -0.00029 0.00036
Br10 -0.00050 0.00032 0.00056
Br11 -0.00017 0.00093 0.00033
Br12 -0.00036 -0.00005 -0.00089
Br13 0.00042 -0.00048 -0.00042
Br14 -0.00075 -0.00047 0.00144
Br15 0.00451 -0.00296 -0.00512
Br16 -0.08398 0.03761 -0.00253
Br17 -0.00129 -0.00072 0.00005
Br18 -0.00013 0.00006 0.00001
Br19 -0.00049 0.00006 -0.00016
Br20 -0.00069 -0.00020 0.00269
Br21 0.00059 0.00010 0.00030
Br22 0.00081 -0.00052 -0.00033
Br23 0.02432 0.00212 0.00389
Br24 0.00045 0.00025 0.00047
Br25 -0.00049 -0.00072 -0.00028
Br26 0.01878 -0.00253 0.00028
Br27 -0.00051 0.00022 -0.00206
Br28 -0.00038 -0.00108 -0.00040
Br29 0.00009 0.00034 0.00021
Br30 -0.00056 -0.00021 -0.00113
Br31 -0.00032 0.00065 0.00049
Br32 -0.00001 -0.00027 0.00047
Br33 -0.00077 -0.00145 0.00021
Br34 -0.00089 0.00033 0.00001
Br35 0.00025 0.00055 -0.00007
Br36 0.00008 0.00010 -0.00029
Te1 0.00087 0.00217 -0.00228
Te2 -0.00194 0.00002 0.00096
Te3 0.00218 -0.00029 0.00122
Te4 0.00279 0.00080 -0.00095
Te5 0.03669 -0.03376 0.00366
Te6 0.00172 0.00119 -0.00013
Er1 -0.00128 -0.00046 -0.00062
Er2 -0.00066 -0.00007 0.00161
Er3 0.00066 0.00143 -0.00131
Er4 -0.00021 0.00010 -0.00090
Er5 0.00131 -0.00075 -0.00127
Er6 -0.00036 0.00185 -0.00212

Br16 moved by -0.01500 0.00000 -0.00004; energy -204815.324265
Cl1 -0.00017 -0.00042 0.00046
Cl2 -0.00031 0.00011 0.00019
Cl3 -0.00112 0.00018 -0.00042
Cl4 -0.00060 0.00048 0.00098
Cl5 0.00116 0.00118 0.00127
Cl6 0.00061 0.00072 -0.00035
Cl7 -0.00105 -0.00074 0.00101
Cl8 -0.00028 0.00054 0.00035
K1 0.00028 -0.00006 -0.00001
K2 -0.00024 0.00025 0.00353
Br1 0.00098 -0.00030 0.00045
Br2 -0.00042 0.00065 -0.00024
Br3 -0.00036 0.00032 0.00089
Br4 0.00021 -0.00030 0.00006
Br5 -0.00030 0.00058 -0.00032
Br6 0.00035 -0.00009 0.00032
Br7 0.00028 -0.00011 0.00109
Br8 0.00051 0.00033 -0.00028
Br9 0.00108 0.00011 0.00050
Br10 -0.00088 -0.00081 0.00035
Br11 -0.00033 -0.00020 -0.00201
Br12 -0.00013 0.00004 -0.00028
Br13 0.00021 -0.00054 0.00012
Br14 0.00101 -0.00038 -0.00214
Br15 -0.00493 0.00288 0.00637
Br16 0.08116 -0.03337 0.00244
Br17 -0.00093 -0.00031 0.00002
Br18 -0.00007 0.00010 -0.00021
Br19 -0.00057 0.00091 0.00017
Br20 -0.00006 -0.00157 -0.00147
Br21 0.00114 -0.00003 -0.00014
Br22 0.00101 -0.00036 -0.00015
Br23 -0.02624 -0.00228 -0.00236
Br24 0.00018 0.00079 0.00050
Br25 -0.00008 -0.00033 -0.00030
Br26 -0.01992 0.00152 -0.00117
Br27 -0.00054 0.00187 -0.00103
Br28 -0.00116 -0.00138 -0.00146
Br29 0.00068 0.00020 -0.00082
Br30 -0.00005 0.00033 0.00000
Br31 -0.00034 0.00076 0.00037
Br32 -0.00055 -0.00013 -0.00008
Br33 -0.00054 -0.00085 -0.00035
Br34 -0.00040 0.00141 0.00039
Br35 0.00016 -0.00021 -0.00077
Br36 -0.00006 0.00108 -0.00042
Te1 -0.00187 0.00028 0.00278
Te2 -0.00111 -0.00069 -0.00078
Te3 0.00141 -0.00211 -0.00091
Te4 0.00266 0.00130 0.00308
Te5 -0.03085 0.03081 -0.00737
Te6 0.00127 -0.00015 -0.00001
Er1 -0.00003 0.00068 0.00130
Er2 -0.00161 -0.00173 0.00122
Er3 0.00046 -0.00188 -0.00173
Er4 0.00016 0.00151 -0.00013
Er5 0.00125 0.00085 -0.00064
Er6 -0.00015 -0.00148 -0.00187

Br16 moved by 0.00297 0.01470 0.00001; energy -204815.324673
Cl1 -0.00016 -0.00054 0.00044
Cl2 -0.00032 0.00011 0.00017
Cl3 -0.00111 0.00019 -0.00041
Cl4 -0.00063 0.00042 0.00097
Cl5 0.00115 0.00116 0.00129
Cl6 0.00059 0.00062 -0.00035
Cl7 -0.00104 -0.00077 0.00098
Cl8 -0.00027 0.00053 0.00035
K1 0.00027 -0.00002 -0.00001
K2 0.00270 0.00231 -0.00537
Br1 0.00099 -0.00029 0.00043
Br2 -0.00044 0.00067 -0.00028
Br3 -0.00033 0.00015 0.00079
Br4 0.00016 -0.00038 0.00008
Br5 -0.00029 0.00059 -0.00031
Br6 0.00032 -0.00020 0.00036
Br7 0.00021 0.00011 0.00081
Br8 0.00055 0.00013 -0.00018
Br9 0.00111 0.00008 0.00050
Br10 -0.00083 -0.00071 0.00033
Br11 -0.00024 -0.00034 -0.00147
Br12 -0.00015 0.00006 -0.00026
Br13 0.00020 -0.00054 0.00016
Br14 0.00036 0.00193 -0.00247
Br15 -0.00191 -0.00057 0.00345
Br16 0.01822 -0.03255 0.00919
Br17 -0.00094 -0.00033 0.00003
Br18 -0.00007 0.00010 -0.00019
Br19 -0.00057 0.00086 0.00015
Br20 -0.00004 -0.00165 -0.00075
Br21 0.00078 -0.00008 0.00003
Br22 0.00106 -0.00035 -0.00012
Br23 0.00397 -0.00735 0.00258
Br24 0.00019 0.00077 0.00050
Br25 -0.00009 -0.00034 -0.00030
Br26 -0.00625 0.00674 -0.00153
Br27 -0.00035 0.00146 -0.00110
Br28 -0.00109 -0.00133 -0.00141
Br29 0.00055 0.00022 -0.00067
Br30 -0.00003 0.00040 0.00002
Br31 -0.00026 0.00083 0.00037
Br32 -0.00061 -0.00012 -0.00015
Br33 -0.00057 -0.00094 -0.00031
Br34 -0.00075 0.00126 0.00015
Br35 0.00018 -0.00017 -0.00074
Br36 -0.00006 0.00104 -0.00045
Te1 -0.00128 0.00044 0.00227
Te2 -0.00138 -0.00054 -0.00095
Te3 0.00174 -0.00204 -0.00085
Te4 0.00278 0.00129 0.00285
Te5 -0.01690 0.02969 -0.00688
Te6 0.00128 -0.00011 -0.00002
Er1 -0.00031 0.00066 0.00124
Er2 -0.00163 -0.00183 0.00124
Er3 0.00042 -0.00166 -0.00177
Er4 0.00004 0.00148 0.00003
Er5 0.00123 0.00081 -0.00059
Er6 -0.00016 -0.00136 -0.00186

Br16 moved by -0.00297 -0.01470 -0.00001; energy -204815.324644
Cl1 -0.00012 -0.00168 0.00037
Cl2 -0.00011 0.00071 0.00032
Cl3 -0.00139 0.00056 0.00004
Cl4 -0.00098 -0.00026 0.00085
Cl5 0.00083 0.00058 0.00127
Cl6 0.00075 -0.00106 -0.00053
Cl7 -0.00100 -0.00122 0.00068
Cl8 -0.00022 -0.00053 0.00070
K1 0.00023 0.00059 -0.00013
K2 -0.00229 -0.00302 0.00569
Br1 0.00075 0.00002 0.00072
Br2 -0.00026 0.00106 -0.00015
Br3 -0.00024 -0.00002 0.00057
Br4 0.00031 -0.00044 -0.00003
Br5 -0.00025 0.00084 0.00006
Br6 -0.00030 -0.00127 0.00064
Br7 -0.00032 0.00055 0.00139
Br8 0.00102 -0.00062 0.00076
Br9 0.00099 -0.00027 0.00036
Br10 -0.00056 0.00021 0.00057
Br11 -0.00025 0.00106 -0.00022
Br12 -0.00034 -0.00007 -0.00090
Br13 0.00042 -0.00048 -0.00045
Br14 -0.00011 -0.00266 0.00169
Br15 0.00136 0.00062 -0.00208
Br16 -0.01862 0.03452 -0.00885
Br17 -0.00127 -0.00070 0.00004
Br18 -0.00012 0.00006 -0.00001
Br19 -0.00049 0.00012 -0.00014
Br20 -0.00071 -0.00014 0.00197
Br21 0.00095 0.00015 0.00012
Br22 0.00077 -0.00053 -0.00035
Br23 -0.00616 0.00703 -0.00124
Br24 0.00044 0.00027 0.00047
Br25 -0.00047 -0.00070 -0.00028
Br26 0.00482 -0.00775 0.00062
Br27 -0.00070 0.00066 -0.00197
Br28 -0.00046 -0.00113 -0.00046
Br29 0.00022 0.00032 0.00005
Br30 -0.00059 -0.00026 -0.00113
Br31 -0.00039 0.00057 0.00048
Br32 0.00004 -0.00028 0.00053
Br33 -0.00074 -0.00136 0.00017
Br34 -0.00055 0.00049 0.00025
Br35 0.00023 0.00050 -0.00011
Br36 0.00007 0.00015 -0.00026
Te1 0.00027 0.00199 -0.00171
Te2 -0.00166 -0.00013 0.00111
Te3 0.00185 -0.00040 0.00114
Te4 0.00267 0.00083 -0.00069
Te5 0.02101 -0.03056 0.00293
Te6 0.00170 0.00113 -0.00012
Er1 -0.00100 -0.00043 -0.00054
Er2 -0.00066 0.00002 0.00159
Er3 0.00071 0.00117 -0.00128
Er4 -0.00008 0.00015 -0.00106
Er5 0.00133 -0.00069 -0.00131
Er6 -0.00035 0.00171 -0.00212

Br16 moved by 0.00295 0.00002 0.01471; energy -204815.324671
Cl1 -0.00022 -0.00133 0.00028
Cl2 -0.00007 0.00054 0.00044
Cl3 -0.00138 0.00046 0.00005
Cl4 -0.00084 -0.00003 0.00075
Cl5 0.00097 0.00077 0.00111
Cl6 0.00063 -0.00055 -0.00059
Cl7 -0.00090 -0.00101 0.00061
Cl8 -0.00022 -0.00005 0.00045
K1 0.00023 0.00041 -0.00018
K2 -0.00486 -0.00410 0.01104
Br1 0.00078 -0.00004 0.00086
Br2 -0.00022 0.00094 -0.00003
Br3 -0.00039 0.00048 0.00061
Br4 0.00021 -0.00039 -0.00004
Br5 -0.00013 0.00066 -0.00005
Br6 -0.00021 -0.00116 0.00056
Br7 -0.00020 0.00026 0.00174
Br8 0.00113 -0.00108 0.00159
Br9 0.00095 0.00001 0.00038
Br10 -0.00063 0.00002 0.00058
Br11 -0.00015 0.00062 -0.00032
Br12 -0.00027 0.00008 -0.00059
Br13 0.00023 -0.00047 -0.00006
Br14 0.00003 -0.00136 0.00047
Br15 -0.00718 0.00528 0.00035
Br16 -0.01849 0.01757 -0.02465
Br17 -0.00115 -0.00056 0.00010
Br18 -0.00015 0.00010 0.00023
Br19 -0.00058 0.00062 0.00036
Br20 0.00040 -0.00195 -0.00013
Br21 0.00091 0.00020 0.00017
Br22 0.00099 -0.00037 -0.00025
Br23 0.00647 0.00114 -0.00025
Br24 0.00038 0.00042 0.00055
Br25 -0.00031 -0.00057 -0.00022
Br26 0.00496 -0.00200 -0.00082
Br27 -0.00067 0.00083 -0.00197
Br28 -0.00058 -0.00122 -0.00053
Br29 0.00037 0.00022 -0.00002
Br30 -0.00029 0.00016 -0.00060
Br31 -0.00031 0.00077 0.00038
Br32 -0.00011 -0.00031 0.00036
Br33 -0.00077 -0.00152 0.00009
Br34 -0.00082 0.00108 0.00024
Br35 0.00020 0.00036 -0.00003
Br36 0.00007 0.00050 -0.00050
Te1 0.00005 0.00225 -0.00070
Te2 -0.00135 -0.00105 -0.00005
Te3 0.00213 -0.00192 0.00021
Te4 0.00266 0.00172 -0.00018
Te5 0.01764 -0.01621 0.01360
Te6 0.00152 0.00075 -0.00075
Er1 -0.00114 0.00007 -0.00051
Er2 -0.00110 -0.00094 0.00169
Er3 0.00066 0.00016 -0.00099
Er4 0.00010 0.00043 -0.00149
Er5 0.00126 -0.00034 -0.00171
Er6 -0.00027 0.00068 -0.00164

Br16 moved by -0.00295 -0.00002 -0.01471; energy -204815.324664
Cl1 -0.00007 -0.00089 0.00053
Cl2 -0.00035 0.00028 0.00005
Cl3 -0.00113 0.00028 -0.00043
Cl4 -0.00077 0.00019 0.00108
Cl5 0.00102 0.00096 0.00146
Cl6 0.00072 0.00012 -0.00029
Cl7 -0.00115 -0.00098 0.00106
Cl8 -0.00027 0.00005 0.00060
K1 0.00026 0.00017 0.00004
K2 0.00500 0.00319 -0.01032
Br1 0.00097 -0.00022 0.00029
Br2 -0.00048 0.00079 -0.00040
Br3 -0.00018 -0.00036 0.00075
Br4 0.00026 -0.00044 0.00008
Br5 -0.00040 0.00077 -0.00020
Br6 0.00023 -0.00031 0.00044
Br7 0.00010 0.00039 0.00046
Br8 0.00043 0.00062 -0.00108
Br9 0.00115 -0.00019 0.00048
Br10 -0.00076 -0.00052 0.00032
Br11 -0.00034 0.00010 -0.00137
Br12 -0.00022 -0.00009 -0.00057
Br13 0.00040 -0.00055 -0.00024
Br14 0.00024 0.00053 -0.00120
Br15 0.00675 -0.00527 0.00096
Br16 0.01864 -0.01528 0.02502
Br17 -0.00107 -0.00047 -0.00003
Br18 -0.00004 0.00006 -0.00044
Br19 -0.00048 0.00036 -0.00035
Br20 -0.00109 0.00012 0.00136
Br21 0.00081 -0.00013 -0.00003
Br22 0.00084 -0.00051 -0.00023
Br23 -0.00873 -0.00150 0.00152
Br24 0.00025 0.00063 0.00043
Br25 -0.00026 -0.00047 -0.00036
Br26 -0.00639 0.00121 -0.00012
Br27 -0.00038 0.00129 -0.00110
Br28 -0.00097 -0.00125 -0.00134
Br29 0.00040 0.00032 -0.00060
Br30 -0.00032 -0.00003 -0.00052
Br31 -0.00034 0.00063 0.00047
Br32 -0.00046 -0.00009 0.00003
Br33 -0.00054 -0.00078 -0.00023
Br34 -0.00047 0.00066 0.00016
Br35 0.00021 -0.00003 -0.00081
Br36 -0.00005 0.00069 -0.00021
Te1 -0.00107 0.00017 0.00125
Te2 -0.00168 0.00038 0.00022
Te3 0.00145 -0.00049 0.00008
Te4 0.00279 0.00040 0.00234
Te5 -0.01394 0.01522 -0.01780
Te6 0.00146 0.00027 0.00061
Er1 -0.00015 0.00015 0.00121
Er2 -0.00118 -0.00086 0.00114
Er3 0.00046 -0.00064 -0.00207
Er4 -0.00014 0.00120 0.00046
Er5 0.00130 0.00047 -0.00019
Er6 -0.00023 -0.00033 -0.00235

Br17 moved by 0.01500 0.00000 0.00004; energy -204815.324217
Cl1 -0.00005 -0.00143 0.00045
Cl2 -0.00019 0.00113 0.00017
Cl3 -0.00147 0.00078 -0.00024
Cl4 -0.00093 -0.00012 0.00115
Cl5 0.00087 0.00066 0.00137
Cl6 0.00075 -0.00046 -0.00043
Cl7 -0.00128 -0.00144 0.00077
Cl8 -0.00008 -0.00056 0.00065
K1 0.00037 0.00101 -0.00264
K2 0.00018 -0.00072 0.00009
Br1 0.00071 0.00013 0.00063
Br2 -0.00035 0.00175 -0.00034
Br3 -0.00062 0.00068 0.00089
Br4 0.00027 -0.00053 0.00017
Br5 -0.00026 0.00084 -0.00016
Br6 0.00009 -0.00049 0.00028
Br7 -0.00004 0.00055 0.00095
Br8 0.00075 -0.00001 0.00022
Br9 0.00126 0.00032 0.00090
Br10 -0.00066 0.00032 0.00064
Br11 -0.00035 0.00041 -0.00114
Br12 -0.00021 -0.00064 0.00026
Br13 -0.00062 -0.00070 0.00161
Br14 0.00027 -0.00044 -0.00069
Br15 -0.00030 0.00005 0.00077
Br16 -0.00013 0.00123 0.00023
Br17 -0.08752 -0.03828 -0.00167
Br18 0.00389 0.00254 -0.00575
Br19 -0.00068 -0.00001 0.00219
Br20 -0.00034 -0.00047 0.00043
Br21 0.00075 0.00013 -0.00003
Br22 0.00060 -0.00054 -0.00008
Br23 -0.00100 0.00011 0.00064
Br24 0.02680 -0.00145 0.00333
Br25 0.01991 0.00120 0.00042
Br26 -0.00087 -0.00021 -0.00046
Br27 -0.00011 0.00092 -0.00104
Br28 -0.00072 -0.00039 -0.00140
Br29 0.00003 0.00062 -0.00103
Br30 -0.00063 -0.00002 -0.00007
Br31 -0.00008 0.00077 0.00069
Br32 -0.00027 -0.00014 0.00027
Br33 -0.00084 -0.00060 -0.00025
Br34 -0.00074 0.00117 0.00047
Br35 0.00027 0.00072 -0.00031
Br36 0.00004 0.00024 -0.00004
Te1 -0.00104 0.00084 0.00133
Te2 -0.00020 -0.00102 -0.00247
Te3 0.00174 -0.00105 -0.00159
Te4 0.00306 0.00016 0.00207
Te5 0.00201 -0.00115 -0.00200
Te6 0.03823 0.03561 0.00423
Er1 -0.00005 -0.00085 0.00054
Er2 -0.00163 -0.00032 0.00060
Er3 0.00031 0.00052 -0.00180
Er4 0.00012 -0.00079 -0.00035
Er5 0.00116 -0.00163 -0.00113
Er6 -0.00018 0.00103 -0.00228

Br17 moved by -0.01500 0.00000 -0.00004; energy -204815.324265
Cl1 -0.00023 -0.00080 0.00036
Cl2 -0.00024 -0.00030 0.00032
Cl3 -0.00104 -0.00003 -0.00013
Cl4 -0.00069 0.00028 0.00067
Cl5 0.00111 0.00106 0.00119
Cl6 0.00060 0.00001 -0.00046
Cl7 -0.00077 -0.00056 0.00089
Cl8 -0.00041 0.00055 0.00040
K1 0.00010 -0.00040 0.00258
K2 0.00024 -0.00004 0.00019
Br1 0.00103 -0.00040 0.00052
Br2 -0.00034 -0.00002 -0.00009
Br3 0.00005 -0.00055 0.00047
Br4 0.00020 -0.00030 -0.00012
Br5 -0.00027 0.00060 -0.00009
Br6 -0.00007 -0.00099 0.00072
Br7 -0.00007 0.00011 0.00126
Br8 0.00083 -0.00048 0.00036
Br9 0.00084 -0.00050 -0.00003
Br10 -0.00073 -0.00081 0.00026
Br11 -0.00014 0.00031 -0.00054
Br12 -0.00029 0.00062 -0.00143
Br13 0.00125 -0.00029 -0.00189
Br14 -0.00001 -0.00039 -0.00003
Br15 -0.00023 -0.00002 0.00060
Br16 0.00023 0.00082 0.00024
Br17 0.08232 0.03496 0.00133
Br18 -0.00400 -0.00229 0.00543
Br19 -0.00038 0.00097 -0.00217
Br20 -0.00040 -0.00131 0.00078
Br21 0.00098 -0.00005 0.00017
Br22 0.00123 -0.00034 -0.00040
Br23 -0.00126 -0.00042 0.00068
Br24 -0.02582 0.00232 -0.00217
Br25 -0.02026 -0.00207 -0.00095
Br26 -0.00047 -0.00063 -0.00048
Br27 -0.00093 0.00119 -0.00203
Br28 -0.00083 -0.00206 -0.00048
Br29 0.00074 -0.00007 0.00040
Br30 0.00001 0.00015 -0.00105
Br31 -0.00057 0.00064 0.00017
Br32 -0.00029 -0.00027 0.00012
Br33 -0.00047 -0.00170 0.00011
Br34 -0.00055 0.00057 -0.00006
Br35 0.00014 -0.00039 -0.00053
Br36 -0.00003 0.00094 -0.00067
Te1 0.00001 0.00159 -0.00079
Te2 -0.00283 0.00034 0.00261
Te3 0.00184 -0.00135 0.00188
Te4 0.00239 0.00195 0.00009
Te5 0.00155 0.00022 -0.00204
Te6 -0.03287 -0.03245 -0.00416
Er1 -0.00125 0.00106 0.00015
Er2 -0.00066 -0.00147 0.00223
Er3 0.00081 -0.00098 -0.00124
Er4 -0.00017 0.00239 -0.00068
Er5 0.00140 0.00173 -0.00079
Er6 -0.00032 -0.00066 -0.00171

Br17 moved by 0.00297 0.01470 0.00001; energy -204815.324414
Cl1 -0.00001 -0.00154 0.00049
Cl2 -0.00019 0.00129 0.00015
Cl3 -0.00152 0.00088 -0.00027
Cl4 -0.00099 -0.00019 0.00124
Cl5 0.00082 0.00060 0.00145
Cl6 0.00080 -0.00052 -0.00038
Cl7 -0.00134 -0.00138 0.00111
Cl8 -0.00007 -0.00069 0.00075
K1 -0.00207 0.00354 0.00402
K2 0.00017 -0.00081 0.00006
Br1 0.00066 0.00022 0.00061
Br2 -0.00034 0.00199 -0.00038
Br3 -0.00074 0.00083 0.00094
Br4 0.00028 -0.00058 0.00022
Br5 -0.00019 0.00079 -0.00018
Br6 0.00008 -0.00060 0.00030
Br7 -0.00003 0.00060 0.00089
Br8 0.00071 0.00004 0.00018
Br9 0.00132 0.00034 0.00098
Br10 -0.00065 0.00052 0.00071
Br11 -0.00037 0.00043 -0.00126
Br12 -0.00020 -0.00096 0.00021
Br13 -0.00042 0.00186 0.00292
Br14 0.00031 -0.00046 -0.00083
Br15 -0.00031 0.00005 0.00081
Br16 -0.00019 0.00129 0.00023
Br17 -0.05492 -0.05143 -0.00844
Br18 0.00285 0.00034 -0.00515
Br19 -0.00085 -0.00038 0.00218
Br20 -0.00033 -0.00037 0.00040
Br21 0.00067 0.00017 -0.00009
Br22 0.00085 -0.00061 -0.00019
Br23 -0.00096 0.00020 0.00064
Br24 0.00564 -0.00760 -0.00006
Br25 0.01328 0.00792 0.00086
Br26 -0.00093 -0.00015 -0.00045
Br27 -0.00002 0.00091 -0.00088
Br28 -0.00089 -0.00047 -0.00152
Br29 -0.00014 0.00111 -0.00147
Br30 -0.00062 -0.00003 -0.00001
Br31 0.00007 0.00079 0.00086
Br32 -0.00033 -0.00004 0.00031
Br33 -0.00065 -0.00059 -0.00008
Br34 -0.00075 0.00120 0.00055
Br35 0.00029 0.00087 -0.00024
Br36 0.00004 0.00014 0.00006
Te1 -0.00091 0.00092 0.00183
Te2 -0.00015 -0.00116 -0.00298
Te3 0.00156 -0.00094 -0.00218
Te4 0.00292 -0.00002 0.00238
Te5 0.00208 -0.00137 -0.00204
Te6 0.03659 0.04573 0.00584
Er1 0.00018 -0.00128 0.00060
Er2 -0.00161 -0.00012 0.00030
Er3 0.00037 0.00076 -0.00215
Er4 0.00021 -0.00115 -0.00021
Er5 0.00114 -0.00215 -0.00118
Er6 -0.00015 0.00130 -0.00247

Br17 moved by -0.00297 -0.01470 -0.00001; energy -204815.324443
Cl1 -0.00028 -0.00068 0.00032
Cl2 -0.00023 -0.00047 0.00034
Cl3 -0.00099 -0.00013 -0.00010
Cl4 -0.00063 0.00035 0.00058
Cl5 0.00117 0.00113 0.00112
Cl6 0.00055 0.00008 -0.00051
Cl7 -0.00071 -0.00061 0.00054
Cl8 -0.00042 0.00069 0.00030
K1 0.00255 -0.00300 -0.00414
K2 0.00024 0.00005 0.00021
Br1 0.00109 -0.00048 0.00053
Br2 -0.00036 -0.00026 -0.00005
Br3 0.00018 -0.00071 0.00041
Br4 0.00020 -0.00024 -0.00018
Br5 -0.00034 0.00064 -0.00007
Br6 -0.00006 -0.00088 0.00070
Br7 -0.00007 0.00005 0.00131
Br8 0.00087 -0.00053 0.00040
Br9 0.00078 -0.00052 -0.00012
Br10 -0.00073 -0.00101 0.00019
Br11 -0.00012 0.00029 -0.00041
Br12 -0.00030 0.00094 -0.00139
Br13 0.00105 -0.00298 -0.00329
Br14 -0.00005 -0.00037 0.00012
Br15 -0.00022 -0.00002 0.00056
Br16 0.00028 0.00076 0.00024
Br17 0.05042 0.04944 0.00834
Br18 -0.00300 -0.00018 0.00488
Br19 -0.00021 0.00135 -0.00216
Br20 -0.00042 -0.00142 0.00082
Br21 0.00106 -0.00009 0.00024
Br22 0.00098 -0.00027 -0.00029
Br23 -0.00131 -0.00051 0.00069
Br24 -0.00513 0.00863 0.00104
Br25 -0.01358 -0.00878 -0.00140
Br26 -0.00040 -0.00070 -0.00048
Br27 -0.00102 0.00120 -0.00220
Br28 -0.00066 -0.00200 -0.00035
Br29 0.00092 -0.00059 0.00088
Br30 0.00001 0.00016 -0.00111
Br31 -0.00073 0.00062 -0.00001
Br32 -0.00023 -0.00035 0.00007
Br33 -0.00067 -0.00172 -0.00006
Br34 -0.00054 0.00054 -0.00015
Br35 0.00012 -0.00054 -0.00060
Br36 -0.00002 0.00105 -0.00078
Te1 -0.00009 0.00150 -0.00132
Te2 -0.00290 0.00046 0.00319
Te3 0.00202 -0.00146 0.00250
Te4 0.00254 0.00216 -0.00025
Te5 0.00147 0.00045 -0.00201
Te6 -0.03148 -0.04372 -0.00576
Er1 -0.00150 0.00151 0.00008
Er2 -0.00067 -0.00169 0.00253
Er3 0.00075 -0.00123 -0.00089
Er4 -0.00025 0.00279 -0.00081
Er5 0.00142 0.00227 -0.00073
Er6 -0.00035 -0.00095 -0.00151

Br17 moved by 0.00295 0.00002 0.01471; energy -204815.324690
Cl1 -0.00001 -0.00124 0.00059
Cl2 -0.00029 0.00061 0.00011
Cl3 -0.00128 0.00047 -0.00034
Cl4 -0.00093 -0.00001 0.00114
Cl5 0.00089 0.00077 0.00156
Cl6 0.00080 -0.00030 -0.00026
Cl7 -0.00115 -0.00092 0.00150
Cl8 -0.00022 -0.00023 0.00079
K1 -0.00377 0.00392 0.00874
K2 0.00019 -0.00049 0.00003
Br1 0.00085 -0.00007 0.00042
Br2 -0.00042 0.00113 -0.00036
Br3 -0.00050 0.00047 0.00076
Br4 0.00035 -0.00033 0.00009
Br5 -0.00026 0.00067 -0.00017
Br6 -0.00010 -0.00115 0.00041
Br7 0.00007 0.00032 0.00091
Br8 0.00069 -0.00034 0.00024
Br9 0.00128 0.00057 0.00147
Br10 -0.00067 -0.00022 0.00040
Br11 -0.00024 0.00029 -0.00082
Br12 -0.00011 -0.00022 -0.00019
Br13 0.00017 0.00067 0.00083
Br14 0.00005 -0.00046 -0.00028
Br15 -0.00032 0.00001 0.00098
Br16 0.00002 0.00106 0.00030
Br17 -0.01922 -0.01596 -0.02152
Br18 -0.00673 -0.00522 -0.00039
Br19 0.00049 0.00181 -0.00053
Br20 -0.00042 -0.00101 0.00093
Br21 0.00094 -0.00003 0.00007
Br22 0.00094 -0.00062 -0.00020
Br23 -0.00108 -0.00006 0.00072
Br24 0.00735 -0.00049 -0.00091
Br25 0.00497 0.00064 -0.00076
Br26 -0.00069 -0.00037 -0.00040
Br27 -0.00033 0.00106 -0.00117
Br28 -0.00088 -0.00105 -0.00130
Br29 0.00044 -0.00005 -0.00023
Br30 -0.00034 0.00010 -0.00029
Br31 -0.00017 0.00080 0.00059
Br32 -0.00027 -0.00024 0.00012
Br33 -0.00081 -0.00139 -0.00006
Br34 -0.00075 0.00125 0.00035
Br35 0.00027 0.00026 -0.00056
Br36 0.00000 0.00042 0.00001
Te1 -0.00032 0.00192 0.00014
Te2 -0.00093 -0.00121 -0.00090
Te3 0.00173 -0.00199 -0.00103
Te4 0.00292 0.00180 0.00106
Te5 0.00180 -0.00067 -0.00266
Te6 0.01645 0.01526 0.01472
Er1 -0.00064 0.00016 0.00060
Er2 -0.00158 -0.00089 0.00062
Er3 0.00067 0.00011 -0.00246
Er4 0.00008 0.00051 -0.00002
Er5 0.00127 -0.00038 -0.00062
Er6 -0.00026 0.00058 -0.00275

Br17 moved by -0.00295 -0.00002 -0.01471; energy -204815.324695
Cl1 -0.00027 -0.00099 0.00022
Cl2 -0.00013 0.00020 0.00038
Cl3 -0.00123 0.00028 -0.00003
Cl4 -0.00069 0.00017 0.00068
Cl5 0.00110 0.00096 0.00101
Cl6 0.00054 -0.00015 -0.00063
Cl7 -0.00089 -0.00107 0.00016
Cl8 -0.00027 0.00023 0.00026
K1 0.00404 -0.00319 -0.00852
K2 0.00023 -0.00027 0.00025
Br1 0.00090 -0.00020 0.00073
Br2 -0.00028 0.00060 -0.00007
Br3 -0.00006 -0.00035 0.00060
Br4 0.00012 -0.00049 -0.00005
Br5 -0.00027 0.00076 -0.00008
Br6 0.00011 -0.00033 0.00059
Br7 -0.00018 0.00034 0.00130
Br8 0.00088 -0.00015 0.00034
Br9 0.00081 -0.00078 -0.00067
Br10 -0.00071 -0.00027 0.00051
Br11 -0.00025 0.00044 -0.00085
Br12 -0.00038 0.00021 -0.00099
Br13 0.00046 -0.00170 -0.00113
Br14 0.00022 -0.00038 -0.00045
Br15 -0.00021 0.00002 0.00038
Br16 0.00007 0.00099 0.00017
Br17 0.01711 0.01475 0.02156
Br18 0.00665 0.00542 0.00012
Br19 -0.00150 -0.00078 0.00056
Br20 -0.00033 -0.00077 0.00028
Br21 0.00079 0.00010 0.00008
Br22 0.00088 -0.00026 -0.00028
Br23 -0.00119 -0.00025 0.00061
Br24 -0.00674 0.00159 0.00183
Br25 -0.00564 -0.00175 0.00019
Br26 -0.00065 -0.00047 -0.00054
Br27 -0.00073 0.00105 -0.00191
Br28 -0.00067 -0.00141 -0.00056
Br29 0.00034 0.00058 -0.00038
Br30 -0.00028 0.00003 -0.00084
Br31 -0.00049 0.00061 0.00027
Br32 -0.00030 -0.00016 0.00026
Br33 -0.00050 -0.00091 -0.00008
Br34 -0.00054 0.00050 0.00005
Br35 0.00015 0.00006 -0.00028
Br36 0.00002 0.00077 -0.00073
Te1 -0.00069 0.00052 0.00040
Te2 -0.00212 0.00056 0.00109
Te3 0.00186 -0.00044 0.00136
Te4 0.00252 0.00031 0.00107
Te5 0.00175 -0.00025 -0.00138
Te6 -0.01340 -0.01425 -0.01503
Er1 -0.00067 0.00006 0.00009
Er2 -0.00069 -0.00091 0.00222
Er3 0.00045 -0.00058 -0.00058
Er4 -0.00013 0.00112 -0.00102
Er5 0.00129 0.00051 -0.00129
Er6 -0.00024 -0.00023 -0.00123

Br18 moved by 0.01500 0.00000 0.00004; energy -204815.324723
Cl1 -0.00016 -0.00113 0.00036
Cl2 -0.00022 0.00039 0.00029
Cl3 -0.00124 0.00030 -0.00010
Cl4 -0.00082 0.00004 0.00053
Cl5 0.00091 0.00081 0.00102
Cl6 0.00065 -0.00031 -0.00054
Cl7 -0.00101 -0.00108 0.00062
Cl8 -0.00031 0.00019 0.00018
K1 0.00000 0.00062 0.00002
K2 0.00021 -0.00041 0.00019
Br1 0.00087 -0.00014 0.00064
Br2 -0.00033 0.00091 -0.00019
Br3 -0.00030 -0.00009 0.00065
Br4 0.00013 -0.00056 0.00011
Br5 -0.00032 0.00106 -0.00008
Br6 0.00003 -0.00054 0.00054
Br7 -0.00025 0.00038 0.00132
Br8 0.00086 -0.00013 0.00031
Br9 0.00179 0.00060 0.00102
Br10 -0.00068 -0.00018 0.00050
Br11 -0.00027 0.00041 -0.00076
Br12 -0.00024 -0.00028 -0.00038
Br13 0.00024 -0.00058 0.00003
Br14 0.00020 -0.00040 -0.00044
Br15 -0.00022 0.00003 0.00044
Br16 0.00002 0.00106 0.00018
Br17 0.00280 0.00162 -0.00749
Br18 -0.02053 -0.00418 0.00948
Br19 -0.00082 0.00004 -0.00306
Br20 -0.00030 -0.00044 0.00010
Br21 0.00083 0.00006 0.00006
Br22 0.00056 -0.00144 -0.00057
Br23 -0.00113 -0.00014 0.00058
Br24 -0.00076 0.00013 0.00456
Br25 0.00059 0.00137 0.00782
Br26 -0.00071 -0.00040 -0.00053
Br27 -0.00056 0.00098 -0.00166
Br28 -0.00074 -0.00301 -0.00109
Br29 0.00033 0.00034 -0.00038
Br30 -0.00030 0.00009 -0.00061
Br31 -0.00044 0.00072 0.00035
Br32 -0.00018 -0.00026 0.00031
Br33 0.00076 -0.00009 -0.00006
Br34 -0.00051 0.00044 0.00017
Br35 0.00020 0.00023 -0.00035
Br36 -0.00002 0.00069 -0.00047
Te1 -0.00075 0.00082 0.00043
Te2 -0.00111 0.00001 0.00000
Te3 0.00164 0.00042 0.00044
Te4 0.00371 0.00044 0.00058
Te5 0.00182 -0.00047 -0.00139
Te6 0.01554 0.00129 -0.01125
Er1 -0.00060 -0.00001 0.00029
Er2 -0.00088 -0.00130 0.00199
Er3 0.00059 -0.00010 -0.00099
Er4 0.00031 0.00092 -0.00075
Er5 0.00121 -0.00003 -0.00113
Er6 -0.00009 0.00030 -0.00181

Br18 moved by -0.01500 0.00000 -0.00004; energy -204815.324727
Cl1 -0.00013 -0.00109 0.00044
Cl2 -0.00020 0.00044 0.00021
Cl3 -0.00127 0.00045 -0.00027
Cl4 -0.00080 0.00011 0.00127
Cl5 0.00108 0.00092 0.00154
Cl6 0.00069 -0.00014 -0.00036
Cl7 -0.00103 -0.00092 0.00103
Cl8 -0.00015 -0.00020 0.00085
K1 0.00050 -0.00004 -0.00016
K2 0.00021 -0.00035 0.00009
Br1 0.00088 -0.00012 0.00051
Br2 -0.00036 0.00082 -0.00023
Br3 -0.00027 0.00022 0.00071
Br4 0.00034 -0.00027 -0.00007
Br5 -0.00022 0.00039 -0.00016
Br6 -0.00001 -0.00093 0.00047
Br7 0.00014 0.00028 0.00089
Br8 0.00072 -0.00036 0.00027
Br9 0.00029 -0.00081 -0.00018
Br10 -0.00070 -0.00031 0.00041
Br11 -0.00022 0.00032 -0.00091
Br12 -0.00025 0.00026 -0.00079
Br13 0.00038 -0.00044 -0.00032
Br14 0.00006 -0.00043 -0.00028
Br15 -0.00031 0.00000 0.00092
Br16 0.00008 0.00099 0.00028
Br17 -0.00510 -0.00273 0.00775
Br18 0.02022 0.00435 -0.00935
Br19 -0.00025 0.00092 0.00297
Br20 -0.00044 -0.00132 0.00109
Br21 0.00090 0.00001 0.00008
Br22 0.00124 0.00056 0.00008
Br23 -0.00114 -0.00017 0.00074
Br24 0.00136 0.00091 -0.00359
Br25 -0.00111 -0.00235 -0.00827
Br26 -0.00063 -0.00045 -0.00041
Br27 -0.00049 0.00113 -0.00142
Br28 -0.00079 0.00054 -0.00077
Br29 0.00044 0.00020 -0.00023
Br30 -0.00032 0.00004 -0.00052
Br31 -0.00022 0.00069 0.00050
Br32 -0.00039 -0.00014 0.00008
Br33 -0.00206 -0.00215 -0.00010
Br34 -0.00077 0.00129 0.00022
Br35 0.00021 0.00010 -0.00048
Br36 0.00004 0.00050 -0.00025
Te1 -0.00026 0.00160 0.00011
Te2 -0.00191 -0.00068 0.00017
Te3 0.00194 -0.00278 -0.00011
Te4 0.00178 0.00167 0.00153
Te5 0.00173 -0.00046 -0.00262
Te6 -0.01239 -0.00033 0.01063
Er1 -0.00071 0.00022 0.00039
Er2 -0.00142 -0.00047 0.00085
Er3 0.00054 -0.00037 -0.00203
Er4 -0.00035 0.00069 -0.00030
Er5 0.00135 0.00014 -0.00079
Er6 -0.00043 0.00004 -0.00213

Br18 moved by 0.00297 0.01470 0.00001; energy -204815.324693
Cl1 -0.00015 -0.00117 0.00039
Cl2 -0.00016 0.00060 0.00024
Cl3 -0.00135 0.00066 -0.00020
Cl4 -0.00078 0.00005 0.00103
Cl5 0.00103 0.00090 0.00135
Cl6 0.00068 -0.00017 -0.00040
Cl7 -0.00108 -0.00106 0.00090
Cl8 0.00002 -0.00005 0.00034
K1 0.00024 0.00095 0.00036
K2 0.00020 -0.00041 0.00012
Br1 0.00083 -0.00003 0.00062
Br2 -0.00033 0.00098 -0.00022
Br3 -0.00018 0.00020 0.00076
Br4 0.00026 -0.00044 0.00007
Br5 0.00066 0.00081 -0.00123
Br6 0.00000 -0.00078 0.00044
Br7 0.00014 0.00020 0.00087
Br8 0.00075 -0.00019 0.00027
Br9 0.00204 0.00047 0.00106
Br10 -0.00068 -0.00008 0.00052
Br11 -0.00018 0.00026 -0.00087
Br12 -0.00027 -0.00006 -0.00035
Br13 0.00026 -0.00061 -0.00003
Br14 0.00013 -0.00042 -0.00047
Br15 -0.00028 0.00002 0.00076
Br16 0.00002 0.00105 0.00025
Br17 0.00202 -0.00030 -0.00721
Br18 -0.00836 -0.02353 0.00000
Br19 -0.00045 0.00033 0.00189
Br20 -0.00032 -0.00083 0.00055
Br21 0.00074 0.00012 0.00003
Br22 0.00039 0.00313 0.00075
Br23 -0.00111 -0.00010 0.00066
Br24 -0.00027 0.00074 -0.00613
Br25 0.00147 0.00039 0.00521
Br26 -0.00067 -0.00042 -0.00043
Br27 -0.00043 0.00108 -0.00138
Br28 -0.00184 0.00332 -0.00012
Br29 0.00035 0.00033 -0.00041
Br30 -0.00033 0.00000 -0.00048
Br31 -0.00025 0.00073 0.00054
Br32 -0.00053 0.00016 -0.00008
Br33 0.00048 0.00015 -0.00051
Br34 -0.00072 0.00104 0.00026
Br35 0.00023 0.00034 -0.00035
Br36 0.00004 0.00045 -0.00032
Te1 -0.00013 0.00115 0.00063
Te2 -0.00214 -0.00027 -0.00040
Te3 0.00193 -0.00154 -0.00037
Te4 0.00252 0.00158 0.00197
Te5 0.00179 -0.00056 -0.00214
Te6 0.00479 0.01143 0.00477
Er1 -0.00064 -0.00034 0.00028
Er2 -0.00124 -0.00001 0.00120
Er3 0.00047 -0.00019 -0.00174
Er4 -0.00061 0.00010 -0.00038
Er5 0.00135 -0.00041 -0.00110
Er6 -0.00034 0.00020 -0.00179

Br18 moved by -0.00297 -0.01470 -0.00001; energy -204815.324690
Cl1 -0.00014 -0.00105 0.00042
Cl2 -0.00026 0.00022 0.00025
Cl3 -0.00116 0.00009 -0.00017
Cl4 -0.00083 0.00011 0.00077
Cl5 0.00096 0.00083 0.00120
Cl6 0.00067 -0.00027 -0.00049
Cl7 -0.00096 -0.00093 0.00075
Cl8 -0.00049 0.00002 0.00068
K1 0.00025 -0.00038 -0.00050
K2 0.00021 -0.00035 0.00016
Br1 0.00091 -0.00023 0.00053
Br2 -0.00037 0.00075 -0.00021
Br3 -0.00039 -0.00009 0.00059
Br4 0.00022 -0.00039 -0.00003
Br5 -0.00118 0.00062 0.00096
Br6 0.00001 -0.00069 0.00056
Br7 -0.00024 0.00045 0.00134
Br8 0.00083 -0.00030 0.00031
Br9 0.00004 -0.00067 -0.00022
Br10 -0.00071 -0.00041 0.00038
Br11 -0.00031 0.00046 -0.00081
Br12 -0.00022 0.00004 -0.00082
Br13 0.00036 -0.00041 -0.00026
Br14 0.00013 -0.00042 -0.00025
Br15 -0.00025 0.00001 0.00060
Br16 0.00007 0.00100 0.00022
Br17 -0.00431 -0.00072 0.00739
Br18 0.00806 0.02381 0.00029
Br19 -0.00061 0.00063 -0.00197
Br20 -0.00043 -0.00094 0.00066
Br21 0.00098 -0.00004 0.00012
Br22 0.00147 -0.00417 -0.00127
Br23 -0.00116 -0.00021 0.00066
Br24 0.00095 0.00028 0.00718
Br25 -0.00200 -0.00145 -0.00569
Br26 -0.00067 -0.00043 -0.00051
Br27 -0.00062 0.00103 -0.00171
Br28 0.00025 -0.00563 -0.00170
Br29 0.00042 0.00020 -0.00021
Br30 -0.00029 0.00013 -0.00064
Br31 -0.00040 0.00066 0.00031
Br32 -0.00004 -0.00056 0.00047
Br33 -0.00174 -0.00242 0.00034
Br34 -0.00056 0.00068 0.00014
Br35 0.00018 -0.00001 -0.00049
Br36 -0.00002 0.00074 -0.00040
Te1 -0.00088 0.00128 -0.00009
Te2 -0.00089 -0.00040 0.00057
Te3 0.00164 -0.00082 0.00070
Te4 0.00293 0.00053 0.00018
Te5 0.00177 -0.00036 -0.00188
Te6 -0.00172 -0.01049 -0.00552
Er1 -0.00067 0.00055 0.00041
Er2 -0.00104 -0.00177 0.00162
Er3 0.00065 -0.00029 -0.00128
Er4 0.00056 0.00151 -0.00066
Er5 0.00121 0.00052 -0.00082
Er6 -0.00017 0.00015 -0.00215

Br18 moved by 0.00295 0.00002 0.01471; energy -204815.323829
Cl1 0.00039 -0.00136 0.00116
Cl2 -0.00062 0.00034 -0.00027
Cl3 -0.00106 0.00026 -0.00086
Cl4 -0.00124 0.00000 0.00340
Cl5 0.00071 0.00079 0.00259
Cl6 0.00116 -0.00021 0.00038
Cl7 -0.00153 -0.00098 0.00245
Cl8 -0.00145 0.00054 0.00469
K1 -0.00013 0.00064 -0.00023
K2 0.00018 -0.00034 -0.00030
Br1 0.00098 -0.00023 -0.00024
Br2 -0.00068 0.00130 -0.00082
Br3 -0.00039 0.00094 0.00068
Br4 0.00057 -0.00005 0.00030
Br5 0.00033 -0.00087 0.00031
Br6 -0.00003 -0.00151 0.00025
Br7 0.00070 -0.00016 0.00020
Br8 0.00049 -0.00078 0.00016
Br9 0.00197 0.00191 0.00106
Br10 -0.00070 -0.00056 0.00010
Br11 0.00005 0.00004 -0.00038
Br12 -0.00032 0.00023 0.00030
Br13 0.00073 -0.00040 -0.00098
Br14 -0.00017 -0.00055 0.00023
Br15 -0.00054 -0.00007 0.00214
Br16 0.00015 0.00092 0.00054
Br17 -0.00584 -0.00401 -0.00063
Br18 0.00596 -0.00286 -0.14508
Br19 -0.00010 0.00213 0.01233
Br20 -0.00062 -0.00228 0.00252
Br21 0.00137 -0.00030 0.00018
Br22 0.00169 0.00085 0.00044
Br23 -0.00104 -0.00006 0.00100
Br24 0.00355 -0.00595 0.00761
Br25 0.00537 0.00358 0.00459
Br26 -0.00045 -0.00049 -0.00010
Br27 0.00021 0.00120 -0.00012
Br28 -0.00169 -0.00103 -0.00207
Br29 0.00040 0.00015 -0.00035
Br30 0.00016 0.00041 -0.00023
Br31 -0.00004 0.00121 0.00074
Br32 0.00022 -0.00109 0.00079
Br33 0.00035 -0.00382 0.00101
Br34 -0.00151 0.00323 0.00066
Br35 0.00027 -0.00010 -0.00095
Br36 -0.00024 0.00034 0.00078
Te1 -0.00095 0.00326 -0.00082
Te2 -0.00270 -0.00323 0.00079
Te3 0.00298 -0.00782 -0.00407
Te4 0.00189 0.00677 -0.00035
Te5 0.00157 -0.00057 -0.00535
Te6 -0.01102 0.00879 0.11850
Er1 -0.00039 0.00113 0.00116
Er2 -0.00133 -0.00222 -0.00115
Er3 0.00009 0.00025 -0.00517
Er4 0.00053 0.00183 0.00196
Er5 0.00128 -0.00002 0.00061
Er6 0.00050 0.00091 -0.00607

Br18 moved by -0.00295 -0.00002 -0.01471; energy -204815.323872
Cl1 -0.00067 -0.00087 -0.00035
Cl2 0.00019 0.00048 0.00076
Cl3 -0.00144 0.00048 0.00048
Cl4 -0.00038 0.00015 -0.00157
Cl5 0.00127 0.00094 -0.00001
Cl6 0.00019 -0.00023 -0.00127
Cl7 -0.00052 -0.00101 -0.00078
Cl8 0.00100 -0.00059 -0.00376
K1 0.00062 -0.00006 0.00010
K2 0.00024 -0.00042 0.00058
Br1 0.00077 -0.00004 0.00138
Br2 -0.00002 0.00043 0.00039
Br3 -0.00017 -0.00081 0.00068
Br4 -0.00009 -0.00077 -0.00026
Br5 -0.00089 0.00235 -0.00058
Br6 0.00005 0.00003 0.00075
Br7 -0.00080 0.00082 0.00201
Br8 0.00109 0.00028 0.00042
Br9 0.00011 -0.00212 -0.00021
Br10 -0.00068 0.00006 0.00080
Br11 -0.00053 0.00068 -0.00128
Br12 -0.00017 -0.00024 -0.00146
Br13 -0.00011 -0.00062 0.00069
Br14 0.00043 -0.00028 -0.00095
Br15 0.00001 0.00010 -0.00076
Br16 -0.00005 0.00113 -0.00007
Br17 0.00357 0.00295 0.00068
Br18 -0.00519 0.00291 0.13663
Br19 -0.00096 -0.00113 -0.01203
Br20 -0.00013 0.00049 -0.00129
Br21 0.00036 0.00037 -0.00003
Br22 0.00015 -0.00171 -0.00089
Br23 -0.00122 -0.00025 0.00033
Br24 -0.00285 0.00682 -0.00644
Br25 -0.00581 -0.00451 -0.00496
Br26 -0.00089 -0.00035 -0.00084
Br27 -0.00126 0.00092 -0.00296
Br28 0.00015 -0.00148 0.00020
Br29 0.00038 0.00039 -0.00027
Br30 -0.00078 -0.00028 -0.00089
Br31 -0.00061 0.00019 0.00012
Br32 -0.00078 0.00068 -0.00040
Br33 -0.00169 0.00147 -0.00115
Br34 0.00021 -0.00147 -0.00026
Br35 0.00015 0.00042 0.00011
Br36 0.00026 0.00084 -0.00149
Te1 -0.00006 -0.00081 0.00135
Te2 -0.00037 0.00256 -0.00064
Te3 0.00061 0.00534 0.00436
Te4 0.00359 -0.00460 0.00244
Te5 0.00198 -0.00036 0.00129
Te6 0.01291 -0.00752 -0.11089
Er1 -0.00091 -0.00090 -0.00046
Er2 -0.00095 0.00044 0.00395
Er3 0.00103 -0.00072 0.00212
Er4 -0.00055 -0.00019 -0.00298
Er5 0.00127 0.00014 -0.00251
Er6 -0.00100 -0.00055 0.00208

Br19 moved by 0.01500 0.00000 0.00004; energy -204815.324660
Cl1 -0.00020 -0.00100 0.00040
Cl2 -0.00020 0.00034 0.00030
Cl3 -0.00123 0.00035 -0.00013
Cl4 -0.00114 0.00012 0.00164
Cl5 0.00110 0.00098 0.00126
Cl6 0.00062 -0.00008 -0.00041
Cl7 0.00047 -0.00080 0.00069
Cl8 -0.00026 0.00002 0.00056
K1 0.00828 -0.00048 -0.00098
K2 0.00022 -0.00034 0.00022
Br1 0.00087 -0.00023 0.00075
Br2 -0.00019 0.00071 -0.00001
Br3 -0.00027 -0.00002 0.00066
Br4 -0.00083 0.00227 0.00108
Br5 -0.00024 0.00074 -0.00013
Br6 0.00126 0.00102 0.00029
Br7 -0.00009 0.00035 0.00117
Br8 0.00111 -0.00011 0.00043
Br9 0.00106 -0.00011 0.00044
Br10 -0.00073 -0.00042 0.00048
Br11 -0.00029 0.00041 -0.00097
Br12 0.00437 -0.00942 0.00064
Br13 0.00033 -0.00049 -0.00022
Br14 0.00026 -0.00029 -0.00039
Br15 -0.00016 -0.00004 0.00038
Br16 0.00009 0.00097 0.00017
Br17 -0.00125 -0.00080 0.00106
Br18 -0.00040 0.00024 0.00047
Br19 -0.02851 0.01124 0.00245
Br20 -0.00034 -0.00081 0.00039
Br21 0.00108 -0.00007 0.00019
Br22 0.00078 -0.00051 -0.00034
Br23 -0.00118 -0.00024 0.00062
Br24 0.00076 -0.00162 -0.00329
Br25 0.00051 0.00052 -0.00425
Br26 -0.00065 -0.00049 -0.00054
Br27 -0.00123 0.00117 -0.00239
Br28 -0.00077 -0.00109 -0.00094
Br29 0.00033 0.00017 -0.00018
Br30 -0.00032 0.00005 -0.00062
Br31 -0.00041 0.00064 0.00036
Br32 0.00010 -0.00079 0.00036
Br33 -0.00051 -0.00085 -0.00015
Br34 0.00009 -0.00137 -0.00019
Br35 0.00017 0.00002 -0.00041
Br36 0.00001 0.00059 -0.00037
Te1 -0.00147 0.00113 -0.00085
Te2 -0.00134 -0.00011 0.00027
Te3 0.00831 -0.00225 -0.00011
Te4 0.00264 0.00058 0.00133
Te5 0.00175 -0.00023 -0.00149
Te6 0.00782 0.00071 0.00435
Er1 -0.00061 0.00075 0.00027
Er2 -0.00118 -0.00092 0.00155
Er3 0.00057 -0.00118 -0.00177
Er4 -0.00007 0.00068 -0.00080
Er5 0.00122 0.00040 -0.00111
Er6 -0.00012 0.00001 -0.00221

Br19 moved by -0.01500 0.00000 -0.00004; energy -204815.324678
Cl1 -0.00009 -0.00123 0.00041
Cl2 -0.00023 0.00048 0.00019
Cl3 -0.00128 0.00040 -0.00024
Cl4 -0.00048 0.00005 0.00018
Cl5 0.00088 0.00075 0.00132
Cl6 0.00072 -0.00036 -0.00047
Cl7 -0.00252 -0.00116 0.00102
Cl8 -0.00024 -0.00002 0.00050
K1 -0.00752 0.00094 0.00075
K2 0.00020 -0.00042 0.00005
Br1 0.00087 -0.00004 0.00039
Br2 -0.00050 0.00102 -0.00042
Br3 -0.00030 0.00015 0.00069
Br4 0.00131 -0.00308 -0.00105
Br5 -0.00029 0.00069 -0.00012
Br6 -0.00126 -0.00254 0.00072
Br7 -0.00001 0.00030 0.00104
Br8 0.00046 -0.00039 0.00015
Br9 0.00104 -0.00007 0.00042
Br10 -0.00066 -0.00008 0.00042
Br11 -0.00019 0.00032 -0.00071
Br12 -0.00490 0.00961 -0.00185
Br13 0.00030 -0.00053 -0.00008
Br14 0.00000 -0.00055 -0.00033
Br15 -0.00037 0.00007 0.00098
Br16 0.00001 0.00108 0.00030
Br17 -0.00095 -0.00022 -0.00103
Br18 0.00019 -0.00006 -0.00059
Br19 0.02717 -0.01034 -0.00230
Br20 -0.00040 -0.00097 0.00082
Br21 0.00065 0.00014 -0.00005
Br22 0.00104 -0.00038 -0.00014
Br23 -0.00108 -0.00007 0.00070
Br24 -0.00014 0.00265 0.00423
Br25 -0.00106 -0.00154 0.00359
Br26 -0.00069 -0.00036 -0.00040
Br27 0.00017 0.00094 -0.00070
Br28 -0.00078 -0.00138 -0.00093
Br29 0.00044 0.00036 -0.00044
Br30 -0.00029 0.00008 -0.00050
Br31 -0.00025 0.00076 0.00049
Br32 -0.00066 0.00038 0.00002
Br33 -0.00079 -0.00145 0.00001
Br34 -0.00136 0.00307 0.00059
Br35 0.00024 0.00031 -0.00043
Br36 0.00000 0.00059 -0.00034
Te1 0.00046 0.00134 0.00138
Te2 -0.00170 -0.00056 -0.00010
Te3 -0.00474 -0.00011 0.00044
Te4 0.00281 0.00154 0.00080
Te5 0.00180 -0.00069 -0.00255
Te6 -0.00477 0.00023 -0.00447
Er1 -0.00069 -0.00052 0.00043
Er2 -0.00110 -0.00088 0.00128
Er3 0.00055 0.00070 -0.00130
Er4 0.00003 0.00095 -0.00022
Er5 0.00134 -0.00028 -0.00079
Er6 -0.00037 0.00035 -0.00180

Br19 moved by 0.00297 0.01470 0.00001; energy -204815.324622
Cl1 0.00013 -0.00190 0.00056
Cl2 -0.00026 0.00080 0.00012
Cl3 -0.00138 0.00057 -0.00034
Cl4 -0.00136 -0.00079 0.00017
Cl5 0.00066 0.00038 0.00156
Cl6 0.00094 -0.00079 -0.00022
Cl7 -0.00197 -0.00271 0.00118
Cl8 -0.00034 -0.00026 0.00095
K1 0.00130 0.00192 0.00072
K2 0.00016 -0.00063 -0.00016
Br1 0.00064 0.00012 0.00013
Br2 -0.00056 0.00136 -0.00058
Br3 -0.00039 0.00049 0.00072
Br4 0.00210 0.00469 0.00090
Br5 -0.00020 0.00064 -0.00016
Br6 0.00207 0.00373 0.00031
Br7 -0.00001 0.00034 0.00096
Br8 0.00156 0.00136 0.00058
Br9 0.00103 0.00013 0.00051
Br10 -0.00035 0.00084 0.00062
Br11 -0.00008 0.00030 -0.00054
Br12 -0.00757 0.00714 -0.00268
Br13 0.00019 -0.00054 0.00013
Br14 0.00066 -0.00001 -0.00105
Br15 -0.00078 0.00001 0.00214
Br16 -0.00036 0.00147 0.00044
Br17 -0.00162 -0.00133 0.00161
Br18 -0.00060 0.00006 0.00177
Br19 0.00472 -0.03622 0.00203
Br20 -0.00044 -0.00100 0.00134
Br21 0.00006 0.00050 0.00000
Br22 0.00128 -0.00027 0.00004
Br23 -0.00087 0.00039 0.00093
Br24 -0.00215 0.00303 0.00734
Br25 -0.00141 -0.00154 -0.00288
Br26 -0.00095 -0.00007 -0.00023
Br27 0.00127 0.00022 0.00040
Br28 -0.00082 -0.00168 -0.00091
Br29 0.00001 0.00055 -0.00028
Br30 -0.00033 0.00009 -0.00039
Br31 -0.00004 0.00093 0.00068
Br32 -0.00077 0.00096 -0.00007
Br33 -0.00074 -0.00159 0.00004
Br34 -0.00320 0.00854 0.00086
Br35 0.00030 0.00094 -0.00014
Br36 0.00004 0.00028 -0.00016
Te1 -0.00037 -0.00278 0.00010
Te2 -0.00188 -0.00138 -0.00065
Te3 0.00238 0.00343 0.00182
Te4 0.00263 0.00199 0.00033
Te5 0.00229 -0.00173 -0.00440
Te6 0.00564 0.00855 -0.01126
Er1 -0.00098 -0.00220 -0.00038
Er2 -0.00108 -0.00080 0.00088
Er3 0.00043 0.00281 -0.00276
Er4 0.00022 0.00067 0.00038
Er5 0.00145 -0.00163 -0.00065
Er6 -0.00030 0.00161 -0.00236

Br19 moved by -0.00297 -0.01470 -0.00001; energy -204815.324614
Cl1 -0.00041 -0.00033 0.00025
Cl2 -0.00017 0.00002 0.00037
Cl3 -0.00113 0.00018 -0.00003
Cl4 -0.00026 0.00095 0.00165
Cl5 0.00133 0.00135 0.00101
Cl6 0.00041 0.00034 -0.00067
Cl7 -0.00009 0.00070 0.00047
Cl8 -0.00016 0.00026 0.00012
K1 -0.00084 -0.00135 -0.00084
K2 0.00025 -0.00013 0.00044
Br1 0.00111 -0.00039 0.00101
Br2 -0.00014 0.00037 0.00014
Br3 -0.00018 -0.00036 0.00064
Br4 -0.00156 -0.00531 -0.00082
Br5 -0.00033 0.00079 -0.00009
Br6 -0.00212 -0.00531 0.00073
Br7 -0.00010 0.00032 0.00124
Br8 0.00001 -0.00186 -0.00001
Br9 0.00107 -0.00031 0.00035
Br10 -0.00103 -0.00134 0.00028
Br11 -0.00041 0.00042 -0.00113
Br12 0.00690 -0.00703 0.00146
Br13 0.00044 -0.00048 -0.00042
Br14 -0.00041 -0.00084 0.00034
Br15 0.00025 0.00002 -0.00076
Br16 0.00046 0.00058 0.00004
Br17 -0.00059 0.00032 -0.00158
Br18 0.00038 0.00013 -0.00187
Br19 -0.00540 0.03652 -0.00229
Br20 -0.00030 -0.00079 -0.00011
Br21 0.00167 -0.00043 0.00014
Br22 0.00055 -0.00061 -0.00051
Br23 -0.00140 -0.00070 0.00040
Br24 0.00285 -0.00202 -0.00648
Br25 0.00085 0.00048 0.00228
Br26 -0.00039 -0.00078 -0.00071
Br27 -0.00231 0.00188 -0.00347
Br28 -0.00073 -0.00080 -0.00096
Br29 0.00077 -0.00001 -0.00034
Br30 -0.00029 0.00004 -0.00073
Br31 -0.00061 0.00048 0.00018
Br32 0.00021 -0.00137 0.00046
Br33 -0.00057 -0.00072 -0.00017
Br34 0.00186 -0.00666 -0.00044
Br35 0.00011 -0.00061 -0.00071
Br36 -0.00003 0.00091 -0.00054
Te1 -0.00064 0.00522 0.00046
Te2 -0.00117 0.00069 0.00082
Te3 0.00105 -0.00533 -0.00118
Te4 0.00281 0.00016 0.00178
Te5 0.00126 0.00081 0.00032
Te6 -0.00266 -0.00768 0.01104
Er1 -0.00032 0.00242 0.00108
Er2 -0.00120 -0.00101 0.00194
Er3 0.00069 -0.00327 -0.00029
Er4 -0.00026 0.00096 -0.00140
Er5 0.00111 0.00175 -0.00124
Er6 -0.00020 -0.00125 -0.00165

Br19 moved by 0.00295 0.00002 0.01471; energy -204815.324597
Cl1 0.00040 -0.00179 0.00107
Cl2 -0.00048 0.00031 -0.00008
Cl3 -0.00111 0.00018 -0.00056
Cl4 -0.00122 -0.00092 0.01024
Cl5 0.00073 0.00072 0.00286
Cl6 0.00121 -0.00038 0.00043
Cl7 -0.00135 -0.00126 0.00233
Cl8 -0.00102 -0.00017 0.00287
K1 0.00136 0.00147 0.00339
K2 0.00014 -0.00050 -0.00047
Br1 0.00083 -0.00017 -0.00022
Br2 -0.00054 0.00075 -0.00063
Br3 -0.00043 0.00068 0.00076
Br4 0.00166 0.00108 -0.00092
Br5 -0.00018 0.00046 -0.00021
Br6 -0.00044 -0.00191 0.00005
Br7 0.00007 0.00010 0.00099
Br8 0.00010 -0.00057 -0.00006
Br9 0.00119 0.00057 0.00071
Br10 -0.00053 -0.00007 -0.00008
Br11 0.00017 0.00011 0.00013
Br12 0.00324 -0.00575 -0.00244
Br13 0.00019 -0.00061 0.00034
Br14 0.00003 -0.00056 -0.00055
Br15 -0.00084 0.00002 0.00261
Br16 -0.00010 0.00119 0.00061
Br17 0.00098 0.00115 -0.00073
Br18 -0.00311 0.00261 0.01261
Br19 -0.00355 0.00417 -0.03722
Br20 -0.00056 -0.00162 0.00224
Br21 0.00074 0.00013 -0.00020
Br22 0.00157 -0.00014 0.00041
Br23 -0.00090 0.00026 0.00100
Br24 -0.00269 0.00478 0.00489
Br25 -0.00507 -0.00308 -0.00058
Br26 -0.00070 -0.00026 -0.00009
Br27 0.00053 0.00090 -0.00008
Br28 -0.00088 -0.00277 -0.00059
Br29 0.00034 0.00044 -0.00102
Br30 -0.00027 0.00018 0.00007
Br31 0.00018 0.00103 0.00090
Br32 -0.00073 0.00001 -0.00006
Br33 -0.00086 -0.00263 0.00035
Br34 -0.00389 0.00995 0.00066
Br35 0.00038 0.00030 -0.00096
Br36 -0.00019 -0.00002 0.00085
Te1 0.00028 0.00223 0.00169
Te2 -0.00216 -0.00215 -0.00130
Te3 0.00408 -0.00966 0.00721
Te4 0.00249 0.00415 -0.00148
Te5 0.00192 -0.00127 -0.00571
Te6 0.00783 -0.00439 0.00393
Er1 -0.00023 -0.00070 0.00159
Er2 -0.00105 -0.00132 -0.00087
Er3 -0.00042 0.00071 -0.00547
Er4 0.00029 0.00220 0.00086
Er5 0.00152 -0.00004 0.00049
Er6 0.00102 0.00185 -0.00656

Br19 moved by -0.00295 -0.00002 -0.01471; energy -204815.324595
Cl1 -0.00070 -0.00043 -0.00027
Cl2 0.00006 0.00051 0.00057
Cl3 -0.00141 0.00057 0.00020
Cl4 -0.00038 0.00103 -0.00807
Cl5 0.00127 0.00102 -0.00030
Cl6 0.00013 -0.00006 -0.00133
Cl7 -0.00067 -0.00073 -0.00069
Cl8 0.00054 0.00016 -0.00184
K1 -0.00092 -0.00090 -0.00355
K2 0.00027 -0.00027 0.00076
Br1 0.00091 -0.00010 0.00137
Br2 -0.00015 0.00098 0.00021
Br3 -0.00014 -0.00056 0.00060
Br4 -0.00118 -0.00194 0.00094
Br5 -0.00035 0.00098 -0.00004
Br6 0.00047 0.00047 0.00095
Br7 -0.00018 0.00056 0.00122
Br8 0.00148 0.00009 0.00064
Br9 0.00091 -0.00077 0.00015
Br10 -0.00086 -0.00042 0.00099
Br11 -0.00067 0.00061 -0.00181
Br12 -0.00376 0.00575 0.00126
Br13 0.00043 -0.00041 -0.00063
Br14 0.00024 -0.00028 -0.00018
Br15 0.00031 0.00001 -0.00126
Br16 0.00020 0.00086 -0.00014
Br17 -0.00324 -0.00221 0.00081
Br18 0.00298 -0.00250 -0.01315
Br19 0.00253 -0.00335 0.03816
Br20 -0.00019 -0.00015 -0.00105
Br21 0.00098 -0.00005 0.00035
Br22 0.00025 -0.00075 -0.00090
Br23 -0.00137 -0.00057 0.00032
Br24 0.00341 -0.00387 -0.00403
Br25 0.00457 0.00207 0.00004
Br26 -0.00065 -0.00058 -0.00085
Br27 -0.00160 0.00121 -0.00303
Br28 -0.00066 0.00032 -0.00128
Br29 0.00043 0.00010 0.00041
Br30 -0.00035 -0.00005 -0.00120
Br31 -0.00084 0.00036 -0.00005
Br32 0.00016 -0.00040 0.00045
Br33 -0.00045 0.00034 -0.00049
Br34 0.00258 -0.00820 -0.00025
Br35 0.00003 0.00003 0.00013
Br36 0.00021 0.00120 -0.00158
Te1 -0.00130 0.00016 -0.00116
Te2 -0.00086 0.00151 0.00148
Te3 -0.00053 0.00752 -0.00670
Te4 0.00297 -0.00207 0.00363
Te5 0.00163 0.00035 0.00171
Te6 -0.00496 0.00554 -0.00508
Er1 -0.00108 0.00091 -0.00092
Er2 -0.00123 -0.00045 0.00372
Er3 0.00153 -0.00122 0.00249
Er4 -0.00034 -0.00059 -0.00192
Er5 0.00104 0.00016 -0.00242
Er6 -0.00152 -0.00151 0.00261

Br20 moved by 0.01500 0.00000 0.00004; energy -204815.324682
Cl1 -0.00013 -0.00106 0.00045
Cl2 -0.00026 0.00030 0.00024
Cl3 -0.00148 0.00034 0.00036
Cl4 -0.00079 0.00010 0.00097
Cl5 0.00093 0.00099 0.00149
Cl6 0.00086 -0.00014 -0.00023
Cl7 -0.00106 -0.00103 0.00089
Cl8 -0.00026 0.00016 0.00057
K1 0.00026 0.00026 0.00000
K2 0.00598 0.00014 -0.00060
Br1 0.00098 -0.00023 0.00051
Br2 -0.00040 0.00076 -0.00015
Br3 0.00073 -0.00135 0.00061
Br4 0.00028 -0.00043 0.00001
Br5 -0.00117 -0.00126 0.00080
Br6 0.00002 -0.00067 0.00049
Br7 0.00235 0.00024 0.00049
Br8 0.00080 -0.00024 0.00029
Br9 0.00134 -0.00023 0.00055
Br10 -0.00071 -0.00029 0.00051
Br11 0.00349 0.00905 0.00044
Br12 -0.00029 -0.00005 -0.00070
Br13 0.00042 -0.00061 -0.00018
Br14 0.00015 -0.00043 -0.00044
Br15 -0.00063 -0.00016 0.00129
Br16 -0.00026 0.00142 0.00104
Br17 -0.00108 -0.00048 -0.00002
Br18 -0.00003 0.00012 -0.00036
Br19 -0.00050 0.00041 -0.00018
Br20 -0.02575 -0.01138 0.00378
Br21 0.00074 0.00009 -0.00001
Br22 0.00109 -0.00036 -0.00014
Br23 -0.00065 0.00206 -0.00319
Br24 0.00028 0.00059 0.00046
Br25 -0.00027 -0.00048 -0.00035
Br26 0.00026 -0.00170 -0.00485
Br27 -0.00053 0.00094 -0.00154
Br28 -0.00129 -0.00133 -0.00172
Br29 0.00038 0.00028 -0.00037
Br30 -0.00035 0.00014 -0.00045
Br31 -0.00005 0.00109 0.00057
Br32 -0.00036 -0.00015 0.00013
Br33 -0.00003 0.00073 -0.00040
Br34 -0.00050 0.00058 0.00012
Br35 0.00021 0.00016 -0.00044
Br36 -0.00002 0.00071 -0.00034
Te1 -0.00033 0.00104 0.00044
Te2 -0.00235 -0.00026 -0.00083
Te3 0.00168 -0.00076 0.00038
Te4 0.00879 0.00238 0.00099
Te5 0.00824 -0.00069 0.00220
Te6 0.00148 0.00032 0.00038
Er1 -0.00068 0.00015 0.00048
Er2 -0.00112 -0.00145 0.00132
Er3 0.00056 -0.00008 -0.00182
Er4 -0.00002 0.00169 -0.00057
Er5 0.00139 0.00017 -0.00117
Er6 -0.00033 -0.00014 -0.00221

Br20 moved by -0.01500 0.00000 -0.00004; energy -204815.324694
Cl1 -0.00016 -0.00117 0.00036
Cl2 -0.00016 0.00052 0.00025
Cl3 -0.00104 0.00041 -0.00073
Cl4 -0.00083 0.00006 0.00085
Cl5 0.00105 0.00074 0.00108
Cl6 0.00048 -0.00030 -0.00066
Cl7 -0.00098 -0.00097 0.00077
Cl8 -0.00023 -0.00016 0.00048
K1 0.00024 0.00032 -0.00014
K2 -0.00540 -0.00078 0.00079
Br1 0.00076 -0.00004 0.00065
Br2 -0.00030 0.00097 -0.00027
Br3 -0.00131 0.00152 0.00076
Br4 0.00020 -0.00039 0.00003
Br5 0.00065 0.00267 -0.00106
Br6 -0.00001 -0.00081 0.00051
Br7 -0.00246 0.00037 0.00178
Br8 0.00078 -0.00026 0.00029
Br9 0.00075 0.00006 0.00031
Br10 -0.00068 -0.00021 0.00041
Br11 -0.00401 -0.00849 -0.00216
Br12 -0.00020 0.00004 -0.00047
Br13 0.00020 -0.00041 -0.00011
Br14 0.00011 -0.00040 -0.00028
Br15 0.00008 0.00017 0.00014
Br16 0.00037 0.00062 -0.00061
Br17 -0.00114 -0.00055 0.00009
Br18 -0.00016 0.00004 0.00016
Br19 -0.00056 0.00056 0.00019
Br20 0.02481 0.00966 -0.00246
Br21 0.00098 -0.00002 0.00016
Br22 0.00074 -0.00052 -0.00034
Br23 -0.00163 -0.00236 0.00448
Br24 0.00036 0.00046 0.00052
Br25 -0.00029 -0.00056 -0.00023
Br26 -0.00158 0.00081 0.00382
Br27 -0.00052 0.00118 -0.00154
Br28 -0.00026 -0.00114 -0.00016
Br29 0.00040 0.00026 -0.00024
Br30 -0.00027 -0.00001 -0.00067
Br31 -0.00060 0.00033 0.00029
Br32 -0.00020 -0.00025 0.00025
Br33 -0.00127 -0.00298 0.00027
Br34 -0.00079 0.00116 0.00028
Br35 0.00020 0.00017 -0.00040
Br36 0.00004 0.00048 -0.00038
Te1 -0.00068 0.00140 0.00009
Te2 -0.00069 -0.00044 0.00100
Te3 0.00190 -0.00166 -0.00009
Te4 -0.00336 -0.00032 0.00118
Te5 -0.00463 -0.00015 -0.00621
Te6 0.00150 0.00070 -0.00052
Er1 -0.00063 0.00007 0.00020
Er2 -0.00115 -0.00037 0.00152
Er3 0.00056 -0.00039 -0.00122
Er4 -0.00002 -0.00005 -0.00047
Er5 0.00118 -0.00006 -0.00076
Er6 -0.00017 0.00049 -0.00177

Br20 moved by 0.00297 0.01470 0.00001; energy -204815.324559
Cl1 -0.00010 -0.00070 0.00053
Cl2 -0.00051 -0.00041 0.00007
Cl3 -0.00081 -0.00044 0.00076
Cl4 -0.00069 0.00027 0.00108
Cl5 0.00116 0.00128 0.00191
Cl6 0.00095 0.00029 0.00008
Cl7 -0.00108 -0.00098 0.00099
Cl8 -0.00056 0.00131 0.00040
K1 0.00029 0.00006 0.00024
K2 0.00176 0.00151 -0.00091
Br1 0.00122 -0.00060 0.00027
Br2 -0.00062 0.00034 -0.00036
Br3 -0.00166 0.00378 0.00060
Br4 0.00022 -0.00048 0.00007
Br5 -0.00208 0.00316 -0.00021
Br6 0.00010 -0.00031 0.00047
Br7 0.00188 -0.00132 0.00030
Br8 0.00080 -0.00004 0.00022
Br9 0.00031 0.00156 0.00018
Br10 -0.00056 -0.00044 0.00002
Br11 0.00785 0.01091 0.00207
Br12 -0.00039 -0.00006 -0.00088
Br13 -0.00014 -0.00018 0.00050
Br14 0.00027 -0.00045 -0.00068
Br15 0.00007 -0.00020 -0.00067
Br16 0.00067 0.00020 -0.00078
Br17 -0.00069 -0.00007 -0.00018
Br18 0.00035 0.00006 -0.00161
Br19 -0.00045 0.00036 -0.00077
Br20 -0.01548 -0.03913 -0.00092
Br21 0.00045 0.00020 -0.00022
Br22 0.00172 0.00003 -0.00014
Br23 0.00172 0.00334 -0.00826
Br24 0.00004 0.00108 0.00023
Br25 -0.00001 -0.00021 -0.00054
Br26 0.00050 -0.00183 0.00073
Br27 -0.00048 0.00061 -0.00153
Br28 -0.00269 -0.00223 -0.00315
Br29 0.00040 0.00030 -0.00050
Br30 0.00004 0.00037 -0.00055
Br31 0.00009 0.00171 0.00071
Br32 -0.00060 0.00004 -0.00007
Br33 0.00245 0.00744 -0.00095
Br34 -0.00054 0.00039 0.00009
Br35 0.00019 -0.00014 -0.00061
Br36 -0.00010 0.00137 -0.00061
Te1 -0.00008 0.00016 0.00106
Te2 -0.00175 -0.00444 -0.00008
Te3 0.00177 -0.00023 0.00088
Te4 0.00386 0.00517 -0.00002
Te5 0.00014 0.00823 0.01054
Te6 0.00103 -0.00079 0.00240
Er1 -0.00072 0.00019 0.00089
Er2 -0.00085 -0.00342 0.00206
Er3 0.00038 -0.00040 -0.00260
Er4 0.00004 0.00406 0.00070
Er5 0.00136 0.00143 -0.00073
Er6 -0.00044 -0.00170 -0.00253

Br20 moved by -0.00297 -0.01470 -0.00001; energy -204815.324582
Cl1 -0.00019 -0.00152 0.00028
Cl2 0.00010 0.00123 0.00043
Cl3 -0.00170 0.00119 -0.00113
Cl4 -0.00093 -0.00011 0.00074
Cl5 0.00083 0.00045 0.00065
Cl6 0.00039 -0.00074 -0.00098
Cl7 -0.00096 -0.00101 0.00067
Cl8 0.00007 -0.00132 0.00064
K1 0.00020 0.00052 -0.00038
K2 -0.00130 -0.00227 0.00121
Br1 0.00052 0.00033 0.00088
Br2 -0.00007 0.00140 -0.00006
Br3 0.00106 -0.00362 0.00077
Br4 0.00026 -0.00035 -0.00003
Br5 0.00160 -0.00182 -0.00004
Br6 -0.00009 -0.00118 0.00053
Br7 -0.00201 0.00199 0.00190
Br8 0.00078 -0.00046 0.00036
Br9 0.00178 -0.00174 0.00068
Br10 -0.00083 -0.00006 0.00090
Br11 -0.00864 -0.01053 -0.00387
Br12 -0.00010 0.00005 -0.00028
Br13 0.00076 -0.00083 -0.00079
Br14 -0.00001 -0.00038 -0.00004
Br15 -0.00064 0.00021 0.00214
Br16 -0.00056 0.00183 0.00123
Br17 -0.00153 -0.00096 0.00025
Br18 -0.00055 0.00011 0.00143
Br19 -0.00061 0.00062 0.00080
Br20 0.01515 0.03831 0.00197
Br21 0.00128 -0.00013 0.00037
Br22 0.00011 -0.00091 -0.00034
Br23 -0.00390 -0.00356 0.00938
Br24 0.00060 -0.00004 0.00075
Br25 -0.00055 -0.00084 -0.00003
Br26 -0.00187 0.00101 -0.00166
Br27 -0.00057 0.00152 -0.00154
Br28 0.00117 -0.00022 0.00131
Br29 0.00037 0.00023 -0.00011
Br30 -0.00065 -0.00024 -0.00058
Br31 -0.00074 -0.00029 0.00015
Br32 0.00004 -0.00044 0.00046
Br33 -0.00385 -0.00994 0.00084
Br34 -0.00076 0.00137 0.00031
Br35 0.00022 0.00047 -0.00022
Br36 0.00012 -0.00018 -0.00010
Te1 -0.00093 0.00229 -0.00054
Te2 -0.00130 0.00378 0.00026
Te3 0.00181 -0.00222 -0.00060
Te4 0.00142 -0.00371 0.00256
Te5 0.00347 -0.00899 -0.01472
Te6 0.00195 0.00182 -0.00259
Er1 -0.00059 0.00005 -0.00021
Er2 -0.00142 0.00163 0.00078
Er3 0.00075 -0.00009 -0.00043
Er4 -0.00009 -0.00247 -0.00174
Er5 0.00121 -0.00133 -0.00121
Er6 -0.00007 0.00206 -0.00144

Br20 moved by 0.00295 0.00002 0.01471; energy -204815.324604
Cl1 -0.00042 -0.00098 0.00008
Cl2 0.00041 0.00108 0.00106
Cl3 -0.00187 0.00145 0.00831
Cl4 -0.00065 0.00032 0.00055
Cl5 0.00099 0.00089 0.00041
Cl6 0.00045 -0.00001 -0.00093
Cl7 -0.00093 -0.00076 0.00073
Cl8 -0.00009 -0.00026 -0.00015
K1 0.00019 0.00036 -0.00065
K2 0.00100 -0.00160 0.00381
Br1 0.00059 0.00008 0.00207
Br2 0.00021 0.00101 0.00064
Br3 -0.00053 0.00087 0.00025
Br4 0.00023 -0.00021 -0.00010
Br5 0.00139 -0.00050 -0.00116
Br6 -0.00013 -0.00132 0.00055
Br7 -0.00031 0.00025 0.00299
Br8 0.00087 -0.00084 0.00051
Br9 0.00041 0.00017 0.00010
Br10 -0.00184 -0.00056 0.00318
Br11 0.00284 0.00614 -0.00271
Br12 0.00013 0.00024 0.00033
Br13 0.00022 -0.00040 -0.00027
Br14 0.00003 -0.00033 0.00008
Br15 -0.00352 -0.00223 0.01267
Br16 0.00201 -0.00065 -0.00075
Br17 -0.00128 -0.00068 0.00039
Br18 -0.00057 0.00013 0.00184
Br19 -0.00074 0.00124 0.00164
Br20 -0.00221 -0.00500 -0.03717
Br21 0.00150 -0.00020 0.00066
Br22 0.00080 -0.00052 -0.00049
Br23 -0.00414 -0.00444 0.00517
Br24 0.00055 0.00012 0.00082
Br25 -0.00030 -0.00064 0.00009
Br26 -0.00553 0.00222 -0.00057
Br27 -0.00059 0.00260 -0.00118
Br28 0.00010 -0.00094 0.00043
Br29 0.00047 0.00010 0.00027
Br30 -0.00035 -0.00007 -0.00119
Br31 -0.00075 0.00046 0.00018
Br32 0.00016 -0.00055 0.00061
Br33 -0.00404 -0.01010 0.00052
Br34 -0.00080 0.00226 0.00061
Br35 -0.00006 0.00066 0.00077
Br36 0.00018 0.00051 -0.00092
Te1 -0.00115 0.00290 -0.00093
Te2 -0.00080 -0.00121 0.00124
Te3 0.00169 -0.00425 -0.00242
Te4 0.00493 0.00985 0.00812
Te5 0.00816 0.00462 0.00326
Te6 0.00161 0.00130 -0.00372
Er1 -0.00044 0.00089 -0.00153
Er2 -0.00073 -0.00010 0.00266
Er3 0.00089 -0.00165 -0.00008
Er4 -0.00091 -0.00023 -0.00472
Er5 0.00273 -0.00167 -0.00566
Er6 -0.00005 0.00018 -0.00036

Br20 moved by -0.00295 -0.00002 -0.01471; energy -204815.324583
Cl1 0.00014 -0.00125 0.00073
Cl2 -0.00085 -0.00026 -0.00059
Cl3 -0.00063 -0.00066 -0.00839
Cl4 -0.00097 -0.00016 0.00128
Cl5 0.00100 0.00084 0.00216
Cl6 0.00090 -0.00044 0.00005
Cl7 -0.00112 -0.00124 0.00094
Cl8 -0.00040 0.00025 0.00120
K1 0.00030 0.00022 0.00052
K2 -0.00063 0.00085 -0.00356
Br1 0.00116 -0.00035 -0.00094
Br2 -0.00091 0.00071 -0.00108
Br3 -0.00003 -0.00078 0.00111
Br4 0.00024 -0.00062 0.00014
Br5 -0.00191 0.00196 0.00089
Br6 0.00014 -0.00015 0.00045
Br7 0.00024 0.00039 -0.00081
Br8 0.00071 0.00035 0.00007
Br9 0.00169 -0.00036 0.00076
Br10 0.00048 0.00008 -0.00230
Br11 -0.00336 -0.00543 0.00101
Br12 -0.00062 -0.00025 -0.00151
Br13 0.00041 -0.00062 -0.00003
Br14 0.00023 -0.00051 -0.00080
Br15 0.00307 0.00231 -0.01163
Br16 -0.00195 0.00273 0.00124
Br17 -0.00094 -0.00035 -0.00032
Br18 0.00038 0.00003 -0.00206
Br19 -0.00032 -0.00028 -0.00165
Br20 0.00146 0.00338 0.03944
Br21 0.00022 0.00027 -0.00052
Br22 0.00102 -0.00036 0.00001
Br23 0.00196 0.00426 -0.00395
Br24 0.00009 0.00093 0.00015
Br25 -0.00026 -0.00041 -0.00067
Br26 0.00426 -0.00311 -0.00033
Br27 -0.00045 -0.00051 -0.00190
Br28 -0.00166 -0.00152 -0.00234
Br29 0.00030 0.00044 -0.00089
Br30 -0.00027 0.00020 0.00008
Br31 0.00009 0.00093 0.00067
Br32 -0.00073 0.00016 -0.00022
Br33 0.00271 0.00780 -0.00065
Br34 -0.00050 -0.00053 -0.00022
Br35 0.00048 -0.00033 -0.00162
Br36 -0.00016 0.00067 0.00021
Te1 0.00015 -0.00049 0.00145
Te2 -0.00225 0.00058 -0.00107
Te3 0.00190 0.00187 0.00274
Te4 0.00049 -0.00798 -0.00579
Te5 -0.00470 -0.00569 -0.00838
Te6 0.00137 -0.00028 0.00362
Er1 -0.00087 -0.00069 0.00223
Er2 -0.00155 -0.00169 0.00015
Er3 0.00022 0.00119 -0.00299
Er4 0.00086 0.00189 0.00375
Er5 -0.00016 0.00179 0.00378
Er6 -0.00046 0.00017 -0.00365

Br21 moved by 0.01500 0.00000 0.00004; energy -204815.324425
Cl1 -0.00024 -0.00145 0.00022
Cl2 -0.00038 0.00034 0.00006
Cl3 -0.00104 0.00013 -0.00042
Cl4 -0.00094 -0.00025 0.00054
Cl5 0.00095 0.00075 0.00111
Cl6 0.00062 -0.00050 -0.00057
Cl7 -0.00111 -0.00132 0.00070
Cl8 -0.00027 0.00008 0.00039
K1 0.00039 0.00110 -0.00037
K2 0.00011 -0.00038 -0.00010
Br1 0.00104 -0.00029 0.00052
Br2 -0.00046 0.00050 -0.00031
Br3 -0.00037 0.00037 0.00067
Br4 0.00007 -0.00056 0.00004
Br5 -0.00016 0.00063 -0.00014
Br6 -0.00212 -0.00227 -0.00029
Br7 0.00003 0.00024 0.00106
Br8 0.01068 0.00051 -0.00066
Br9 0.00096 0.00008 0.00038
Br10 -0.00042 -0.00082 -0.00078
Br11 -0.00025 0.00033 -0.00071
Br12 -0.00022 -0.00014 -0.00072
Br13 0.00029 -0.00051 -0.00029
Br14 0.00501 -0.00099 -0.00472
Br15 -0.00061 0.00014 0.00146
Br16 -0.00023 0.00100 0.00034
Br17 -0.00122 -0.00069 0.00013
Br18 -0.00013 -0.00003 0.00042
Br19 -0.00031 -0.00037 -0.00015
Br20 -0.00049 -0.00128 0.00128
Br21 -0.06083 0.02378 -0.00852
Br22 0.00108 -0.00035 -0.00029
Br23 -0.00172 -0.00114 0.00134
Br24 0.00078 -0.00046 0.00060
Br25 -0.00059 -0.00085 -0.00026
Br26 -0.00037 -0.00073 -0.00038
Br27 -0.00047 0.00053 -0.00168
Br28 -0.00080 -0.00154 -0.00085
Br29 -0.00189 0.00215 0.00038
Br30 -0.00027 0.00011 -0.00081
Br31 -0.00023 0.00091 0.00049
Br32 0.02066 0.00106 0.00518
Br33 -0.00078 -0.00153 0.00000
Br34 -0.00048 0.00027 0.00008
Br35 0.00221 -0.00006 -0.00483
Br36 0.00002 0.00067 -0.00056
Te1 0.02851 -0.01505 0.01564
Te2 -0.00173 -0.00106 0.00027
Te3 0.00177 0.00050 0.00083
Te4 0.00273 0.00197 0.00073
Te5 0.00215 0.00091 -0.00346
Te6 0.00142 0.00184 -0.00066
Er1 -0.00084 -0.00861 -0.00129
Er2 -0.00097 -0.00115 0.00164
Er3 0.00051 0.00071 -0.00115
Er4 -0.00006 0.00130 -0.00034
Er5 0.00114 0.00105 0.00011
Er6 -0.00010 0.00044 -0.00131

Br21 moved by -0.01500 0.00000 -0.00004; energy -204815.324389
Cl1 -0.00004 -0.00078 0.00060
Cl2 -0.00004 0.00048 0.00043
Cl3 -0.00148 0.00062 0.00005
Cl4 -0.00068 0.00041 0.00129
Cl5 0.00103 0.00098 0.00146
Cl6 0.00072 0.00005 -0.00031
Cl7 -0.00094 -0.00067 0.00096
Cl8 -0.00022 -0.00008 0.00066
K1 0.00010 -0.00053 0.00023
K2 0.00030 -0.00038 0.00038
Br1 0.00070 0.00003 0.00063
Br2 -0.00024 0.00124 -0.00012
Br3 -0.00019 -0.00025 0.00069
Br4 0.00040 -0.00026 0.00000
Br5 -0.00037 0.00080 -0.00011
Br6 0.00218 0.00082 0.00131
Br7 -0.00013 0.00042 0.00114
Br8 -0.00899 -0.00107 0.00112
Br9 0.00114 -0.00026 0.00048
Br10 -0.00099 0.00034 0.00172
Br11 -0.00024 0.00039 -0.00097
Br12 -0.00027 0.00013 -0.00045
Br13 0.00033 -0.00051 0.00000
Br14 -0.00484 0.00023 0.00408
Br15 0.00009 -0.00008 -0.00012
Br16 0.00032 0.00106 0.00013
Br17 -0.00099 -0.00034 -0.00006
Br18 -0.00006 0.00020 -0.00063
Br19 -0.00075 0.00136 0.00017
Br20 -0.00025 -0.00049 -0.00008
Br21 0.06465 -0.02515 0.01008
Br22 0.00074 -0.00053 -0.00020
Br23 -0.00056 0.00084 -0.00004
Br24 -0.00015 0.00151 0.00038
Br25 0.00003 -0.00020 -0.00032
Br26 -0.00098 -0.00011 -0.00056
Br27 -0.00058 0.00159 -0.00140
Br28 -0.00074 -0.00092 -0.00102
Br29 0.00267 -0.00163 -0.00098
Br30 -0.00035 0.00002 -0.00032
Br31 -0.00043 0.00049 0.00036
Br32 -0.02151 -0.00134 -0.00503
Br33 -0.00053 -0.00076 -0.00014
Br34 -0.00081 0.00148 0.00032
Br35 -0.00178 0.00039 0.00401
Br36 0.00000 0.00051 -0.00015
Te1 -0.03148 0.01867 -0.01596
Te2 -0.00131 0.00039 -0.00008
Te3 0.00181 -0.00294 -0.00054
Te4 0.00272 0.00014 0.00142
Te5 0.00141 -0.00185 -0.00054
Te6 0.00157 -0.00083 0.00052
Er1 -0.00036 0.00891 0.00163
Er2 -0.00130 -0.00064 0.00119
Er3 0.00061 -0.00119 -0.00189
Er4 0.00002 0.00031 -0.00068
Er5 0.00143 -0.00094 -0.00203
Er6 -0.00041 -0.00008 -0.00269

Br21 moved by 0.00297 0.01470 0.00001; energy -204815.324702
Cl1 -0.00010 -0.00107 0.00051
Cl2 -0.00008 0.00042 0.00041
Cl3 -0.00149 0.00053 0.00012
Cl4 -0.00085 0.00009 0.00102
Cl5 0.00097 0.00088 0.00137
Cl6 0.00072 -0.00018 -0.00038
Cl7 -0.00102 -0.00072 0.00101
Cl8 -0.00022 -0.00007 0.00055
K1 0.00027 -0.00025 0.00027
K2 0.00022 -0.00037 0.00015
Br1 0.00072 -0.00005 0.00067
Br2 -0.00024 0.00115 -0.00003
Br3 -0.00025 -0.00005 0.00067
Br4 0.00034 -0.00036 0.00000
Br5 -0.00031 0.00075 -0.00011
Br6 -0.00427 0.00320 -0.00177
Br7 -0.00013 0.00038 0.00122
Br8 -0.00048 -0.00289 0.00146
Br9 0.00107 -0.00016 0.00042
Br10 -0.00173 0.00170 0.00392
Br11 -0.00024 0.00037 -0.00084
Br12 -0.00025 0.00004 -0.00054
Br13 0.00035 -0.00051 -0.00017
Br14 -0.00041 -0.00073 0.00164
Br15 0.00020 0.00315 -0.00009
Br16 0.00006 0.00089 0.00040
Br17 -0.00104 -0.00044 -0.00003
Br18 -0.00008 0.00013 -0.00034
Br19 -0.00059 0.00080 0.00008
Br20 -0.00035 -0.00082 0.00050
Br21 0.01248 -0.02655 0.01326
Br22 0.00086 -0.00047 -0.00026
Br23 -0.00154 0.00034 -0.00107
Br24 0.00014 0.00088 0.00053
Br25 -0.00015 -0.00037 -0.00032
Br26 -0.00076 -0.00039 -0.00050
Br27 -0.00055 0.00128 -0.00149
Br28 -0.00072 -0.00105 -0.00092
Br29 0.00028 -0.00096 -0.00088
Br30 -0.00030 0.00006 -0.00055
Br31 -0.00036 0.00066 0.00039
Br32 -0.00024 0.00155 -0.00370
Br33 -0.00062 -0.00104 -0.00008
Br34 -0.00071 0.00112 0.00026
Br35 0.00003 0.00049 0.00032
Br36 0.00010 0.00049 -0.00040
Te1 -0.00785 0.01630 -0.00683
Te2 -0.00151 -0.00009 0.00018
Te3 0.00171 -0.00196 -0.00007
Te4 0.00275 0.00076 0.00106
Te5 0.00180 -0.00030 -0.00135
Te6 0.00144 -0.00006 0.00021
Er1 0.00200 0.00421 -0.00412
Er2 -0.00122 -0.00082 0.00152
Er3 0.00067 -0.00053 -0.00185
Er4 -0.00004 0.00050 -0.00080
Er5 0.00185 -0.00017 -0.00235
Er6 -0.00036 0.00026 -0.00232

Br21 moved by -0.00297 -0.01470 -0.00001; energy -204815.324695
Cl1 -0.00018 -0.00116 0.00030
Cl2 -0.00034 0.00040 0.00008
Cl3 -0.00102 0.00022 -0.00050
Cl4 -0.00077 0.00006 0.00080
Cl5 0.00101 0.00085 0.00120
Cl6 0.00063 -0.00027 -0.00051
Cl7 -0.00102 -0.00127 0.00065
Cl8 -0.00027 0.00006 0.00050
K1 0.00023 0.00083 -0.00040
K2 0.00019 -0.00039 0.00012
Br1 0.00102 -0.00022 0.00047
Br2 -0.00045 0.00059 -0.00041
Br3 -0.00032 0.00018 0.00068
Br4 0.00013 -0.00047 0.00004
Br5 -0.00022 0.00068 -0.00014
Br6 0.00414 -0.00448 0.00269
Br7 0.00003 0.00027 0.00099
Br8 0.00202 0.00241 -0.00092
Br9 0.00103 -0.00002 0.00044
Br10 0.00036 -0.00223 -0.00310
Br11 -0.00025 0.00035 -0.00083
Br12 -0.00024 -0.00005 -0.00063
Br13 0.00028 -0.00051 -0.00012
Br14 0.00066 -0.00011 -0.00238
Br15 -0.00076 -0.00328 0.00148
Br16 0.00004 0.00116 0.00006
Br17 -0.00118 -0.00059 0.00010
Br18 -0.00012 0.00003 0.00014
Br19 -0.00047 0.00017 -0.00007
Br20 -0.00040 -0.00097 0.00072
Br21 -0.01058 0.02682 -0.01333
Br22 0.00096 -0.00041 -0.00022
Br23 -0.00073 -0.00066 0.00242
Br24 0.00050 0.00015 0.00044
Br25 -0.00042 -0.00068 -0.00025
Br26 -0.00058 -0.00046 -0.00044
Br27 -0.00050 0.00082 -0.00159
Br28 -0.00082 -0.00141 -0.00095
Br29 0.00049 0.00150 0.00026
Br30 -0.00032 0.00007 -0.00058
Br31 -0.00029 0.00075 0.00047
Br32 -0.00020 -0.00191 0.00403
Br33 -0.00069 -0.00127 -0.00006
Br34 -0.00058 0.00062 0.00014
Br35 0.00037 -0.00014 -0.00111
Br36 -0.00008 0.00071 -0.00031
Te1 0.00687 -0.01402 0.00744
Te2 -0.00153 -0.00059 -0.00001
Te3 0.00187 -0.00045 0.00038
Te4 0.00270 0.00136 0.00107
Te5 0.00176 -0.00061 -0.00269
Te6 0.00154 0.00109 -0.00035
Er1 -0.00342 -0.00409 0.00511
Er2 -0.00106 -0.00098 0.00131
Er3 0.00045 0.00006 -0.00120
Er4 -0.00001 0.00111 -0.00023
Er5 0.00070 0.00026 0.00045
Er6 -0.00014 0.00010 -0.00166

Br21 moved by 0.00295 0.00002 0.01471; energy -204815.324267
Cl1 -0.00016 -0.00093 0.00036
Cl2 0.00006 0.00072 0.00046
Cl3 -0.00157 0.00081 0.00033
Cl4 -0.00078 0.00011 0.00075
Cl5 0.00107 0.00097 0.00130
Cl6 0.00062 -0.00013 -0.00044
Cl7 -0.00091 -0.00095 0.00056
Cl8 -0.00035 0.00003 0.00079
K1 0.00043 0.00066 0.00011
K2 0.00013 -0.00034 -0.00029
Br1 0.00059 0.00014 0.00061
Br2 -0.00010 0.00134 -0.00003
Br3 -0.00021 -0.00001 0.00074
Br4 0.00033 -0.00043 -0.00004
Br5 -0.00031 0.00075 -0.00005
Br6 -0.00152 -0.00140 -0.00102
Br7 -0.00029 0.00043 0.00153
Br8 0.00131 0.00084 -0.00181
Br9 0.00124 -0.00016 0.00065
Br10 -0.00080 0.00297 0.00239
Br11 -0.00020 0.00037 -0.00055
Br12 -0.00030 -0.00006 -0.00084
Br13 0.00000 -0.00053 0.00058
Br14 -0.00327 0.00202 -0.00422
Br15 -0.00058 -0.00091 0.00163
Br16 0.00021 0.00093 0.00031
Br17 -0.00123 -0.00069 0.00007
Br18 -0.00011 0.00001 0.00011
Br19 -0.00037 0.00022 -0.00032
Br20 -0.00048 -0.00125 0.00135
Br21 -0.02044 0.01976 -0.07893
Br22 0.00091 -0.00041 0.00009
Br23 -0.00081 -0.00258 0.00434
Br24 0.00059 0.00009 0.00049
Br25 -0.00040 -0.00066 -0.00031
Br26 -0.00031 -0.00074 -0.00037
Br27 -0.00068 0.00089 -0.00179
Br28 -0.00056 -0.00104 -0.00063
Br29 0.00451 -0.00167 0.00154
Br30 -0.00059 -0.00007 -0.00022
Br31 -0.00005 0.00070 0.00066
Br32 0.00266 -0.00302 0.00216
Br33 -0.00074 -0.00141 0.00003
Br34 -0.00060 0.00062 0.00015
Br35 -0.00104 0.00197 0.00489
Br36 -0.00035 0.00085 0.00026
Te1 0.03199 -0.01652 0.03288
Te2 -0.00148 -0.00012 -0.00160
Te3 0.00171 -0.00067 0.00107
Te4 0.00284 0.00147 0.00014
Te5 0.00172 0.00088 -0.00356
Te6 0.00145 0.00126 -0.00012
Er1 -0.01334 -0.00123 0.04008
Er2 -0.00087 -0.00067 0.00015
Er3 0.00058 -0.00044 -0.00121
Er4 -0.00003 0.00007 -0.00118
Er5 0.00108 -0.00230 -0.00196
Er6 -0.00018 -0.00054 -0.00206

Br21 moved by -0.00295 -0.00002 -0.01471; energy -204815.324249
Cl1 -0.00013 -0.00130 0.00045
Cl2 -0.00049 0.00010 0.00004
Cl3 -0.00094 -0.00007 -0.00070
Cl4 -0.00083 0.00005 0.00107
Cl5 0.00091 0.00076 0.00127
Cl6 0.00072 -0.00032 -0.00045
Cl7 -0.00114 -0.00105 0.00110
Cl8 -0.00014 -0.00003 0.00026
K1 0.00006 -0.00007 -0.00025
K2 0.00029 -0.00043 0.00056
Br1 0.00116 -0.00041 0.00054
Br2 -0.00060 0.00039 -0.00039
Br3 -0.00035 0.00014 0.00062
Br4 0.00015 -0.00039 0.00008
Br5 -0.00022 0.00069 -0.00020
Br6 0.00155 -0.00010 0.00203
Br7 0.00018 0.00022 0.00067
Br8 0.00026 -0.00130 0.00239
Br9 0.00086 -0.00002 0.00021
Br10 -0.00057 -0.00349 -0.00150
Br11 -0.00029 0.00035 -0.00112
Br12 -0.00019 0.00005 -0.00033
Br13 0.00063 -0.00049 -0.00088
Br14 0.00354 -0.00285 0.00349
Br15 0.00004 0.00095 -0.00027
Br16 -0.00011 0.00112 0.00016
Br17 -0.00099 -0.00034 0.00000
Br18 -0.00008 0.00015 -0.00031
Br19 -0.00069 0.00075 0.00033
Br20 -0.00026 -0.00054 -0.00013
Br21 0.02199 -0.02001 0.08116
Br22 0.00091 -0.00047 -0.00057
Br23 -0.00145 0.00217 -0.00288
Br24 0.00005 0.00094 0.00049
Br25 -0.00016 -0.00039 -0.00027
Br26 -0.00103 -0.00011 -0.00056
Br27 -0.00037 0.00121 -0.00129
Br28 -0.00099 -0.00142 -0.00123
Br29 -0.00383 0.00229 -0.00234
Br30 -0.00003 0.00020 -0.00091
Br31 -0.00060 0.00071 0.00020
Br32 -0.00320 0.00263 -0.00175
Br33 -0.00057 -0.00090 -0.00017
Br34 -0.00068 0.00112 0.00025
Br35 0.00145 -0.00165 -0.00578
Br36 0.00037 0.00035 -0.00097
Te1 -0.03393 0.01950 -0.03239
Te2 -0.00156 -0.00056 0.00177
Te3 0.00187 -0.00173 -0.00077
Te4 0.00261 0.00066 0.00199
Te5 0.00184 -0.00178 -0.00047
Te6 0.00153 -0.00022 -0.00003
Er1 0.01315 0.00123 -0.04133
Er2 -0.00141 -0.00113 0.00268
Er3 0.00054 -0.00002 -0.00183
Er4 -0.00001 0.00155 0.00014
Er5 0.00149 0.00242 0.00004
Er6 -0.00031 0.00088 -0.00191

Br22 moved by 0.01500 0.00000 0.00004; energy -204815.324430
Cl1 -0.00031 -0.00106 0.00025
Cl2 -0.00033 0.00077 0.00004
Cl3 -0.00138 0.00069 -0.00055
Cl4 -0.00060 0.00031 0.00069
Cl5 0.00118 0.00106 0.00122
Cl6 0.00054 0.00011 -0.00052
Cl7 -0.00096 -0.00091 0.00079
Cl8 0.00003 0.00073 -0.00077
K1 0.00016 0.00027 -0.00030
K2 0.00036 -0.00119 -0.00016
Br1 0.00083 -0.00004 0.00042
Br2 -0.00040 0.00112 -0.00034
Br3 -0.00243 0.00157 -0.00010
Br4 0.00032 -0.00035 0.00003
Br5 -0.00045 0.00087 -0.00007
Br6 -0.00008 -0.00104 0.00048
Br7 -0.00017 0.00062 0.00100
Br8 0.00070 -0.00041 0.00025
Br9 0.01103 -0.00092 -0.00047
Br10 -0.00072 -0.00033 0.00036
Br11 -0.00022 0.00049 -0.00097
Br12 -0.00024 0.00002 -0.00046
Br13 0.00495 0.00010 -0.00459
Br14 0.00011 -0.00041 -0.00048
Br15 -0.00030 0.00015 0.00116
Br16 -0.00005 0.00119 0.00033
Br17 -0.00142 -0.00052 0.00012
Br18 -0.00043 -0.00041 0.00074
Br19 -0.00066 0.00088 0.00070
Br20 -0.00020 -0.00011 0.00046
Br21 0.00103 -0.00005 0.00004
Br22 -0.06020 -0.02322 -0.00847
Br23 -0.00064 0.00082 0.00073
Br24 -0.00033 0.00142 0.00105
Br25 0.00005 -0.00023 -0.00020
Br26 -0.00094 -0.00011 -0.00044
Br27 -0.00054 0.00136 -0.00144
Br28 -0.00071 -0.00073 -0.00106
Br29 0.00043 0.00023 -0.00053
Br30 -0.00251 -0.00179 0.00013
Br31 0.02044 -0.00055 0.00555
Br32 -0.00018 -0.00041 0.00026
Br33 -0.00049 -0.00057 -0.00020
Br34 -0.00076 0.00125 0.00027
Br35 0.00020 0.00007 -0.00060
Br36 0.00209 0.00057 -0.00486
Te1 -0.00071 0.00191 0.00041
Te2 0.02693 0.01535 0.01540
Te3 0.00182 -0.00211 -0.00024
Te4 0.00277 -0.00058 0.00165
Te5 0.00165 -0.00178 -0.00251
Te6 0.00183 -0.00082 -0.00158
Er1 -0.00049 0.00037 0.00053
Er2 -0.00116 0.00814 -0.00038
Er3 0.00051 -0.00074 -0.00136
Er4 -0.00005 -0.00008 -0.00018
Er5 0.00144 -0.00017 -0.00029
Er6 -0.00032 -0.00081 -0.00093

Br22 moved by -0.01500 0.00000 -0.00004; energy -204815.324393
Cl1 0.00003 -0.00116 0.00056
Cl2 -0.00010 0.00005 0.00045
Cl3 -0.00113 0.00006 0.00018
Cl4 -0.00101 -0.00015 0.00114
Cl5 0.00081 0.00067 0.00135
Cl6 0.00081 -0.00056 -0.00037
Cl7 -0.00109 -0.00109 0.00086
Cl8 -0.00055 -0.00073 0.00185
K1 0.00033 0.00031 0.00017
K2 0.00005 0.00044 0.00045
Br1 0.00091 -0.00022 0.00073
Br2 -0.00029 0.00061 -0.00009
Br3 0.00192 -0.00147 0.00147
Br4 0.00016 -0.00048 0.00002
Br5 -0.00008 0.00056 -0.00018
Br6 0.00009 -0.00044 0.00052
Br7 0.00006 0.00004 0.00120
Br8 0.00088 -0.00008 0.00033
Br9 -0.00883 0.00080 0.00121
Br10 -0.00066 -0.00016 0.00054
Br11 -0.00027 0.00024 -0.00070
Br12 -0.00024 -0.00002 -0.00071
Br13 -0.00442 -0.00120 0.00437
Br14 0.00015 -0.00043 -0.00024
Br15 -0.00023 -0.00012 0.00020
Br16 0.00015 0.00086 0.00014
Br17 -0.00080 -0.00052 -0.00006
Br18 0.00025 0.00054 -0.00097
Br19 -0.00040 0.00008 -0.00070
Br20 -0.00055 -0.00168 0.00075
Br21 0.00070 0.00012 0.00010
Br22 0.06407 0.02371 0.00943
Br23 -0.00164 -0.00114 0.00060
Br24 0.00096 -0.00039 -0.00011
Br25 -0.00062 -0.00083 -0.00038
Br26 -0.00040 -0.00074 -0.00050
Br27 -0.00050 0.00075 -0.00164
Br28 -0.00084 -0.00174 -0.00081
Br29 0.00034 0.00031 -0.00008
Br30 0.00190 0.00193 -0.00124
Br31 -0.02139 0.00184 -0.00493
Br32 -0.00039 0.00001 0.00013
Br33 -0.00082 -0.00174 0.00006
Br34 -0.00052 0.00049 0.00013
Br35 0.00022 0.00026 -0.00024
Br36 -0.00206 0.00062 0.00417
Te1 -0.00029 0.00052 0.00013
Te2 -0.03190 -0.01717 -0.01608
Te3 0.00176 -0.00029 0.00055
Te4 0.00268 0.00272 0.00047
Te5 0.00190 0.00087 -0.00153
Te6 0.00115 0.00187 0.00148
Er1 -0.00082 -0.00016 0.00016
Er2 -0.00101 -0.01000 0.00285
Er3 0.00061 0.00027 -0.00168
Er4 0.00001 0.00171 -0.00085
Er5 0.00112 0.00028 -0.00163
Er6 -0.00017 0.00117 -0.00306

Br22 moved by 0.00297 0.01470 0.00001; energy -204815.324567
Cl1 -0.00034 -0.00108 0.00020
Cl2 -0.00029 0.00062 0.00006
Cl3 -0.00129 0.00052 -0.00043
Cl4 -0.00052 0.00032 0.00055
Cl5 0.00123 0.00106 0.00116
Cl6 0.00052 0.00013 -0.00059
Cl7 -0.00093 -0.00091 0.00072
Cl8 0.00077 0.00170 -0.00272
K1 0.00019 0.00029 -0.00019
K2 0.00024 -0.00124 -0.00031
Br1 0.00086 -0.00009 0.00044
Br2 -0.00040 0.00102 -0.00033
Br3 0.00286 0.00407 0.00252
Br4 0.00030 -0.00036 0.00002
Br5 -0.00046 0.00084 -0.00006
Br6 -0.00006 -0.00098 0.00049
Br7 -0.00013 0.00069 0.00092
Br8 0.00073 -0.00038 0.00027
Br9 0.00627 -0.00304 -0.00108
Br10 -0.00073 -0.00034 0.00040
Br11 -0.00023 0.00046 -0.00094
Br12 -0.00025 0.00001 -0.00052
Br13 0.00269 -0.00048 -0.00388
Br14 0.00009 -0.00041 -0.00039
Br15 -0.00030 0.00013 0.00109
Br16 -0.00005 0.00116 0.00034
Br17 -0.00127 -0.00067 -0.00011
Br18 -0.00117 0.00391 0.00156
Br19 -0.00062 0.00075 0.00047
Br20 -0.00026 -0.00028 0.00048
Br21 0.00098 -0.00002 0.00008
Br22 -0.03372 -0.03504 -0.01616
Br23 -0.00076 0.00058 0.00063
Br24 0.00045 0.00125 0.00254
Br25 -0.00004 -0.00037 -0.00022
Br26 -0.00089 -0.00015 -0.00042
Br27 -0.00058 0.00135 -0.00149
Br28 -0.00072 -0.00077 -0.00104
Br29 0.00040 0.00024 -0.00042
Br30 -0.00117 -0.00209 0.00022
Br31 0.00802 0.00187 0.00646
Br32 -0.00021 -0.00033 0.00025
Br33 -0.00053 -0.00067 -0.00019
Br34 -0.00073 0.00115 0.00024
Br35 0.00012 0.00003 -0.00047
Br36 0.00110 0.00099 -0.00323
Te1 -0.00060 0.00176 0.00026
Te2 0.01615 0.02053 0.01261
Te3 0.00181 -0.00189 -0.00005
Te4 0.00286 -0.00035 0.00151
Te5 0.00174 -0.00155 -0.00247
Te6 0.00157 0.00028 -0.00161
Er1 -0.00051 0.00031 0.00035
Er2 -0.00340 0.00664 0.00449
Er3 0.00053 -0.00076 -0.00123
Er4 -0.00014 0.00015 -0.00011
Er5 0.00145 0.00001 -0.00037
Er6 -0.00068 -0.00059 -0.00030

Br22 moved by -0.00297 -0.01470 -0.00001; energy -204815.324572
Cl1 0.00005 -0.00115 0.00061
Cl2 -0.00013 0.00021 0.00043
Cl3 -0.00123 0.00023 0.00006
Cl4 -0.00110 -0.00016 0.00127
Cl5 0.00076 0.00067 0.00140
Cl6 0.00083 -0.00058 -0.00029
Cl7 -0.00112 -0.00109 0.00094
Cl8 -0.00125 -0.00167 0.00369
K1 0.00030 0.00029 0.00004
K2 0.00017 0.00047 0.00060
Br1 0.00088 -0.00018 0.00071
Br2 -0.00029 0.00071 -0.00010
Br3 -0.00359 -0.00418 -0.00127
Br4 0.00017 -0.00047 0.00003
Br5 -0.00007 0.00059 -0.00018
Br6 0.00007 -0.00050 0.00051
Br7 0.00002 -0.00003 0.00129
Br8 0.00084 -0.00011 0.00031
Br9 -0.00409 0.00288 0.00190
Br10 -0.00065 -0.00014 0.00051
Br11 -0.00026 0.00027 -0.00073
Br12 -0.00024 -0.00002 -0.00065
Br13 -0.00213 -0.00055 0.00359
Br14 0.00017 -0.00043 -0.00033
Br15 -0.00023 -0.00010 0.00028
Br16 0.00014 0.00089 0.00013
Br17 -0.00095 -0.00036 0.00018
Br18 0.00093 -0.00360 -0.00172
Br19 -0.00044 0.00023 -0.00045
Br20 -0.00049 -0.00150 0.00073
Br21 0.00075 0.00010 0.00007
Br22 0.03678 0.03447 0.01603
Br23 -0.00151 -0.00089 0.00069
Br24 0.00018 -0.00021 -0.00153
Br25 -0.00052 -0.00068 -0.00035
Br26 -0.00046 -0.00069 -0.00052
Br27 -0.00047 0.00075 -0.00159
Br28 -0.00083 -0.00169 -0.00083
Br29 0.00037 0.00030 -0.00020
Br30 0.00055 0.00223 -0.00134
Br31 -0.00878 -0.00048 -0.00568
Br32 -0.00036 -0.00007 0.00014
Br33 -0.00078 -0.00163 0.00005
Br34 -0.00056 0.00060 0.00016
Br35 0.00029 0.00030 -0.00037
Br36 -0.00110 0.00020 0.00256
Te1 -0.00041 0.00068 0.00027
Te2 -0.02008 -0.02147 -0.01276
Te3 0.00178 -0.00053 0.00035
Te4 0.00259 0.00247 0.00063
Te5 0.00181 0.00062 -0.00157
Te6 0.00141 0.00075 0.00146
Er1 -0.00079 -0.00009 0.00035
Er2 0.00108 -0.00846 -0.00153
Er3 0.00059 0.00029 -0.00182
Er4 0.00010 0.00146 -0.00093
Er5 0.00111 0.00009 -0.00154
Er6 0.00016 0.00096 -0.00367

Br22 moved by 0.00295 0.00002 0.01471; energy -204815.324255
Cl1 0.00014 -0.00146 0.00064
Cl2 -0.00022 0.00023 0.00021
Cl3 -0.00123 0.00035 -0.00032
Cl4 -0.00111 -0.00037 0.00147
Cl5 0.00066 0.00052 0.00132
Cl6 0.00096 -0.00071 -0.00030
Cl7 -0.00125 -0.00112 0.00131
Cl8 -0.00024 -0.00274 0.00174
K1 0.00016 0.00025 -0.00051
K2 0.00039 -0.00078 0.00030
Br1 0.00094 -0.00022 0.00060
Br2 -0.00039 0.00080 -0.00021
Br3 -0.00176 0.00078 -0.00078
Br4 0.00021 -0.00043 0.00009
Br5 -0.00017 0.00072 -0.00019
Br6 0.00008 -0.00066 0.00056
Br7 0.00006 0.00029 0.00086
Br8 0.00099 -0.00016 0.00052
Br9 0.00166 -0.00110 -0.00173
Br10 -0.00080 -0.00027 0.00071
Br11 -0.00030 0.00041 -0.00110
Br12 -0.00020 -0.00002 -0.00032
Br13 -0.00305 -0.00287 -0.00411
Br14 -0.00022 -0.00043 0.00041
Br15 -0.00028 0.00010 0.00087
Br16 -0.00006 0.00119 0.00026
Br17 -0.00101 -0.00050 0.00006
Br18 -0.00048 0.00106 0.00079
Br19 -0.00066 0.00086 0.00082
Br20 -0.00024 -0.00065 0.00031
Br21 0.00085 0.00001 0.00040
Br22 -0.01999 -0.01929 -0.08031
Br23 -0.00086 0.00029 0.00065
Br24 0.00052 0.00297 0.00454
Br25 0.00008 -0.00023 -0.00019
Br26 -0.00079 -0.00028 -0.00049
Br27 -0.00027 0.00084 -0.00124
Br28 -0.00090 -0.00105 -0.00117
Br29 0.00010 0.00039 0.00007
Br30 0.00411 0.00223 0.00178
Br31 0.00245 0.00356 0.00253
Br32 0.00000 -0.00019 0.00042
Br33 -0.00061 -0.00091 -0.00012
Br34 -0.00073 0.00114 0.00030
Br35 -0.00015 -0.00008 0.00020
Br36 -0.00127 -0.00094 0.00504
Te1 -0.00044 0.00101 -0.00147
Te2 0.03080 0.01661 0.03303
Te3 0.00187 -0.00165 -0.00081
Te4 0.00263 0.00057 0.00193
Te5 0.00173 -0.00122 -0.00203
Te6 0.00151 -0.00079 -0.00172
Er1 -0.00038 -0.00012 -0.00090
Er2 -0.01421 -0.00094 0.04180
Er3 0.00053 0.00062 -0.00221
Er4 -0.00002 0.00098 -0.00024
Er5 0.00136 0.00075 -0.00107
Er6 -0.00049 0.00264 -0.00300

Br22 moved by -0.00295 -0.00002 -0.01471; energy -204815.324246
Cl1 -0.00043 -0.00076 0.00018
Cl2 -0.00020 0.00059 0.00027
Cl3 -0.00128 0.00041 -0.00006
Cl4 -0.00051 0.00053 0.00035
Cl5 0.00133 0.00121 0.00125
Cl6 0.00039 0.00026 -0.00059
Cl7 -0.00079 -0.00087 0.00036
Cl8 -0.00024 0.00275 -0.00069
K1 0.00033 0.00033 0.00036
K2 0.00002 0.00000 -0.00002
Br1 0.00081 -0.00005 0.00055
Br2 -0.00031 0.00094 -0.00023
Br3 0.00121 -0.00063 0.00215
Br4 0.00027 -0.00039 -0.00004
Br5 -0.00036 0.00071 -0.00006
Br6 -0.00007 -0.00082 0.00045
Br7 -0.00017 0.00037 0.00134
Br8 0.00059 -0.00033 0.00006
Br9 0.00043 0.00089 0.00259
Br10 -0.00059 -0.00022 0.00020
Br11 -0.00019 0.00031 -0.00058
Br12 -0.00029 0.00001 -0.00085
Br13 0.00369 0.00183 0.00381
Br14 0.00048 -0.00040 -0.00113
Br15 -0.00025 -0.00007 0.00050
Br16 0.00016 0.00086 0.00021
Br17 -0.00120 -0.00053 0.00001
Br18 0.00029 -0.00092 -0.00101
Br19 -0.00041 0.00012 -0.00080
Br20 -0.00051 -0.00112 0.00091
Br21 0.00088 0.00007 -0.00026
Br22 0.02166 0.01868 0.08192
Br23 -0.00141 -0.00060 0.00068
Br24 0.00011 -0.00183 -0.00341
Br25 -0.00064 -0.00081 -0.00038
Br26 -0.00055 -0.00056 -0.00045
Br27 -0.00077 0.00127 -0.00184
Br28 -0.00065 -0.00140 -0.00070
Br29 0.00067 0.00015 -0.00069
Br30 -0.00482 -0.00219 -0.00311
Br31 -0.00308 -0.00217 -0.00165
Br32 -0.00056 -0.00021 -0.00004
Br33 -0.00070 -0.00138 -0.00002
Br34 -0.00056 0.00061 0.00010
Br35 0.00056 0.00040 -0.00103
Br36 0.00128 0.00212 -0.00579
Te1 -0.00057 0.00143 0.00200
Te2 -0.03479 -0.01782 -0.03291
Te3 0.00172 -0.00077 0.00110
Te4 0.00282 0.00153 0.00021
Te5 0.00182 0.00029 -0.00202
Te6 0.00148 0.00179 0.00159
Er1 -0.00093 0.00035 0.00158
Er2 0.01307 -0.00055 -0.04091
Er3 0.00059 -0.00109 -0.00084
Er4 -0.00002 0.00063 -0.00078
Er5 0.00121 -0.00062 -0.00083
Er6 -0.00001 -0.00229 -0.00100

Br23 moved by 0.01500 0.00000 0.00004; energy -204815.324409
Cl1 -0.00032 -0.00085 0.00028
Cl2 -0.00020 0.00023 0.00031
Cl3 -0.00120 0.00025 -0.00022
Cl4 -0.00065 0.00035 0.00074
Cl5 0.00116 0.00111 0.00119
Cl6 0.00055 -0.00012 -0.00051
Cl7 -0.00096 -0.00083 0.00072
Cl8 -0.00034 0.00046 0.00041
K1 0.00025 0.00016 -0.00009
K2 0.00196 -0.00206 0.00334
Br1 0.00091 -0.00020 0.00063
Br2 -0.00034 0.00077 -0.00017
Br3 -0.00029 -0.00004 0.00074
Br4 0.00032 -0.00030 0.00001
Br5 -0.00040 0.00075 -0.00013
Br6 -0.00005 -0.00082 0.00050
Br7 0.00002 0.00013 0.00117
Br8 0.00079 -0.00057 0.00034
Br9 0.00116 0.00010 0.00048
Br10 -0.00080 -0.00048 0.00053
Br11 -0.00042 0.00046 -0.00149
Br12 -0.00019 0.00005 -0.00040
Br13 0.00027 -0.00050 0.00027
Br14 0.00000 -0.00037 -0.00033
Br15 -0.00144 0.00038 0.00389
Br16 0.02516 0.00097 0.00283
Br17 -0.00098 -0.00036 0.00007
Br18 -0.00009 0.00011 -0.00001
Br19 -0.00058 0.00077 0.00025
Br20 0.00013 0.00185 -0.00259
Br21 0.00029 -0.00027 0.00054
Br22 0.00141 -0.00016 -0.00006
Br23 -0.06122 -0.04510 -0.01242
Br24 0.00026 0.00067 0.00051
Br25 -0.00011 -0.00039 -0.00026
Br26 -0.00199 -0.00597 -0.00125
Br27 -0.00072 0.00181 -0.00132
Br28 -0.00091 -0.00129 -0.00108
Br29 0.00042 0.00021 -0.00032
Br30 -0.00053 0.00008 -0.00045
Br31 0.00075 0.00206 0.00174
Br32 -0.00055 -0.00019 0.00005
Br33 -0.00050 -0.00062 -0.00029
Br34 -0.00073 0.00116 0.00024
Br35 0.00017 -0.00002 -0.00039
Br36 -0.00014 0.00119 -0.00041
Te1 0.00030 0.00124 0.00049
Te2 -0.00311 -0.00070 -0.00095
Te3 0.00165 -0.00201 -0.00035
Te4 0.00281 0.00040 0.00168
Te5 0.03745 0.04824 0.00445
Te6 0.00129 0.00008 -0.00036
Er1 -0.00091 0.00072 0.00047
Er2 -0.00084 -0.00214 0.00131
Er3 0.00092 -0.00111 -0.00106
Er4 0.00008 0.00113 -0.00055
Er5 0.00123 0.00040 -0.00118
Er6 -0.00018 -0.00083 -0.00158

Br23 moved by -0.01500 0.00000 -0.00004; energy -204815.324440
Cl1 0.00003 -0.00137 0.00052
Cl2 -0.00023 0.00059 0.00018
Cl3 -0.00131 0.00050 -0.00015
Cl4 -0.00097 -0.00019 0.00109
Cl5 0.00083 0.00062 0.00138
Cl6 0.00080 -0.00031 -0.00038
Cl7 -0.00108 -0.00116 0.00094
Cl8 -0.00015 -0.00045 0.00064
K1 0.00025 0.00042 -0.00005
K2 -0.00147 0.00122 -0.00294
Br1 0.00084 -0.00007 0.00052
Br2 -0.00035 0.00096 -0.00026
Br3 -0.00028 0.00017 0.00061
Br4 0.00016 -0.00053 0.00003
Br5 -0.00013 0.00069 -0.00012
Br6 0.00007 -0.00066 0.00050
Br7 -0.00012 0.00052 0.00104
Br8 0.00079 0.00007 0.00024
Br9 0.00094 -0.00028 0.00038
Br10 -0.00058 -0.00001 0.00037
Br11 -0.00007 0.00026 -0.00019
Br12 -0.00030 -0.00006 -0.00077
Br13 0.00036 -0.00052 -0.00056
Br14 0.00026 -0.00047 -0.00038
Br15 0.00093 -0.00034 -0.00251
Br16 -0.02540 0.00082 -0.00253
Br17 -0.00124 -0.00067 0.00000
Br18 -0.00011 0.00005 -0.00019
Br19 -0.00048 0.00021 -0.00024
Br20 -0.00085 -0.00364 0.00381
Br21 0.00144 0.00033 -0.00036
Br22 0.00041 -0.00072 -0.00042
Br23 0.05961 0.04678 0.01404
Br24 0.00037 0.00037 0.00046
Br25 -0.00045 -0.00066 -0.00032
Br26 0.00068 0.00513 0.00031
Br27 -0.00033 0.00030 -0.00177
Br28 -0.00063 -0.00117 -0.00079
Br29 0.00035 0.00033 -0.00029
Br30 -0.00009 0.00004 -0.00069
Br31 -0.00141 -0.00063 -0.00087
Br32 -0.00002 -0.00021 0.00034
Br33 -0.00081 -0.00168 0.00015
Br34 -0.00056 0.00059 0.00015
Br35 0.00025 0.00035 -0.00045
Br36 0.00015 0.00000 -0.00030
Te1 -0.00130 0.00120 0.00003
Te2 0.00004 0.00002 0.00112
Te3 0.00193 -0.00042 0.00065
Te4 0.00263 0.00172 0.00046
Te5 -0.03438 -0.05081 -0.00882
Te6 0.00169 0.00094 0.00021
Er1 -0.00039 -0.00050 0.00021
Er2 -0.00142 0.00033 0.00152
Er3 0.00019 0.00064 -0.00198
Er4 -0.00012 0.00049 -0.00048
Er5 0.00133 -0.00029 -0.00073
Er6 -0.00032 0.00118 -0.00240

Br23 moved by 0.00297 0.01470 0.00001; energy -204815.323928
Cl1 -0.00033 -0.00037 0.00031
Cl2 -0.00026 -0.00003 0.00029
Cl3 -0.00110 0.00008 -0.00031
Cl4 -0.00050 0.00063 0.00080
Cl5 0.00126 0.00132 0.00112
Cl6 0.00027 0.00121 -0.00048
Cl7 -0.00100 -0.00064 0.00092
Cl8 -0.00036 0.00102 0.00007
K1 0.00025 -0.00011 -0.00011
K2 -0.00272 0.00352 -0.00235
Br1 0.00101 -0.00033 0.00058
Br2 -0.00040 0.00059 -0.00019
Br3 -0.00027 -0.00005 0.00076
Br4 0.00033 -0.00019 0.00005
Br5 -0.00023 0.00054 -0.00026
Br6 0.00004 -0.00050 0.00045
Br7 0.00028 -0.00004 0.00091
Br8 0.00081 -0.00054 0.00025
Br9 0.00120 0.00036 0.00045
Br10 -0.00089 -0.00084 0.00038
Br11 -0.00028 0.00044 -0.00201
Br12 -0.00010 0.00010 -0.00011
Br13 0.00025 -0.00049 0.00058
Br14 0.00021 -0.00075 -0.00052
Br15 -0.00002 0.00072 0.00781
Br16 0.00713 -0.00652 0.00167
Br17 -0.00082 -0.00018 0.00008
Br18 -0.00008 0.00014 0.00001
Br19 -0.00062 0.00111 0.00049
Br20 0.00188 0.00263 -0.00475
Br21 -0.00022 0.00067 -0.00202
Br22 0.00198 0.00016 0.00005
Br23 -0.05604 -0.11625 -0.01110
Br24 0.00016 0.00090 0.00053
Br25 0.00008 -0.00022 -0.00023
Br26 -0.00335 0.00657 -0.00105
Br27 -0.00070 0.00225 -0.00094
Br28 -0.00110 -0.00138 -0.00136
Br29 0.00045 0.00019 -0.00062
Br30 -0.00033 0.00027 -0.00027
Br31 0.00179 0.00381 0.00347
Br32 -0.00091 -0.00004 -0.00021
Br33 -0.00047 -0.00050 -0.00043
Br34 -0.00073 0.00148 0.00027
Br35 0.00017 -0.00029 -0.00063
Br36 -0.00009 0.00124 -0.00079
Te1 0.00104 0.00046 0.00119
Te2 -0.00427 -0.00109 -0.00182
Te3 0.00149 -0.00277 -0.00126
Te4 0.00290 0.00066 0.00269
Te5 0.05240 0.10530 0.00878
Te6 0.00108 -0.00049 -0.00052
Er1 -0.00106 0.00140 0.00119
Er2 -0.00109 -0.00331 0.00206
Er3 0.00066 -0.00240 -0.00130
Er4 0.00008 0.00167 -0.00023
Er5 0.00118 0.00105 -0.00106
Er6 -0.00004 -0.00218 -0.00129

Br23 moved by -0.00297 -0.01470 -0.00001; energy -204815.323900
Cl1 0.00004 -0.00185 0.00050
Cl2 -0.00017 0.00085 0.00020
Cl3 -0.00141 0.00066 -0.00007
Cl4 -0.00112 -0.00047 0.00102
Cl5 0.00073 0.00041 0.00145
Cl6 0.00108 -0.00165 -0.00041
Cl7 -0.00105 -0.00136 0.00074
Cl8 -0.00013 -0.00102 0.00098
K1 0.00024 0.00069 -0.00003
K2 0.00318 -0.00428 0.00270
Br1 0.00074 0.00006 0.00056
Br2 -0.00030 0.00114 -0.00024
Br3 -0.00030 0.00016 0.00060
Br4 0.00014 -0.00064 -0.00001
Br5 -0.00030 0.00090 0.00001
Br6 -0.00002 -0.00099 0.00055
Br7 -0.00038 0.00070 0.00128
Br8 0.00077 0.00004 0.00033
Br9 0.00090 -0.00055 0.00041
Br10 -0.00049 0.00035 0.00052
Br11 -0.00021 0.00028 0.00035
Br12 -0.00039 -0.00011 -0.00106
Br13 0.00038 -0.00052 -0.00086
Br14 0.00005 -0.00010 -0.00021
Br15 -0.00053 -0.00071 -0.00657
Br16 -0.00716 0.00870 -0.00119
Br17 -0.00140 -0.00085 -0.00001
Br18 -0.00011 0.00002 -0.00021
Br19 -0.00044 -0.00013 -0.00048
Br20 -0.00267 -0.00447 0.00609
Br21 0.00194 -0.00060 0.00216
Br22 -0.00014 -0.00104 -0.00053
Br23 0.05800 0.12298 0.01368
Br24 0.00047 0.00015 0.00044
Br25 -0.00064 -0.00083 -0.00034
Br26 0.00209 -0.00768 0.00010
Br27 -0.00035 -0.00017 -0.00216
Br28 -0.00045 -0.00108 -0.00052
Br29 0.00032 0.00035 0.00001
Br30 -0.00029 -0.00013 -0.00085
Br31 -0.00242 -0.00238 -0.00255
Br32 0.00034 -0.00036 0.00060
Br33 -0.00084 -0.00179 0.00029
Br34 -0.00056 0.00028 0.00013
Br35 0.00025 0.00061 -0.00021
Br36 0.00010 -0.00005 0.00008
Te1 -0.00204 0.00198 -0.00066
Te2 0.00120 0.00043 0.00198
Te3 0.00210 0.00034 0.00157
Te4 0.00253 0.00144 -0.00055
Te5 -0.05298 -0.11303 -0.01419
Te6 0.00189 0.00151 0.00038
Er1 -0.00026 -0.00117 -0.00050
Er2 -0.00119 0.00150 0.00076
Er3 0.00046 0.00192 -0.00174
Er4 -0.00012 -0.00005 -0.00079
Er5 0.00138 -0.00093 -0.00085
Er6 -0.00046 0.00252 -0.00270

Br23 moved by 0.00295 0.00002 0.01471; energy -204815.324613
Cl1 -0.00024 -0.00097 0.00031
Cl2 -0.00011 0.00049 0.00039
Cl3 -0.00134 0.00044 0.00006
Cl4 -0.00073 0.00021 0.00079
Cl5 0.00105 0.00094 0.00108
Cl6 0.00055 -0.00011 -0.00056
Cl7 -0.00091 -0.00085 0.00070
Cl8 -0.00024 -0.00003 0.00049
K1 0.00024 0.00021 -0.00015
K2 0.00364 -0.00343 0.00405
Br1 0.00082 -0.00010 0.00082
Br2 -0.00025 0.00086 -0.00005
Br3 -0.00031 0.00012 0.00058
Br4 0.00046 -0.00013 -0.00006
Br5 -0.00001 0.00061 -0.00027
Br6 0.00004 -0.00082 0.00047
Br7 -0.00028 0.00035 0.00152
Br8 0.00080 -0.00042 0.00019
Br9 0.00104 -0.00009 0.00043
Br10 -0.00079 -0.00035 0.00045
Br11 -0.00028 0.00030 -0.00108
Br12 -0.00015 0.00009 -0.00039
Br13 0.00026 -0.00052 -0.00007
Br14 0.00021 -0.00048 -0.00083
Br15 0.00346 0.00801 0.00832
Br16 0.00806 0.00230 -0.00071
Br17 -0.00110 -0.00050 0.00010
Br18 -0.00017 0.00010 0.00027
Br19 -0.00058 0.00081 0.00040
Br20 -0.00408 -0.00847 0.00535
Br21 0.00141 -0.00186 0.00358
Br22 0.00108 -0.00043 -0.00023
Br23 -0.02598 -0.01893 -0.03126
Br24 0.00033 0.00051 0.00057
Br25 -0.00023 -0.00050 -0.00020
Br26 -0.00180 -0.00078 -0.00189
Br27 -0.00067 0.00138 -0.00160
Br28 -0.00059 -0.00119 -0.00060
Br29 0.00053 0.00020 -0.00033
Br30 -0.00039 -0.00001 -0.00050
Br31 0.00037 0.00238 0.00265
Br32 -0.00036 -0.00027 0.00015
Br33 -0.00124 -0.00261 0.00014
Br34 -0.00062 0.00131 0.00027
Br35 0.00018 0.00013 -0.00030
Br36 -0.00010 0.00075 -0.00021
Te1 -0.00065 0.00134 0.00118
Te2 -0.00126 -0.00011 0.00024
Te3 0.00154 -0.00241 -0.00026
Te4 0.00317 0.00422 0.00068
Te5 0.01482 0.01815 0.01023
Te6 0.00146 0.00052 -0.00084
Er1 -0.00073 0.00047 0.00031
Er2 -0.00124 -0.00037 0.00119
Er3 0.00070 -0.00080 -0.00102
Er4 0.00001 0.00052 -0.00133
Er5 0.00134 -0.00004 -0.00156
Er6 -0.00014 -0.00018 -0.00163

Br23 moved by -0.00295 -0.00002 -0.01471; energy -204815.324601
Cl1 -0.00005 -0.00125 0.00049
Cl2 -0.00031 0.00034 0.00010
Cl3 -0.00118 0.00031 -0.00043
Cl4 -0.00089 -0.00005 0.00103
Cl5 0.00093 0.00079 0.00149
Cl6 0.00079 -0.00033 -0.00033
Cl7 -0.00113 -0.00115 0.00096
Cl8 -0.00025 0.00002 0.00056
K1 0.00025 0.00037 0.00001
K2 -0.00304 0.00253 -0.00361
Br1 0.00092 -0.00016 0.00033
Br2 -0.00045 0.00087 -0.00038
Br3 -0.00026 0.00001 0.00078
Br4 0.00001 -0.00070 0.00010
Br5 -0.00052 0.00082 0.00002
Br6 -0.00003 -0.00067 0.00053
Br7 0.00017 0.00030 0.00069
Br8 0.00077 -0.00007 0.00040
Br9 0.00106 -0.00009 0.00043
Br10 -0.00059 -0.00014 0.00046
Br11 -0.00020 0.00042 -0.00061
Br12 -0.00033 -0.00010 -0.00078
Br13 0.00037 -0.00050 -0.00022
Br14 0.00005 -0.00036 0.00011
Br15 -0.00409 -0.00823 -0.00718
Br16 -0.00802 -0.00028 0.00124
Br17 -0.00111 -0.00053 -0.00003
Br18 -0.00002 0.00006 -0.00046
Br19 -0.00048 0.00016 -0.00039
Br20 0.00327 0.00656 -0.00403
Br21 0.00031 0.00202 -0.00356
Br22 0.00075 -0.00045 -0.00025
Br23 0.02370 0.01896 0.03237
Br24 0.00031 0.00053 0.00041
Br25 -0.00034 -0.00055 -0.00038
Br26 0.00044 -0.00003 0.00094
Br27 -0.00038 0.00073 -0.00148
Br28 -0.00095 -0.00128 -0.00126
Br29 0.00024 0.00034 -0.00028
Br30 -0.00023 0.00014 -0.00061
Br31 -0.00101 -0.00092 -0.00173
Br32 -0.00020 -0.00013 0.00024
Br33 -0.00008 0.00029 -0.00028
Br34 -0.00067 0.00043 0.00013
Br35 0.00024 0.00020 -0.00054
Br36 0.00011 0.00044 -0.00050
Te1 -0.00037 0.00112 -0.00066
Te2 -0.00177 -0.00055 -0.00006
Te3 0.00204 0.00000 0.00056
Te4 0.00229 -0.00206 0.00146
Te5 -0.01120 -0.01911 -0.01407
Te6 0.00152 0.00051 0.00069
Er1 -0.00057 -0.00025 0.00037
Er2 -0.00105 -0.00142 0.00163
Er3 0.00042 0.00033 -0.00202
Er4 -0.00005 0.00109 0.00030
Er5 0.00122 0.00014 -0.00035
Er6 -0.00035 0.00052 -0.00235

Br24 moved by 0.01500 0.00000 0.00004; energy -204815.324423
Cl1 -0.00013 -0.00093 0.00046
Cl2 -0.00039 0.00017 0.00012
Cl3 -0.00109 0.00012 -0.00036
Cl4 -0.00076 0.00020 0.00085
Cl5 0.00103 0.00094 0.00134
Cl6 0.00067 -0.00012 -0.00040
Cl7 -0.00097 -0.00082 0.00087
Cl8 -0.00034 0.00024 0.00062
K1 0.00071 0.00100 0.00173
K2 0.00021 -0.00026 0.00011
Br1 0.00103 -0.00035 0.00047
Br2 -0.00049 0.00075 -0.00027
Br3 -0.00035 0.00016 0.00068
Br4 0.00012 -0.00045 0.00001
Br5 -0.00016 0.00057 -0.00014
Br6 0.00002 -0.00058 0.00055
Br7 0.00004 0.00017 0.00099
Br8 0.00091 -0.00042 0.00034
Br9 0.00106 0.00023 0.00049
Br10 -0.00081 -0.00065 0.00037
Br11 -0.00019 0.00031 -0.00065
Br12 -0.00041 -0.00003 -0.00114
Br13 0.00018 -0.00057 -0.00010
Br14 0.00012 -0.00045 0.00005
Br15 -0.00025 -0.00001 0.00075
Br16 0.00018 0.00087 0.00027
Br17 0.02503 -0.00020 0.00187
Br18 -0.00114 -0.00035 0.00340
Br19 -0.00007 -0.00213 -0.00318
Br20 -0.00041 -0.00116 0.00085
Br21 0.00133 -0.00024 0.00025
Br22 0.00027 -0.00016 0.00012
Br23 -0.00119 -0.00031 0.00069
Br24 -0.06073 0.04738 -0.01094
Br25 -0.00134 0.00528 -0.00109
Br26 -0.00051 -0.00057 -0.00044
Br27 -0.00067 0.00111 -0.00167
Br28 -0.00095 -0.00194 -0.00075
Br29 0.00012 0.00032 -0.00026
Br30 -0.00028 0.00012 -0.00057
Br31 -0.00058 0.00069 0.00029
Br32 0.00074 -0.00166 0.00172
Br33 -0.00073 -0.00146 -0.00002
Br34 -0.00051 0.00037 0.00001
Br35 0.00002 -0.00056 -0.00045
Br36 -0.00003 0.00076 -0.00033
Te1 -0.00220 0.00159 -0.00070
Te2 -0.00072 -0.00039 0.00025
Te3 0.00186 -0.00051 0.00069
Te4 0.00254 0.00188 0.00064
Te5 0.00157 -0.00003 -0.00231
Te6 0.03825 -0.04982 0.00665
Er1 -0.00021 0.00141 0.00012
Er2 -0.00143 -0.00150 0.00149
Er3 0.00067 -0.00057 -0.00155
Er4 0.00029 0.00167 -0.00004
Er5 0.00141 0.00111 -0.00055
Er6 -0.00031 -0.00018 -0.00220

Br24 moved by -0.01500 0.00000 -0.00004; energy -204815.324410
Cl1 -0.00015 -0.00129 0.00035
Cl2 -0.00003 0.00065 0.00037
Cl3 -0.00142 0.00063 -0.00001
Cl4 -0.00086 -0.00004 0.00097
Cl5 0.00095 0.00079 0.00122
Cl6 0.00068 -0.00032 -0.00048
Cl7 -0.00108 -0.00118 0.00080
Cl8 -0.00015 -0.00024 0.00043
K1 -0.00017 -0.00038 -0.00180
K2 0.00021 -0.00051 0.00017
Br1 0.00071 0.00008 0.00067
Br2 -0.00021 0.00097 -0.00016
Br3 -0.00022 -0.00003 0.00067
Br4 0.00036 -0.00038 0.00003
Br5 -0.00037 0.00086 -0.00010
Br6 -0.00001 -0.00090 0.00045
Br7 -0.00014 0.00049 0.00122
Br8 0.00067 -0.00007 0.00024
Br9 0.00104 -0.00042 0.00037
Br10 -0.00058 0.00016 0.00053
Br11 -0.00030 0.00042 -0.00102
Br12 -0.00007 0.00002 -0.00002
Br13 0.00044 -0.00045 -0.00019
Br14 0.00014 -0.00038 -0.00077
Br15 -0.00028 0.00004 0.00062
Br16 -0.00009 0.00118 0.00020
Br17 -0.02759 -0.00057 -0.00194
Br18 0.00098 0.00050 -0.00359
Br19 -0.00097 0.00311 0.00320
Br20 -0.00033 -0.00062 0.00036
Br21 0.00040 0.00031 -0.00010
Br22 0.00156 -0.00071 -0.00057
Br23 -0.00108 -0.00001 0.00064
Br24 0.06214 -0.04842 0.01227
Br25 0.00082 -0.00632 0.00052
Br26 -0.00084 -0.00028 -0.00050
Br27 -0.00038 0.00100 -0.00140
Br28 -0.00059 -0.00051 -0.00112
Br29 0.00065 0.00023 -0.00037
Br30 -0.00033 0.00002 -0.00054
Br31 -0.00008 0.00071 0.00057
Br32 -0.00131 0.00125 -0.00131
Br33 -0.00059 -0.00084 -0.00012
Br34 -0.00077 0.00137 0.00038
Br35 0.00039 0.00089 -0.00039
Br36 0.00004 0.00042 -0.00038
Te1 0.00116 0.00086 0.00123
Te2 -0.00231 -0.00028 -0.00009
Te3 0.00172 -0.00190 -0.00039
Te4 0.00290 0.00025 0.00150
Te5 0.00198 -0.00090 -0.00173
Te6 -0.03582 0.05261 -0.00714
Er1 -0.00107 -0.00117 0.00057
Er2 -0.00085 -0.00030 0.00133
Er3 0.00046 0.00010 -0.00150
Er4 -0.00033 -0.00005 -0.00099
Er5 0.00116 -0.00099 -0.00135
Er6 -0.00019 0.00054 -0.00179

Br24 moved by 0.00297 0.01470 0.00001; energy -204815.324184
Cl1 -0.00009 -0.00148 0.00040
Cl2 -0.00013 0.00104 0.00025
Cl3 -0.00148 0.00079 -0.00017
Cl4 -0.00094 -0.00016 0.00105
Cl5 0.00086 0.00066 0.00128
Cl6 0.00074 -0.00048 -0.00046
Cl7 -0.00126 -0.00129 0.00104
Cl8 -0.00011 -0.00053 0.00060
K1 0.00261 0.00407 0.00240
K2 0.00020 -0.00072 0.00018
Br1 0.00070 0.00016 0.00072
Br2 -0.00004 0.00247 -0.00024
Br3 -0.00034 0.00033 0.00073
Br4 0.00017 -0.00061 0.00007
Br5 -0.00033 0.00090 -0.00016
Br6 -0.00002 -0.00084 0.00044
Br7 -0.00007 0.00057 0.00097
Br8 0.00070 0.00014 0.00031
Br9 0.00100 -0.00026 0.00047
Br10 -0.00061 0.00056 0.00084
Br11 -0.00036 0.00044 -0.00123
Br12 -0.00029 -0.00006 0.00018
Br13 0.00021 -0.00082 -0.00003
Br14 0.00015 -0.00038 -0.00094
Br15 -0.00029 0.00007 0.00064
Br16 -0.00019 0.00130 0.00019
Br17 0.00225 -0.00828 -0.00024
Br18 -0.00069 0.00030 -0.00574
Br19 -0.00256 0.00292 0.00414
Br20 -0.00032 -0.00040 0.00024
Br21 0.00000 0.00054 -0.00012
Br22 0.00167 0.00016 0.00204
Br23 -0.00100 0.00016 0.00063
Br24 0.03646 -0.10294 0.01007
Br25 0.00213 0.00968 -0.00025
Br26 -0.00095 -0.00017 -0.00051
Br27 -0.00023 0.00092 -0.00119
Br28 -0.00068 -0.00042 -0.00140
Br29 0.00037 0.00051 -0.00059
Br30 -0.00034 0.00002 -0.00027
Br31 0.00015 0.00087 0.00076
Br32 -0.00205 0.00252 -0.00267
Br33 -0.00062 -0.00067 -0.00012
Br34 -0.00075 0.00129 0.00044
Br35 0.00023 0.00067 0.00002
Br36 0.00002 0.00024 -0.00013
Te1 0.00171 0.00052 0.00172
Te2 -0.00272 -0.00111 -0.00072
Te3 0.00159 -0.00140 -0.00108
Te4 0.00296 -0.00008 0.00219
Te5 0.00210 -0.00130 -0.00167
Te6 -0.03964 0.09246 -0.00959
Er1 -0.00060 -0.00189 -0.00039
Er2 -0.00078 0.00012 0.00069
Er3 0.00046 0.00054 -0.00178
Er4 0.00015 -0.00078 -0.00052
Er5 0.00105 -0.00192 -0.00146
Er6 -0.00015 0.00107 -0.00201

Br24 moved by -0.00297 -0.01470 -0.00001; energy -204815.324185
Cl1 -0.00020 -0.00074 0.00041
Cl2 -0.00030 -0.00023 0.00024
Cl3 -0.00102 -0.00004 -0.00020
Cl4 -0.00068 0.00032 0.00077
Cl5 0.00113 0.00107 0.00129
Cl6 0.00061 0.00003 -0.00043
Cl7 -0.00079 -0.00070 0.00061
Cl8 -0.00038 0.00053 0.00045
K1 -0.00203 -0.00344 -0.00241
K2 0.00022 -0.00004 0.00010
Br1 0.00104 -0.00043 0.00043
Br2 -0.00066 -0.00075 -0.00019
Br3 -0.00023 -0.00021 0.00063
Br4 0.00030 -0.00022 -0.00004
Br5 -0.00020 0.00053 -0.00009
Br6 0.00003 -0.00062 0.00056
Br7 -0.00004 0.00008 0.00124
Br8 0.00089 -0.00063 0.00028
Br9 0.00110 0.00008 0.00039
Br10 -0.00078 -0.00105 0.00006
Br11 -0.00013 0.00029 -0.00044
Br12 -0.00020 0.00006 -0.00134
Br13 0.00042 -0.00019 -0.00028
Br14 0.00011 -0.00046 0.00023
Br15 -0.00025 -0.00004 0.00073
Br16 0.00029 0.00075 0.00028
Br17 -0.00446 0.00713 0.00033
Br18 0.00047 -0.00014 0.00549
Br19 0.00146 -0.00193 -0.00408
Br20 -0.00043 -0.00138 0.00098
Br21 0.00174 -0.00047 0.00027
Br22 0.00016 -0.00104 -0.00255
Br23 -0.00127 -0.00047 0.00070
Br24 -0.03310 0.09970 -0.00842
Br25 -0.00262 -0.01031 -0.00035
Br26 -0.00039 -0.00068 -0.00043
Br27 -0.00082 0.00119 -0.00190
Br28 -0.00087 -0.00203 -0.00048
Br29 0.00039 0.00002 -0.00001
Br30 -0.00027 0.00011 -0.00086
Br31 -0.00081 0.00053 0.00009
Br32 0.00153 -0.00294 0.00311
Br33 -0.00070 -0.00164 -0.00002
Br34 -0.00053 0.00044 -0.00004
Br35 0.00019 -0.00035 -0.00087
Br36 -0.00001 0.00095 -0.00059
Te1 -0.00275 0.00191 -0.00121
Te2 -0.00031 0.00044 0.00091
Te3 0.00199 -0.00100 0.00139
Te4 0.00249 0.00222 -0.00005
Te5 0.00145 0.00038 -0.00237
Te6 0.03980 -0.08752 0.00864
Er1 -0.00072 0.00213 0.00108
Er2 -0.00151 -0.00193 0.00215
Er3 0.00066 -0.00102 -0.00125
Er4 -0.00019 0.00241 -0.00051
Er5 0.00151 0.00206 -0.00045
Er6 -0.00035 -0.00072 -0.00198

Br24 moved by 0.00295 0.00002 0.01471; energy -204815.324632
Cl1 -0.00005 -0.00119 0.00053
Cl2 -0.00031 0.00028 0.00015
Cl3 -0.00118 0.00026 -0.00031
Cl4 -0.00088 0.00001 0.00114
Cl5 0.00095 0.00084 0.00154
Cl6 0.00076 -0.00023 -0.00028
Cl7 -0.00122 -0.00104 0.00122
Cl8 -0.00032 0.00008 0.00065
K1 0.00193 0.00218 0.00222
K2 0.00020 -0.00032 0.00005
Br1 0.00092 -0.00021 0.00039
Br2 -0.00046 0.00072 -0.00031
Br3 -0.00026 0.00016 0.00065
Br4 0.00047 -0.00032 -0.00009
Br5 0.00000 0.00038 -0.00018
Br6 -0.00002 -0.00076 0.00040
Br7 0.00008 0.00019 0.00097
Br8 0.00078 -0.00024 0.00029
Br9 0.00107 0.00010 0.00034
Br10 -0.00069 -0.00024 0.00044
Br11 -0.00014 0.00027 -0.00064
Br12 -0.00026 0.00008 -0.00074
Br13 0.00037 -0.00045 -0.00058
Br14 0.00009 -0.00042 -0.00027
Br15 -0.00036 0.00000 0.00104
Br16 0.00006 0.00101 0.00030
Br17 0.00674 -0.00157 -0.00147
Br18 0.00362 -0.00734 0.00671
Br19 -0.00417 0.00769 0.00462
Br20 -0.00041 -0.00119 0.00099
Br21 0.00107 0.00001 0.00009
Br22 0.00135 0.00149 0.00362
Br23 -0.00112 -0.00014 0.00074
Br24 -0.02299 0.02119 -0.02943
Br25 -0.00133 -0.00029 -0.00184
Br26 -0.00062 -0.00045 -0.00038
Br27 -0.00031 0.00102 -0.00120
Br28 -0.00091 -0.00153 -0.00101
Br29 0.00027 0.00034 -0.00026
Br30 -0.00016 0.00013 -0.00057
Br31 -0.00040 0.00077 0.00039
Br32 0.00064 -0.00240 0.00328
Br33 -0.00064 -0.00160 0.00000
Br34 -0.00119 0.00230 0.00040
Br35 0.00008 -0.00005 -0.00024
Br36 -0.00001 0.00061 -0.00023
Te1 -0.00040 0.00096 0.00047
Te2 -0.00169 -0.00051 0.00093
Te3 0.00222 -0.00430 -0.00038
Te4 0.00239 0.00226 0.00070
Te5 0.00175 -0.00047 -0.00279
Te6 0.01481 -0.01852 0.01202
Er1 -0.00076 -0.00045 0.00013
Er2 -0.00124 -0.00120 0.00129
Er3 0.00058 0.00004 -0.00228
Er4 0.00008 0.00134 -0.00003
Er5 0.00142 0.00046 -0.00063
Er6 -0.00020 0.00027 -0.00258

Br24 moved by -0.00295 -0.00002 -0.01471; energy -204815.324617
Cl1 -0.00023 -0.00104 0.00029
Cl2 -0.00011 0.00054 0.00034
Cl3 -0.00133 0.00049 -0.00007
Cl4 -0.00074 0.00014 0.00069
Cl5 0.00104 0.00089 0.00103
Cl6 0.00058 -0.00022 -0.00061
Cl7 -0.00082 -0.00096 0.00044
Cl8 -0.00017 -0.00009 0.00041
K1 -0.00132 -0.00150 -0.00225
K2 0.00021 -0.00045 0.00023
Br1 0.00082 -0.00006 0.00076
Br2 -0.00024 0.00100 -0.00012
Br3 -0.00031 -0.00003 0.00070
Br4 0.00001 -0.00051 0.00013
Br5 -0.00054 0.00106 -0.00007
Br6 0.00004 -0.00072 0.00060
Br7 -0.00019 0.00047 0.00124
Br8 0.00080 -0.00025 0.00029
Br9 0.00103 -0.00028 0.00052
Br10 -0.00070 -0.00025 0.00047
Br11 -0.00035 0.00045 -0.00104
Br12 -0.00023 -0.00009 -0.00043
Br13 0.00025 -0.00056 0.00028
Br14 0.00017 -0.00041 -0.00045
Br15 -0.00018 0.00003 0.00033
Br16 0.00004 0.00104 0.00017
Br17 -0.00900 0.00056 0.00161
Br18 -0.00392 0.00774 -0.00712
Br19 0.00304 -0.00659 -0.00451
Br20 -0.00033 -0.00059 0.00022
Br21 0.00067 0.00007 0.00006
Br22 0.00048 -0.00246 -0.00424
Br23 -0.00114 -0.00017 0.00058
Br24 0.02366 -0.02040 0.03022
Br25 0.00075 -0.00080 0.00126
Br26 -0.00073 -0.00040 -0.00056
Br27 -0.00074 0.00108 -0.00188
Br28 -0.00063 -0.00094 -0.00086
Br29 0.00050 0.00019 -0.00034
Br30 -0.00045 0.00001 -0.00055
Br31 -0.00026 0.00064 0.00047
Br32 -0.00118 0.00194 -0.00280
Br33 -0.00068 -0.00070 -0.00014
Br34 -0.00011 -0.00054 0.00001
Br35 0.00033 0.00037 -0.00059
Br36 0.00003 0.00058 -0.00048
Te1 -0.00059 0.00147 0.00006
Te2 -0.00136 -0.00018 -0.00076
Te3 0.00137 0.00184 0.00067
Te4 0.00306 -0.00014 0.00143
Te5 0.00181 -0.00046 -0.00126
Te6 -0.01177 0.01958 -0.01197
Er1 -0.00056 0.00066 0.00054
Er2 -0.00104 -0.00059 0.00153
Er3 0.00055 -0.00050 -0.00077
Er4 -0.00013 0.00028 -0.00099
Er5 0.00114 -0.00033 -0.00128
Er6 -0.00030 0.00009 -0.00141

Br25 moved by 0.01500 0.00000 0.00004; energy -204815.324300
Cl1 0.00007 -0.00154 0.00059
Cl2 -0.00044 0.00142 -0.00006
Cl3 -0.00138 0.00067 -0.00055
Cl4 -0.00105 -0.00025 0.00085
Cl5 0.00074 0.00054 0.00150
Cl6 0.00087 -0.00058 -0.00029
Cl7 -0.00150 -0.00145 0.00139
Cl8 -0.00036 -0.00032 0.00110
K1 -0.00017 0.00175 0.00171
K2 0.00018 -0.00075 0.00008
Br1 0.00075 0.00014 0.00052
Br2 -0.00062 0.00538 -0.00064
Br3 -0.00056 0.00081 0.00082
Br4 0.00064 -0.00124 -0.00006
Br5 0.00016 0.00061 -0.00034
Br6 0.00003 -0.00071 0.00058
Br7 0.00011 0.00046 0.00054
Br8 0.00085 0.00014 0.00030
Br9 0.00113 0.00041 0.00063
Br10 -0.00059 0.00065 0.00087
Br11 -0.00016 0.00064 -0.00108
Br12 0.00160 -0.00125 0.00350
Br13 -0.00010 -0.00059 0.00082
Br14 0.00018 -0.00041 -0.00061
Br15 -0.00030 0.00004 0.00090
Br16 -0.00016 0.00126 0.00025
Br17 0.01885 0.00895 0.00138
Br18 0.00076 0.00167 0.00539
Br19 0.00026 -0.00084 -0.00505
Br20 -0.00037 -0.00062 0.00059
Br21 0.00056 0.00024 0.00001
Br22 0.00124 -0.00026 0.00006
Br23 -0.00096 0.00018 0.00068
Br24 -0.00071 0.00317 -0.00036
Br25 -0.07615 -0.03798 -0.00705
Br26 -0.00086 -0.00019 -0.00040
Br27 0.00032 0.00083 -0.00037
Br28 -0.00005 -0.00250 -0.00017
Br29 0.00011 0.00057 -0.00073
Br30 -0.00039 0.00011 -0.00016
Br31 0.00002 0.00097 0.00076
Br32 -0.00052 0.00026 0.00000
Br33 0.00025 -0.00002 -0.00085
Br34 -0.00054 0.00052 0.00076
Br35 0.00043 0.00129 -0.00020
Br36 -0.00002 0.00031 0.00006
Te1 -0.00017 0.00057 0.00102
Te2 -0.00137 -0.00188 -0.00161
Te3 0.00137 0.00319 -0.00257
Te4 0.00149 -0.00001 0.00145
Te5 0.00201 -0.00131 -0.00236
Te6 0.05364 0.02027 0.00097
Er1 -0.00048 -0.00145 0.00024
Er2 -0.00125 -0.00082 0.00035
Er3 0.00056 0.00123 -0.00241
Er4 0.00199 -0.00033 0.00103
Er5 0.00027 -0.00320 -0.00107
Er6 -0.00020 0.00125 -0.00272

Br25 moved by -0.01500 0.00000 -0.00004; energy -204815.324293
Cl1 -0.00035 -0.00069 0.00022
Cl2 0.00002 -0.00060 0.00056
Cl3 -0.00113 0.00007 0.00018
Cl4 -0.00057 0.00041 0.00098
Cl5 0.00124 0.00119 0.00107
Cl6 0.00048 0.00013 -0.00060
Cl7 -0.00054 -0.00055 0.00026
Cl8 -0.00013 0.00032 -0.00005
K1 0.00069 -0.00122 -0.00182
K2 0.00024 -0.00001 0.00019
Br1 0.00099 -0.00041 0.00062
Br2 -0.00011 -0.00369 0.00020
Br3 -0.00001 -0.00069 0.00053
Br4 -0.00009 0.00043 0.00008
Br5 -0.00070 0.00082 0.00009
Br6 -0.00002 -0.00077 0.00043
Br7 -0.00021 0.00019 0.00167
Br8 0.00073 -0.00063 0.00028
Br9 0.00097 -0.00060 0.00023
Br10 -0.00079 -0.00115 0.00003
Br11 -0.00033 0.00008 -0.00059
Br12 -0.00207 0.00121 -0.00460
Br13 0.00073 -0.00042 -0.00112
Br14 0.00008 -0.00043 -0.00011
Br15 -0.00023 -0.00001 0.00047
Br16 0.00025 0.00079 0.00022
Br17 -0.02132 -0.01035 -0.00135
Br18 -0.00095 -0.00154 -0.00568
Br19 -0.00132 0.00180 0.00509
Br20 -0.00038 -0.00116 0.00063
Br21 0.00117 -0.00017 0.00014
Br22 0.00058 -0.00062 -0.00054
Br23 -0.00130 -0.00049 0.00064
Br24 0.00145 -0.00211 0.00134
Br25 0.07881 0.03945 0.00676
Br26 -0.00048 -0.00065 -0.00054
Br27 -0.00135 0.00128 -0.00269
Br28 -0.00150 0.00007 -0.00171
Br29 0.00066 -0.00004 0.00012
Br30 -0.00023 0.00002 -0.00096
Br31 -0.00068 0.00044 0.00010
Br32 -0.00004 -0.00066 0.00039
Br33 -0.00156 -0.00229 0.00071
Br34 -0.00074 0.00123 -0.00035
Br35 -0.00002 -0.00097 -0.00064
Br36 0.00004 0.00088 -0.00077
Te1 -0.00084 0.00187 -0.00050
Te2 -0.00168 0.00121 0.00179
Te3 0.00217 -0.00558 0.00289
Te4 0.00396 0.00215 0.00066
Te5 0.00155 0.00038 -0.00169
Te6 -0.05377 -0.02137 -0.00138
Er1 -0.00083 0.00168 0.00045
Er2 -0.00102 -0.00098 0.00249
Er3 0.00055 -0.00170 -0.00064
Er4 -0.00204 0.00199 -0.00207
Er5 0.00229 0.00333 -0.00084
Er6 -0.00030 -0.00090 -0.00127

Br25 moved by 0.00297 0.01470 0.00001; energy -204815.324354
Cl1 0.00003 -0.00153 0.00052
Cl2 -0.00033 0.00133 0.00005
Cl3 -0.00141 0.00076 -0.00040
Cl4 -0.00102 -0.00025 0.00084
Cl5 0.00077 0.00054 0.00140
Cl6 0.00081 -0.00060 -0.00038
Cl7 -0.00144 -0.00158 0.00104
Cl8 -0.00032 -0.00035 0.00098
K1 -0.00159 0.00546 -0.00327
K2 0.00018 -0.00077 0.00010
Br1 0.00074 0.00010 0.00061
Br2 0.00135 0.01188 -0.00014
Br3 -0.00052 0.00074 0.00080
Br4 -0.00023 -0.00035 0.00169
Br5 0.00017 0.00061 -0.00030
Br6 0.00004 -0.00046 0.00049
Br7 0.00008 0.00044 0.00079
Br8 0.00087 0.00019 0.00030
Br9 0.00110 0.00030 0.00057
Br10 -0.00060 0.00060 0.00086
Br11 -0.00039 0.00051 -0.00142
Br12 0.00087 -0.00182 0.00206
Br13 -0.00004 -0.00058 0.00070
Br14 0.00021 -0.00040 -0.00068
Br15 -0.00030 0.00004 0.00082
Br16 -0.00019 0.00129 0.00023
Br17 0.00444 0.00936 0.00116
Br18 0.00187 0.00095 0.00465
Br19 0.00064 -0.00100 -0.00378
Br20 -0.00033 -0.00053 0.00048
Br21 0.00048 0.00029 -0.00001
Br22 0.00127 -0.00031 0.00005
Br23 -0.00096 0.00019 0.00067
Br24 0.00570 0.00967 -0.00056
Br25 -0.05250 -0.05989 -0.00171
Br26 -0.00091 -0.00017 -0.00043
Br27 0.00027 0.00076 -0.00049
Br28 -0.00179 -0.00085 -0.00190
Br29 0.00017 0.00057 -0.00072
Br30 -0.00038 0.00010 -0.00021
Br31 0.00001 0.00095 0.00075
Br32 -0.00063 0.00033 0.00000
Br33 0.00005 -0.00039 -0.00086
Br34 -0.00061 0.00052 0.00065
Br35 0.00044 0.00138 -0.00015
Br36 -0.00001 0.00031 -0.00001
Te1 -0.00012 0.00027 0.00115
Te2 -0.00151 -0.00176 -0.00148
Te3 0.00226 0.00308 -0.00232
Te4 0.00220 0.00014 0.00256
Te5 0.00205 -0.00136 -0.00214
Te6 0.03887 0.02450 0.00114
Er1 -0.00052 -0.00156 0.00020
Er2 -0.00118 -0.00073 0.00046
Er3 0.00041 0.00120 -0.00202
Er4 0.00090 -0.00078 0.00035
Er5 0.00073 -0.00261 -0.00127
Er6 -0.00017 0.00125 -0.00250

Br25 moved by -0.00297 -0.01470 -0.00001; energy -204815.324364
Cl1 -0.00031 -0.00069 0.00029
Cl2 -0.00010 -0.00050 0.00044
Cl3 -0.00110 -0.00001 0.00002
Cl4 -0.00060 0.00040 0.00098
Cl5 0.00121 0.00118 0.00117
Cl6 0.00054 0.00015 -0.00051
Cl7 -0.00061 -0.00043 0.00061
Cl8 -0.00017 0.00034 0.00007
K1 0.00215 -0.00494 0.00329
K2 0.00023 0.00001 0.00017
Br1 0.00100 -0.00037 0.00054
Br2 -0.00197 -0.00971 -0.00028
Br3 -0.00005 -0.00061 0.00055
Br4 0.00071 -0.00047 -0.00163
Br5 -0.00070 0.00083 0.00005
Br6 -0.00003 -0.00102 0.00051
Br7 -0.00018 0.00021 0.00142
Br8 0.00071 -0.00068 0.00028
Br9 0.00100 -0.00048 0.00029
Br10 -0.00078 -0.00109 0.00005
Br11 -0.00010 0.00021 -0.00025
Br12 -0.00139 0.00176 -0.00323
Br13 0.00066 -0.00044 -0.00099
Br14 0.00005 -0.00044 -0.00004
Br15 -0.00023 -0.00001 0.00055
Br16 0.00028 0.00076 0.00024
Br17 -0.00671 -0.01051 -0.00110
Br18 -0.00210 -0.00079 -0.00489
Br19 -0.00171 0.00196 0.00378
Br20 -0.00041 -0.00126 0.00074
Br21 0.00124 -0.00022 0.00015
Br22 0.00055 -0.00057 -0.00053
Br23 -0.00130 -0.00050 0.00066
Br24 -0.00526 -0.00908 0.00157
Br25 0.05404 0.05974 0.00111
Br26 -0.00044 -0.00068 -0.00051
Br27 -0.00130 0.00135 -0.00257
Br28 0.00025 -0.00161 0.00002
Br29 0.00060 -0.00003 0.00011
Br30 -0.00023 0.00004 -0.00092
Br31 -0.00067 0.00045 0.00011
Br32 0.00007 -0.00073 0.00039
Br33 -0.00137 -0.00193 0.00072
Br34 -0.00068 0.00122 -0.00024
Br35 -0.00003 -0.00104 -0.00069
Br36 0.00003 0.00088 -0.00070
Te1 -0.00089 0.00215 -0.00063
Te2 -0.00153 0.00108 0.00165
Te3 0.00133 -0.00545 0.00263
Te4 0.00325 0.00200 -0.00042
Te5 0.00150 0.00043 -0.00191
Te6 -0.03781 -0.02417 -0.00143
Er1 -0.00078 0.00178 0.00048
Er2 -0.00110 -0.00107 0.00237
Er3 0.00070 -0.00166 -0.00102
Er4 -0.00094 0.00241 -0.00137
Er5 0.00182 0.00272 -0.00064
Er6 -0.00033 -0.00089 -0.00149

Br25 moved by 0.00295 0.00002 0.01471; energy -204815.324661
Cl1 0.00002 -0.00130 0.00061
Cl2 -0.00035 0.00067 0.00006
Cl3 -0.00125 0.00039 -0.00042
Cl4 -0.00093 -0.00003 0.00111
Cl5 0.00086 0.00075 0.00164
Cl6 0.00084 -0.00031 -0.00020
Cl7 -0.00140 -0.00106 0.00151
Cl8 -0.00033 -0.00013 0.00088
K1 0.00187 -0.00298 0.00515
K2 0.00018 -0.00044 0.00003
Br1 0.00083 -0.00009 0.00037
Br2 -0.00051 0.00211 -0.00100
Br3 -0.00039 0.00038 0.00072
Br4 -0.00030 0.00042 0.00203
Br5 -0.00036 0.00058 -0.00020
Br6 -0.00004 -0.00115 0.00048
Br7 0.00012 0.00033 0.00076
Br8 0.00067 -0.00029 0.00023
Br9 0.00115 0.00028 0.00054
Br10 -0.00066 -0.00006 0.00046
Br11 -0.00005 0.00015 -0.00040
Br12 0.00232 0.00053 0.00213
Br13 0.00022 -0.00052 0.00009
Br14 0.00007 -0.00045 -0.00036
Br15 -0.00034 -0.00002 0.00110
Br16 0.00002 0.00106 0.00031
Br17 0.00355 0.00244 -0.00030
Br18 0.00782 0.00417 0.00408
Br19 -0.00425 -0.00160 -0.00051
Br20 -0.00043 -0.00108 0.00100
Br21 0.00083 0.00004 0.00003
Br22 0.00107 -0.00036 -0.00010
Br23 -0.00107 -0.00004 0.00075
Br24 -0.00066 0.00129 -0.00107
Br25 -0.02230 -0.00815 -0.02474
Br26 -0.00065 -0.00039 -0.00036
Br27 -0.00012 0.00101 -0.00080
Br28 0.00014 -0.00205 -0.00036
Br29 0.00032 0.00034 -0.00051
Br30 -0.00029 0.00011 -0.00037
Br31 -0.00018 0.00083 0.00057
Br32 -0.00041 -0.00012 0.00008
Br33 -0.00163 -0.00231 0.00209
Br34 -0.00084 0.00110 0.00050
Br35 0.00029 0.00043 -0.00049
Br36 -0.00003 0.00046 -0.00005
Te1 -0.00017 0.00166 0.00052
Te2 -0.00149 -0.00113 -0.00039
Te3 0.00293 -0.00021 -0.00164
Te4 0.00266 0.00235 0.00092
Te5 0.00182 -0.00069 -0.00291
Te6 0.01053 0.00327 0.01091
Er1 -0.00054 -0.00024 0.00056
Er2 -0.00127 -0.00100 0.00072
Er3 0.00065 0.00039 -0.00270
Er4 0.00066 0.00087 0.00044
Er5 0.00102 -0.00079 -0.00064
Er6 -0.00023 0.00059 -0.00287

Br25 moved by -0.00295 -0.00002 -0.01471; energy -204815.324671
Cl1 -0.00031 -0.00093 0.00020
Cl2 -0.00007 0.00015 0.00042
Cl3 -0.00126 0.00036 0.00005
Cl4 -0.00069 0.00019 0.00072
Cl5 0.00112 0.00098 0.00093
Cl6 0.00051 -0.00014 -0.00068
Cl7 -0.00065 -0.00093 0.00016
Cl8 -0.00016 0.00013 0.00017
K1 -0.00126 0.00333 -0.00503
K2 0.00023 -0.00032 0.00025
Br1 0.00091 -0.00018 0.00078
Br2 -0.00019 -0.00039 0.00055
Br3 -0.00018 -0.00025 0.00064
Br4 0.00076 -0.00121 -0.00193
Br5 -0.00017 0.00085 -0.00005
Br6 0.00006 -0.00033 0.00052
Br7 -0.00022 0.00033 0.00144
Br8 0.00090 -0.00020 0.00035
Br9 0.00095 -0.00046 0.00032
Br10 -0.00072 -0.00043 0.00044
Br11 -0.00044 0.00058 -0.00128
Br12 -0.00273 -0.00051 -0.00325
Br13 0.00040 -0.00050 -0.00038
Br14 0.00019 -0.00038 -0.00036
Br15 -0.00019 0.00005 0.00028
Br16 0.00008 0.00099 0.00016
Br17 -0.00571 -0.00337 0.00038
Br18 -0.00827 -0.00418 -0.00448
Br19 0.00312 0.00253 0.00056
Br20 -0.00032 -0.00070 0.00022
Br21 0.00089 0.00004 0.00011
Br22 0.00076 -0.00053 -0.00038
Br23 -0.00120 -0.00027 0.00057
Br24 0.00132 -0.00019 0.00204
Br25 0.02171 0.00730 0.02402
Br26 -0.00069 -0.00046 -0.00057
Br27 -0.00092 0.00110 -0.00226
Br28 -0.00170 -0.00041 -0.00152
Br29 0.00045 0.00020 -0.00011
Br30 -0.00033 0.00002 -0.00075
Br31 -0.00047 0.00057 0.00029
Br32 -0.00016 -0.00028 0.00030
Br33 0.00036 0.00003 -0.00232
Br34 -0.00045 0.00064 -0.00010
Br35 0.00013 -0.00009 -0.00035
Br36 0.00005 0.00073 -0.00066
Te1 -0.00083 0.00078 0.00002
Te2 -0.00155 0.00046 0.00054
Te3 0.00067 -0.00218 0.00193
Te4 0.00280 -0.00023 0.00120
Te5 0.00174 -0.00024 -0.00114
Te6 -0.00751 -0.00227 -0.01099
Er1 -0.00076 0.00045 0.00014
Er2 -0.00101 -0.00079 0.00210
Er3 0.00047 -0.00085 -0.00035
Er4 -0.00069 0.00075 -0.00146
Er5 0.00153 0.00089 -0.00127
Er6 -0.00027 -0.00023 -0.00113

Br26 moved by 0.01500 0.00000 0.00004; energy -204815.324294
Cl1 -0.00033 -0.00205 0.00018
Cl2 0.00001 0.00083 0.00046
Cl3 -0.00153 0.00068 -0.00020
Cl4 -0.00095 -0.00018 0.00057
Cl5 0.00084 0.00053 0.00117
Cl6 0.00086 -0.00438 -0.00081
Cl7 -0.00090 -0.00121 0.00026
Cl8 -0.00015 -0.00085 0.00091
K1 0.00022 0.00065 -0.00012
K2 -0.00027 -0.00163 0.00205
Br1 0.00063 0.00014 0.00081
Br2 -0.00016 0.00119 -0.00005
Br3 -0.00026 0.00006 0.00075
Br4 0.00064 -0.00038 -0.00019
Br5 -0.00008 0.00165 -0.00008
Br6 -0.00025 -0.00146 0.00062
Br7 -0.00066 0.00078 0.00166
Br8 0.00086 -0.00073 0.00050
Br9 0.00110 -0.00043 0.00043
Br10 -0.00086 -0.00003 0.00104
Br11 0.00197 0.00096 0.00354
Br12 -0.00019 -0.00034 -0.00083
Br13 0.00036 -0.00051 -0.00036
Br14 -0.00029 -0.00042 0.00063
Br15 0.00026 -0.00128 0.00547
Br16 0.01927 -0.00835 0.00212
Br17 -0.00131 -0.00074 0.00006
Br18 -0.00013 0.00008 0.00014
Br19 -0.00051 0.00020 -0.00002
Br20 0.00055 0.00015 -0.00456
Br21 0.00117 -0.00012 0.00038
Br22 0.00065 -0.00061 -0.00031
Br23 -0.00242 -0.00267 -0.00021
Br24 0.00048 0.00020 0.00051
Br25 -0.00047 -0.00073 -0.00023
Br26 -0.07665 0.03709 -0.00844
Br27 0.00044 0.00246 -0.00052
Br28 -0.00005 -0.00097 0.00017
Br29 0.00031 0.00022 0.00009
Br30 -0.00053 -0.00018 -0.00090
Br31 -0.00056 0.00031 0.00023
Br32 0.00005 -0.00045 0.00050
Br33 -0.00063 -0.00081 0.00042
Br34 0.00036 -0.00046 -0.00067
Br35 0.00016 0.00044 0.00000
Br36 0.00020 -0.00033 -0.00021
Te1 -0.00030 0.00274 -0.00139
Te2 -0.00119 0.00021 0.00073
Te3 0.00055 0.00019 0.00048
Te4 0.00307 -0.00330 -0.00180
Te5 0.05399 -0.02108 0.00007
Te6 0.00171 0.00131 -0.00044
Er1 -0.00079 0.00010 -0.00066
Er2 -0.00099 0.00046 0.00133
Er3 0.00249 0.00130 -0.00001
Er4 0.00008 -0.00057 -0.00149
Er5 0.00136 -0.00096 -0.00173
Er6 -0.00125 0.00330 -0.00206

Br26 moved by -0.01500 0.00000 -0.00004; energy -204815.324298
Cl1 0.00004 -0.00017 0.00063
Cl2 -0.00043 0.00000 0.00003
Cl3 -0.00099 0.00007 -0.00017
Cl4 -0.00067 0.00034 0.00126
Cl5 0.00114 0.00121 0.00139
Cl6 0.00045 0.00397 -0.00009
Cl7 -0.00114 -0.00078 0.00140
Cl8 -0.00034 0.00086 0.00014
K1 0.00027 -0.00007 -0.00002
K2 0.00071 0.00092 -0.00174
Br1 0.00111 -0.00041 0.00034
Br2 -0.00053 0.00054 -0.00038
Br3 -0.00030 0.00007 0.00061
Br4 -0.00016 -0.00044 0.00023
Br5 -0.00037 -0.00023 -0.00020
Br6 0.00027 -0.00001 0.00038
Br7 0.00056 -0.00012 0.00054
Br8 0.00072 0.00024 0.00008
Br9 0.00100 0.00025 0.00043
Br10 -0.00052 -0.00046 -0.00014
Br11 -0.00243 -0.00023 -0.00513
Br12 -0.00030 0.00033 -0.00033
Br13 0.00027 -0.00051 0.00006
Br14 0.00055 -0.00042 -0.00136
Br15 -0.00079 0.00133 -0.00419
Br16 -0.01943 0.01076 -0.00171
Br17 -0.00091 -0.00028 0.00001
Br18 -0.00006 0.00008 -0.00034
Br19 -0.00055 0.00077 0.00004
Br20 -0.00130 -0.00191 0.00581
Br21 0.00056 0.00019 -0.00023
Br22 0.00118 -0.00027 -0.00017
Br23 0.00025 0.00236 0.00154
Br24 0.00015 0.00084 0.00047
Br25 -0.00009 -0.00032 -0.00034
Br26 0.07844 -0.04041 0.00787
Br27 -0.00150 -0.00038 -0.00257
Br28 -0.00148 -0.00149 -0.00202
Br29 0.00046 0.00032 -0.00071
Br30 -0.00009 0.00031 -0.00022
Br31 -0.00010 0.00110 0.00062
Br32 -0.00062 0.00005 -0.00012
Br33 -0.00068 -0.00150 -0.00054
Br34 -0.00166 0.00222 0.00107
Br35 0.00025 -0.00011 -0.00085
Br36 -0.00019 0.00153 -0.00050
Te1 -0.00071 -0.00031 0.00194
Te2 -0.00185 -0.00088 -0.00056
Te3 0.00303 -0.00262 -0.00020
Te4 0.00234 0.00540 0.00395
Te5 -0.05346 0.02228 -0.00447
Te6 0.00127 -0.00028 0.00029
Er1 -0.00052 0.00012 0.00136
Er2 -0.00129 -0.00226 0.00151
Er3 -0.00138 -0.00182 -0.00304
Er4 -0.00013 0.00219 0.00046
Er5 0.00120 0.00108 -0.00018
Er6 0.00074 -0.00297 -0.00193

Br26 moved by 0.00297 0.01470 0.00001; energy -204815.324590
Cl1 -0.00015 -0.00060 0.00043
Cl2 -0.00030 0.00014 0.00019
Cl3 -0.00111 0.00018 -0.00014
Cl4 -0.00068 0.00039 0.00095
Cl5 0.00113 0.00108 0.00124
Cl6 -0.00083 0.00606 -0.00056
Cl7 -0.00106 -0.00084 0.00094
Cl8 -0.00030 0.00053 0.00028
K1 0.00025 0.00002 -0.00006
K2 0.00210 0.00497 0.00406
Br1 0.00100 -0.00030 0.00054
Br2 -0.00040 0.00062 -0.00021
Br3 -0.00031 0.00036 0.00074
Br4 -0.00005 -0.00045 0.00013
Br5 0.00049 0.00126 -0.00219
Br6 0.00014 -0.00034 0.00044
Br7 0.00026 -0.00008 0.00108
Br8 0.00077 -0.00004 0.00022
Br9 0.00100 0.00019 0.00042
Br10 -0.00063 -0.00042 0.00021
Br11 -0.00076 -0.00083 -0.00206
Br12 0.00001 0.00005 0.00005
Br13 0.00025 -0.00050 0.00007
Br14 0.00033 -0.00043 -0.00086
Br15 -0.00191 0.00024 -0.00195
Br16 0.00198 0.00682 -0.00061
Br17 -0.00094 -0.00033 0.00005
Br18 -0.00008 0.00008 -0.00013
Br19 -0.00059 0.00080 0.00017
Br20 -0.00142 -0.00186 0.00248
Br21 0.00062 0.00010 -0.00012
Br22 0.00117 -0.00027 -0.00017
Br23 -0.00691 0.00774 0.00120
Br24 0.00021 0.00074 0.00050
Br25 -0.00010 -0.00035 -0.00029
Br26 0.02205 -0.04302 -0.00089
Br27 0.00129 0.00202 0.00016
Br28 -0.00120 -0.00148 -0.00151
Br29 0.00043 0.00029 -0.00051
Br30 -0.00021 0.00023 -0.00035
Br31 -0.00007 0.00105 0.00057
Br32 -0.00050 -0.00005 0.00000
Br33 -0.00061 -0.00138 -0.00028
Br34 -0.00106 0.00129 0.00077
Br35 0.00022 -0.00001 -0.00062
Br36 -0.00012 0.00124 -0.00050
Te1 -0.00045 0.00033 0.00120
Te2 -0.00178 -0.00104 -0.00050
Te3 0.00172 -0.00192 -0.00155
Te4 0.00173 0.00376 0.00263
Te5 -0.01566 0.01649 -0.00338
Te6 0.00129 -0.00006 -0.00013
Er1 -0.00065 0.00021 0.00089
Er2 -0.00120 -0.00191 0.00152
Er3 0.00041 -0.00181 -0.00179
Er4 0.00007 0.00165 -0.00034
Er5 0.00120 0.00072 -0.00070
Er6 -0.00010 -0.00132 -0.00173

Br26 moved by -0.00297 -0.01470 -0.00001; energy -204815.324607
Cl1 -0.00014 -0.00163 0.00038
Cl2 -0.00012 0.00068 0.00030
Cl3 -0.00140 0.00057 -0.00023
Cl4 -0.00094 -0.00024 0.00087
Cl5 0.00085 0.00065 0.00133
Cl6 0.00224 -0.00677 -0.00033
Cl7 -0.00099 -0.00115 0.00072
Cl8 -0.00019 -0.00054 0.00078
K1 0.00024 0.00057 -0.00008
K2 -0.00161 -0.00560 -0.00355
Br1 0.00074 0.00004 0.00061
Br2 -0.00029 0.00112 -0.00022
Br3 -0.00026 -0.00023 0.00062
Br4 0.00053 -0.00037 -0.00009
Br5 -0.00104 0.00016 0.00199
Br6 -0.00013 -0.00115 0.00056
Br7 -0.00037 0.00074 0.00112
Br8 0.00081 -0.00046 0.00036
Br9 0.00110 -0.00037 0.00044
Br10 -0.00075 -0.00007 0.00070
Br11 0.00023 0.00159 0.00037
Br12 -0.00051 -0.00006 -0.00123
Br13 0.00038 -0.00052 -0.00037
Br14 -0.00007 -0.00041 0.00015
Br15 0.00137 -0.00023 0.00333
Br16 -0.00170 -0.00470 0.00107
Br17 -0.00128 -0.00070 0.00002
Br18 -0.00011 0.00008 -0.00007
Br19 -0.00047 0.00017 -0.00016
Br20 0.00069 0.00008 -0.00130
Br21 0.00111 -0.00003 0.00027
Br22 0.00065 -0.00062 -0.00031
Br23 0.00450 -0.00771 0.00014
Br24 0.00043 0.00030 0.00048
Br25 -0.00047 -0.00070 -0.00029
Br26 -0.02320 0.04196 -0.00026
Br27 -0.00238 0.00006 -0.00329
Br28 -0.00034 -0.00098 -0.00034
Br29 0.00035 0.00025 -0.00010
Br30 -0.00041 -0.00010 -0.00077
Br31 -0.00059 0.00035 0.00029
Br32 -0.00006 -0.00036 0.00039
Br33 -0.00070 -0.00092 0.00014
Br34 -0.00023 0.00047 -0.00037
Br35 0.00019 0.00035 -0.00022
Br36 0.00014 -0.00006 -0.00021
Te1 -0.00055 0.00212 -0.00068
Te2 -0.00126 0.00038 0.00068
Te3 0.00187 -0.00050 0.00188
Te4 0.00374 -0.00168 -0.00051
Te5 0.01891 -0.01745 -0.00069
Te6 0.00169 0.00110 -0.00002
Er1 -0.00066 0.00002 -0.00021
Er2 -0.00108 0.00012 0.00131
Er3 0.00071 0.00135 -0.00125
Er4 -0.00012 -0.00005 -0.00069
Er5 0.00136 -0.00061 -0.00121
Er6 -0.00040 0.00169 -0.00226

Br26 moved by 0.00295 0.00002 0.01471; energy -204815.324649
Cl1 -0.00027 -0.00136 0.00025
Cl2 -0.00003 0.00058 0.00048
Cl3 -0.00139 0.00048 0.00005
Cl4 -0.00081 0.00009 0.00068
Cl5 0.00096 0.00079 0.00105
Cl6 0.00057 -0.00122 -0.00100
Cl7 -0.00087 -0.00101 0.00047
Cl8 -0.00021 -0.00020 0.00051
K1 0.00023 0.00033 -0.00016
K2 0.00172 0.00304 0.00476
Br1 0.00075 -0.00002 0.00092
Br2 -0.00018 0.00094 0.00003
Br3 -0.00032 0.00044 0.00066
Br4 0.00009 -0.00029 -0.00006
Br5 -0.00094 -0.00038 0.00207
Br6 -0.00009 -0.00103 0.00053
Br7 -0.00051 0.00039 0.00168
Br8 0.00085 -0.00055 0.00038
Br9 0.00093 -0.00004 0.00037
Br10 -0.00083 -0.00016 0.00077
Br11 0.00245 -0.00055 0.00147
Br12 -0.00003 0.00020 -0.00012
Br13 0.00026 -0.00048 -0.00013
Br14 0.00004 -0.00042 -0.00011
Br15 0.00743 -0.00412 0.00501
Br16 0.00458 -0.00211 0.00012
Br17 -0.00114 -0.00055 0.00011
Br18 -0.00017 0.00014 0.00033
Br19 -0.00060 0.00068 0.00040
Br20 -0.00447 0.00138 0.00034
Br21 0.00101 -0.00004 0.00021
Br22 0.00089 -0.00043 -0.00028
Br23 -0.00215 -0.00108 -0.00077
Br24 0.00038 0.00041 0.00058
Br25 -0.00025 -0.00054 -0.00018
Br26 -0.02378 0.00831 -0.02578
Br27 0.00069 0.00199 -0.00074
Br28 -0.00044 -0.00116 -0.00025
Br29 0.00041 0.00022 -0.00013
Br30 -0.00036 0.00001 -0.00073
Br31 -0.00045 0.00064 0.00033
Br32 -0.00015 -0.00032 0.00032
Br33 -0.00089 -0.00141 0.00019
Br34 -0.00171 0.00205 0.00256
Br35 0.00016 0.00028 -0.00012
Br36 0.00009 0.00038 -0.00044
Te1 -0.00048 0.00194 -0.00020
Te2 -0.00121 -0.00078 0.00028
Te3 0.00172 -0.00238 -0.00002
Te4 0.00409 0.00026 -0.00054
Te5 0.01259 -0.00445 0.00919
Te6 0.00151 0.00071 -0.00096
Er1 -0.00075 0.00027 -0.00026
Er2 -0.00104 -0.00059 0.00163
Er3 0.00123 -0.00020 -0.00056
Er4 0.00010 0.00020 -0.00173
Er5 0.00132 -0.00033 -0.00184
Er6 -0.00054 0.00102 -0.00162

Br26 moved by -0.00295 -0.00002 -0.01471; energy -204815.324667
Cl1 -0.00002 -0.00087 0.00056
Cl2 -0.00039 0.00024 0.00002
Cl3 -0.00112 0.00028 -0.00042
Cl4 -0.00081 0.00007 0.00114
Cl5 0.00102 0.00094 0.00151
Cl6 0.00077 0.00078 0.00010
Cl7 -0.00118 -0.00099 0.00118
Cl8 -0.00028 0.00019 0.00054
K1 0.00027 0.00025 0.00002
K2 -0.00120 -0.00358 -0.00427
Br1 0.00099 -0.00025 0.00023
Br2 -0.00052 0.00080 -0.00045
Br3 -0.00024 -0.00031 0.00069
Br4 0.00039 -0.00053 0.00010
Br5 0.00039 0.00177 -0.00227
Br6 0.00010 -0.00045 0.00047
Br7 0.00040 0.00027 0.00053
Br8 0.00073 0.00005 0.00021
Br9 0.00116 -0.00015 0.00049
Br10 -0.00055 -0.00033 0.00013
Br11 -0.00287 0.00124 -0.00311
Br12 -0.00046 -0.00021 -0.00105
Br13 0.00037 -0.00054 -0.00016
Br14 0.00022 -0.00041 -0.00060
Br15 -0.00821 0.00432 -0.00385
Br16 -0.00445 0.00408 0.00036
Br17 -0.00108 -0.00048 -0.00004
Br18 -0.00003 0.00003 -0.00053
Br19 -0.00046 0.00029 -0.00038
Br20 0.00366 -0.00312 0.00091
Br21 0.00072 0.00011 -0.00006
Br22 0.00093 -0.00045 -0.00020
Br23 -0.00009 0.00073 0.00209
Br24 0.00026 0.00062 0.00040
Br25 -0.00031 -0.00051 -0.00039
Br26 0.02249 -0.00939 0.02474
Br27 -0.00176 0.00010 -0.00235
Br28 -0.00109 -0.00130 -0.00161
Br29 0.00037 0.00032 -0.00048
Br30 -0.00026 0.00012 -0.00040
Br31 -0.00021 0.00076 0.00052
Br32 -0.00041 -0.00008 0.00007
Br33 -0.00042 -0.00089 -0.00033
Br34 0.00047 -0.00033 -0.00226
Br35 0.00026 0.00005 -0.00072
Br36 -0.00007 0.00080 -0.00027
Te1 -0.00053 0.00050 0.00071
Te2 -0.00183 0.00011 -0.00010
Te3 0.00187 -0.00004 0.00030
Te4 0.00138 0.00183 0.00267
Te5 -0.00904 0.00358 -0.01315
Te6 0.00147 0.00033 0.00081
Er1 -0.00056 -0.00005 0.00094
Er2 -0.00124 -0.00120 0.00121
Er3 -0.00011 -0.00028 -0.00248
Er4 -0.00015 0.00140 0.00068
Er5 0.00124 0.00044 -0.00007
Er6 0.00003 -0.00065 -0.00236

Br27 moved by 0.01500 0.00000 0.00004; energy -204815.324619
Cl1 0.00454 -0.00654 0.00189
Cl2 -0.00014 0.00015 0.00042
Cl3 -0.00118 0.00021 0.00008
Cl4 -0.00274 0.00180 0.00033
Cl5 -0.00069 -0.00012 0.00258
Cl6 0.00620 0.00081 -0.00018
Cl7 0.00533 -0.00309 -0.00617
Cl8 -0.00034 -0.00058 0.00141
K1 0.00021 -0.00008 0.00080
K2 0.00018 -0.00043 0.00000
Br1 0.00096 -0.00028 0.00092
Br2 -0.00009 0.00032 0.00015
Br3 -0.00021 -0.00015 0.00073
Br4 -0.00082 -0.00028 -0.00067
Br5 -0.00063 0.00094 0.00004
Br6 -0.00026 -0.00121 0.00052
Br7 -0.00040 0.00042 0.00167
Br8 0.00057 -0.00057 0.00013
Br9 0.00130 -0.00027 0.00065
Br10 -0.00076 -0.00063 0.00033
Br11 -0.00041 0.00038 -0.00027
Br12 0.00244 -0.00077 0.00506
Br13 0.00015 -0.00057 0.00028
Br14 0.00032 -0.00044 -0.00090
Br15 -0.00022 0.00111 -0.00030
Br16 0.00006 0.00120 0.00008
Br17 -0.00070 -0.00009 0.00016
Br18 -0.00013 0.00019 0.00066
Br19 -0.00123 0.00245 0.00123
Br20 -0.00038 -0.00085 0.00053
Br21 0.00092 0.00000 -0.00010
Br22 0.00089 -0.00049 0.00002
Br23 -0.00133 -0.00030 0.00055
Br24 0.00017 0.00085 0.00074
Br25 0.00056 0.00011 -0.00005
Br26 0.00031 0.00127 0.00060
Br27 -0.03390 0.03234 -0.00786
Br28 -0.00059 -0.00138 -0.00025
Br29 0.00058 0.00012 -0.00056
Br30 -0.00052 -0.00010 -0.00023
Br31 -0.00016 0.00053 0.00059
Br32 -0.00048 -0.00028 0.00005
Br33 -0.00065 -0.00117 -0.00003
Br34 0.00393 -0.00201 0.00443
Br35 0.00019 -0.00012 -0.00052
Br36 0.00022 -0.00021 0.00025
Te1 -0.00023 0.00210 0.00133
Te2 -0.00159 0.00013 -0.00087
Te3 -0.00045 -0.00343 -0.00688
Te4 0.00293 0.00065 -0.00088
Te5 0.00329 -0.00088 -0.00058
Te6 0.00083 -0.00065 -0.00191
Er1 -0.00063 0.00068 0.00074
Er2 -0.00115 -0.00001 0.00018
Er3 0.01647 -0.02378 0.00468
Er4 -0.00013 0.00112 -0.00161
Er5 0.00123 0.00104 -0.00128
Er6 -0.00165 0.00085 -0.00272

Br27 moved by -0.01500 0.00000 -0.00004; energy -204815.324636
Cl1 -0.00480 0.00430 -0.00108
Cl2 -0.00028 0.00068 0.00007
Cl3 -0.00133 0.00054 -0.00045
Cl4 0.00113 -0.00160 0.00148
Cl5 0.00266 0.00188 -0.00003
Cl6 -0.00491 -0.00133 -0.00065
Cl7 -0.00732 0.00104 0.00777
Cl8 -0.00015 0.00057 -0.00036
K1 0.00028 0.00066 -0.00094
K2 0.00023 -0.00033 0.00028
Br1 0.00078 0.00002 0.00022
Br2 -0.00061 0.00141 -0.00058
Br3 -0.00036 0.00028 0.00063
Br4 0.00132 -0.00054 0.00076
Br5 0.00010 0.00050 -0.00029
Br6 0.00027 -0.00027 0.00048
Br7 0.00030 0.00024 0.00053
Br8 0.00101 0.00007 0.00045
Br9 0.00080 0.00009 0.00021
Br10 -0.00062 0.00014 0.00057
Br11 -0.00009 0.00034 -0.00143
Br12 -0.00296 0.00076 -0.00629
Br13 0.00047 -0.00045 -0.00058
Br14 -0.00006 -0.00040 0.00018
Br15 -0.00032 -0.00108 0.00167
Br16 0.00003 0.00085 0.00039
Br17 -0.00152 -0.00094 -0.00009
Br18 -0.00006 -0.00003 -0.00086
Br19 0.00018 -0.00149 -0.00123
Br20 -0.00037 -0.00093 0.00068
Br21 0.00081 0.00007 0.00024
Br22 0.00093 -0.00039 -0.00050
Br23 -0.00094 -0.00002 0.00077
Br24 0.00046 0.00019 0.00024
Br25 -0.00112 -0.00116 -0.00052
Br26 -0.00162 -0.00209 -0.00152
Br27 0.03275 -0.02919 0.00475
Br28 -0.00096 -0.00108 -0.00162
Br29 0.00020 0.00042 -0.00005
Br30 -0.00009 0.00023 -0.00090
Br31 -0.00050 0.00088 0.00027
Br32 -0.00009 -0.00012 0.00034
Br33 -0.00066 -0.00113 -0.00011
Br34 -0.00533 0.00384 -0.00416
Br35 0.00023 0.00045 -0.00032
Br36 -0.00020 0.00140 -0.00096
Te1 -0.00077 0.00035 -0.00081
Te2 -0.00145 -0.00080 0.00104
Te3 0.00390 0.00098 0.00713
Te4 0.00253 0.00147 0.00303
Te5 0.00025 -0.00002 -0.00344
Te6 0.00215 0.00168 0.00178
Er1 -0.00067 -0.00046 -0.00005
Er2 -0.00113 -0.00178 0.00265
Er3 -0.01501 0.02224 -0.00749
Er4 0.00009 0.00050 0.00058
Er5 0.00133 -0.00093 -0.00063
Er6 0.00111 -0.00049 -0.00126

Br27 moved by 0.00297 0.01470 0.00001; energy -204815.324420
Cl1 -0.00374 0.00459 -0.00105
Cl2 -0.00020 0.00053 0.00025
Cl3 -0.00129 0.00044 -0.00003
Cl4 0.00229 0.01023 0.00093
Cl5 0.00148 0.00318 -0.00289
Cl6 0.00017 -0.00158 -0.00233
Cl7 -0.00516 -0.00160 0.00458
Cl8 -0.00010 0.00076 -0.00074
K1 0.00020 0.00012 -0.00070
K2 0.00012 -0.00069 -0.00058
Br1 0.00084 -0.00012 0.00062
Br2 -0.00023 0.00081 -0.00013
Br3 -0.00043 0.00066 0.00063
Br4 -0.00058 -0.00135 -0.00214
Br5 0.00018 0.00054 -0.00014
Br6 0.00039 0.00041 0.00039
Br7 -0.00014 0.00033 0.00144
Br8 0.00114 0.00052 0.00045
Br9 0.00070 0.00038 0.00017
Br10 -0.00048 0.00014 0.00037
Br11 0.00057 0.00052 0.00046
Br12 0.00009 -0.00081 0.00063
Br13 0.00038 -0.00043 -0.00035
Br14 0.00005 -0.00038 -0.00008
Br15 0.00159 0.00528 -0.00023
Br16 -0.00077 0.00163 0.00014
Br17 -0.00116 -0.00055 0.00009
Br18 -0.00018 0.00014 0.00021
Br19 -0.00056 0.00004 0.00009
Br20 -0.00050 -0.00132 0.00219
Br21 0.00035 0.00037 -0.00002
Br22 0.00121 -0.00021 -0.00046
Br23 -0.00042 0.00090 0.00082
Br24 0.00034 0.00045 0.00050
Br25 -0.00033 -0.00065 -0.00024
Br26 0.00094 0.00061 0.00041
Br27 0.02227 -0.06743 0.00546
Br28 -0.00055 -0.00143 -0.00045
Br29 0.00013 0.00052 -0.00018
Br30 0.00000 0.00036 -0.00081
Br31 -0.00030 0.00123 0.00042
Br32 -0.00031 0.00022 0.00013
Br33 -0.00086 -0.00204 0.00036
Br34 -0.00372 0.00017 -0.00299
Br35 0.00026 0.00041 -0.00039
Br36 -0.00007 0.00168 -0.00141
Te1 -0.00042 -0.00134 -0.00014
Te2 -0.00165 -0.00173 0.00055
Te3 0.00704 0.00901 0.00706
Te4 0.00155 0.00277 -0.00060
Te5 0.00137 -0.00519 -0.00544
Te6 0.00174 0.00071 -0.00070
Er1 -0.00075 -0.00085 0.00032
Er2 -0.00121 -0.00242 0.00299
Er3 -0.02126 0.04128 -0.00783
Er4 -0.00009 0.00070 -0.00086
Er5 0.00131 -0.00020 -0.00086
Er6 -0.00124 -0.00034 0.00211

Br27 moved by -0.00297 -0.01470 -0.00001; energy -204815.324385
Cl1 0.00344 -0.00684 0.00186
Cl2 -0.00023 0.00028 0.00024
Cl3 -0.00122 0.00031 -0.00033
Cl4 -0.00396 -0.01040 0.00085
Cl5 0.00052 -0.00147 0.00550
Cl6 0.00117 0.00115 0.00145
Cl7 0.00313 -0.00036 -0.00294
Cl8 -0.00039 -0.00075 0.00179
K1 0.00029 0.00045 0.00056
K2 0.00030 -0.00008 0.00084
Br1 0.00090 -0.00015 0.00053
Br2 -0.00046 0.00091 -0.00029
Br3 -0.00014 -0.00053 0.00073
Br4 0.00106 0.00050 0.00221
Br5 -0.00070 0.00089 -0.00011
Br6 -0.00037 -0.00188 0.00062
Br7 0.00003 0.00032 0.00077
Br8 0.00044 -0.00101 0.00013
Br9 0.00140 -0.00056 0.00069
Br10 -0.00090 -0.00063 0.00053
Br11 -0.00105 0.00021 -0.00213
Br12 -0.00055 0.00079 -0.00174
Br13 0.00024 -0.00059 0.00006
Br14 0.00021 -0.00045 -0.00065
Br15 -0.00204 -0.00503 0.00152
Br16 0.00085 0.00043 0.00033
Br17 -0.00105 -0.00048 -0.00002
Br18 -0.00001 0.00002 -0.00040
Br19 -0.00051 0.00096 -0.00005
Br20 -0.00025 -0.00047 -0.00094
Br21 0.00137 -0.00029 0.00016
Br22 0.00062 -0.00067 -0.00002
Br23 -0.00182 -0.00117 0.00051
Br24 0.00029 0.00060 0.00048
Br25 -0.00022 -0.00039 -0.00033
Br26 -0.00223 -0.00145 -0.00133
Br27 -0.02481 0.07132 -0.00880
Br28 -0.00099 -0.00104 -0.00141
Br29 0.00064 0.00002 -0.00044
Br30 -0.00062 -0.00022 -0.00031
Br31 -0.00035 0.00017 0.00044
Br32 -0.00026 -0.00062 0.00025
Br33 -0.00046 -0.00028 -0.00049
Br34 0.00240 0.00155 0.00337
Br35 0.00016 -0.00009 -0.00045
Br36 0.00008 -0.00048 0.00070
Te1 -0.00058 0.00376 0.00068
Te2 -0.00140 0.00105 -0.00039
Te3 -0.00359 -0.01135 -0.00700
Te4 0.00389 -0.00063 0.00271
Te5 0.00215 0.00419 0.00136
Te6 0.00123 0.00031 0.00051
Er1 -0.00056 0.00107 0.00039
Er2 -0.00107 0.00061 -0.00016
Er3 0.02395 -0.04342 0.00529
Er4 0.00005 0.00093 -0.00019
Er5 0.00125 0.00033 -0.00105
Er6 0.00073 0.00065 -0.00610

Br27 moved by 0.00295 0.00002 0.01471; energy -204815.324637
Cl1 0.00202 -0.00443 0.00140
Cl2 0.00001 0.00010 0.00063
Cl3 -0.00123 0.00020 0.00046
Cl4 -0.00143 0.00112 -0.00161
Cl5 -0.00014 -0.00436 0.00428
Cl6 0.00183 -0.00148 -0.00014
Cl7 0.00063 0.00165 -0.00390
Cl8 -0.00039 -0.00072 0.00133
K1 0.00014 -0.00071 0.00025
K2 0.00017 -0.00065 -0.00031
Br1 0.00102 -0.00036 0.00133
Br2 0.00006 -0.00017 0.00062
Br3 -0.00022 -0.00005 0.00073
Br4 -0.00050 -0.00105 0.00687
Br5 -0.00068 0.00094 -0.00002
Br6 -0.00005 -0.00074 0.00053
Br7 -0.00087 0.00066 0.00252
Br8 0.00066 -0.00034 0.00015
Br9 0.00130 -0.00029 0.00067
Br10 -0.00072 -0.00063 0.00026
Br11 0.00072 0.00058 0.00379
Br12 0.00311 -0.00125 0.00668
Br13 0.00007 -0.00058 0.00049
Br14 0.00042 -0.00041 -0.00110
Br15 -0.00042 -0.00071 -0.00059
Br16 -0.00045 0.00160 -0.00013
Br17 -0.00055 0.00013 0.00033
Br18 -0.00023 0.00029 0.00149
Br19 -0.00149 0.00296 0.00188
Br20 -0.00038 -0.00088 0.00095
Br21 0.00074 0.00011 -0.00018
Br22 0.00101 -0.00042 0.00009
Br23 -0.00095 0.00038 0.00054
Br24 0.00016 0.00096 0.00090
Br25 0.00101 0.00041 0.00026
Br26 0.00054 0.00144 0.00034
Br27 -0.01295 0.01542 -0.02834
Br28 -0.00002 -0.00149 0.00089
Br29 0.00057 0.00017 -0.00059
Br30 -0.00054 -0.00010 -0.00019
Br31 -0.00004 0.00064 0.00069
Br32 -0.00057 -0.00013 -0.00004
Br33 -0.00067 -0.00170 0.00031
Br34 0.00362 -0.00247 0.00258
Br35 0.00018 -0.00017 -0.00049
Br36 0.00014 -0.00028 0.00002
Te1 -0.00034 0.00118 0.00170
Te2 -0.00176 -0.00010 -0.00128
Te3 -0.00180 -0.00012 -0.00302
Te4 0.00133 0.00137 -0.00305
Te5 0.00302 -0.00429 -0.00033
Te6 0.00048 -0.00116 -0.00378
Er1 -0.00067 0.00057 0.00080
Er2 -0.00110 0.00004 0.00024
Er3 0.00509 -0.00655 0.00786
Er4 -0.00036 0.00096 -0.00307
Er5 0.00121 0.00156 -0.00174
Er6 0.00025 0.00334 -0.00094

Br27 moved by -0.00295 -0.00002 -0.01471; energy -204815.324681
Cl1 -0.00236 0.00228 -0.00060
Cl2 -0.00043 0.00073 -0.00014
Cl3 -0.00128 0.00056 -0.00083
Cl4 -0.00017 -0.00090 0.00344
Cl5 0.00212 0.00600 -0.00168
Cl6 -0.00048 0.00103 -0.00076
Cl7 -0.00273 -0.00366 0.00564
Cl8 -0.00010 0.00072 -0.00029
K1 0.00036 0.00130 -0.00041
K2 0.00025 -0.00012 0.00060
Br1 0.00072 0.00010 -0.00018
Br2 -0.00076 0.00192 -0.00106
Br3 -0.00035 0.00018 0.00063
Br4 0.00101 0.00026 -0.00709
Br5 0.00016 0.00049 -0.00024
Br6 0.00007 -0.00074 0.00047
Br7 0.00077 0.00000 -0.00032
Br8 0.00092 -0.00015 0.00044
Br9 0.00079 0.00011 0.00019
Br10 -0.00067 0.00014 0.00065
Br11 -0.00124 0.00017 -0.00535
Br12 -0.00370 0.00126 -0.00805
Br13 0.00056 -0.00044 -0.00079
Br14 -0.00016 -0.00042 0.00039
Br15 -0.00012 0.00072 0.00196
Br16 0.00055 0.00045 0.00060
Br17 -0.00168 -0.00117 -0.00026
Br18 0.00003 -0.00013 -0.00170
Br19 0.00045 -0.00202 -0.00188
Br20 -0.00037 -0.00090 0.00025
Br21 0.00099 -0.00004 0.00033
Br22 0.00082 -0.00046 -0.00057
Br23 -0.00131 -0.00069 0.00079
Br24 0.00048 0.00007 0.00007
Br25 -0.00159 -0.00147 -0.00083
Br26 -0.00185 -0.00227 -0.00128
Br27 0.01231 -0.01321 0.02606
Br28 -0.00152 -0.00097 -0.00277
Br29 0.00020 0.00037 -0.00002
Br30 -0.00007 0.00023 -0.00094
Br31 -0.00062 0.00076 0.00016
Br32 0.00001 -0.00026 0.00043
Br33 -0.00064 -0.00060 -0.00045
Br34 -0.00500 0.00428 -0.00220
Br35 0.00023 0.00051 -0.00035
Br36 -0.00012 0.00148 -0.00074
Te1 -0.00067 0.00125 -0.00119
Te2 -0.00128 -0.00058 0.00147
Te3 0.00516 -0.00245 0.00290
Te4 0.00410 0.00075 0.00524
Te5 0.00053 0.00340 -0.00368
Te6 0.00252 0.00222 0.00366
Er1 -0.00064 -0.00036 -0.00012
Er2 -0.00118 -0.00185 0.00261
Er3 -0.00393 0.00594 -0.01107
Er4 0.00032 0.00065 0.00206
Er5 0.00135 -0.00147 -0.00017
Er6 -0.00075 -0.00301 -0.00299

Br28 moved by 0.01500 0.00000 0.00004; energy -204815.324613
Cl1 -0.00008 -0.00087 0.00054
Cl2 0.00438 0.00536 0.00130
Cl3 -0.00283 -0.00116 -0.00085
Cl4 -0.00075 0.00022 0.00115
Cl5 0.00104 0.00107 0.00165
Cl6 0.00090 0.00024 -0.00010
Cl7 -0.00131 -0.00105 0.00135
Cl8 -0.00032 0.00045 0.00045
K1 0.00024 0.00032 -0.00018
K2 0.00022 -0.00012 0.00086
Br1 -0.00015 0.00072 0.00180
Br2 0.00584 -0.00050 -0.00047
Br3 -0.00053 0.00051 0.00069
Br4 -0.00003 -0.00057 0.00013
Br5 -0.00101 0.00058 -0.00087
Br6 0.00008 -0.00052 0.00055
Br7 0.00634 0.00247 -0.00564
Br8 0.00101 -0.00003 0.00048
Br9 0.00085 0.00022 0.00029
Br10 -0.00083 0.00019 0.00116
Br11 0.00237 0.00110 0.00455
Br12 -0.00029 0.00004 -0.00005
Br13 0.00048 -0.00047 -0.00064
Br14 0.00000 -0.00037 0.00000
Br15 -0.00031 -0.00004 0.00130
Br16 0.00044 0.00063 0.00036
Br17 -0.00105 -0.00064 -0.00008
Br18 -0.00007 -0.00099 -0.00105
Br19 -0.00052 0.00044 -0.00011
Br20 -0.00089 -0.00275 0.00161
Br21 0.00083 0.00010 0.00030
Br22 0.00098 -0.00040 -0.00038
Br23 -0.00128 -0.00046 0.00088
Br24 0.00014 0.00065 0.00038
Br25 0.00045 -0.00172 0.00052
Br26 0.00005 -0.00101 -0.00028
Br27 -0.00034 0.00124 -0.00081
Br28 -0.03446 -0.03366 -0.00565
Br29 0.00020 0.00042 -0.00005
Br30 -0.00013 0.00021 -0.00077
Br31 -0.00049 0.00079 0.00031
Br32 -0.00015 -0.00003 0.00032
Br33 0.00306 0.00135 0.00375
Br34 -0.00062 0.00086 0.00024
Br35 0.00038 0.00089 0.00012
Br36 -0.00002 0.00085 -0.00044
Te1 -0.00059 0.00073 -0.00053
Te2 -0.00129 -0.00119 0.00101
Te3 0.00179 -0.00093 -0.00152
Te4 -0.00012 0.00356 -0.00583
Te5 0.00122 0.00064 -0.00372
Te6 0.00279 0.00073 0.00130
Er1 -0.00064 -0.00067 -0.00065
Er2 -0.00113 -0.00151 0.00176
Er3 0.00052 -0.00057 -0.00253
Er4 0.01582 0.02617 0.00623
Er5 0.00009 -0.00075 -0.00174
Er6 -0.00031 -0.00078 -0.00240

Br28 moved by -0.01500 0.00000 -0.00004; energy -204815.324637
Cl1 -0.00020 -0.00135 0.00027
Cl2 -0.00477 -0.00454 -0.00081
Cl3 0.00033 0.00188 0.00047
Cl4 -0.00087 -0.00006 0.00067
Cl5 0.00094 0.00066 0.00091
Cl6 0.00044 -0.00069 -0.00079
Cl7 -0.00073 -0.00095 0.00031
Cl8 -0.00017 -0.00046 0.00060
K1 0.00026 0.00026 0.00004
K2 0.00020 -0.00064 -0.00058
Br1 0.00188 -0.00100 -0.00067
Br2 -0.00662 0.00232 0.00012
Br3 -0.00004 -0.00039 0.00066
Br4 0.00050 -0.00025 -0.00009
Br5 0.00050 0.00084 0.00065
Br6 -0.00007 -0.00096 0.00046
Br7 -0.00639 -0.00175 0.00778
Br8 0.00057 -0.00046 0.00010
Br9 0.00125 -0.00041 0.00057
Br10 -0.00055 -0.00068 -0.00025
Br11 -0.00289 -0.00038 -0.00629
Br12 -0.00021 -0.00005 -0.00113
Br13 0.00014 -0.00055 0.00034
Br14 0.00026 -0.00046 -0.00072
Br15 -0.00022 0.00007 0.00006
Br16 -0.00035 0.00143 0.00011
Br17 -0.00116 -0.00039 0.00015
Br18 -0.00013 0.00115 0.00085
Br19 -0.00054 0.00053 0.00012
Br20 0.00015 0.00098 -0.00041
Br21 0.00089 -0.00002 -0.00015
Br22 0.00085 -0.00048 -0.00010
Br23 -0.00099 0.00015 0.00045
Br24 0.00050 0.00039 0.00059
Br25 -0.00099 0.00065 -0.00108
Br26 -0.00139 0.00016 -0.00066
Br27 -0.00071 0.00087 -0.00227
Br28 0.03286 0.03016 0.00369
Br29 0.00057 0.00012 -0.00056
Br30 -0.00048 -0.00008 -0.00035
Br31 -0.00017 0.00062 0.00055
Br32 -0.00042 -0.00037 0.00006
Br33 -0.00447 -0.00373 -0.00400
Br34 -0.00066 0.00088 0.00016
Br35 0.00004 -0.00056 -0.00097
Br36 0.00003 0.00034 -0.00028
Te1 -0.00042 0.00170 0.00106
Te2 -0.00175 0.00052 -0.00084
Te3 0.00181 -0.00148 0.00183
Te4 0.00547 -0.00143 0.00796
Te5 0.00233 -0.00157 -0.00031
Te6 0.00018 0.00028 -0.00143
Er1 -0.00067 0.00089 0.00134
Er2 -0.00115 -0.00029 0.00107
Er3 0.00060 0.00010 -0.00051
Er4 -0.01559 -0.02351 -0.00704
Er5 0.00244 0.00085 -0.00016
Er6 -0.00020 0.00113 -0.00159

Br28 moved by 0.00297 0.01470 0.00001; energy -204815.324175
Cl1 -0.00012 -0.00089 0.00047
Cl2 0.00564 0.00829 0.00188
Cl3 -0.00495 0.00889 -0.00006
Cl4 -0.00075 0.00020 0.00087
Cl5 0.00106 0.00098 0.00145
Cl6 0.00068 -0.00004 -0.00033
Cl7 -0.00110 -0.00103 0.00076
Cl8 -0.00044 0.00056 0.00060
K1 0.00032 0.00005 0.00059
K2 0.00025 -0.00041 0.00097
Br1 -0.00004 0.00207 0.00454
Br2 0.00199 -0.00078 0.00184
Br3 -0.00075 0.00134 0.00080
Br4 -0.00025 -0.00060 0.00001
Br5 0.00047 -0.00018 0.00160
Br6 0.00019 -0.00005 0.00059
Br7 0.00710 0.00042 -0.00531
Br8 0.00122 0.00036 0.00062
Br9 0.00066 0.00077 0.00024
Br10 -0.00092 0.00059 0.00178
Br11 0.00070 -0.00005 0.00064
Br12 -0.00097 0.00023 -0.00139
Br13 0.00048 -0.00045 -0.00067
Br14 0.00002 -0.00033 -0.00004
Br15 -0.00020 0.00005 0.00073
Br16 0.00028 0.00081 0.00025
Br17 -0.00029 0.00006 0.00002
Br18 -0.00179 0.00461 0.00024
Br19 -0.00038 0.00001 -0.00158
Br20 -0.00057 -0.00226 0.00113
Br21 0.00055 0.00029 0.00037
Br22 0.00142 -0.00007 -0.00020
Br23 -0.00122 -0.00036 0.00076
Br24 -0.00041 0.00148 0.00031
Br25 -0.00139 -0.00012 -0.00069
Br26 -0.00027 -0.00084 -0.00041
Br27 -0.00063 0.00093 -0.00162
Br28 -0.03993 -0.08680 -0.01112
Br29 0.00001 0.00062 -0.00003
Br30 0.00001 0.00036 -0.00077
Br31 -0.00036 0.00112 0.00045
Br32 -0.00026 0.00038 0.00025
Br33 0.00351 -0.00079 0.00450
Br34 -0.00045 0.00003 -0.00015
Br35 0.00034 0.00150 0.00077
Br36 -0.00004 0.00093 -0.00040
Te1 -0.00046 -0.00038 -0.00046
Te2 -0.00152 -0.00312 0.00086
Te3 0.00278 0.00055 0.00103
Te4 -0.00432 0.01171 -0.00935
Te5 0.00127 0.00022 -0.00238
Te6 0.00245 -0.00406 0.00395
Er1 -0.00056 -0.00170 -0.00142
Er2 -0.00108 -0.00204 0.00151
Er3 0.00059 -0.00045 -0.00175
Er4 0.03112 0.05847 0.01023
Er5 0.00164 -0.00055 -0.00521
Er6 -0.00032 -0.00050 -0.00229

Br28 moved by -0.00297 -0.01470 -0.00001; energy -204815.324236
Cl1 -0.00017 -0.00133 0.00034
Cl2 -0.00598 -0.00735 -0.00137
Cl3 0.00238 -0.00793 -0.00034
Cl4 -0.00087 -0.00004 0.00096
Cl5 0.00092 0.00076 0.00113
Cl6 0.00067 -0.00039 -0.00055
Cl7 -0.00095 -0.00097 0.00091
Cl8 -0.00005 -0.00056 0.00044
K1 0.00018 0.00053 -0.00074
K2 0.00016 -0.00034 -0.00068
Br1 0.00178 -0.00232 -0.00335
Br2 -0.00263 0.00247 -0.00227
Br3 0.00018 -0.00121 0.00056
Br4 0.00073 -0.00022 0.00004
Br5 -0.00100 0.00163 -0.00183
Br6 -0.00017 -0.00143 0.00041
Br7 -0.00712 0.00022 0.00743
Br8 0.00036 -0.00085 -0.00003
Br9 0.00144 -0.00096 0.00062
Br10 -0.00046 -0.00109 -0.00087
Br11 -0.00114 0.00080 -0.00221
Br12 0.00048 -0.00024 0.00022
Br13 0.00015 -0.00057 0.00036
Br14 0.00024 -0.00051 -0.00067
Br15 -0.00033 -0.00002 0.00065
Br16 -0.00017 0.00123 0.00023
Br17 -0.00194 -0.00109 0.00004
Br18 0.00168 -0.00462 -0.00051
Br19 -0.00068 0.00097 0.00161
Br20 -0.00018 0.00044 0.00012
Br21 0.00117 -0.00022 -0.00022
Br22 0.00040 -0.00081 -0.00029
Br23 -0.00105 0.00004 0.00057
Br24 0.00107 -0.00047 0.00066
Br25 0.00084 -0.00092 0.00012
Br26 -0.00106 -0.00002 -0.00053
Br27 -0.00041 0.00119 -0.00144
Br28 0.03597 0.08077 0.00864
Br29 0.00076 -0.00008 -0.00058
Br30 -0.00062 -0.00023 -0.00036
Br31 -0.00030 0.00028 0.00040
Br32 -0.00030 -0.00078 0.00014
Br33 -0.00493 -0.00154 -0.00475
Br34 -0.00084 0.00172 0.00055
Br35 0.00008 -0.00116 -0.00160
Br36 0.00006 0.00027 -0.00031
Te1 -0.00055 0.00282 0.00096
Te2 -0.00151 0.00246 -0.00066
Te3 0.00079 -0.00298 -0.00076
Te4 0.00960 -0.00970 0.01130
Te5 0.00227 -0.00112 -0.00171
Te6 0.00049 0.00514 -0.00413
Er1 -0.00074 0.00193 0.00209
Er2 -0.00120 0.00024 0.00134
Er3 0.00053 -0.00003 -0.00131
Er4 -0.02871 -0.05334 -0.01036
Er5 0.00090 0.00071 0.00328
Er6 -0.00018 0.00083 -0.00170

Br28 moved by 0.00295 0.00002 0.01471; energy -204815.324673
Cl1 0.00004 -0.00079 0.00073
Cl2 0.00211 0.00382 0.00101
Cl3 -0.00190 -0.00051 -0.00257
Cl4 -0.00076 0.00026 0.00154
Cl5 0.00112 0.00124 0.00209
Cl6 0.00103 0.00069 0.00036
Cl7 -0.00172 -0.00123 0.00217
Cl8 -0.00031 0.00054 0.00041
K1 0.00023 0.00052 -0.00050
K2 0.00012 0.00050 0.00034
Br1 0.00003 0.00422 0.00295
Br2 0.00051 0.00247 0.00014
Br3 -0.00033 0.00006 0.00069
Br4 -0.00011 -0.00058 0.00010
Br5 -0.00114 0.00138 0.00511
Br6 0.00010 -0.00056 0.00055
Br7 0.00121 -0.00244 -0.00284
Br8 0.00105 0.00004 0.00054
Br9 0.00093 0.00002 0.00029
Br10 -0.00088 0.00035 0.00119
Br11 0.00326 0.00165 0.00656
Br12 0.00071 -0.00011 0.00282
Br13 0.00060 -0.00049 -0.00088
Br14 -0.00010 -0.00037 0.00026
Br15 -0.00042 -0.00012 0.00212
Br16 0.00064 0.00037 0.00056
Br17 -0.00155 -0.00103 -0.00026
Br18 -0.00025 0.00071 -0.00139
Br19 -0.00053 0.00050 0.00032
Br20 -0.00124 -0.00332 0.00234
Br21 0.00094 0.00005 0.00040
Br22 0.00081 -0.00051 -0.00048
Br23 -0.00130 -0.00060 0.00106
Br24 0.00046 0.00005 0.00035
Br25 0.00063 -0.00187 0.00030
Br26 0.00054 -0.00133 0.00003
Br27 0.00018 0.00143 0.00029
Br28 -0.01179 -0.01660 -0.02425
Br29 0.00016 0.00043 0.00003
Br30 -0.00012 0.00018 -0.00082
Br31 -0.00059 0.00065 0.00021
Br32 -0.00001 -0.00011 0.00044
Br33 0.00311 0.00204 0.00211
Br34 -0.00063 0.00134 0.00052
Br35 0.00031 0.00105 -0.00003
Br36 -0.00003 0.00092 -0.00040
Te1 -0.00078 0.00085 -0.00105
Te2 -0.00140 -0.00034 0.00149
Te3 0.00039 -0.00157 -0.00390
Te4 -0.00134 0.00023 -0.00238
Te5 0.00084 0.00126 -0.00576
Te6 0.00256 0.00404 0.00158
Er1 -0.00058 -0.00081 -0.00073
Er2 -0.00117 -0.00149 0.00184
Er3 0.00036 -0.00057 -0.00399
Er4 0.00481 0.00774 0.00918
Er5 0.00153 -0.00288 0.00013
Er6 -0.00032 -0.00138 -0.00292

Br28 moved by -0.00295 -0.00002 -0.01471; energy -204815.324701
Cl1 -0.00033 -0.00144 0.00008
Cl2 -0.00259 -0.00307 -0.00052
Cl3 -0.00059 0.00120 0.00220
Cl4 -0.00086 -0.00010 0.00028
Cl5 0.00086 0.00048 0.00047
Cl6 0.00031 -0.00115 -0.00126
Cl7 -0.00032 -0.00076 -0.00052
Cl8 -0.00018 -0.00055 0.00064
K1 0.00026 0.00007 0.00036
K2 0.00029 -0.00128 -0.00008
Br1 0.00171 -0.00441 -0.00178
Br2 -0.00120 -0.00073 -0.00059
Br3 -0.00023 0.00006 0.00067
Br4 0.00059 -0.00025 -0.00007
Br5 0.00064 0.00002 -0.00556
Br6 -0.00008 -0.00092 0.00045
Br7 -0.00137 0.00312 0.00512
Br8 0.00052 -0.00053 0.00004
Br9 0.00118 -0.00021 0.00057
Br10 -0.00050 -0.00085 -0.00030
Br11 -0.00385 -0.00095 -0.00844
Br12 -0.00122 0.00008 -0.00392
Br13 0.00002 -0.00053 0.00060
Br14 0.00037 -0.00047 -0.00099
Br15 -0.00011 0.00015 -0.00077
Br16 -0.00055 0.00169 -0.00009
Br17 -0.00066 0.00000 0.00033
Br18 0.00005 -0.00053 0.00119
Br19 -0.00053 0.00047 -0.00032
Br20 0.00051 0.00157 -0.00114
Br21 0.00079 0.00002 -0.00026
Br22 0.00102 -0.00037 0.00000
Br23 -0.00096 0.00030 0.00026
Br24 0.00017 0.00099 0.00062
Br25 -0.00116 0.00081 -0.00087
Br26 -0.00190 0.00050 -0.00097
Br27 -0.00123 0.00067 -0.00339
Br28 0.01059 0.01406 0.02316
Br29 0.00062 0.00010 -0.00065
Br30 -0.00050 -0.00005 -0.00029
Br31 -0.00006 0.00076 0.00065
Br32 -0.00056 -0.00029 -0.00005
Br33 -0.00451 -0.00441 -0.00228
Br34 -0.00065 0.00040 -0.00012
Br35 0.00010 -0.00073 -0.00082
Br36 0.00005 0.00026 -0.00031
Te1 -0.00023 0.00159 0.00160
Te2 -0.00165 -0.00032 -0.00133
Te3 0.00318 -0.00085 0.00425
Te4 0.00662 0.00201 0.00414
Te5 0.00272 -0.00223 0.00175
Te6 0.00042 -0.00305 -0.00169
Er1 -0.00072 0.00104 0.00144
Er2 -0.00111 -0.00030 0.00098
Er3 0.00077 0.00012 0.00097
Er4 -0.00481 -0.00599 -0.01040
Er5 0.00104 0.00301 -0.00199
Er6 -0.00018 0.00177 -0.00107

Br29 moved by 0.01500 0.00000 0.00004; energy -204815.324404
Cl1 -0.00015 -0.00165 0.00035
Cl2 -0.00049 0.00025 -0.00009
Cl3 -0.00098 0.00003 -0.00075
Cl4 -0.00090 -0.00012 0.00098
Cl5 0.00088 0.00066 0.00124
Cl6 0.00072 -0.00054 -0.00048
Cl7 -0.00121 -0.00122 0.00107
Cl8 -0.00021 -0.00015 0.00035
K1 0.00004 0.00063 -0.00009
K2 0.00018 -0.00052 0.00023
Br1 0.00120 -0.00053 0.00034
Br2 -0.00060 0.00034 -0.00042
Br3 -0.00041 0.00044 0.00062
Br4 0.00006 -0.00049 0.00010
Br5 -0.00017 0.00065 -0.00019
Br6 -0.00057 -0.00068 0.00102
Br7 0.00018 0.00021 0.00072
Br8 0.01204 -0.00072 0.00561
Br9 0.00085 0.00000 0.00023
Br10 -0.00085 -0.00368 0.00012
Br11 -0.00027 0.00034 -0.00095
Br12 -0.00021 -0.00003 -0.00051
Br13 0.00047 -0.00055 -0.00146
Br14 0.00466 -0.00125 -0.01125
Br15 -0.00026 0.00007 0.00105
Br16 -0.00025 0.00125 0.00028
Br17 -0.00147 -0.00099 0.00016
Br18 -0.00015 0.00005 -0.00008
Br19 -0.00058 0.00011 -0.00003
Br20 -0.00038 -0.00087 0.00069
Br21 -0.00141 0.00038 0.00479
Br22 0.00096 -0.00043 -0.00054
Br23 -0.00110 -0.00010 0.00080
Br24 0.00005 0.00056 0.00042
Br25 -0.00056 -0.00069 -0.00030
Br26 -0.00075 -0.00037 -0.00043
Br27 -0.00034 0.00076 -0.00139
Br28 -0.00096 -0.00157 -0.00113
Br29 -0.06385 0.02911 -0.01559
Br30 -0.00044 -0.00001 -0.00150
Br31 -0.00044 0.00083 0.00031
Br32 0.00862 0.00162 0.00257
Br33 -0.00070 -0.00125 -0.00008
Br34 -0.00053 0.00059 0.00012
Br35 0.00608 -0.00295 -0.00409
Br36 0.00019 0.00032 -0.00071
Te1 0.00063 -0.00100 0.00288
Te2 -0.00185 -0.00104 0.00180
Te3 0.00181 -0.00042 -0.00006
Te4 0.00267 0.00142 0.00150
Te5 0.00212 -0.00082 -0.00268
Te6 0.00232 0.00095 0.00002
Er1 0.03527 -0.02179 0.01448
Er2 -0.00082 -0.00080 0.00236
Er3 0.00037 0.00073 -0.00182
Er4 -0.00008 0.00160 0.00031
Er5 0.00153 0.00227 0.00092
Er6 0.00000 0.00109 -0.00182

Br29 moved by -0.01500 0.00000 -0.00004; energy -204815.324404
Cl1 -0.00014 -0.00058 0.00046
Cl2 0.00006 0.00058 0.00058
Cl3 -0.00153 0.00072 0.00037
Cl4 -0.00071 0.00028 0.00085
Cl5 0.00111 0.00107 0.00132
Cl6 0.00062 0.00010 -0.00041
Cl7 -0.00084 -0.00078 0.00059
Cl8 -0.00028 0.00014 0.00070
K1 0.00045 -0.00005 -0.00005
K2 0.00023 -0.00024 0.00005
Br1 0.00055 0.00026 0.00080
Br2 -0.00010 0.00139 -0.00001
Br3 -0.00016 -0.00030 0.00074
Br4 0.00042 -0.00034 -0.00005
Br5 -0.00036 0.00079 -0.00006
Br6 0.00061 -0.00080 -0.00006
Br7 -0.00029 0.00045 0.00148
Br8 -0.01035 0.00022 -0.00492
Br9 0.00125 -0.00018 0.00063
Br10 -0.00057 0.00319 0.00078
Br11 -0.00022 0.00039 -0.00072
Br12 -0.00028 0.00002 -0.00066
Br13 0.00014 -0.00047 0.00118
Br14 -0.00440 0.00041 0.01053
Br15 -0.00027 -0.00004 0.00032
Br16 0.00034 0.00080 0.00019
Br17 -0.00075 -0.00005 -0.00009
Br18 -0.00004 0.00011 -0.00012
Br19 -0.00048 0.00086 0.00004
Br20 -0.00036 -0.00091 0.00052
Br21 0.00317 -0.00033 -0.00464
Br22 0.00087 -0.00045 0.00006
Br23 -0.00117 -0.00021 0.00052
Br24 0.00059 0.00047 0.00055
Br25 -0.00001 -0.00036 -0.00027
Br26 -0.00059 -0.00048 -0.00050
Br27 -0.00071 0.00135 -0.00169
Br28 -0.00059 -0.00089 -0.00074
Br29 0.06237 -0.02693 0.01343
Br30 -0.00018 0.00014 0.00038
Br31 -0.00022 0.00058 0.00055
Br32 -0.00915 -0.00198 -0.00200
Br33 -0.00061 -0.00105 -0.00006
Br34 -0.00076 0.00115 0.00028
Br35 -0.00559 0.00317 0.00315
Br36 -0.00017 0.00087 -0.00001
Te1 -0.00190 0.00344 -0.00221
Te2 -0.00118 0.00036 -0.00163
Te3 0.00177 -0.00199 0.00036
Te4 0.00278 0.00070 0.00064
Te5 0.00143 -0.00011 -0.00136
Te6 0.00066 0.00009 -0.00016
Er1 -0.03432 0.02045 -0.01254
Er2 -0.00146 -0.00100 0.00047
Er3 0.00075 -0.00119 -0.00122
Er4 0.00003 0.00002 -0.00134
Er5 0.00105 -0.00212 -0.00282
Er6 -0.00050 -0.00073 -0.00217

Br29 moved by 0.00297 0.01470 0.00001; energy -204815.324739
Cl1 -0.00023 -0.00078 0.00065
Cl2 -0.00001 0.00053 0.00052
Cl3 -0.00144 0.00046 0.00015
Cl4 -0.00072 0.00022 0.00098
Cl5 0.00102 0.00096 0.00135
Cl6 0.00068 -0.00006 -0.00040
Cl7 -0.00092 -0.00078 0.00079
Cl8 -0.00024 0.00000 0.00060
K1 0.00042 -0.00023 -0.00001
K2 0.00021 -0.00032 0.00014
Br1 0.00058 -0.00003 0.00086
Br2 -0.00020 0.00113 -0.00004
Br3 -0.00021 -0.00015 0.00067
Br4 0.00038 -0.00036 -0.00003
Br5 -0.00033 0.00077 -0.00009
Br6 -0.00169 0.00049 0.00579
Br7 -0.00020 0.00041 0.00133
Br8 -0.00152 -0.00015 -0.00309
Br9 0.00111 -0.00017 0.00047
Br10 -0.00325 0.00430 0.00035
Br11 -0.00023 0.00038 -0.00081
Br12 -0.00026 0.00003 -0.00058
Br13 0.00045 -0.00053 -0.00004
Br14 -0.00018 -0.00066 0.00032
Br15 -0.00031 -0.00006 0.00052
Br16 0.00005 0.00101 0.00018
Br17 -0.00084 0.00019 -0.00033
Br18 -0.00004 0.00013 -0.00023
Br19 -0.00063 0.00071 0.00019
Br20 -0.00036 -0.00085 0.00045
Br21 0.00228 -0.00150 -0.00134
Br22 0.00088 -0.00046 -0.00017
Br23 -0.00118 -0.00021 0.00063
Br24 0.00031 0.00077 0.00054
Br25 -0.00004 -0.00032 -0.00028
Br26 -0.00074 -0.00038 -0.00050
Br27 -0.00063 0.00128 -0.00158
Br28 -0.00066 -0.00098 -0.00084
Br29 0.01525 -0.02235 0.00802
Br30 -0.00025 0.00007 -0.00057
Br31 -0.00034 0.00062 0.00039
Br32 0.00204 -0.00186 0.00226
Br33 -0.00061 -0.00103 -0.00008
Br34 -0.00078 0.00120 0.00031
Br35 -0.00078 0.00020 0.00085
Br36 0.00000 0.00059 -0.00026
Te1 0.00111 0.01089 -0.00558
Te2 -0.00173 0.00000 0.00015
Te3 0.00178 -0.00208 0.00008
Te4 0.00276 0.00071 0.00094
Te5 0.00187 -0.00044 -0.00154
Te6 0.00101 -0.00031 0.00002
Er1 -0.01351 0.01094 -0.00534
Er2 -0.00119 -0.00084 0.00123
Er3 0.00065 -0.00084 -0.00155
Er4 -0.00005 0.00030 -0.00114
Er5 0.00185 -0.00041 -0.00299
Er6 -0.00042 -0.00014 -0.00234

Br29 moved by -0.00297 -0.01470 -0.00001; energy -204815.324730
Cl1 -0.00006 -0.00144 0.00016
Cl2 -0.00042 0.00029 -0.00003
Cl3 -0.00107 0.00029 -0.00052
Cl4 -0.00090 -0.00007 0.00085
Cl5 0.00096 0.00077 0.00121
Cl6 0.00066 -0.00038 -0.00049
Cl7 -0.00112 -0.00121 0.00087
Cl8 -0.00025 0.00000 0.00045
K1 0.00008 0.00081 -0.00013
K2 0.00020 -0.00044 0.00014
Br1 0.00116 -0.00023 0.00028
Br2 -0.00049 0.00060 -0.00039
Br3 -0.00035 0.00028 0.00068
Br4 0.00009 -0.00046 0.00008
Br5 -0.00020 0.00066 -0.00016
Br6 0.00168 -0.00191 -0.00464
Br7 0.00010 0.00024 0.00087
Br8 0.00301 -0.00037 0.00370
Br9 0.00099 -0.00001 0.00038
Br10 0.00193 -0.00491 0.00058
Br11 -0.00026 0.00034 -0.00086
Br12 -0.00023 -0.00004 -0.00059
Br13 0.00019 -0.00048 -0.00026
Br14 0.00047 -0.00018 -0.00111
Br15 -0.00023 0.00009 0.00085
Br16 0.00004 0.00105 0.00029
Br17 -0.00138 -0.00119 0.00038
Br18 -0.00015 0.00003 0.00003
Br19 -0.00043 0.00026 -0.00017
Br20 -0.00038 -0.00093 0.00076
Br21 -0.00054 0.00157 0.00150
Br22 0.00095 -0.00042 -0.00031
Br23 -0.00108 -0.00010 0.00069
Br24 0.00033 0.00028 0.00043
Br25 -0.00052 -0.00073 -0.00030
Br26 -0.00061 -0.00046 -0.00044
Br27 -0.00042 0.00083 -0.00149
Br28 -0.00088 -0.00148 -0.00103
Br29 -0.01464 0.02268 -0.00861
Br30 -0.00037 0.00006 -0.00057
Br31 -0.00032 0.00078 0.00046
Br32 -0.00257 0.00144 -0.00184
Br33 -0.00070 -0.00127 -0.00006
Br34 -0.00051 0.00054 0.00009
Br35 0.00118 0.00014 -0.00168
Br36 0.00002 0.00060 -0.00046
Te1 -0.00208 -0.00836 0.00592
Te2 -0.00132 -0.00067 0.00006
Te3 0.00180 -0.00034 0.00022
Te4 0.00269 0.00140 0.00120
Te5 0.00169 -0.00049 -0.00250
Te6 0.00196 0.00133 -0.00017
Er1 0.01230 -0.01051 0.00602
Er2 -0.00109 -0.00096 0.00161
Er3 0.00047 0.00037 -0.00150
Er4 0.00000 0.00132 0.00011
Er5 0.00070 0.00052 0.00109
Er6 -0.00009 0.00050 -0.00165

Br29 moved by 0.00295 0.00002 0.01471; energy -204815.324339
Cl1 -0.00005 -0.00049 0.00070
Cl2 -0.00019 0.00134 0.00031
Cl3 -0.00131 0.00063 -0.00007
Cl4 -0.00073 0.00028 0.00099
Cl5 0.00105 0.00101 0.00150
Cl6 0.00070 0.00002 -0.00032
Cl7 -0.00088 -0.00077 0.00057
Cl8 -0.00031 -0.00018 0.00110
K1 0.00017 0.00050 0.00077
K2 0.00017 -0.00043 -0.00033
Br1 0.00073 0.00014 0.00028
Br2 -0.00027 0.00119 -0.00038
Br3 -0.00026 0.00014 0.00073
Br4 0.00031 -0.00036 -0.00003
Br5 -0.00034 0.00076 -0.00005
Br6 0.00018 0.00335 0.00225
Br7 -0.00025 0.00050 0.00145
Br8 0.00313 -0.00200 0.00116
Br9 0.00138 -0.00027 0.00081
Br10 -0.00081 -0.00139 -0.00119
Br11 -0.00018 0.00037 -0.00054
Br12 -0.00032 0.00002 -0.00088
Br13 -0.00156 -0.00051 0.00450
Br14 -0.00370 0.00060 0.00744
Br15 -0.00031 -0.00009 0.00103
Br16 0.00050 0.00060 0.00043
Br17 -0.00188 -0.00163 0.00028
Br18 -0.00018 -0.00001 -0.00012
Br19 -0.00041 0.00041 -0.00074
Br20 -0.00044 -0.00107 0.00121
Br21 0.00108 -0.00062 0.00290
Br22 0.00070 -0.00050 0.00013
Br23 -0.00115 -0.00046 0.00067
Br24 0.00032 0.00023 0.00051
Br25 -0.00075 -0.00088 -0.00040
Br26 -0.00029 -0.00070 -0.00036
Br27 -0.00074 0.00118 -0.00175
Br28 -0.00056 -0.00107 -0.00068
Br29 -0.02624 0.01716 -0.06810
Br30 -0.00127 -0.00019 0.00201
Br31 0.00006 0.00063 0.00095
Br32 0.00100 0.00102 -0.00202
Br33 -0.00074 -0.00136 0.00002
Br34 -0.00055 0.00065 0.00008
Br35 -0.00125 0.00295 -0.00153
Br36 -0.00038 0.00068 0.00055
Te1 -0.00543 -0.00134 0.03040
Te2 0.00088 0.00006 -0.00379
Te3 0.00167 -0.00095 0.00106
Te4 0.00286 0.00132 0.00019
Te5 0.00115 0.00057 -0.00287
Te6 0.00261 0.00214 0.00048
Er1 0.03306 -0.01856 0.02416
Er2 -0.00107 -0.00029 -0.00044
Er3 0.00077 -0.00114 -0.00147
Er4 -0.00032 -0.00031 -0.00076
Er5 0.00119 -0.00242 0.00011
Er6 -0.00057 -0.00050 -0.00289

Br29 moved by -0.00295 -0.00002 -0.01471; energy -204815.324353
Cl1 -0.00024 -0.00173 0.00010
Cl2 -0.00022 -0.00053 0.00019
Cl3 -0.00120 0.00012 -0.00029
Cl4 -0.00088 -0.00012 0.00083
Cl5 0.00093 0.00072 0.00106
Cl6 0.00064 -0.00046 -0.00057
Cl7 -0.00116 -0.00123 0.00109
Cl8 -0.00018 0.00018 -0.00005
K1 0.00032 0.00009 -0.00092
K2 0.00025 -0.00033 0.00061
Br1 0.00101 -0.00041 0.00087
Br2 -0.00042 0.00054 -0.00005
Br3 -0.00031 -0.00003 0.00063
Br4 0.00017 -0.00047 0.00007
Br5 -0.00019 0.00067 -0.00019
Br6 -0.00018 -0.00477 -0.00121
Br7 0.00015 0.00015 0.00076
Br8 -0.00160 0.00152 -0.00061
Br9 0.00072 0.00009 0.00005
Br10 -0.00059 0.00096 0.00211
Br11 -0.00031 0.00035 -0.00113
Br12 -0.00017 -0.00003 -0.00028
Br13 0.00222 -0.00052 -0.00494
Br14 0.00390 -0.00142 -0.00801
Br15 -0.00022 0.00012 0.00032
Br16 -0.00040 0.00145 0.00003
Br17 -0.00033 0.00062 -0.00021
Br18 -0.00001 0.00017 -0.00008
Br19 -0.00065 0.00055 0.00076
Br20 -0.00031 -0.00071 0.00000
Br21 0.00066 0.00065 -0.00257
Br22 0.00113 -0.00038 -0.00061
Br23 -0.00112 0.00014 0.00066
Br24 0.00032 0.00081 0.00047
Br25 0.00019 -0.00016 -0.00017
Br26 -0.00105 -0.00015 -0.00058
Br27 -0.00031 0.00093 -0.00133
Br28 -0.00099 -0.00139 -0.00118
Br29 0.02662 -0.01613 0.06605
Br30 0.00068 0.00033 -0.00317
Br31 -0.00072 0.00077 -0.00010
Br32 -0.00157 -0.00141 0.00235
Br33 -0.00057 -0.00094 -0.00016
Br34 -0.00074 0.00110 0.00032
Br35 0.00164 -0.00263 0.00072
Br36 0.00040 0.00052 -0.00127
Te1 0.00385 0.00385 -0.02859
Te2 -0.00398 -0.00073 0.00396
Te3 0.00191 -0.00147 -0.00076
Te4 0.00259 0.00079 0.00195
Te5 0.00241 -0.00149 -0.00115
Te6 0.00036 -0.00112 -0.00065
Er1 -0.03327 0.01811 -0.02341
Er2 -0.00122 -0.00153 0.00327
Er3 0.00035 0.00066 -0.00156
Er4 0.00028 0.00194 -0.00028
Er5 0.00137 0.00254 -0.00206
Er6 0.00007 0.00084 -0.00108

Br30 moved by 0.01500 0.00000 0.00004; energy -204815.324384
Cl1 -0.00043 -0.00090 0.00005
Cl2 -0.00023 0.00097 0.00016
Cl3 -0.00136 0.00057 -0.00014
Cl4 -0.00053 0.00045 0.00029
Cl5 0.00140 0.00135 0.00105
Cl6 0.00036 0.00035 -0.00067
Cl7 -0.00079 -0.00087 0.00040
Cl8 -0.00025 0.00369 -0.00015
K1 0.00022 0.00041 0.00004
K2 0.00000 -0.00069 0.00012
Br1 0.00077 0.00003 0.00053
Br2 -0.00031 0.00115 -0.00026
Br3 -0.00088 0.00004 0.00127
Br4 0.00032 -0.00036 -0.00003
Br5 -0.00047 0.00081 -0.00003
Br6 -0.00012 -0.00113 0.00042
Br7 -0.00026 0.00054 0.00133
Br8 0.00059 -0.00034 0.00009
Br9 0.01245 0.00007 0.00566
Br10 -0.00065 -0.00012 0.00030
Br11 -0.00020 0.00040 -0.00076
Br12 -0.00028 0.00002 -0.00070
Br13 0.00485 0.00060 -0.01119
Br14 0.00014 -0.00036 -0.00152
Br15 -0.00031 0.00004 0.00071
Br16 -0.00021 0.00137 0.00030
Br17 -0.00143 -0.00077 0.00007
Br18 -0.00009 0.00006 0.00038
Br19 -0.00054 0.00047 0.00005
Br20 -0.00041 -0.00053 0.00057
Br21 0.00090 0.00004 -0.00022
Br22 -0.00129 -0.00086 0.00476
Br23 -0.00135 -0.00013 0.00062
Br24 0.00034 0.00048 0.00063
Br25 -0.00036 -0.00058 -0.00025
Br26 -0.00089 -0.00027 -0.00048
Br27 -0.00074 0.00141 -0.00174
Br28 -0.00060 -0.00094 -0.00077
Br29 0.00026 0.00036 -0.00127
Br30 -0.06581 -0.02840 -0.01551
Br31 0.00855 -0.00110 0.00272
Br32 -0.00039 -0.00032 0.00009
Br33 -0.00053 -0.00086 -0.00016
Br34 -0.00068 0.00096 0.00018
Br35 0.00036 0.00042 -0.00076
Br36 0.00633 0.00358 -0.00408
Te1 -0.00078 0.00190 0.00207
Te2 -0.00003 0.00189 0.00216
Te3 0.00178 -0.00152 0.00061
Te4 0.00280 0.00024 0.00084
Te5 0.00241 -0.00087 -0.00194
Te6 0.00188 0.00088 -0.00076
Er1 -0.00031 -0.00001 0.00126
Er2 0.03501 0.02068 0.01570
Er3 0.00054 -0.00115 -0.00066
Er4 -0.00019 -0.00011 -0.00080
Er5 0.00153 -0.00082 -0.00073
Er6 -0.00009 -0.00219 0.00012

Br30 moved by -0.01500 0.00000 -0.00004; energy -204815.324405
Cl1 0.00014 -0.00133 0.00076
Cl2 -0.00019 -0.00014 0.00032
Cl3 -0.00116 0.00018 -0.00023
Cl4 -0.00109 -0.00028 0.00153
Cl5 0.00059 0.00039 0.00151
Cl6 0.00098 -0.00079 -0.00022
Cl7 -0.00126 -0.00113 0.00126
Cl8 -0.00027 -0.00368 0.00119
K1 0.00027 0.00017 -0.00018
K2 0.00041 -0.00007 0.00016
Br1 0.00097 -0.00030 0.00061
Br2 -0.00038 0.00058 -0.00017
Br3 0.00034 0.00008 0.00005
Br4 0.00016 -0.00046 0.00007
Br5 -0.00006 0.00062 -0.00022
Br6 0.00013 -0.00035 0.00058
Br7 0.00016 0.00012 0.00088
Br8 0.00098 -0.00016 0.00049
Br9 -0.01024 -0.00024 -0.00469
Br10 -0.00074 -0.00037 0.00061
Br11 -0.00029 0.00033 -0.00092
Br12 -0.00021 -0.00002 -0.00047
Br13 -0.00422 -0.00162 0.01089
Br14 0.00011 -0.00048 0.00083
Br15 -0.00022 -0.00001 0.00066
Br16 0.00030 0.00069 0.00017
Br17 -0.00079 -0.00026 0.00000
Br18 -0.00011 0.00010 -0.00058
Br19 -0.00052 0.00051 -0.00004
Br20 -0.00033 -0.00125 0.00064
Br21 0.00082 0.00003 0.00036
Br22 0.00315 0.00000 -0.00524
Br23 -0.00091 -0.00018 0.00070
Br24 0.00029 0.00056 0.00035
Br25 -0.00020 -0.00047 -0.00032
Br26 -0.00045 -0.00057 -0.00046
Br27 -0.00031 0.00070 -0.00134
Br28 -0.00095 -0.00152 -0.00109
Br29 0.00051 0.00018 0.00066
Br30 0.06292 0.02691 0.01282
Br31 -0.00918 0.00246 -0.00169
Br32 -0.00017 -0.00008 0.00030
Br33 -0.00078 -0.00144 0.00002
Br34 -0.00061 0.00079 0.00021
Br35 0.00006 -0.00009 -0.00009
Br36 -0.00623 -0.00227 0.00326
Te1 -0.00021 0.00054 -0.00154
Te2 -0.00327 -0.00257 -0.00183
Te3 0.00180 -0.00090 -0.00031
Te4 0.00265 0.00187 0.00130
Te5 0.00114 -0.00007 -0.00210
Te6 0.00110 0.00014 0.00061
Er1 -0.00100 0.00023 -0.00057
Er2 -0.03501 -0.02094 -0.01161
Er3 0.00057 0.00068 -0.00238
Er4 0.00014 0.00172 -0.00023
Er5 0.00103 0.00092 -0.00118
Er6 -0.00040 0.00252 -0.00410

Br30 moved by 0.00297 0.01470 0.00001; energy -204815.324582
Cl1 -0.00045 -0.00057 -0.00027
Cl2 -0.00015 0.00097 -0.00002
Cl3 -0.00140 0.00060 -0.00025
Cl4 -0.00051 0.00031 0.00032
Cl5 0.00146 0.00122 0.00093
Cl6 0.00038 0.00029 -0.00070
Cl7 -0.00079 -0.00085 0.00040
Cl8 0.00236 0.00548 -0.00003
K1 0.00023 0.00039 -0.00001
K2 -0.00005 -0.00099 0.00006
Br1 0.00080 0.00001 0.00049
Br2 -0.00035 0.00112 -0.00028
Br3 0.00116 0.00130 -0.00407
Br4 0.00032 -0.00036 -0.00003
Br5 -0.00050 0.00082 -0.00002
Br6 -0.00011 -0.00111 0.00046
Br7 -0.00027 0.00060 0.00125
Br8 0.00064 -0.00036 0.00016
Br9 0.00765 -0.00001 0.00619
Br10 -0.00067 -0.00020 0.00032
Br11 -0.00020 0.00041 -0.00080
Br12 -0.00027 0.00002 -0.00066
Br13 0.00259 -0.00024 -0.00558
Br14 0.00004 -0.00047 -0.00086
Br15 -0.00032 0.00007 0.00080
Br16 -0.00027 0.00147 0.00039
Br17 -0.00126 -0.00065 0.00010
Br18 -0.00007 0.00001 0.00033
Br19 -0.00055 0.00051 0.00013
Br20 -0.00031 -0.00053 0.00045
Br21 0.00091 0.00002 -0.00013
Br22 -0.00135 -0.00233 0.00333
Br23 -0.00115 0.00004 0.00058
Br24 0.00037 0.00046 0.00057
Br25 -0.00026 -0.00052 -0.00024
Br26 -0.00095 -0.00018 -0.00048
Br27 -0.00073 0.00145 -0.00171
Br28 -0.00060 -0.00091 -0.00082
Br29 0.00029 0.00030 -0.00075
Br30 -0.04081 -0.03209 -0.01322
Br31 0.00089 -0.00159 -0.00072
Br32 -0.00032 -0.00033 0.00018
Br33 -0.00047 -0.00071 -0.00022
Br34 -0.00070 0.00101 0.00019
Br35 0.00028 0.00027 -0.00067
Br36 0.00348 0.00181 -0.00314
Te1 -0.00044 0.00183 0.00108
Te2 -0.00218 0.01021 0.00585
Te3 0.00178 -0.00163 0.00049
Te4 0.00281 -0.00011 0.00100
Te5 0.00235 -0.00133 -0.00207
Te6 0.00159 0.00070 -0.00080
Er1 -0.00046 0.00012 0.00092
Er2 0.02533 0.01757 0.01230
Er3 0.00062 -0.00120 -0.00057
Er4 -0.00015 -0.00013 -0.00062
Er5 0.00153 -0.00060 -0.00050
Er6 -0.00081 -0.00144 0.00096

Br30 moved by -0.00297 -0.01470 -0.00001; energy -204815.324585
Cl1 0.00016 -0.00165 0.00107
Cl2 -0.00028 -0.00014 0.00051
Cl3 -0.00111 0.00015 -0.00012
Cl4 -0.00110 -0.00015 0.00150
Cl5 0.00053 0.00051 0.00164
Cl6 0.00096 -0.00074 -0.00019
Cl7 -0.00126 -0.00114 0.00126
Cl8 -0.00277 -0.00534 0.00110
K1 0.00026 0.00019 -0.00013
K2 0.00046 0.00023 0.00022
Br1 0.00094 -0.00028 0.00065
Br2 -0.00035 0.00061 -0.00015
Br3 -0.00175 -0.00123 0.00560
Br4 0.00016 -0.00047 0.00007
Br5 -0.00003 0.00061 -0.00023
Br6 0.00013 -0.00037 0.00054
Br7 0.00016 0.00005 0.00096
Br8 0.00093 -0.00013 0.00042
Br9 -0.00554 -0.00013 -0.00529
Br10 -0.00071 -0.00029 0.00059
Br11 -0.00029 0.00031 -0.00087
Br12 -0.00022 -0.00003 -0.00051
Br13 -0.00193 -0.00077 0.00521
Br14 0.00023 -0.00036 0.00015
Br15 -0.00021 -0.00004 0.00057
Br16 0.00037 0.00057 0.00007
Br17 -0.00096 -0.00039 -0.00003
Br18 -0.00012 0.00015 -0.00053
Br19 -0.00051 0.00046 -0.00013
Br20 -0.00044 -0.00125 0.00077
Br21 0.00081 0.00005 0.00027
Br22 0.00319 0.00143 -0.00380
Br23 -0.00111 -0.00036 0.00075
Br24 0.00026 0.00058 0.00041
Br25 -0.00031 -0.00053 -0.00034
Br26 -0.00039 -0.00066 -0.00046
Br27 -0.00032 0.00066 -0.00137
Br28 -0.00094 -0.00155 -0.00105
Br29 0.00049 0.00024 0.00012
Br30 0.03880 0.03188 0.01145
Br31 -0.00160 0.00299 0.00162
Br32 -0.00025 -0.00007 0.00021
Br33 -0.00084 -0.00158 0.00008
Br34 -0.00059 0.00073 0.00021
Br35 0.00013 0.00007 -0.00018
Br36 -0.00341 -0.00061 0.00241
Te1 -0.00058 0.00061 -0.00052
Te2 -0.00086 -0.01096 -0.00579
Te3 0.00180 -0.00078 -0.00018
Te4 0.00264 0.00222 0.00114
Te5 0.00119 0.00041 -0.00197
Te6 0.00139 0.00033 0.00065
Er1 -0.00084 0.00010 -0.00022
Er2 -0.02634 -0.01910 -0.00890
Er3 0.00050 0.00073 -0.00247
Er4 0.00011 0.00174 -0.00042
Er5 0.00103 0.00071 -0.00141
Er6 0.00030 0.00180 -0.00492

Br30 moved by 0.00295 0.00002 0.01471; energy -204815.324311
Cl1 -0.00015 -0.00248 0.00079
Cl2 -0.00009 -0.00023 0.00055
Cl3 -0.00119 0.00018 -0.00008
Cl4 -0.00085 -0.00019 0.00109
Cl5 0.00084 0.00051 0.00101
Cl6 0.00076 -0.00066 -0.00060
Cl7 -0.00124 -0.00123 0.00128
Cl8 -0.00046 0.00122 -0.00132
K1 0.00021 0.00034 -0.00055
K2 0.00012 -0.00062 0.00092
Br1 0.00093 -0.00026 0.00079
Br2 -0.00031 0.00066 -0.00009
Br3 0.00002 -0.00388 0.00194
Br4 0.00017 -0.00045 0.00008
Br5 -0.00017 0.00065 -0.00019
Br6 0.00006 -0.00077 0.00054
Br7 0.00010 0.00014 0.00087
Br8 0.00112 -0.00004 0.00068
Br9 0.00331 0.00155 0.00141
Br10 -0.00076 -0.00009 0.00095
Br11 -0.00032 0.00035 -0.00115
Br12 -0.00018 -0.00002 -0.00030
Br13 -0.00350 -0.00177 0.00773
Br14 -0.00165 -0.00040 0.00502
Br15 -0.00033 0.00011 0.00064
Br16 -0.00055 0.00177 0.00032
Br17 -0.00069 -0.00011 0.00021
Br18 -0.00014 0.00017 0.00032
Br19 -0.00060 0.00067 0.00066
Br20 -0.00027 -0.00083 -0.00005
Br21 0.00063 0.00010 0.00041
Br22 0.00115 0.00014 0.00316
Br23 -0.00106 0.00012 0.00069
Br24 0.00031 0.00082 0.00051
Br25 0.00010 -0.00026 -0.00017
Br26 -0.00104 -0.00011 -0.00057
Br27 -0.00024 0.00081 -0.00127
Br28 -0.00095 -0.00134 -0.00113
Br29 -0.00055 0.00047 0.00226
Br30 -0.02690 -0.01518 -0.07126
Br31 0.00083 -0.00054 -0.00204
Br32 0.00010 -0.00012 0.00072
Br33 -0.00055 -0.00093 -0.00019
Br34 -0.00071 0.00106 0.00029
Br35 -0.00014 0.00009 0.00045
Br36 -0.00152 -0.00217 -0.00149
Te1 0.00200 0.00091 -0.00351
Te2 -0.00694 0.00172 0.03194
Te3 0.00189 -0.00144 -0.00077
Te4 0.00256 0.00082 0.00195
Te5 0.00258 -0.00188 -0.00148
Te6 0.00088 -0.00047 -0.00099
Er1 -0.00062 -0.00047 -0.00145
Er2 0.03294 0.01735 0.02555
Er3 0.00013 0.00118 -0.00190
Er4 0.00016 0.00164 -0.00050
Er5 0.00098 0.00072 -0.00186
Er6 -0.00018 0.00267 -0.00084

Br30 moved by -0.00295 -0.00002 -0.01471; energy -204815.324337
Cl1 -0.00013 0.00028 0.00001
Cl2 -0.00033 0.00105 -0.00006
Cl3 -0.00132 0.00057 -0.00030
Cl4 -0.00077 0.00035 0.00074
Cl5 0.00114 0.00121 0.00157
Cl6 0.00058 0.00021 -0.00029
Cl7 -0.00081 -0.00077 0.00038
Cl8 -0.00005 -0.00128 0.00240
K1 0.00029 0.00024 0.00042
K2 0.00029 -0.00015 -0.00065
Br1 0.00082 -0.00001 0.00036
Br2 -0.00039 0.00106 -0.00034
Br3 -0.00059 0.00395 -0.00055
Br4 0.00031 -0.00037 -0.00004
Br5 -0.00036 0.00079 -0.00006
Br6 -0.00005 -0.00070 0.00047
Br7 -0.00021 0.00051 0.00133
Br8 0.00046 -0.00046 -0.00010
Br9 -0.00126 -0.00174 -0.00058
Br10 -0.00062 -0.00041 -0.00005
Br11 -0.00017 0.00037 -0.00053
Br12 -0.00031 0.00001 -0.00087
Br13 0.00407 0.00074 -0.00787
Br14 0.00194 -0.00044 -0.00591
Br15 -0.00021 -0.00008 0.00074
Br16 0.00065 0.00027 0.00015
Br17 -0.00153 -0.00092 -0.00015
Br18 -0.00005 0.00000 -0.00054
Br19 -0.00046 0.00031 -0.00065
Br20 -0.00048 -0.00095 0.00127
Br21 0.00110 -0.00003 -0.00026
Br22 0.00070 -0.00098 -0.00344
Br23 -0.00121 -0.00043 0.00064
Br24 0.00033 0.00023 0.00046
Br25 -0.00066 -0.00079 -0.00040
Br26 -0.00030 -0.00073 -0.00037
Br27 -0.00081 0.00130 -0.00181
Br28 -0.00060 -0.00113 -0.00075
Br29 0.00135 0.00006 -0.00291
Br30 0.02591 0.01485 0.06868
Br31 -0.00150 0.00194 0.00283
Br32 -0.00067 -0.00028 -0.00035
Br33 -0.00077 -0.00137 0.00005
Br34 -0.00058 0.00068 0.00011
Br35 0.00056 0.00023 -0.00130
Br36 0.00151 0.00337 0.00082
Te1 -0.00306 0.00152 0.00402
Te2 0.00330 -0.00252 -0.03045
Te3 0.00169 -0.00098 0.00107
Te4 0.00289 0.00130 0.00019
Te5 0.00096 0.00096 -0.00259
Te6 0.00210 0.00149 0.00088
Er1 -0.00070 0.00071 0.00215
Er2 -0.03409 -0.01849 -0.02266
Er3 0.00100 -0.00165 -0.00116
Er4 -0.00020 -0.00002 -0.00052
Er5 0.00158 -0.00060 -0.00003
Er6 -0.00032 -0.00232 -0.00320

Br31 moved by 0.01500 0.00000 0.00004; energy -204815.324442
Cl1 0.00005 -0.00122 0.00059
Cl2 -0.00021 0.00012 0.00028
Cl3 -0.00113 0.00016 -0.00018
Cl4 -0.00096 -0.00011 0.00127
Cl5 0.00079 0.00069 0.00130
Cl6 0.00090 -0.00051 -0.00025
Cl7 -0.00117 -0.00104 0.00117
Cl8 0.00156 -0.00503 0.00099
K1 0.00021 0.00022 -0.00040
K2 0.00100 -0.00105 0.00049
Br1 0.00093 -0.00023 0.00063
Br2 -0.00036 0.00076 -0.00019
Br3 0.00510 -0.00275 0.00088
Br4 0.00022 -0.00040 0.00007
Br5 -0.00017 0.00071 -0.00021
Br6 0.00005 -0.00069 0.00055
Br7 0.00006 0.00018 0.00088
Br8 0.00093 -0.00026 0.00045
Br9 -0.00120 -0.00010 -0.00187
Br10 -0.00079 -0.00031 0.00069
Br11 -0.00027 0.00042 -0.00111
Br12 -0.00019 0.00000 -0.00033
Br13 -0.00221 -0.00157 0.00145
Br14 -0.00002 -0.00041 0.00013
Br15 -0.00017 0.00031 0.00115
Br16 0.00006 0.00109 0.00025
Br17 -0.00086 -0.00015 0.00015
Br18 -0.00021 0.00018 0.00021
Br19 -0.00061 0.00080 0.00055
Br20 -0.00009 -0.00053 0.00012
Br21 0.00096 -0.00002 0.00033
Br22 0.02197 0.00402 -0.00157
Br23 -0.00004 0.00180 0.00115
Br24 0.00006 0.00106 0.00047
Br25 0.00007 -0.00024 -0.00021
Br26 -0.00090 -0.00011 -0.00054
Br27 -0.00036 0.00104 -0.00127
Br28 -0.00093 -0.00123 -0.00118
Br29 0.00028 0.00028 0.00011
Br30 0.00853 -0.00040 -0.00119
Br31 -0.05800 -0.00621 -0.02031
Br32 -0.00006 -0.00024 0.00038
Br33 -0.00055 -0.00087 -0.00016
Br34 -0.00071 0.00112 0.00028
Br35 -0.00002 -0.00004 0.00006
Br36 0.00026 -0.00081 0.00021
Te1 -0.00062 0.00120 -0.00098
Te2 0.02268 0.01261 0.01259
Te3 0.00182 -0.00168 -0.00068
Te4 0.00252 0.00053 0.00202
Te5 0.00089 -0.00212 -0.00166
Te6 0.00118 -0.00073 -0.00063
Er1 -0.00059 0.00012 -0.00061
Er2 -0.00118 -0.00161 0.01024
Er3 0.00049 0.00007 -0.00201
Er4 0.00003 0.00120 -0.00031
Er5 0.00124 0.00064 -0.00127
Er6 -0.00024 0.00136 -0.00294

Br31 moved by -0.01500 0.00000 -0.00004; energy -204815.324460
Cl1 -0.00034 -0.00100 0.00022
Cl2 -0.00021 0.00070 0.00021
Cl3 -0.00137 0.00059 -0.00020
Cl4 -0.00066 0.00027 0.00056
Cl5 0.00119 0.00104 0.00127
Cl6 0.00045 0.00006 -0.00064
Cl7 -0.00088 -0.00096 0.00050
Cl8 -0.00206 0.00502 0.00005
K1 0.00028 0.00036 0.00025
K2 -0.00057 0.00025 -0.00021
Br1 0.00081 -0.00004 0.00052
Br2 -0.00033 0.00097 -0.00024
Br3 -0.00560 0.00282 0.00058
Br4 0.00026 -0.00042 -0.00003
Br5 -0.00036 0.00073 -0.00004
Br6 -0.00003 -0.00079 0.00045
Br7 -0.00017 0.00048 0.00132
Br8 0.00065 -0.00023 0.00013
Br9 0.00330 -0.00010 0.00271
Br10 -0.00060 -0.00018 0.00022
Br11 -0.00022 0.00031 -0.00056
Br12 -0.00030 -0.00001 -0.00083
Br13 0.00277 0.00053 -0.00171
Br14 0.00028 -0.00042 -0.00085
Br15 -0.00036 -0.00027 0.00022
Br16 0.00004 0.00096 0.00022
Br17 -0.00135 -0.00087 -0.00008
Br18 0.00001 -0.00002 -0.00041
Br19 -0.00045 0.00018 -0.00053
Br20 -0.00065 -0.00125 0.00109
Br21 0.00076 0.00009 -0.00018
Br22 -0.01989 -0.00470 0.00119
Br23 -0.00221 -0.00208 0.00017
Br24 0.00057 -0.00002 0.00051
Br25 -0.00063 -0.00080 -0.00036
Br26 -0.00044 -0.00073 -0.00039
Br27 -0.00069 0.00107 -0.00180
Br28 -0.00061 -0.00123 -0.00070
Br29 0.00050 0.00026 -0.00072
Br30 -0.00921 0.00064 0.00000
Br31 0.05572 0.00638 0.02006
Br32 -0.00051 -0.00016 0.00001
Br33 -0.00076 -0.00142 0.00002
Br34 -0.00058 0.00062 0.00012
Br35 0.00043 0.00037 -0.00089
Br36 -0.00022 0.00197 -0.00092
Te1 -0.00039 0.00124 0.00150
Te2 -0.02422 -0.01253 -0.01151
Te3 0.00177 -0.00074 0.00097
Te4 0.00293 0.00157 0.00013
Te5 0.00267 0.00117 -0.00238
Te6 0.00180 0.00174 0.00047
Er1 -0.00072 0.00010 0.00129
Er2 -0.00119 0.00014 -0.00736
Er3 0.00063 -0.00054 -0.00103
Er4 -0.00007 0.00042 -0.00072
Er5 0.00132 -0.00052 -0.00064
Er6 -0.00027 -0.00100 -0.00104

Br31 moved by 0.00297 0.01470 0.00001; energy -204815.324315
Cl1 -0.00050 -0.00090 0.00005
Cl2 -0.00028 0.00051 0.00013
Cl3 -0.00131 0.00056 -0.00057
Cl4 -0.00047 0.00042 0.00041
Cl5 0.00135 0.00122 0.00099
Cl6 0.00034 0.00048 -0.00076
Cl7 -0.00084 -0.00082 0.00056
Cl8 -0.00136 0.00655 -0.00168
K1 0.00022 0.00026 -0.00018
K2 0.00078 -0.00211 -0.00019
Br1 0.00085 -0.00009 0.00040
Br2 -0.00041 0.00103 -0.00035
Br3 -0.00268 -0.00464 -0.00194
Br4 0.00033 -0.00032 0.00000
Br5 -0.00057 0.00087 -0.00004
Br6 -0.00010 -0.00107 0.00050
Br7 -0.00024 0.00061 0.00093
Br8 0.00071 -0.00050 0.00026
Br9 0.00524 0.00177 0.00228
Br10 -0.00075 -0.00043 0.00038
Br11 -0.00020 0.00054 -0.00103
Br12 -0.00024 0.00003 -0.00049
Br13 -0.00129 -0.00197 0.00094
Br14 0.00013 -0.00035 -0.00040
Br15 -0.00022 0.00043 0.00158
Br16 -0.00001 0.00118 0.00032
Br17 -0.00100 -0.00037 0.00014
Br18 -0.00010 0.00013 0.00047
Br19 -0.00061 0.00078 0.00046
Br20 0.00005 0.00009 0.00020
Br21 0.00108 -0.00006 0.00008
Br22 0.00386 0.00183 0.00259
Br23 0.00039 0.00303 0.00212
Br24 0.00026 0.00079 0.00055
Br25 0.00005 -0.00028 -0.00019
Br26 -0.00110 0.00006 -0.00046
Br27 -0.00066 0.00161 -0.00151
Br28 -0.00072 -0.00083 -0.00105
Br29 0.00048 0.00017 -0.00032
Br30 -0.00029 -0.00198 -0.00156
Br31 -0.01763 -0.07394 -0.01403
Br32 -0.00020 -0.00039 0.00025
Br33 -0.00033 -0.00033 -0.00031
Br34 -0.00075 0.00124 0.00024
Br35 0.00013 -0.00007 -0.00047
Br36 0.00004 0.00224 -0.00342
Te1 -0.00063 0.00201 0.00026
Te2 0.02545 0.03263 0.01427
Te3 0.00177 -0.00216 -0.00007
Te4 0.00280 -0.00107 0.00180
Te5 0.00151 -0.00271 -0.00185
Te6 0.00122 -0.00026 -0.00108
Er1 -0.00065 0.00054 0.00035
Er2 -0.01423 0.03658 0.00086
Er3 0.00062 -0.00128 -0.00081
Er4 0.00010 0.00007 0.00003
Er5 0.00127 0.00011 -0.00022
Er6 -0.00066 -0.00147 0.00058

Br31 moved by -0.00297 -0.01470 -0.00001; energy -204815.324307
Cl1 0.00022 -0.00133 0.00076
Cl2 -0.00014 0.00032 0.00036
Cl3 -0.00120 0.00019 0.00020
Cl4 -0.00115 -0.00026 0.00141
Cl5 0.00063 0.00050 0.00158
Cl6 0.00101 -0.00094 -0.00013
Cl7 -0.00120 -0.00118 0.00110
Cl8 0.00088 -0.00651 0.00273
K1 0.00027 0.00032 0.00004
K2 -0.00037 0.00134 0.00046
Br1 0.00089 -0.00018 0.00075
Br2 -0.00029 0.00070 -0.00008
Br3 0.00209 0.00478 0.00331
Br4 0.00015 -0.00051 0.00004
Br5 0.00005 0.00056 -0.00021
Br6 0.00012 -0.00041 0.00050
Br7 0.00014 0.00005 0.00128
Br8 0.00087 0.00001 0.00032
Br9 -0.00306 -0.00177 -0.00135
Br10 -0.00063 -0.00005 0.00052
Br11 -0.00029 0.00018 -0.00065
Br12 -0.00025 -0.00004 -0.00068
Br13 0.00190 0.00095 -0.00125
Br14 0.00013 -0.00048 -0.00032
Br15 -0.00032 -0.00041 -0.00023
Br16 0.00010 0.00087 0.00015
Br17 -0.00122 -0.00066 -0.00007
Br18 -0.00009 0.00003 -0.00067
Br19 -0.00045 0.00019 -0.00045
Br20 -0.00081 -0.00190 0.00102
Br21 0.00064 0.00014 0.00006
Br22 -0.00205 -0.00272 -0.00306
Br23 -0.00268 -0.00340 -0.00084
Br24 0.00038 0.00024 0.00043
Br25 -0.00061 -0.00078 -0.00038
Br26 -0.00024 -0.00091 -0.00048
Br27 -0.00039 0.00049 -0.00157
Br28 -0.00082 -0.00164 -0.00081
Br29 0.00029 0.00037 -0.00030
Br30 -0.00031 0.00210 0.00045
Br31 0.01714 0.07319 0.01468
Br32 -0.00036 0.00000 0.00014
Br33 -0.00098 -0.00198 0.00018
Br34 -0.00054 0.00049 0.00016
Br35 0.00028 0.00041 -0.00038
Br36 -0.00003 -0.00105 0.00269
Te1 -0.00037 0.00042 0.00027
Te2 -0.02761 -0.03315 -0.01355
Te3 0.00181 -0.00024 0.00037
Te4 0.00265 0.00321 0.00033
Te5 0.00205 0.00181 -0.00220
Te6 0.00176 0.00131 0.00094
Er1 -0.00066 -0.00033 0.00035
Er2 0.01088 -0.03652 0.00162
Er3 0.00050 0.00082 -0.00224
Er4 -0.00014 0.00154 -0.00107
Er5 0.00129 -0.00001 -0.00169
Er6 0.00015 0.00185 -0.00455

Br31 moved by 0.00295 0.00002 0.01471; energy -204815.324618
Cl1 0.00011 -0.00129 0.00057
Cl2 -0.00023 0.00017 0.00021
Cl3 -0.00115 0.00031 -0.00032
Cl4 -0.00100 -0.00026 0.00133
Cl5 0.00076 0.00064 0.00123
Cl6 0.00100 -0.00065 -0.00026
Cl7 -0.00119 -0.00105 0.00119
Cl8 0.00066 -0.00293 0.00096
K1 0.00022 0.00020 -0.00043
K2 0.00058 -0.00081 0.00050
Br1 0.00093 -0.00022 0.00060
Br2 -0.00037 0.00077 -0.00020
Br3 0.00193 -0.00311 0.00038
Br4 0.00022 -0.00041 0.00007
Br5 -0.00020 0.00072 -0.00019
Br6 0.00006 -0.00065 0.00055
Br7 0.00004 0.00024 0.00086
Br8 0.00095 -0.00026 0.00046
Br9 0.00011 0.00040 -0.00200
Br10 -0.00079 -0.00034 0.00067
Br11 -0.00027 0.00043 -0.00113
Br12 -0.00019 -0.00001 -0.00032
Br13 0.00270 0.00072 0.00317
Br14 -0.00003 -0.00038 0.00018
Br15 -0.00017 0.00035 0.00129
Br16 0.00010 0.00097 0.00019
Br17 -0.00081 -0.00006 0.00016
Br18 -0.00019 0.00023 0.00028
Br19 -0.00061 0.00081 0.00060
Br20 -0.00018 -0.00057 0.00024
Br21 0.00095 -0.00003 0.00034
Br22 0.01022 0.00549 0.00055
Br23 0.00034 0.00293 0.00265
Br24 0.00013 0.00099 0.00047
Br25 0.00011 -0.00021 -0.00020
Br26 -0.00091 -0.00019 -0.00054
Br27 -0.00034 0.00101 -0.00126
Br28 -0.00092 -0.00118 -0.00118
Br29 0.00025 0.00026 0.00032
Br30 0.00357 -0.00163 -0.00355
Br31 -0.03171 -0.01119 -0.02941
Br32 -0.00005 -0.00023 0.00037
Br33 -0.00054 -0.00083 -0.00017
Br34 -0.00071 0.00113 0.00028
Br35 0.00002 -0.00006 -0.00003
Br36 0.00113 -0.00347 0.00141
Te1 -0.00051 0.00110 -0.00126
Te2 0.01143 0.01036 0.01702
Te3 0.00181 -0.00169 -0.00075
Te4 0.00256 0.00043 0.00204
Te5 0.00139 -0.00145 -0.00129
Te6 0.00105 -0.00077 -0.00081
Er1 -0.00067 0.00019 -0.00063
Er2 -0.00267 0.00090 0.01055
Er3 0.00052 0.00018 -0.00199
Er4 0.00007 0.00116 -0.00026
Er5 0.00120 0.00067 -0.00116
Er6 -0.00073 0.00217 -0.00238

Br31 moved by -0.00295 -0.00002 -0.01471; energy -204815.324610
Cl1 -0.00040 -0.00094 0.00025
Cl2 -0.00020 0.00066 0.00028
Cl3 -0.00136 0.00044 -0.00006
Cl4 -0.00062 0.00042 0.00049
Cl5 0.00123 0.00109 0.00135
Cl6 0.00035 0.00020 -0.00062
Cl7 -0.00086 -0.00095 0.00047
Cl8 -0.00114 0.00288 0.00010
K1 0.00028 0.00038 0.00029
K2 -0.00017 0.00005 -0.00022
Br1 0.00081 -0.00004 0.00054
Br2 -0.00032 0.00097 -0.00023
Br3 -0.00243 0.00324 0.00098
Br4 0.00026 -0.00042 -0.00003
Br5 -0.00033 0.00072 -0.00006
Br6 -0.00005 -0.00083 0.00045
Br7 -0.00015 0.00042 0.00134
Br8 0.00063 -0.00023 0.00012
Br9 0.00200 -0.00058 0.00285
Br10 -0.00060 -0.00015 0.00023
Br11 -0.00021 0.00029 -0.00054
Br12 -0.00030 0.00000 -0.00085
Br13 -0.00194 -0.00165 -0.00329
Br14 0.00029 -0.00045 -0.00089
Br15 -0.00036 -0.00033 0.00006
Br16 -0.00001 0.00108 0.00029
Br17 -0.00141 -0.00097 -0.00009
Br18 0.00000 -0.00007 -0.00049
Br19 -0.00045 0.00017 -0.00059
Br20 -0.00057 -0.00121 0.00098
Br21 0.00078 0.00010 -0.00019
Br22 -0.00828 -0.00630 -0.00102
Br23 -0.00264 -0.00334 -0.00141
Br24 0.00050 0.00005 0.00050
Br25 -0.00067 -0.00083 -0.00038
Br26 -0.00043 -0.00066 -0.00040
Br27 -0.00071 0.00109 -0.00182
Br28 -0.00062 -0.00128 -0.00069
Br29 0.00053 0.00028 -0.00093
Br30 -0.00425 0.00179 0.00242
Br31 0.03011 0.01222 0.02996
Br32 -0.00051 -0.00017 0.00001
Br33 -0.00077 -0.00147 0.00003
Br34 -0.00058 0.00061 0.00011
Br35 0.00039 0.00039 -0.00082
Br36 -0.00113 0.00474 -0.00216
Te1 -0.00050 0.00134 0.00178
Te2 -0.01377 -0.01071 -0.01659
Te3 0.00177 -0.00073 0.00105
Te4 0.00289 0.00169 0.00009
Te5 0.00217 0.00051 -0.00279
Te6 0.00193 0.00180 0.00068
Er1 -0.00064 0.00003 0.00133
Er2 0.00039 -0.00275 -0.00767
Er3 0.00060 -0.00065 -0.00105
Er4 -0.00011 0.00046 -0.00077
Er5 0.00136 -0.00056 -0.00074
Er6 0.00024 -0.00182 -0.00162

Br32 moved by 0.01500 0.00000 0.00004; energy -204815.324441
Cl1 -0.00016 -0.00082 0.00043
Cl2 -0.00003 0.00051 0.00041
Cl3 -0.00138 0.00052 0.00011
Cl4 -0.00067 0.00030 0.00089
Cl5 0.00106 0.00098 0.00133
Cl6 0.00065 -0.00009 -0.00042
Cl7 -0.00093 -0.00082 0.00059
Cl8 -0.00033 0.00006 0.00077
K1 0.00103 0.00093 0.00030
K2 0.00017 -0.00030 -0.00018
Br1 0.00074 0.00000 0.00060
Br2 -0.00017 0.00111 -0.00003
Br3 -0.00025 0.00003 0.00073
Br4 0.00033 -0.00042 -0.00006
Br5 -0.00029 0.00071 -0.00007
Br6 0.00555 0.00192 0.00073
Br7 -0.00019 0.00036 0.00140
Br8 -0.00155 -0.00016 -0.00205
Br9 0.00119 -0.00006 0.00059
Br10 0.00130 0.00422 0.00046
Br11 -0.00020 0.00036 -0.00058
Br12 -0.00025 -0.00007 -0.00084
Br13 0.00017 -0.00053 0.00034
Br14 -0.00222 0.00055 0.00124
Br15 -0.00035 -0.00014 0.00095
Br16 0.00032 0.00064 0.00036
Br17 -0.00110 -0.00057 0.00005
Br18 0.00001 -0.00019 0.00040
Br19 -0.00015 -0.00009 -0.00053
Br20 -0.00046 -0.00120 0.00109
Br21 0.02209 -0.00435 -0.00111
Br22 0.00102 -0.00039 0.00002
Br23 -0.00140 -0.00074 0.00064
Br24 0.00136 -0.00154 0.00122
Br25 -0.00052 -0.00084 -0.00037
Br26 -0.00033 -0.00072 -0.00041
Br27 -0.00072 0.00106 -0.00180
Br28 -0.00064 -0.00124 -0.00068
Br29 0.00924 0.00078 -0.00082
Br30 -0.00042 0.00005 -0.00014
Br31 -0.00010 0.00074 0.00062
Br32 -0.05817 0.00706 -0.02074
Br33 -0.00072 -0.00140 0.00001
Br34 -0.00054 0.00057 0.00011
Br35 0.00043 0.00143 0.00014
Br36 -0.00023 0.00081 0.00013
Te1 0.02346 -0.01203 0.01224
Te2 -0.00163 -0.00032 -0.00115
Te3 0.00160 -0.00062 0.00116
Te4 0.00277 0.00151 0.00028
Te5 0.00147 0.00085 -0.00247
Te6 0.00053 0.00221 0.00025
Er1 -0.00080 0.00179 0.00966
Er2 -0.00108 -0.00089 0.00043
Er3 0.00065 -0.00068 -0.00129
Er4 -0.00008 0.00058 -0.00098
Er5 0.00127 -0.00098 -0.00170
Er6 -0.00032 -0.00044 -0.00227

Br32 moved by -0.01500 0.00000 -0.00004; energy -204815.324458
Cl1 -0.00013 -0.00141 0.00038
Cl2 -0.00039 0.00031 0.00008
Cl3 -0.00113 0.00023 -0.00048
Cl4 -0.00094 -0.00014 0.00093
Cl5 0.00093 0.00075 0.00123
Cl6 0.00069 -0.00035 -0.00047
Cl7 -0.00112 -0.00118 0.00107
Cl8 -0.00016 -0.00007 0.00028
K1 -0.00052 -0.00031 -0.00044
K2 0.00025 -0.00046 0.00045
Br1 0.00100 -0.00027 0.00055
Br2 -0.00052 0.00062 -0.00040
Br3 -0.00032 0.00010 0.00063
Br4 0.00015 -0.00041 0.00010
Br5 -0.00024 0.00072 -0.00018
Br6 -0.00547 -0.00335 0.00037
Br7 0.00009 0.00030 0.00081
Br8 0.00312 -0.00031 0.00261
Br9 0.00091 -0.00012 0.00027
Br10 -0.00270 -0.00470 0.00044
Br11 -0.00029 0.00037 -0.00109
Br12 -0.00024 0.00006 -0.00033
Br13 0.00046 -0.00049 -0.00063
Br14 0.00242 -0.00136 -0.00193
Br15 -0.00018 0.00017 0.00042
Br16 -0.00022 0.00141 0.00011
Br17 -0.00112 -0.00046 0.00002
Br18 -0.00020 0.00035 -0.00059
Br19 -0.00091 0.00106 0.00053
Br20 -0.00029 -0.00058 0.00014
Br21 -0.02010 0.00422 0.00135
Br22 0.00081 -0.00050 -0.00050
Br23 -0.00087 0.00043 0.00069
Br24 -0.00070 0.00254 -0.00024
Br25 -0.00004 -0.00021 -0.00020
Br26 -0.00101 -0.00013 -0.00053
Br27 -0.00033 0.00104 -0.00129
Br28 -0.00091 -0.00123 -0.00119
Br29 -0.00854 -0.00035 0.00014
Br30 -0.00020 0.00008 -0.00098
Br31 -0.00055 0.00067 0.00024
Br32 0.05597 -0.00618 0.02006
Br33 -0.00059 -0.00090 -0.00014
Br34 -0.00075 0.00116 0.00029
Br35 0.00001 -0.00107 -0.00098
Br36 0.00025 0.00038 -0.00084
Te1 -0.02296 0.01369 -0.01083
Te2 -0.00141 -0.00035 0.00131
Te3 0.00199 -0.00179 -0.00085
Te4 0.00268 0.00061 0.00185
Te5 0.00208 -0.00176 -0.00158
Te6 0.00245 -0.00115 -0.00038
Er1 -0.00060 -0.00192 -0.00893
Er2 -0.00120 -0.00091 0.00240
Er3 0.00047 0.00020 -0.00174
Er4 0.00004 0.00104 -0.00005
Er5 0.00128 0.00109 -0.00020
Er6 -0.00018 0.00079 -0.00172

Br32 moved by 0.00297 0.01470 0.00001; energy -204815.324333
Cl1 -0.00008 -0.00091 0.00054
Cl2 0.00020 0.00066 0.00066
Cl3 -0.00163 0.00074 0.00039
Cl4 -0.00072 0.00038 0.00132
Cl5 0.00104 0.00098 0.00151
Cl6 0.00073 0.00001 -0.00029
Cl7 -0.00083 -0.00061 0.00096
Cl8 -0.00023 -0.00016 0.00074
K1 0.00001 -0.00115 0.00039
K2 0.00022 -0.00036 0.00014
Br1 0.00053 0.00019 0.00090
Br2 -0.00001 0.00167 0.00017
Br3 -0.00016 -0.00028 0.00069
Br4 0.00056 -0.00028 -0.00007
Br5 -0.00040 0.00084 -0.00006
Br6 0.00454 -0.00448 0.00311
Br7 -0.00031 0.00051 0.00147
Br8 -0.00420 0.00146 -0.00229
Br9 0.00119 -0.00034 0.00053
Br10 0.00144 0.00731 0.00202
Br11 -0.00022 0.00040 -0.00083
Br12 -0.00029 0.00018 -0.00050
Br13 0.00025 -0.00047 0.00010
Br14 0.00066 -0.00148 -0.00087
Br15 -0.00029 -0.00001 0.00037
Br16 0.00003 0.00104 0.00016
Br17 -0.00104 -0.00038 -0.00002
Br18 -0.00014 0.00040 -0.00089
Br19 -0.00104 0.00167 0.00022
Br20 -0.00034 -0.00072 0.00033
Br21 0.00609 0.00070 -0.00322
Br22 0.00073 -0.00052 -0.00014
Br23 -0.00118 -0.00011 0.00059
Br24 -0.00091 0.00315 -0.00127
Br25 0.00012 -0.00014 -0.00031
Br26 -0.00085 -0.00027 -0.00053
Br27 -0.00064 0.00149 -0.00151
Br28 -0.00058 -0.00068 -0.00083
Br29 0.00388 -0.00161 0.00047
Br30 -0.00045 -0.00004 -0.00038
Br31 -0.00032 0.00052 0.00044
Br32 -0.00456 -0.07249 0.00608
Br33 -0.00057 -0.00086 -0.00009
Br34 -0.00091 0.00157 0.00040
Br35 0.00016 0.00199 0.00250
Br36 -0.00001 0.00044 -0.00011
Te1 -0.01854 0.02993 -0.00877
Te2 -0.00142 0.00048 -0.00041
Te3 0.00170 -0.00315 -0.00029
Te4 0.00281 0.00026 0.00093
Te5 0.00194 -0.00078 -0.00124
Te6 0.00143 -0.00123 -0.00011
Er1 0.01191 0.03833 0.00591
Er2 -0.00110 -0.00047 0.00100
Er3 0.00047 -0.00121 -0.00205
Er4 -0.00008 -0.00024 -0.00144
Er5 0.00169 -0.00181 -0.00362
Er6 -0.00025 -0.00003 -0.00292

Br32 moved by -0.00297 -0.01470 -0.00001; energy -204815.324325
Cl1 -0.00021 -0.00132 0.00027
Cl2 -0.00062 0.00016 -0.00018
Cl3 -0.00088 0.00001 -0.00077
Cl4 -0.00090 -0.00022 0.00051
Cl5 0.00095 0.00075 0.00106
Cl6 0.00062 -0.00046 -0.00059
Cl7 -0.00122 -0.00138 0.00071
Cl8 -0.00026 0.00015 0.00031
K1 0.00050 0.00176 -0.00054
K2 0.00020 -0.00041 0.00014
Br1 0.00121 -0.00045 0.00025
Br2 -0.00069 0.00006 -0.00061
Br3 -0.00041 0.00041 0.00066
Br4 -0.00008 -0.00055 0.00011
Br5 -0.00013 0.00059 -0.00019
Br6 -0.00439 0.00296 -0.00204
Br7 0.00021 0.00015 0.00073
Br8 0.00586 -0.00211 0.00294
Br9 0.00091 0.00015 0.00033
Br10 -0.00285 -0.00793 -0.00112
Br11 -0.00026 0.00032 -0.00085
Br12 -0.00020 -0.00018 -0.00066
Br13 0.00038 -0.00055 -0.00040
Br14 -0.00040 0.00064 0.00012
Br15 -0.00024 0.00005 0.00100
Br16 0.00006 0.00102 0.00031
Br17 -0.00117 -0.00065 0.00008
Br18 -0.00006 -0.00024 0.00067
Br19 -0.00004 -0.00067 -0.00021
Br20 -0.00040 -0.00105 0.00088
Br21 -0.00462 -0.00058 0.00340
Br22 0.00109 -0.00036 -0.00034
Br23 -0.00109 -0.00020 0.00074
Br24 0.00153 -0.00208 0.00221
Br25 -0.00068 -0.00090 -0.00026
Br26 -0.00049 -0.00057 -0.00041
Br27 -0.00041 0.00062 -0.00157
Br28 -0.00097 -0.00178 -0.00104
Br29 -0.00316 0.00217 -0.00106
Br30 -0.00017 0.00017 -0.00075
Br31 -0.00034 0.00088 0.00041
Br32 0.00514 0.07489 -0.00523
Br33 -0.00073 -0.00143 -0.00005
Br34 -0.00038 0.00018 0.00000
Br35 0.00025 -0.00167 -0.00337
Br36 0.00003 0.00074 -0.00061
Te1 0.01785 -0.02734 0.00945
Te2 -0.00162 -0.00115 0.00060
Te3 0.00188 0.00073 0.00058
Te4 0.00263 0.00185 0.00122
Te5 0.00162 -0.00017 -0.00280
Te6 0.00156 0.00223 -0.00003
Er1 -0.01454 -0.04086 -0.00591
Er2 -0.00117 -0.00132 0.00184
Er3 0.00065 0.00075 -0.00100
Er4 0.00004 0.00186 0.00042
Er5 0.00086 0.00192 0.00173
Er6 -0.00025 0.00040 -0.00108

Br32 moved by 0.00295 0.00002 0.01471; energy -204815.324614
Cl1 -0.00016 -0.00086 0.00036
Cl2 0.00003 0.00057 0.00040
Cl3 -0.00142 0.00065 0.00016
Cl4 -0.00069 0.00015 0.00076
Cl5 0.00106 0.00097 0.00131
Cl6 0.00065 -0.00010 -0.00043
Cl7 -0.00094 -0.00088 0.00058
Cl8 -0.00032 0.00009 0.00074
K1 0.00056 0.00058 0.00030
K2 0.00017 -0.00029 -0.00020
Br1 0.00070 0.00005 0.00053
Br2 -0.00008 0.00127 -0.00003
Br3 -0.00023 -0.00002 0.00073
Br4 0.00031 -0.00042 -0.00004
Br5 -0.00029 0.00071 -0.00007
Br6 0.00231 0.00221 0.00036
Br7 -0.00021 0.00037 0.00142
Br8 -0.00031 -0.00066 -0.00219
Br9 0.00120 -0.00007 0.00060
Br10 0.00044 0.00274 0.00076
Br11 -0.00020 0.00036 -0.00057
Br12 -0.00027 -0.00007 -0.00085
Br13 0.00014 -0.00055 0.00041
Br14 0.00276 -0.00190 0.00316
Br15 -0.00034 -0.00017 0.00100
Br16 0.00037 0.00056 0.00037
Br17 -0.00104 -0.00042 -0.00005
Br18 0.00003 -0.00027 0.00056
Br19 -0.00029 0.00008 -0.00038
Br20 -0.00045 -0.00120 0.00113
Br21 0.01007 -0.00571 0.00079
Br22 0.00100 -0.00039 0.00003
Br23 -0.00133 -0.00064 0.00064
Br24 0.00198 -0.00301 0.00332
Br25 -0.00052 -0.00074 -0.00037
Br26 -0.00030 -0.00074 -0.00039
Br27 -0.00070 0.00102 -0.00179
Br28 -0.00062 -0.00120 -0.00066
Br29 0.00435 0.00195 -0.00304
Br30 -0.00043 0.00007 0.00008
Br31 -0.00011 0.00073 0.00061
Br32 -0.03186 0.01088 -0.02975
Br33 -0.00072 -0.00140 0.00001
Br34 -0.00055 0.00058 0.00011
Br35 0.00117 0.00372 0.00117
Br36 -0.00017 0.00080 0.00001
Te1 0.01175 -0.00891 0.01617
Te2 -0.00150 -0.00020 -0.00142
Te3 0.00164 -0.00061 0.00115
Te4 0.00277 0.00150 0.00024
Te5 0.00134 0.00086 -0.00263
Te6 0.00100 0.00147 0.00077
Er1 -0.00171 -0.00011 0.00948
Er2 -0.00119 -0.00098 0.00044
Er3 0.00068 -0.00064 -0.00125
Er4 -0.00007 0.00047 -0.00097
Er5 0.00089 -0.00180 -0.00138
Er6 -0.00035 -0.00045 -0.00216

Br32 moved by -0.00295 -0.00002 -0.01471; energy -204815.324612
Cl1 -0.00013 -0.00137 0.00045
Cl2 -0.00045 0.00025 0.00009
Cl3 -0.00109 0.00010 -0.00053
Cl4 -0.00092 0.00001 0.00106
Cl5 0.00092 0.00075 0.00125
Cl6 0.00070 -0.00035 -0.00046
Cl7 -0.00111 -0.00112 0.00108
Cl8 -0.00017 -0.00009 0.00030
K1 -0.00007 0.00000 -0.00045
K2 0.00024 -0.00047 0.00048
Br1 0.00105 -0.00032 0.00062
Br2 -0.00062 0.00046 -0.00040
Br3 -0.00033 0.00015 0.00062
Br4 0.00017 -0.00040 0.00008
Br5 -0.00024 0.00072 -0.00018
Br6 -0.00222 -0.00369 0.00064
Br7 0.00011 0.00029 0.00078
Br8 0.00189 0.00017 0.00277
Br9 0.00090 -0.00011 0.00026
Br10 -0.00181 -0.00319 0.00015
Br11 -0.00029 0.00036 -0.00111
Br12 -0.00022 0.00006 -0.00031
Br13 0.00048 -0.00046 -0.00071
Br14 -0.00237 0.00098 -0.00370
Br15 -0.00019 0.00020 0.00037
Br16 -0.00028 0.00149 0.00010
Br17 -0.00118 -0.00061 0.00012
Br18 -0.00023 0.00044 -0.00078
Br19 -0.00077 0.00089 0.00040
Br20 -0.00030 -0.00058 0.00009
Br21 -0.00823 0.00571 -0.00064
Br22 0.00083 -0.00050 -0.00051
Br23 -0.00094 0.00033 0.00069
Br24 -0.00138 0.00416 -0.00246
Br25 -0.00004 -0.00030 -0.00020
Br26 -0.00104 -0.00011 -0.00054
Br27 -0.00034 0.00108 -0.00129
Br28 -0.00093 -0.00126 -0.00121
Br29 -0.00364 -0.00145 0.00241
Br30 -0.00018 0.00006 -0.00120
Br31 -0.00055 0.00067 0.00025
Br32 0.03043 -0.01091 0.02987
Br33 -0.00059 -0.00090 -0.00015
Br34 -0.00074 0.00116 0.00029
Br35 -0.00077 -0.00347 -0.00205
Br36 0.00019 0.00039 -0.00072
Te1 -0.01212 0.01105 -0.01542
Te2 -0.00154 -0.00047 0.00159
Te3 0.00194 -0.00181 -0.00085
Te4 0.00268 0.00062 0.00190
Te5 0.00221 -0.00178 -0.00141
Te6 0.00198 -0.00043 -0.00095
Er1 0.00040 0.00036 -0.00872
Er2 -0.00110 -0.00083 0.00240
Er3 0.00044 0.00018 -0.00179
Er4 0.00003 0.00115 -0.00006
Er5 0.00169 0.00193 -0.00055
Er6 -0.00015 0.00081 -0.00182

Br33 moved by 0.01500 0.00000 0.00004; energy -204815.324547
Cl1 -0.00009 -0.00117 0.00051
Cl2 -0.00011 0.00053 0.00021
Cl3 -0.00131 0.00041 -0.00006
Cl4 -0.00085 0.00004 0.00104
Cl5 0.00094 0.00072 0.00150
Cl6 0.00072 -0.00050 -0.00045
Cl7 -0.00108 -0.00106 0.00087
Cl8 -0.00019 0.00067 0.00095
K1 0.00027 0.00024 0.00014
K2 0.00003 -0.00050 -0.00010
Br1 0.00084 -0.00005 0.00065
Br2 -0.00026 0.00078 -0.00012
Br3 -0.00048 0.00077 0.00056
Br4 0.00023 -0.00045 0.00001
Br5 0.00801 0.00501 -0.00521
Br6 0.00005 -0.00058 0.00050
Br7 -0.00020 -0.00158 0.00151
Br8 0.00081 -0.00011 0.00028
Br9 0.00093 0.00074 0.00038
Br10 -0.00063 -0.00017 0.00034
Br11 -0.00222 -0.00214 0.00052
Br12 -0.00024 0.00000 -0.00070
Br13 0.00030 -0.00046 -0.00014
Br14 0.00015 -0.00043 -0.00042
Br15 -0.00012 0.00011 -0.00021
Br16 -0.00007 0.00114 0.00014
Br17 -0.00129 -0.00047 -0.00010
Br18 0.00131 0.00091 0.00064
Br19 -0.00039 0.00037 -0.00023
Br20 0.00026 0.00220 -0.00296
Br21 0.00074 0.00010 0.00001
Br22 0.00108 -0.00034 -0.00023
Br23 -0.00098 0.00001 0.00005
Br24 0.00025 0.00058 0.00052
Br25 0.00061 0.00001 -0.00147
Br26 -0.00064 -0.00038 -0.00071
Br27 -0.00052 0.00085 -0.00156
Br28 0.00304 0.00237 0.00225
Br29 0.00034 0.00032 -0.00038
Br30 -0.00019 0.00023 -0.00047
Br31 -0.00022 0.00101 0.00052
Br32 -0.00035 -0.00010 0.00014
Br33 -0.04357 -0.05245 0.01654
Br34 -0.00058 0.00061 0.00015
Br35 0.00023 0.00023 -0.00045
Br36 -0.00003 0.00067 -0.00022
Te1 -0.00042 0.00082 0.00042
Te2 -0.00118 -0.00200 0.00020
Te3 0.00174 -0.00067 0.00052
Te4 0.03324 0.04402 -0.01141
Te5 0.00199 -0.00004 0.00075
Te6 0.00121 0.00016 -0.00105
Er1 -0.00064 -0.00009 0.00046
Er2 -0.00137 -0.00182 0.00120
Er3 0.00075 0.00018 -0.00180
Er4 -0.00092 0.00042 -0.00019
Er5 0.00150 0.00011 -0.00098
Er6 -0.00042 0.00026 -0.00282

Br33 moved by -0.01500 0.00000 -0.00004; energy -204815.324568
Cl1 -0.00020 -0.00106 0.00030
Cl2 -0.00031 0.00030 0.00029
Cl3 -0.00120 0.00034 -0.00031
Cl4 -0.00077 0.00012 0.00078
Cl5 0.00105 0.00101 0.00107
Cl6 0.00063 0.00006 -0.00044
Cl7 -0.00096 -0.00093 0.00079
Cl8 -0.00030 -0.00069 0.00009
K1 0.00022 0.00034 -0.00028
K2 0.00039 -0.00026 0.00038
Br1 0.00090 -0.00021 0.00050
Br2 -0.00044 0.00096 -0.00031
Br3 -0.00009 -0.00064 0.00080
Br4 0.00025 -0.00037 0.00003
Br5 -0.00838 -0.00340 0.00484
Br6 -0.00003 -0.00090 0.00051
Br7 0.00009 0.00225 0.00070
Br8 0.00077 -0.00038 0.00030
Br9 0.00117 -0.00092 0.00049
Br10 -0.00075 -0.00032 0.00056
Br11 0.00173 0.00282 -0.00216
Br12 -0.00025 0.00000 -0.00047
Br13 0.00033 -0.00056 -0.00015
Br14 0.00011 -0.00041 -0.00030
Br15 -0.00042 -0.00008 0.00158
Br16 0.00017 0.00091 0.00033
Br17 -0.00092 -0.00056 0.00015
Br18 -0.00151 -0.00079 -0.00088
Br19 -0.00067 0.00060 0.00023
Br20 -0.00100 -0.00396 0.00417
Br21 0.00099 -0.00002 0.00014
Br22 0.00075 -0.00054 -0.00025
Br23 -0.00129 -0.00032 0.00128
Br24 0.00039 0.00046 0.00045
Br25 -0.00120 -0.00108 0.00091
Br26 -0.00070 -0.00046 -0.00022
Br27 -0.00053 0.00126 -0.00152
Br28 -0.00449 -0.00474 -0.00401
Br29 0.00043 0.00022 -0.00023
Br30 -0.00043 -0.00010 -0.00065
Br31 -0.00044 0.00039 0.00033
Br32 -0.00022 -0.00029 0.00025
Br33 0.04187 0.04874 -0.01623
Br34 -0.00071 0.00113 0.00025
Br35 0.00018 0.00011 -0.00039
Br36 0.00005 0.00051 -0.00049
Te1 -0.00059 0.00161 0.00011
Te2 -0.00186 0.00133 -0.00003
Te3 0.00185 -0.00174 -0.00022
Te4 -0.02766 -0.04070 0.01304
Te5 0.00157 -0.00089 -0.00480
Te6 0.00181 0.00089 0.00099
Er1 -0.00067 0.00031 0.00023
Er2 -0.00092 0.00004 0.00163
Er3 0.00038 -0.00065 -0.00124
Er4 0.00087 0.00118 -0.00084
Er5 0.00106 -0.00001 -0.00093
Er6 -0.00010 0.00010 -0.00115

Br33 moved by 0.00297 0.01470 0.00001; energy -204815.323876
Cl1 -0.00001 -0.00120 0.00064
Cl2 -0.00011 0.00036 0.00046
Cl3 -0.00132 0.00022 0.00044
Cl4 -0.00088 -0.00002 0.00115
Cl5 0.00075 0.00070 0.00242
Cl6 0.00081 -0.00083 -0.00050
Cl7 -0.00111 -0.00118 0.00079
Cl8 -0.00039 0.00156 0.00130
K1 0.00036 0.00014 0.00063
K2 -0.00008 -0.00084 -0.00011
Br1 0.00085 -0.00021 0.00080
Br2 -0.00022 0.00032 -0.00002
Br3 -0.00075 0.00178 0.00047
Br4 0.00018 -0.00052 -0.00008
Br5 0.00601 -0.00440 -0.00440
Br6 0.00012 -0.00024 0.00049
Br7 -0.00173 0.00233 0.00254
Br8 0.00086 0.00015 0.00027
Br9 0.00060 0.00132 0.00023
Br10 -0.00052 -0.00003 0.00021
Br11 -0.00077 0.00324 -0.00662
Br12 -0.00032 0.00000 -0.00113
Br13 0.00019 -0.00042 0.00008
Br14 0.00022 -0.00043 -0.00063
Br15 0.00023 0.00024 -0.00180
Br16 -0.00027 0.00132 -0.00010
Br17 -0.00060 -0.00005 -0.00033
Br18 0.00117 0.00132 -0.00280
Br19 -0.00020 -0.00003 -0.00159
Br20 0.00161 0.00816 -0.00951
Br21 0.00046 0.00024 -0.00012
Br22 0.00152 -0.00006 -0.00012
Br23 -0.00058 0.00042 -0.00102
Br24 0.00000 0.00108 0.00010
Br25 0.00103 0.00014 -0.00192
Br26 -0.00033 -0.00071 -0.00084
Br27 -0.00054 0.00014 -0.00209
Br28 0.00250 -0.00065 0.00244
Br29 0.00028 0.00042 -0.00051
Br30 0.00000 0.00048 -0.00038
Br31 -0.00003 0.00153 0.00071
Br32 -0.00054 0.00016 -0.00002
Br33 -0.06067 -0.12389 0.04300
Br34 -0.00039 -0.00003 -0.00001
Br35 0.00027 0.00032 -0.00045
Br36 -0.00012 0.00094 -0.00017
Te1 -0.00019 -0.00005 0.00088
Te2 -0.00114 -0.00422 -0.00021
Te3 0.00179 0.00076 0.00195
Te4 0.05041 0.11063 -0.02663
Te5 0.00137 0.00042 0.00619
Te6 0.00040 -0.00056 0.00378
Er1 -0.00066 -0.00053 0.00061
Er2 -0.00114 -0.00329 0.00125
Er3 0.00098 0.00099 -0.00230
Er4 -0.00008 0.00201 -0.00217
Er5 0.00157 0.00044 -0.00147
Er6 -0.00083 0.00015 -0.00380

Br33 moved by -0.00297 -0.01470 -0.00001; energy -204815.323949
Cl1 -0.00028 -0.00103 0.00017
Cl2 -0.00031 0.00045 0.00003
Cl3 -0.00119 0.00053 -0.00080
Cl4 -0.00073 0.00018 0.00067
Cl5 0.00124 0.00104 0.00015
Cl6 0.00053 0.00039 -0.00039
Cl7 -0.00093 -0.00081 0.00086
Cl8 -0.00011 -0.00159 -0.00028
K1 0.00014 0.00044 -0.00076
K2 0.00049 0.00008 0.00039
Br1 0.00089 -0.00006 0.00034
Br2 -0.00047 0.00140 -0.00042
Br3 0.00019 -0.00167 0.00089
Br4 0.00029 -0.00030 0.00012
Br5 -0.00644 0.00571 0.00410
Br6 -0.00010 -0.00124 0.00051
Br7 0.00159 -0.00161 -0.00033
Br8 0.00071 -0.00064 0.00031
Br9 0.00151 -0.00151 0.00064
Br10 -0.00086 -0.00046 0.00069
Br11 0.00026 -0.00250 0.00482
Br12 -0.00017 -0.00002 -0.00004
Br13 0.00043 -0.00060 -0.00037
Br14 0.00004 -0.00040 -0.00009
Br15 -0.00076 -0.00021 0.00314
Br16 0.00037 0.00073 0.00057
Br17 -0.00161 -0.00098 0.00041
Br18 -0.00142 -0.00118 0.00261
Br19 -0.00085 0.00101 0.00159
Br20 -0.00232 -0.00971 0.01056
Br21 0.00126 -0.00017 0.00027
Br22 0.00031 -0.00082 -0.00036
Br23 -0.00168 -0.00072 0.00233
Br24 0.00063 -0.00003 0.00087
Br25 -0.00157 -0.00116 0.00134
Br26 -0.00101 -0.00014 -0.00010
Br27 -0.00051 0.00197 -0.00100
Br28 -0.00396 -0.00180 -0.00425
Br29 0.00049 0.00012 -0.00010
Br30 -0.00062 -0.00035 -0.00074
Br31 -0.00062 -0.00013 0.00015
Br32 -0.00003 -0.00055 0.00041
Br33 0.05572 0.11527 -0.04036
Br34 -0.00090 0.00177 0.00041
Br35 0.00015 0.00001 -0.00039
Br36 0.00014 0.00025 -0.00055
Te1 -0.00081 0.00248 -0.00035
Te2 -0.00191 0.00356 0.00037
Te3 0.00179 -0.00317 -0.00163
Te4 -0.04143 -0.10238 0.02621
Te5 0.00217 -0.00134 -0.01016
Te6 0.00255 0.00155 -0.00391
Er1 -0.00065 0.00075 0.00009
Er2 -0.00114 0.00149 0.00159
Er3 0.00014 -0.00146 -0.00075
Er4 0.00003 -0.00034 0.00115
Er5 0.00100 -0.00031 -0.00044
Er6 0.00032 0.00020 -0.00017

Br33 moved by 0.00295 0.00002 0.01471; energy -204815.324657
Cl1 -0.00023 -0.00098 0.00032
Cl2 0.00005 0.00073 0.00032
Cl3 -0.00139 0.00062 -0.00018
Cl4 -0.00070 0.00019 0.00090
Cl5 0.00103 0.00114 0.00172
Cl6 0.00053 -0.00007 -0.00059
Cl7 -0.00108 -0.00094 0.00093
Cl8 0.00008 -0.00014 0.00017
K1 0.00024 0.00026 -0.00012
K2 0.00012 0.00001 0.00051
Br1 0.00080 0.00001 0.00073
Br2 -0.00016 0.00090 -0.00025
Br3 -0.00021 -0.00023 0.00072
Br4 0.00021 -0.00041 0.00003
Br5 -0.00318 -0.00100 0.00044
Br6 0.00001 -0.00076 0.00050
Br7 0.00043 0.00034 0.00021
Br8 0.00082 -0.00027 0.00033
Br9 0.00116 -0.00047 0.00051
Br10 -0.00075 -0.00018 0.00063
Br11 -0.00239 -0.01101 0.00759
Br12 -0.00012 0.00004 -0.00041
Br13 0.00031 -0.00053 -0.00016
Br14 0.00010 -0.00040 -0.00026
Br15 -0.00028 -0.00001 0.00096
Br16 0.00030 0.00075 0.00032
Br17 -0.00132 -0.00048 0.00006
Br18 0.00019 -0.00018 0.00116
Br19 -0.00059 0.00058 0.00040
Br20 -0.00058 -0.00113 0.00058
Br21 0.00091 0.00002 0.00014
Br22 0.00081 -0.00051 -0.00026
Br23 -0.00132 -0.00044 0.00080
Br24 0.00035 0.00047 0.00056
Br25 -0.00088 -0.00106 0.00188
Br26 -0.00020 -0.00072 -0.00035
Br27 -0.00048 0.00143 -0.00117
Br28 0.00382 0.00338 0.00114
Br29 0.00037 0.00028 -0.00023
Br30 -0.00037 -0.00003 -0.00065
Br31 -0.00039 0.00054 0.00036
Br32 -0.00022 -0.00021 0.00025
Br33 0.00699 0.02707 -0.03132
Br34 -0.00068 0.00103 0.00024
Br35 0.00020 0.00027 -0.00029
Br36 0.00007 0.00059 -0.00052
Te1 -0.00057 0.00131 0.00006
Te2 -0.00160 0.00037 0.00012
Te3 0.00165 -0.00158 -0.00053
Te4 -0.00373 -0.01751 0.01891
Te5 0.00181 0.00046 -0.00307
Te6 0.00101 0.00054 -0.00131
Er1 -0.00065 0.00006 0.00009
Er2 -0.00118 -0.00019 0.00161
Er3 0.00071 -0.00072 -0.00161
Er4 -0.00056 -0.00058 -0.00036
Er5 0.00127 -0.00029 -0.00122
Er6 -0.00056 -0.00035 -0.00133

Br33 moved by -0.00295 -0.00002 -0.01471; energy -204815.324663
Cl1 -0.00005 -0.00124 0.00050
Cl2 -0.00047 0.00010 0.00017
Cl3 -0.00112 0.00013 -0.00020
Cl4 -0.00092 -0.00003 0.00093
Cl5 0.00097 0.00058 0.00082
Cl6 0.00082 -0.00037 -0.00029
Cl7 -0.00097 -0.00105 0.00073
Cl8 -0.00057 0.00014 0.00088
K1 0.00026 0.00032 -0.00003
K2 0.00030 -0.00077 -0.00023
Br1 0.00094 -0.00028 0.00041
Br2 -0.00054 0.00084 -0.00018
Br3 -0.00036 0.00035 0.00064
Br4 0.00027 -0.00042 0.00001
Br5 0.00263 0.00246 -0.00065
Br6 0.00001 -0.00072 0.00050
Br7 -0.00052 0.00030 0.00197
Br8 0.00075 -0.00022 0.00025
Br9 0.00094 0.00027 0.00035
Br10 -0.00064 -0.00031 0.00028
Br11 0.00191 0.01204 -0.00958
Br12 -0.00037 -0.00005 -0.00075
Br13 0.00031 -0.00049 -0.00014
Br14 0.00016 -0.00043 -0.00045
Br15 -0.00026 0.00004 0.00042
Br16 -0.00020 0.00130 0.00015
Br17 -0.00090 -0.00055 0.00002
Br18 -0.00040 0.00034 -0.00129
Br19 -0.00047 0.00039 -0.00037
Br20 -0.00017 -0.00071 0.00071
Br21 0.00082 0.00005 0.00001
Br22 0.00100 -0.00037 -0.00022
Br23 -0.00095 0.00012 0.00054
Br24 0.00029 0.00057 0.00042
Br25 0.00030 0.00000 -0.00237
Br26 -0.00115 -0.00013 -0.00058
Br27 -0.00057 0.00068 -0.00190
Br28 -0.00525 -0.00574 -0.00295
Br29 0.00040 0.00026 -0.00038
Br30 -0.00024 0.00016 -0.00048
Br31 -0.00027 0.00087 0.00049
Br32 -0.00034 -0.00019 0.00014
Br33 -0.00835 -0.02951 0.03106
Br34 -0.00061 0.00072 0.00016
Br35 0.00021 0.00006 -0.00055
Br36 -0.00005 0.00060 -0.00019
Te1 -0.00044 0.00114 0.00046
Te2 -0.00144 -0.00101 0.00006
Te3 0.00193 -0.00085 0.00082
Te4 0.00917 0.01948 -0.01654
Te5 0.00174 -0.00141 -0.00103
Te6 0.00194 0.00047 0.00108
Er1 -0.00065 0.00017 0.00059
Er2 -0.00109 -0.00162 0.00124
Er3 0.00041 0.00025 -0.00144
Er4 0.00051 0.00218 -0.00066
Er5 0.00129 0.00040 -0.00069
Er6 0.00006 0.00069 -0.00267

Br34 moved by 0.01500 0.00000 0.00004; energy -204815.324544
Cl1 -0.00002 -0.00123 0.00042
Cl2 -0.00018 0.00044 0.00034
Cl3 -0.00127 0.00040 -0.00006
Cl4 -0.00085 0.00003 0.00107
Cl5 0.00095 0.00078 0.00137
Cl6 0.00076 -0.00004 -0.00041
Cl7 -0.00106 0.00071 0.00109
Cl8 -0.00022 -0.00004 0.00046
K1 0.00001 0.00034 -0.00029
K2 0.00023 -0.00031 0.00035
Br1 0.00093 0.00003 0.00061
Br2 -0.00038 0.00109 -0.00023
Br3 -0.00024 -0.00009 0.00067
Br4 0.00790 -0.00504 -0.00486
Br5 -0.00029 0.00076 -0.00013
Br6 -0.00015 -0.00134 0.00037
Br7 -0.00012 0.00039 0.00115
Br8 0.00070 -0.00096 0.00024
Br9 0.00107 -0.00022 0.00042
Br10 -0.00076 -0.00068 0.00070
Br11 -0.00023 0.00036 -0.00094
Br12 -0.00216 0.00270 0.00120
Br13 0.00033 -0.00050 -0.00020
Br14 0.00010 -0.00046 -0.00033
Br15 0.00107 -0.00099 0.00146
Br16 -0.00020 0.00097 0.00010
Br17 -0.00121 -0.00060 -0.00005
Br18 0.00004 -0.00003 -0.00101
Br19 0.00020 -0.00225 -0.00344
Br20 -0.00023 -0.00081 0.00042
Br21 0.00103 -0.00006 0.00008
Br22 0.00079 -0.00051 -0.00030
Br23 -0.00122 -0.00022 0.00070
Br24 0.00045 0.00038 -0.00009
Br25 -0.00018 -0.00051 -0.00050
Br26 0.00033 -0.00104 -0.00177
Br27 0.00417 -0.00307 0.00200
Br28 -0.00075 -0.00104 -0.00093
Br29 0.00050 0.00011 -0.00023
Br30 -0.00035 0.00002 -0.00062
Br31 -0.00039 0.00061 0.00037
Br32 -0.00018 -0.00049 0.00027
Br33 -0.00059 -0.00090 -0.00012
Br34 -0.04388 0.05311 0.01643
Br35 0.00018 0.00007 -0.00033
Br36 0.00002 0.00054 -0.00037
Te1 -0.00024 0.00266 0.00033
Te2 -0.00144 0.00005 0.00024
Te3 0.03228 -0.04443 -0.01243
Te4 0.00269 0.00056 0.00138
Te5 0.00156 -0.00009 -0.00330
Te6 0.00167 0.00007 0.00254
Er1 -0.00083 0.00093 0.00021
Er2 -0.00112 -0.00074 0.00152
Er3 -0.00047 0.00002 -0.00108
Er4 0.00018 0.00046 -0.00084
Er5 0.00108 0.00007 -0.00158
Er6 0.00001 0.00006 -0.00209

Br34 moved by -0.01500 0.00000 -0.00004; energy -204815.324566
Cl1 -0.00026 -0.00100 0.00039
Cl2 -0.00024 0.00038 0.00015
Cl3 -0.00124 0.00035 -0.00031
Cl4 -0.00077 0.00013 0.00075
Cl5 0.00103 0.00095 0.00120
Cl6 0.00059 -0.00041 -0.00047
Cl7 -0.00100 -0.00273 0.00057
Cl8 -0.00027 0.00004 0.00059
K1 0.00049 0.00025 0.00015
K2 0.00018 -0.00045 -0.00007
Br1 0.00081 -0.00030 0.00054
Br2 -0.00032 0.00065 -0.00020
Br3 -0.00032 0.00022 0.00069
Br4 -0.00728 0.00404 0.00479
Br5 -0.00024 0.00067 -0.00012
Br6 0.00017 -0.00014 0.00063
Br7 0.00002 0.00027 0.00106
Br8 0.00088 0.00047 0.00034
Br9 0.00103 0.00003 0.00044
Br10 -0.00062 0.00020 0.00020
Br11 -0.00026 0.00036 -0.00074
Br12 0.00167 -0.00266 -0.00232
Br13 0.00030 -0.00052 -0.00009
Br14 0.00016 -0.00037 -0.00039
Br15 -0.00162 0.00106 -0.00014
Br16 0.00030 0.00108 0.00035
Br17 -0.00101 -0.00043 0.00012
Br18 -0.00023 0.00019 0.00081
Br19 -0.00126 0.00320 0.00345
Br20 -0.00052 -0.00097 0.00078
Br21 0.00070 0.00013 0.00007
Br22 0.00103 -0.00038 -0.00018
Br23 -0.00105 -0.00009 0.00062
Br24 0.00019 0.00066 0.00107
Br25 -0.00039 -0.00054 -0.00007
Br26 -0.00169 0.00021 0.00085
Br27 -0.00509 0.00507 -0.00495
Br28 -0.00079 -0.00143 -0.00094
Br29 0.00027 0.00043 -0.00038
Br30 -0.00027 0.00011 -0.00050
Br31 -0.00026 0.00079 0.00048
Br32 -0.00039 0.00009 0.00012
Br33 -0.00072 -0.00139 -0.00002
Br34 0.04219 -0.04993 -0.01562
Br35 0.00024 0.00027 -0.00051
Br36 0.00000 0.00064 -0.00034
Te1 -0.00077 -0.00022 0.00020
Te2 -0.00160 -0.00072 -0.00006
Te3 -0.02856 0.04080 0.01223
Te4 0.00276 0.00155 0.00076
Te5 0.00204 -0.00086 -0.00065
Te6 0.00132 0.00097 -0.00269
Er1 -0.00048 -0.00072 0.00047
Er2 -0.00116 -0.00106 0.00131
Er3 0.00159 -0.00047 -0.00197
Er4 -0.00022 0.00115 -0.00019
Er5 0.00147 0.00004 -0.00032
Er6 -0.00052 0.00031 -0.00191

Br34 moved by 0.00297 0.01470 0.00001; energy -204815.324226
Cl1 -0.00017 -0.00127 0.00023
Cl2 -0.00027 0.00037 0.00005
Cl3 -0.00125 0.00032 -0.00042
Cl4 -0.00084 -0.00010 0.00025
Cl5 0.00099 0.00069 0.00109
Cl6 0.00063 -0.00082 -0.00055
Cl7 0.00027 0.00073 -0.00056
Cl8 -0.00034 0.00010 0.00064
K1 0.00048 -0.00004 0.00018
K2 0.00011 -0.00057 -0.00047
Br1 0.00102 -0.00016 -0.00067
Br2 -0.00041 0.00040 -0.00005
Br3 -0.00038 0.00051 0.00070
Br4 -0.00307 -0.00689 0.00247
Br5 -0.00019 0.00060 -0.00005
Br6 0.00033 0.00054 0.00070
Br7 0.00004 0.00018 0.00114
Br8 0.00113 0.00061 0.00047
Br9 0.00099 0.00025 0.00045
Br10 -0.00038 0.00066 0.00014
Br11 -0.00016 0.00035 -0.00034
Br12 -0.00060 0.00423 0.00586
Br13 0.00023 -0.00053 0.00009
Br14 0.00027 -0.00033 -0.00064
Br15 -0.00128 0.00109 0.00347
Br16 -0.00053 0.00151 0.00053
Br17 -0.00083 -0.00026 0.00033
Br18 -0.00049 0.00032 0.00215
Br19 -0.00257 0.00792 0.00879
Br20 -0.00063 -0.00131 0.00203
Br21 0.00030 0.00039 -0.00005
Br22 0.00126 -0.00025 -0.00006
Br23 -0.00087 0.00037 0.00106
Br24 -0.00015 0.00101 0.00189
Br25 -0.00061 -0.00080 -0.00003
Br26 -0.00178 0.00011 0.00072
Br27 -0.00247 0.00015 -0.00366
Br28 -0.00078 -0.00204 -0.00047
Br29 0.00014 0.00063 -0.00046
Br30 -0.00023 0.00018 -0.00040
Br31 -0.00010 0.00101 0.00063
Br32 -0.00055 0.00050 -0.00002
Br33 -0.00089 -0.00195 0.00013
Br34 0.04015 -0.09693 -0.03434
Br35 0.00031 0.00051 -0.00050
Br36 -0.00001 0.00069 -0.00036
Te1 -0.00058 -0.00176 0.00068
Te2 -0.00179 -0.00145 -0.00048
Te3 -0.03028 0.08741 0.02065
Te4 0.00269 0.00277 -0.00048
Te5 0.00286 -0.00143 -0.00593
Te6 0.00192 0.00120 -0.00711
Er1 -0.00076 -0.00179 0.00036
Er2 -0.00114 -0.00136 0.00119
Er3 0.00041 0.00132 0.00009
Er4 -0.00049 0.00187 0.00019
Er5 0.00192 -0.00008 0.00021
Er6 -0.00055 0.00064 -0.00142

Br34 moved by -0.00297 -0.01470 -0.00001; energy -204815.324188
Cl1 -0.00012 -0.00095 0.00058
Cl2 -0.00016 0.00045 0.00044
Cl3 -0.00126 0.00043 0.00005
Cl4 -0.00078 0.00026 0.00158
Cl5 0.00100 0.00105 0.00147
Cl6 0.00071 0.00039 -0.00034
Cl7 -0.00235 -0.00281 0.00223
Cl8 -0.00015 -0.00010 0.00041
K1 0.00002 0.00061 -0.00032
K2 0.00031 -0.00019 0.00074
Br1 0.00073 -0.00011 0.00181
Br2 -0.00028 0.00133 -0.00039
Br3 -0.00018 -0.00038 0.00066
Br4 0.00357 0.00621 -0.00246
Br5 -0.00034 0.00083 -0.00020
Br6 -0.00031 -0.00201 0.00030
Br7 -0.00015 0.00048 0.00107
Br8 0.00046 -0.00109 0.00011
Br9 0.00111 -0.00043 0.00041
Br10 -0.00100 -0.00114 0.00075
Br11 -0.00033 0.00037 -0.00133
Br12 0.00013 -0.00428 -0.00718
Br13 0.00040 -0.00049 -0.00038
Br14 -0.00001 -0.00050 -0.00008
Br15 0.00072 -0.00104 -0.00205
Br16 0.00063 0.00054 -0.00005
Br17 -0.00139 -0.00077 -0.00026
Br18 0.00030 -0.00016 -0.00236
Br19 0.00154 -0.00708 -0.00886
Br20 -0.00011 -0.00048 -0.00081
Br21 0.00142 -0.00031 0.00020
Br22 0.00056 -0.00063 -0.00042
Br23 -0.00140 -0.00069 0.00027
Br24 0.00079 0.00003 -0.00092
Br25 0.00005 -0.00024 -0.00054
Br26 0.00046 -0.00099 -0.00167
Br27 0.00142 0.00199 0.00057
Br28 -0.00077 -0.00043 -0.00141
Br29 0.00063 -0.00008 -0.00015
Br30 -0.00038 -0.00004 -0.00072
Br31 -0.00056 0.00039 0.00023
Br32 -0.00001 -0.00090 0.00041
Br33 -0.00042 -0.00035 -0.00027
Br34 -0.04401 0.10252 0.03660
Br35 0.00011 -0.00018 -0.00034
Br36 0.00003 0.00050 -0.00035
Te1 -0.00043 0.00418 -0.00016
Te2 -0.00125 0.00077 0.00066
Te3 0.03642 -0.09355 -0.02193
Te4 0.00276 -0.00065 0.00262
Te5 0.00067 0.00053 0.00183
Te6 0.00106 -0.00017 0.00699
Er1 -0.00054 0.00200 0.00033
Er2 -0.00114 -0.00045 0.00165
Er3 0.00070 -0.00183 -0.00313
Er4 0.00045 -0.00024 -0.00122
Er5 0.00064 0.00020 -0.00211
Er6 0.00005 -0.00031 -0.00256

Br34 moved by 0.00295 0.00002 0.01471; energy -204815.324649
Cl1 0.00013 -0.00149 0.00052
Cl2 -0.00029 0.00029 0.00018
Cl3 -0.00116 0.00028 -0.00017
Cl4 -0.00096 -0.00022 0.00092
Cl5 0.00089 0.00069 0.00148
Cl6 0.00088 -0.00030 -0.00039
Cl7 -0.00062 -0.00115 -0.00011
Cl8 -0.00028 -0.00010 0.00073
K1 0.00014 -0.00015 0.00036
K2 0.00020 -0.00035 0.00010
Br1 0.00076 -0.00049 0.00146
Br2 -0.00051 0.00079 -0.00041
Br3 -0.00029 0.00008 0.00068
Br4 -0.00273 0.00150 0.00065
Br5 -0.00030 0.00072 -0.00012
Br6 0.00006 -0.00049 0.00055
Br7 -0.00012 0.00029 0.00121
Br8 0.00086 0.00008 0.00034
Br9 0.00109 -0.00006 0.00048
Br10 -0.00046 -0.00003 0.00018
Br11 -0.00011 0.00031 -0.00069
Br12 -0.00218 0.01169 0.00823
Br13 0.00028 -0.00053 -0.00004
Br14 0.00014 -0.00040 -0.00039
Br15 -0.00016 0.00024 0.00201
Br16 -0.00019 0.00100 0.00030
Br17 -0.00087 -0.00023 0.00012
Br18 -0.00010 0.00012 0.00020
Br19 -0.00078 0.00071 -0.00009
Br20 -0.00042 -0.00097 0.00101
Br21 0.00077 0.00010 0.00004
Br22 0.00096 -0.00043 -0.00017
Br23 -0.00110 -0.00011 0.00074
Br24 0.00016 0.00077 0.00061
Br25 0.00028 -0.00019 -0.00014
Br26 -0.00134 0.00021 0.00189
Br27 0.00465 -0.00383 0.00072
Br28 -0.00073 -0.00155 -0.00062
Br29 0.00033 0.00037 -0.00040
Br30 -0.00033 0.00005 -0.00048
Br31 -0.00026 0.00071 0.00049
Br32 -0.00035 -0.00004 0.00013
Br33 -0.00069 -0.00131 -0.00003
Br34 0.00671 -0.02768 -0.03248
Br35 0.00027 0.00016 -0.00057
Br36 0.00001 0.00047 -0.00022
Te1 -0.00055 0.00061 0.00033
Te2 -0.00158 -0.00042 -0.00015
Te3 -0.00446 0.01742 0.01813
Te4 0.00261 0.00139 0.00043
Te5 0.00123 -0.00044 -0.00336
Te6 0.00144 -0.00039 -0.00103
Er1 -0.00069 -0.00047 0.00053
Er2 -0.00114 -0.00081 0.00112
Er3 0.00010 0.00128 -0.00143
Er4 0.00011 0.00119 -0.00062
Er5 0.00100 0.00047 -0.00043
Er6 -0.00029 0.00061 -0.00230

Br34 moved by -0.00295 -0.00002 -0.01471; energy -204815.324648
Cl1 -0.00041 -0.00074 0.00030
Cl2 -0.00013 0.00053 0.00031
Cl3 -0.00136 0.00047 -0.00020
Cl4 -0.00066 0.00037 0.00090
Cl5 0.00110 0.00104 0.00108
Cl6 0.00047 -0.00015 -0.00050
Cl7 -0.00141 -0.00084 0.00175
Cl8 -0.00021 0.00009 0.00033
K1 0.00036 0.00073 -0.00050
K2 0.00021 -0.00041 0.00018
Br1 0.00100 0.00024 -0.00036
Br2 -0.00018 0.00094 -0.00002
Br3 -0.00028 0.00005 0.00067
Br4 0.00319 -0.00235 -0.00057
Br5 -0.00023 0.00071 -0.00013
Br6 -0.00005 -0.00098 0.00045
Br7 0.00001 0.00036 0.00100
Br8 0.00072 -0.00056 0.00024
Br9 0.00101 -0.00012 0.00038
Br10 -0.00092 -0.00047 0.00073
Br11 -0.00038 0.00041 -0.00098
Br12 0.00169 -0.01203 -0.00972
Br13 0.00035 -0.00049 -0.00025
Br14 0.00012 -0.00043 -0.00033
Br15 -0.00040 -0.00020 -0.00057
Br16 0.00028 0.00105 0.00019
Br17 -0.00135 -0.00080 -0.00004
Br18 -0.00010 0.00004 -0.00038
Br19 -0.00029 0.00031 0.00018
Br20 -0.00033 -0.00081 0.00022
Br21 0.00095 -0.00003 0.00010
Br22 0.00087 -0.00046 -0.00031
Br23 -0.00116 -0.00020 0.00059
Br24 0.00047 0.00027 0.00037
Br25 -0.00085 -0.00086 -0.00043
Br26 -0.00001 -0.00104 -0.00275
Br27 -0.00557 0.00584 -0.00374
Br28 -0.00081 -0.00091 -0.00125
Br29 0.00045 0.00017 -0.00022
Br30 -0.00029 0.00008 -0.00064
Br31 -0.00039 0.00070 0.00037
Br32 -0.00022 -0.00035 0.00025
Br33 -0.00062 -0.00100 -0.00010
Br34 -0.00804 0.02957 0.03279
Br35 0.00015 0.00017 -0.00027
Br36 0.00001 0.00072 -0.00049
Te1 -0.00045 0.00180 0.00021
Te2 -0.00146 -0.00026 0.00032
Te3 0.00804 -0.01968 -0.01759
Te4 0.00284 0.00074 0.00170
Te5 0.00229 -0.00046 -0.00078
Te6 0.00153 0.00144 0.00083
Er1 -0.00061 0.00069 0.00017
Er2 -0.00114 -0.00099 0.00170
Er3 0.00102 -0.00172 -0.00160
Er4 -0.00016 0.00043 -0.00041
Er5 0.00157 -0.00035 -0.00148
Er6 -0.00022 -0.00025 -0.00168

Br35 moved by 0.01500 0.00000 0.00004; energy -204815.324626
Cl1 -0.00018 -0.00111 0.00034
Cl2 0.00323 0.00258 0.00179
Cl3 -0.00147 -0.00101 -0.00042
Cl4 -0.00079 0.00010 0.00086
Cl5 0.00102 0.00089 0.00122
Cl6 0.00064 -0.00018 -0.00048
Cl7 -0.00098 -0.00098 0.00080
Cl8 -0.00024 0.00016 0.00036
K1 0.00021 0.00031 -0.00018
K2 0.00023 -0.00026 0.00023
Br1 0.00092 -0.00223 0.00047
Br2 0.00127 0.00216 -0.00005
Br3 -0.00032 0.00005 0.00058
Br4 0.00035 -0.00044 0.00003
Br5 -0.00028 0.00073 -0.00012
Br6 0.00003 -0.00078 0.00048
Br7 -0.00010 0.00035 0.00125
Br8 0.00062 -0.00011 0.00242
Br9 0.00099 -0.00001 0.00036
Br10 0.00087 0.00331 -0.00308
Br11 -0.00026 0.00036 -0.00086
Br12 -0.00023 -0.00007 -0.00051
Br13 0.00065 -0.00049 -0.00111
Br14 0.00049 -0.00042 -0.00105
Br15 -0.00028 -0.00007 0.00047
Br16 0.00010 0.00099 0.00022
Br17 -0.00104 -0.00044 0.00008
Br18 -0.00010 0.00011 -0.00004
Br19 -0.00056 0.00059 0.00019
Br20 -0.00037 -0.00091 0.00034
Br21 0.00286 -0.00054 -0.00160
Br22 0.00090 -0.00053 -0.00060
Br23 -0.00118 -0.00019 0.00064
Br24 0.00013 0.00058 0.00040
Br25 -0.00006 -0.00033 -0.00025
Br26 -0.00072 -0.00040 -0.00051
Br27 -0.00054 0.00111 -0.00156
Br28 -0.00060 -0.00113 -0.00086
Br29 0.00620 -0.00187 -0.00289
Br30 -0.00016 0.00011 -0.00095
Br31 -0.00055 0.00067 0.00029
Br32 -0.00008 -0.00028 0.00114
Br33 -0.00063 -0.00109 -0.00008
Br34 -0.00068 0.00098 0.00027
Br35 -0.03384 -0.01963 0.02808
Br36 0.00007 0.00067 -0.00059
Te1 -0.00262 0.00131 0.00104
Te2 -0.00114 -0.00021 0.00134
Te3 0.00171 -0.00142 0.00001
Te4 0.00278 0.00099 0.00109
Te5 0.00179 -0.00041 -0.00144
Te6 0.00143 -0.00002 -0.00021
Er1 0.01208 0.00114 -0.02321
Er2 -0.00126 -0.00119 0.00203
Er3 0.00055 -0.00030 -0.00141
Er4 -0.00173 0.00062 -0.00067
Er5 0.01111 0.01812 -0.00234
Er6 -0.00024 0.00006 -0.00174

Br35 moved by -0.01500 0.00000 -0.00004; energy -204815.324621
Cl1 -0.00011 -0.00111 0.00047
Cl2 -0.00369 -0.00183 -0.00133
Cl3 -0.00105 0.00176 0.00006
Cl4 -0.00083 0.00006 0.00097
Cl5 0.00096 0.00083 0.00134
Cl6 0.00070 -0.00026 -0.00041
Cl7 -0.00106 -0.00102 0.00086
Cl8 -0.00025 -0.00016 0.00069
K1 0.00028 0.00027 0.00004
K2 0.00018 -0.00050 0.00005
Br1 0.00081 0.00195 0.00068
Br2 -0.00195 -0.00039 -0.00038
Br3 -0.00025 0.00007 0.00078
Br4 0.00013 -0.00038 0.00001
Br5 -0.00025 0.00071 -0.00013
Br6 -0.00001 -0.00070 0.00053
Br7 -0.00001 0.00030 0.00095
Br8 0.00095 -0.00039 -0.00183
Br9 0.00111 -0.00017 0.00050
Br10 -0.00225 -0.00384 0.00403
Br11 -0.00023 0.00036 -0.00082
Br12 -0.00026 0.00006 -0.00065
Br13 -0.00002 -0.00052 0.00079
Br14 -0.00024 -0.00042 0.00034
Br15 -0.00025 0.00010 0.00089
Br16 0.00000 0.00106 0.00025
Br17 -0.00117 -0.00059 -0.00001
Br18 -0.00009 0.00005 -0.00016
Br19 -0.00050 0.00038 -0.00018
Br20 -0.00038 -0.00087 0.00088
Br21 -0.00112 0.00060 0.00171
Br22 0.00092 -0.00036 0.00012
Br23 -0.00109 -0.00012 0.00068
Br24 0.00050 0.00046 0.00058
Br25 -0.00050 -0.00072 -0.00033
Br26 -0.00063 -0.00045 -0.00043
Br27 -0.00051 0.00100 -0.00152
Br28 -0.00094 -0.00133 -0.00101
Br29 -0.00547 0.00248 0.00239
Br30 -0.00046 0.00002 -0.00018
Br31 -0.00011 0.00073 0.00057
Br32 -0.00049 -0.00012 -0.00075
Br33 -0.00068 -0.00120 -0.00006
Br34 -0.00061 0.00076 0.00013
Br35 0.03401 0.02015 -0.02935
Br36 -0.00006 0.00052 -0.00012
Te1 0.00161 0.00114 -0.00054
Te2 -0.00189 -0.00045 -0.00116
Te3 0.00187 -0.00100 0.00029
Te4 0.00267 0.00113 0.00105
Te5 0.00176 -0.00052 -0.00260
Te6 0.00155 0.00104 0.00006
Er1 -0.01323 -0.00085 0.02431
Er2 -0.00102 -0.00061 0.00081
Er3 0.00057 -0.00017 -0.00163
Er4 0.00168 0.00101 -0.00037
Er5 -0.00839 -0.01825 0.00038
Er6 -0.00026 0.00029 -0.00225

Br35 moved by 0.00297 0.01470 0.00001; energy -204815.324336
Cl1 -0.00018 -0.00063 0.00045
Cl2 0.00396 0.00092 0.00216
Cl3 -0.00288 0.00298 0.00360
Cl4 -0.00064 0.00040 0.00099
Cl5 0.00116 0.00114 0.00136
Cl6 0.00062 0.00016 -0.00038
Cl7 -0.00071 -0.00055 0.00059
Cl8 -0.00029 0.00034 0.00049
K1 0.00020 -0.00056 0.00010
K2 0.00023 0.00004 -0.00017
Br1 -0.00174 0.00341 0.00004
Br2 0.00472 0.00776 0.00001
Br3 -0.00011 -0.00064 0.00051
Br4 0.00075 -0.00014 -0.00002
Br5 -0.00052 0.00092 0.00010
Br6 0.00011 -0.00055 0.00056
Br7 -0.00080 0.00058 0.00241
Br8 0.00116 -0.00180 0.00085
Br9 0.00121 -0.00015 0.00048
Br10 0.00297 -0.00006 -0.00667
Br11 -0.00016 0.00044 -0.00041
Br12 -0.00040 -0.00003 -0.00088
Br13 0.00050 -0.00050 -0.00120
Br14 -0.00039 -0.00041 0.00111
Br15 -0.00032 -0.00023 0.00085
Br16 0.00043 0.00061 0.00035
Br17 -0.00055 0.00009 0.00004
Br18 -0.00004 0.00025 -0.00036
Br19 -0.00068 0.00131 0.00021
Br20 -0.00038 -0.00119 0.00105
Br21 0.00106 0.00027 0.00157
Br22 0.00082 -0.00057 -0.00053
Br23 -0.00132 -0.00058 0.00066
Br24 -0.00043 0.00118 0.00040
Br25 0.00087 0.00050 -0.00024
Br26 -0.00041 -0.00065 -0.00042
Br27 -0.00081 0.00137 -0.00183
Br28 -0.00003 -0.00003 -0.00018
Br29 -0.00144 0.00046 0.00256
Br30 -0.00003 0.00012 -0.00076
Br31 -0.00057 0.00049 0.00022
Br32 0.00098 0.00138 0.00377
Br33 -0.00059 -0.00100 0.00002
Br34 -0.00075 0.00126 0.00023
Br35 -0.02539 -0.06807 0.00260
Br36 -0.00006 0.00090 -0.00033
Te1 -0.00172 0.00212 -0.00400
Te2 -0.00159 0.00099 0.00196
Te3 0.00156 -0.00268 0.00090
Te4 0.00292 0.00037 -0.00061
Te5 0.00143 0.00067 -0.00239
Te6 0.00055 -0.00225 0.00026
Er1 0.00481 0.00954 -0.00756
Er2 -0.00146 -0.00134 0.00150
Er3 0.00060 -0.00138 -0.00137
Er4 -0.00080 -0.00060 -0.00370
Er5 0.01493 0.04448 0.00123
Er6 -0.00036 -0.00088 -0.00217

Br35 moved by -0.00297 -0.01470 -0.00001; energy -204815.324311
Cl1 -0.00010 -0.00160 0.00036
Cl2 -0.00443 -0.00008 -0.00169
Cl3 0.00039 -0.00226 -0.00404
Cl4 -0.00098 -0.00025 0.00084
Cl5 0.00082 0.00059 0.00121
Cl6 0.00073 -0.00061 -0.00051
Cl7 -0.00134 -0.00145 0.00107
Cl8 -0.00020 -0.00035 0.00055
K1 0.00029 0.00115 -0.00024
K2 0.00018 -0.00081 0.00045
Br1 0.00352 -0.00374 0.00113
Br2 -0.00550 -0.00616 -0.00044
Br3 -0.00046 0.00076 0.00085
Br4 -0.00028 -0.00068 0.00006
Br5 -0.00001 0.00052 -0.00035
Br6 -0.00010 -0.00095 0.00044
Br7 0.00069 0.00007 -0.00022
Br8 0.00039 0.00130 -0.00032
Br9 0.00088 -0.00004 0.00038
Br10 -0.00441 -0.00043 0.00766
Br11 -0.00033 0.00028 -0.00127
Br12 -0.00009 0.00002 -0.00028
Br13 0.00013 -0.00052 0.00089
Br14 0.00066 -0.00043 -0.00184
Br15 -0.00021 0.00026 0.00050
Br16 -0.00034 0.00144 0.00011
Br17 -0.00167 -0.00113 0.00004
Br18 -0.00016 -0.00009 0.00016
Br19 -0.00038 -0.00034 -0.00019
Br20 -0.00037 -0.00058 0.00016
Br21 0.00073 -0.00022 -0.00149
Br22 0.00100 -0.00031 0.00005
Br23 -0.00095 0.00027 0.00066
Br24 0.00106 -0.00015 0.00058
Br25 -0.00144 -0.00155 -0.00033
Br26 -0.00094 -0.00019 -0.00052
Br27 -0.00024 0.00074 -0.00125
Br28 -0.00152 -0.00244 -0.00170
Br29 0.00227 0.00004 -0.00318
Br30 -0.00059 0.00001 -0.00037
Br31 -0.00009 0.00091 0.00064
Br32 -0.00153 -0.00175 -0.00330
Br33 -0.00072 -0.00130 -0.00016
Br34 -0.00054 0.00048 0.00017
Br35 0.02707 0.07210 -0.00281
Br36 0.00008 0.00028 -0.00039
Te1 0.00067 0.00040 0.00454
Te2 -0.00144 -0.00166 -0.00178
Te3 0.00203 0.00027 -0.00062
Te4 0.00253 0.00175 0.00277
Te5 0.00213 -0.00162 -0.00164
Te6 0.00245 0.00330 -0.00040
Er1 -0.00605 -0.00926 0.00805
Er2 -0.00083 -0.00046 0.00134
Er3 0.00052 0.00092 -0.00167
Er4 0.00078 0.00220 0.00270
Er5 -0.01367 -0.04790 -0.00354
Er6 -0.00014 0.00124 -0.00181

Br35 moved by 0.00295 0.00002 0.01471; energy -204815.324378
Cl1 -0.00002 -0.00081 0.00064
Cl2 0.00288 0.00341 0.00083
Cl3 -0.00262 0.00514 0.00213
Cl4 -0.00074 0.00028 0.00123
Cl5 0.00101 0.00096 0.00159
Cl6 0.00076 -0.00007 -0.00025
Cl7 -0.00096 -0.00075 0.00086
Cl8 -0.00027 -0.00026 0.00102
K1 0.00026 -0.00037 0.00045
K2 0.00015 -0.00041 -0.00056
Br1 0.00038 -0.00025 -0.00102
Br2 0.00134 0.00374 -0.00011
Br3 0.00009 -0.00063 0.00073
Br4 0.00036 -0.00026 0.00009
Br5 -0.00046 0.00089 0.00004
Br6 0.00041 0.00044 0.00054
Br7 -0.00060 0.00074 0.00186
Br8 0.00362 -0.00066 0.00525
Br9 0.00145 -0.00053 0.00076
Br10 -0.00357 -0.00595 -0.00045
Br11 -0.00015 0.00044 -0.00041
Br12 -0.00037 -0.00003 -0.00085
Br13 0.00017 -0.00047 0.00160
Br14 -0.00035 -0.00021 0.00036
Br15 -0.00039 -0.00004 0.00160
Br16 0.00041 0.00063 0.00055
Br17 -0.00098 -0.00034 -0.00011
Br18 -0.00003 0.00014 -0.00063
Br19 -0.00053 0.00079 -0.00051
Br20 -0.00039 -0.00108 0.00175
Br21 -0.00311 0.00152 0.00599
Br22 0.00073 -0.00047 0.00033
Br23 -0.00111 -0.00038 0.00077
Br24 0.00025 0.00098 0.00065
Br25 -0.00002 -0.00025 -0.00039
Br26 -0.00026 -0.00070 -0.00026
Br27 -0.00063 0.00111 -0.00159
Br28 -0.00020 -0.00013 -0.00063
Br29 -0.00201 0.00182 -0.00126
Br30 -0.00061 -0.00010 0.00031
Br31 0.00009 0.00056 0.00070
Br32 0.00031 0.00263 0.00189
Br33 -0.00068 -0.00116 0.00006
Br34 -0.00056 0.00080 0.00005
Br35 0.02256 -0.00702 -0.07252
Br36 -0.00021 0.00053 0.00036
Te1 -0.00024 -0.00252 -0.00038
Te2 -0.00196 0.00125 -0.00273
Te3 0.00170 -0.00139 0.00076
Te4 0.00296 0.00060 -0.00043
Te5 0.00125 0.00048 -0.00422
Te6 0.00113 -0.00022 0.00095
Er1 -0.01854 0.00342 0.05038
Er2 -0.00110 -0.00027 -0.00018
Er3 0.00058 -0.00078 -0.00198
Er4 0.00003 -0.00260 -0.00026
Er5 -0.00085 -0.00201 0.00771
Er6 -0.00035 -0.00013 -0.00304

Br35 moved by -0.00295 -0.00002 -0.01471; energy -204815.324402
Cl1 -0.00026 -0.00141 0.00017
Cl2 -0.00332 -0.00262 -0.00032
Cl3 0.00013 -0.00449 -0.00252
Cl4 -0.00087 -0.00012 0.00059
Cl5 0.00097 0.00077 0.00098
Cl6 0.00059 -0.00037 -0.00064
Cl7 -0.00109 -0.00124 0.00080
Cl8 -0.00022 0.00026 0.00003
K1 0.00023 0.00095 -0.00059
K2 0.00026 -0.00035 0.00084
Br1 0.00134 0.00002 0.00217
Br2 -0.00199 -0.00195 -0.00032
Br3 -0.00066 0.00075 0.00062
Br4 0.00012 -0.00056 -0.00006
Br5 -0.00008 0.00054 -0.00029
Br6 -0.00039 -0.00191 0.00046
Br7 0.00049 -0.00008 0.00035
Br8 -0.00200 0.00015 -0.00454
Br9 0.00065 0.00035 0.00010
Br10 0.00217 0.00542 0.00131
Br11 -0.00034 0.00029 -0.00126
Br12 -0.00012 0.00002 -0.00032
Br13 0.00045 -0.00054 -0.00191
Br14 0.00061 -0.00062 -0.00108
Br15 -0.00014 0.00007 -0.00023
Br16 -0.00031 0.00142 -0.00008
Br17 -0.00123 -0.00069 0.00019
Br18 -0.00016 0.00002 0.00043
Br19 -0.00053 0.00019 0.00052
Br20 -0.00035 -0.00070 -0.00054
Br21 0.00479 -0.00143 -0.00576
Br22 0.00109 -0.00040 -0.00082
Br23 -0.00116 0.00007 0.00055
Br24 0.00038 0.00006 0.00032
Br25 -0.00054 -0.00079 -0.00018
Br26 -0.00108 -0.00015 -0.00068
Br27 -0.00042 0.00100 -0.00149
Br28 -0.00134 -0.00233 -0.00123
Br29 0.00279 -0.00128 0.00060
Br30 -0.00001 0.00024 -0.00143
Br31 -0.00075 0.00085 0.00016
Br32 -0.00087 -0.00299 -0.00148
Br33 -0.00063 -0.00114 -0.00020
Br34 -0.00073 0.00095 0.00035
Br35 -0.02072 0.00694 0.06880
Br36 0.00023 0.00066 -0.00107
Te1 -0.00075 0.00492 0.00095
Te2 -0.00108 -0.00192 0.00292
Te3 0.00188 -0.00104 -0.00045
Te4 0.00249 0.00152 0.00256
Te5 0.00230 -0.00140 0.00018
Te6 0.00184 0.00124 -0.00110
Er1 0.01578 -0.00286 -0.04694
Er2 -0.00118 -0.00153 0.00302
Er3 0.00054 0.00030 -0.00106
Er4 -0.00009 0.00422 -0.00082
Er5 0.00342 0.00224 -0.00961
Er6 -0.00016 0.00048 -0.00094

Br36 moved by 0.01500 0.00000 0.00004; energy -204815.324608
Cl1 0.00431 -0.00358 0.00208
Cl2 -0.00025 0.00042 0.00018
Cl3 -0.00123 0.00036 -0.00025
Cl4 -0.00111 0.00162 0.00053
Cl5 0.00083 0.00292 0.00105
Cl6 0.00253 -0.00150 -0.00010
Cl7 -0.00108 -0.00103 0.00104
Cl8 0.00124 -0.00382 -0.00335
K1 0.00027 0.00017 0.00001
K2 0.00017 -0.00039 0.00003
Br1 0.00090 -0.00016 0.00051
Br2 -0.00038 0.00083 -0.00025
Br3 -0.00027 0.00011 0.00066
Br4 0.00023 -0.00041 0.00003
Br5 -0.00016 0.00073 -0.00013
Br6 -0.00002 -0.00072 0.00041
Br7 0.00000 0.00030 0.00106
Br8 0.00072 -0.00033 0.00022
Br9 0.00080 -0.00028 0.00251
Br10 -0.00069 -0.00040 0.00030
Br11 -0.00024 0.00041 -0.00079
Br12 -0.00025 0.00000 -0.00059
Br13 0.00071 -0.00047 -0.00094
Br14 0.00062 -0.00058 -0.00168
Br15 -0.00027 -0.00001 0.00075
Br16 0.00012 0.00094 0.00028
Br17 -0.00107 -0.00049 0.00002
Br18 -0.00013 0.00012 -0.00034
Br19 -0.00052 0.00052 -0.00019
Br20 -0.00041 -0.00099 0.00079
Br21 0.00087 0.00013 -0.00030
Br22 0.00299 0.00026 -0.00196
Br23 -0.00128 -0.00022 0.00059
Br24 0.00028 0.00054 0.00047
Br25 -0.00031 -0.00054 -0.00032
Br26 -0.00047 -0.00059 -0.00043
Br27 -0.00031 0.00093 -0.00145
Br28 -0.00080 -0.00128 -0.00097
Br29 0.00057 0.00022 -0.00074
Br30 0.00595 0.00227 -0.00331
Br31 -0.00009 0.00069 0.00154
Br32 -0.00052 -0.00017 0.00006
Br33 -0.00070 -0.00127 0.00000
Br34 -0.00063 0.00084 0.00020
Br35 0.00027 0.00008 -0.00066
Br36 -0.03611 0.02115 0.03055
Te1 -0.00014 0.00100 0.00157
Te2 -0.00374 -0.00053 0.00097
Te3 0.00185 -0.00122 0.00011
Te4 0.00265 0.00130 0.00098
Te5 0.00170 0.00004 -0.00219
Te6 0.00151 0.00048 0.00043
Er1 -0.00077 0.00041 0.00095
Er2 0.01211 -0.00255 -0.02313
Er3 -0.00127 0.00007 -0.00181
Er4 -0.00003 0.00086 -0.00038
Er5 0.00129 0.00015 -0.00069
Er6 0.00976 -0.01734 -0.00393

Br36 moved by -0.01500 0.00000 -0.00004; energy -204815.324609
Cl1 -0.00464 0.00145 -0.00131
Cl2 -0.00017 0.00040 0.00031
Cl3 -0.00128 0.00039 -0.00013
Cl4 -0.00052 -0.00147 0.00131
Cl5 0.00115 -0.00118 0.00152
Cl6 -0.00116 0.00102 -0.00078
Cl7 -0.00097 -0.00097 0.00062
Cl8 -0.00172 0.00386 0.00444
K1 0.00023 0.00041 -0.00015
K2 0.00024 -0.00037 0.00025
Br1 0.00085 -0.00011 0.00064
Br2 -0.00032 0.00090 -0.00018
Br3 -0.00030 0.00002 0.00070
Br4 0.00025 -0.00041 0.00001
Br5 -0.00037 0.00071 -0.00012
Br6 0.00004 -0.00076 0.00059
Br7 -0.00010 0.00035 0.00114
Br8 0.00085 -0.00016 0.00036
Br9 0.00129 0.00011 -0.00164
Br10 -0.00069 -0.00010 0.00060
Br11 -0.00025 0.00032 -0.00089
Br12 -0.00024 -0.00001 -0.00058
Br13 -0.00009 -0.00055 0.00065
Br14 -0.00035 -0.00026 0.00093
Br15 -0.00026 0.00004 0.00062
Br16 -0.00003 0.00111 0.00019
Br17 -0.00114 -0.00054 0.00005
Br18 -0.00007 0.00004 0.00014
Br19 -0.00054 0.00045 0.00020
Br20 -0.00034 -0.00079 0.00043
Br21 0.00085 -0.00005 0.00044
Br22 -0.00115 -0.00113 0.00144
Br23 -0.00099 -0.00009 0.00074
Br24 0.00035 0.00050 0.00050
Br25 -0.00025 -0.00051 -0.00026
Br26 -0.00086 -0.00026 -0.00051
Br27 -0.00073 0.00118 -0.00163
Br28 -0.00075 -0.00118 -0.00090
Br29 0.00021 0.00031 0.00012
Br30 -0.00661 -0.00221 0.00231
Br31 -0.00057 0.00073 -0.00068
Br32 -0.00005 -0.00023 0.00033
Br33 -0.00061 -0.00103 -0.00014
Br34 -0.00066 0.00090 0.00020
Br35 0.00014 0.00024 -0.00019
Br36 0.03589 -0.02019 -0.03171
Te1 -0.00086 0.00143 -0.00103
Te2 0.00069 -0.00015 -0.00083
Te3 0.00173 -0.00120 0.00019
Te4 0.00280 0.00082 0.00116
Te5 0.00185 -0.00096 -0.00186
Te6 0.00147 0.00055 -0.00057
Er1 -0.00054 -0.00018 -0.00025
Er2 -0.01421 0.00068 0.02640
Er3 0.00238 -0.00055 -0.00124
Er4 -0.00001 0.00076 -0.00064
Er5 0.00127 -0.00004 -0.00122
Er6 -0.01013 0.01797 -0.00010

Br36 moved by 0.00297 0.01470 0.00001; energy -204815.324445
Cl1 -0.00300 -0.00160 -0.00089
Cl2 -0.00020 0.00089 0.00016
Cl3 -0.00142 0.00068 -0.00030
Cl4 0.00081 0.00390 -0.00392
Cl5 0.00395 0.00549 0.00149
Cl6 -0.00505 0.00670 -0.00125
Cl7 -0.00028 -0.00077 -0.00064
Cl8 -0.00393 -0.00126 0.00744
K1 0.00023 0.00067 0.00033
K2 0.00023 -0.00122 -0.00009
Br1 0.00073 0.00007 0.00049
Br2 -0.00032 0.00120 -0.00030
Br3 -0.00040 0.00027 0.00063
Br4 0.00043 -0.00027 -0.00017
Br5 -0.00080 0.00102 0.00000
Br6 -0.00017 -0.00143 0.00063
Br7 -0.00040 0.00073 0.00134
Br8 0.00060 -0.00034 0.00021
Br9 0.00065 -0.00166 0.00082
Br10 -0.00064 0.00000 0.00042
Br11 -0.00006 0.00035 -0.00050
Br12 -0.00035 0.00007 -0.00102
Br13 0.00096 -0.00047 -0.00192
Br14 -0.00011 -0.00049 0.00032
Br15 -0.00032 0.00018 0.00096
Br16 -0.00042 0.00155 0.00024
Br17 -0.00145 -0.00090 -0.00007
Br18 -0.00001 -0.00008 -0.00042
Br19 -0.00053 0.00018 -0.00065
Br20 -0.00026 -0.00016 0.00054
Br21 0.00094 -0.00007 0.00023
Br22 0.00133 0.00010 -0.00214
Br23 -0.00058 0.00036 0.00068
Br24 0.00048 0.00014 0.00047
Br25 -0.00057 -0.00076 -0.00037
Br26 -0.00154 0.00037 -0.00049
Br27 -0.00127 0.00227 -0.00225
Br28 -0.00052 -0.00096 -0.00066
Br29 0.00016 0.00031 -0.00026
Br30 0.00379 0.00115 -0.00445
Br31 -0.00163 0.00261 -0.00315
Br32 -0.00012 -0.00039 0.00033
Br33 -0.00058 -0.00085 -0.00007
Br34 -0.00069 0.00097 0.00008
Br35 0.00030 0.00044 -0.00055
Br36 0.01369 -0.06263 0.00799
Te1 -0.00033 0.00255 -0.00105
Te2 -0.00096 0.00048 0.00468
Te3 0.00176 -0.00179 0.00198
Te4 0.00306 -0.00028 0.00014
Te5 0.00257 -0.00283 -0.00235
Te6 0.00181 0.00156 0.00065
Er1 -0.00039 -0.00020 0.00050
Er2 -0.00130 0.00841 -0.00083
Er3 0.00075 -0.00157 0.00194
Er4 -0.00002 -0.00021 -0.00063
Er5 0.00139 -0.00089 -0.00066
Er6 -0.01000 0.03840 -0.00365

Br36 moved by -0.00297 -0.01470 -0.00001; energy -204815.324439
Cl1 0.00271 -0.00067 0.00170
Cl2 -0.00023 -0.00007 0.00033
Cl3 -0.00109 0.00007 -0.00008
Cl4 -0.00241 -0.00367 0.00565
Cl5 -0.00192 -0.00365 0.00110
Cl6 0.00631 -0.00704 0.00036
Cl7 -0.00176 -0.00123 0.00229
Cl8 0.00340 0.00122 -0.00635
K1 0.00027 -0.00009 -0.00047
K2 0.00018 0.00045 0.00037
Br1 0.00101 -0.00034 0.00066
Br2 -0.00038 0.00053 -0.00013
Br3 -0.00017 -0.00013 0.00072
Br4 0.00005 -0.00055 0.00021
Br5 0.00026 0.00041 -0.00025
Br6 0.00019 -0.00005 0.00037
Br7 0.00029 -0.00007 0.00087
Br8 0.00098 -0.00015 0.00037
Br9 0.00143 0.00148 0.00000
Br10 -0.00074 -0.00049 0.00048
Br11 -0.00043 0.00037 -0.00117
Br12 -0.00014 -0.00008 -0.00015
Br13 -0.00033 -0.00055 0.00163
Br14 0.00036 -0.00034 -0.00104
Br15 -0.00021 -0.00015 0.00041
Br16 0.00051 0.00050 0.00023
Br17 -0.00077 -0.00014 0.00014
Br18 -0.00018 0.00024 0.00021
Br19 -0.00053 0.00079 0.00065
Br20 -0.00048 -0.00162 0.00068
Br21 0.00078 0.00014 -0.00009
Br22 0.00055 -0.00097 0.00159
Br23 -0.00169 -0.00067 0.00064
Br24 0.00016 0.00090 0.00051
Br25 0.00000 -0.00030 -0.00020
Br26 0.00020 -0.00122 -0.00045
Br27 0.00022 -0.00016 -0.00084
Br28 -0.00102 -0.00150 -0.00120
Br29 0.00062 0.00023 -0.00036
Br30 -0.00444 -0.00100 0.00336
Br31 0.00099 -0.00122 0.00409
Br32 -0.00044 -0.00001 0.00005
Br33 -0.00073 -0.00146 -0.00007
Br34 -0.00060 0.00077 0.00031
Br35 0.00012 -0.00011 -0.00030
Br36 -0.01259 0.06116 -0.00825
Te1 -0.00068 -0.00012 0.00159
Te2 -0.00211 -0.00121 -0.00452
Te3 0.00182 -0.00063 -0.00166
Te4 0.00239 0.00240 0.00198
Te5 0.00099 0.00189 -0.00169
Te6 0.00117 -0.00052 -0.00078
Er1 -0.00091 0.00042 0.00019
Er2 -0.00092 -0.01019 0.00350
Er3 0.00038 0.00114 -0.00496
Er4 -0.00002 0.00182 -0.00040
Er5 0.00117 0.00100 -0.00124
Er6 0.00841 -0.03564 -0.00059

Br36 moved by 0.00295 0.00002 0.01471; energy -204815.324353
Cl1 0.00322 -0.00421 0.00101
Cl2 -0.00008 0.00008 0.00050
Cl3 -0.00119 0.00018 0.00015
Cl4 -0.00225 -0.00555 0.00405
Cl5 0.00039 0.00082 -0.00034
Cl6 0.00249 -0.00293 -0.00017
Cl7 -0.00158 -0.00146 0.00173
Cl8 -0.00363 0.00668 -0.00049
K1 0.00020 0.00031 -0.00080
K2 0.00023 0.00027 0.00068
Br1 0.00090 -0.00021 0.00088
Br2 -0.00026 0.00072 -0.00001
Br3 0.00014 -0.00114 0.00068
Br4 0.00008 -0.00055 0.00015
Br5 -0.00012 0.00055 -0.00011
Br6 0.00040 0.00000 0.00055
Br7 0.00003 0.00012 0.00113
Br8 0.00120 0.00021 0.00063
Br9 0.00391 0.00018 0.00526
Br10 -0.00071 0.00001 0.00089
Br11 -0.00039 0.00040 -0.00113
Br12 -0.00014 -0.00009 -0.00017
Br13 -0.00016 -0.00074 0.00053
Br14 -0.00024 -0.00045 0.00136
Br15 -0.00020 -0.00005 0.00018
Br16 0.00013 0.00090 0.00009
Br17 -0.00079 -0.00015 0.00034
Br18 -0.00021 0.00015 0.00101
Br19 -0.00055 0.00068 0.00118
Br20 -0.00036 -0.00117 0.00007
Br21 0.00066 0.00005 0.00065
Br22 -0.00315 -0.00232 0.00577
Br23 -0.00122 -0.00059 0.00081
Br24 0.00033 0.00075 0.00061
Br25 0.00012 -0.00026 -0.00007
Br26 -0.00049 -0.00063 -0.00058
Br27 0.00011 -0.00015 -0.00126
Br28 -0.00086 -0.00127 -0.00097
Br29 0.00008 0.00043 0.00059
Br30 -0.00266 -0.00154 -0.00158
Br31 0.00026 -0.00249 0.00234
Br32 0.00014 -0.00004 0.00044
Br33 -0.00053 -0.00101 -0.00025
Br34 -0.00065 0.00087 0.00034
Br35 -0.00001 0.00022 0.00029
Br36 0.02442 0.00670 -0.07636
Te1 -0.00107 -0.00036 -0.00249
Te2 -0.00125 0.00348 -0.00036
Te3 0.00188 -0.00068 -0.00143
Te4 0.00257 0.00114 0.00178
Te5 0.00153 0.00023 -0.00098
Te6 0.00100 -0.00039 -0.00240
Er1 -0.00062 -0.00051 -0.00124
Er2 -0.02022 -0.00285 0.05390
Er3 0.00072 0.00338 -0.00143
Er4 -0.00003 0.00131 -0.00099
Er5 0.00119 0.00039 -0.00201
Er6 -0.00268 0.00257 0.00710

Br36 moved by -0.00295 -0.00002 -0.01471; energy -204815.324376
Cl1 -0.00352 0.00200 -0.00018
Cl2 -0.00034 0.00074 -0.00001
Cl3 -0.00132 0.00057 -0.00052
Cl4 0.00066 0.00582 -0.00226
Cl5 0.00157 0.00087 0.00292
Cl6 -0.00109 0.00243 -0.00072
Cl7 -0.00047 -0.00054 -0.00006
Cl8 0.00311 -0.00663 0.00149
K1 0.00029 0.00027 0.00066
K2 0.00019 -0.00103 -0.00040
Br1 0.00085 -0.00006 0.00027
Br2 -0.00044 0.00101 -0.00042
Br3 -0.00070 0.00126 0.00068
Br4 0.00039 -0.00027 -0.00011
Br5 -0.00041 0.00088 -0.00014
Br6 -0.00039 -0.00148 0.00045
Br7 -0.00013 0.00053 0.00107
Br8 0.00038 -0.00070 -0.00005
Br9 -0.00177 -0.00034 -0.00428
Br10 -0.00067 -0.00050 0.00002
Br11 -0.00010 0.00033 -0.00055
Br12 -0.00034 0.00008 -0.00099
Br13 0.00078 -0.00028 -0.00083
Br14 0.00051 -0.00039 -0.00209
Br15 -0.00033 0.00008 0.00119
Br16 -0.00003 0.00115 0.00038
Br17 -0.00142 -0.00088 -0.00027
Br18 0.00002 0.00001 -0.00121
Br19 -0.00051 0.00029 -0.00117
Br20 -0.00039 -0.00061 0.00114
Br21 0.00106 0.00002 -0.00051
Br22 0.00492 0.00141 -0.00617
Br23 -0.00105 0.00028 0.00052
Br24 0.00030 0.00029 0.00037
Br25 -0.00068 -0.00078 -0.00050
Br26 -0.00085 -0.00022 -0.00036
Br27 -0.00115 0.00225 -0.00181
Br28 -0.00069 -0.00119 -0.00090
Br29 0.00070 0.00011 -0.00120
Br30 0.00206 0.00167 0.00040
Br31 -0.00092 0.00384 -0.00145
Br32 -0.00071 -0.00036 -0.00005
Br33 -0.00078 -0.00129 0.00011
Br34 -0.00064 0.00088 0.00006
Br35 0.00043 0.00010 -0.00113
Br36 -0.02291 -0.00517 0.07269
Te1 0.00006 0.00279 0.00303
Te2 -0.00177 -0.00412 0.00058
Te3 0.00171 -0.00174 0.00172
Te4 0.00288 0.00098 0.00037
Te5 0.00201 -0.00114 -0.00306
Te6 0.00198 0.00141 0.00226
Er1 -0.00068 0.00074 0.00194
Er2 0.01642 0.00077 -0.04822
Er3 0.00038 -0.00385 -0.00167
Er4 -0.00001 0.00032 -0.00003
Er5 0.00137 -0.00027 0.00010
Er6 0.00218 -0.00233 -0.01109

Te1 moved by 0.01500 0.00000 0.00004; energy -204815.323737
Cl1 0.00058 -0.00063 -0.00048
Cl2 -0.00030 0.00073 0.00024
Cl3 -0.00136 0.00043 -0.00029
Cl4 -0.00133 -0.00008 0.00063
Cl5 0.00116 0.00089 0.00095
Cl6 0.00053 -0.00004 -0.00064
Cl7 -0.00065 -0.00223 0.00021
Cl8 -0.00014 0.00029 0.00019
K1 -0.00249 -0.00019 -0.00193
K2 0.00043 -0.00033 0.00031
Br1 0.00078 -0.00024 -0.00019
Br2 -0.00039 0.00092 -0.00018
Br3 -0.00031 -0.00004 0.00076
Br4 0.00018 -0.00053 0.00010
Br5 -0.00027 0.00074 -0.00015
Br6 0.02914 0.03087 0.00643
Br7 0.00007 0.00033 0.00090
Br8 0.00153 0.00693 -0.00111
Br9 0.00114 -0.00009 0.00052
Br10 -0.00312 -0.00047 0.00158
Br11 -0.00030 0.00042 -0.00105
Br12 -0.00030 0.00002 -0.00036
Br13 -0.00110 -0.00057 0.00158
Br14 0.02786 -0.00315 -0.03640
Br15 0.00014 0.00074 -0.00050
Br16 0.00141 -0.00004 0.00053
Br17 -0.00163 -0.00083 0.00033
Br18 -0.00034 0.00051 -0.00051
Br19 -0.00150 0.00083 0.00100
Br20 -0.00020 -0.00048 -0.00010
Br21 0.03199 -0.01416 0.02826
Br22 0.00070 -0.00050 -0.00013
Br23 -0.00033 0.00126 0.00035
Br24 -0.00136 0.00312 0.00093
Br25 0.00006 -0.00020 -0.00002
Br26 -0.00047 -0.00041 -0.00049
Br27 -0.00025 0.00108 -0.00142
Br28 -0.00086 -0.00117 -0.00120
Br29 0.00178 0.00160 -0.00537
Br30 -0.00060 0.00020 0.00206
Br31 -0.00045 0.00059 0.00044
Br32 0.02201 -0.02307 0.00733
Br33 -0.00057 -0.00085 -0.00015
Br34 -0.00038 0.00074 0.00010
Br35 -0.00190 -0.00063 0.00028
Br36 0.00038 0.00070 -0.00101
Te1 -0.15175 -0.00779 0.01190
Te2 0.00120 0.00040 -0.00331
Te3 0.00185 -0.00068 -0.00068
Te4 0.00271 0.00042 0.00171
Te5 -0.00082 -0.00155 -0.00040
Te6 0.00329 -0.00206 -0.00126
Er1 0.04475 0.00938 -0.01038
Er2 -0.00238 -0.00159 0.00159
Er3 0.00052 -0.00026 -0.00020
Er4 -0.00057 0.00060 0.00021
Er5 0.00287 0.00004 -0.00106
Er6 -0.00064 0.00012 -0.00047

Te1 moved by -0.01500 0.00000 -0.00004; energy -204815.323755
Cl1 -0.00086 -0.00160 0.00128
Cl2 -0.00012 0.00009 0.00025
Cl3 -0.00115 0.00032 -0.00008
Cl4 -0.00028 0.00025 0.00120
Cl5 0.00083 0.00084 0.00162
Cl6 0.00081 -0.00039 -0.00025
Cl7 -0.00139 0.00023 0.00144
Cl8 -0.00035 -0.00029 0.00086
K1 0.00300 0.00079 0.00180
K2 -0.00001 -0.00043 -0.00003
Br1 0.00096 -0.00002 0.00134
Br2 -0.00030 0.00082 -0.00025
Br3 -0.00025 0.00017 0.00060
Br4 0.00030 -0.00029 -0.00006
Br5 -0.00026 0.00069 -0.00010
Br6 -0.02896 -0.03139 -0.00537
Br7 -0.00018 0.00032 0.00130
Br8 -0.00020 -0.00775 0.00160
Br9 0.00096 -0.00009 0.00035
Br10 0.00171 0.00001 -0.00067
Br11 -0.00018 0.00031 -0.00063
Br12 -0.00019 -0.00003 -0.00081
Br13 0.00172 -0.00045 -0.00184
Br14 -0.02771 0.00234 0.03667
Br15 -0.00066 -0.00068 0.00184
Br16 -0.00131 0.00209 -0.00006
Br17 -0.00058 -0.00021 -0.00026
Br18 0.00014 -0.00035 0.00031
Br19 0.00044 0.00015 -0.00101
Br20 -0.00055 -0.00129 0.00130
Br21 -0.02793 0.01303 -0.02718
Br22 0.00112 -0.00038 -0.00035
Br23 -0.00193 -0.00156 0.00096
Br24 0.00201 -0.00212 0.00006
Br25 -0.00062 -0.00085 -0.00055
Br26 -0.00087 -0.00044 -0.00045
Br27 -0.00080 0.00104 -0.00166
Br28 -0.00068 -0.00130 -0.00067
Br29 -0.00079 -0.00111 0.00446
Br30 -0.00002 -0.00007 -0.00319
Br31 -0.00021 0.00081 0.00041
Br32 -0.02442 0.02349 -0.00785
Br33 -0.00074 -0.00145 0.00001
Br34 -0.00091 0.00100 0.00030
Br35 0.00233 0.00097 -0.00110
Br36 -0.00036 0.00049 0.00030
Te1 0.15019 0.01012 -0.01186
Te2 -0.00423 -0.00106 0.00346
Te3 0.00174 -0.00175 0.00098
Te4 0.00273 0.00169 0.00043
Te5 0.00435 0.00062 -0.00361
Te6 -0.00033 0.00312 0.00112
Er1 -0.04605 -0.00935 0.01086
Er2 0.00009 -0.00021 0.00123
Er3 0.00059 -0.00023 -0.00284
Er4 0.00053 0.00102 -0.00124
Er5 -0.00031 0.00007 -0.00085
Er6 0.00014 0.00022 -0.00353

Te1 moved by 0.00297 0.01470 0.00001; energy -204815.323541
Cl1 0.00006 -0.00298 -0.00205
Cl2 -0.00097 -0.00008 -0.00081
Cl3 -0.00062 -0.00013 -0.00144
Cl4 -0.00216 -0.00222 -0.00181
Cl5 0.00098 0.00020 -0.00033
Cl6 0.00010 -0.00159 -0.00147
Cl7 -0.00152 -0.00418 0.00000
Cl8 -0.00030 0.00113 -0.00107
K1 -0.00233 0.00497 -0.00505
K2 0.00021 -0.00033 -0.00040
Br1 0.00153 -0.00109 -0.00150
Br2 -0.00076 -0.00064 -0.00054
Br3 -0.00063 0.00111 0.00064
Br4 -0.00068 -0.00134 0.00030
Br5 0.00027 0.00032 -0.00027
Br6 0.04407 0.09772 0.01065
Br7 0.00072 -0.00025 0.00022
Br8 -0.00006 0.03579 -0.00584
Br9 0.00051 0.00083 0.00002
Br10 -0.00231 -0.00092 -0.00370
Br11 -0.00041 0.00032 -0.00078
Br12 -0.00012 -0.00075 -0.00070
Br13 0.00047 -0.00045 -0.00064
Br14 0.00409 0.01215 -0.00217
Br15 -0.00038 0.00008 0.00270
Br16 0.00124 -0.00014 0.00114
Br17 -0.00158 -0.00079 0.00087
Br18 -0.00053 0.00018 0.00193
Br19 -0.00083 -0.00343 0.00127
Br20 -0.00052 -0.00184 0.00220
Br21 -0.00957 0.01585 -0.00917
Br22 0.00156 -0.00005 -0.00057
Br23 -0.00096 -0.00065 0.00071
Br24 0.00034 0.00028 0.00025
Br25 -0.00085 -0.00127 0.00034
Br26 0.00086 -0.00162 -0.00005
Br27 0.00039 -0.00167 -0.00172
Br28 -0.00126 -0.00273 -0.00126
Br29 -0.00151 0.01058 -0.00344
Br30 0.00030 0.00057 -0.00048
Br31 -0.00037 0.00148 0.00031
Br32 -0.00837 0.02631 -0.00584
Br33 -0.00103 -0.00228 0.00008
Br34 0.00082 -0.00240 -0.00070
Br35 -0.00010 0.00084 -0.00402
Br36 -0.00013 0.00200 -0.00203
Te1 -0.04030 -0.17565 0.00467
Te2 -0.00155 -0.00295 0.00100
Te3 0.00140 0.00824 0.00168
Te4 0.00258 0.00402 0.00113
Te5 -0.00082 0.00318 -0.00614
Te6 0.00273 0.00160 -0.00471
Er1 0.01811 -0.02546 0.02067
Er2 -0.00174 -0.00339 0.00354
Er3 0.00038 0.00595 0.00177
Er4 -0.00078 0.00357 0.00242
Er5 0.00165 0.00269 0.00506
Er6 0.00071 0.00132 0.00510

Te1 moved by -0.00297 -0.01470 -0.00001; energy -204815.323530
Cl1 -0.00035 0.00073 0.00282
Cl2 0.00055 0.00090 0.00131
Cl3 -0.00189 0.00088 0.00107
Cl4 0.00055 0.00238 0.00363
Cl5 0.00101 0.00153 0.00289
Cl6 0.00124 0.00114 0.00058
Cl7 -0.00053 0.00216 0.00165
Cl8 -0.00020 -0.00112 0.00211
K1 0.00281 -0.00435 0.00488
K2 0.00020 -0.00042 0.00068
Br1 0.00021 0.00082 0.00267
Br2 0.00006 0.00237 0.00011
Br3 0.00006 -0.00099 0.00072
Br4 0.00115 0.00052 -0.00026
Br5 -0.00080 0.00111 0.00002
Br6 -0.04099 -0.09305 -0.00923
Br7 -0.00083 0.00091 0.00199
Br8 0.00070 -0.03840 0.00616
Br9 0.00159 -0.00101 0.00084
Br10 0.00092 0.00040 0.00461
Br11 -0.00008 0.00040 -0.00090
Br12 -0.00037 0.00074 -0.00047
Br13 0.00016 -0.00057 0.00036
Br14 -0.00366 -0.01301 0.00099
Br15 -0.00015 -0.00004 -0.00136
Br16 -0.00115 0.00221 -0.00069
Br17 -0.00063 -0.00024 -0.00080
Br18 0.00034 -0.00001 -0.00213
Br19 -0.00023 0.00440 -0.00126
Br20 -0.00022 0.00006 -0.00099
Br21 0.01154 -0.01575 0.00934
Br22 0.00027 -0.00083 0.00009
Br23 -0.00131 0.00032 0.00061
Br24 0.00029 0.00077 0.00073
Br25 0.00029 0.00023 -0.00091
Br26 -0.00220 0.00077 -0.00089
Br27 -0.00143 0.00377 -0.00136
Br28 -0.00028 0.00026 -0.00061
Br29 0.00233 -0.01009 0.00286
Br30 -0.00092 -0.00043 -0.00064
Br31 -0.00029 -0.00008 0.00054
Br32 0.00760 -0.02684 0.00615
Br33 -0.00028 -0.00002 -0.00022
Br34 -0.00212 0.00416 0.00110
Br35 0.00054 -0.00053 0.00319
Br36 0.00014 -0.00080 0.00131
Te1 0.03714 0.17396 -0.00374
Te2 -0.00148 0.00229 -0.00084
Te3 0.00219 -0.01067 -0.00139
Te4 0.00287 -0.00190 0.00101
Te5 0.00438 -0.00410 0.00213
Te6 0.00026 -0.00058 0.00456
Er1 -0.01963 0.02593 -0.02000
Er2 -0.00055 0.00157 -0.00072
Er3 0.00073 -0.00640 -0.00479
Er4 0.00074 -0.00195 -0.00346
Er5 0.00090 -0.00256 -0.00699
Er6 -0.00119 -0.00097 -0.00906

Te1 moved by 0.00295 0.00002 0.01471; energy -204815.323526
Cl1 -0.00079 -0.00455 0.00048
Cl2 -0.00091 -0.00096 -0.00062
Cl3 -0.00077 -0.00030 -0.00155
Cl4 -0.00045 -0.00008 0.00242
Cl5 0.00041 -0.00009 0.00121
Cl6 0.00095 -0.00169 -0.00050
Cl7 -0.00182 -0.00172 0.00254
Cl8 0.00015 -0.00045 -0.00098
K1 -0.00103 -0.00217 -0.00146
K2 0.00025 -0.00079 0.00148
Br1 0.00157 -0.00100 -0.00007
Br2 -0.00096 -0.00027 -0.00053
Br3 -0.00050 0.00055 0.00026
Br4 -0.00008 -0.00053 0.00031
Br5 0.00003 0.00058 -0.00042
Br6 0.01015 0.01186 0.01493
Br7 0.00082 -0.00006 -0.00048
Br8 0.00146 0.00008 0.00942
Br9 -0.00007 0.00016 -0.00086
Br10 -0.00153 -0.00419 0.00129
Br11 -0.00044 0.00033 -0.00191
Br12 -0.00007 0.00008 0.00040
Br13 0.00317 -0.00027 -0.00486
Br14 -0.03360 0.00573 0.10227
Br15 -0.00029 0.00071 0.00112
Br16 -0.00217 0.00332 -0.00019
Br17 -0.00017 0.00078 -0.00024
Br18 0.00001 0.00050 -0.00130
Br19 -0.00182 0.00058 0.00185
Br20 -0.00016 -0.00005 -0.00075
Br21 0.02258 -0.01308 0.03509
Br22 0.00102 -0.00048 -0.00198
Br23 -0.00075 0.00100 0.00147
Br24 -0.00096 0.00269 0.00097
Br25 0.00053 0.00028 -0.00014
Br26 -0.00226 0.00084 -0.00060
Br27 0.00058 0.00043 -0.00028
Br28 -0.00157 -0.00177 -0.00216
Br29 0.00334 -0.00573 0.02700
Br30 0.00142 0.00054 -0.00417
Br31 -0.00156 0.00092 -0.00085
Br32 0.01508 -0.01591 0.01505
Br33 -0.00049 -0.00051 -0.00032
Br34 -0.00053 0.00125 0.00022
Br35 0.00057 -0.00440 -0.00111
Br36 0.00137 -0.00097 -0.00351
Te1 -0.01692 0.00112 -0.18106
Te2 -0.00429 -0.00194 0.01135
Te3 0.00178 -0.00166 -0.00319
Te4 0.00241 0.00024 0.00439
Te5 0.00492 -0.00536 -0.00205
Te6 0.00104 -0.00404 0.00014
Er1 0.00027 0.02368 -0.02434
Er2 -0.00114 -0.00152 0.00834
Er3 -0.00117 0.00390 -0.00403
Er4 0.00013 0.00333 0.00231
Er5 0.00177 0.00582 0.00163
Er6 0.00151 0.00524 -0.00144

Te1 moved by -0.00295 -0.00002 -0.01471; energy -204815.323536
Cl1 0.00050 0.00229 0.00033
Cl2 0.00049 0.00179 0.00112
Cl3 -0.00174 0.00105 0.00118
Cl4 -0.00116 0.00024 -0.00058
Cl5 0.00157 0.00181 0.00136
Cl6 0.00040 0.00124 -0.00038
Cl7 -0.00023 -0.00026 -0.00087
Cl8 -0.00063 0.00044 0.00203
K1 0.00153 0.00275 0.00134
K2 0.00016 0.00003 -0.00120
Br1 0.00017 0.00073 0.00121
Br2 0.00027 0.00200 0.00010
Br3 -0.00007 -0.00043 0.00109
Br4 0.00056 -0.00029 -0.00027
Br5 -0.00056 0.00085 0.00017
Br6 -0.01024 -0.01359 -0.01409
Br7 -0.00093 0.00072 0.00268
Br8 0.00002 -0.00059 -0.00890
Br9 0.00217 -0.00034 0.00172
Br10 0.00013 0.00371 -0.00039
Br11 -0.00005 0.00039 0.00024
Br12 -0.00042 -0.00009 -0.00157
Br13 -0.00254 -0.00075 0.00461
Br14 0.03116 -0.00628 -0.09782
Br15 -0.00024 -0.00067 0.00025
Br16 0.00225 -0.00124 0.00065
Br17 -0.00205 -0.00182 0.00032
Br18 -0.00021 -0.00033 0.00109
Br19 0.00076 0.00039 -0.00184
Br20 -0.00059 -0.00173 0.00197
Br21 -0.01996 0.01272 -0.03486
Br22 0.00081 -0.00040 0.00150
Br23 -0.00151 -0.00131 -0.00015
Br24 0.00159 -0.00165 0.00001
Br25 -0.00109 -0.00133 -0.00044
Br26 0.00092 -0.00169 -0.00034
Br27 -0.00162 0.00168 -0.00280
Br28 0.00002 -0.00069 0.00028
Br29 -0.00199 0.00620 -0.02907
Br30 -0.00203 -0.00040 0.00304
Br31 0.00090 0.00048 0.00170
Br32 -0.01655 0.01594 -0.01499
Br33 -0.00082 -0.00179 0.00018
Br34 -0.00076 0.00049 0.00017
Br35 -0.00014 0.00476 0.00026
Br36 -0.00134 0.00214 0.00278
Te1 0.01825 0.00143 0.17814
Te2 0.00126 0.00127 -0.01120
Te3 0.00180 -0.00077 0.00349
Te4 0.00303 0.00187 -0.00224
Te5 -0.00135 0.00441 -0.00200
Te6 0.00195 0.00508 -0.00027
Er1 -0.00160 -0.02353 0.02522
Er2 -0.00114 -0.00028 -0.00549
Er3 0.00228 -0.00437 0.00096
Er4 -0.00017 -0.00172 -0.00333
Er5 0.00079 -0.00573 -0.00354
Er6 -0.00200 -0.00486 -0.00256

Te2 moved by 0.01500 0.00000 0.00004; energy -204815.323731
Cl1 -0.00027 -0.00156 0.00044
Cl2 0.00051 -0.00017 -0.00046
Cl3 -0.00175 0.00060 -0.00055
Cl4 -0.00086 0.00008 0.00077
Cl5 0.00092 0.00099 0.00062
Cl6 0.00058 -0.00023 -0.00049
Cl7 -0.00093 -0.00103 0.00066
Cl8 -0.00265 0.00039 0.00138
K1 0.00045 0.00027 0.00009
K2 -0.00254 0.00020 -0.00167
Br1 0.00100 -0.00017 0.00028
Br2 -0.00046 0.00068 -0.00037
Br3 0.02854 -0.03100 0.00573
Br4 0.00022 -0.00044 0.00001
Br5 -0.00037 0.00087 -0.00001
Br6 -0.00002 -0.00063 0.00059
Br7 0.00012 0.00135 0.00063
Br8 0.00088 -0.00024 0.00039
Br9 0.00175 -0.00696 -0.00123
Br10 -0.00058 -0.00046 0.00019
Br11 -0.00026 0.00036 -0.00060
Br12 -0.00029 -0.00005 -0.00077
Br13 0.02795 0.00265 -0.03539
Br14 -0.00135 -0.00045 0.00144
Br15 -0.00049 -0.00043 0.00029
Br16 -0.00037 0.00125 0.00049
Br17 0.00020 0.00062 0.00038
Br18 0.00031 -0.00065 -0.00138
Br19 -0.00035 0.00008 -0.00070
Br20 -0.00120 -0.00096 0.00151
Br21 0.00065 0.00009 0.00016
Br22 0.03145 0.01272 0.02785
Br23 -0.00270 -0.00261 0.00125
Br24 0.00112 -0.00088 0.00016
Br25 -0.00013 -0.00055 -0.00029
Br26 -0.00034 -0.00075 -0.00022
Br27 -0.00059 0.00094 -0.00177
Br28 -0.00054 -0.00129 -0.00085
Br29 0.00005 0.00013 0.00223
Br30 0.00143 -0.00089 -0.00618
Br31 0.02221 0.02267 0.00812
Br32 -0.00039 -0.00008 0.00023
Br33 -0.00032 -0.00083 -0.00022
Br34 -0.00056 0.00057 0.00012
Br35 0.00058 0.00002 -0.00095
Br36 -0.00220 0.00163 0.00036
Te1 0.00221 0.00064 -0.00310
Te2 -0.15149 0.00805 0.01215
Te3 0.00179 -0.00055 0.00076
Te4 0.00274 0.00025 0.00039
Te5 0.00338 0.00211 -0.00324
Te6 -0.00101 0.00156 0.00161
Er1 -0.00185 0.00072 0.00038
Er2 0.04359 -0.00999 -0.00954
Er3 0.00001 0.00009 -0.00091
Er4 0.00019 0.00099 0.00062
Er5 0.00068 0.00016 0.00049
Er6 0.00132 0.00012 -0.00188

Te2 moved by -0.01500 0.00000 -0.00004; energy -204815.323779
Cl1 -0.00001 -0.00066 0.00037
Cl2 -0.00093 0.00099 0.00095
Cl3 -0.00075 0.00015 0.00019
Cl4 -0.00076 0.00008 0.00106
Cl5 0.00106 0.00074 0.00195
Cl6 0.00077 -0.00021 -0.00039
Cl7 -0.00112 -0.00096 0.00100
Cl8 0.00215 -0.00041 -0.00032
K1 0.00005 0.00031 -0.00023
K2 0.00297 -0.00097 0.00195
Br1 0.00075 -0.00010 0.00087
Br2 -0.00024 0.00105 -0.00006
Br3 -0.02894 0.03019 -0.00435
Br4 0.00025 -0.00038 0.00003
Br5 -0.00016 0.00056 -0.00024
Br6 0.00003 -0.00085 0.00041
Br7 -0.00023 -0.00069 0.00157
Br8 0.00070 -0.00025 0.00020
Br9 0.00010 0.00710 0.00201
Br10 -0.00081 -0.00003 0.00071
Br11 -0.00022 0.00036 -0.00108
Br12 -0.00019 0.00004 -0.00040
Br13 -0.02744 -0.00371 0.03605
Br14 0.00161 -0.00038 -0.00213
Br15 -0.00005 0.00046 0.00108
Br16 0.00046 0.00080 -0.00002
Br17 -0.00241 -0.00164 -0.00031
Br18 -0.00050 0.00079 0.00115
Br19 -0.00071 0.00089 0.00070
Br20 0.00046 -0.00083 -0.00031
Br21 0.00108 -0.00002 0.00000
Br22 -0.02732 -0.01243 -0.02739
Br23 0.00045 0.00234 0.00009
Br24 -0.00048 0.00191 0.00080
Br25 -0.00043 -0.00050 -0.00029
Br26 -0.00100 -0.00009 -0.00072
Br27 -0.00045 0.00116 -0.00130
Br28 -0.00101 -0.00118 -0.00102
Br29 0.00072 0.00041 -0.00284
Br30 -0.00184 0.00108 0.00476
Br31 -0.02471 -0.02206 -0.00820
Br32 -0.00017 -0.00032 0.00015
Br33 -0.00099 -0.00148 0.00008
Br34 -0.00073 0.00117 0.00027
Br35 -0.00017 0.00032 0.00011
Br36 0.00223 -0.00046 -0.00105
Te1 -0.00321 0.00179 0.00360
Te2 0.14791 -0.00863 -0.01240
Te3 0.00179 -0.00186 -0.00046
Te4 0.00271 0.00188 0.00174
Te5 0.00016 -0.00306 -0.00079
Te6 0.00397 -0.00053 -0.00172
Er1 0.00054 -0.00050 0.00031
Er2 -0.04587 0.00839 0.01216
Er3 0.00111 -0.00056 -0.00214
Er4 -0.00024 0.00065 -0.00165
Er5 0.00188 -0.00004 -0.00241
Er6 -0.00183 0.00024 -0.00211

Te2 moved by 0.00297 0.01470 0.00001; energy -204815.323590
Cl1 0.00057 -0.00180 0.00141
Cl2 -0.00013 -0.00169 0.00227
Cl3 -0.00012 -0.00179 0.00243
Cl4 -0.00146 -0.00045 0.00206
Cl5 0.00025 -0.00032 0.00295
Cl6 0.00117 -0.00178 -0.00010
Cl7 -0.00164 -0.00158 0.00164
Cl8 0.00052 -0.00089 0.00553
K1 0.00033 0.00040 0.00049
K2 0.00176 0.00431 0.00432
Br1 0.00100 -0.00067 0.00191
Br2 0.00011 -0.00044 0.00069
Br3 -0.02948 0.08043 -0.00528
Br4 -0.00017 -0.00073 0.00005
Br5 0.00083 -0.00027 -0.00057
Br6 0.00034 0.00035 0.00060
Br7 0.00094 -0.00199 0.00145
Br8 0.00137 0.00070 0.00075
Br9 0.00176 0.03445 0.00616
Br10 -0.00062 0.00068 0.00162
Br11 -0.00044 -0.00038 -0.00062
Br12 -0.00015 -0.00004 -0.00074
Br13 0.00808 0.01347 -0.01464
Br14 -0.00070 -0.00042 0.00093
Br15 0.00010 -0.00009 -0.00128
Br16 0.00031 0.00080 -0.00050
Br17 -0.00152 -0.00097 -0.00065
Br18 0.00032 -0.00007 -0.00333
Br19 -0.00027 -0.00067 -0.00201
Br20 -0.00044 -0.00503 -0.00012
Br21 0.00011 0.00044 0.00045
Br22 0.02320 0.02002 0.01946
Br23 -0.00180 -0.00134 0.00107
Br24 0.00042 -0.00052 0.00026
Br25 -0.00177 -0.00164 -0.00078
Br26 -0.00007 -0.00130 -0.00097
Br27 -0.00008 -0.00045 -0.00144
Br28 -0.00156 -0.00387 -0.00076
Br29 -0.00037 0.00071 0.00073
Br30 0.00224 0.01003 0.00003
Br31 0.01616 0.03543 0.00982
Br32 -0.00029 0.00063 0.00033
Br33 -0.00223 -0.00466 0.00093
Br34 -0.00025 -0.00038 0.00003
Br35 0.00040 0.00143 0.00103
Br36 -0.00062 0.00169 0.00363
Te1 0.00076 -0.00166 -0.00215
Te2 -0.02396 -0.16937 0.00096
Te3 0.00175 0.00198 0.00059
Te4 0.00287 0.01058 -0.00067
Te5 0.00126 0.00166 0.00185
Te6 0.00279 0.00420 0.00540
Er1 -0.00058 -0.00208 -0.00161
Er2 -0.00213 -0.02905 -0.02334
Er3 0.00091 0.00284 -0.00399
Er4 -0.00013 0.00664 -0.00289
Er5 0.00036 0.00123 -0.00727
Er6 -0.00002 0.00329 -0.00811

Te2 moved by -0.00297 -0.01470 -0.00001; energy -204815.323599
Cl1 -0.00086 -0.00042 -0.00060
Cl2 -0.00030 0.00253 -0.00181
Cl3 -0.00238 0.00255 -0.00281
Cl4 -0.00016 0.00061 -0.00024
Cl5 0.00173 0.00205 -0.00037
Cl6 0.00018 0.00133 -0.00078
Cl7 -0.00040 -0.00041 0.00002
Cl8 -0.00102 0.00089 -0.00447
K1 0.00016 0.00018 -0.00063
K2 -0.00135 -0.00510 -0.00406
Br1 0.00075 0.00040 -0.00077
Br2 -0.00081 0.00217 -0.00112
Br3 0.03113 -0.08436 0.00682
Br4 0.00065 -0.00010 -0.00001
Br5 -0.00136 0.00170 0.00032
Br6 -0.00033 -0.00183 0.00040
Br7 -0.00104 0.00266 0.00075
Br8 0.00021 -0.00120 -0.00016
Br9 -0.00034 -0.03314 -0.00548
Br10 -0.00076 -0.00117 -0.00072
Br11 -0.00005 0.00110 -0.00105
Br12 -0.00034 0.00003 -0.00043
Br13 -0.00733 -0.01432 0.01405
Br14 0.00096 -0.00042 -0.00163
Br15 -0.00063 0.00012 0.00265
Br16 -0.00022 0.00126 0.00097
Br17 -0.00070 -0.00007 0.00071
Br18 -0.00052 0.00022 0.00310
Br19 -0.00079 0.00164 0.00201
Br20 -0.00030 0.00326 0.00134
Br21 0.00162 -0.00037 -0.00030
Br22 -0.02021 -0.02053 -0.01945
Br23 -0.00047 0.00102 0.00026
Br24 0.00021 0.00156 0.00070
Br25 0.00120 0.00060 0.00020
Br26 -0.00127 0.00046 0.00003
Br27 -0.00096 0.00256 -0.00164
Br28 0.00002 0.00140 -0.00111
Br29 0.00114 -0.00018 -0.00134
Br30 -0.00278 -0.00987 -0.00115
Br31 -0.01772 -0.03423 -0.00944
Br32 -0.00027 -0.00103 0.00005
Br33 0.00091 0.00234 -0.00107
Br34 -0.00104 0.00212 0.00037
Br35 0.00002 -0.00111 -0.00187
Br36 0.00065 -0.00049 -0.00433
Te1 -0.00176 0.00410 0.00267
Te2 0.01888 0.17108 -0.00041
Te3 0.00183 -0.00439 -0.00029
Te4 0.00258 -0.00845 0.00280
Te5 0.00229 -0.00259 -0.00590
Te6 0.00019 -0.00318 -0.00551
Er1 -0.00074 0.00231 0.00230
Er2 -0.00012 0.02709 0.02613
Er3 0.00022 -0.00331 0.00094
Er4 0.00008 -0.00504 0.00187
Er5 0.00221 -0.00110 0.00539
Er6 -0.00049 -0.00294 0.00411

Te2 moved by 0.00295 0.00002 0.01471; energy -204815.323516
Cl1 -0.00084 0.00061 -0.00059
Cl2 -0.00087 0.00391 0.00013
Cl3 -0.00092 0.00047 0.00127
Cl4 -0.00030 0.00085 -0.00062
Cl5 0.00181 0.00198 0.00069
Cl6 -0.00007 0.00114 -0.00081
Cl7 -0.00017 -0.00055 -0.00096
Cl8 -0.00071 0.00423 0.00111
K1 0.00029 0.00065 0.00135
K2 -0.00104 0.00225 -0.00104
Br1 0.00036 0.00068 0.00048
Br2 -0.00013 0.00211 -0.00033
Br3 0.00867 -0.01035 0.01509
Br4 0.00047 -0.00032 -0.00023
Br5 -0.00065 0.00089 0.00020
Br6 -0.00024 -0.00130 0.00009
Br7 -0.00093 0.00095 0.00268
Br8 -0.00034 -0.00055 -0.00101
Br9 0.00174 0.00016 0.00981
Br10 -0.00025 0.00019 -0.00094
Br11 -0.00007 0.00031 0.00017
Br12 -0.00047 0.00003 -0.00163
Br13 -0.03255 -0.00788 0.10149
Br14 0.00305 -0.00045 -0.00511
Br15 -0.00017 -0.00047 -0.00038
Br16 0.00082 -0.00013 -0.00002
Br17 -0.00335 -0.00289 -0.00040
Br18 -0.00010 -0.00053 0.00038
Br19 -0.00031 -0.00037 -0.00156
Br20 -0.00144 -0.00090 0.00212
Br21 0.00100 0.00011 -0.00163
Br22 0.02252 0.01184 0.03512
Br23 -0.00246 -0.00234 0.00114
Br24 0.00064 -0.00060 0.00124
Br25 -0.00192 -0.00176 -0.00042
Br26 0.00003 -0.00121 -0.00035
Br27 -0.00147 0.00169 -0.00277
Br28 0.00018 -0.00067 0.00031
Br29 0.00202 -0.00005 -0.00402
Br30 0.00220 0.00538 0.02842
Br31 0.01560 0.01645 0.01628
Br32 -0.00151 -0.00044 -0.00106
Br33 -0.00048 -0.00141 -0.00009
Br34 -0.00048 0.00021 -0.00008
Br35 0.00151 0.00177 -0.00361
Br36 0.00046 0.00521 -0.00087
Te1 -0.00331 0.00269 0.01153
Te2 -0.01730 -0.00071 -0.18205
Te3 0.00165 -0.00026 0.00362
Te4 0.00282 0.00125 -0.00201
Te5 0.00160 0.00393 -0.00185
Te6 0.00480 0.00543 -0.00004
Er1 -0.00067 0.00065 0.00715
Er2 -0.00102 -0.02451 -0.02444
Er3 0.00097 -0.00329 0.00141
Er4 -0.00161 -0.00305 -0.00287
Er5 0.00301 -0.00494 -0.00017
Er6 -0.00006 -0.00609 0.00069

Te2 moved by -0.00295 -0.00002 -0.01471; energy -204815.323536
Cl1 0.00056 -0.00284 0.00141
Cl2 0.00044 -0.00305 0.00036
Cl3 -0.00159 0.00028 -0.00163
Cl4 -0.00132 -0.00070 0.00244
Cl5 0.00017 -0.00025 0.00187
Cl6 0.00141 -0.00159 -0.00008
Cl7 -0.00187 -0.00145 0.00262
Cl8 0.00020 -0.00425 -0.00007
K1 0.00021 -0.00007 -0.00148
K2 0.00146 -0.00302 0.00134
Br1 0.00138 -0.00094 0.00067
Br2 -0.00056 -0.00037 -0.00010
Br3 -0.00935 0.01076 -0.01387
Br4 0.00000 -0.00050 0.00027
Br5 0.00012 0.00054 -0.00045
Br6 0.00025 -0.00018 0.00092
Br7 0.00083 -0.00030 -0.00047
Br8 0.00191 0.00006 0.00159
Br9 0.00029 -0.00034 -0.00901
Br10 -0.00113 -0.00068 0.00185
Br11 -0.00042 0.00042 -0.00184
Br12 -0.00002 -0.00004 0.00045
Br13 0.03053 0.00649 -0.09665
Br14 -0.00279 -0.00038 0.00443
Br15 -0.00036 0.00050 0.00174
Br16 -0.00073 0.00219 0.00049
Br17 0.00112 0.00183 0.00046
Br18 -0.00010 0.00069 -0.00058
Br19 -0.00075 0.00134 0.00157
Br20 0.00069 -0.00088 -0.00091
Br21 0.00073 -0.00003 0.00178
Br22 -0.01978 -0.01229 -0.03551
Br23 0.00019 0.00203 0.00019
Br24 0.00000 0.00164 -0.00026
Br25 0.00135 0.00071 -0.00015
Br26 -0.00137 0.00036 -0.00059
Br27 0.00042 0.00042 -0.00031
Br28 -0.00172 -0.00179 -0.00217
Br29 -0.00124 0.00059 0.00341
Br30 -0.00220 -0.00512 -0.03103
Br31 -0.01721 -0.01549 -0.01579
Br32 0.00094 0.00004 0.00145
Br33 -0.00083 -0.00090 -0.00005
Br34 -0.00081 0.00153 0.00048
Br35 -0.00109 -0.00142 0.00274
Br36 -0.00043 -0.00405 0.00015
Te1 0.00231 -0.00026 -0.01102
Te2 0.01655 -0.00002 0.17886
Te3 0.00194 -0.00215 -0.00332
Te4 0.00263 0.00087 0.00415
Te5 0.00196 -0.00486 -0.00218
Te6 -0.00180 -0.00438 -0.00011
Er1 -0.00064 -0.00043 -0.00644
Er2 -0.00128 0.02279 0.02746
Er3 0.00015 0.00283 -0.00445
Er4 0.00156 0.00466 0.00182
Er5 -0.00044 0.00503 -0.00175
Er6 -0.00044 0.00647 -0.00467

Te3 moved by 0.01500 0.00000 0.00004; energy -204815.323587
Cl1 -0.00002 -0.00116 0.00153
Cl2 0.00012 0.00049 0.00027
Cl3 -0.00146 0.00045 -0.00004
Cl4 -0.00088 0.00076 0.00096
Cl5 0.00034 0.00160 0.00190
Cl6 0.00119 -0.00026 0.00082
Cl7 -0.00595 -0.00194 0.00954
Cl8 -0.00024 -0.00010 0.00081
K1 0.00229 0.00290 0.00164
K2 0.00020 -0.00036 0.00006
Br1 0.00148 0.00000 0.00045
Br2 -0.00061 -0.00004 0.00037
Br3 -0.00029 0.00007 0.00069
Br4 0.09958 0.04725 -0.04676
Br5 -0.00034 0.00067 -0.00027
Br6 -0.00019 -0.00065 0.00090
Br7 0.00021 0.00032 0.00099
Br8 0.00072 0.00017 0.00026
Br9 0.00108 -0.00006 0.00046
Br10 -0.00080 -0.00038 0.00033
Br11 -0.00110 0.00036 -0.00181
Br12 0.03467 -0.00701 0.03935
Br13 0.00030 -0.00052 -0.00011
Br14 0.00022 -0.00035 -0.00046
Br15 0.00065 0.00002 -0.00004
Br16 0.00044 0.00089 0.00051
Br17 -0.00117 -0.00075 -0.00003
Br18 -0.00025 0.00025 0.00111
Br19 0.00602 -0.00021 0.00101
Br20 -0.00049 -0.00088 0.00052
Br21 0.00085 -0.00004 0.00000
Br22 0.00094 -0.00043 -0.00018
Br23 -0.00127 -0.00044 0.00044
Br24 0.00040 0.00029 0.00090
Br25 -0.00071 0.00002 0.00095
Br26 -0.00191 -0.00025 -0.00029
Br27 -0.00259 0.00695 -0.00457
Br28 -0.00079 -0.00021 -0.00237
Br29 0.00041 0.00025 -0.00043
Br30 -0.00031 0.00006 -0.00047
Br31 -0.00031 0.00068 0.00044
Br32 -0.00047 -0.00026 0.00008
Br33 -0.00071 -0.00113 -0.00021
Br34 0.02968 -0.03862 -0.01197
Br35 0.00013 -0.00005 -0.00049
Br36 0.00007 0.00056 -0.00029
Te1 -0.00046 0.00079 0.00023
Te2 -0.00152 -0.00038 -0.00004
Te3 -0.17464 -0.00543 0.01912
Te4 0.00414 0.00103 0.00282
Te5 0.00211 0.00090 -0.00081
Te6 -0.00001 0.00232 -0.00353
Er1 -0.00023 0.00026 0.00083
Er2 -0.00122 -0.00081 0.00118
Er3 0.01438 -0.00868 -0.01153
Er4 -0.00119 0.00043 -0.00127
Er5 0.00169 0.00049 -0.00087
Er6 -0.00220 0.00018 -0.00263

Te3 moved by -0.01500 0.00000 -0.00004; energy -204815.323555
Cl1 -0.00028 -0.00104 -0.00075
Cl2 -0.00055 0.00034 0.00022
Cl3 -0.00106 0.00031 -0.00034
Cl4 -0.00072 -0.00059 0.00087
Cl5 0.00167 0.00014 0.00063
Cl6 0.00014 -0.00018 -0.00175
Cl7 0.00357 -0.00014 -0.00796
Cl8 -0.00025 0.00011 0.00022
K1 -0.00180 -0.00236 -0.00185
K2 0.00021 -0.00041 0.00022
Br1 0.00027 -0.00028 0.00071
Br2 -0.00010 0.00178 -0.00081
Br3 -0.00028 0.00006 0.00067
Br4 -0.09379 -0.04487 0.04369
Br5 -0.00019 0.00076 0.00002
Br6 0.00022 -0.00080 0.00009
Br7 -0.00031 0.00033 0.00121
Br8 0.00086 -0.00065 0.00033
Br9 0.00102 -0.00012 0.00039
Br10 -0.00059 -0.00011 0.00058
Br11 0.00061 0.00036 0.00012
Br12 -0.03581 0.00706 -0.04229
Br13 0.00033 -0.00050 -0.00019
Br14 0.00004 -0.00049 -0.00025
Br15 -0.00119 0.00000 0.00140
Br16 -0.00034 0.00116 -0.00004
Br17 -0.00106 -0.00029 0.00009
Br18 0.00006 -0.00010 -0.00135
Br19 -0.00703 0.00105 -0.00111
Br20 -0.00026 -0.00090 0.00069
Br21 0.00088 0.00012 0.00015
Br22 0.00088 -0.00045 -0.00031
Br23 -0.00099 0.00013 0.00089
Br24 0.00025 0.00074 0.00006
Br25 0.00012 -0.00108 -0.00151
Br26 0.00057 -0.00059 -0.00064
Br27 0.00177 -0.00481 0.00169
Br28 -0.00076 -0.00225 0.00050
Br29 0.00036 0.00029 -0.00018
Br30 -0.00030 0.00008 -0.00066
Br31 -0.00035 0.00073 0.00041
Br32 -0.00009 -0.00014 0.00031
Br33 -0.00060 -0.00116 0.00007
Br34 -0.03117 0.04158 0.01281
Br35 0.00029 0.00039 -0.00035
Br36 -0.00005 0.00064 -0.00043
Te1 -0.00057 0.00161 0.00028
Te2 -0.00152 -0.00030 0.00023
Te3 0.17397 -0.00125 -0.01456
Te4 0.00131 0.00109 -0.00065
Te5 0.00144 -0.00183 -0.00323
Te6 0.00299 -0.00127 0.00348
Er1 -0.00107 -0.00005 -0.00015
Er2 -0.00106 -0.00100 0.00167
Er3 -0.01341 0.00821 0.00875
Er4 0.00116 0.00119 0.00024
Er5 0.00086 -0.00040 -0.00104
Er6 0.00172 0.00015 -0.00132

Te3 moved by 0.00297 0.01470 0.00001; energy -204815.323594
Cl1 -0.00022 -0.00045 0.00136
Cl2 0.00012 0.00019 0.00082
Cl3 -0.00127 0.00034 0.00063
Cl4 -0.00078 0.00145 0.00463
Cl5 0.00078 0.00214 0.00269
Cl6 0.00092 0.00166 0.00104
Cl7 -0.00497 0.00253 0.00964
Cl8 -0.00010 -0.00055 0.00087
K1 0.00059 0.00113 0.00209
K2 0.00039 0.00011 0.00136
Br1 0.00166 -0.00030 0.00295
Br2 -0.00094 0.00176 -0.00088
Br3 0.00002 -0.00118 0.00064
Br4 0.06916 0.04845 -0.03663
Br5 -0.00067 0.00107 -0.00017
Br6 -0.00107 -0.00466 -0.00009
Br7 -0.00040 0.00067 0.00139
Br8 -0.00048 -0.00346 -0.00021
Br9 0.00137 -0.00098 0.00052
Br10 -0.00155 -0.00258 0.00066
Br11 -0.00069 0.00046 -0.00188
Br12 0.00071 0.01205 -0.00096
Br13 0.00043 -0.00051 -0.00043
Br14 -0.00022 -0.00072 0.00020
Br15 0.00053 0.00051 -0.00491
Br16 0.00102 0.00000 -0.00061
Br17 -0.00097 -0.00034 -0.00078
Br18 0.00146 -0.00056 -0.00675
Br19 -0.00020 0.00461 -0.00834
Br20 0.00005 0.00002 -0.00256
Br21 0.00254 -0.00108 0.00025
Br22 0.00003 -0.00094 -0.00049
Br23 -0.00194 -0.00161 -0.00043
Br24 0.00103 0.00013 -0.00264
Br25 0.00392 0.00297 0.00009
Br26 0.00047 -0.00138 -0.00189
Br27 -0.00306 0.01283 -0.00051
Br28 -0.00051 0.00068 -0.00164
Br29 0.00116 -0.00076 -0.00022
Br30 -0.00062 -0.00030 -0.00071
Br31 -0.00079 -0.00017 0.00004
Br32 0.00025 -0.00226 0.00066
Br33 -0.00014 0.00071 -0.00057
Br34 -0.03771 0.09383 0.02537
Br35 -0.00001 -0.00131 -0.00056
Br36 0.00001 0.00001 0.00019
Te1 0.00003 0.01045 -0.00030
Te2 -0.00088 0.00270 0.00087
Te3 -0.03496 -0.16745 0.00859
Te4 0.00321 -0.00303 0.00398
Te5 0.00010 0.00173 0.00761
Te6 -0.00254 -0.00383 0.02080
Er1 -0.00029 0.00556 0.00120
Er2 -0.00116 0.00064 0.00115
Er3 0.00621 -0.01108 -0.01346
Er4 0.00081 -0.00098 -0.00376
Er5 -0.00062 0.00202 -0.00347
Er6 0.00075 -0.00098 -0.00645

Te3 moved by -0.00297 -0.01470 -0.00001; energy -204815.323638
Cl1 -0.00007 -0.00178 -0.00056
Cl2 -0.00054 0.00064 -0.00033
Cl3 -0.00125 0.00042 -0.00100
Cl4 -0.00084 -0.00133 -0.00284
Cl5 0.00121 -0.00043 -0.00014
Cl6 0.00042 -0.00212 -0.00194
Cl7 0.00279 -0.00463 -0.00803
Cl8 -0.00039 0.00055 0.00017
K1 -0.00010 -0.00056 -0.00228
K2 0.00002 -0.00087 -0.00108
Br1 0.00008 0.00003 -0.00178
Br2 0.00024 -0.00001 0.00044
Br3 -0.00059 0.00131 0.00071
Br4 -0.06596 -0.04856 0.03524
Br5 0.00015 0.00036 -0.00008
Br6 0.00110 0.00321 0.00108
Br7 0.00030 -0.00001 0.00082
Br8 0.00207 0.00297 0.00080
Br9 0.00073 0.00080 0.00034
Br10 0.00018 0.00209 0.00025
Br11 0.00021 0.00026 0.00021
Br12 -0.00096 -0.01212 0.00018
Br13 0.00019 -0.00051 0.00013
Br14 0.00048 -0.00011 -0.00092
Br15 -0.00107 -0.00049 0.00626
Br16 -0.00093 0.00206 0.00108
Br17 -0.00125 -0.00070 0.00085
Br18 -0.00166 0.00073 0.00655
Br19 -0.00073 -0.00432 0.00801
Br20 -0.00080 -0.00179 0.00377
Br21 -0.00082 0.00115 -0.00010
Br22 0.00180 0.00006 0.00001
Br23 -0.00033 0.00130 0.00175
Br24 -0.00038 0.00089 0.00362
Br25 -0.00452 -0.00404 -0.00063
Br26 -0.00180 0.00053 0.00094
Br27 0.00213 -0.01073 -0.00243
Br28 -0.00104 -0.00314 -0.00024
Br29 -0.00039 0.00130 -0.00039
Br30 0.00000 0.00043 -0.00041
Br31 0.00013 0.00158 0.00081
Br32 -0.00082 0.00188 -0.00027
Br33 -0.00117 -0.00302 0.00043
Br34 0.03394 -0.08813 -0.02338
Br35 0.00043 0.00165 -0.00027
Br36 0.00001 0.00118 -0.00091
Te1 -0.00105 -0.00807 0.00083
Te2 -0.00216 -0.00339 -0.00070
Te3 0.03806 0.16117 -0.00855
Te4 0.00223 0.00515 -0.00184
Te5 0.00344 -0.00269 -0.01165
Te6 0.00553 0.00491 -0.02100
Er1 -0.00103 -0.00536 -0.00053
Er2 -0.00112 -0.00245 0.00169
Er3 -0.00516 0.01075 0.01052
Er4 -0.00083 0.00258 0.00273
Er5 0.00316 -0.00194 0.00156
Er6 -0.00127 0.00135 0.00251

Te3 moved by 0.00295 0.00002 0.01471; energy -204815.323734
Cl1 -0.00183 0.00229 -0.00014
Cl2 -0.00033 0.00139 -0.00031
Cl3 -0.00166 0.00099 -0.00130
Cl4 0.00097 0.00362 0.00047
Cl5 0.00204 0.00319 -0.00097
Cl6 -0.00042 0.00189 -0.00201
Cl7 -0.00331 0.00109 0.00966
Cl8 0.00019 0.00144 -0.00187
K1 0.00164 0.00484 -0.00312
K2 0.00034 -0.00005 0.00161
Br1 0.00027 0.00126 -0.00098
Br2 -0.00125 0.00174 0.00013
Br3 -0.00036 0.00002 0.00056
Br4 -0.02692 -0.01901 0.02562
Br5 0.00044 0.00039 -0.00070
Br6 0.00022 -0.00134 0.00000
Br7 0.00139 0.00006 -0.00141
Br8 0.00106 -0.00084 0.00065
Br9 0.00050 -0.00011 -0.00014
Br10 -0.00104 0.00004 0.00162
Br11 -0.00238 0.00064 -0.00448
Br12 0.04931 -0.01144 0.09127
Br13 0.00086 -0.00036 -0.00167
Br14 -0.00053 -0.00050 0.00129
Br15 -0.00048 -0.00092 -0.00077
Br16 0.00117 -0.00021 0.00015
Br17 -0.00282 -0.00256 -0.00083
Br18 0.00015 -0.00048 -0.00415
Br19 0.00049 0.00180 0.00712
Br20 -0.00016 -0.00020 -0.00204
Br21 0.00153 -0.00034 0.00085
Br22 0.00053 -0.00056 -0.00111
Br23 -0.00165 -0.00152 0.00031
Br24 0.00087 -0.00087 -0.00008
Br25 -0.00303 -0.00235 -0.00128
Br26 -0.00057 -0.00218 -0.00066
Br27 -0.00768 0.01081 -0.00344
Br28 -0.00241 0.00019 -0.00496
Br29 0.00018 0.00024 0.00062
Br30 0.00015 0.00031 -0.00155
Br31 -0.00114 0.00064 -0.00031
Br32 0.00067 -0.00085 0.00097
Br33 -0.00030 0.00057 -0.00085
Br34 -0.00682 0.01674 0.01794
Br35 0.00005 0.00091 0.00019
Br36 -0.00001 0.00242 -0.00192
Te1 -0.00130 0.00284 -0.00293
Te2 -0.00093 -0.00002 0.00342
Te3 -0.01399 0.00335 -0.15222
Te4 0.00441 -0.00127 0.01072
Te5 0.00037 0.00681 0.00250
Te6 0.00327 0.00784 0.01050
Er1 -0.00069 0.00053 -0.00145
Er2 -0.00118 -0.00232 0.00455
Er3 0.01141 -0.01965 0.00056
Er4 -0.00028 -0.00100 0.00430
Er5 0.00238 -0.00360 -0.00062
Er6 -0.00143 -0.00635 0.00266

Te3 moved by -0.00295 -0.00002 -0.01471; energy -204815.323690
Cl1 0.00154 -0.00448 0.00095
Cl2 -0.00010 -0.00057 0.00079
Cl3 -0.00085 -0.00025 0.00093
Cl4 -0.00258 -0.00342 0.00135
Cl5 -0.00006 -0.00144 0.00353
Cl6 0.00178 -0.00231 0.00112
Cl7 0.00114 -0.00311 -0.00790
Cl8 -0.00067 -0.00144 0.00291
K1 -0.00116 -0.00429 0.00300
K2 0.00008 -0.00071 -0.00133
Br1 0.00146 -0.00154 0.00213
Br2 0.00055 0.00000 -0.00057
Br3 -0.00021 0.00011 0.00080
Br4 0.02757 0.01821 -0.02521
Br5 -0.00097 0.00104 0.00044
Br6 -0.00019 -0.00013 0.00099
Br7 -0.00149 0.00060 0.00360
Br8 0.00052 0.00035 -0.00007
Br9 0.00159 -0.00007 0.00100
Br10 -0.00034 -0.00053 -0.00072
Br11 0.00188 0.00008 0.00276
Br12 -0.05376 0.01180 -0.09845
Br13 -0.00024 -0.00066 0.00137
Br14 0.00078 -0.00034 -0.00200
Br15 -0.00007 0.00094 0.00217
Br16 -0.00107 0.00225 0.00033
Br17 0.00060 0.00153 0.00090
Br18 -0.00035 0.00064 0.00392
Br19 -0.00150 -0.00107 -0.00729
Br20 -0.00059 -0.00159 0.00326
Br21 0.00020 0.00041 -0.00070
Br22 0.00129 -0.00032 0.00062
Br23 -0.00061 0.00122 0.00102
Br24 -0.00022 0.00190 0.00103
Br25 0.00247 0.00130 0.00072
Br26 -0.00076 0.00131 -0.00028
Br27 0.00690 -0.00836 0.00096
Br28 0.00086 -0.00266 0.00310
Br29 0.00059 0.00030 -0.00124
Br30 -0.00076 -0.00017 0.00043
Br31 0.00048 0.00077 0.00116
Br32 -0.00123 0.00045 -0.00059
Br33 -0.00101 -0.00287 0.00071
Br34 0.00556 -0.01515 -0.01777
Br35 0.00036 -0.00058 -0.00104
Br36 0.00003 -0.00122 0.00120
Te1 0.00029 -0.00041 0.00344
Te2 -0.00211 -0.00065 -0.00323
Te3 0.02098 -0.00588 0.15787
Te4 0.00105 0.00340 -0.00854
Te5 0.00315 -0.00770 -0.00659
Te6 -0.00029 -0.00683 -0.01057
Er1 -0.00062 -0.00032 0.00214
Er2 -0.00110 0.00050 -0.00171
Er3 -0.01011 0.01898 -0.00367
Er4 0.00025 0.00264 -0.00532
Er5 0.00016 0.00371 -0.00128
Er6 0.00091 0.00665 -0.00662

Te4 moved by 0.01500 0.00000 0.00004; energy -204815.323646
Cl1 0.00019 -0.00105 0.00054
Cl2 0.00012 0.00068 0.00183
Cl3 -0.00161 -0.00017 0.00015
Cl4 -0.00095 0.00003 0.00119
Cl5 0.00233 0.00089 0.00148
Cl6 -0.00019 0.00085 0.00061
Cl7 -0.00090 -0.00109 0.00097
Cl8 -0.00054 0.00047 0.00026
K1 0.00024 0.00027 -0.00014
K2 0.00151 -0.00260 0.00216
Br1 0.00026 -0.00063 0.00155
Br2 0.00013 0.00070 0.00109
Br3 -0.00050 0.00008 0.00109
Br4 0.00011 -0.00038 -0.00019
Br5 0.09386 -0.04474 -0.04193
Br6 0.00003 -0.00067 0.00052
Br7 -0.00285 0.00042 0.00912
Br8 0.00087 -0.00022 0.00036
Br9 0.00096 -0.00045 0.00037
Br10 -0.00077 -0.00005 0.00096
Br11 0.03373 0.00750 0.04045
Br12 -0.00092 0.00003 -0.00137
Br13 0.00042 -0.00057 -0.00032
Br14 0.00009 -0.00040 -0.00024
Br15 -0.00037 -0.00016 0.00189
Br16 0.00010 0.00108 0.00016
Br17 -0.00077 -0.00038 0.00017
Br18 0.00086 -0.00031 -0.00117
Br19 -0.00061 0.00041 -0.00023
Br20 0.00572 -0.00081 0.00162
Br21 0.00087 0.00006 0.00018
Br22 0.00096 -0.00031 -0.00034
Br23 -0.00104 0.00003 0.00108
Br24 0.00014 0.00080 0.00018
Br25 -0.00151 -0.00081 -0.00011
Br26 -0.00032 -0.00152 0.00085
Br27 -0.00033 -0.00018 -0.00300
Br28 -0.00348 -0.00780 -0.00435
Br29 0.00033 0.00031 -0.00016
Br30 -0.00023 0.00013 -0.00074
Br31 -0.00053 0.00082 0.00030
Br32 -0.00024 -0.00012 0.00023
Br33 0.02969 0.03882 -0.01254
Br34 -0.00068 0.00084 0.00009
Br35 0.00026 0.00034 -0.00020
Br36 -0.00006 0.00094 -0.00049
Te1 -0.00051 0.00108 -0.00003
Te2 -0.00152 -0.00018 0.00016
Te3 0.00321 -0.00099 0.00161
Te4 -0.16765 0.00385 0.01463
Te5 -0.00040 -0.00189 -0.00537
Te6 0.00202 -0.00030 0.00173
Er1 -0.00073 -0.00016 -0.00009
Er2 -0.00070 -0.00136 0.00211
Er3 -0.00090 0.00014 -0.00334
Er4 0.01284 0.00959 -0.01117
Er5 -0.00032 -0.00016 -0.00221
Er6 0.00029 -0.00071 -0.00199

Te4 moved by -0.01500 0.00000 -0.00004; energy -204815.323584
Cl1 -0.00048 -0.00118 0.00027
Cl2 -0.00056 0.00011 -0.00139
Cl3 -0.00089 0.00092 -0.00052
Cl4 -0.00067 0.00012 0.00063
Cl5 -0.00033 0.00085 0.00110
Cl6 0.00152 -0.00131 -0.00151
Cl7 -0.00114 -0.00090 0.00068
Cl8 0.00006 -0.00049 0.00079
K1 0.00026 0.00031 0.00001
K2 -0.00110 0.00187 -0.00195
Br1 0.00150 0.00036 -0.00044
Br2 -0.00083 0.00103 -0.00156
Br3 -0.00005 0.00002 0.00025
Br4 0.00037 -0.00044 0.00023
Br5 -0.08919 0.04301 0.03885
Br6 -0.00002 -0.00082 0.00048
Br7 0.00224 0.00042 -0.00693
Br8 0.00070 -0.00028 0.00021
Br9 0.00115 0.00026 0.00049
Br10 -0.00061 -0.00046 -0.00007
Br11 -0.03476 -0.00685 -0.04383
Br12 0.00042 -0.00004 0.00019
Br13 0.00020 -0.00045 0.00003
Br14 0.00017 -0.00044 -0.00049
Br15 -0.00015 0.00020 -0.00055
Br16 -0.00002 0.00099 0.00031
Br17 -0.00144 -0.00065 -0.00010
Br18 -0.00107 0.00049 0.00096
Br19 -0.00045 0.00056 0.00024
Br20 -0.00643 -0.00084 -0.00050
Br21 0.00086 0.00001 -0.00004
Br22 0.00086 -0.00057 -0.00014
Br23 -0.00122 -0.00032 0.00023
Br24 0.00050 0.00024 0.00079
Br25 0.00095 -0.00024 -0.00046
Br26 -0.00103 0.00067 -0.00177
Br27 -0.00073 0.00229 -0.00008
Br28 0.00212 0.00533 0.00265
Br29 0.00044 0.00022 -0.00046
Br30 -0.00039 -0.00001 -0.00037
Br31 -0.00012 0.00058 0.00056
Br32 -0.00033 -0.00028 0.00016
Br33 -0.03121 -0.04234 0.01285
Br34 -0.00061 0.00090 0.00031
Br35 0.00015 -0.00002 -0.00065
Br36 0.00008 0.00024 -0.00021
Te1 -0.00050 0.00137 0.00058
Te2 -0.00154 -0.00045 -0.00001
Te3 0.00037 -0.00143 -0.00129
Te4 0.16909 0.00240 -0.00860
Te5 0.00394 0.00094 0.00142
Te6 0.00096 0.00133 -0.00188
Er1 -0.00058 0.00040 0.00080
Er2 -0.00159 -0.00042 0.00072
Er3 0.00204 -0.00060 0.00030
Er4 -0.01303 -0.00798 0.01037
Er5 0.00290 0.00031 0.00034
Er6 -0.00081 0.00109 -0.00199

Te4 moved by 0.00297 0.01470 0.00001; energy -204815.323676
Cl1 -0.00044 -0.00141 -0.00017
Cl2 -0.00016 0.00091 -0.00030
Cl3 -0.00107 0.00093 -0.00366
Cl4 -0.00082 0.00003 0.00013
Cl5 0.00062 0.00039 -0.00157
Cl6 0.00102 0.00070 -0.00030
Cl7 -0.00056 -0.00065 0.00032
Cl8 0.00050 -0.00278 -0.00003
K1 0.00006 0.00064 -0.00124
K2 0.00075 0.00002 -0.00133
Br1 0.00095 0.00047 -0.00065
Br2 -0.00058 0.00237 -0.00144
Br3 0.00081 -0.00408 0.00130
Br4 0.00054 -0.00010 0.00005
Br5 -0.02886 0.03093 0.01668
Br6 -0.00029 -0.00199 0.00050
Br7 0.00119 0.00362 -0.00410
Br8 0.00047 -0.00118 0.00020
Br9 0.00237 -0.00364 0.00092
Br10 -0.00099 -0.00097 0.00054
Br11 0.01302 0.01552 0.01624
Br12 -0.00021 0.00004 -0.00002
Br13 0.00062 -0.00081 -0.00058
Br14 0.00001 -0.00042 -0.00007
Br15 -0.00201 -0.00058 0.00738
Br16 -0.00019 0.00131 0.00093
Br17 -0.00192 -0.00140 0.00098
Br18 -0.00053 0.00065 0.00549
Br19 -0.00102 0.00148 0.00316
Br20 0.00223 0.00371 0.00925
Br21 0.00176 -0.00044 0.00032
Br22 -0.00070 -0.00150 -0.00042
Br23 -0.00176 -0.00037 0.00402
Br24 0.00108 -0.00074 0.00147
Br25 -0.00157 -0.00130 0.00124
Br26 -0.00487 0.00295 -0.00013
Br27 -0.00089 0.00259 -0.00144
Br28 0.00117 0.00770 -0.00298
Br29 0.00072 -0.00013 -0.00008
Br30 -0.00110 -0.00093 -0.00068
Br31 -0.00088 -0.00131 -0.00012
Br32 0.00017 -0.00107 0.00056
Br33 0.04529 0.10185 -0.02834
Br34 -0.00114 0.00268 0.00060
Br35 0.00015 -0.00048 -0.00083
Br36 0.00023 -0.00073 -0.00035
Te1 -0.00113 0.00428 -0.00049
Te2 -0.00232 0.00939 0.00044
Te3 0.00205 -0.00525 -0.00189
Te4 -0.02854 -0.15840 -0.00113
Te5 0.00524 -0.00574 -0.02418
Te6 0.00298 0.00193 -0.00955
Er1 -0.00062 0.00187 0.00052
Er2 -0.00122 0.00474 0.00094
Er3 -0.00048 -0.00180 0.00186
Er4 -0.00048 -0.00518 0.00804
Er5 -0.00026 -0.00057 0.00269
Er6 0.00159 0.00224 0.00127

Te4 moved by -0.00297 -0.01470 -0.00001; energy -204815.323602
Cl1 0.00015 -0.00083 0.00098
Cl2 -0.00025 -0.00006 0.00080
Cl3 -0.00146 -0.00014 0.00325
Cl4 -0.00080 0.00012 0.00170
Cl5 0.00136 0.00133 0.00415
Cl6 0.00033 -0.00116 -0.00060
Cl7 -0.00149 -0.00135 0.00133
Cl8 -0.00098 0.00277 0.00109
K1 0.00043 -0.00006 0.00110
K2 -0.00033 -0.00079 0.00160
Br1 0.00078 -0.00072 0.00180
Br2 -0.00011 -0.00063 0.00101
Br3 -0.00136 0.00417 0.00005
Br4 -0.00006 -0.00073 -0.00002
Br5 0.02859 -0.02924 -0.01704
Br6 0.00031 0.00051 0.00051
Br7 -0.00135 -0.00292 0.00630
Br8 0.00111 0.00068 0.00038
Br9 -0.00026 0.00347 -0.00005
Br10 -0.00040 0.00048 0.00037
Br11 -0.01330 -0.01457 -0.01763
Br12 -0.00028 -0.00005 -0.00115
Br13 0.00001 -0.00020 0.00028
Br14 0.00025 -0.00042 -0.00065
Br15 0.00147 0.00060 -0.00601
Br16 0.00028 0.00074 -0.00046
Br17 -0.00030 0.00037 -0.00091
Br18 0.00032 -0.00048 -0.00570
Br19 -0.00004 -0.00051 -0.00315
Br20 -0.00278 -0.00465 -0.00845
Br21 -0.00003 0.00051 -0.00017
Br22 0.00252 0.00062 -0.00006
Br23 -0.00049 0.00009 -0.00269
Br24 -0.00044 0.00178 -0.00049
Br25 0.00103 0.00026 -0.00184
Br26 0.00351 -0.00377 -0.00078
Br27 -0.00016 -0.00048 -0.00164
Br28 -0.00263 -0.01013 0.00119
Br29 0.00005 0.00067 -0.00053
Br30 0.00048 0.00105 -0.00044
Br31 0.00022 0.00270 0.00098
Br32 -0.00073 0.00067 -0.00017
Br33 -0.05006 -0.11046 0.03070
Br34 -0.00015 -0.00093 -0.00020
Br35 0.00026 0.00081 -0.00002
Br36 -0.00021 0.00191 -0.00036
Te1 0.00012 -0.00184 0.00102
Te2 -0.00073 -0.01002 -0.00026
Te3 0.00154 0.00283 0.00219
Te4 0.03680 0.16546 0.00104
Te5 -0.00168 0.00476 0.02004
Te6 -0.00001 -0.00088 0.00941
Er1 -0.00069 -0.00165 0.00017
Er2 -0.00107 -0.00652 0.00188
Er3 0.00162 0.00135 -0.00490
Er4 0.00043 0.00667 -0.00908
Er5 0.00280 0.00065 -0.00457
Er6 -0.00212 -0.00185 -0.00527

Te4 moved by 0.00295 0.00002 0.01471; energy -204815.323744
Cl1 -0.00018 -0.00223 -0.00002
Cl2 -0.00192 -0.00267 -0.00015
Cl3 0.00060 -0.00305 -0.00090
Cl4 -0.00126 -0.00062 -0.00026
Cl5 0.00059 -0.00115 -0.00046
Cl6 -0.00045 -0.00187 -0.00091
Cl7 0.00029 -0.00089 -0.00177
Cl8 -0.00048 -0.00048 0.00203
K1 0.00035 0.00008 0.00137
K2 0.00127 -0.00414 -0.00281
Br1 0.00178 -0.00219 -0.00141
Br2 -0.00160 -0.00092 -0.00131
Br3 -0.00009 0.00062 0.00026
Br4 0.00087 -0.00021 -0.00047
Br5 -0.02442 0.01777 0.02323
Br6 -0.00011 -0.00081 0.00040
Br7 -0.00178 -0.00187 0.00818
Br8 0.00024 -0.00034 -0.00026
Br9 0.00128 0.00056 0.00078
Br10 -0.00013 -0.00139 -0.00175
Br11 0.04986 0.01239 0.09526
Br12 -0.00216 -0.00025 -0.00406
Br13 -0.00028 -0.00050 0.00136
Br14 0.00064 -0.00053 -0.00181
Br15 -0.00004 0.00040 -0.00280
Br16 -0.00191 0.00320 -0.00065
Br17 -0.00007 0.00064 -0.00013
Br18 -0.00038 0.00101 -0.00159
Br19 -0.00028 -0.00030 -0.00264
Br20 0.00073 -0.00203 0.00772
Br21 0.00053 0.00010 -0.00076
Br22 0.00150 -0.00009 0.00048
Br23 -0.00051 0.00139 0.00023
Br24 -0.00014 0.00178 0.00015
Br25 -0.00013 0.00084 -0.00047
Br26 -0.00341 0.00150 -0.00125
Br27 -0.00239 -0.00045 -0.00559
Br28 -0.00797 -0.01163 -0.00323
Br29 0.00080 0.00006 -0.00124
Br30 -0.00052 0.00005 0.00033
Br31 0.00056 0.00127 0.00119
Br32 -0.00104 -0.00017 -0.00048
Br33 -0.00662 -0.01692 0.01745
Br34 -0.00035 -0.00074 -0.00052
Br35 0.00024 -0.00150 -0.00188
Br36 -0.00009 -0.00024 0.00034
Te1 0.00011 0.00113 0.00340
Te2 -0.00217 -0.00189 -0.00285
Te3 0.00376 0.00139 0.00974
Te4 -0.01689 -0.00240 -0.15134
Te5 0.00366 -0.00857 0.00808
Te6 0.00026 -0.00606 0.00447
Er1 -0.00068 0.00135 0.00315
Er2 -0.00121 -0.00113 -0.00055
Er3 0.00022 0.00201 0.00349
Er4 0.01047 0.02012 0.00197
Er5 0.00012 0.00580 0.00301
Er6 0.00094 0.00481 -0.00177

Te4 moved by -0.00295 -0.00002 -0.01471; energy -204815.323664
Cl1 -0.00011 0.00001 0.00083
Cl2 0.00149 0.00347 0.00066
Cl3 -0.00310 0.00376 0.00052
Cl4 -0.00035 0.00078 0.00208
Cl5 0.00139 0.00290 0.00303
Cl6 0.00179 0.00142 0.00001
Cl7 -0.00234 -0.00110 0.00342
Cl8 0.00000 0.00047 -0.00098
K1 0.00015 0.00050 -0.00151
K2 -0.00088 0.00340 0.00310
Br1 -0.00003 0.00190 0.00254
Br2 0.00091 0.00263 0.00088
Br3 -0.00048 -0.00051 0.00109
Br4 -0.00039 -0.00061 0.00050
Br5 0.02396 -0.01631 -0.02311
Br6 0.00012 -0.00067 0.00060
Br7 0.00158 0.00254 -0.00589
Br8 0.00133 -0.00016 0.00083
Br9 0.00082 -0.00075 0.00008
Br10 -0.00125 0.00088 0.00265
Br11 -0.05437 -0.01207 -0.10337
Br12 0.00166 0.00024 0.00285
Br13 0.00090 -0.00052 -0.00165
Br14 -0.00038 -0.00031 0.00109
Br15 -0.00049 -0.00037 0.00414
Br16 0.00200 -0.00115 0.00111
Br17 -0.00214 -0.00166 0.00021
Br18 0.00017 -0.00082 0.00142
Br19 -0.00078 0.00128 0.00265
Br20 -0.00144 0.00048 -0.00667
Br21 0.00120 -0.00003 0.00091
Br22 0.00033 -0.00079 -0.00096
Br23 -0.00175 -0.00168 0.00108
Br24 0.00078 -0.00074 0.00083
Br25 -0.00042 -0.00187 -0.00010
Br26 0.00208 -0.00235 0.00032
Br27 0.00134 0.00257 0.00251
Br28 0.00663 0.00885 0.00192
Br29 -0.00002 0.00048 0.00063
Br30 -0.00010 0.00008 -0.00145
Br31 -0.00121 0.00013 -0.00034
Br32 0.00047 -0.00023 0.00086
Br33 0.00534 0.01476 -0.01782
Br34 -0.00094 0.00249 0.00092
Br35 0.00018 0.00182 0.00103
Br36 0.00011 0.00143 -0.00105
Te1 -0.00112 0.00132 -0.00286
Te2 -0.00087 0.00123 0.00301
Te3 -0.00016 -0.00382 -0.00940
Te4 0.02597 0.00463 0.15928
Te5 -0.00012 0.00766 -0.01205
Te6 0.00269 0.00705 -0.00465
Er1 -0.00063 -0.00111 -0.00244
Er2 -0.00107 -0.00066 0.00339
Er3 0.00092 -0.00249 -0.00652
Er4 -0.01033 -0.01827 -0.00306
Er5 0.00242 -0.00563 -0.00490
Er6 -0.00146 -0.00446 -0.00219

Te5 moved by 0.01500 0.00000 0.00004; energy -204815.323743
Cl1 0.00020 0.00008 0.00073
Cl2 -0.00044 -0.00004 0.00003
Cl3 -0.00106 0.00008 0.00011
Cl4 -0.00067 0.00046 0.00139
Cl5 0.00116 0.00123 0.00132
Cl6 0.00021 0.00342 -0.00013
Cl7 -0.00103 -0.00063 0.00148
Cl8 -0.00026 0.00091 0.00003
K1 0.00029 -0.00026 -0.00003
K2 0.00805 0.00429 -0.00129
Br1 0.00114 -0.00047 0.00043
Br2 -0.00050 0.00043 -0.00028
Br3 -0.00042 0.00066 0.00089
Br4 -0.00001 -0.00019 0.00017
Br5 0.00100 -0.00031 -0.00111
Br6 0.00063 0.00048 0.00028
Br7 0.00088 -0.00033 0.00066
Br8 0.00044 0.00086 -0.00023
Br9 0.00090 0.00027 0.00042
Br10 -0.00061 -0.00041 -0.00075
Br11 0.00162 -0.00126 -0.00138
Br12 -0.00002 0.00023 0.00008
Br13 0.00019 -0.00053 -0.00003
Br14 0.00120 -0.00051 -0.00290
Br15 0.01480 -0.00045 -0.01627
Br16 0.03260 -0.02426 0.00949
Br17 -0.00088 -0.00025 0.00001
Br18 -0.00005 0.00008 -0.00033
Br19 -0.00055 0.00101 0.00015
Br20 0.00604 -0.00389 0.00589
Br21 0.00122 -0.00001 -0.00006
Br22 0.00079 -0.00045 -0.00026
Br23 0.03507 0.04722 0.00683
Br24 0.00011 0.00089 0.00050
Br25 -0.00005 -0.00029 -0.00029
Br26 0.05461 -0.02991 0.00001
Br27 0.00101 0.00034 -0.00057
Br28 -0.00133 -0.00163 -0.00179
Br29 0.00073 0.00029 -0.00102
Br30 0.00033 0.00053 0.00013
Br31 -0.00121 0.00061 0.00021
Br32 -0.00059 0.00003 -0.00019
Br33 -0.00044 -0.00159 -0.00008
Br34 -0.00090 0.00204 -0.00029
Br35 0.00022 -0.00020 -0.00097
Br36 -0.00006 0.00142 -0.00058
Te1 -0.00308 -0.00093 0.00398
Te2 0.00008 -0.00118 -0.00042
Te3 0.00215 -0.00297 -0.00133
Te4 0.00055 0.00501 0.00348
Te5 -0.15331 0.00511 -0.00362
Te6 0.00126 -0.00034 0.00015
Er1 0.00029 0.00001 0.00153
Er2 -0.00200 -0.00192 0.00155
Er3 -0.00203 -0.00291 -0.00356
Er4 -0.00018 0.00227 0.00008
Er5 0.00118 0.00133 -0.00028
Er6 0.00075 -0.00350 -0.00196

Te5 moved by -0.01500 0.00000 -0.00004; energy -204815.323694
Cl1 -0.00048 -0.00230 0.00008
Cl2 0.00002 0.00086 0.00046
Cl3 -0.00144 0.00067 -0.00047
Cl4 -0.00095 -0.00030 0.00043
Cl5 0.00082 0.00051 0.00125
Cl6 0.00113 -0.00383 -0.00075
Cl7 -0.00102 -0.00136 0.00019
Cl8 -0.00023 -0.00091 0.00102
K1 0.00021 0.00084 -0.00012
K2 -0.00763 -0.00501 0.00166
Br1 0.00060 0.00020 0.00072
Br2 -0.00020 0.00130 -0.00015
Br3 -0.00014 -0.00054 0.00047
Br4 0.00048 -0.00064 -0.00013
Br5 -0.00150 0.00173 0.00084
Br6 -0.00062 -0.00196 0.00072
Br7 -0.00099 0.00098 0.00153
Br8 0.00115 -0.00136 0.00083
Br9 0.00120 -0.00045 0.00044
Br10 -0.00077 -0.00008 0.00164
Br11 -0.00216 0.00201 -0.00034
Br12 -0.00047 -0.00024 -0.00125
Br13 0.00043 -0.00049 -0.00027
Br14 -0.00094 -0.00035 0.00220
Br15 -0.01549 0.00046 0.01799
Br16 -0.03492 0.02811 -0.00933
Br17 -0.00134 -0.00078 0.00006
Br18 -0.00015 0.00008 0.00013
Br19 -0.00051 -0.00004 -0.00013
Br20 -0.00682 0.00206 -0.00468
Br21 0.00050 0.00009 0.00021
Br22 0.00104 -0.00043 -0.00022
Br23 -0.03677 -0.04572 -0.00522
Br24 0.00052 0.00015 0.00048
Br25 -0.00051 -0.00076 -0.00028
Br26 -0.05284 0.02707 -0.00063
Br27 -0.00204 0.00176 -0.00251
Br28 -0.00021 -0.00084 -0.00008
Br29 0.00004 0.00025 0.00041
Br30 -0.00094 -0.00040 -0.00126
Br31 0.00056 0.00080 0.00064
Br32 0.00002 -0.00043 0.00058
Br33 -0.00088 -0.00073 -0.00005
Br34 -0.00041 -0.00027 0.00070
Br35 0.00019 0.00053 0.00012
Br36 0.00008 -0.00022 -0.00013
Te1 0.00210 0.00336 -0.00346
Te2 -0.00314 0.00050 0.00059
Te3 0.00146 0.00053 0.00162
Te4 0.00491 -0.00283 -0.00130
Te5 0.15582 -0.00768 -0.00114
Te6 0.00172 0.00137 -0.00029
Er1 -0.00161 0.00020 -0.00084
Er2 -0.00027 0.00011 0.00129
Er3 0.00313 0.00242 0.00050
Er4 0.00013 -0.00065 -0.00111
Er5 0.00137 -0.00122 -0.00162
Er6 -0.00124 0.00382 -0.00202

Te5 moved by 0.00297 0.01470 0.00001; energy -204815.323602
Cl1 0.00049 -0.00337 0.00062
Cl2 0.00002 0.00141 0.00033
Cl3 -0.00166 0.00098 0.00045
Cl4 -0.00182 -0.00195 0.00111
Cl5 0.00020 -0.00053 0.00175
Cl6 0.00136 -0.00252 -0.00029
Cl7 -0.00051 -0.00186 -0.00002
Cl8 -0.00002 -0.00222 0.00146
K1 0.00023 0.00136 0.00000
K2 0.00152 -0.00738 0.00429
Br1 0.00052 0.00037 0.00085
Br2 -0.00016 0.00158 -0.00018
Br3 -0.00022 -0.00003 0.00025
Br4 0.00092 -0.00004 -0.00049
Br5 -0.00051 0.00132 0.00073
Br6 -0.00036 -0.00213 0.00073
Br7 -0.00094 0.00133 0.00170
Br8 0.00092 -0.00064 0.00069
Br9 0.00078 -0.00091 0.00026
Br10 -0.00007 0.00126 0.00001
Br11 0.00104 0.00194 0.00302
Br12 -0.00098 -0.00002 -0.00267
Br13 0.00056 -0.00047 -0.00135
Br14 -0.00045 0.00004 0.00125
Br15 0.00189 0.01088 -0.01022
Br16 -0.02518 0.03237 -0.00735
Br17 -0.00173 -0.00124 -0.00005
Br18 -0.00009 -0.00002 -0.00025
Br19 -0.00031 -0.00073 -0.00082
Br20 0.00060 0.00714 0.00680
Br21 0.00229 -0.00009 0.00113
Br22 -0.00041 -0.00126 -0.00074
Br23 0.05674 0.11200 0.01127
Br24 0.00070 -0.00034 0.00040
Br25 -0.00107 -0.00121 -0.00034
Br26 -0.01114 0.01524 -0.00016
Br27 -0.00064 -0.00367 -0.00509
Br28 0.00020 -0.00086 0.00042
Br29 0.00010 0.00037 0.00066
Br30 -0.00057 -0.00064 -0.00176
Br31 -0.00212 -0.00126 -0.00028
Br32 0.00094 -0.00071 0.00118
Br33 -0.00021 -0.00046 0.00078
Br34 -0.00032 0.00003 0.00004
Br35 0.00027 0.00123 0.00040
Br36 0.00048 -0.00170 0.00019
Te1 -0.00208 0.00464 -0.00369
Te2 0.00132 0.00111 0.00388
Te3 0.00317 0.00041 0.00681
Te4 0.00094 -0.00311 -0.00628
Te5 -0.02460 -0.16983 -0.00178
Te6 0.00231 0.00279 0.00064
Er1 -0.00065 -0.00206 -0.00252
Er2 -0.00091 0.00370 0.00127
Er3 -0.00151 0.00713 -0.00214
Er4 -0.00032 -0.00131 -0.00163
Er5 0.00147 -0.00235 -0.00166
Er6 -0.00040 0.00629 -0.00361

Te5 moved by -0.00297 -0.01470 -0.00001; energy -204815.323643
Cl1 -0.00078 0.00116 0.00019
Cl2 -0.00045 -0.00059 0.00016
Cl3 -0.00085 -0.00023 -0.00082
Cl4 0.00021 0.00213 0.00071
Cl5 0.00179 0.00226 0.00080
Cl6 -0.00002 0.00207 -0.00060
Cl7 -0.00156 -0.00013 0.00170
Cl8 -0.00046 0.00222 -0.00041
K1 0.00027 -0.00078 -0.00014
K2 -0.00109 0.00658 -0.00400
Br1 0.00123 -0.00063 0.00030
Br2 -0.00054 0.00015 -0.00025
Br3 -0.00034 0.00016 0.00110
Br4 -0.00045 -0.00079 0.00054
Br5 -0.00002 0.00011 -0.00098
Br6 0.00038 0.00066 0.00027
Br7 0.00083 -0.00067 0.00050
Br8 0.00067 0.00016 -0.00010
Br9 0.00131 0.00072 0.00060
Br10 -0.00130 -0.00173 0.00088
Br11 -0.00158 -0.00123 -0.00469
Br12 0.00050 0.00000 0.00151
Br13 0.00006 -0.00055 0.00105
Br14 0.00071 -0.00088 -0.00196
Br15 -0.00248 -0.01091 0.01211
Br16 0.02468 -0.03029 0.00778
Br17 -0.00048 0.00021 0.00012
Br18 -0.00010 0.00018 0.00005
Br19 -0.00075 0.00170 0.00083
Br20 -0.00139 -0.00901 -0.00567
Br21 -0.00055 0.00016 -0.00095
Br22 0.00224 0.00038 0.00026
Br23 -0.05464 -0.10512 -0.00866
Br24 -0.00007 0.00138 0.00058
Br25 0.00051 0.00016 -0.00023
Br26 0.01008 -0.01601 -0.00071
Br27 -0.00041 0.00582 0.00204
Br28 -0.00175 -0.00161 -0.00229
Br29 0.00067 0.00017 -0.00127
Br30 -0.00004 0.00076 0.00063
Br31 0.00145 0.00264 0.00112
Br32 -0.00150 0.00032 -0.00079
Br33 -0.00112 -0.00188 -0.00092
Br34 -0.00098 0.00169 0.00037
Br35 0.00015 -0.00089 -0.00124
Br36 -0.00047 0.00289 -0.00090
Te1 0.00105 -0.00222 0.00420
Te2 -0.00436 -0.00178 -0.00369
Te3 0.00039 -0.00278 -0.00658
Te4 0.00454 0.00528 0.00845
Te5 0.02420 0.16182 -0.00407
Te6 0.00067 -0.00176 -0.00079
Er1 -0.00066 0.00224 0.00320
Er2 -0.00136 -0.00550 0.00157
Er3 0.00270 -0.00767 -0.00088
Er4 0.00028 0.00294 0.00060
Er5 0.00109 0.00246 -0.00023
Er6 -0.00011 -0.00594 -0.00036

Te5 moved by 0.00295 0.00002 0.01471; energy -204815.323634
Cl1 0.00086 -0.00124 0.00151
Cl2 -0.00161 -0.00052 -0.00176
Cl3 -0.00004 -0.00015 -0.00553
Cl4 -0.00128 -0.00066 0.00236
Cl5 0.00078 0.00088 0.00354
Cl6 0.00139 0.00140 0.00118
Cl7 -0.00188 -0.00181 0.00229
Cl8 -0.00039 0.00013 0.00150
K1 0.00033 0.00032 0.00092
K2 0.00248 0.00370 -0.00176
Br1 0.00154 -0.00061 -0.00252
Br2 -0.00155 0.00068 -0.00213
Br3 -0.00011 -0.00172 0.00152
Br4 -0.00055 -0.00153 0.00081
Br5 -0.00138 0.00182 -0.00038
Br6 0.00037 0.00095 0.00047
Br7 0.00169 0.00000 -0.00292
Br8 0.00073 0.00196 0.00004
Br9 0.00199 -0.00097 0.00085
Br10 0.00097 0.00017 -0.00282
Br11 0.00077 0.00154 -0.00235
Br12 -0.00087 -0.00059 -0.00194
Br13 0.00088 -0.00076 -0.00080
Br14 -0.00012 -0.00043 -0.00003
Br15 -0.01045 -0.00773 0.10886
Br16 0.01195 -0.01001 0.01677
Br17 -0.00104 -0.00048 -0.00061
Br18 0.00052 -0.00017 -0.00359
Br19 -0.00001 -0.00187 -0.00378
Br20 0.00507 0.01043 0.00732
Br21 -0.00049 0.00097 -0.00120
Br22 0.00040 -0.00079 -0.00015
Br23 0.01247 0.01928 0.01260
Br24 0.00000 0.00100 -0.00022
Br25 -0.00056 -0.00052 -0.00111
Br26 0.01211 -0.00781 0.01030
Br27 0.00117 -0.00276 0.00003
Br28 -0.00255 -0.00130 -0.00453
Br29 -0.00019 0.00088 -0.00118
Br30 -0.00011 0.00009 0.00012
Br31 -0.00015 0.00079 0.00107
Br32 -0.00078 0.00071 -0.00041
Br33 0.00211 0.00640 -0.00164
Br34 -0.00202 -0.00248 -0.00090
Br35 0.00078 -0.00039 -0.00284
Br36 -0.00017 0.00046 0.00068
Te1 0.00055 -0.00364 0.00067
Te2 -0.00241 0.00363 0.00039
Te3 0.00305 0.00781 0.00417
Te4 -0.00107 -0.01968 0.01232
Te5 -0.03011 0.00167 -0.16039
Te6 0.00163 -0.00039 0.00720
Er1 -0.00056 -0.00296 0.00446
Er2 -0.00187 -0.00081 -0.00031
Er3 -0.00244 0.00256 -0.00747
Er4 0.00086 0.00307 0.00867
Er5 -0.00067 0.00248 0.00856
Er6 0.00001 -0.00094 -0.00591

Te5 moved by -0.00295 -0.00002 -0.01471; energy -204815.323654
Cl1 -0.00114 -0.00099 -0.00070
Cl2 0.00118 0.00134 0.00224
Cl3 -0.00247 0.00090 0.00514
Cl4 -0.00033 0.00082 -0.00053
Cl5 0.00121 0.00085 -0.00097
Cl6 -0.00004 -0.00185 -0.00206
Cl7 -0.00016 -0.00018 -0.00063
Cl8 -0.00010 -0.00012 -0.00045
K1 0.00017 0.00026 -0.00105
K2 -0.00204 -0.00442 0.00199
Br1 0.00021 0.00034 0.00366
Br2 0.00085 0.00105 0.00170
Br3 -0.00043 0.00180 -0.00017
Br4 0.00104 0.00072 -0.00077
Br5 0.00085 -0.00037 0.00012
Br6 -0.00036 -0.00243 0.00053
Br7 -0.00179 0.00066 0.00511
Br8 0.00086 -0.00247 0.00054
Br9 0.00012 0.00079 0.00001
Br10 -0.00233 -0.00065 0.00368
Br11 -0.00125 -0.00078 0.00067
Br12 0.00038 0.00058 0.00076
Br13 -0.00025 -0.00026 0.00051
Br14 0.00039 -0.00041 -0.00071
Br15 0.01122 0.00811 -0.11505
Br16 -0.01197 0.01216 -0.01616
Br17 -0.00117 -0.00055 0.00068
Br18 -0.00071 0.00033 0.00338
Br19 -0.00105 0.00284 0.00379
Br20 -0.00568 -0.01202 -0.00474
Br21 0.00222 -0.00093 0.00137
Br22 0.00142 -0.00009 -0.00033
Br23 -0.01475 -0.01958 -0.01147
Br24 0.00064 0.00004 0.00119
Br25 0.00000 -0.00052 0.00053
Br26 -0.01337 0.00692 -0.01128
Br27 -0.00222 0.00489 -0.00314
Br28 0.00100 -0.00116 0.00265
Br29 0.00097 -0.00034 0.00056
Br30 -0.00051 0.00004 -0.00123
Br31 -0.00050 0.00061 -0.00021
Br32 0.00021 -0.00111 0.00079
Br33 -0.00342 -0.00868 0.00152
Br34 0.00067 0.00430 0.00134
Br35 -0.00036 0.00072 0.00199
Br36 0.00019 0.00073 -0.00138
Te1 -0.00157 0.00609 -0.00011
Te2 -0.00065 -0.00428 -0.00024
Te3 0.00056 -0.01028 -0.00386
Te4 0.00650 0.02165 -0.01012
Te5 0.03227 -0.00316 0.16265
Te6 0.00134 0.00142 -0.00732
Er1 -0.00075 0.00317 -0.00378
Er2 -0.00042 -0.00100 0.00313
Er3 0.00357 -0.00302 0.00443
Er4 -0.00090 -0.00143 -0.00967
Er5 0.00321 -0.00234 -0.01043
Er6 -0.00051 0.00129 0.00192

Te6 moved by 0.01500 0.00000 0.00004; energy -204815.323726
Cl1 -0.00037 -0.00065 0.00023
Cl2 0.00018 -0.00085 0.00066
Cl3 -0.00112 -0.00004 0.00032
Cl4 -0.00065 0.00040 0.00122
Cl5 0.00129 0.00127 0.00118
Cl6 0.00050 0.00024 -0.00051
Cl7 -0.00031 -0.00036 0.00048
Cl8 -0.00011 0.00029 -0.00046
K1 0.00763 -0.00439 -0.00107
K2 0.00025 0.00016 0.00019
Br1 0.00097 -0.00044 0.00057
Br2 -0.00039 -0.00241 0.00023
Br3 0.00034 -0.00114 0.00040
Br4 0.00125 0.00054 -0.00072
Br5 -0.00056 0.00057 0.00008
Br6 -0.00014 -0.00134 0.00071
Br7 -0.00013 0.00009 0.00175
Br8 0.00064 -0.00068 0.00029
Br9 0.00085 -0.00098 -0.00003
Br10 -0.00069 -0.00126 -0.00010
Br11 -0.00010 0.00015 -0.00024
Br12 0.00159 0.00186 -0.00073
Br13 0.00140 -0.00024 -0.00273
Br14 -0.00005 -0.00038 -0.00016
Br15 -0.00022 -0.00001 0.00047
Br16 0.00027 0.00077 0.00022
Br17 0.03317 0.02610 0.00803
Br18 0.01381 0.00060 -0.01460
Br19 0.00574 0.00344 0.00527
Br20 -0.00038 -0.00135 0.00072
Br21 0.00079 0.00000 0.00005
Br22 0.00124 -0.00044 -0.00030
Br23 -0.00134 -0.00053 0.00067
Br24 0.03766 -0.04844 0.00685
Br25 0.05503 0.02875 -0.00175
Br26 -0.00045 -0.00067 -0.00049
Br27 -0.00118 0.00145 -0.00246
Br28 0.00054 -0.00048 -0.00010
Br29 0.00121 -0.00037 0.00067
Br30 0.00008 0.00008 -0.00126
Br31 -0.00064 0.00048 0.00004
Br32 -0.00124 -0.00007 -0.00011
Br33 -0.00097 -0.00219 -0.00047
Br34 -0.00047 0.00126 0.00011
Br35 0.00015 -0.00080 -0.00077
Br36 0.00003 0.00092 -0.00087
Te1 0.00130 0.00211 -0.00056
Te2 -0.00400 0.00151 0.00394
Te3 0.00029 -0.00500 0.00232
Te4 0.00328 0.00246 -0.00028
Te5 0.00154 0.00042 -0.00181
Te6 -0.15522 -0.00480 -0.00238
Er1 -0.00178 0.00138 0.00056
Er2 -0.00035 -0.00076 0.00250
Er3 0.00053 -0.00180 -0.00101
Er4 -0.00258 0.00294 -0.00254
Er5 0.00220 0.00381 -0.00091
Er6 -0.00033 -0.00116 -0.00131

Te6 moved by -0.01500 0.00000 -0.00004; energy -204815.323687
Cl1 0.00008 -0.00157 0.00058
Cl2 -0.00060 0.00167 -0.00016
Cl3 -0.00139 0.00079 -0.00069
Cl4 -0.00097 -0.00024 0.00060
Cl5 0.00069 0.00046 0.00139
Cl6 0.00085 -0.00068 -0.00038
Cl7 -0.00173 -0.00164 0.00116
Cl8 -0.00037 -0.00031 0.00150
K1 -0.00713 0.00494 0.00102
K2 0.00016 -0.00092 0.00009
Br1 0.00078 0.00017 0.00058
Br2 -0.00032 0.00410 -0.00066
Br3 -0.00091 0.00127 0.00096
Br4 -0.00075 -0.00136 0.00074
Br5 0.00002 0.00087 -0.00032
Br6 0.00015 -0.00013 0.00029
Br7 0.00002 0.00057 0.00046
Br8 0.00094 0.00019 0.00029
Br9 0.00126 0.00080 0.00090
Br10 -0.00069 0.00077 0.00100
Br11 -0.00039 0.00057 -0.00143
Br12 -0.00213 -0.00190 -0.00049
Br13 -0.00078 -0.00076 0.00246
Br14 0.00031 -0.00045 -0.00056
Br15 -0.00032 0.00004 0.00090
Br16 -0.00018 0.00129 0.00025
Br17 -0.03791 -0.02902 -0.00816
Br18 -0.01414 -0.00043 0.01481
Br19 -0.00685 -0.00242 -0.00526
Br20 -0.00037 -0.00043 0.00050
Br21 0.00094 0.00007 0.00010
Br22 0.00057 -0.00045 -0.00018
Br23 -0.00093 0.00022 0.00066
Br24 -0.03641 0.04759 -0.00558
Br25 -0.05240 -0.02782 0.00141
Br26 -0.00089 -0.00017 -0.00045
Br27 0.00014 0.00066 -0.00062
Br28 -0.00207 -0.00197 -0.00177
Br29 -0.00044 0.00092 -0.00130
Br30 -0.00070 0.00004 0.00014
Br31 -0.00002 0.00092 0.00081
Br32 0.00068 -0.00033 0.00050
Br33 -0.00037 -0.00013 0.00035
Br34 -0.00083 0.00050 0.00029
Br35 0.00026 0.00112 -0.00007
Br36 -0.00001 0.00027 0.00016
Te1 -0.00232 0.00033 0.00109
Te2 0.00099 -0.00217 -0.00378
Te3 0.00331 0.00251 -0.00198
Te4 0.00220 -0.00033 0.00240
Te5 0.00201 -0.00135 -0.00223
Te6 0.15712 0.00765 0.00140
Er1 0.00048 -0.00115 0.00013
Er2 -0.00194 -0.00102 0.00033
Er3 0.00058 0.00133 -0.00202
Er4 0.00252 -0.00131 0.00150
Er5 0.00038 -0.00367 -0.00100
Er6 -0.00018 0.00152 -0.00266

Te6 moved by 0.00297 0.01470 0.00001; energy -204815.323599
Cl1 -0.00046 0.00006 0.00023
Cl2 -0.00067 -0.00228 0.00029
Cl3 -0.00022 -0.00169 -0.00019
Cl4 -0.00037 0.00081 0.00033
Cl5 0.00148 0.00161 0.00103
Cl6 0.00040 0.00070 -0.00051
Cl7 -0.00006 0.00023 0.00010
Cl8 -0.00065 0.00158 0.00005
K1 0.00210 -0.00836 -0.00387
K2 0.00025 0.00085 0.00009
Br1 0.00163 -0.00143 0.00008
Br2 -0.00090 -0.00243 -0.00010
Br3 0.00033 -0.00173 0.00031
Br4 0.00085 0.00056 -0.00103
Br5 -0.00118 0.00119 0.00036
Br6 -0.00008 -0.00091 0.00100
Br7 -0.00058 -0.00044 0.00215
Br8 0.00101 -0.00126 0.00046
Br9 0.00097 -0.00067 -0.00009
Br10 -0.00094 -0.00274 -0.00058
Br11 0.00046 0.00028 0.00136
Br12 -0.00062 0.00237 -0.00397
Br13 0.00128 0.00004 -0.00273
Br14 -0.00017 -0.00039 0.00096
Br15 -0.00025 -0.00011 0.00071
Br16 0.00075 0.00022 0.00034
Br17 0.03813 0.04240 0.00954
Br18 0.00343 0.01099 0.00523
Br19 0.00096 0.00917 -0.00400
Br20 -0.00056 -0.00225 0.00146
Br21 0.00216 -0.00081 0.00055
Br22 -0.00034 -0.00041 -0.00126
Br23 -0.00159 -0.00114 0.00076
Br24 -0.04106 0.08902 -0.00700
Br25 0.03174 0.02563 -0.00187
Br26 0.00015 -0.00121 -0.00044
Br27 -0.00179 0.00156 -0.00318
Br28 -0.00030 -0.00574 0.00275
Br29 0.00097 -0.00076 0.00143
Br30 0.00013 0.00018 -0.00175
Br31 -0.00159 0.00012 -0.00069
Br32 0.00117 -0.00223 0.00074
Br33 -0.00108 -0.00234 -0.00004
Br34 -0.00106 0.00174 -0.00064
Br35 -0.00033 -0.00269 -0.00111
Br36 -0.00002 0.00170 -0.00135
Te1 -0.00268 0.00300 -0.00394
Te2 -0.00100 0.00352 0.00553
Te3 0.00324 -0.00670 0.00757
Te4 0.00204 0.00289 -0.00562
Te5 0.00090 0.00215 -0.00273
Te6 -0.03680 -0.16661 -0.00012
Er1 -0.00129 0.00542 0.00041
Er2 -0.00101 -0.00301 0.00445
Er3 0.00100 -0.00307 -0.00033
Er4 0.00082 0.00869 -0.00069
Er5 0.00187 0.00756 0.00057
Er6 -0.00057 -0.00285 -0.00100

Te6 moved by -0.00297 -0.01470 -0.00001; energy -204815.323556
Cl1 0.00018 -0.00229 0.00058
Cl2 0.00024 0.00310 0.00020
Cl3 -0.00229 0.00243 -0.00018
Cl4 -0.00125 -0.00065 0.00150
Cl5 0.00050 0.00012 0.00154
Cl6 0.00095 -0.00114 -0.00038
Cl7 -0.00199 -0.00223 0.00155
Cl8 0.00017 -0.00160 0.00099
K1 -0.00161 0.00897 0.00376
K2 0.00016 -0.00161 0.00018
Br1 0.00011 0.00116 0.00106
Br2 0.00019 0.00416 -0.00034
Br3 -0.00090 0.00185 0.00105
Br4 -0.00035 -0.00139 0.00106
Br5 0.00064 0.00025 -0.00060
Br6 0.00010 -0.00056 0.00000
Br7 0.00046 0.00110 0.00006
Br8 0.00057 0.00076 0.00012
Br9 0.00114 0.00048 0.00097
Br10 -0.00044 0.00225 0.00148
Br11 -0.00095 0.00045 -0.00303
Br12 0.00008 -0.00240 0.00279
Br13 -0.00067 -0.00105 0.00246
Br14 0.00043 -0.00044 -0.00169
Br15 -0.00028 0.00014 0.00066
Br16 -0.00065 0.00184 0.00013
Br17 -0.04260 -0.04450 -0.00969
Br18 -0.00365 -0.01082 -0.00490
Br19 -0.00203 -0.00813 0.00397
Br20 -0.00018 0.00047 -0.00024
Br21 -0.00043 0.00088 -0.00040
Br22 0.00216 -0.00047 0.00081
Br23 -0.00067 0.00084 0.00057
Br24 0.04466 -0.09222 0.00879
Br25 -0.03031 -0.02599 0.00146
Br26 -0.00149 0.00036 -0.00050
Br27 0.00075 0.00055 0.00011
Br28 -0.00123 0.00325 -0.00459
Br29 -0.00020 0.00131 -0.00206
Br30 -0.00075 -0.00005 0.00063
Br31 0.00094 0.00128 0.00155
Br32 -0.00174 0.00185 -0.00037
Br33 -0.00025 0.00004 -0.00009
Br34 -0.00025 0.00004 0.00105
Br35 0.00074 0.00302 0.00027
Br36 0.00004 -0.00052 0.00064
Te1 0.00166 -0.00056 0.00449
Te2 -0.00204 -0.00418 -0.00539
Te3 0.00035 0.00423 -0.00725
Te4 0.00340 -0.00080 0.00770
Te5 0.00266 -0.00309 -0.00133
Te6 0.03716 0.17215 -0.00133
Er1 -0.00001 -0.00521 0.00029
Er2 -0.00128 0.00124 -0.00163
Er3 0.00012 0.00260 -0.00272
Er4 -0.00083 -0.00701 -0.00033
Er5 0.00068 -0.00744 -0.00247
Er6 0.00007 0.00321 -0.00298

Te6 moved by 0.00295 0.00002 0.01471; energy -204815.323665
Cl1 -0.00141 -0.00020 -0.00136
Cl2 0.00083 0.00050 0.00142
Cl3 -0.00175 0.00099 0.00131
Cl4 0.00023 0.00050 -0.00446
Cl5 0.00168 0.00125 -0.00195
Cl6 -0.00051 -0.00001 -0.00243
Cl7 0.00053 -0.00070 -0.00321
Cl8 0.00134 -0.00021 -0.00381
K1 0.00244 -0.00327 -0.00149
K2 0.00031 -0.00033 0.00120
Br1 0.00074 -0.00002 0.00261
Br2 0.00047 -0.00053 0.00124
Br3 0.00011 -0.00177 0.00061
Br4 -0.00073 -0.00161 -0.00049
Br5 -0.00136 0.00203 0.00061
Br6 0.00020 0.00124 0.00146
Br7 -0.00114 0.00122 0.00259
Br8 0.00175 0.00073 0.00072
Br9 0.00089 -0.00262 0.00004
Br10 -0.00079 -0.00017 0.00118
Br11 -0.00104 0.00100 -0.00236
Br12 0.00051 -0.00134 -0.00203
Br13 0.00001 -0.00053 0.00032
Br14 0.00075 -0.00010 -0.00103
Br15 0.00044 0.00016 -0.00266
Br16 0.00004 0.00103 -0.00044
Br17 0.00999 0.00990 0.01575
Br18 -0.00782 0.00735 0.10994
Br19 0.00509 -0.01104 0.00535
Br20 0.00008 0.00142 -0.00314
Br21 0.00027 0.00043 0.00014
Br22 -0.00052 -0.00166 -0.00159
Br23 -0.00145 -0.00063 -0.00004
Br24 0.01426 -0.01926 0.01225
Br25 0.01145 0.00613 0.01011
Br26 -0.00098 -0.00046 -0.00129
Br27 -0.00246 0.00089 -0.00509
Br28 0.00082 0.00267 0.00057
Br29 0.00063 0.00022 0.00044
Br30 -0.00090 -0.00052 -0.00150
Br31 -0.00093 -0.00024 -0.00029
Br32 -0.00016 -0.00028 0.00093
Br33 -0.00174 0.00265 -0.00113
Br34 0.00196 -0.00662 -0.00125
Br35 0.00006 0.00033 0.00056
Br36 0.00051 0.00128 -0.00289
Te1 -0.00133 -0.00302 0.00052
Te2 -0.00038 0.00515 0.00057
Te3 -0.00197 0.01971 0.01181
Te4 0.00460 -0.00847 0.00502
Te5 0.00192 0.00039 0.00524
Te6 -0.03129 0.00026 -0.15779
Er1 -0.00146 -0.00021 -0.00131
Er2 -0.00083 0.00201 0.00633
Er3 0.00158 -0.00216 0.00734
Er4 -0.00284 -0.00230 -0.00629
Er5 0.00137 0.00106 -0.00454
Er6 -0.00205 -0.00223 0.00770

Te6 moved by -0.00295 -0.00002 -0.01471; energy -204815.323628
Cl1 0.00112 -0.00202 0.00216
Cl2 -0.00126 0.00032 -0.00092
Cl3 -0.00076 -0.00024 -0.00168
Cl4 -0.00184 -0.00034 0.00627
Cl5 0.00031 0.00048 0.00452
Cl6 0.00185 -0.00043 0.00154
Cl7 -0.00257 -0.00130 0.00485
Cl8 -0.00182 0.00021 0.00484
K1 -0.00193 0.00381 0.00130
K2 0.00011 -0.00044 -0.00092
Br1 0.00101 -0.00025 -0.00146
Br2 -0.00116 0.00226 -0.00167
Br3 -0.00068 0.00190 0.00074
Br4 0.00121 0.00077 0.00053
Br5 0.00084 -0.00061 -0.00086
Br6 -0.00017 -0.00268 -0.00046
Br7 0.00104 -0.00056 -0.00039
Br8 -0.00016 -0.00122 -0.00013
Br9 0.00122 0.00246 0.00083
Br10 -0.00060 -0.00033 -0.00027
Br11 0.00055 -0.00027 0.00067
Br12 -0.00099 0.00129 0.00086
Br13 0.00062 -0.00048 -0.00063
Br14 -0.00049 -0.00073 0.00032
Br15 -0.00097 -0.00014 0.00401
Br16 0.00006 0.00101 0.00090
Br17 -0.01224 -0.01097 -0.01554
Br18 0.00872 -0.00751 -0.11797
Br19 -0.00601 0.01183 -0.00402
Br20 -0.00082 -0.00320 0.00434
Br21 0.00146 -0.00036 0.00001
Br22 0.00235 0.00081 0.00113
Br23 -0.00082 0.00031 0.00137
Br24 -0.01363 0.02029 -0.01148
Br25 -0.01198 -0.00716 -0.01070
Br26 -0.00036 -0.00039 0.00035
Br27 0.00140 0.00122 0.00200
Br28 -0.00236 -0.00515 -0.00248
Br29 0.00014 0.00032 -0.00104
Br30 0.00029 0.00065 0.00037
Br31 0.00027 0.00165 0.00114
Br32 -0.00040 -0.00012 -0.00054
Br33 0.00038 -0.00503 0.00103
Br34 -0.00325 0.00835 0.00166
Br35 0.00035 -0.00001 -0.00140
Br36 -0.00049 -0.00009 0.00217
Te1 0.00030 0.00542 -0.00002
Te2 -0.00267 -0.00584 -0.00036
Te3 0.00553 -0.02197 -0.01144
Te4 0.00087 0.01064 -0.00287
Te5 0.00162 -0.00131 -0.00927
Te6 0.03304 0.00125 0.16425
Er1 0.00015 0.00044 0.00198
Er2 -0.00146 -0.00381 -0.00351
Er3 -0.00046 0.00167 -0.01035
Er4 0.00281 0.00391 0.00526
Er5 0.00118 -0.00094 0.00263
Er6 0.00154 0.00257 -0.01166

Er1 moved by 0.01500 0.00000 0.00004; energy -204815.323929
Cl1 -0.00027 -0.00107 0.00035
Cl2 0.00006 0.00041 -0.00035
Cl3 -0.00095 0.00100 -0.00049
Cl4 -0.00086 -0.00003 0.00057
Cl5 0.00103 0.00091 0.00114
Cl6 0.00059 -0.00019 -0.00053
Cl7 -0.00103 -0.00115 0.00071
Cl8 -0.00028 0.00017 0.00045
K1 0.00070 0.00061 -0.00066
K2 0.00014 -0.00034 0.00021
Br1 0.00115 0.00029 0.00055
Br2 -0.00015 0.00107 -0.00093
Br3 -0.00009 -0.00026 0.00072
Br4 0.00000 -0.00036 0.00012
Br5 -0.00025 0.00070 -0.00013
Br6 -0.00265 -0.00640 0.00078
Br7 -0.00006 0.00030 0.00103
Br8 0.03126 -0.02901 0.01867
Br9 0.00110 -0.00009 0.00045
Br10 0.01339 0.02164 -0.00191
Br11 -0.00025 0.00035 -0.00085
Br12 -0.00023 -0.00003 -0.00055
Br13 0.00118 -0.00044 0.00032
Br14 -0.00242 -0.00075 0.00490
Br15 -0.00003 0.00026 0.00039
Br16 -0.00059 0.00151 -0.00015
Br17 -0.00051 0.00022 -0.00007
Br18 -0.00004 0.00008 0.00016
Br19 -0.00049 0.00014 0.00044
Br20 -0.00040 -0.00095 0.00083
Br21 0.00067 0.00285 -0.01316
Br22 0.00108 -0.00033 0.00000
Br23 -0.00139 -0.00051 0.00063
Br24 0.00074 0.00049 0.00030
Br25 -0.00011 -0.00043 -0.00021
Br26 -0.00081 -0.00039 -0.00054
Br27 -0.00050 0.00095 -0.00156
Br28 -0.00076 -0.00115 -0.00087
Br29 0.03395 -0.01919 0.02598
Br30 0.00004 0.00019 -0.00060
Br31 -0.00026 0.00069 0.00039
Br32 -0.00036 0.01344 -0.00084
Br33 -0.00064 -0.00116 -0.00007
Br34 -0.00082 0.00079 0.00020
Br35 0.01283 0.00312 -0.02050
Br36 -0.00010 0.00088 -0.00031
Te1 0.04489 0.01149 -0.00784
Te2 -0.00271 -0.00002 0.00033
Te3 0.00222 -0.00091 0.00002
Te4 0.00265 0.00112 0.00107
Te5 0.00273 -0.00066 -0.00210
Te6 0.00037 0.00009 -0.00067
Er1 -0.12574 0.00760 -0.00917
Er2 -0.00120 -0.00115 0.00107
Er3 0.00066 -0.00013 -0.00111
Er4 0.00110 0.00081 -0.00057
Er5 -0.00731 -0.00676 0.00541
Er6 -0.00024 -0.00030 -0.00143

Er1 moved by -0.01500 0.00000 -0.00004; energy -204815.323947
Cl1 -0.00001 -0.00116 0.00046
Cl2 -0.00049 0.00042 0.00083
Cl3 -0.00155 -0.00026 0.00010
Cl4 -0.00076 0.00019 0.00126
Cl5 0.00095 0.00082 0.00142
Cl6 0.00076 -0.00026 -0.00036
Cl7 -0.00101 -0.00085 0.00095
Cl8 -0.00021 -0.00017 0.00059
K1 -0.00020 -0.00003 0.00052
K2 0.00027 -0.00042 0.00007
Br1 0.00060 -0.00056 0.00060
Br2 -0.00055 0.00065 0.00049
Br3 -0.00048 0.00039 0.00064
Br4 0.00047 -0.00046 -0.00008
Br5 -0.00028 0.00073 -0.00012
Br6 0.00268 0.00493 0.00021
Br7 -0.00004 0.00036 0.00117
Br8 -0.02765 0.02720 -0.01671
Br9 0.00100 -0.00009 0.00041
Br10 -0.01473 -0.02252 0.00277
Br11 -0.00024 0.00037 -0.00083
Br12 -0.00026 0.00002 -0.00062
Br13 -0.00057 -0.00058 -0.00061
Br14 0.00267 -0.00008 -0.00560
Br15 -0.00050 -0.00023 0.00097
Br16 0.00067 0.00055 0.00061
Br17 -0.00171 -0.00126 0.00014
Br18 -0.00015 0.00008 -0.00036
Br19 -0.00057 0.00083 -0.00043
Br20 -0.00034 -0.00083 0.00038
Br21 0.00109 -0.00275 0.01356
Br22 0.00074 -0.00055 -0.00049
Br23 -0.00088 0.00020 0.00069
Br24 -0.00011 0.00054 0.00068
Br25 -0.00046 -0.00062 -0.00036
Br26 -0.00053 -0.00045 -0.00040
Br27 -0.00054 0.00116 -0.00152
Br28 -0.00079 -0.00132 -0.00100
Br29 -0.03558 0.02124 -0.02793
Br30 -0.00065 -0.00006 -0.00053
Br31 -0.00039 0.00071 0.00046
Br32 -0.00022 -0.01355 0.00128
Br33 -0.00067 -0.00114 -0.00007
Br34 -0.00047 0.00095 0.00020
Br35 -0.01247 -0.00283 0.01933
Br36 0.00012 0.00031 -0.00041
Te1 -0.04590 -0.00883 0.00863
Te2 -0.00032 -0.00066 -0.00016
Te3 0.00137 -0.00150 0.00027
Te4 0.00280 0.00101 0.00108
Te5 0.00083 -0.00027 -0.00194
Te6 0.00262 0.00095 0.00052
Er1 0.12482 -0.00776 0.00958
Er2 -0.00108 -0.00065 0.00177
Er3 0.00046 -0.00033 -0.00193
Er4 -0.00114 0.00082 -0.00046
Er5 0.00986 0.00697 -0.00724
Er6 -0.00026 0.00066 -0.00255

Er1 moved by 0.00297 0.01470 0.00001; energy -204815.323897
Cl1 -0.00018 -0.00218 0.00010
Cl2 -0.00185 0.00054 -0.00261
Cl3 0.00052 0.00012 -0.00327
Cl4 -0.00103 -0.00069 0.00042
Cl5 0.00071 0.00034 0.00098
Cl6 0.00073 -0.00105 -0.00066
Cl7 -0.00171 -0.00218 0.00103
Cl8 -0.00018 -0.00018 0.00017
K1 0.00087 0.00339 -0.00079
K2 0.00019 -0.00085 0.00043
Br1 0.00252 -0.00094 -0.00191
Br2 -0.00124 -0.00128 -0.00220
Br3 -0.00063 0.00126 0.00067
Br4 -0.00089 -0.00071 0.00043
Br5 0.00014 0.00038 -0.00039
Br6 0.00099 0.00386 0.00038
Br7 0.00100 -0.00018 -0.00063
Br8 -0.00741 0.01799 -0.00503
Br9 0.00063 0.00032 0.00016
Br10 0.02724 0.05753 -0.00097
Br11 -0.00031 0.00023 -0.00113
Br12 -0.00006 -0.00032 -0.00057
Br13 0.00002 -0.00048 -0.00071
Br14 0.00086 0.00030 -0.00372
Br15 0.00010 0.00124 0.00142
Br16 -0.00063 0.00178 0.00023
Br17 -0.00192 -0.00158 0.00026
Br18 -0.00020 -0.00034 0.00099
Br19 0.00010 -0.00202 -0.00084
Br20 -0.00034 -0.00084 0.00143
Br21 -0.00773 0.00647 -0.00228
Br22 0.00121 -0.00028 -0.00048
Br23 -0.00059 0.00094 0.00089
Br24 0.00168 -0.00176 -0.00035
Br25 -0.00178 -0.00187 -0.00030
Br26 -0.00071 -0.00032 -0.00032
Br27 0.00004 -0.00004 -0.00119
Br28 -0.00153 -0.00288 -0.00169
Br29 -0.01342 0.01105 -0.00917
Br30 -0.00036 0.00013 -0.00113
Br31 -0.00031 0.00113 0.00050
Br32 0.00214 0.04316 -0.00042
Br33 -0.00085 -0.00175 -0.00008
Br34 0.00012 -0.00119 -0.00054
Br35 0.00358 0.00993 -0.00120
Br36 0.00028 0.00029 -0.00103
Te1 0.01775 -0.02447 0.02048
Te2 -0.00116 -0.00259 0.00057
Te3 0.00203 0.00427 0.00052
Te4 0.00243 0.00289 0.00234
Te5 0.00187 -0.00263 -0.00507
Te6 0.00251 0.00550 -0.00077
Er1 -0.01762 -0.12953 -0.01139
Er2 -0.00090 -0.00109 0.00273
Er3 0.00043 0.00262 -0.00138
Er4 0.00043 0.00374 0.00427
Er5 -0.00750 0.00275 0.02360
Er6 -0.00004 0.00206 -0.00078

Er1 moved by -0.00297 -0.01470 -0.00001; energy -204815.323888
Cl1 -0.00011 -0.00004 0.00070
Cl2 0.00143 0.00027 0.00313
Cl3 -0.00304 0.00063 0.00293
Cl4 -0.00059 0.00085 0.00140
Cl5 0.00128 0.00140 0.00158
Cl6 0.00062 0.00061 -0.00022
Cl7 -0.00033 0.00019 0.00063
Cl8 -0.00031 0.00018 0.00088
K1 -0.00037 -0.00281 0.00066
K2 0.00023 0.00009 -0.00015
Br1 -0.00079 0.00067 0.00308
Br2 0.00054 0.00301 0.00177
Br3 0.00006 -0.00113 0.00068
Br4 0.00137 -0.00011 -0.00039
Br5 -0.00067 0.00105 0.00014
Br6 -0.00093 -0.00529 0.00064
Br7 -0.00111 0.00084 0.00284
Br8 0.00886 -0.01828 0.00551
Br9 0.00147 -0.00050 0.00070
Br10 -0.03057 -0.06243 0.00142
Br11 -0.00018 0.00049 -0.00054
Br12 -0.00043 0.00031 -0.00060
Br13 0.00061 -0.00054 0.00041
Br14 -0.00063 -0.00112 0.00303
Br15 -0.00062 -0.00122 -0.00010
Br16 0.00073 0.00027 0.00024
Br17 -0.00029 0.00055 -0.00018
Br18 0.00001 0.00050 -0.00119
Br19 -0.00116 0.00299 0.00085
Br20 -0.00041 -0.00094 -0.00022
Br21 0.00952 -0.00641 0.00205
Br22 0.00062 -0.00061 0.00000
Br23 -0.00168 -0.00125 0.00043
Br24 -0.00103 0.00279 0.00134
Br25 0.00122 0.00082 -0.00027
Br26 -0.00063 -0.00053 -0.00062
Br27 -0.00109 0.00215 -0.00189
Br28 -0.00001 0.00042 -0.00017
Br29 0.01415 -0.01076 0.00859
Br30 -0.00026 0.00000 0.00001
Br31 -0.00035 0.00027 0.00035
Br32 -0.00152 -0.04064 0.00129
Br33 -0.00046 -0.00055 -0.00006
Br34 -0.00142 0.00295 0.00094
Br35 -0.00338 -0.00965 0.00083
Br36 -0.00026 0.00090 0.00032
Te1 -0.01844 0.02661 -0.01989
Te2 -0.00188 0.00192 -0.00038
Te3 0.00156 -0.00670 -0.00022
Te4 0.00302 -0.00077 -0.00021
Te5 0.00168 0.00171 0.00106
Te6 0.00046 -0.00446 0.00062
Er1 0.01698 0.13161 0.01213
Er2 -0.00138 -0.00072 0.00010
Er3 0.00070 -0.00310 -0.00166
Er4 -0.00047 -0.00212 -0.00532
Er5 0.01016 -0.00265 -0.02578
Er6 -0.00047 -0.00172 -0.00321

Er1 moved by 0.00295 0.00002 0.01471; energy -204815.323859
Cl1 -0.00039 -0.00182 -0.00005
Cl2 -0.00196 -0.00235 -0.00056
Cl3 0.00004 -0.00214 -0.00213
Cl4 -0.00105 -0.00047 0.00022
Cl5 0.00091 0.00063 0.00066
Cl6 0.00052 -0.00055 -0.00082
Cl7 -0.00132 -0.00172 0.00096
Cl8 -0.00014 0.00055 -0.00061
K1 0.00036 0.00164 -0.00167
K2 0.00033 -0.00034 0.00158
Br1 0.00257 -0.00237 0.00143
Br2 -0.00186 -0.00238 -0.00027
Br3 -0.00074 0.00080 0.00039
Br4 -0.00040 -0.00068 0.00022
Br5 0.00006 0.00043 -0.00043
Br6 -0.00122 -0.00633 0.00162
Br7 0.00097 -0.00041 -0.00055
Br8 0.02708 -0.02152 0.01893
Br9 0.00033 0.00062 -0.00031
Br10 0.00108 0.00690 0.00828
Br11 -0.00042 0.00024 -0.00172
Br12 0.00002 -0.00007 0.00013
Br13 0.00116 -0.00071 -0.00323
Br14 -0.00145 -0.00065 0.00515
Br15 0.00022 0.00059 -0.00156
Br16 -0.00102 0.00220 -0.00051
Br17 -0.00080 -0.00015 0.00023
Br18 -0.00014 0.00003 0.00077
Br19 -0.00060 -0.00030 0.00136
Br20 -0.00023 -0.00038 -0.00125
Br21 -0.00117 -0.00366 0.03943
Br22 0.00113 -0.00046 -0.00147
Br23 -0.00106 0.00060 0.00060
Br24 0.00019 -0.00019 0.00029
Br25 -0.00036 -0.00063 -0.00004
Br26 -0.00169 0.00033 -0.00089
Br27 -0.00013 0.00092 -0.00116
Br28 -0.00174 -0.00277 -0.00181
Br29 0.01995 -0.01179 0.02605
Br30 0.00066 0.00048 -0.00255
Br31 -0.00125 0.00088 -0.00037
Br32 0.00880 0.00651 0.00720
Br33 -0.00054 -0.00091 -0.00034
Br34 -0.00081 0.00089 0.00040
Br35 -0.02003 -0.00249 0.04756
Br36 0.00058 0.00068 -0.00206
Te1 -0.00194 0.02567 -0.02416
Te2 -0.00174 -0.00224 0.00692
Te3 0.00236 -0.00037 -0.00176
Te4 0.00226 0.00133 0.00395
Te5 0.00311 -0.00360 0.00185
Te6 0.00149 0.00046 -0.00188
Er1 -0.03459 -0.00837 -0.13172
Er2 -0.00153 -0.00230 0.00508
Er3 0.00058 0.00113 -0.00078
Er4 0.00026 0.00589 0.00159
Er5 0.00541 0.02371 0.00353
Er6 -0.00014 0.00100 0.00032

Er1 moved by -0.00295 -0.00002 -0.01471; energy -204815.323848
Cl1 0.00011 -0.00041 0.00086
Cl2 0.00154 0.00320 0.00105
Cl3 -0.00255 0.00289 0.00175
Cl4 -0.00057 0.00062 0.00161
Cl5 0.00108 0.00110 0.00190
Cl6 0.00083 0.00011 -0.00007
Cl7 -0.00073 -0.00027 0.00070
Cl8 -0.00035 -0.00056 0.00166
K1 0.00013 -0.00106 0.00153
K2 0.00009 -0.00042 -0.00131
Br1 -0.00083 0.00211 -0.00029
Br2 0.00117 0.00412 -0.00016
Br3 0.00017 -0.00068 0.00097
Br4 0.00088 -0.00014 -0.00018
Br5 -0.00059 0.00100 0.00018
Br6 0.00125 0.00485 -0.00061
Br7 -0.00108 0.00106 0.00276
Br8 -0.02431 0.02034 -0.01801
Br9 0.00177 -0.00080 0.00117
Br10 -0.00229 -0.00706 -0.00734
Br11 -0.00007 0.00049 0.00004
Br12 -0.00051 0.00006 -0.00130
Br13 -0.00054 -0.00031 0.00294
Br14 0.00167 -0.00017 -0.00581
Br15 -0.00075 -0.00055 0.00292
Br16 0.00111 -0.00014 0.00098
Br17 -0.00142 -0.00088 -0.00016
Br18 -0.00006 0.00013 -0.00097
Br19 -0.00046 0.00127 -0.00135
Br20 -0.00051 -0.00140 0.00247
Br21 0.00201 0.00387 -0.03732
Br22 0.00069 -0.00042 0.00099
Br23 -0.00121 -0.00091 0.00073
Br24 0.00045 0.00122 0.00069
Br25 -0.00021 -0.00042 -0.00053
Br26 0.00034 -0.00118 -0.00005
Br27 -0.00092 0.00119 -0.00191
Br28 0.00020 0.00031 -0.00006
Br29 -0.02002 0.01281 -0.02680
Br30 -0.00128 -0.00035 0.00143
Br31 0.00059 0.00052 0.00123
Br32 -0.00937 -0.00704 -0.00692
Br33 -0.00078 -0.00139 0.00021
Br34 -0.00048 0.00085 0.00000
Br35 0.02185 0.00252 -0.05130
Br36 -0.00056 0.00050 0.00134
Te1 0.00086 -0.02310 0.02446
Te2 -0.00130 0.00157 -0.00676
Te3 0.00122 -0.00204 0.00206
Te4 0.00318 0.00079 -0.00181
Te5 0.00045 0.00267 -0.00590
Te6 0.00149 0.00058 0.00174
Er1 0.03235 0.00878 0.13342
Er2 -0.00075 0.00051 -0.00225
Er3 0.00054 -0.00160 -0.00227
Er4 -0.00031 -0.00428 -0.00261
Er5 -0.00287 -0.02381 -0.00545
Er6 -0.00036 -0.00063 -0.00431

Er2 moved by 0.01500 0.00000 0.00004; energy -204815.323917
Cl1 0.00008 -0.00096 -0.00026
Cl2 -0.00034 0.00035 0.00020
Cl3 -0.00128 0.00045 -0.00051
Cl4 -0.00050 -0.00067 0.00064
Cl5 0.00133 0.00034 0.00138
Cl6 0.00097 -0.00048 -0.00101
Cl7 -0.00104 -0.00093 0.00074
Cl8 0.01377 -0.02165 -0.00231
K1 0.00019 0.00024 0.00001
K2 0.00064 -0.00065 -0.00042
Br1 0.00091 -0.00019 0.00045
Br2 -0.00042 0.00081 -0.00028
Br3 -0.00289 0.00567 0.00111
Br4 0.00024 -0.00040 0.00002
Br5 -0.00048 0.00068 -0.00003
Br6 0.00020 -0.00040 0.00054
Br7 -0.00007 0.00043 0.00100
Br8 0.00084 -0.00026 0.00030
Br9 0.03231 0.02846 0.01978
Br10 -0.00073 -0.00041 0.00041
Br11 -0.00023 0.00037 -0.00078
Br12 -0.00024 0.00001 -0.00059
Br13 -0.00221 -0.00031 0.00536
Br14 0.00112 -0.00046 0.00003
Br15 -0.00023 0.00001 0.00092
Br16 0.00052 0.00044 0.00018
Br17 -0.00160 -0.00090 -0.00032
Br18 0.00018 -0.00008 -0.00035
Br19 -0.00057 0.00055 0.00010
Br20 -0.00036 -0.00060 0.00102
Br21 0.00103 -0.00008 0.00031
Br22 0.00088 -0.00272 -0.01390
Br23 -0.00084 -0.00016 0.00050
Br24 0.00003 0.00095 0.00045
Br25 -0.00040 -0.00054 -0.00040
Br26 -0.00052 -0.00051 -0.00040
Br27 -0.00054 0.00100 -0.00150
Br28 -0.00076 -0.00117 -0.00096
Br29 0.00071 0.00016 -0.00030
Br30 0.03346 0.01864 0.02597
Br31 -0.00032 -0.01224 -0.00108
Br32 -0.00023 -0.00018 0.00013
Br33 -0.00088 -0.00111 -0.00007
Br34 -0.00063 0.00087 0.00019
Br35 0.00009 -0.00013 -0.00036
Br36 0.01313 -0.00223 -0.02172
Te1 -0.00173 0.00087 0.00053
Te2 0.04321 -0.01055 -0.00867
Te3 0.00171 -0.00121 0.00014
Te4 0.00317 0.00089 0.00090
Te5 0.00092 -0.00007 -0.00259
Te6 0.00229 0.00050 0.00010
Er1 -0.00072 0.00037 -0.00003
Er2 -0.12684 -0.00827 -0.00762
Er3 0.00182 -0.00041 -0.00157
Er4 0.00008 0.00081 -0.00014
Er5 0.00129 0.00059 -0.00047
Er6 -0.00948 0.00650 0.00520

Er2 moved by -0.01500 0.00000 -0.00004; energy -204815.323950
Cl1 -0.00038 -0.00128 0.00106
Cl2 -0.00008 0.00048 0.00029
Cl3 -0.00123 0.00031 0.00013
Cl4 -0.00110 0.00084 0.00116
Cl5 0.00067 0.00139 0.00119
Cl6 0.00037 0.00006 0.00011
Cl7 -0.00100 -0.00106 0.00092
Cl8 -0.01415 0.02195 0.00330
K1 0.00031 0.00034 -0.00014
K2 -0.00023 -0.00012 0.00070
Br1 0.00083 -0.00007 0.00069
Br2 -0.00028 0.00092 -0.00015
Br3 0.00234 -0.00556 0.00024
Br4 0.00023 -0.00042 0.00002
Br5 -0.00005 0.00075 -0.00022
Br6 -0.00018 -0.00108 0.00046
Br7 -0.00004 0.00023 0.00121
Br8 0.00074 -0.00023 0.00028
Br9 -0.02811 -0.02736 -0.01750
Br10 -0.00065 -0.00008 0.00049
Br11 -0.00026 0.00035 -0.00090
Br12 -0.00025 -0.00001 -0.00058
Br13 0.00283 -0.00071 -0.00565
Br14 -0.00087 -0.00037 -0.00074
Br15 -0.00030 0.00002 0.00045
Br16 -0.00043 0.00162 0.00029
Br17 -0.00063 -0.00013 0.00039
Br18 -0.00037 0.00024 0.00015
Br19 -0.00049 0.00042 -0.00009
Br20 -0.00039 -0.00118 0.00019
Br21 0.00070 0.00015 -0.00017
Br22 0.00098 0.00180 0.01367
Br23 -0.00142 -0.00014 0.00082
Br24 0.00061 0.00009 0.00053
Br25 -0.00017 -0.00051 -0.00018
Br26 -0.00082 -0.00033 -0.00054
Br27 -0.00051 0.00112 -0.00158
Br28 -0.00078 -0.00129 -0.00091
Br29 0.00006 0.00038 -0.00032
Br30 -0.03650 -0.02001 -0.02845
Br31 -0.00038 0.01338 0.00198
Br32 -0.00034 -0.00022 0.00025
Br33 -0.00043 -0.00119 -0.00007
Br34 -0.00066 0.00088 0.00021
Br35 0.00033 0.00046 -0.00049
Br36 -0.01317 0.00346 0.02065
Te1 0.00074 0.00158 0.00000
Te2 -0.04624 0.00965 0.00911
Te3 0.00187 -0.00121 0.00017
Te4 0.00228 0.00122 0.00123
Te5 0.00264 -0.00087 -0.00145
Te6 0.00070 0.00054 -0.00024
Er1 -0.00059 -0.00015 0.00073
Er2 0.12486 0.00695 0.01016
Er3 -0.00070 -0.00007 -0.00147
Er4 -0.00012 0.00081 -0.00089
Er5 0.00128 -0.00048 -0.00144
Er6 0.00896 -0.00624 -0.00907

Er2 moved by 0.00297 0.01470 0.00001; energy -204815.323772
Cl1 0.00196 -0.00079 0.00323
Cl2 -0.00022 -0.00074 0.00054
Cl3 -0.00098 -0.00034 0.00015
Cl4 -0.00275 -0.00032 0.00430
Cl5 -0.00126 -0.00058 0.00396
Cl6 0.00197 -0.00254 0.00153
Cl7 -0.00207 -0.00150 0.00278
Cl8 -0.02507 0.06213 0.00057
K1 0.00024 -0.00016 -0.00043
K2 -0.00023 0.00262 0.00069
Br1 0.00116 -0.00060 0.00076
Br2 -0.00042 0.00010 -0.00003
Br3 -0.00219 0.00660 0.00109
Br4 -0.00005 -0.00065 0.00023
Br5 0.00098 0.00032 -0.00065
Br6 0.00043 0.00062 0.00055
Br7 0.00085 -0.00080 0.00072
Br8 0.00123 0.00016 0.00057
Br9 0.02080 0.02852 0.01297
Br10 -0.00076 -0.00045 0.00072
Br11 -0.00046 0.00004 -0.00086
Br12 -0.00017 -0.00011 -0.00026
Br13 -0.00143 0.00011 0.00530
Br14 0.00086 -0.00038 0.00034
Br15 -0.00015 -0.00043 -0.00015
Br16 0.00096 -0.00018 0.00002
Br17 -0.00064 0.00008 -0.00014
Br18 -0.00045 0.00101 -0.00141
Br19 -0.00055 0.00061 -0.00041
Br20 -0.00090 -0.00325 0.00159
Br21 0.00064 0.00014 0.00040
Br22 0.00982 0.00491 -0.00507
Br23 -0.00229 -0.00231 0.00141
Br24 -0.00033 0.00175 0.00029
Br25 -0.00022 -0.00037 -0.00043
Br26 0.00070 -0.00173 -0.00042
Br27 0.00034 -0.00064 -0.00076
Br28 -0.00137 -0.00224 -0.00141
Br29 0.00055 0.00029 0.00029
Br30 0.02634 0.01795 0.01832
Br31 -0.00076 0.03395 0.00220
Br32 -0.00027 0.00023 0.00010
Br33 -0.00162 -0.00336 0.00083
Br34 -0.00048 0.00038 0.00025
Br35 -0.00010 -0.00028 0.00028
Br36 0.00094 0.00966 -0.00587
Te1 -0.00143 -0.00119 -0.00015
Te2 -0.00160 -0.02847 -0.02343
Te3 0.00187 0.00032 -0.00128
Te4 0.00235 0.00676 0.00088
Te5 0.00061 0.00441 -0.00185
Te6 0.00177 -0.00165 0.00286
Er1 -0.00091 0.00003 -0.00109
Er2 -0.03286 -0.14294 0.01278
Er3 0.00039 0.00299 -0.00662
Er4 0.00007 0.00353 -0.00030
Er5 0.00105 0.00209 -0.00194
Er6 0.00612 0.00666 -0.02853

Er2 moved by -0.00297 -0.01470 -0.00001; energy -204815.323815
Cl1 -0.00224 -0.00142 -0.00240
Cl2 -0.00020 0.00156 -0.00005
Cl3 -0.00153 0.00109 -0.00053
Cl4 0.00112 0.00048 -0.00246
Cl5 0.00324 0.00231 -0.00137
Cl6 -0.00063 0.00210 -0.00241
Cl7 0.00002 -0.00050 -0.00112
Cl8 0.02287 -0.05831 -0.00006
K1 0.00025 0.00074 0.00030
K2 0.00064 -0.00337 -0.00041
Br1 0.00058 0.00033 0.00039
Br2 -0.00028 0.00163 -0.00040
Br3 0.00166 -0.00652 0.00028
Br4 0.00052 -0.00018 -0.00019
Br5 -0.00150 0.00111 0.00040
Br6 -0.00042 -0.00210 0.00046
Br7 -0.00095 0.00145 0.00148
Br8 0.00035 -0.00065 0.00001
Br9 -0.01782 -0.02850 -0.01158
Br10 -0.00062 -0.00005 0.00018
Br11 -0.00003 0.00069 -0.00081
Br12 -0.00032 0.00010 -0.00090
Br13 0.00204 -0.00115 -0.00558
Br14 -0.00060 -0.00045 -0.00106
Br15 -0.00038 0.00046 0.00152
Br16 -0.00086 0.00223 0.00045
Br17 -0.00158 -0.00111 0.00021
Br18 0.00025 -0.00085 0.00118
Br19 -0.00051 0.00037 0.00042
Br20 0.00016 0.00146 -0.00037
Br21 0.00108 -0.00007 -0.00025
Br22 -0.00795 -0.00571 0.00436
Br23 0.00002 0.00201 -0.00007
Br24 0.00096 -0.00071 0.00068
Br25 -0.00034 -0.00068 -0.00015
Br26 -0.00203 0.00088 -0.00052
Br27 -0.00139 0.00275 -0.00232
Br28 -0.00018 -0.00022 -0.00046
Br29 0.00023 0.00025 -0.00092
Br30 -0.02820 -0.01813 -0.02006
Br31 0.00094 -0.03443 -0.00108
Br32 -0.00030 -0.00063 0.00028
Br33 0.00030 0.00104 -0.00097
Br34 -0.00081 0.00136 0.00014
Br35 0.00052 0.00060 -0.00112
Br36 -0.00110 -0.00846 0.00552
Te1 0.00042 0.00363 0.00070
Te2 -0.00136 0.02803 0.02371
Te3 0.00171 -0.00273 0.00158
Te4 0.00310 -0.00462 0.00125
Te5 0.00294 -0.00535 -0.00220
Te6 0.00121 0.00266 -0.00299
Er1 -0.00040 0.00020 0.00178
Er2 0.03184 0.13899 -0.00962
Er3 0.00073 -0.00346 0.00356
Er4 -0.00012 -0.00191 -0.00073
Er5 0.00151 -0.00197 0.00004
Er6 -0.00659 -0.00628 0.02428

Er2 moved by 0.00295 0.00002 0.01471; energy -204815.323834
Cl1 -0.00208 0.00189 -0.00070
Cl2 -0.00048 0.00113 -0.00024
Cl3 -0.00147 0.00088 -0.00092
Cl4 0.00057 0.00275 -0.00154
Cl5 0.00305 0.00351 0.00202
Cl6 -0.00123 0.00341 -0.00071
Cl7 0.00007 -0.00012 -0.00124
Cl8 0.00226 -0.00998 0.01020
K1 0.00036 0.00025 0.00151
K2 0.00029 -0.00168 -0.00143
Br1 0.00079 0.00004 -0.00004
Br2 -0.00050 0.00113 -0.00059
Br3 -0.00159 0.00579 0.00191
Br4 0.00050 -0.00018 -0.00025
Br5 -0.00098 0.00102 0.00016
Br6 -0.00051 -0.00162 0.00024
Br7 -0.00042 0.00095 0.00125
Br8 0.00001 -0.00103 -0.00048
Br9 0.02827 0.02132 0.02012
Br10 -0.00059 -0.00080 -0.00056
Br11 0.00007 0.00037 -0.00004
Br12 -0.00044 0.00014 -0.00147
Br13 -0.00134 -0.00037 0.00554
Br14 0.00094 -0.00006 -0.00343
Br15 -0.00032 0.00008 0.00153
Br16 0.00033 0.00069 0.00046
Br17 -0.00200 -0.00155 -0.00067
Br18 0.00052 -0.00028 -0.00282
Br19 -0.00040 -0.00006 -0.00229
Br20 -0.00047 -0.00017 0.00196
Br21 0.00112 0.00007 -0.00119
Br22 -0.00122 0.00234 0.03969
Br23 -0.00118 0.00052 0.00044
Br24 0.00034 -0.00014 0.00035
Br25 -0.00135 -0.00127 -0.00078
Br26 -0.00073 -0.00032 -0.00023
Br27 -0.00173 0.00286 -0.00248
Br28 -0.00044 -0.00120 -0.00058
Br29 0.00138 -0.00013 -0.00234
Br30 0.01949 0.01154 0.02615
Br31 0.00826 -0.00379 0.00747
Br32 -0.00123 -0.00042 -0.00060
Br33 -0.00091 -0.00127 0.00016
Br34 -0.00054 0.00062 -0.00011
Br35 0.00078 0.00007 -0.00213
Br36 -0.02109 0.00291 0.04991
Te1 -0.00059 0.00324 0.00719
Te2 -0.00334 -0.02501 -0.02559
Te3 0.00153 -0.00143 0.00332
Te4 0.00350 0.00042 -0.00107
Te5 0.00174 -0.00056 -0.00388
Te6 0.00270 0.00333 0.00467
Er1 -0.00102 0.00154 0.00400
Er2 -0.03475 0.01027 -0.13601
Er3 0.00102 -0.00623 0.00114
Er4 0.00008 -0.00036 0.00023
Er5 0.00135 -0.00072 0.00136
Er6 0.00363 -0.02435 0.00344

Er2 moved by -0.00295 -0.00002 -0.01471; energy -204815.323795
Cl1 0.00179 -0.00414 0.00151
Cl2 0.00006 -0.00031 0.00073
Cl3 -0.00104 -0.00013 0.00055
Cl4 -0.00218 -0.00260 0.00336
Cl5 -0.00106 -0.00179 0.00053
Cl6 0.00258 -0.00387 -0.00019
Cl7 -0.00211 -0.00188 0.00289
Cl8 -0.00257 0.00965 -0.00910
K1 0.00013 0.00033 -0.00165
K2 0.00012 0.00092 0.00171
Br1 0.00095 -0.00030 0.00118
Br2 -0.00019 0.00060 0.00017
Br3 0.00104 -0.00566 -0.00054
Br4 -0.00002 -0.00064 0.00029
Br5 0.00044 0.00041 -0.00040
Br6 0.00053 0.00014 0.00076
Br7 0.00031 -0.00029 0.00096
Br8 0.00157 0.00054 0.00106
Br9 -0.02490 -0.02082 -0.01889
Br10 -0.00079 0.00031 0.00146
Br11 -0.00056 0.00035 -0.00164
Br12 -0.00005 -0.00015 0.00030
Br13 0.00193 -0.00067 -0.00578
Br14 -0.00068 -0.00077 0.00272
Br15 -0.00021 -0.00005 -0.00017
Br16 -0.00024 0.00136 0.00001
Br17 -0.00022 0.00051 0.00074
Br18 -0.00072 0.00043 0.00261
Br19 -0.00066 0.00103 0.00231
Br20 -0.00028 -0.00160 -0.00075
Br21 0.00061 0.00000 0.00134
Br22 0.00215 -0.00344 -0.03821
Br23 -0.00108 -0.00082 0.00090
Br24 0.00030 0.00118 0.00063
Br25 0.00079 0.00022 0.00021
Br26 -0.00062 -0.00053 -0.00071
Br27 0.00068 -0.00075 -0.00060
Br28 -0.00111 -0.00126 -0.00129
Br29 -0.00061 0.00067 0.00173
Br30 -0.02097 -0.01190 -0.02741
Br31 -0.00895 0.00539 -0.00670
Br32 0.00067 0.00002 0.00099
Br33 -0.00040 -0.00102 -0.00030
Br34 -0.00075 0.00112 0.00051
Br35 -0.00037 0.00027 0.00129
Br36 0.02258 -0.00147 -0.05361
Te1 -0.00042 -0.00080 -0.00667
Te2 0.00024 0.02421 0.02554
Te3 0.00206 -0.00099 -0.00302
Te4 0.00195 0.00169 0.00321
Te5 0.00181 -0.00038 -0.00016
Te6 0.00028 -0.00230 -0.00481
Er1 -0.00029 -0.00133 -0.00331
Er2 0.03146 -0.01223 0.13986
Er3 0.00010 0.00577 -0.00418
Er4 -0.00012 0.00197 -0.00127
Er5 0.00121 0.00083 -0.00327
Er6 -0.00416 0.02495 -0.00741

Er3 moved by 0.01500 0.00000 0.00004; energy -204815.323709
Cl1 0.00467 -0.01649 0.00106
Cl2 -0.00023 0.00044 0.00022
Cl3 -0.00125 0.00039 -0.00019
Cl4 0.02124 0.01661 0.02061
Cl5 0.00643 0.00154 -0.01468
Cl6 0.03476 0.02330 0.02005
Cl7 0.01513 0.00067 -0.02654
Cl8 -0.00227 0.00080 0.00044
K1 0.00004 -0.00086 -0.00224
K2 0.00026 -0.00036 0.00014
Br1 0.00087 -0.00015 0.00057
Br2 -0.00043 0.00097 -0.00027
Br3 -0.00021 -0.00005 0.00064
Br4 -0.00061 -0.00127 -0.00035
Br5 0.00049 0.00084 0.00085
Br6 0.00066 -0.00033 0.00125
Br7 0.00019 0.00025 0.00103
Br8 0.00075 -0.00024 0.00038
Br9 0.00099 -0.00050 0.00037
Br10 -0.00066 -0.00017 0.00044
Br11 0.00058 0.00134 -0.00098
Br12 -0.00236 0.00015 -0.00316
Br13 0.00040 -0.00052 -0.00030
Br14 -0.00021 -0.00019 0.00058
Br15 0.00006 0.00073 0.00114
Br16 0.00015 0.00086 0.00032
Br17 -0.00136 -0.00066 0.00019
Br18 -0.00007 -0.00002 -0.00059
Br19 -0.00052 0.00034 -0.00100
Br20 -0.00038 -0.00108 0.00095
Br21 0.00082 0.00016 0.00011
Br22 0.00086 -0.00046 -0.00026
Br23 -0.00077 -0.00012 0.00074
Br24 0.00042 0.00040 0.00048
Br25 -0.00028 -0.00067 -0.00020
Br26 0.00127 -0.00098 -0.00017
Br27 0.01504 -0.02471 -0.00013
Br28 -0.00082 -0.00119 -0.00114
Br29 0.00019 0.00041 -0.00005
Br30 -0.00032 0.00013 -0.00100
Br31 -0.00040 0.00078 0.00040
Br32 -0.00020 -0.00031 0.00030
Br33 -0.00047 -0.00076 0.00004
Br34 -0.00167 0.00094 -0.00007
Br35 0.00020 0.00021 -0.00040
Br36 -0.00182 0.00117 0.00017
Te1 -0.00053 0.00105 -0.00150
Te2 -0.00207 0.00012 0.00063
Te3 0.01562 0.00176 0.00836
Te4 0.00125 0.00030 0.00103
Te5 -0.00082 -0.00210 -0.00459
Te6 0.00147 0.00097 0.00100
Er1 -0.00055 -0.00005 0.00035
Er2 0.00012 -0.00134 0.00165
Er3 -0.15653 0.00484 0.00285
Er4 0.00002 0.00080 -0.00036
Er5 0.00123 -0.00005 -0.00092
Er6 0.05163 -0.00762 -0.00825

Er3 moved by -0.01500 0.00000 -0.00004; energy -204815.323694
Cl1 -0.00474 0.01388 -0.00014
Cl2 -0.00020 0.00038 0.00027
Cl3 -0.00126 0.00037 -0.00019
Cl4 -0.02497 -0.01787 -0.01976
Cl5 -0.00468 0.00007 0.01773
Cl6 -0.03071 -0.02266 -0.01926
Cl7 -0.01685 -0.00255 0.02719
Cl8 0.00179 -0.00078 0.00059
K1 0.00046 0.00145 0.00211
K2 0.00016 -0.00040 0.00014
Br1 0.00087 -0.00011 0.00057
Br2 -0.00027 0.00077 -0.00017
Br3 -0.00036 0.00018 0.00072
Br4 0.00111 0.00046 0.00038
Br5 -0.00100 0.00058 -0.00111
Br6 -0.00065 -0.00115 -0.00025
Br7 -0.00029 0.00041 0.00117
Br8 0.00083 -0.00026 0.00020
Br9 0.00111 0.00032 0.00048
Br10 -0.00072 -0.00032 0.00046
Br11 -0.00107 -0.00062 -0.00070
Br12 0.00187 -0.00015 0.00197
Br13 0.00023 -0.00050 0.00000
Br14 0.00047 -0.00064 -0.00129
Br15 -0.00059 -0.00069 0.00023
Br16 -0.00005 0.00119 0.00015
Br17 -0.00086 -0.00037 -0.00012
Br18 -0.00012 0.00018 0.00039
Br19 -0.00054 0.00062 0.00102
Br20 -0.00037 -0.00070 0.00026
Br21 0.00091 -0.00009 0.00004
Br22 0.00096 -0.00042 -0.00022
Br23 -0.00150 -0.00018 0.00059
Br24 0.00021 0.00065 0.00049
Br25 -0.00029 -0.00038 -0.00038
Br26 -0.00260 0.00011 -0.00077
Br27 -0.01647 0.02780 -0.00313
Br28 -0.00073 -0.00127 -0.00073
Br29 0.00058 0.00013 -0.00056
Br30 -0.00030 0.00000 -0.00012
Br31 -0.00026 0.00063 0.00045
Br32 -0.00037 -0.00009 0.00008
Br33 -0.00084 -0.00154 -0.00018
Br34 0.00038 0.00081 0.00047
Br35 0.00021 0.00012 -0.00044
Br36 0.00183 0.00004 -0.00090
Te1 -0.00047 0.00139 0.00203
Te2 -0.00097 -0.00079 -0.00045
Te3 -0.01209 -0.00419 -0.00804
Te4 0.00419 0.00183 0.00112
Te5 0.00434 0.00116 0.00053
Te6 0.00152 0.00006 -0.00114
Er1 -0.00076 0.00027 0.00034
Er2 -0.00240 -0.00046 0.00120
Er3 0.15719 -0.00521 -0.00627
Er4 -0.00006 0.00081 -0.00066
Er5 0.00133 0.00016 -0.00099
Er6 -0.05216 0.00759 0.00459

Er3 moved by 0.00297 0.01470 0.00001; energy -204815.323864
Cl1 -0.00821 0.04708 -0.00155
Cl2 -0.00029 -0.00049 0.00032
Cl3 -0.00090 -0.00018 -0.00018
Cl4 0.02337 0.02409 0.01673
Cl5 0.00807 0.00896 -0.00721
Cl6 0.01883 0.02637 0.01203
Cl7 0.00558 0.00594 -0.00973
Cl8 -0.00055 -0.00035 0.00492
K1 0.00000 -0.00174 0.00033
K2 0.00039 0.00068 0.00107
Br1 0.00126 -0.00065 0.00082
Br2 -0.00036 -0.00007 0.00009
Br3 0.00010 -0.00140 0.00088
Br4 0.00017 -0.00005 0.00109
Br5 -0.00007 0.00080 0.00040
Br6 -0.00072 -0.00342 0.00065
Br7 0.00024 -0.00001 0.00082
Br8 -0.00024 -0.00218 -0.00036
Br9 0.00211 -0.00096 0.00137
Br10 -0.00111 -0.00169 0.00010
Br11 -0.00129 0.00112 -0.00137
Br12 0.00158 0.00010 0.00382
Br13 -0.00013 -0.00077 0.00112
Br14 0.00092 -0.00042 -0.00234
Br15 -0.00026 -0.00059 -0.00017
Br16 0.00169 -0.00075 0.00033
Br17 -0.00042 0.00030 0.00026
Br18 0.00004 0.00009 0.00026
Br19 -0.00145 0.00368 0.00096
Br20 -0.00022 -0.00111 -0.00078
Br21 0.00178 -0.00042 -0.00031
Br22 0.00040 -0.00087 0.00071
Br23 -0.00191 -0.00214 0.00029
Br24 0.00001 0.00134 0.00082
Br25 0.00115 0.00059 0.00006
Br26 0.00124 -0.00243 -0.00068
Br27 -0.02071 0.04368 -0.00325
Br28 -0.00110 -0.00137 -0.00125
Br29 0.00129 -0.00050 -0.00134
Br30 -0.00121 -0.00070 0.00094
Br31 -0.00005 -0.00039 0.00078
Br32 -0.00070 -0.00111 -0.00010
Br33 -0.00021 0.00008 -0.00061
Br34 -0.00062 0.00242 0.00159
Br35 0.00014 -0.00096 -0.00094
Br36 -0.00005 -0.00072 0.00330
Te1 -0.00053 0.00735 0.00403
Te2 -0.00130 0.00276 -0.00293
Te3 -0.00372 -0.00990 -0.01585
Te4 0.00279 -0.00075 0.00324
Te5 -0.00138 0.00714 0.00077
Te6 -0.00004 -0.00191 -0.00146
Er1 -0.00054 0.00292 0.00168
Er2 -0.00105 0.00228 -0.00450
Er3 -0.02507 -0.13261 0.01344
Er4 -0.00012 0.00232 -0.00072
Er5 0.00104 0.00270 -0.00090
Er6 0.00234 -0.02120 -0.02148

Er3 moved by -0.00297 -0.01470 -0.00001; energy -204815.323861
Cl1 0.00932 -0.05167 0.00281
Cl2 -0.00013 0.00132 0.00017
Cl3 -0.00162 0.00093 -0.00019
Cl4 -0.02642 -0.02446 -0.01560
Cl5 -0.00603 -0.00712 0.00956
Cl6 -0.01664 -0.02683 -0.01245
Cl7 -0.00782 -0.00808 0.01173
Cl8 0.00006 0.00034 -0.00389
K1 0.00050 0.00234 -0.00045
K2 0.00002 -0.00144 -0.00079
Br1 0.00048 0.00038 0.00032
Br2 -0.00034 0.00180 -0.00052
Br3 -0.00067 0.00153 0.00048
Br4 0.00032 -0.00076 -0.00106
Br5 -0.00046 0.00062 -0.00066
Br6 0.00074 0.00195 0.00037
Br7 -0.00034 0.00067 0.00138
Br8 0.00182 0.00169 0.00095
Br9 -0.00001 0.00077 -0.00051
Br10 -0.00027 0.00121 0.00081
Br11 0.00080 -0.00041 -0.00031
Br12 -0.00208 -0.00011 -0.00502
Br13 0.00075 -0.00025 -0.00142
Br14 -0.00067 -0.00041 0.00164
Br15 -0.00027 0.00062 0.00154
Br16 -0.00160 0.00280 0.00014
Br17 -0.00180 -0.00133 -0.00019
Br18 -0.00023 0.00007 -0.00047
Br19 0.00039 -0.00272 -0.00094
Br20 -0.00053 -0.00066 0.00199
Br21 -0.00006 0.00049 0.00047
Br22 0.00142 -0.00001 -0.00119
Br23 -0.00035 0.00183 0.00104
Br24 0.00063 -0.00030 0.00015
Br25 -0.00172 -0.00164 -0.00063
Br26 -0.00258 0.00155 -0.00027
Br27 0.01816 -0.03975 -0.00027
Br28 -0.00044 -0.00109 -0.00062
Br29 -0.00052 0.00104 0.00073
Br30 0.00060 0.00083 -0.00208
Br31 -0.00061 0.00180 0.00007
Br32 0.00013 0.00072 0.00049
Br33 -0.00109 -0.00237 0.00047
Br34 -0.00068 -0.00066 -0.00120
Br35 0.00027 0.00129 0.00010
Br36 0.00008 0.00189 -0.00403
Te1 -0.00047 -0.00493 -0.00353
Te2 -0.00174 -0.00344 0.00312
Te3 0.00727 0.00742 0.01620
Te4 0.00266 0.00286 -0.00110
Te5 0.00488 -0.00806 -0.00483
Te6 0.00303 0.00295 0.00133
Er1 -0.00077 -0.00271 -0.00100
Er2 -0.00123 -0.00407 0.00735
Er3 0.02715 0.13307 -0.01651
Er4 0.00008 -0.00071 -0.00031
Er5 0.00152 -0.00260 -0.00101
Er6 -0.00291 0.02180 0.01761

Er3 moved by 0.00295 0.00002 0.01471; energy -204815.323743
Cl1 0.00563 -0.00845 0.00761
Cl2 -0.00066 0.00064 -0.00047
Cl3 -0.00113 0.00048 -0.00116
Cl4 0.01261 0.01190 0.02777
Cl5 -0.00747 -0.00016 0.04491
Cl6 0.03069 0.01672 0.02336
Cl7 -0.02216 -0.00315 0.05313
Cl8 -0.00023 0.00402 -0.00081
K1 0.00015 0.00303 0.00433
K2 0.00013 -0.00016 -0.00022
Br1 0.00084 0.00003 -0.00070
Br2 -0.00077 0.00168 -0.00127
Br3 -0.00062 0.00105 0.00051
Br4 0.00220 0.00141 -0.00090
Br5 0.00232 -0.00042 -0.00069
Br6 -0.00077 -0.00239 0.00133
Br7 0.00143 -0.00045 -0.00082
Br8 0.00032 -0.00076 0.00022
Br9 0.00016 0.00136 -0.00022
Br10 -0.00062 -0.00014 0.00015
Br11 -0.00025 0.00065 -0.00240
Br12 0.00008 0.00043 -0.00174
Br13 0.00087 -0.00029 -0.00152
Br14 -0.00058 -0.00041 0.00142
Br15 -0.00046 0.00004 0.00318
Br16 0.00027 0.00070 0.00075
Br17 -0.00143 -0.00111 -0.00081
Br18 0.00043 -0.00027 -0.00395
Br19 -0.00074 -0.00073 -0.00412
Br20 -0.00067 -0.00196 0.00220
Br21 0.00122 -0.00034 0.00032
Br22 0.00106 -0.00018 -0.00096
Br23 -0.00061 -0.00002 0.00109
Br24 0.00032 0.00024 -0.00027
Br25 -0.00115 -0.00088 -0.00127
Br26 0.00120 -0.00111 0.00025
Br27 0.00852 -0.01184 0.00711
Br28 -0.00177 -0.00125 -0.00326
Br29 0.00006 0.00033 -0.00016
Br30 0.00053 0.00086 -0.00119
Br31 -0.00082 0.00153 0.00005
Br32 -0.00005 -0.00079 0.00044
Br33 -0.00089 -0.00179 -0.00008
Br34 -0.00041 0.00240 0.00014
Br35 0.00032 0.00030 -0.00091
Br36 -0.00062 0.00422 -0.00008
Te1 0.00079 0.00421 -0.00283
Te2 -0.00103 -0.00283 0.00300
Te3 -0.00547 -0.01061 0.00590
Te4 0.00062 0.00467 0.00644
Te5 -0.00071 -0.00102 -0.00808
Te6 0.00196 0.00170 0.00888
Er1 -0.00023 0.00014 0.00101
Er2 -0.00095 -0.00607 0.00413
Er3 -0.02622 0.01454 -0.14763
Er4 0.00015 0.00122 0.00332
Er5 0.00151 -0.00109 0.00108
Er6 0.00313 -0.01986 -0.02553

Er3 moved by -0.00295 -0.00002 -0.01471; energy -204815.323782
Cl1 -0.00597 0.00650 -0.00691
Cl2 0.00024 0.00018 0.00096
Cl3 -0.00138 0.00027 0.00079
Cl4 -0.01502 -0.01224 -0.02605
Cl5 0.00815 0.00147 -0.04033
Cl6 -0.02780 -0.01655 -0.02379
Cl7 0.02221 0.00149 -0.05438
Cl8 -0.00027 -0.00401 0.00188
K1 0.00035 -0.00245 -0.00450
K2 0.00028 -0.00061 0.00049
Br1 0.00091 -0.00030 0.00184
Br2 0.00008 0.00005 0.00084
Br3 0.00005 -0.00092 0.00084
Br4 -0.00168 -0.00221 0.00090
Br5 -0.00282 0.00184 0.00042
Br6 0.00078 0.00092 -0.00033
Br7 -0.00153 0.00110 0.00302
Br8 0.00125 0.00026 0.00036
Br9 0.00194 -0.00153 0.00108
Br10 -0.00077 -0.00036 0.00075
Br11 -0.00024 0.00006 0.00071
Br12 -0.00058 -0.00044 0.00053
Br13 -0.00025 -0.00073 0.00122
Br14 0.00084 -0.00042 -0.00214
Br15 -0.00007 -0.00001 -0.00181
Br16 -0.00018 0.00135 -0.00028
Br17 -0.00079 0.00008 0.00088
Br18 -0.00062 0.00043 0.00374
Br19 -0.00030 0.00169 0.00414
Br20 -0.00007 0.00017 -0.00097
Br21 0.00051 0.00041 -0.00017
Br22 0.00077 -0.00070 0.00048
Br23 -0.00165 -0.00028 0.00024
Br24 0.00032 0.00080 0.00124
Br25 0.00058 -0.00017 0.00070
Br26 -0.00253 0.00025 -0.00119
Br27 -0.00950 0.01388 -0.01003
Br28 0.00022 -0.00122 0.00139
Br29 0.00072 0.00021 -0.00046
Br30 -0.00115 -0.00072 0.00007
Br31 0.00016 -0.00012 0.00081
Br32 -0.00052 0.00039 -0.00005
Br33 -0.00042 -0.00051 -0.00006
Br34 -0.00088 -0.00067 0.00026
Br35 0.00010 0.00003 0.00006
Br36 0.00065 -0.00302 -0.00063
Te1 -0.00180 -0.00178 0.00337
Te2 -0.00201 0.00216 -0.00283
Te3 0.00899 0.00820 -0.00552
Te4 0.00479 -0.00251 -0.00427
Te5 0.00425 0.00006 0.00401
Te6 0.00102 -0.00067 -0.00902
Er1 -0.00107 0.00008 -0.00032
Er2 -0.00133 0.00426 -0.00130
Er3 0.02574 -0.01517 0.14529
Er4 -0.00019 0.00040 -0.00434
Er5 0.00105 0.00120 -0.00298
Er6 -0.00358 0.02013 0.02136

Er4 moved by 0.01500 0.00000 0.00004; energy -204815.323779
Cl1 -0.00016 -0.00109 0.00038
Cl2 0.00426 0.01615 0.00016
Cl3 0.02328 -0.01784 0.02132
Cl4 -0.00078 0.00011 0.00091
Cl5 0.00102 0.00091 0.00127
Cl6 0.00059 -0.00028 -0.00049
Cl7 -0.00076 -0.00089 0.00072
Cl8 -0.00023 -0.00002 0.00048
K1 0.00029 0.00021 -0.00007
K2 0.00008 0.00064 -0.00147
Br1 0.00479 -0.00136 -0.01266
Br2 0.03256 -0.02127 0.01957
Br3 0.00010 -0.00014 0.00147
Br4 0.00082 -0.00077 0.00131
Br5 -0.00132 0.00182 -0.00019
Br6 0.00011 -0.00051 0.00049
Br7 0.01268 -0.00193 -0.02253
Br8 0.00078 0.00028 0.00028
Br9 0.00095 -0.00002 0.00049
Br10 -0.00240 -0.00096 0.00056
Br11 -0.00227 0.00022 -0.00321
Br12 0.00033 -0.00112 -0.00070
Br13 -0.00004 -0.00075 0.00077
Br14 0.00018 -0.00038 -0.00041
Br15 -0.00024 0.00009 0.00029
Br16 -0.00014 0.00112 0.00040
Br17 -0.00096 -0.00031 0.00011
Br18 0.00023 -0.00058 0.00040
Br19 -0.00058 0.00074 0.00034
Br20 -0.00037 -0.00082 -0.00030
Br21 0.00082 0.00003 0.00006
Br22 0.00088 -0.00055 -0.00024
Br23 -0.00103 -0.00008 0.00067
Br24 0.00063 0.00063 0.00053
Br25 0.00175 0.00002 0.00000
Br26 -0.00057 -0.00034 -0.00037
Br27 -0.00063 0.00100 -0.00187
Br28 0.01478 0.02562 0.00071
Br29 0.00034 0.00025 -0.00060
Br30 -0.00048 -0.00004 -0.00035
Br31 -0.00028 0.00081 0.00051
Br32 -0.00035 -0.00025 0.00015
Br33 -0.00155 -0.00103 -0.00043
Br34 -0.00045 0.00035 0.00029
Br35 -0.00150 -0.00032 -0.00003
Br36 0.00000 0.00060 -0.00036
Te1 -0.00106 0.00056 0.00054
Te2 -0.00130 -0.00049 -0.00158
Te3 0.00061 -0.00014 0.00013
Te4 0.01559 -0.00198 0.00911
Te5 0.00163 -0.00074 -0.00107
Te6 -0.00108 0.00187 -0.00247
Er1 0.00047 0.00036 0.00042
Er2 -0.00104 -0.00082 0.00150
Er3 0.00060 -0.00035 -0.00134
Er4 -0.14653 -0.00260 -0.00340
Er5 0.04727 0.00620 -0.00827
Er6 -0.00030 0.00016 -0.00192

Er4 moved by -0.01500 0.00000 -0.00004; energy -204815.323780
Cl1 -0.00012 -0.00114 0.00043
Cl2 -0.00449 -0.01494 0.00043
Cl3 -0.02791 0.02013 -0.02273
Cl4 -0.00083 0.00005 0.00092
Cl5 0.00096 0.00081 0.00129
Cl6 0.00075 -0.00017 -0.00040
Cl7 -0.00128 -0.00111 0.00094
Cl8 -0.00026 0.00001 0.00058
K1 0.00020 0.00037 -0.00007
K2 0.00034 -0.00140 0.00175
Br1 -0.00318 0.00118 0.01410
Br2 -0.03100 0.02198 -0.01857
Br3 -0.00067 0.00027 -0.00011
Br4 -0.00033 -0.00005 -0.00127
Br5 0.00081 -0.00040 -0.00008
Br6 -0.00010 -0.00097 0.00051
Br7 -0.01253 0.00247 0.02394
Br8 0.00079 -0.00078 0.00030
Br9 0.00115 -0.00016 0.00037
Br10 0.00102 0.00044 0.00032
Br11 0.00178 0.00050 0.00151
Br12 -0.00082 0.00112 -0.00048
Br13 0.00066 -0.00027 -0.00106
Br14 0.00009 -0.00045 -0.00032
Br15 -0.00030 -0.00006 0.00108
Br16 0.00023 0.00093 0.00007
Br17 -0.00125 -0.00072 -0.00004
Br18 -0.00042 0.00074 -0.00059
Br19 -0.00048 0.00023 -0.00033
Br20 -0.00037 -0.00095 0.00152
Br21 0.00090 0.00004 0.00008
Br22 0.00094 -0.00033 -0.00024
Br23 -0.00123 -0.00024 0.00065
Br24 0.00001 0.00041 0.00044
Br25 -0.00230 -0.00105 -0.00057
Br26 -0.00077 -0.00050 -0.00057
Br27 -0.00041 0.00111 -0.00121
Br28 -0.01666 -0.02905 -0.00277
Br29 0.00044 0.00029 -0.00002
Br30 -0.00014 0.00017 -0.00077
Br31 -0.00038 0.00059 0.00035
Br32 -0.00022 -0.00015 0.00023
Br33 0.00024 -0.00127 0.00029
Br34 -0.00084 0.00139 0.00010
Br35 0.00191 0.00062 -0.00083
Br36 0.00002 0.00059 -0.00035
Te1 0.00005 0.00188 0.00000
Te2 -0.00174 -0.00017 0.00174
Te3 0.00296 -0.00228 0.00018
Te4 -0.01018 0.00410 -0.00694
Te5 0.00193 -0.00019 -0.00297
Te6 0.00402 -0.00083 0.00230
Er1 -0.00177 -0.00013 0.00028
Er2 -0.00124 -0.00097 0.00133
Er3 0.00052 -0.00012 -0.00169
Er4 0.14638 0.00394 0.00234
Er5 -0.04471 -0.00570 0.00666
Er6 -0.00020 0.00020 -0.00206

Er4 moved by 0.00297 0.01470 0.00001; energy -204815.323841
Cl1 -0.00008 -0.00197 0.00035
Cl2 0.01039 0.05499 -0.00047
Cl3 -0.01840 0.01819 -0.00947
Cl4 -0.00112 -0.00043 0.00093
Cl5 0.00061 0.00025 0.00092
Cl6 0.00067 -0.00115 -0.00081
Cl7 -0.00112 -0.00130 0.00101
Cl8 0.00011 -0.00154 0.00088
K1 0.00012 0.00118 -0.00093
K2 0.00035 -0.00184 -0.00082
Br1 -0.00338 0.00652 0.00279
Br2 -0.00626 0.01674 -0.00550
Br3 0.00050 -0.00255 0.00085
Br4 0.00034 -0.00024 -0.00028
Br5 -0.00053 0.00135 -0.00118
Br6 -0.00031 -0.00204 0.00028
Br7 -0.00197 0.00509 0.00267
Br8 -0.00018 -0.00090 -0.00054
Br9 0.00195 -0.00192 0.00104
Br10 -0.00068 -0.00059 -0.00341
Br11 -0.00301 0.00031 -0.00631
Br12 0.00089 0.00029 -0.00015
Br13 -0.00064 -0.00063 0.00224
Br14 0.00050 -0.00061 -0.00142
Br15 -0.00038 -0.00001 0.00015
Br16 -0.00068 0.00185 0.00002
Br17 -0.00263 -0.00213 0.00006
Br18 0.00008 -0.00077 0.00098
Br19 -0.00068 0.00042 0.00149
Br20 0.00048 0.00222 -0.00081
Br21 0.00134 -0.00037 -0.00076
Br22 0.00003 -0.00094 0.00011
Br23 -0.00080 0.00066 0.00031
Br24 0.00122 -0.00123 0.00086
Br25 -0.00102 -0.00177 0.00005
Br26 -0.00200 0.00072 -0.00078
Br27 -0.00024 0.00087 -0.00151
Br28 0.02547 0.05330 0.00093
Br29 0.00116 -0.00040 -0.00165
Br30 -0.00124 -0.00071 0.00049
Br31 0.00006 -0.00009 0.00072
Br32 -0.00052 -0.00121 -0.00011
Br33 -0.00121 0.00011 -0.00145
Br34 -0.00094 0.00189 0.00066
Br35 -0.00031 -0.00127 -0.00372
Br36 0.00006 -0.00044 0.00013
Te1 -0.00083 0.00389 0.00289
Te2 -0.00129 0.00545 -0.00416
Te3 0.00119 -0.00270 -0.00159
Te4 0.01379 -0.00717 0.02014
Te5 0.00317 -0.00294 0.00014
Te6 0.00307 0.00821 -0.00407
Er1 -0.00044 0.00308 0.00544
Er2 -0.00112 0.00184 0.00026
Er3 0.00056 0.00127 -0.00108
Er4 -0.03173 -0.13542 -0.01227
Er5 0.01766 -0.01621 0.01736
Er6 -0.00002 0.00284 -0.00194

Er4 moved by -0.00297 -0.01470 -0.00001; energy -204815.323815
Cl1 -0.00021 -0.00026 0.00046
Cl2 -0.00891 -0.05047 0.00142
Cl3 0.01559 -0.01761 0.00900
Cl4 -0.00050 0.00059 0.00090
Cl5 0.00137 0.00148 0.00164
Cl6 0.00068 0.00070 -0.00008
Cl7 -0.00093 -0.00070 0.00065
Cl8 -0.00060 0.00153 0.00018
K1 0.00038 -0.00060 0.00079
K2 0.00006 0.00106 0.00111
Br1 0.00520 -0.00688 -0.00201
Br2 0.00541 -0.01478 0.00494
Br3 -0.00107 0.00266 0.00053
Br4 0.00013 -0.00059 0.00032
Br5 0.00002 0.00006 0.00092
Br6 0.00033 0.00056 0.00072
Br7 0.00163 -0.00439 -0.00003
Br8 0.00176 0.00041 0.00112
Br9 0.00015 0.00173 -0.00018
Br10 -0.00072 0.00012 0.00429
Br11 0.00251 0.00042 0.00460
Br12 -0.00138 -0.00030 -0.00104
Br13 0.00125 -0.00040 -0.00251
Br14 -0.00024 -0.00023 0.00069
Br15 -0.00015 0.00004 0.00121
Br16 0.00078 0.00020 0.00045
Br17 0.00042 0.00110 0.00001
Br18 -0.00027 0.00094 -0.00119
Br19 -0.00038 0.00055 -0.00149
Br20 -0.00123 -0.00400 0.00202
Br21 0.00038 0.00044 0.00091
Br22 0.00180 0.00006 -0.00059
Br23 -0.00146 -0.00096 0.00101
Br24 -0.00058 0.00226 0.00011
Br25 0.00046 0.00074 -0.00064
Br26 0.00066 -0.00156 -0.00016
Br27 -0.00080 0.00124 -0.00157
Br28 -0.02951 -0.05951 -0.00359
Br29 -0.00038 0.00094 0.00103
Br30 0.00062 0.00084 -0.00161
Br31 -0.00072 0.00149 0.00014
Br32 -0.00004 0.00082 0.00050
Br33 -0.00012 -0.00244 0.00130
Br34 -0.00034 -0.00015 -0.00027
Br35 0.00073 0.00163 0.00287
Br36 -0.00004 0.00162 -0.00084
Te1 -0.00018 -0.00145 -0.00235
Te2 -0.00174 -0.00610 0.00429
Te3 0.00240 0.00030 0.00190
Te4 -0.00844 0.00936 -0.01800
Te5 0.00038 0.00200 -0.00417
Te6 -0.00012 -0.00719 0.00394
Er1 -0.00086 -0.00287 -0.00474
Er2 -0.00116 -0.00363 0.00256
Er3 0.00056 -0.00173 -0.00197
Er4 0.03272 0.13728 0.01170
Er5 -0.01482 0.01609 -0.01917
Er6 -0.00048 -0.00247 -0.00205

Er4 moved by 0.00295 0.00002 0.01471; energy -204815.323858
Cl1 -0.00056 -0.00136 -0.00024
Cl2 0.00444 0.00510 0.00625
Cl3 0.01402 -0.01233 0.02658
Cl4 -0.00073 -0.00002 -0.00006
Cl5 0.00097 0.00055 -0.00009
Cl6 0.00029 -0.00099 -0.00156
Cl7 0.00023 -0.00038 -0.00104
Cl8 -0.00012 -0.00031 0.00008
K1 0.00017 0.00004 -0.00038
K2 0.00017 -0.00279 0.00366
Br1 -0.00815 0.00198 0.04445
Br2 0.02892 -0.01569 0.02121
Br3 -0.00100 0.00155 0.00145
Br4 0.00217 0.00033 -0.00020
Br5 0.00258 -0.00181 -0.00175
Br6 -0.00037 -0.00182 0.00032
Br7 -0.01633 0.00243 0.04182
Br8 -0.00010 -0.00183 -0.00032
Br9 0.00062 0.00033 0.00036
Br10 -0.00038 -0.00365 -0.00031
Br11 -0.00004 -0.00003 -0.00218
Br12 -0.00034 -0.00044 -0.00197
Br13 -0.00035 -0.00059 0.00149
Br14 0.00067 -0.00060 -0.00166
Br15 0.00030 0.00024 -0.00293
Br16 -0.00037 0.00167 -0.00063
Br17 -0.00092 -0.00021 0.00052
Br18 -0.00026 0.00014 0.00252
Br19 -0.00083 0.00148 0.00153
Br20 -0.00040 0.00036 -0.00380
Br21 0.00103 -0.00028 -0.00062
Br22 0.00123 -0.00012 -0.00003
Br23 -0.00115 0.00014 -0.00014
Br24 0.00085 0.00044 0.00088
Br25 0.00163 0.00014 0.00041
Br26 -0.00160 -0.00004 -0.00146
Br27 -0.00161 0.00093 -0.00395
Br28 0.00888 0.01323 0.00798
Br29 0.00119 -0.00052 -0.00077
Br30 -0.00062 0.00000 -0.00045
Br31 -0.00012 0.00123 0.00066
Br32 -0.00075 -0.00105 -0.00018
Br33 -0.00052 -0.00285 -0.00005
Br34 -0.00093 0.00154 0.00018
Br35 -0.00027 -0.00311 -0.00003
Br36 0.00014 0.00045 -0.00086
Te1 0.00010 0.00389 0.00299
Te2 -0.00036 -0.00296 -0.00281
Te3 0.00079 -0.00411 0.00512
Te4 -0.00532 0.01114 0.00732
Te5 0.00231 -0.00176 0.00723
Te6 -0.00098 0.00102 -0.00593
Er1 -0.00049 0.00498 0.00247
Er2 -0.00075 -0.00074 0.00211
Er3 0.00070 -0.00049 0.00232
Er4 -0.03180 -0.01137 -0.13183
Er5 0.00417 0.01751 -0.02390
Er6 -0.00006 0.00141 0.00024

Er4 moved by -0.00295 -0.00002 -0.01471; energy -204815.323874
Cl1 0.00027 -0.00087 0.00105
Cl2 -0.00496 -0.00463 -0.00582
Cl3 -0.01733 0.01360 -0.02703
Cl4 -0.00089 0.00018 0.00188
Cl5 0.00102 0.00118 0.00265
Cl6 0.00106 0.00054 0.00067
Cl7 -0.00227 -0.00161 0.00269
Cl8 -0.00037 0.00031 0.00097
K1 0.00032 0.00054 0.00024
K2 0.00025 0.00203 -0.00340
Br1 0.00876 -0.00181 -0.04128
Br2 -0.02831 0.01685 -0.02127
Br3 0.00043 -0.00143 -0.00009
Br4 -0.00168 -0.00115 0.00023
Br5 -0.00307 0.00322 0.00146
Br6 0.00038 0.00033 0.00068
Br7 0.01783 -0.00211 -0.04178
Br8 0.00168 0.00133 0.00090
Br9 0.00148 -0.00051 0.00050
Br10 -0.00101 0.00314 0.00124
Br11 -0.00046 0.00075 0.00046
Br12 -0.00015 0.00045 0.00078
Br13 0.00098 -0.00044 -0.00179
Br14 -0.00041 -0.00024 0.00095
Br15 -0.00083 -0.00021 0.00429
Br16 0.00046 0.00038 0.00110
Br17 -0.00130 -0.00082 -0.00045
Br18 0.00007 0.00002 -0.00271
Br19 -0.00023 -0.00051 -0.00150
Br20 -0.00033 -0.00213 0.00502
Br21 0.00070 0.00035 0.00077
Br22 0.00059 -0.00076 -0.00045
Br23 -0.00112 -0.00046 0.00147
Br24 -0.00021 0.00060 0.00009
Br25 -0.00219 -0.00118 -0.00098
Br26 0.00026 -0.00080 0.00053
Br27 0.00056 0.00119 0.00087
Br28 -0.01034 -0.01560 -0.00965
Br29 -0.00041 0.00106 0.00015
Br30 0.00001 0.00013 -0.00067
Br31 -0.00054 0.00017 0.00020
Br32 0.00018 0.00064 0.00056
Br33 -0.00080 0.00055 -0.00008
Br34 -0.00036 0.00021 0.00022
Br35 0.00069 0.00342 -0.00080
Br36 -0.00012 0.00073 0.00015
Te1 -0.00110 -0.00144 -0.00247
Te2 -0.00268 0.00229 0.00299
Te3 0.00277 0.00167 -0.00479
Te4 0.01071 -0.00902 -0.00512
Te5 0.00124 0.00082 -0.01126
Te6 0.00395 0.00003 0.00577
Er1 -0.00082 -0.00474 -0.00178
Er2 -0.00153 -0.00106 0.00073
Er3 0.00042 0.00002 -0.00535
Er4 0.03076 0.01312 0.13071
Er5 -0.00156 -0.01730 0.02181
Er6 -0.00044 -0.00105 -0.00422

Er5 moved by 0.01500 0.00000 0.00004; energy -204815.323756
Cl1 -0.00019 -0.00102 0.00035
Cl2 0.04410 -0.02651 0.02244
Cl3 0.01220 -0.00045 -0.02693
Cl4 -0.00076 0.00013 0.00086
Cl5 0.00104 0.00093 0.00121
Cl6 0.00064 -0.00013 -0.00047
Cl7 -0.00099 -0.00087 0.00066
Cl8 -0.00027 0.00014 0.00044
K1 0.00021 0.00016 -0.00019
K2 0.00029 -0.00028 0.00041
Br1 0.03016 -0.01521 0.02581
Br2 0.00742 0.01972 -0.00007
Br3 -0.00062 0.00055 0.00008
Br4 0.00014 0.00037 -0.00100
Br5 -0.00029 0.00073 -0.00001
Br6 -0.00008 -0.00074 0.00054
Br7 -0.00135 -0.00054 0.00043
Br8 0.00109 -0.00037 -0.00001
Br9 0.00097 0.00004 0.00024
Br10 0.01119 0.00309 -0.01419
Br11 -0.00003 0.00047 -0.00063
Br12 -0.00044 0.00098 -0.00084
Br13 0.00093 -0.00020 -0.00127
Br14 0.00009 -0.00049 -0.00046
Br15 -0.00006 0.00034 0.00121
Br16 0.00008 0.00097 0.00020
Br17 -0.00123 -0.00064 0.00005
Br18 -0.00016 0.00017 -0.00008
Br19 -0.00059 0.00068 0.00027
Br20 -0.00027 -0.00084 0.00205
Br21 0.00072 0.00065 -0.00010
Br22 0.00107 -0.00030 -0.00020
Br23 -0.00118 -0.00025 0.00073
Br24 0.00044 0.00026 0.00061
Br25 -0.00129 -0.00088 -0.00034
Br26 -0.00059 -0.00052 -0.00044
Br27 -0.00058 0.00110 -0.00161
Br28 -0.00194 -0.00061 -0.00044
Br29 0.00063 0.00080 -0.00045
Br30 -0.00006 0.00027 -0.00092
Br31 -0.00037 0.00070 0.00036
Br32 -0.00029 0.00022 -0.00021
Br33 -0.00044 -0.00090 -0.00013
Br34 -0.00084 0.00157 -0.00006
Br35 0.00995 0.01285 -0.00453
Br36 0.00002 0.00071 -0.00045
Te1 0.00109 0.00129 0.00045
Te2 -0.00212 -0.00117 0.00196
Te3 0.00221 -0.00323 0.00121
Te4 0.00112 -0.00017 0.00022
Te5 0.00168 -0.00025 -0.00397
Te6 0.00240 0.00093 -0.00016
Er1 -0.00923 -0.00714 0.00626
Er2 -0.00113 -0.00114 0.00149
Er3 0.00051 -0.00048 -0.00128
Er4 0.04596 0.00796 -0.00705
Er5 -0.15070 0.00664 -0.00026
Er6 -0.00023 -0.00010 -0.00180

Er5 moved by -0.01500 0.00000 -0.00004; energy -204815.323711
Cl1 -0.00009 -0.00121 0.00046
Cl2 -0.04814 0.02873 -0.02385
Cl3 -0.01435 0.00104 0.02559
Cl4 -0.00086 0.00003 0.00097
Cl5 0.00094 0.00080 0.00136
Cl6 0.00071 -0.00031 -0.00041
Cl7 -0.00105 -0.00112 0.00100
Cl8 -0.00022 -0.00014 0.00062
K1 0.00028 0.00042 0.00005
K2 0.00013 -0.00048 -0.00014
Br1 -0.02624 0.01374 -0.02342
Br2 -0.00817 -0.01835 -0.00040
Br3 0.00006 -0.00044 0.00129
Br4 0.00034 -0.00120 0.00104
Br5 -0.00025 0.00071 -0.00023
Br6 0.00010 -0.00074 0.00046
Br7 0.00122 0.00123 0.00181
Br8 0.00049 -0.00013 0.00060
Br9 0.00113 -0.00023 0.00062
Br10 -0.01265 -0.00354 0.01545
Br11 -0.00046 0.00025 -0.00104
Br12 -0.00005 -0.00098 -0.00034
Br13 -0.00031 -0.00083 0.00098
Br14 0.00017 -0.00035 -0.00025
Br15 -0.00047 -0.00031 0.00015
Br16 0.00002 0.00108 0.00027
Br17 -0.00099 -0.00039 0.00002
Br18 -0.00003 0.00000 -0.00013
Br19 -0.00047 0.00030 -0.00026
Br20 -0.00048 -0.00094 -0.00083
Br21 0.00100 -0.00057 0.00026
Br22 0.00075 -0.00058 -0.00029
Br23 -0.00108 -0.00007 0.00060
Br24 0.00019 0.00078 0.00037
Br25 0.00073 -0.00017 -0.00023
Br26 -0.00075 -0.00033 -0.00049
Br27 -0.00047 0.00101 -0.00147
Br28 0.00041 -0.00182 -0.00140
Br29 0.00013 -0.00026 -0.00017
Br30 -0.00056 -0.00014 -0.00020
Br31 -0.00028 0.00070 0.00050
Br32 -0.00027 -0.00061 0.00061
Br33 -0.00087 -0.00140 -0.00001
Br34 -0.00045 0.00018 0.00045
Br35 -0.00957 -0.01235 0.00372
Br36 0.00000 0.00048 -0.00026
Te1 -0.00209 0.00114 0.00007
Te2 -0.00092 0.00052 -0.00180
Te3 0.00139 0.00080 -0.00090
Te4 0.00434 0.00229 0.00190
Te5 0.00186 -0.00067 -0.00009
Te6 0.00058 0.00009 0.00003
Er1 0.00793 0.00729 -0.00567
Er2 -0.00115 -0.00066 0.00133
Er3 0.00061 0.00000 -0.00177
Er4 -0.04602 -0.00673 0.00571
Er5 0.15450 -0.00599 -0.00004
Er6 -0.00027 0.00046 -0.00219

Er5 moved by 0.00297 0.01470 0.00001; energy -204815.323868
Cl1 0.00007 -0.00227 0.00046
Cl2 -0.00421 0.01533 -0.00304
Cl3 -0.00384 0.00728 -0.00228
Cl4 -0.00129 -0.00067 0.00104
Cl5 0.00053 0.00019 0.00133
Cl6 0.00090 -0.00105 -0.00045
Cl7 -0.00206 -0.00208 0.00185
Cl8 -0.00005 -0.00119 0.00086
K1 0.00021 0.00209 -0.00063
K2 0.00011 -0.00173 0.00062
Br1 -0.01258 0.01092 -0.00712
Br2 0.01378 0.05605 -0.00390
Br3 0.00013 -0.00005 0.00102
Br4 -0.00116 -0.00074 -0.00100
Br5 0.00021 0.00042 -0.00069
Br6 -0.00042 -0.00227 0.00020
Br7 0.00044 0.00155 -0.00278
Br8 -0.00108 0.00029 -0.00229
Br9 0.00122 -0.00083 0.00065
Br10 0.00240 0.00939 0.00043
Br11 -0.00052 0.00030 -0.00221
Br12 0.00048 0.00109 0.00087
Br13 -0.00015 -0.00003 0.00207
Br14 0.00097 -0.00069 -0.00257
Br15 -0.00034 0.00001 0.00032
Br16 -0.00073 0.00192 -0.00002
Br17 -0.00278 -0.00242 -0.00007
Br18 -0.00019 -0.00035 -0.00016
Br19 -0.00021 -0.00123 -0.00011
Br20 -0.00023 0.00047 -0.00087
Br21 0.00182 -0.00026 -0.00253
Br22 0.00073 -0.00041 0.00050
Br23 -0.00080 0.00075 0.00052
Br24 0.00137 -0.00174 0.00070
Br25 -0.00368 -0.00262 -0.00049
Br26 -0.00165 0.00043 -0.00065
Br27 0.00043 0.00060 -0.00023
Br28 -0.00179 -0.00159 -0.00362
Br29 0.00260 -0.00052 -0.00326
Br30 -0.00111 -0.00037 0.00020
Br31 0.00023 0.00065 0.00092
Br32 -0.00129 -0.00178 -0.00155
Br33 -0.00055 -0.00074 -0.00044
Br34 -0.00067 0.00086 0.00056
Br35 0.02068 0.04708 -0.00682
Br36 0.00011 -0.00035 -0.00006
Te1 -0.00022 0.00386 0.00609
Te2 -0.00153 0.00064 -0.00456
Te3 0.00232 0.00029 -0.00337
Te4 0.00216 0.00027 0.00667
Te5 0.00300 -0.00308 -0.00023
Te6 0.00534 0.00736 0.00016
Er1 -0.00918 0.00276 0.02678
Er2 -0.00061 0.00098 0.00055
Er3 0.00045 0.00239 -0.00260
Er4 0.01472 -0.01494 0.01446
Er5 -0.02251 -0.13303 -0.00696
Er6 0.00003 0.00285 -0.00225

Er5 moved by -0.00297 -0.01470 -0.00001; energy -204815.323858
Cl1 -0.00035 0.00004 0.00035
Cl2 0.00423 -0.01479 0.00377
Cl3 0.00112 -0.00655 0.00235
Cl4 -0.00033 0.00083 0.00078
Cl5 0.00145 0.00154 0.00124
Cl6 0.00045 0.00061 -0.00044
Cl7 0.00001 0.00009 -0.00020
Cl8 -0.00044 0.00118 0.00019
K1 0.00029 -0.00151 0.00049
K2 0.00030 0.00096 -0.00034
Br1 0.01427 -0.01092 0.00821
Br2 -0.01640 -0.05827 0.00348
Br3 -0.00070 0.00019 0.00035
Br4 0.00165 -0.00007 0.00103
Br5 -0.00074 0.00101 0.00044
Br6 0.00044 0.00079 0.00080
Br7 -0.00051 -0.00092 0.00501
Br8 0.00265 -0.00077 0.00285
Br9 0.00087 0.00065 0.00021
Br10 -0.00359 -0.00993 0.00002
Br11 0.00003 0.00042 0.00053
Br12 -0.00099 -0.00110 -0.00206
Br13 0.00076 -0.00098 -0.00235
Br14 -0.00071 -0.00015 0.00184
Br15 -0.00019 0.00003 0.00104
Br16 0.00082 0.00013 0.00049
Br17 0.00056 0.00139 0.00015
Br18 0.00000 0.00051 -0.00004
Br19 -0.00085 0.00220 0.00012
Br20 -0.00051 -0.00226 0.00207
Br21 -0.00009 0.00032 0.00265
Br22 0.00110 -0.00047 -0.00097
Br23 -0.00146 -0.00106 0.00081
Br24 -0.00073 0.00276 0.00027
Br25 0.00312 0.00157 -0.00008
Br26 0.00031 -0.00127 -0.00029
Br27 -0.00148 0.00150 -0.00285
Br28 0.00022 -0.00090 0.00176
Br29 -0.00181 0.00106 0.00262
Br30 0.00050 0.00050 -0.00132
Br31 -0.00089 0.00076 -0.00006
Br32 0.00073 0.00138 0.00193
Br33 -0.00076 -0.00156 0.00030
Br34 -0.00061 0.00087 -0.00016
Br35 -0.01890 -0.04309 0.00633
Br36 -0.00009 0.00154 -0.00065
Te1 -0.00079 -0.00142 -0.00554
Te2 -0.00151 -0.00133 0.00471
Te3 0.00126 -0.00270 0.00370
Te4 0.00329 0.00188 -0.00453
Te5 0.00055 0.00215 -0.00380
Te6 -0.00235 -0.00632 -0.00031
Er1 0.00780 -0.00249 -0.02582
Er2 -0.00167 -0.00278 0.00228
Er3 0.00067 -0.00286 -0.00044
Er4 -0.01505 0.01681 -0.01555
Er5 0.02558 0.13330 0.00436
Er6 -0.00054 -0.00249 -0.00174

Er5 moved by 0.00295 0.00002 0.01471; energy -204815.323810
Cl1 -0.00048 -0.00135 -0.00016
Cl2 0.03315 -0.01753 0.02092
Cl3 -0.01782 -0.00155 0.04933
Cl4 -0.00078 -0.00005 0.00015
Cl5 0.00106 0.00080 0.00039
Cl6 0.00036 -0.00045 -0.00106
Cl7 -0.00059 -0.00090 0.00005
Cl8 -0.00026 0.00050 -0.00037
K1 0.00014 0.00081 -0.00084
K2 0.00026 -0.00054 0.00237
Br1 0.02363 -0.01267 0.03071
Br2 0.00421 0.00239 0.00614
Br3 -0.00167 0.00328 0.00167
Br4 0.00070 -0.00037 -0.00099
Br5 0.00047 -0.00007 -0.00063
Br6 -0.00076 -0.00306 0.00027
Br7 0.00072 -0.00214 0.00021
Br8 -0.00131 -0.00335 -0.00071
Br9 -0.00019 0.00139 -0.00028
Br10 -0.01997 -0.00215 0.03903
Br11 -0.00042 0.00007 -0.00183
Br12 -0.00013 0.00057 -0.00055
Br13 0.00045 -0.00022 -0.00075
Br14 0.00083 -0.00064 -0.00176
Br15 0.00002 -0.00037 -0.00253
Br16 -0.00026 0.00144 -0.00047
Br17 -0.00130 -0.00073 0.00041
Br18 -0.00028 0.00000 0.00150
Br19 -0.00070 0.00085 0.00154
Br20 -0.00054 -0.00060 -0.00379
Br21 0.00189 -0.00146 -0.00118
Br22 0.00160 0.00004 -0.00048
Br23 -0.00136 -0.00023 0.00011
Br24 0.00073 -0.00012 0.00076
Br25 -0.00060 -0.00089 0.00004
Br26 -0.00142 -0.00003 -0.00120
Br27 -0.00085 0.00122 -0.00227
Br28 -0.00179 -0.00520 0.00037
Br29 0.00227 -0.00204 0.00039
Br30 -0.00004 0.00051 -0.00159
Br31 -0.00065 0.00150 0.00027
Br32 -0.00102 -0.00265 -0.00015
Br33 -0.00064 -0.00161 -0.00034
Br34 -0.00130 0.00230 0.00080
Br35 0.00073 0.00520 0.00767
Br36 0.00027 0.00085 -0.00148
Te1 -0.00029 0.00729 0.00290
Te2 -0.00023 -0.00709 0.00098
Te3 0.00196 -0.00414 0.00066
Te4 0.00115 0.00470 0.00512
Te5 0.00239 -0.00128 0.00698
Te6 0.00173 0.00213 -0.00369
Er1 0.00385 0.02225 0.00478
Er2 -0.00067 -0.00203 0.00365
Er3 0.00058 -0.00023 0.00055
Er4 0.00176 0.02197 -0.02311
Er5 -0.02851 -0.00466 -0.13881
Er6 -0.00007 0.00035 0.00026

Er5 moved by -0.00295 -0.00002 -0.01471; energy -204815.323830
Cl1 0.00020 -0.00088 0.00097
Cl2 -0.03511 0.01886 -0.02067
Cl3 0.01709 0.00196 -0.05203
Cl4 -0.00084 0.00021 0.00167
Cl5 0.00092 0.00093 0.00218
Cl6 0.00099 0.00000 0.00018
Cl7 -0.00146 -0.00110 0.00161
Cl8 -0.00023 -0.00051 0.00142
K1 0.00036 -0.00023 0.00069
K2 0.00016 -0.00022 -0.00210
Br1 -0.02084 0.01187 -0.02931
Br2 -0.00475 -0.00027 -0.00656
Br3 0.00113 -0.00319 -0.00030
Br4 -0.00023 -0.00045 0.00102
Br5 -0.00100 0.00150 0.00038
Br6 0.00077 0.00157 0.00073
Br7 -0.00079 0.00281 0.00200
Br8 0.00287 0.00282 0.00128
Br9 0.00230 -0.00158 0.00114
Br10 0.01734 0.00197 -0.03594
Br11 -0.00007 0.00065 0.00015
Br12 -0.00036 -0.00057 -0.00062
Br13 0.00018 -0.00081 0.00044
Br14 -0.00057 -0.00020 0.00104
Br15 -0.00055 0.00042 0.00386
Br16 0.00035 0.00061 0.00094
Br17 -0.00092 -0.00030 -0.00034
Br18 0.00009 0.00017 -0.00170
Br19 -0.00036 0.00012 -0.00153
Br20 -0.00021 -0.00118 0.00501
Br21 -0.00016 0.00153 0.00133
Br22 0.00022 -0.00092 0.00000
Br23 -0.00091 -0.00008 0.00121
Br24 -0.00010 0.00116 0.00022
Br25 0.00003 -0.00016 -0.00062
Br26 0.00008 -0.00081 0.00026
Br27 -0.00020 0.00089 -0.00081
Br28 0.00024 0.00274 -0.00225
Br29 -0.00149 0.00256 -0.00099
Br30 -0.00058 -0.00038 0.00047
Br31 -0.00001 -0.00010 0.00059
Br32 0.00045 0.00224 0.00054
Br33 -0.00067 -0.00069 0.00020
Br34 0.00001 -0.00054 -0.00040
Br35 -0.00045 -0.00518 -0.00855
Br36 -0.00025 0.00034 0.00077
Te1 -0.00070 -0.00483 -0.00238
Te2 -0.00283 0.00646 -0.00078
Te3 0.00163 0.00171 -0.00037
Te4 0.00430 -0.00259 -0.00296
Te5 0.00116 0.00034 -0.01099
Te6 0.00126 -0.00108 0.00354
Er1 -0.00514 -0.02179 -0.00407
Er2 -0.00161 0.00023 -0.00082
Er3 0.00054 -0.00024 -0.00359
Er4 -0.00184 -0.02035 0.02219
Er5 0.03098 0.00452 0.13690
Er6 -0.00044 0.00001 -0.00425

Er6 moved by 0.01500 0.00000 0.00004; energy -204815.323644
Cl1 0.03976 0.02604 0.01788
Cl2 -0.00026 0.00031 0.00020
Cl3 -0.00120 0.00031 -0.00023
Cl4 0.01253 -0.00030 -0.02428
Cl5 0.03794 0.01997 0.02992
Cl6 0.01270 -0.02425 -0.00036
Cl7 -0.00297 0.00011 -0.00013
Cl8 0.01186 -0.00453 -0.01342
K1 0.00036 0.00019 0.00027
K2 0.00017 -0.00026 0.00001
Br1 0.00092 -0.00019 0.00050
Br2 -0.00038 0.00077 -0.00023
Br3 -0.00037 0.00004 0.00075
Br4 0.00023 -0.00043 0.00017
Br5 -0.00043 0.00004 -0.00106
Br6 -0.00050 -0.00137 -0.00004
Br7 -0.00004 0.00022 0.00095
Br8 0.00066 -0.00042 0.00007
Br9 0.00146 0.00001 0.00016
Br10 -0.00072 -0.00038 0.00037
Br11 -0.00061 -0.00054 -0.00111
Br12 -0.00002 -0.00013 -0.00035
Br13 0.00023 -0.00046 -0.00015
Br14 0.00072 -0.00076 -0.00144
Br15 -0.00033 -0.00009 0.00067
Br16 -0.00006 0.00115 0.00023
Br17 -0.00104 -0.00043 0.00001
Br18 0.00007 -0.00004 0.00062
Br19 -0.00041 0.00041 0.00127
Br20 -0.00046 -0.00107 0.00084
Br21 0.00102 -0.00011 0.00011
Br22 0.00084 -0.00085 -0.00047
Br23 -0.00106 0.00004 0.00076
Br24 0.00026 0.00063 0.00055
Br25 -0.00023 -0.00045 -0.00028
Br26 -0.00167 -0.00007 -0.00056
Br27 -0.00189 0.00032 -0.00073
Br28 -0.00083 -0.00129 -0.00100
Br29 0.00063 0.00005 -0.00068
Br30 -0.00015 -0.00053 -0.00052
Br31 -0.00031 0.00029 -0.00007
Br32 -0.00035 -0.00018 0.00010
Br33 -0.00082 -0.00171 -0.00035
Br34 -0.00038 0.00052 0.00011
Br35 0.00022 0.00005 -0.00052
Br36 0.00997 -0.01090 -0.00478
Te1 -0.00089 0.00227 0.00213
Te2 0.00006 -0.00042 -0.00004
Te3 -0.00017 0.00021 -0.00065
Te4 0.00328 0.00285 0.00218
Te5 0.00278 -0.00081 -0.00196
Te6 0.00142 0.00020 -0.00187
Er1 -0.00065 0.00033 0.00046
Er2 -0.01035 0.00743 0.00720
Er3 0.05245 -0.00786 -0.00872
Er4 -0.00007 0.00106 -0.00031
Er5 0.00130 0.00035 -0.00077
Er6 -0.16422 -0.00534 -0.00140

Er6 moved by -0.01500 0.00000 -0.00004; energy -204815.323649
Cl1 -0.04355 -0.02975 -0.01868
Cl2 -0.00016 0.00051 0.00029
Cl3 -0.00131 0.00043 -0.00014
Cl4 -0.01382 0.00058 0.02523
Cl5 -0.03296 -0.01663 -0.02591
Cl6 -0.01161 0.02455 -0.00061
Cl7 0.00091 -0.00214 0.00183
Cl8 -0.01238 0.00446 0.01474
K1 0.00013 0.00038 -0.00042
K2 0.00024 -0.00049 0.00027
Br1 0.00082 -0.00007 0.00065
Br2 -0.00032 0.00096 -0.00020
Br3 -0.00020 0.00008 0.00060
Br4 0.00024 -0.00040 -0.00012
Br5 -0.00010 0.00139 0.00081
Br6 0.00052 -0.00008 0.00106
Br7 -0.00007 0.00044 0.00125
Br8 0.00092 -0.00007 0.00051
Br9 0.00065 -0.00018 0.00071
Br10 -0.00067 -0.00011 0.00054
Br11 0.00011 0.00125 -0.00058
Br12 -0.00047 0.00012 -0.00081
Br13 0.00039 -0.00056 -0.00014
Br14 -0.00046 -0.00006 0.00073
Br15 -0.00020 0.00012 0.00069
Br16 0.00015 0.00090 0.00024
Br17 -0.00118 -0.00060 0.00006
Br18 -0.00026 0.00020 -0.00082
Br19 -0.00065 0.00056 -0.00125
Br20 -0.00029 -0.00072 0.00037
Br21 0.00071 0.00018 0.00004
Br22 0.00098 -0.00004 0.00000
Br23 -0.00121 -0.00036 0.00057
Br24 0.00038 0.00041 0.00043
Br25 -0.00033 -0.00060 -0.00029
Br26 0.00032 -0.00078 -0.00038
Br27 0.00087 0.00175 -0.00231
Br28 -0.00072 -0.00117 -0.00087
Br29 0.00014 0.00049 0.00007
Br30 -0.00048 0.00065 -0.00061
Br31 -0.00034 0.00110 0.00093
Br32 -0.00021 -0.00021 0.00028
Br33 -0.00049 -0.00059 0.00021
Br34 -0.00091 0.00123 0.00029
Br35 0.00019 0.00028 -0.00032
Br36 -0.00994 0.01189 0.00410
Te1 -0.00011 0.00014 -0.00161
Te2 -0.00310 -0.00024 0.00019
Te3 0.00376 -0.00263 0.00093
Te4 0.00218 -0.00072 -0.00003
Te5 0.00078 -0.00011 -0.00207
Te6 0.00156 0.00082 0.00171
Er1 -0.00066 -0.00011 0.00023
Er2 0.00807 -0.00911 -0.00447
Er3 -0.05134 0.00780 0.00534
Er4 0.00003 0.00057 -0.00072
Er5 0.00126 -0.00023 -0.00115
Er6 0.16417 0.00450 -0.00142

Er6 moved by 0.00297 0.01470 0.00001; energy -204815.323772
Cl1 0.02225 0.02753 0.01091
Cl2 -0.00044 -0.00085 0.00019
Cl3 -0.00070 -0.00043 -0.00029
Cl4 0.00514 0.00726 -0.00381
Cl5 0.03103 0.02073 0.02087
Cl6 -0.01478 0.05427 0.00273
Cl7 -0.00207 0.00108 0.00526
Cl8 0.00243 0.01012 -0.00877
K1 0.00037 -0.00117 -0.00051
K2 0.00026 0.00157 0.00070
Br1 0.00133 -0.00075 0.00045
Br2 -0.00056 0.00001 -0.00021
Br3 0.00019 -0.00166 0.00098
Br4 -0.00012 -0.00058 0.00064
Br5 0.00136 -0.00029 -0.00003
Br6 -0.00061 -0.00115 0.00006
Br7 0.00119 -0.00082 -0.00005
Br8 0.00052 -0.00109 -0.00004
Br9 0.00326 0.00022 0.00297
Br10 -0.00095 -0.00143 0.00013
Br11 -0.00124 0.00125 -0.00265
Br12 0.00017 -0.00008 0.00095
Br13 -0.00064 -0.00084 0.00229
Br14 0.00080 0.00000 -0.00298
Br15 -0.00020 -0.00049 0.00066
Br16 0.00166 -0.00081 0.00041
Br17 -0.00027 0.00046 0.00027
Br18 0.00006 0.00005 0.00074
Br19 -0.00068 0.00194 0.00196
Br20 -0.00070 -0.00274 0.00072
Br21 0.00115 0.00003 -0.00068
Br22 -0.00008 -0.00110 0.00237
Br23 -0.00210 -0.00226 0.00053
Br24 -0.00005 0.00151 0.00066
Br25 0.00078 0.00035 -0.00009
Br26 0.00221 -0.00248 -0.00027
Br27 -0.00017 0.00029 0.00168
Br28 -0.00172 -0.00172 -0.00233
Br29 0.00133 -0.00027 -0.00123
Br30 -0.00259 -0.00121 0.00240
Br31 0.00083 -0.00127 0.00209
Br32 -0.00089 -0.00029 -0.00033
Br33 -0.00061 -0.00130 -0.00066
Br34 -0.00072 0.00130 0.00063
Br35 0.00010 -0.00090 -0.00072
Br36 -0.01480 0.03761 0.00474
Te1 -0.00064 0.00259 0.00568
Te2 -0.00125 0.00278 -0.00620
Te3 0.00143 -0.00211 -0.00651
Te4 0.00195 0.00363 0.00612
Te5 -0.00161 0.00630 -0.00242
Te6 0.00017 -0.00231 -0.00255
Er1 -0.00112 0.00214 0.00127
Er2 0.00334 0.00593 -0.02321
Er3 0.00342 -0.02187 -0.02142
Er4 -0.00006 0.00352 0.00076
Er5 0.00101 0.00283 -0.00070
Er6 -0.03736 -0.14302 0.00585

Er6 moved by -0.00297 -0.01470 -0.00001; energy -204815.323769
Cl1 -0.02345 -0.02978 -0.01047
Cl2 0.00002 0.00167 0.00030
Cl3 -0.00181 0.00118 -0.00009
Cl4 -0.00690 -0.00714 0.00595
Cl5 -0.02773 -0.01879 -0.01769
Cl6 0.01434 -0.05206 -0.00375
Cl7 0.00004 -0.00306 -0.00360
Cl8 -0.00280 -0.01003 0.00958
K1 0.00012 0.00175 0.00038
K2 0.00016 -0.00233 -0.00042
Br1 0.00041 0.00048 0.00069
Br2 -0.00013 0.00173 -0.00023
Br3 -0.00076 0.00178 0.00038
Br4 0.00060 -0.00024 -0.00060
Br5 -0.00189 0.00172 -0.00023
Br6 0.00064 -0.00033 0.00096
Br7 -0.00130 0.00148 0.00225
Br8 0.00105 0.00060 0.00062
Br9 -0.00116 -0.00042 -0.00212
Br10 -0.00044 0.00093 0.00078
Br11 0.00074 -0.00052 0.00096
Br12 -0.00066 0.00007 -0.00212
Br13 0.00127 -0.00018 -0.00259
Br14 -0.00055 -0.00084 0.00228
Br15 -0.00034 0.00052 0.00071
Br16 -0.00157 0.00287 0.00006
Br17 -0.00195 -0.00149 -0.00020
Br18 -0.00025 0.00010 -0.00095
Br19 -0.00038 -0.00096 -0.00196
Br20 -0.00005 0.00096 0.00049
Br21 0.00058 0.00004 0.00083
Br22 0.00190 0.00022 -0.00286
Br23 -0.00016 0.00196 0.00080
Br24 0.00069 -0.00047 0.00032
Br25 -0.00134 -0.00140 -0.00048
Br26 -0.00355 0.00163 -0.00067
Br27 -0.00092 0.00182 -0.00472
Br28 0.00017 -0.00074 0.00046
Br29 -0.00056 0.00081 0.00062
Br30 0.00198 0.00134 -0.00354
Br31 -0.00148 0.00267 -0.00124
Br32 0.00033 -0.00011 0.00072
Br33 -0.00070 -0.00100 0.00052
Br34 -0.00057 0.00045 -0.00023
Br35 0.00032 0.00123 -0.00012
Br36 0.01592 -0.03890 -0.00525
Te1 -0.00037 -0.00014 -0.00518
Te2 -0.00180 -0.00344 0.00640
Te3 0.00214 -0.00034 0.00680
Te4 0.00351 -0.00152 -0.00395
Te5 0.00517 -0.00724 -0.00163
Te6 0.00281 0.00335 0.00242
Er1 -0.00018 -0.00192 -0.00058
Er2 -0.00564 -0.00776 0.02632
Er3 -0.00226 0.02122 0.01832
Er4 0.00001 -0.00190 -0.00179
Er5 0.00155 -0.00272 -0.00121
Er6 0.03719 0.14318 -0.01043

Er6 moved by 0.00295 0.00002 0.01471; energy -204815.323739
Cl1 0.02887 0.01531 0.01775
Cl2 -0.00060 0.00068 -0.00039
Cl3 -0.00120 0.00051 -0.00101
Cl4 -0.01595 0.00332 0.04914
Cl5 0.02561 0.01460 0.03242
Cl6 0.00729 -0.00495 0.00720
Cl7 -0.00074 0.00175 -0.00029
Cl8 -0.02013 0.00239 0.04753
K1 0.00025 0.00054 0.00230
K2 0.00008 -0.00091 -0.00071
Br1 0.00092 -0.00012 -0.00034
Br2 -0.00068 0.00115 -0.00086
Br3 -0.00107 0.00240 0.00049
Br4 0.00087 0.00024 -0.00034
Br5 0.00031 0.00069 -0.00104
Br6 -0.00137 -0.00403 0.00162
Br7 0.00056 0.00008 0.00023
Br8 -0.00050 -0.00178 -0.00043
Br9 -0.00149 0.00321 -0.00079
Br10 -0.00073 -0.00076 -0.00030
Br11 -0.00017 -0.00019 -0.00082
Br12 -0.00046 0.00033 -0.00160
Br13 0.00101 -0.00022 -0.00158
Br14 0.00014 -0.00078 -0.00073
Br15 -0.00047 0.00015 0.00229
Br16 -0.00009 0.00120 0.00062
Br17 -0.00137 -0.00092 -0.00068
Br18 0.00010 0.00020 -0.00408
Br19 -0.00070 0.00016 -0.00429
Br20 -0.00061 -0.00143 0.00234
Br21 0.00157 -0.00046 -0.00013
Br22 0.00194 0.00096 -0.00149
Br23 -0.00072 0.00050 0.00096
Br24 0.00011 0.00057 -0.00005
Br25 -0.00098 -0.00087 -0.00101
Br26 -0.00093 -0.00007 -0.00010
Br27 -0.00152 0.00516 -0.00022
Br28 -0.00118 -0.00146 -0.00179
Br29 0.00061 -0.00015 -0.00132
Br30 0.00179 0.00248 0.00022
Br31 -0.00125 0.00338 0.00013
Br32 -0.00056 -0.00106 0.00006
Br33 -0.00152 -0.00292 0.00071
Br34 -0.00068 0.00139 -0.00011
Br35 0.00046 -0.00009 -0.00154
Br36 -0.00002 -0.00256 0.00825
Te1 0.00091 0.00818 0.00090
Te2 -0.00110 -0.00650 0.00271
Te3 0.00075 -0.00527 0.00478
Te4 0.00284 0.00470 0.00149
Te5 0.00201 -0.00216 -0.00593
Te6 0.00211 0.00131 0.00913
Er1 -0.00011 0.00126 0.00257
Er2 0.00404 -0.02720 0.00660
Er3 0.00451 -0.02006 -0.02500
Er4 0.00003 0.00090 0.00175
Er5 0.00147 -0.00018 0.00130
Er6 -0.03227 0.00739 -0.14651

Er6 moved by -0.00295 -0.00002 -0.01471; energy -204815.323803
Cl1 -0.03035 -0.01799 -0.01703
Cl2 0.00018 0.00014 0.00088
Cl3 -0.00131 0.00024 0.00064
Cl4 0.01608 -0.00296 -0.04972
Cl5 -0.02255 -0.01235 -0.02973
Cl6 -0.00580 0.00415 -0.00802
Cl7 -0.00125 -0.00377 0.00194
Cl8 0.01821 -0.00294 -0.04355
K1 0.00024 0.00004 -0.00244
K2 0.00033 0.00015 0.00098
Br1 0.00082 -0.00015 0.00148
Br2 -0.00001 0.00058 0.00043
Br3 0.00050 -0.00226 0.00086
Br4 -0.00039 -0.00106 0.00038
Br5 -0.00085 0.00074 0.00078
Br6 0.00141 0.00258 -0.00061
Br7 -0.00066 0.00057 0.00198
Br8 0.00209 0.00129 0.00102
Br9 0.00357 -0.00335 0.00164
Br10 -0.00065 0.00027 0.00120
Br11 -0.00032 0.00090 -0.00085
Br12 -0.00003 -0.00034 0.00043
Br13 -0.00038 -0.00080 0.00129
Br14 0.00012 -0.00005 0.00000
Br15 -0.00007 -0.00012 -0.00092
Br16 0.00018 0.00085 -0.00015
Br17 -0.00085 -0.00011 0.00075
Br18 -0.00029 -0.00005 0.00385
Br19 -0.00036 0.00080 0.00429
Br20 -0.00014 -0.00035 -0.00112
Br21 0.00015 0.00053 0.00027
Br22 -0.00012 -0.00184 0.00101
Br23 -0.00155 -0.00081 0.00037
Br24 0.00053 0.00047 0.00102
Br25 0.00041 -0.00018 0.00044
Br26 -0.00042 -0.00077 -0.00083
Br27 0.00046 -0.00305 -0.00287
Br28 -0.00037 -0.00100 -0.00007
Br29 0.00016 0.00069 0.00070
Br30 -0.00240 -0.00234 -0.00133
Br31 0.00059 -0.00196 0.00072
Br32 0.00000 0.00066 0.00033
Br33 0.00019 0.00060 -0.00085
Br34 -0.00061 0.00035 0.00051
Br35 -0.00004 0.00042 0.00070
Br36 -0.00009 0.00410 -0.00897
Te1 -0.00194 -0.00579 -0.00035
Te2 -0.00193 0.00579 -0.00255
Te3 0.00283 0.00287 -0.00445
Te4 0.00262 -0.00255 0.00063
Te5 0.00156 0.00122 0.00188
Te6 0.00087 -0.00027 -0.00924
Er1 -0.00120 -0.00104 -0.00188
Er2 -0.00631 0.02514 -0.00374
Er3 -0.00341 0.01961 0.02212
Er4 -0.00007 0.00072 -0.00278
Er5 0.00109 0.00029 -0.00321
Er6 0.03152 -0.00654 0.14174
```

The force constants are Φ(iα, jβ) = −ΔF(jβ)/Δu(iα), with the forces at rest taken off. In the first cell the force on Cl1 changes by -0.08387 eV/Å along its shift, so its spring that way is 0.08387/0.015 = 5.591 eV/Å² from this one sense. The two senses are averaged, and symmetry supplies the other atoms.

An exact Φ is symmetric, and each row sums to zero over the atoms, since moving the whole crystal costs nothing. The raw one is asymmetric by 0.00021 eV/Å² in root mean square and 0.0047 at most, and its sums miss zero by up to 0.00024. Both faults were taken out. That repair, weighted by the masses and applied to a mode's eigenvector, measures the mode's noise, which is taken as no less than the root-mean-square asymmetry divided by the mode's mean mass, weighted by the squared displacements. For the lowest mode its size is 2.65e-06 eV/Å²/amu, which is worth 521.47 × √2.65e-06 = 0.8 cm⁻¹. A mode whose frequency is under its own noise can't be told from zero.

Each site's own block of Φ gives the springs that hold it when all other atoms stand still, and the frequencies at which it would rattle alone:

| Site | Atoms | Principal springs (eV/Å²) | Lone frequencies (cm⁻¹) |
| --- | --- | --- | --- |
| Cl1 | 1 | 1.36 5.94 7.29 | 102 213 237 |
| Cl2 | 1 | 1.33 5.92 7.17 | 101 213 234 |
| Cl3 | 1 | 1.15 5.87 6.74 | 94 212 227 |
| Cl4 | 1 | 1.22 5.59 6.92 | 97 207 230 |
| Cl5 | 1 | 1.25 5.41 6.93 | 98 204 231 |
| Cl6 | 1 | 1.09 5.90 7.34 | 92 213 237 |
| Cl7 | 1 | 0.98 1.53 7.45 | 87 109 239 |
| Cl8 | 1 | 1.11 5.93 7.03 | 92 213 232 |
| K1 | 1 | 0.89 1.26 2.30 | 79 93 126 |
| K2 | 1 | 0.77 1.18 2.68 | 73 90 137 |
| Br1 | 1 | 1.27 4.96 6.56 | 66 130 149 |
| Br2 | 1 | 1.26 5.48 7.28 | 65 137 157 |
| Br3 | 1 | 1.35 1.43 9.08 | 68 70 176 |
| Br4 | 1 | 1.33 1.46 11.45 | 67 70 197 |
| Br5 | 1 | 1.27 1.49 10.93 | 66 71 193 |
| Br6 | 1 | 1.37 1.49 9.27 | 68 71 178 |
| Br7 | 1 | 1.02 1.83 6.72 | 59 79 151 |
| Br8 | 1 | 0.91 3.77 5.99 | 56 113 143 |
| Br9 | 1 | 0.85 3.74 6.09 | 54 113 144 |
| Br10 | 1 | 1.08 5.57 6.64 | 61 138 150 |
| Br11 | 1 | 1.38 2.08 9.88 | 69 84 183 |
| Br12 | 1 | 1.41 2.20 9.65 | 69 86 181 |
| Br13 | 1 | 0.83 1.53 9.97 | 53 72 184 |
| Br14 | 1 | 0.85 1.50 10.11 | 54 71 185 |
| Br15 | 1 | 1.08 1.78 9.93 | 61 78 184 |
| Br16 | 1 | 1.02 2.00 6.91 | 59 82 153 |
| Br17 | 1 | 1.04 1.89 7.12 | 59 80 156 |
| Br18 | 1 | 1.11 1.75 9.76 | 62 77 182 |
| Br19 | 1 | 1.39 2.63 3.05 | 69 95 102 |
| Br20 | 1 | 1.23 2.69 2.90 | 65 96 99 |
| Br21 | 1 | 1.15 4.22 6.28 | 63 120 146 |
| Br22 | 1 | 1.13 4.23 6.22 | 62 120 146 |
| Br23 | 1 | 1.58 2.51 9.44 | 73 92 179 |
| Br24 | 1 | 1.61 2.30 9.59 | 74 89 181 |
| Br25 | 1 | 1.32 1.87 7.09 | 67 80 155 |
| Br26 | 1 | 1.32 1.81 7.06 | 67 78 155 |
| Br27 | 1 | 1.14 1.68 6.30 | 62 76 146 |
| Br28 | 1 | 1.15 1.45 6.46 | 62 70 148 |
| Br29 | 1 | 0.85 3.54 6.09 | 54 110 144 |
| Br30 | 1 | 0.82 3.74 6.10 | 53 113 144 |
| Br31 | 1 | 1.03 3.98 5.44 | 59 116 136 |
| Br32 | 1 | 1.04 4.05 5.57 | 60 117 138 |
| Br33 | 1 | 0.92 1.47 10.25 | 56 71 187 |
| Br34 | 1 | 0.89 1.56 10.32 | 55 73 187 |
| Br35 | 1 | 0.86 4.84 6.26 | 54 128 146 |
| Br36 | 1 | 0.88 4.82 6.68 | 55 128 151 |
| Te1 | 1 | 9.66 11.80 12.75 | 144 159 165 |
| Te2 | 1 | 9.60 11.73 12.78 | 143 158 165 |
| Te3 | 1 | 9.94 11.11 12.50 | 146 154 163 |
| Te4 | 1 | 10.11 11.01 11.85 | 147 153 159 |
| Te5 | 1 | 10.16 10.95 11.53 | 147 153 157 |
| Te6 | 1 | 10.24 10.95 11.58 | 148 153 157 |
| Er1 | 1 | 7.52 9.09 9.62 | 111 122 125 |
| Er2 | 1 | 7.67 9.20 10.26 | 112 122 129 |
| Er3 | 1 | 8.40 10.49 10.70 | 117 131 132 |
| Er4 | 1 | 8.26 9.53 10.09 | 116 124 128 |
| Er5 | 1 | 8.78 9.57 10.35 | 119 125 130 |
| Er6 | 1 | 9.15 10.22 11.05 | 122 129 134 |

#### The modes

Dividing Φ by the square roots of the two masses gives the dynamical matrix, whose eigenvalues are the squared frequencies. Three are the crystal's rigid translations, which leaves 171 optical modes. The matrix was first split by the point group's representations, so that each mode has a label however close two frequencies lie. By symmetry the optical modes are 171A, allowed in both Raman and infrared spectra.

For the highest mode the eigenvalue is 0.2636 eV/Å²/amu, and 521.47 × √0.2636 = 267.7 cm⁻¹. These are transverse frequencies, without the field of a long polar wave. The number of atoms that take part is the inverse of the sum of the squares of their shares of the kinetic energy.

| Mode | cm⁻¹ | THz | Symmetry | Allowed in | Atoms taking part | Kinetic energy and motion |
| --- | --- | --- | --- | --- | --- | --- |
| 1 | 10.8 | 0.32 | A | Raman and infrared | 14.5 | Br 66%, Er 16%, Te 16% |
| 2 | 11.2 | 0.34 | A | Raman and infrared | 17.6 | Br 66%, Te 17% |
| 3 | 16.7 | 0.50 | A | Raman and infrared | 24.0 | Br 64%, Te 18% |
| 4 | 17.6 | 0.53 | A | Raman and infrared | 29.5 | Br 66%, Er 19% |
| 5 | 18.6 | 0.56 | A | Raman and infrared | 29.9 | Br 66% |
| 6 | 19.7 | 0.59 | A | Raman and infrared | 31.3 | Br 61%, Er 17% |
| 7 | 21.0 | 0.63 | A | Raman and infrared | 33.1 | Br 58%, Er 24% |
| 8 | 21.3 | 0.64 | A | Raman and infrared | 25.8 | Br 63%, Er 16% |
| 9 | 21.9 | 0.66 | A | Raman and infrared | 35.9 | Br 62% |
| 10 | 23.8 | 0.71 | A | Raman and infrared | 26.0 | Br 75% |
| 11 | 24.8 | 0.74 | A | Raman and infrared | 29.8 | Br 46%, Er 34% |
| 12 | 26.0 | 0.78 | A | Raman and infrared | 32.7 | Br 65%, Er 17% |
| 13 | 27.6 | 0.83 | A | Raman and infrared | 21.4 | Br 68%, Te 17% |
| 14 | 29.8 | 0.89 | A | Raman and infrared | 20.1 | Br 75% |
| 15 | 30.2 | 0.90 | A | Raman and infrared | 22.0 | Br 76% |
| 16 | 31.4 | 0.94 | A | Raman and infrared | 24.0 | Br 76% |
| 17 | 32.7 | 0.98 | A | Raman and infrared | 26.6 | Br 76% |
| 18 | 33.8 | 1.01 | A | Raman and infrared | 20.8 | Br 74% |
| 19 | 34.4 | 1.03 | A | Raman and infrared | 28.6 | Br 72%, Te 19% |
| 20 | 35.7 | 1.07 | A | Raman and infrared | 36.6 | Br 67%, Er 18% |
| 21 | 37.3 | 1.12 | A | Raman and infrared | 22.9 | Br 80% |
| 22 | 38.1 | 1.14 | A | Raman and infrared | 29.1 | Br 79% |
| 23 | 39.0 | 1.17 | A | Raman and infrared | 32.4 | Br 68%, Er 16% |
| 24 | 39.3 | 1.18 | A | Raman and infrared | 12.4 | Br 84% |
| 25 | 40.8 | 1.22 | A | Raman and infrared | 14.8 | Br 80% |
| 26 | 41.8 | 1.25 | A | Raman and infrared | 24.5 | Br 77% |
| 27 | 43.2 | 1.30 | A | Raman and infrared | 24.2 | Br 63%, Er 27% |
| 28 | 43.6 | 1.31 | A | Raman and infrared | 27.2 | Br 75% |
| 29 | 44.3 | 1.33 | A | Raman and infrared | 17.2 | Br 57%, Er 30% |
| 30 | 44.5 | 1.33 | A | Raman and infrared | 30.5 | Br 77% |
| 31 | 44.7 | 1.34 | A | Raman and infrared | 25.2 | Br 81% |
| 32 | 46.1 | 1.38 | A | Raman and infrared | 13.1 | Br 82% |
| 33 | 47.3 | 1.42 | A | Raman and infrared | 22.5 | Br 85% |
| 34 | 47.6 | 1.43 | A | Raman and infrared | 26.4 | Br 80% |
| 35 | 48.1 | 1.44 | A | Raman and infrared | 19.7 | Br 84% |
| 36 | 48.6 | 1.46 | A | Raman and infrared | 32.4 | Br 79% |
| 37 | 49.5 | 1.48 | A | Raman and infrared | 19.3 | Br 80% |
| 38 | 50.6 | 1.52 | A | Raman and infrared | 17.5 | Br 65%, Er 20% |
| 39 | 51.4 | 1.54 | A | Raman and infrared | 24.0 | Br 77% |
| 40 | 52.1 | 1.56 | A | Raman and infrared | 16.2 | Br 77% |
| 41 | 52.7 | 1.58 | A | Raman and infrared | 30.8 | Br 76% |
| 42 | 54.1 | 1.62 | A | Raman and infrared | 18.0 | Br 78% |
| 43 | 55.1 | 1.65 | A | Raman and infrared | 15.3 | Br 85% |
| 44 | 55.3 | 1.66 | A | Raman and infrared | 31.5 | Br 73% |
| 45 | 56.0 | 1.68 | A | Raman and infrared | 19.3 | Br 77% |
| 46 | 56.6 | 1.70 | A | Raman and infrared | 21.7 | Br 79% |
| 47 | 57.7 | 1.73 | A | Raman and infrared | 24.1 | Br 76% |
| 48 | 59.2 | 1.78 | A | Raman and infrared | 29.8 | Br 74% |
| 49 | 59.4 | 1.78 | A | Raman and infrared | 19.1 | Br 83% |
| 50 | 61.4 | 1.84 | A | Raman and infrared | 15.7 | Br 79% |
| 51 | 61.9 | 1.86 | A | Raman and infrared | 25.8 | Br 64% |
| 52 | 63.9 | 1.92 | A | Raman and infrared | 24.1 | Br 66% |
| 53 | 64.4 | 1.93 | A | Raman and infrared | 20.1 | Br 74% |
| 54 | 65.2 | 1.95 | A | Raman and infrared | 24.9 | Br 72% |
| 55 | 66.5 | 1.99 | A | Raman and infrared | 25.8 | Br 69% |
| 56 | 67.2 | 2.01 | A | Raman and infrared | 27.0 | Br 71% |
| 57 | 67.5 | 2.02 | A | Raman and infrared | 27.0 | Br 81% |
| 58 | 69.3 | 2.08 | A | Raman and infrared | 27.8 | Br 71%, Er 17% |
| 59 | 69.8 | 2.09 | A | Raman and infrared | 34.9 | Br 70% |
| 60 | 70.1 | 2.10 | A | Raman and infrared | 27.1 | Br 62% |
| 61 | 71.5 | 2.14 | A | Raman and infrared | 32.2 | Br 60% |
| 62 | 72.3 | 2.17 | A | Raman and infrared | 24.1 | Br 77% |
| 63 | 73.2 | 2.19 | A | Raman and infrared | 20.2 | Br 82% |
| 64 | 74.9 | 2.25 | A | Raman and infrared | 24.1 | Br 81% |
| 65 | 75.3 | 2.26 | A | Raman and infrared | 24.7 | Br 63%, Cl 20% |
| 66 | 75.8 | 2.27 | A | Raman and infrared | 29.1 | Br 66% |
| 67 | 77.5 | 2.32 | A | Raman and infrared | 25.2 | Br 80% |
| 68 | 78.0 | 2.34 | A | Raman and infrared | 26.0 | Br 75%, Te 17% |
| 69 | 78.2 | 2.34 | A | Raman and infrared | 28.1 | Br 67% |
| 70 | 79.1 | 2.37 | A | Raman and infrared | 19.5 | Br 76% |
| 71 | 79.9 | 2.40 | A | Raman and infrared | 16.9 | Br 81% |
| 72 | 82.7 | 2.48 | A | Raman and infrared | 21.1 | Br 52%, Cl 26% |
| 73 | 83.7 | 2.51 | A | Raman and infrared | 25.3 | Br 61% |
| 74 | 85.2 | 2.55 | A | Raman and infrared | 15.9 | Br 58%, K 18% |
| 75 | 85.6 | 2.57 | A | Raman and infrared | 20.1 | Br 61% |
| 76 | 86.9 | 2.61 | A | Raman and infrared | 19.0 | Br 63% |
| 77 | 87.0 | 2.61 | A | Raman and infrared | 26.0 | Br 69% |
| 78 | 87.7 | 2.63 | A | Raman and infrared | 19.7 | Br 60% |
| 79 | 87.9 | 2.64 | A | Raman and infrared | 30.2 | Br 66% |
| 80 | 89.1 | 2.67 | A | Raman and infrared | 27.3 | Br 69% |
| 81 | 89.5 | 2.68 | A | Raman and infrared | 20.2 | Br 71% |
| 82 | 90.3 | 2.71 | A | Raman and infrared | 24.5 | Br 73% |
| 83 | 91.1 | 2.73 | A | Raman and infrared | 15.1 | Br 82% |
| 84 | 91.9 | 2.75 | A | Raman and infrared | 26.8 | Br 73%, Te 16% |
| 85 | 92.4 | 2.77 | A | Raman and infrared | 20.9 | Br 58%, Cl 24% |
| 86 | 92.6 | 2.78 | A | Raman and infrared | 26.3 | Br 68%, Te 15% |
| 87 | 94.3 | 2.83 | A | Raman and infrared | 28.8 | Br 53%, Cl 21% |
| 88 | 95.5 | 2.86 | A | Raman and infrared | 21.8 | Br 64% |
| 89 | 97.2 | 2.91 | A | Raman and infrared | 19.1 | Br 35%, Er 30%, Cl 27% |
| 90 | 97.4 | 2.92 | A | Raman and infrared | 22.0 | Br 40%, Cl 37% |
| 91 | 98.7 | 2.96 | A | Raman and infrared | 12.1 | Cl 45%, Br 36% |
| 92 | 100.7 | 3.02 | A | Raman and infrared | 21.3 | Br 53%, Cl 24% |
| 93 | 101.5 | 3.04 | A | Raman and infrared | 18.4 | Br 64%, Er 15% |
| 94 | 102.6 | 3.08 | A | Raman and infrared | 16.0 | Br 44%, Er 25%, Cl 17% |
| 95 | 104.0 | 3.12 | A | Raman and infrared | 11.7 | Br 47%, K 24%, Cl 16% |
| 96 | 104.4 | 3.13 | A | Raman and infrared | 15.2 | Br 52%, Cl 23%, K 17% |
| 97 | 105.9 | 3.17 | A | Raman and infrared | 10.4 | Br 57%, K 21% |
| 98 | 107.5 | 3.22 | A | Raman and infrared | 10.4 | Br 45%, Cl 28%, K 17% |
| 99 | 109.7 | 3.29 | A | Raman and infrared | 12.7 | Br 58%, Cl 23% |
| 100 | 111.2 | 3.33 | A | Raman and infrared | 17.1 | Br 57%, Cl 20% |
| 101 | 111.8 | 3.35 | A | Raman and infrared | 10.3 | Br 44%, Cl 36% |
| 102 | 113.1 | 3.39 | A | Raman and infrared | 8.7 | Br 79% |
| 103 | 113.5 | 3.40 | A | Raman and infrared | 12.5 | Br 62%, Er 17% |
| 104 | 113.6 | 3.41 | A | Raman and infrared | 15.0 | Br 64%, Er 18% |
| 105 | 114.4 | 3.43 | A | Raman and infrared | 20.8 | Br 70% |
| 106 | 117.2 | 3.51 | A | Raman and infrared | 4.0 | Br 85% |
| 107 | 117.8 | 3.53 | A | Raman and infrared | 4.8 | Br 77%, Te 19%; stretches Te–Br |
| 108 | 118.2 | 3.54 | A | Raman and infrared | 8.2 | Br 77% |
| 109 | 119.9 | 3.59 | A | Raman and infrared | 10.9 | Br 71% |
| 110 | 121.6 | 3.65 | A | Raman and infrared | 7.4 | Br 64%, Cl 15% |
| 111 | 124.5 | 3.73 | A | Raman and infrared | 5.9 | Br 84% |
| 112 | 124.9 | 3.74 | A | Raman and infrared | 6.9 | Cl 67%, Br 26% |
| 113 | 126.2 | 3.78 | A | Raman and infrared | 5.8 | Br 70%, Cl 16% |
| 114 | 132.4 | 3.97 | A | Raman and infrared | 4.3 | Br 89% |
| 115 | 136.6 | 4.09 | A | Raman and infrared | 4.7 | Br 85% |
| 116 | 141.2 | 4.23 | A | Raman and infrared | 3.0 | Br 64%, Er 16% |
| 117 | 143.0 | 4.29 | A | Raman and infrared | 6.0 | K 38%, Br 38% |
| 118 | 144.7 | 4.34 | A | Raman and infrared | 10.1 | Br 57%, K 30% |
| 119 | 145.5 | 4.36 | A | Raman and infrared | 9.1 | Br 78% |
| 120 | 146.4 | 4.39 | A | Raman and infrared | 9.5 | Br 78% |
| 121 | 149.2 | 4.47 | A | Raman and infrared | 7.2 | Br 84% |
| 122 | 151.1 | 4.53 | A | Raman and infrared | 3.1 | Br 93%; stretches Te–Br |
| 123 | 152.3 | 4.57 | A | Raman and infrared | 8.5 | Br 82% |
| 124 | 155.4 | 4.66 | A | Raman and infrared | 7.7 | Br 79% |
| 125 | 158.8 | 4.76 | A | Raman and infrared | 16.3 | Br 82% |
| 126 | 159.7 | 4.79 | A | Raman and infrared | 11.8 | Br 83% |
| 127 | 161.4 | 4.84 | A | Raman and infrared | 9.7 | Br 75%, Er 19% |
| 128 | 162.8 | 4.88 | A | Raman and infrared | 12.1 | Br 80% |
| 129 | 165.4 | 4.96 | A | Raman and infrared | 6.4 | Br 84% |
| 130 | 166.6 | 4.99 | A | Raman and infrared | 9.4 | Br 85% |
| 131 | 167.4 | 5.02 | A | Raman and infrared | 10.1 | Br 78%, Er 16% |
| 132 | 168.4 | 5.05 | A | Raman and infrared | 9.5 | Br 71%, Er 21% |
| 133 | 169.3 | 5.07 | A | Raman and infrared | 16.9 | Br 67%, Er 28% |
| 134 | 171.2 | 5.13 | A | Raman and infrared | 9.4 | Br 68%, Er 29% |
| 135 | 172.0 | 5.16 | A | Raman and infrared | 12.9 | Br 64%, Er 29% |
| 136 | 175.4 | 5.26 | A | Raman and infrared | 6.4 | Br 69%, Er 26% |
| 137 | 179.7 | 5.39 | A | Raman and infrared | 7.6 | Br 62%, Er 30% |
| 138 | 183.1 | 5.49 | A | Raman and infrared | 8.6 | Br 66%, Er 27% |
| 139 | 191.5 | 5.74 | A | Raman and infrared | 6.5 | Br 47%, Te 35%, Er 16%; stretches Te–Br |
| 140 | 192.3 | 5.76 | A | Raman and infrared | 6.4 | Te 51%, Br 43%; stretches Te–Br |
| 141 | 194.9 | 5.84 | A | Raman and infrared | 10.7 | Te 44%, Br 44%; stretches Te–Br |
| 142 | 197.2 | 5.91 | A | Raman and infrared | 8.6 | Br 46%, Te 39%; stretches Te–Br |
| 143 | 199.0 | 5.96 | A | Raman and infrared | 3.2 | Cl 83%; stretches Er–Cl |
| 144 | 204.8 | 6.14 | A | Raman and infrared | 2.3 | Cl 88%; stretches Er–Cl |
| 145 | 207.2 | 6.21 | A | Raman and infrared | 2.8 | Cl 84%; stretches Er–Cl |
| 146 | 211.8 | 6.35 | A | Raman and infrared | 12.3 | Br 63%, Te 29%; stretches Te–Br |
| 147 | 212.5 | 6.37 | A | Raman and infrared | 2.9 | Cl 83%; stretches Er–Cl |
| 148 | 215.6 | 6.46 | A | Raman and infrared | 5.6 | Cl 55%, Br 26%; stretches Er–Cl and Te–Br |
| 149 | 219.7 | 6.59 | A | Raman and infrared | 11.9 | Br 48%, Te 30%, Cl 21%; stretches Te–Br |
| 150 | 221.4 | 6.64 | A | Raman and infrared | 11.6 | Br 54%, Te 34%; stretches Te–Br |
| 151 | 222.0 | 6.66 | A | Raman and infrared | 8.5 | Br 54%, Te 33%; stretches Te–Br |
| 152 | 222.9 | 6.68 | A | Raman and infrared | 12.6 | Br 52%, Te 32%; stretches Te–Br |
| 153 | 223.9 | 6.71 | A | Raman and infrared | 13.9 | Cl 39%, Br 36%, Te 22%; stretches Te–Br |
| 154 | 228.1 | 6.84 | A | Raman and infrared | 5.2 | Br 54%, Te 39%; stretches Te–Br |
| 155 | 230.6 | 6.91 | A | Raman and infrared | 10.7 | Br 48%, Te 30%, Cl 19%; stretches Te–Br |
| 156 | 230.8 | 6.92 | A | Raman and infrared | 11.2 | Br 54%, Te 38%; stretches Te–Br |
| 157 | 232.9 | 6.98 | A | Raman and infrared | 7.1 | Br 49%, Te 33%; stretches Te–Br |
| 158 | 233.4 | 7.00 | A | Raman and infrared | 13.6 | Br 49%, Te 31%, Cl 17%; stretches Te–Br |
| 159 | 236.4 | 7.09 | A | Raman and infrared | 17.6 | Br 42%, Te 30%, Cl 22%; stretches Te–Br |
| 160 | 238.5 | 7.15 | A | Raman and infrared | 17.5 | Br 40%, Cl 29%, Te 26%; stretches Te–Br |
| 161 | 239.0 | 7.16 | A | Raman and infrared | 13.0 | Cl 48%, Br 28%, Te 16%; stretches Er–Cl and Te–Br |
| 162 | 242.8 | 7.28 | A | Raman and infrared | 8.4 | Cl 56%, Br 21%, Te 15%; stretches Er–Cl |
| 163 | 244.5 | 7.33 | A | Raman and infrared | 9.8 | Cl 37%, Br 35%, Te 22%; stretches Te–Br and Er–Cl |
| 164 | 245.7 | 7.37 | A | Raman and infrared | 13.1 | Cl 58%, Br 18%; stretches Er–Cl |
| 165 | 247.0 | 7.40 | A | Raman and infrared | 7.8 | Cl 50%, Br 23%, Te 16%; stretches Er–Cl and Te–Br |
| 166 | 250.8 | 7.52 | A | Raman and infrared | 7.6 | Cl 43%, Br 30%, Te 19%; stretches Er–Cl and Te–Br |
| 167 | 254.5 | 7.63 | A | Raman and infrared | 7.7 | Cl 76%; stretches Er–Cl |
| 168 | 255.2 | 7.65 | A | Raman and infrared | 4.6 | Cl 76%; stretches Er–Cl |
| 169 | 260.3 | 7.80 | A | Raman and infrared | 7.0 | Cl 70%, Er 16%; stretches Er–Cl |
| 170 | 265.8 | 7.97 | A | Raman and infrared | 3.7 | Cl 91%; stretches Er–Cl |
| 171 | 267.7 | 8.03 | A | Raman and infrared | 5.2 | Cl 89%; stretches Er–Cl |

The eigenvectors of the lowest and highest modes follow, weighted by mass and of unit length, with one partner of any degenerate set:

| Atom | 11 cm⁻¹ (A) | 11 cm⁻¹ (A) | 17 cm⁻¹ (A) | 266 cm⁻¹ (A) | 268 cm⁻¹ (A) |
| --- | --- | --- | --- | --- | --- |
| Cl1 | 0.000 0.001 0.013 | 0.033 -0.017 0.028 | 0.062 -0.022 0.024 | -0.354 -0.453 -0.197 | -0.243 0.268 -0.091 |
| Cl2 | -0.035 -0.012 -0.026 | 0.004 0.006 -0.006 | -0.054 -0.024 -0.031 | 0.003 0.002 0.001 | -0.004 0.001 -0.003 |
| Cl3 | -0.039 -0.041 0.006 | 0.003 0.024 0.014 | -0.056 -0.044 -0.015 | -0.002 0.001 0.001 | 0.002 0.001 -0.009 |
| Cl4 | 0.004 0.014 -0.016 | 0.033 -0.047 0.000 | 0.057 -0.045 0.007 | 0.105 -0.005 -0.199 | 0.261 0.118 -0.120 |
| Cl5 | 0.001 0.003 -0.004 | 0.034 0.013 -0.009 | 0.059 0.006 -0.001 | 0.131 0.074 0.044 | 0.372 0.168 0.022 |
| Cl6 | 0.008 -0.002 -0.002 | 0.030 -0.002 -0.024 | 0.045 -0.002 -0.014 | 0.016 0.581 0.123 | -0.299 0.120 -0.132 |
| Cl7 | -0.014 -0.010 -0.005 | 0.041 -0.035 -0.014 | 0.067 -0.026 0.000 | 0.085 0.010 -0.227 | -0.249 -0.022 0.533 |
| Cl8 | 0.077 -0.044 0.000 | 0.025 0.025 0.008 | 0.048 0.031 0.013 | 0.025 -0.189 0.147 | -0.011 -0.078 0.112 |
| K1 | -0.074 0.003 -0.010 | 0.035 0.013 -0.040 | 0.132 0.019 -0.022 | 0.001 0.008 0.013 | -0.001 -0.025 -0.042 |
| K2 | -0.003 0.026 0.044 | 0.097 -0.022 -0.001 | -0.144 0.066 0.025 | 0.001 0.001 0.000 | 0.001 0.007 0.003 |
| Br1 | -0.055 0.020 0.013 | 0.000 0.002 0.000 | -0.075 0.008 -0.015 | -0.001 0.000 0.001 | 0.001 0.000 -0.001 |
| Br2 | -0.049 -0.001 0.032 | -0.003 0.002 0.002 | -0.062 -0.011 -0.008 | 0.002 -0.001 0.001 | -0.003 0.002 -0.002 |
| Br3 | 0.220 -0.005 0.033 | 0.002 0.016 0.008 | 0.022 0.014 -0.016 | 0.005 -0.013 0.001 | 0.002 -0.006 0.001 |
| Br4 | -0.066 0.009 0.015 | 0.052 -0.035 -0.033 | 0.054 0.066 0.018 | -0.052 -0.029 0.026 | 0.075 0.046 -0.037 |
| Br5 | -0.033 -0.030 0.024 | 0.088 0.021 -0.028 | -0.067 0.039 -0.021 | 0.005 -0.004 -0.003 | 0.031 -0.023 -0.021 |
| Br6 | -0.075 0.016 -0.015 | -0.197 -0.010 -0.013 | -0.008 -0.006 0.007 | 0.002 0.014 0.008 | -0.014 -0.031 -0.009 |
| Br7 | -0.056 -0.049 0.019 | 0.059 -0.008 0.016 | -0.112 -0.026 -0.033 | -0.001 0.001 0.002 | 0.002 -0.001 -0.006 |
| Br8 | -0.078 0.015 0.000 | -0.240 0.005 0.093 | -0.029 0.012 -0.060 | 0.000 0.002 0.000 | 0.000 -0.007 0.000 |
| Br9 | 0.262 0.002 -0.129 | -0.007 0.013 0.044 | 0.031 0.033 0.094 | -0.006 -0.007 -0.001 | 0.000 0.002 0.002 |
| Br10 | -0.078 0.016 -0.008 | -0.105 -0.055 -0.008 | -0.062 0.018 -0.020 | 0.000 0.000 -0.001 | -0.002 -0.004 0.001 |
| Br11 | -0.035 -0.031 0.027 | 0.102 0.065 -0.043 | -0.078 -0.013 -0.038 | -0.010 -0.003 -0.015 | -0.011 -0.001 -0.022 |
| Br12 | -0.078 0.041 0.033 | 0.065 -0.044 -0.037 | 0.081 0.007 0.030 | -0.008 -0.003 0.001 | 0.030 0.006 0.023 |
| Br13 | 0.278 0.075 -0.008 | -0.020 -0.008 0.013 | 0.034 -0.020 0.023 | -0.003 -0.002 0.008 | -0.003 -0.001 0.009 |
| Br14 | -0.075 0.016 -0.013 | -0.261 0.060 0.009 | -0.019 -0.017 -0.011 | 0.000 0.019 0.008 | 0.003 -0.007 -0.015 |
| Br15 | -0.013 0.023 0.029 | 0.072 -0.019 0.007 | -0.135 -0.003 0.017 | 0.000 0.000 0.001 | 0.000 -0.003 0.001 |
| Br16 | -0.021 0.008 0.040 | 0.179 0.082 0.049 | -0.244 -0.043 -0.039 | 0.002 -0.002 0.001 | 0.014 -0.013 0.003 |
| Br17 | -0.143 0.069 -0.056 | 0.088 -0.020 -0.025 | 0.254 -0.043 0.035 | 0.000 0.000 0.002 | 0.001 0.002 0.000 |
| Br18 | -0.042 -0.013 -0.013 | 0.051 0.024 -0.026 | 0.157 -0.008 -0.013 | -0.002 0.000 0.026 | 0.004 -0.002 -0.024 |
| Br19 | -0.110 0.019 -0.014 | 0.058 -0.052 -0.021 | 0.181 0.025 -0.010 | -0.001 0.000 0.013 | 0.003 0.003 0.002 |
| Br20 | -0.021 -0.039 0.025 | 0.140 0.036 0.012 | -0.195 0.030 -0.001 | 0.001 0.002 0.000 | 0.001 -0.002 -0.004 |
| Br21 | -0.075 0.013 -0.008 | -0.269 -0.021 0.028 | -0.031 -0.020 -0.038 | -0.001 0.002 -0.002 | 0.002 -0.002 -0.001 |
| Br22 | 0.279 0.002 -0.037 | -0.018 0.011 0.025 | 0.042 -0.014 0.052 | -0.002 0.000 0.004 | -0.001 0.001 0.005 |
| Br23 | -0.027 0.005 0.046 | 0.197 0.010 -0.027 | -0.257 0.042 0.021 | -0.001 -0.002 0.000 | -0.015 -0.027 -0.003 |
| Br24 | -0.152 0.010 0.012 | 0.097 -0.003 -0.048 | 0.258 0.023 -0.015 | 0.001 -0.002 0.002 | -0.001 0.004 -0.002 |
| Br25 | -0.114 0.023 0.023 | 0.072 0.001 -0.051 | 0.228 -0.011 -0.057 | 0.000 -0.001 0.002 | 0.003 0.003 -0.001 |
| Br26 | -0.014 0.016 0.044 | 0.137 0.016 -0.037 | -0.204 0.020 0.075 | 0.018 -0.026 0.001 | 0.015 -0.018 0.000 |
| Br27 | 0.009 0.012 0.019 | 0.056 -0.046 -0.053 | 0.066 -0.063 -0.025 | -0.014 0.015 -0.007 | 0.051 -0.046 0.028 |
| Br28 | -0.048 -0.040 0.047 | 0.006 0.023 -0.035 | -0.052 -0.065 0.018 | 0.002 0.002 0.002 | -0.002 0.001 -0.006 |
| Br29 | -0.074 0.011 -0.013 | -0.248 -0.073 0.014 | -0.042 0.031 -0.021 | 0.001 0.000 -0.001 | 0.002 -0.002 -0.001 |
| Br30 | 0.264 -0.101 -0.022 | -0.009 0.038 0.019 | 0.044 0.075 0.035 | -0.001 0.000 0.002 | 0.000 0.000 0.007 |
| Br31 | 0.267 -0.015 -0.015 | -0.013 0.017 0.022 | 0.039 0.031 0.006 | -0.003 -0.005 -0.001 | 0.000 -0.003 0.001 |
| Br32 | -0.075 0.013 -0.012 | -0.252 -0.004 0.027 | -0.033 0.004 0.001 | -0.002 0.002 -0.001 | 0.001 -0.005 0.000 |
| Br33 | -0.029 -0.040 0.021 | 0.073 0.006 -0.079 | -0.055 -0.025 -0.065 | 0.010 0.020 -0.007 | 0.003 0.004 -0.004 |
| Br34 | -0.047 -0.003 0.058 | 0.045 -0.050 -0.032 | 0.037 -0.038 0.088 | 0.005 -0.016 -0.005 | -0.019 0.049 0.019 |
| Br35 | -0.061 0.003 -0.009 | -0.120 0.030 0.079 | -0.078 -0.004 -0.058 | 0.000 0.000 -0.001 | 0.000 -0.001 -0.001 |
| Br36 | 0.118 0.018 -0.092 | 0.024 -0.003 0.049 | 0.093 0.013 0.075 | -0.003 -0.043 0.033 | 0.005 -0.029 0.032 |
| Te1 | -0.091 0.017 -0.011 | -0.317 0.005 0.021 | -0.040 0.000 -0.023 | 0.000 -0.013 -0.001 | 0.004 0.029 0.013 |
| Te2 | 0.338 0.007 -0.022 | -0.021 0.013 0.017 | 0.052 0.024 0.037 | -0.001 0.019 -0.008 | 0.002 0.006 -0.012 |
| Te3 | -0.079 0.003 0.022 | 0.076 -0.056 -0.033 | 0.111 0.008 0.037 | 0.048 0.038 -0.005 | -0.076 -0.082 -0.043 |
| Te4 | -0.047 -0.046 0.027 | 0.112 0.020 -0.032 | -0.117 -0.001 -0.047 | -0.008 -0.020 0.010 | -0.018 0.014 0.041 |
| Te5 | -0.024 0.004 0.036 | 0.179 0.044 0.022 | -0.257 0.018 0.011 | -0.013 0.007 -0.003 | -0.012 0.044 0.002 |
| Te6 | -0.140 0.036 -0.028 | 0.095 -0.013 -0.028 | 0.275 0.004 -0.005 | 0.001 0.001 -0.030 | -0.005 -0.006 0.024 |
| Er1 | -0.106 0.019 -0.017 | -0.337 -0.017 0.063 | -0.056 0.020 -0.062 | 0.000 -0.001 0.002 | -0.002 0.008 0.001 |
| Er2 | 0.353 -0.040 -0.077 | -0.015 0.033 0.052 | 0.070 0.066 0.084 | -0.010 0.082 -0.038 | -0.005 0.032 -0.033 |
| Er3 | 0.001 0.016 0.008 | 0.073 -0.063 -0.039 | 0.125 -0.077 -0.023 | -0.136 0.010 0.057 | 0.116 -0.093 -0.117 |
| Er4 | -0.074 -0.046 0.032 | 0.015 0.032 -0.016 | -0.117 -0.074 -0.009 | -0.001 -0.003 -0.002 | 0.001 -0.001 0.006 |
| Er5 | -0.086 0.005 0.002 | -0.008 0.003 0.031 | -0.120 -0.011 -0.038 | 0.000 0.001 -0.001 | 0.000 -0.001 0.003 |
| Er6 | 0.020 -0.007 -0.034 | 0.075 0.004 0.013 | 0.128 0.006 0.025 | 0.156 -0.076 0.082 | -0.065 -0.130 0.010 |

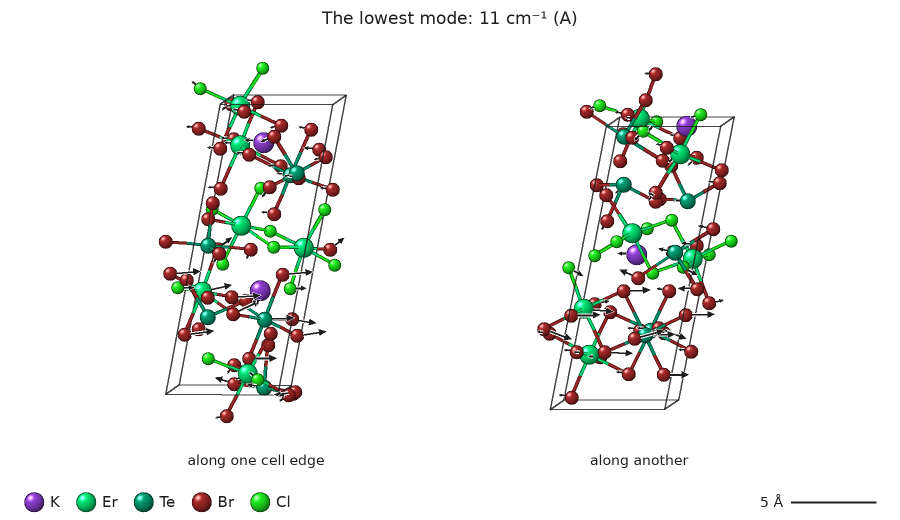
The lowest mode of ordering F1-117 (P1), at 11 cm⁻¹ (A). Its kinetic energy and motion: Br 66%, Er 16%, Te 16%. The arrows give the atoms' displacements, much enlarged and seen along two edges of the cell. Those under 15% of the largest are left out.

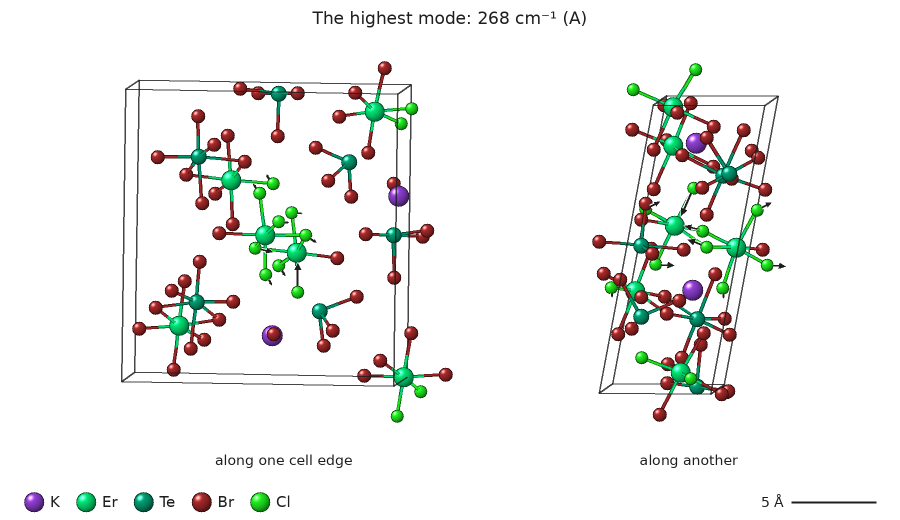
The highest mode of ordering F1-117 (P1), at 268 cm⁻¹ (A). Its kinetic energy and motion: Cl 89%; stretches Er–Cl. The arrows give the atoms' displacements, much enlarged and seen along two edges of the cell. Those under 15% of the largest are left out.

#### Convergence and error bars

To test the settings, a mode was frozen in, by 0.03 Å for the atom that moves most, in both senses. The table has its normal coordinate Q in Å √amu, and the returned forces projected on it, in eV/(Å √amu). The frequency is 521.47 times the root of (F₋ − F₊)/2Q.

| Mode | k-mesh | Cutoff (eV) | Q | F₊ | F₋ | cm⁻¹ |
| --- | --- | --- | --- | --- | --- | --- |
| 28 cm⁻¹ (A) | 4×2×2 | 500 | 0.73886 | -0.002115 | 0.002026 | 27.61 |
| 28 cm⁻¹ (A) | 5×2×2 | 500 | 0.73886 | -0.002114 | 0.002026 | 27.60 |
| 28 cm⁻¹ (A) | 4×2×2 | 650 | 0.73886 | -0.002117 | 0.002026 | 27.61 |
| 268 cm⁻¹ (A) | 4×2×2 | 500 | 0.30317 | -0.081499 | 0.078519 | 267.89 |
| 268 cm⁻¹ (A) | 5×2×2 | 500 | 0.30317 | -0.081499 | 0.078520 | 267.89 |
| 268 cm⁻¹ (A) | 4×2×2 | 650 | 0.30317 | -0.081496 | 0.078524 | 267.89 |

So the mode at 28 cm⁻¹ (A) moves by 0.00 for the finer mesh, 0.01 for the higher cutoff, 0.01 for freezing the mode in place of single atoms and 0.03 for the noise in the force constants, which add in quadrature to ±0.1 cm⁻¹.

So the mode at 268 cm⁻¹ (A) moves by 0.00 for the finer mesh, 0.00 for the higher cutoff, 0.14 for freezing the mode in place of single atoms and 0.01 for the noise in the force constants, which add in quadrature to ±0.2 cm⁻¹.

The error bars are numerical, and rounded up. They leave out the functional's own error, which is usually the larger, and all effects of temperature.

#### Against the learned potential

The search kept no frequencies for this cell, so they can't be compared.

### Ordering F1-1 (Cc)

#### The relaxed cell

Frequencies are curvatures of the energy at its minimum, and a low one moves a lot with a small error in the structure. So the cell and the atoms were relaxed again with the settings that give the forces: r²SCAN+rVV10 in our DFT code, with projector-augmented waves up to 500 eV and a mesh of 4×2×2 k-points through Γ. All the runs here are without spin polarisation or spin–orbit coupling. Our DFT code's steps follow, between which the energy can also shift slightly as the basis follows the cell. The aim was forces under 0.004 eV/Å and stresses under 0.01 GPa.

| Step | Energy above the lowest (meV/atom) | Largest force component (eV/Å) | Pressure (GPa) |
| --- | --- | --- | --- |
| 1 | 0.077 | 0.0334 | -0.052 |
| 2 | 0.037 | 0.0246 | 0.033 |
| 3 | 0.012 | 0.0085 | 0.008 |
| 4 | 0.009 | 0.0061 | 0.003 |
| 5 | 0.006 | 0.0069 | -0.003 |
| 6 | 0.003 | 0.0071 | -0.003 |
| 7 | 0.002 | 0.0025 | 0.000 |
| 8 | 0.001 | 0.0063 | 0.002 |
| 9 | 0.000 | 0.0044 | 0.001 |
| 10 | 0.000 | 0.0022 | 0.000 |
| 11 | 0.011 | 0.0022 | 0.000 |

The volume went from 33.650 to 33.568 Å³ per atom. The total energy at rest is -3531.3003 eV per atom, which compares only with runs of the same build and settings. The space group is Cc and the point group m. The gap on this mesh is 2.30 eV. The primitive cell that it returned, averaged over that symmetry, has these vectors, as rows in Å. They fix the Cartesian axes x, y and z of every tensor below:

```
 6.8118   0.0021   0.0073
 3.4007  16.5592  -0.0023
 3.2526   0.0073  17.2652
```

The conventional cell, to whose axes a, b and c the modes' labels refer, is:

```
  6.8118    0.0021    0.0073
  0.0104  -33.1163    0.0120
 -3.2526   -0.0073  -17.2652
```

| Atom | Fractional coordinates in the primitive cell |
| --- | --- |
| Cl1 | 0.13818 0.46516 0.44855 |
| Cl2 | 0.85110 0.03931 0.94855 |
| Cl3 | 0.49811 0.92624 0.06537 |
| Cl4 | 0.44343 0.97626 0.87683 |
| Cl5 | 0.66746 0.52821 0.37683 |
| Cl6 | 0.67211 0.57823 0.56537 |
| Cl7 | 0.16805 0.65350 0.50413 |
| Cl8 | 0.06932 0.85096 0.00413 |
| K1 | 0.25574 0.51790 0.14160 |
| K2 | 0.02141 0.98656 0.64160 |
| Br1 | 0.13958 0.11099 0.77133 |
| Br2 | 0.81097 0.78139 0.18666 |
| Br3 | 0.84013 0.72307 0.68666 |
| Br4 | 0.49834 0.39348 0.27133 |
| Br5 | 0.02555 0.88109 0.79602 |
| Br6 | 0.32490 0.09605 0.23924 |
| Br7 | 0.66872 0.40841 0.73924 |
| Br8 | 0.15440 0.62338 0.29602 |
| Br9 | 0.94091 0.01038 0.15356 |
| Br10 | 0.19905 0.49408 0.65356 |
| Br11 | 0.34971 0.78047 0.61676 |
| Br12 | 0.37794 0.72400 0.11676 |
| Br13 | 0.70984 0.24722 0.90016 |
| Br14 | 0.20483 0.25724 0.40016 |
| Br15 | 0.73964 0.95386 0.34331 |
| Br16 | 0.26385 0.03542 0.47410 |
| Br17 | 0.54704 0.46905 0.97410 |
| Br18 | 0.94127 0.55061 0.84331 |
| Br19 | 0.73414 0.55659 0.16794 |
| Br20 | 0.53850 0.94787 0.66794 |
| Br21 | 0.76231 0.17967 0.31616 |
| Br22 | 0.18975 0.32479 0.81616 |
| Br23 | 0.72352 0.07773 0.51385 |
| Br24 | 0.04902 0.42674 0.01385 |
| Br25 | 0.09970 0.64237 0.00275 |
| Br26 | 0.98983 0.86210 0.50275 |
| Br27 | 0.63523 0.74456 0.40833 |
| Br28 | 0.62756 0.75990 0.90833 |
| Br29 | 0.67209 0.23795 0.10947 |
| Br30 | 0.15781 0.26652 0.60947 |
| Br31 | 0.65283 0.18822 0.69294 |
| Br32 | 0.08881 0.31625 0.19294 |
| Br33 | 0.36617 0.65591 0.78654 |
| Br34 | 0.26985 0.84855 0.28654 |
| Br35 | 0.23203 0.14811 0.01917 |
| Br36 | 0.62791 0.35635 0.51917 |
| Te1 | 0.41587 0.25283 0.26590 |
| Te2 | 0.91648 0.25163 0.76590 |
| Te3 | 0.51339 0.71941 0.24167 |
| Te4 | 0.48056 0.78506 0.74167 |
| Te5 | 0.62625 0.94655 0.48779 |
| Te6 | 0.82057 0.55791 0.98779 |
| Er1 | 0.00833 0.16274 0.16646 |
| Er2 | 0.41884 0.34172 0.66646 |
| Er3 | 0.90345 0.60797 0.43386 |
| Er4 | 0.75919 0.89649 0.93386 |
| Er5 | 0.17895 0.98960 0.00549 |
| Er6 | 0.41632 0.51487 0.50549 |

The PAW data set of Er is a trivalent one, with the 4f shell in the core. That fixes the shell's number of electrons, and leaves it with no bands and no magnetic moment in this calculation. So transitions from or to 4f levels are in none of the results, and nor is any coupling of those transitions to the vibrations.

#### Displaced cells and force constants

Each atom that symmetry doesn't relate to an earlier one was moved by 0.015 Å, in as many directions as its site's symmetry needs, and in both senses unless symmetry turns one into the other. That takes 174 cells, where there would be 348 without symmetry. Our DFT code returned these energies in eV (at zero smearing) and forces along x, y and z in eV/Å, with the shifts in Å:

```
at rest; energy -204815.416253
Cl1 -0.00082 -0.00098 0.00036
Cl2 -0.00082 0.00098 0.00036
Cl3 -0.00027 -0.00036 -0.00094
Cl4 0.00046 -0.00004 0.00073
Cl5 0.00046 0.00004 0.00073
Cl6 -0.00027 0.00036 -0.00094
Cl7 0.00123 0.00098 0.00052
Cl8 0.00123 -0.00098 0.00052
K1 0.00018 0.00019 -0.00053
K2 0.00017 -0.00019 -0.00052
Br1 -0.00051 0.00020 0.00054
Br2 -0.00040 0.00002 0.00057
Br3 -0.00040 -0.00002 0.00057
Br4 -0.00051 -0.00020 0.00054
Br5 -0.00039 0.00002 -0.00001
Br6 0.00038 0.00005 0.00001
Br7 0.00038 -0.00005 0.00001
Br8 -0.00039 -0.00002 -0.00001
Br9 0.00016 0.00025 0.00032
Br10 0.00016 -0.00025 0.00032
Br11 -0.00051 0.00104 -0.00067
Br12 -0.00051 -0.00104 -0.00067
Br13 -0.00008 -0.00059 0.00021
Br14 -0.00008 0.00059 0.00021
Br15 0.00105 -0.00107 0.00085
Br16 0.00016 0.00027 0.00078
Br17 0.00016 -0.00027 0.00078
Br18 0.00105 0.00107 0.00085
Br19 0.00070 0.00078 0.00059
Br20 0.00069 -0.00078 0.00059
Br21 0.00051 0.00025 -0.00054
Br22 0.00051 -0.00025 -0.00054
Br23 -0.00101 0.00010 0.00029
Br24 -0.00101 -0.00009 0.00029
Br25 -0.00082 -0.00009 -0.00093
Br26 -0.00081 0.00009 -0.00093
Br27 -0.00013 0.00030 -0.00058
Br28 -0.00013 -0.00030 -0.00058
Br29 -0.00005 -0.00002 -0.00004
Br30 -0.00005 0.00002 -0.00004
Br31 -0.00006 0.00045 0.00000
Br32 -0.00006 -0.00045 -0.00001
Br33 -0.00038 -0.00090 0.00017
Br34 -0.00038 0.00089 0.00017
Br35 0.00010 -0.00071 -0.00042
Br36 0.00009 0.00070 -0.00042
Te1 -0.00075 -0.00028 -0.00068
Te2 -0.00075 0.00027 -0.00068
Te3 0.00136 -0.00064 0.00021
Te4 0.00136 0.00064 0.00021
Te5 0.00068 -0.00012 -0.00090
Te6 0.00068 0.00012 -0.00090
Er1 -0.00101 0.00015 0.00135
Er2 -0.00101 -0.00014 0.00135
Er3 0.00145 -0.00142 -0.00084
Er4 0.00145 0.00142 -0.00084
Er5 -0.00120 0.00000 -0.00042
Er6 -0.00120 0.00000 -0.00042

Cl1 moved by 0.01500 0.00000 0.00002; energy -204815.415613
Cl1 -0.08513 -0.00832 -0.02925
Cl2 -0.00076 0.00089 0.00046
Cl3 -0.00026 -0.00041 -0.00075
Cl4 0.00047 -0.00009 0.00087
Cl5 0.01415 -0.00018 -0.00117
Cl6 0.01694 0.00342 -0.00279
Cl7 -0.00180 0.00747 0.00085
Cl8 0.00129 -0.00109 0.00067
K1 0.00021 -0.00001 -0.00097
K2 0.00018 -0.00006 -0.00038
Br1 -0.00040 -0.00013 0.00057
Br2 -0.00065 -0.00016 0.00079
Br3 -0.00063 0.00013 0.00071
Br4 -0.00004 -0.00129 -0.00175
Br5 -0.00051 0.00005 0.00014
Br6 0.00044 0.00007 0.00010
Br7 0.00076 -0.00031 0.00038
Br8 -0.00244 -0.00076 0.00109
Br9 0.00013 0.00021 0.00042
Br10 0.00008 -0.00084 0.00425
Br11 -0.00064 0.00092 -0.00067
Br12 -0.00042 -0.00111 -0.00018
Br13 -0.00021 -0.00062 0.00051
Br14 -0.00070 0.00156 0.00096
Br15 0.00104 -0.00113 0.00049
Br16 0.00020 0.00024 0.00069
Br17 0.00025 -0.00015 0.00090
Br18 0.00103 0.00106 0.00135
Br19 0.00064 0.00109 0.00121
Br20 0.00072 -0.00071 0.00028
Br21 0.00041 0.00030 -0.00053
Br22 0.00034 -0.00043 -0.00023
Br23 -0.00120 -0.00010 0.00021
Br24 -0.00099 -0.00005 0.00039
Br25 -0.00059 0.00004 -0.00080
Br26 -0.00102 0.00013 -0.00103
Br27 0.00441 -0.00447 0.00080
Br28 -0.00008 -0.00030 -0.00039
Br29 -0.00006 -0.00010 0.00007
Br30 -0.00032 -0.00025 0.00001
Br31 0.00010 0.00005 0.00020
Br32 -0.00007 -0.00038 -0.00002
Br33 -0.00032 -0.00074 0.00006
Br34 -0.00029 0.00083 0.00042
Br35 0.00006 -0.00073 -0.00028
Br36 0.00411 -0.00303 0.00212
Te1 -0.00002 -0.00010 -0.00144
Te2 -0.00084 0.00105 -0.00134
Te3 0.00179 -0.00064 -0.00155
Te4 0.00169 0.00023 0.00011
Te5 0.00108 0.00059 0.00013
Te6 0.00045 -0.00017 -0.00221
Er1 -0.00113 0.00015 0.00111
Er2 -0.00073 0.00165 -0.00051
Er3 0.00556 -0.01009 0.00304
Er4 0.00144 0.00150 -0.00129
Er5 -0.00124 0.00021 -0.00081
Er6 0.04359 0.01509 0.02395

Cl1 moved by -0.01500 0.00000 -0.00002; energy -204815.415653
Cl1 0.08037 0.00419 0.02814
Cl2 -0.00087 0.00107 0.00025
Cl3 -0.00028 -0.00031 -0.00113
Cl4 0.00045 0.00001 0.00059
Cl5 -0.01338 0.00039 0.00251
Cl6 -0.01733 -0.00255 0.00100
Cl7 0.00419 -0.00555 0.00018
Cl8 0.00118 -0.00087 0.00038
K1 0.00015 0.00038 -0.00009
K2 0.00017 -0.00031 -0.00067
Br1 -0.00061 0.00052 0.00050
Br2 -0.00016 0.00019 0.00036
Br3 -0.00017 -0.00016 0.00044
Br4 -0.00097 0.00091 0.00281
Br5 -0.00028 -0.00001 -0.00016
Br6 0.00033 0.00004 -0.00008
Br7 0.00001 0.00020 -0.00035
Br8 0.00166 0.00066 -0.00107
Br9 0.00018 0.00029 0.00023
Br10 0.00018 0.00032 -0.00359
Br11 -0.00038 0.00116 -0.00067
Br12 -0.00060 -0.00096 -0.00117
Br13 0.00005 -0.00055 -0.00009
Br14 0.00054 -0.00035 -0.00053
Br15 0.00106 -0.00101 0.00121
Br16 0.00012 0.00030 0.00086
Br17 0.00006 -0.00039 0.00066
Br18 0.00106 0.00109 0.00035
Br19 0.00076 0.00047 -0.00004
Br20 0.00067 -0.00085 0.00090
Br21 0.00061 0.00020 -0.00056
Br22 0.00068 -0.00007 -0.00085
Br23 -0.00081 0.00029 0.00037
Br24 -0.00102 -0.00014 0.00019
Br25 -0.00103 -0.00023 -0.00106
Br26 -0.00061 0.00005 -0.00084
Br27 -0.00467 0.00503 -0.00196
Br28 -0.00019 -0.00031 -0.00077
Br29 -0.00004 0.00007 -0.00014
Br30 0.00021 0.00028 -0.00009
Br31 -0.00023 0.00084 -0.00020
Br32 -0.00006 -0.00051 0.00001
Br33 -0.00044 -0.00105 0.00028
Br34 -0.00047 0.00096 -0.00009
Br35 0.00013 -0.00068 -0.00055
Br36 -0.00386 0.00434 -0.00288
Te1 -0.00148 -0.00048 0.00006
Te2 -0.00067 -0.00049 -0.00002
Te3 0.00095 -0.00064 0.00199
Te4 0.00103 0.00104 0.00030
Te5 0.00028 -0.00083 -0.00191
Te6 0.00091 0.00040 0.00040
Er1 -0.00089 0.00014 0.00158
Er2 -0.00127 -0.00193 0.00317
Er3 -0.00292 0.00790 -0.00475
Er4 0.00145 0.00135 -0.00040
Er5 -0.00116 -0.00022 -0.00004
Er6 -0.04258 -0.01362 -0.02300

Cl1 moved by 0.00302 0.01469 0.00000; energy -204815.415467
Cl1 -0.02333 -0.10158 -0.01828
Cl2 -0.00072 0.00136 0.00041
Cl3 -0.00046 -0.00008 -0.00091
Cl4 0.00028 0.00020 0.00083
Cl5 0.00047 -0.00231 -0.00032
Cl6 0.00032 0.00149 0.00113
Cl7 0.00692 0.01377 0.00573
Cl8 0.00132 -0.00062 0.00050
K1 0.00014 0.00108 -0.00050
K2 0.00013 -0.00062 -0.00069
Br1 -0.00055 0.00053 0.00042
Br2 -0.00020 0.00018 0.00027
Br3 -0.00065 0.00019 0.00051
Br4 -0.00098 0.00106 0.00239
Br5 -0.00066 0.00027 0.00027
Br6 0.00079 0.00080 0.00053
Br7 0.00016 -0.00018 -0.00029
Br8 0.00047 0.00304 -0.00564
Br9 0.00032 0.00087 0.00055
Br10 -0.00013 -0.00204 0.00076
Br11 -0.00026 0.00076 -0.00024
Br12 -0.00058 -0.00098 -0.00140
Br13 0.00008 -0.00051 -0.00030
Br14 -0.00036 0.00679 0.00407
Br15 0.00108 -0.00087 0.00086
Br16 -0.00052 0.00098 0.00067
Br17 -0.00011 -0.00059 0.00073
Br18 0.00101 0.00102 0.00074
Br19 0.00080 0.00005 0.00001
Br20 0.00075 -0.00042 0.00069
Br21 0.00014 0.00039 -0.00028
Br22 0.00054 -0.00026 -0.00081
Br23 -0.00077 0.00078 0.00038
Br24 -0.00083 -0.00049 0.00020
Br25 -0.00117 -0.00040 -0.00100
Br26 -0.00174 0.00079 -0.00100
Br27 -0.00426 0.00630 -0.00265
Br28 0.00009 -0.00017 -0.00032
Br29 -0.00058 0.00039 0.00072
Br30 0.00007 0.00019 -0.00110
Br31 -0.00012 0.00060 -0.00011
Br32 0.00022 -0.00027 0.00019
Br33 -0.00044 -0.00099 0.00030
Br34 -0.00048 0.00083 -0.00009
Br35 0.00009 -0.00024 -0.00008
Br36 -0.00132 0.00003 -0.00257
Te1 -0.00003 -0.00215 -0.00442
Te2 -0.00110 -0.00016 0.00074
Te3 0.00097 -0.00024 0.00293
Te4 0.00147 0.00037 -0.00090
Te5 0.00184 -0.00261 -0.00114
Te6 0.00106 0.00113 -0.00032
Er1 -0.00100 -0.00099 0.00058
Er2 -0.00096 0.00041 0.00388
Er3 -0.01247 0.04866 -0.00143
Er4 0.00145 0.00061 -0.00112
Er5 -0.00113 -0.00111 -0.00072
Er6 0.03499 0.02496 0.01663

Cl1 moved by -0.00302 -0.01469 0.00000; energy -204815.415512
Cl1 0.02206 0.09713 0.01877
Cl2 -0.00091 0.00060 0.00030
Cl3 -0.00008 -0.00065 -0.00097
Cl4 0.00063 -0.00028 0.00063
Cl5 0.00043 0.00237 0.00180
Cl6 -0.00090 -0.00080 -0.00304
Cl7 -0.00429 -0.01139 -0.00451
Cl8 0.00114 -0.00134 0.00054
K1 0.00023 -0.00072 -0.00056
K2 0.00021 0.00025 -0.00036
Br1 -0.00046 -0.00013 0.00065
Br2 -0.00061 -0.00015 0.00088
Br3 -0.00015 -0.00022 0.00064
Br4 -0.00002 -0.00142 -0.00131
Br5 -0.00012 -0.00023 -0.00030
Br6 -0.00003 -0.00070 -0.00052
Br7 0.00060 0.00009 0.00031
Br8 -0.00127 -0.00305 0.00556
Br9 0.00000 -0.00037 0.00010
Br10 0.00042 0.00156 -0.00019
Br11 -0.00077 0.00131 -0.00111
Br12 -0.00044 -0.00110 0.00006
Br13 -0.00025 -0.00066 0.00072
Br14 0.00019 -0.00591 -0.00379
Br15 0.00102 -0.00127 0.00085
Br16 0.00084 -0.00044 0.00088
Br17 0.00042 0.00005 0.00082
Br18 0.00108 0.00113 0.00097
Br19 0.00060 0.00152 0.00116
Br20 0.00064 -0.00115 0.00050
Br21 0.00088 0.00011 -0.00081
Br22 0.00048 -0.00023 -0.00027
Br23 -0.00124 -0.00059 0.00020
Br24 -0.00118 0.00030 0.00038
Br25 -0.00046 0.00022 -0.00086
Br26 0.00011 -0.00061 -0.00086
Br27 0.00397 -0.00562 0.00147
Br28 -0.00036 -0.00045 -0.00084
Br29 0.00049 -0.00043 -0.00081
Br30 -0.00017 -0.00016 0.00105
Br31 0.00000 0.00029 0.00010
Br32 -0.00035 -0.00062 -0.00020
Br33 -0.00032 -0.00081 0.00003
Br34 -0.00028 0.00096 0.00043
Br35 0.00010 -0.00117 -0.00076
Br36 0.00152 0.00139 0.00175
Te1 -0.00151 0.00156 0.00314
Te2 -0.00040 0.00070 -0.00211
Te3 0.00177 -0.00102 -0.00250
Te4 0.00125 0.00093 0.00132
Te5 -0.00049 0.00237 -0.00067
Te6 0.00030 -0.00090 -0.00147
Er1 -0.00101 0.00128 0.00212
Er2 -0.00105 -0.00075 -0.00120
Er3 0.01383 -0.04910 -0.00056
Er4 0.00145 0.00224 -0.00055
Er5 -0.00127 0.00111 -0.00012
Er6 -0.03625 -0.02504 -0.01690

Cl1 moved by 0.00278 0.00001 0.01474; energy -204815.415909
Cl1 -0.04500 -0.01515 -0.03858
Cl2 -0.00070 0.00092 0.00054
Cl3 -0.00030 -0.00039 -0.00062
Cl4 0.00044 -0.00007 0.00100
Cl5 0.00648 -0.00107 -0.00190
Cl6 0.00427 0.00491 0.00010
Cl7 0.00111 0.00776 -0.00131
Cl8 0.00134 -0.00108 0.00075
K1 0.00014 -0.00003 -0.00136
K2 0.00019 -0.00009 -0.00036
Br1 -0.00035 -0.00031 0.00060
Br2 -0.00071 -0.00033 0.00084
Br3 -0.00068 0.00011 0.00075
Br4 -0.00193 0.00251 0.00381
Br5 -0.00063 0.00011 0.00031
Br6 0.00067 0.00039 0.00020
Br7 0.00095 -0.00063 0.00031
Br8 -0.00196 -0.00589 0.00464
Br9 0.00016 0.00035 0.00052
Br10 0.00333 -0.00097 0.00779
Br11 -0.00055 0.00100 -0.00052
Br12 -0.00064 -0.00116 -0.00029
Br13 -0.00030 -0.00063 0.00065
Br14 0.00001 0.00255 0.00032
Br15 0.00110 -0.00106 0.00030
Br16 0.00009 0.00034 0.00064
Br17 0.00023 -0.00017 0.00099
Br18 0.00104 0.00105 0.00167
Br19 0.00067 0.00104 0.00148
Br20 0.00075 -0.00062 0.00018
Br21 0.00030 0.00040 -0.00053
Br22 0.00030 -0.00048 -0.00024
Br23 -0.00117 -0.00003 0.00020
Br24 -0.00094 -0.00012 0.00044
Br25 -0.00056 0.00003 -0.00072
Br26 -0.00113 0.00020 -0.00107
Br27 0.00167 -0.00183 0.00019
Br28 0.00002 -0.00028 -0.00020
Br29 -0.00012 0.00019 0.00030
Br30 -0.00043 -0.00043 0.00016
Br31 0.00012 -0.00002 0.00015
Br32 -0.00002 -0.00031 -0.00005
Br33 -0.00025 -0.00061 0.00002
Br34 -0.00041 0.00066 0.00030
Br35 0.00003 -0.00064 -0.00013
Br36 0.00238 -0.00158 0.00029
Te1 -0.00131 -0.00238 -0.00078
Te2 -0.00075 0.00148 -0.00169
Te3 0.00306 0.00022 -0.00086
Te4 0.00154 -0.00009 -0.00028
Te5 0.00113 0.00014 0.00040
Te6 0.00041 -0.00009 -0.00301
Er1 -0.00109 -0.00013 0.00084
Er2 -0.00156 0.00297 0.00033
Er3 0.00213 -0.00284 0.00645
Er4 0.00144 0.00137 -0.00164
Er5 -0.00125 0.00009 -0.00112
Er6 0.02726 0.01069 0.01879

Cl1 moved by -0.00278 -0.00001 -0.01474; energy -204815.415905
Cl1 0.04191 0.01286 0.03914
Cl2 -0.00093 0.00103 0.00017
Cl3 -0.00025 -0.00034 -0.00126
Cl4 0.00048 -0.00001 0.00047
Cl5 -0.00563 0.00118 0.00337
Cl6 -0.00480 -0.00417 -0.00196
Cl7 0.00134 -0.00580 0.00230
Cl8 0.00112 -0.00088 0.00029
K1 0.00022 0.00040 0.00031
K2 0.00015 -0.00028 -0.00069
Br1 -0.00066 0.00070 0.00047
Br2 -0.00009 0.00036 0.00031
Br3 -0.00012 -0.00014 0.00040
Br4 0.00099 -0.00296 -0.00283
Br5 -0.00016 -0.00008 -0.00034
Br6 0.00010 -0.00029 -0.00018
Br7 -0.00018 0.00053 -0.00029
Br8 0.00121 0.00598 -0.00474
Br9 0.00016 0.00015 0.00013
Br10 -0.00292 0.00049 -0.00692
Br11 -0.00048 0.00108 -0.00082
Br12 -0.00038 -0.00092 -0.00105
Br13 0.00014 -0.00054 -0.00024
Br14 -0.00017 -0.00137 0.00011
Br15 0.00100 -0.00108 0.00141
Br16 0.00023 0.00020 0.00092
Br17 0.00009 -0.00038 0.00057
Br18 0.00106 0.00110 0.00003
Br19 0.00072 0.00053 -0.00030
Br20 0.00063 -0.00095 0.00101
Br21 0.00072 0.00010 -0.00055
Br22 0.00072 -0.00002 -0.00085
Br23 -0.00084 0.00021 0.00039
Br24 -0.00108 -0.00006 0.00014
Br25 -0.00107 -0.00022 -0.00114
Br26 -0.00050 -0.00002 -0.00079
Br27 -0.00189 0.00237 -0.00134
Br28 -0.00029 -0.00033 -0.00097
Br29 0.00002 -0.00023 -0.00038
Br30 0.00033 0.00046 -0.00023
Br31 -0.00025 0.00091 -0.00016
Br32 -0.00010 -0.00058 0.00004
Br33 -0.00051 -0.00118 0.00031
Br34 -0.00035 0.00113 0.00004
Br35 0.00017 -0.00077 -0.00071
Br36 -0.00217 0.00298 -0.00113
Te1 -0.00019 0.00185 -0.00058
Te2 -0.00075 -0.00093 0.00033
Te3 -0.00037 -0.00151 0.00128
Te4 0.00118 0.00138 0.00072
Te5 0.00022 -0.00036 -0.00219
Te6 0.00094 0.00031 0.00121
Er1 -0.00094 0.00043 0.00185
Er2 -0.00046 -0.00324 0.00238
Er3 0.00077 -0.00016 -0.00811
Er4 0.00146 0.00148 -0.00003
Er5 -0.00115 -0.00010 0.00028
Er6 -0.02841 -0.01026 -0.01957

Cl3 moved by 0.01500 0.00000 0.00002; energy -204815.415690
Cl1 -0.00081 -0.00118 0.00033
Cl2 0.01626 0.00391 0.00170
Cl3 -0.07447 0.02638 -0.00489
Cl4 -0.00268 0.00049 0.00584
Cl5 0.00038 -0.00008 0.00068
Cl6 -0.00035 0.00023 -0.00101
Cl7 0.00124 0.00081 0.00046
Cl8 0.01380 0.00205 0.00186
K1 0.00016 0.00044 -0.00060
K2 0.00023 -0.00059 -0.00023
Br1 -0.00054 0.00030 0.00040
Br2 -0.00017 -0.00181 0.00214
Br3 -0.00009 -0.00025 0.00031
Br4 -0.00061 -0.00055 0.00049
Br5 0.00414 -0.00045 -0.00548
Br6 0.00011 -0.00010 -0.00028
Br7 0.00042 -0.00017 0.00005
Br8 -0.00047 -0.00018 0.00008
Br9 0.00493 -0.00259 -0.00324
Br10 0.00021 -0.00044 0.00034
Br11 -0.00044 0.00091 -0.00110
Br12 -0.00015 0.00032 -0.00115
Br13 -0.00020 -0.00056 0.00054
Br14 0.00006 0.00054 -0.00014
Br15 0.00099 -0.00114 0.00060
Br16 0.00004 0.00043 0.00068
Br17 -0.00002 -0.00047 0.00079
Br18 0.00103 0.00104 0.00101
Br19 0.00064 0.00062 0.00062
Br20 0.00082 -0.00040 0.00021
Br21 0.00070 0.00003 -0.00091
Br22 0.00047 -0.00024 -0.00046
Br23 -0.00097 0.00024 0.00022
Br24 -0.00083 -0.00036 0.00034
Br25 -0.00095 -0.00026 -0.00093
Br26 -0.00108 0.00028 -0.00103
Br27 -0.00009 0.00026 -0.00050
Br28 -0.00171 -0.00130 -0.00127
Br29 0.00032 -0.00040 -0.00026
Br30 -0.00016 -0.00004 0.00004
Br31 0.00000 0.00041 0.00005
Br32 -0.00021 -0.00082 -0.00018
Br33 -0.00042 -0.00093 0.00008
Br34 -0.00041 0.00110 0.00025
Br35 0.00004 -0.00373 -0.00103
Br36 0.00013 0.00054 -0.00041
Te1 -0.00084 0.00052 0.00014
Te2 -0.00061 0.00035 -0.00127
Te3 0.00264 -0.00004 -0.00041
Te4 0.00042 0.00097 0.00139
Te5 0.00097 -0.00057 -0.00013
Te6 0.00082 0.00103 -0.00123
Er1 -0.00075 0.00206 0.00320
Er2 -0.00098 0.00017 0.00127
Er3 0.00147 -0.00105 -0.00082
Er4 0.00873 -0.00553 -0.01292
Er5 0.03002 -0.02071 0.01607
Er6 -0.00115 0.00048 -0.00032

Cl3 moved by -0.01500 0.00000 -0.00002; energy -204815.415686
Cl1 -0.00083 -0.00078 0.00038
Cl2 -0.01800 -0.00190 -0.00109
Cl3 0.07633 -0.02857 0.00532
Cl4 0.00365 -0.00060 -0.00432
Cl5 0.00054 0.00017 0.00078
Cl6 -0.00019 0.00049 -0.00087
Cl7 0.00122 0.00115 0.00058
Cl8 -0.01133 -0.00409 -0.00092
K1 0.00020 -0.00008 -0.00045
K2 0.00011 0.00022 -0.00081
Br1 -0.00048 0.00010 0.00067
Br2 -0.00063 0.00182 -0.00097
Br3 -0.00071 0.00021 0.00084
Br4 -0.00041 0.00016 0.00059
Br5 -0.00491 0.00048 0.00547
Br6 0.00066 0.00020 0.00031
Br7 0.00035 0.00007 -0.00003
Br8 -0.00031 0.00014 -0.00011
Br9 -0.00470 0.00318 0.00397
Br10 0.00011 -0.00006 0.00030
Br11 -0.00058 0.00116 -0.00025
Br12 -0.00088 -0.00239 -0.00021
Br13 0.00004 -0.00061 -0.00013
Br14 -0.00022 0.00063 0.00056
Br15 0.00111 -0.00100 0.00111
Br16 0.00028 0.00011 0.00087
Br17 0.00033 -0.00007 0.00076
Br18 0.00107 0.00111 0.00069
Br19 0.00076 0.00095 0.00055
Br20 0.00057 -0.00117 0.00097
Br21 0.00032 0.00047 -0.00017
Br22 0.00055 -0.00026 -0.00063
Br23 -0.00104 -0.00005 0.00036
Br24 -0.00118 0.00017 0.00025
Br25 -0.00068 0.00007 -0.00093
Br26 -0.00055 -0.00010 -0.00083
Br27 -0.00018 0.00034 -0.00067
Br28 0.00144 0.00071 0.00015
Br29 -0.00043 0.00037 0.00019
Br30 0.00006 0.00008 -0.00011
Br31 -0.00013 0.00048 -0.00006
Br32 0.00009 -0.00007 0.00017
Br33 -0.00034 -0.00087 0.00025
Br34 -0.00035 0.00069 0.00009
Br35 0.00018 0.00234 0.00021
Br36 0.00006 0.00086 -0.00043
Te1 -0.00065 -0.00107 -0.00151
Te2 -0.00090 0.00019 -0.00007
Te3 0.00011 -0.00126 0.00086
Te4 0.00229 0.00033 -0.00097
Te5 0.00038 0.00034 -0.00167
Te6 0.00055 -0.00080 -0.00057
Er1 -0.00128 -0.00180 -0.00053
Er2 -0.00105 -0.00046 0.00143
Er3 0.00142 -0.00181 -0.00086
Er4 -0.00554 0.00824 0.01045
Er5 -0.03503 0.02229 -0.01847
Er6 -0.00125 -0.00048 -0.00052

Cl3 moved by 0.00302 0.01469 0.00000; energy -204815.416069
Cl1 -0.00086 -0.00073 0.00034
Cl2 -0.00022 0.00212 -0.00336
Cl3 0.01153 -0.02704 0.00647
Cl4 0.00013 -0.00243 -0.00306
Cl5 0.00057 0.00020 0.00071
Cl6 -0.00016 0.00051 -0.00096
Cl7 0.00118 0.00116 0.00052
Cl8 0.00210 -0.00265 0.00160
K1 0.00015 -0.00027 -0.00042
K2 0.00017 0.00010 -0.00053
Br1 -0.00058 0.00045 0.00048
Br2 -0.00126 0.00121 -0.00057
Br3 -0.00044 -0.00001 0.00083
Br4 -0.00037 0.00028 0.00060
Br5 -0.00129 0.00040 0.00147
Br6 0.00071 0.00079 0.00063
Br7 0.00028 0.00019 -0.00007
Br8 -0.00016 0.00020 -0.00036
Br9 -0.00096 0.00043 0.00146
Br10 0.00009 0.00000 0.00026
Br11 -0.00038 0.00108 -0.00016
Br12 0.00065 0.00293 -0.00240
Br13 0.00004 -0.00063 -0.00019
Br14 -0.00021 0.00067 0.00060
Br15 0.00108 -0.00103 0.00089
Br16 0.00032 0.00009 0.00082
Br17 0.00043 0.00004 0.00081
Br18 0.00102 0.00122 0.00081
Br19 0.00057 0.00109 0.00055
Br20 0.00061 -0.00121 0.00077
Br21 0.00035 0.00036 -0.00025
Br22 0.00061 -0.00021 -0.00065
Br23 -0.00107 -0.00009 0.00032
Br24 -0.00122 0.00028 0.00025
Br25 -0.00053 0.00015 -0.00094
Br26 -0.00056 -0.00013 -0.00089
Br27 -0.00029 0.00032 -0.00085
Br28 0.00033 0.00212 0.00383
Br29 -0.00043 0.00017 0.00034
Br30 0.00011 0.00014 -0.00019
Br31 -0.00016 0.00053 -0.00008
Br32 0.00005 -0.00014 0.00013
Br33 -0.00030 -0.00103 0.00030
Br34 -0.00023 0.00073 -0.00012
Br35 -0.00205 0.00302 -0.00010
Br36 0.00007 0.00092 -0.00049
Te1 -0.00089 -0.00135 -0.00156
Te2 -0.00076 -0.00033 0.00014
Te3 0.00162 -0.00083 0.00207
Te4 0.00078 0.00154 -0.00159
Te5 0.00037 0.00046 -0.00119
Te6 0.00038 -0.00127 -0.00077
Er1 -0.00041 -0.00066 -0.00092
Er2 -0.00105 -0.00061 0.00154
Er3 0.00140 -0.00192 -0.00057
Er4 0.00098 0.00845 0.00026
Er5 -0.01061 0.01079 -0.00619
Er6 -0.00125 -0.00056 -0.00037

Cl3 moved by -0.00302 -0.01469 0.00000; energy -204815.416079
Cl1 -0.00077 -0.00123 0.00038
Cl2 -0.00129 -0.00013 0.00403
Cl3 -0.01193 0.02663 -0.00879
Cl4 0.00080 0.00231 0.00456
Cl5 0.00034 -0.00011 0.00075
Cl6 -0.00038 0.00021 -0.00092
Cl7 0.00128 0.00081 0.00053
Cl8 0.00031 0.00070 -0.00058
K1 0.00021 0.00065 -0.00063
K2 0.00017 -0.00048 -0.00053
Br1 -0.00043 -0.00006 0.00059
Br2 0.00048 -0.00120 0.00174
Br3 -0.00036 -0.00002 0.00032
Br4 -0.00065 -0.00067 0.00048
Br5 0.00046 -0.00035 -0.00143
Br6 0.00005 -0.00067 -0.00060
Br7 0.00049 -0.00030 0.00010
Br8 -0.00063 -0.00024 0.00034
Br9 0.00128 0.00006 -0.00082
Br10 0.00022 -0.00051 0.00039
Br11 -0.00065 0.00100 -0.00119
Br12 -0.00175 -0.00519 0.00112
Br13 -0.00020 -0.00055 0.00061
Br14 0.00004 0.00050 -0.00018
Br15 0.00102 -0.00111 0.00082
Br16 -0.00001 0.00045 0.00073
Br17 -0.00012 -0.00058 0.00075
Br18 0.00107 0.00093 0.00089
Br19 0.00083 0.00048 0.00062
Br20 0.00078 -0.00036 0.00042
Br21 0.00067 0.00013 -0.00084
Br22 0.00041 -0.00029 -0.00044
Br23 -0.00094 0.00028 0.00026
Br24 -0.00079 -0.00047 0.00033
Br25 -0.00110 -0.00033 -0.00093
Br26 -0.00107 0.00031 -0.00098
Br27 0.00003 0.00029 -0.00031
Br28 -0.00060 -0.00277 -0.00509
Br29 0.00033 -0.00020 -0.00041
Br30 -0.00022 -0.00010 0.00012
Br31 0.00003 0.00037 0.00007
Br32 -0.00018 -0.00076 -0.00015
Br33 -0.00046 -0.00076 0.00003
Br34 -0.00053 0.00106 0.00046
Br35 0.00218 -0.00433 -0.00076
Br36 0.00012 0.00049 -0.00035
Te1 -0.00061 0.00079 0.00020
Te2 -0.00074 0.00089 -0.00149
Te3 0.00110 -0.00044 -0.00165
Te4 0.00196 -0.00027 0.00202
Te5 0.00099 -0.00070 -0.00062
Te6 0.00098 0.00150 -0.00102
Er1 -0.00161 0.00096 0.00361
Er2 -0.00097 0.00032 0.00115
Er3 0.00150 -0.00092 -0.00112
Er4 0.00180 -0.00554 -0.00162
Er5 0.00824 -0.01104 0.00545
Er6 -0.00115 0.00057 -0.00048

Cl3 moved by 0.00278 0.00001 0.01474; energy -204815.415503
Cl1 -0.00063 -0.00103 0.00064
Cl2 0.00051 -0.00096 0.00200
Cl3 -0.01924 0.01328 -0.09679
Cl4 0.00489 -0.00385 0.01303
Cl5 0.00036 0.00001 0.00109
Cl6 -0.00036 0.00034 -0.00044
Cl7 0.00142 0.00110 0.00089
Cl8 0.00171 0.00024 -0.00157
K1 0.00027 0.00039 -0.00019
K2 0.00012 0.00017 -0.00136
Br1 -0.00029 -0.00056 0.00032
Br2 0.00005 -0.00222 0.00258
Br3 -0.00084 0.00037 0.00096
Br4 -0.00029 0.00041 0.00059
Br5 -0.00410 0.00077 0.00606
Br6 0.00061 0.00168 0.00038
Br7 0.00070 -0.00041 0.00019
Br8 -0.00091 -0.00039 0.00071
Br9 -0.00104 0.00230 -0.00072
Br10 0.00014 -0.00037 0.00060
Br11 -0.00049 0.00125 -0.00007
Br12 -0.00087 -0.00260 0.00001
Br13 -0.00005 -0.00063 0.00026
Br14 -0.00019 0.00070 0.00052
Br15 0.00076 -0.00123 0.00204
Br16 0.00025 0.00014 0.00104
Br17 0.00016 -0.00030 0.00060
Br18 0.00111 0.00111 0.00004
Br19 0.00091 0.00015 -0.00035
Br20 0.00065 -0.00102 0.00214
Br21 0.00047 0.00033 -0.00055
Br22 0.00034 -0.00036 -0.00047
Br23 -0.00092 0.00016 0.00054
Br24 -0.00112 0.00009 0.00010
Br25 -0.00097 -0.00009 -0.00116
Br26 -0.00061 0.00004 -0.00062
Br27 0.00021 0.00028 0.00022
Br28 0.00073 0.00384 0.00143
Br29 -0.00023 0.00026 -0.00032
Br30 -0.00011 -0.00006 0.00021
Br31 0.00001 0.00024 0.00003
Br32 -0.00007 -0.00018 -0.00009
Br33 -0.00031 -0.00067 0.00031
Br34 -0.00021 -0.00010 0.00060
Br35 -0.00014 -0.00157 -0.00216
Br36 0.00004 0.00059 -0.00007
Te1 -0.00140 -0.00201 -0.00107
Te2 -0.00105 0.00180 -0.00080
Te3 0.00178 0.00234 -0.00181
Te4 0.00233 -0.00084 -0.00186
Te5 0.00059 0.00006 -0.00398
Te6 0.00080 -0.00039 0.00137
Er1 -0.00091 -0.00212 0.00247
Er2 -0.00114 0.00013 0.00071
Er3 0.00149 -0.00107 -0.00228
Er4 -0.01484 0.00740 0.04636
Er5 0.03120 -0.01699 0.02911
Er6 -0.00125 0.00002 -0.00140

Cl3 moved by -0.00278 -0.00001 -0.01474; energy -204815.415519
Cl1 -0.00100 -0.00093 0.00008
Cl2 -0.00212 0.00291 -0.00127
Cl3 0.01844 -0.01416 0.09758
Cl4 -0.00408 0.00390 -0.01197
Cl5 0.00055 0.00008 0.00037
Cl6 -0.00019 0.00038 -0.00144
Cl7 0.00104 0.00087 0.00015
Cl8 0.00078 -0.00218 0.00263
K1 0.00010 -0.00002 -0.00086
K2 0.00022 -0.00055 0.00031
Br1 -0.00072 0.00095 0.00076
Br2 -0.00083 0.00219 -0.00140
Br3 0.00004 -0.00041 0.00019
Br4 -0.00072 -0.00079 0.00048
Br5 0.00333 -0.00072 -0.00613
Br6 0.00016 -0.00155 -0.00035
Br7 0.00007 0.00031 -0.00016
Br8 0.00013 0.00034 -0.00073
Br9 0.00136 -0.00178 0.00134
Br10 0.00017 -0.00013 0.00005
Br11 -0.00053 0.00083 -0.00126
Br12 -0.00016 0.00053 -0.00138
Br13 -0.00011 -0.00054 0.00016
Br14 0.00003 0.00048 -0.00010
Br15 0.00133 -0.00092 -0.00034
Br16 0.00006 0.00041 0.00052
Br17 0.00015 -0.00025 0.00096
Br18 0.00098 0.00104 0.00166
Br19 0.00049 0.00141 0.00151
Br20 0.00073 -0.00055 -0.00095
Br21 0.00055 0.00016 -0.00054
Br22 0.00068 -0.00014 -0.00061
Br23 -0.00109 0.00003 0.00004
Br24 -0.00090 -0.00028 0.00049
Br25 -0.00066 -0.00009 -0.00071
Br26 -0.00102 0.00015 -0.00124
Br27 -0.00047 0.00032 -0.00137
Br28 -0.00098 -0.00447 -0.00260
Br29 0.00013 -0.00030 0.00024
Br30 0.00000 0.00010 -0.00028
Br31 -0.00014 0.00066 -0.00004
Br32 -0.00006 -0.00071 0.00007
Br33 -0.00044 -0.00113 0.00003
Br34 -0.00055 0.00186 -0.00023
Br35 0.00035 0.00011 0.00130
Br36 0.00015 0.00082 -0.00076
Te1 -0.00011 0.00144 -0.00028
Te2 -0.00045 -0.00125 -0.00058
Te3 0.00096 -0.00357 0.00225
Te4 0.00039 0.00214 0.00226
Te5 0.00076 -0.00030 0.00217
Te6 0.00056 0.00062 -0.00315
Er1 -0.00111 0.00240 0.00026
Er2 -0.00088 -0.00041 0.00198
Er3 0.00141 -0.00178 0.00059
Er4 0.01934 -0.00517 -0.05021
Er5 -0.03495 0.01770 -0.03008
Er6 -0.00115 -0.00001 0.00056

Cl4 moved by 0.01500 0.00000 0.00002; energy -204815.415748
Cl1 -0.00081 -0.00116 0.00033
Cl2 0.01301 0.00383 0.00399
Cl3 -0.00346 -0.00005 0.00420
Cl4 -0.06811 0.03015 0.00382
Cl5 0.00039 -0.00007 0.00070
Cl6 -0.00035 0.00023 -0.00102
Cl7 0.00124 0.00079 0.00043
Cl8 0.01353 0.00202 0.00408
K1 0.00017 0.00040 -0.00066
K2 0.00009 -0.00059 -0.00019
Br1 0.00168 -0.00321 0.00157
Br2 -0.00032 -0.00004 0.00054
Br3 0.00013 -0.00031 0.00025
Br4 -0.00059 -0.00050 0.00051
Br5 0.00611 -0.00111 -0.00260
Br6 0.00009 -0.00012 -0.00023
Br7 0.00085 -0.00067 0.00020
Br8 -0.00042 -0.00009 0.00001
Br9 0.00245 -0.00156 -0.00585
Br10 0.00025 -0.00051 0.00038
Br11 -0.00057 0.00100 -0.00113
Br12 -0.00032 -0.00100 -0.00047
Br13 -0.00008 -0.00051 0.00012
Br14 0.00001 0.00055 -0.00002
Br15 0.00105 -0.00113 0.00042
Br16 0.00003 0.00043 0.00068
Br17 -0.00007 -0.00051 0.00078
Br18 0.00106 0.00097 0.00102
Br19 0.00071 0.00069 0.00079
Br20 0.00049 -0.00027 0.00003
Br21 0.00073 -0.00004 -0.00089
Br22 0.00037 -0.00025 -0.00050
Br23 -0.00096 0.00024 0.00020
Br24 -0.00082 -0.00043 0.00036
Br25 -0.00094 -0.00024 -0.00090
Br26 -0.00108 0.00029 -0.00102
Br27 -0.00007 0.00027 -0.00058
Br28 -0.00194 -0.00387 -0.00077
Br29 0.00022 -0.00026 -0.00013
Br30 -0.00015 -0.00012 0.00006
Br31 0.00006 0.00036 0.00009
Br32 -0.00018 -0.00081 -0.00014
Br33 -0.00043 -0.00095 0.00004
Br34 -0.00043 0.00099 0.00030
Br35 -0.00014 -0.00234 -0.00170
Br36 0.00012 0.00053 -0.00036
Te1 -0.00085 0.00043 -0.00019
Te2 -0.00129 0.00165 -0.00013
Te3 0.00121 -0.00071 -0.00023
Te4 0.00082 0.00096 0.00217
Te5 0.00088 -0.00057 0.00027
Te6 0.00078 0.00132 -0.00149
Er1 -0.00072 0.00195 0.00254
Er2 -0.00107 0.00013 0.00112
Er3 0.00147 -0.00109 -0.00072
Er4 0.02529 -0.02059 0.01082
Er5 0.01207 -0.00506 -0.02057
Er6 -0.00116 0.00052 -0.00036

Cl4 moved by -0.01500 0.00000 -0.00002; energy -204815.415742
Cl1 -0.00082 -0.00080 0.00038
Cl2 -0.01451 -0.00180 -0.00314
Cl3 0.00287 -0.00066 -0.00615
Cl4 0.06744 -0.02891 -0.00460
Cl5 0.00052 0.00015 0.00076
Cl6 -0.00019 0.00049 -0.00086
Cl7 0.00122 0.00118 0.00061
Cl8 -0.01097 -0.00397 -0.00297
K1 0.00019 -0.00003 -0.00039
K2 0.00025 0.00021 -0.00086
Br1 -0.00272 0.00365 -0.00054
Br2 -0.00048 0.00007 0.00061
Br3 -0.00092 0.00027 0.00090
Br4 -0.00043 0.00011 0.00057
Br5 -0.00686 0.00108 0.00249
Br6 0.00067 0.00022 0.00025
Br7 -0.00009 0.00057 -0.00018
Br8 -0.00037 0.00005 -0.00004
Br9 -0.00216 0.00207 0.00651
Br10 0.00007 0.00000 0.00026
Br11 -0.00045 0.00107 -0.00022
Br12 -0.00069 -0.00107 -0.00087
Br13 -0.00008 -0.00067 0.00029
Br14 -0.00017 0.00063 0.00044
Br15 0.00105 -0.00101 0.00129
Br16 0.00028 0.00011 0.00087
Br17 0.00038 -0.00004 0.00077
Br18 0.00103 0.00118 0.00068
Br19 0.00069 0.00088 0.00039
Br20 0.00090 -0.00129 0.00119
Br21 0.00029 0.00053 -0.00020
Br22 0.00065 -0.00025 -0.00059
Br23 -0.00105 -0.00005 0.00039
Br24 -0.00119 0.00024 0.00023
Br25 -0.00069 0.00006 -0.00096
Br26 -0.00055 -0.00010 -0.00084
Br27 -0.00019 0.00034 -0.00059
Br28 0.00161 0.00330 -0.00042
Br29 -0.00032 0.00023 0.00006
Br30 0.00005 0.00015 -0.00013
Br31 -0.00019 0.00053 -0.00010
Br32 0.00005 -0.00008 0.00013
Br33 -0.00032 -0.00084 0.00029
Br34 -0.00033 0.00080 0.00003
Br35 0.00036 0.00091 0.00082
Br36 0.00007 0.00088 -0.00048
Te1 -0.00065 -0.00098 -0.00117
Te2 -0.00021 -0.00109 -0.00124
Te3 0.00151 -0.00056 0.00065
Te4 0.00187 0.00031 -0.00174
Te5 0.00048 0.00034 -0.00208
Te6 0.00059 -0.00109 -0.00030
Er1 -0.00131 -0.00167 0.00017
Er2 -0.00095 -0.00041 0.00158
Er3 0.00143 -0.00175 -0.00097
Er4 -0.02050 0.02191 -0.01139
Er5 -0.01490 0.00514 0.02085
Er6 -0.00124 -0.00051 -0.00048

Cl4 moved by 0.00302 0.01469 0.00000; energy -204815.416039
Cl1 -0.00086 -0.00076 0.00033
Cl2 0.00226 -0.00075 0.00216
Cl3 -0.00038 -0.00276 -0.00389
Cl4 0.01548 -0.03239 0.01600
Cl5 0.00055 0.00018 0.00067
Cl6 -0.00017 0.00051 -0.00095
Cl7 0.00119 0.00119 0.00055
Cl8 -0.00121 -0.00139 -0.00231
K1 0.00020 -0.00007 -0.00035
K2 0.00016 0.00029 -0.00044
Br1 -0.00304 0.00350 -0.00086
Br2 -0.00029 0.00008 0.00060
Br3 -0.00050 0.00003 0.00077
Br4 -0.00045 0.00003 0.00057
Br5 -0.00047 0.00000 0.00117
Br6 0.00064 0.00000 0.00028
Br7 -0.00008 0.00066 -0.00021
Br8 -0.00026 0.00010 -0.00016
Br9 0.00009 0.00037 0.00052
Br10 0.00004 0.00013 0.00020
Br11 -0.00035 0.00106 -0.00011
Br12 -0.00072 -0.00115 -0.00088
Br13 -0.00007 -0.00080 0.00002
Br14 -0.00016 0.00063 0.00044
Br15 0.00108 -0.00109 0.00085
Br16 0.00032 0.00009 0.00081
Br17 0.00053 0.00011 0.00082
Br18 0.00095 0.00140 0.00083
Br19 0.00069 0.00091 0.00034
Br20 0.00060 -0.00148 0.00144
Br21 0.00031 0.00040 -0.00012
Br22 0.00082 -0.00017 -0.00062
Br23 -0.00111 -0.00014 0.00036
Br24 -0.00129 0.00043 0.00021
Br25 -0.00064 0.00022 -0.00100
Br26 -0.00057 -0.00012 -0.00090
Br27 -0.00025 0.00036 -0.00072
Br28 -0.00218 0.00894 -0.00169
Br29 -0.00034 0.00009 0.00027
Br30 0.00012 0.00019 -0.00025
Br31 -0.00026 0.00068 -0.00002
Br32 0.00005 -0.00016 0.00021
Br33 -0.00034 -0.00106 0.00038
Br34 -0.00034 0.00078 0.00007
Br35 -0.00133 0.00205 0.00464
Br36 0.00008 0.00097 -0.00059
Te1 -0.00072 -0.00070 -0.00127
Te2 -0.00063 -0.00183 -0.00062
Te3 0.00138 -0.00062 0.00084
Te4 0.00092 0.00148 -0.00254
Te5 0.00043 0.00045 -0.00110
Te6 0.00044 -0.00205 -0.00013
Er1 -0.00031 0.00011 -0.00109
Er2 -0.00091 -0.00082 0.00181
Er3 0.00144 -0.00186 -0.00071
Er4 -0.01033 0.01808 -0.00794
Er5 0.00108 0.00628 -0.00640
Er6 -0.00124 -0.00063 -0.00029

Cl4 moved by -0.00302 -0.01469 0.00000; energy -204815.416038
Cl1 -0.00077 -0.00119 0.00038
Cl2 -0.00384 0.00269 -0.00142
Cl3 -0.00018 0.00208 0.00195
Cl4 -0.01508 0.03232 -0.01423
Cl5 0.00036 -0.00009 0.00078
Cl6 -0.00038 0.00021 -0.00094
Cl7 0.00127 0.00077 0.00049
Cl8 0.00363 -0.00059 0.00337
K1 0.00016 0.00044 -0.00071
K2 0.00018 -0.00066 -0.00061
Br1 0.00198 -0.00307 0.00190
Br2 -0.00051 -0.00005 0.00055
Br3 -0.00030 -0.00006 0.00038
Br4 -0.00056 -0.00043 0.00050
Br5 -0.00034 0.00004 -0.00119
Br6 0.00013 0.00010 -0.00026
Br7 0.00084 -0.00075 0.00024
Br8 -0.00052 -0.00014 0.00014
Br9 0.00024 0.00010 0.00005
Br10 0.00027 -0.00063 0.00044
Br11 -0.00067 0.00101 -0.00124
Br12 -0.00030 -0.00092 -0.00047
Br13 -0.00009 -0.00038 0.00040
Br14 -0.00001 0.00054 -0.00003
Br15 0.00102 -0.00105 0.00085
Br16 0.00000 0.00046 0.00075
Br17 -0.00022 -0.00066 0.00074
Br18 0.00115 0.00074 0.00088
Br19 0.00070 0.00066 0.00084
Br20 0.00078 -0.00009 -0.00024
Br21 0.00071 0.00009 -0.00096
Br22 0.00021 -0.00033 -0.00047
Br23 -0.00090 0.00033 0.00022
Br24 -0.00072 -0.00063 0.00038
Br25 -0.00098 -0.00040 -0.00086
Br26 -0.00106 0.00030 -0.00096
Br27 -0.00001 0.00024 -0.00045
Br28 0.00199 -0.00981 0.00059
Br29 0.00024 -0.00013 -0.00034
Br30 -0.00022 -0.00015 0.00018
Br31 0.00013 0.00022 0.00001
Br32 -0.00018 -0.00073 -0.00022
Br33 -0.00041 -0.00074 -0.00005
Br34 -0.00042 0.00101 0.00027
Br35 0.00149 -0.00340 -0.00537
Br36 0.00011 0.00044 -0.00025
Te1 -0.00078 0.00016 -0.00009
Te2 -0.00087 0.00235 -0.00075
Te3 0.00134 -0.00067 -0.00040
Te4 0.00180 -0.00023 0.00294
Te5 0.00093 -0.00069 -0.00069
Te6 0.00091 0.00230 -0.00168
Er1 -0.00170 0.00021 0.00377
Er2 -0.00111 0.00053 0.00090
Er3 0.00146 -0.00099 -0.00096
Er4 0.01354 -0.01512 0.00631
Er5 -0.00327 -0.00620 0.00517
Er6 -0.00117 0.00063 -0.00055

Cl4 moved by 0.00278 0.00001 0.01474; energy -204815.415515
Cl1 -0.00068 -0.00094 0.00059
Cl2 -0.00009 0.00219 -0.00129
Cl3 0.00418 -0.00522 0.01177
Cl4 -0.00737 0.01988 -0.09999
Cl5 0.00041 0.00007 0.00106
Cl6 -0.00033 0.00035 -0.00058
Cl7 0.00137 0.00110 0.00079
Cl8 0.00190 -0.00260 0.00130
K1 0.00020 0.00015 -0.00039
K2 0.00027 -0.00016 -0.00112
Br1 0.00179 -0.00399 0.00091
Br2 -0.00085 -0.00024 0.00084
Br3 -0.00077 0.00037 0.00072
Br4 -0.00036 0.00026 0.00061
Br5 -0.00006 0.00141 -0.00142
Br6 0.00087 0.00058 0.00034
Br7 0.00112 -0.00097 0.00031
Br8 -0.00075 -0.00018 0.00048
Br9 -0.00111 0.00254 0.00622
Br10 0.00021 -0.00046 0.00059
Br11 -0.00050 0.00121 -0.00076
Br12 -0.00041 -0.00101 -0.00031
Br13 0.00015 -0.00055 -0.00044
Br14 -0.00034 0.00066 0.00080
Br15 0.00069 -0.00124 0.00296
Br16 0.00036 0.00004 0.00096
Br17 0.00004 -0.00040 0.00062
Br18 0.00115 0.00098 0.00023
Br19 0.00077 0.00057 0.00021
Br20 0.00113 0.00007 0.00828
Br21 0.00030 0.00057 -0.00002
Br22 0.00012 -0.00042 -0.00060
Br23 -0.00101 0.00004 0.00052
Br24 -0.00117 -0.00004 0.00020
Br25 -0.00122 -0.00026 -0.00109
Br26 -0.00084 0.00015 -0.00071
Br27 0.00010 0.00043 0.00003
Br28 -0.00098 -0.00115 -0.00303
Br29 -0.00057 0.00040 0.00018
Br30 -0.00002 -0.00007 0.00009
Br31 -0.00001 0.00004 -0.00011
Br32 0.00020 0.00003 0.00026
Br33 -0.00028 -0.00028 0.00013
Br34 -0.00026 0.00066 0.00015
Br35 -0.00019 0.00312 0.00196
Br36 0.00004 0.00057 -0.00005
Te1 -0.00084 -0.00140 -0.00197
Te2 -0.00124 0.00333 0.00103
Te3 0.00161 0.00025 -0.00107
Te4 0.00170 -0.00294 -0.00021
Te5 0.00091 0.00037 -0.00580
Te6 0.00123 0.00018 0.00042
Er1 -0.00123 -0.00265 -0.00043
Er2 -0.00136 0.00027 0.00061
Er3 0.00148 -0.00138 -0.00185
Er4 0.02691 -0.01591 0.02524
Er5 -0.02514 0.00161 0.05312
Er6 -0.00124 0.00000 -0.00127

Cl4 moved by -0.00278 -0.00001 -0.01474; energy -204815.415503
Cl1 -0.00096 -0.00102 0.00012
Cl2 -0.00157 -0.00023 0.00197
Cl3 -0.00462 0.00436 -0.01326
Cl4 0.00919 -0.01957 0.09894
Cl5 0.00050 0.00001 0.00040
Cl6 -0.00021 0.00037 -0.00130
Cl7 0.00109 0.00087 0.00025
Cl8 0.00052 0.00065 -0.00029
K1 0.00016 0.00022 -0.00066
K2 0.00007 -0.00022 0.00007
Br1 -0.00284 0.00445 0.00017
Br2 0.00005 0.00028 0.00031
Br3 -0.00002 -0.00041 0.00043
Br4 -0.00066 -0.00065 0.00046
Br5 -0.00075 -0.00139 0.00142
Br6 -0.00010 -0.00047 -0.00032
Br7 -0.00037 0.00089 -0.00029
Br8 -0.00003 0.00014 -0.00051
Br9 0.00143 -0.00203 -0.00555
Br10 0.00010 -0.00004 0.00006
Br11 -0.00052 0.00086 -0.00058
Br12 -0.00061 -0.00107 -0.00104
Br13 -0.00032 -0.00063 0.00088
Br14 0.00019 0.00051 -0.00039
Br15 0.00142 -0.00089 -0.00130
Br16 -0.00005 0.00051 0.00059
Br17 0.00027 -0.00014 0.00094
Br18 0.00094 0.00117 0.00148
Br19 0.00063 0.00099 0.00096
Br20 0.00025 -0.00168 -0.00737
Br21 0.00072 -0.00007 -0.00107
Br22 0.00091 -0.00008 -0.00048
Br23 -0.00100 0.00016 0.00006
Br24 -0.00085 -0.00014 0.00039
Br25 -0.00041 0.00007 -0.00077
Br26 -0.00078 0.00003 -0.00116
Br27 -0.00037 0.00017 -0.00120
Br28 0.00071 0.00064 0.00187
Br29 0.00047 -0.00043 -0.00026
Br30 -0.00009 0.00010 -0.00016
Br31 -0.00012 0.00085 0.00010
Br32 -0.00033 -0.00093 -0.00028
Br33 -0.00048 -0.00152 0.00021
Br34 -0.00050 0.00113 0.00019
Br35 0.00037 -0.00452 -0.00281
Br36 0.00015 0.00083 -0.00079
Te1 -0.00066 0.00085 0.00063
Te2 -0.00027 -0.00281 -0.00243
Te3 0.00111 -0.00151 0.00152
Te4 0.00101 0.00427 0.00059
Te5 0.00043 -0.00062 0.00408
Te6 0.00012 0.00003 -0.00221
Er1 -0.00080 0.00293 0.00316
Er2 -0.00065 -0.00056 0.00209
Er3 0.00142 -0.00146 0.00017
Er4 -0.02299 0.01804 -0.02684
Er5 0.02086 -0.00132 -0.05164
Er6 -0.00116 0.00001 0.00043

Cl7 moved by 0.01500 0.00000 0.00002; energy -204815.415699
Cl1 -0.00378 0.00539 0.00081
Cl2 -0.00076 0.00090 0.00045
Cl3 -0.00026 -0.00042 -0.00075
Cl4 0.00047 -0.00009 0.00087
Cl5 0.01264 0.00499 -0.00089
Cl6 0.01231 0.00197 -0.00281
Cl7 -0.07469 0.00401 -0.02922
Cl8 0.00129 -0.00110 0.00067
K1 0.00015 -0.00011 -0.00094
K2 0.00022 -0.00007 -0.00033
Br1 -0.00043 -0.00006 0.00057
Br2 -0.00072 -0.00022 0.00079
Br3 0.00095 -0.00082 -0.00096
Br4 -0.00036 0.00017 0.00050
Br5 -0.00041 -0.00001 0.00008
Br6 0.00049 0.00013 0.00007
Br7 0.00068 -0.00018 0.00028
Br8 -0.00208 0.00003 0.00382
Br9 0.00013 0.00019 0.00041
Br10 -0.00038 -0.00162 0.00193
Br11 0.00143 0.00172 0.00208
Br12 -0.00047 -0.00111 -0.00028
Br13 -0.00021 -0.00062 0.00052
Br14 -0.00006 0.00070 0.00010
Br15 0.00109 -0.00108 0.00055
Br16 0.00021 0.00018 0.00071
Br17 0.00024 -0.00016 0.00090
Br18 0.00101 0.00108 0.00131
Br19 0.00064 0.00108 0.00119
Br20 0.00091 -0.00050 0.00029
Br21 0.00046 0.00030 -0.00058
Br22 0.00036 -0.00042 -0.00020
Br23 -0.00116 -0.00039 0.00017
Br24 -0.00100 -0.00004 0.00039
Br25 -0.00061 0.00001 -0.00079
Br26 -0.00069 -0.00184 -0.00109
Br27 0.00517 -0.00149 -0.00069
Br28 0.00010 -0.00037 -0.00021
Br29 -0.00001 -0.00002 0.00000
Br30 -0.00036 -0.00023 0.00011
Br31 0.00014 0.00005 0.00027
Br32 -0.00008 -0.00039 -0.00002
Br33 -0.00034 -0.00076 0.00000
Br34 -0.00032 0.00081 0.00034
Br35 0.00006 -0.00075 -0.00031
Br36 0.00194 -0.00543 0.00130
Te1 -0.00088 -0.00080 -0.00039
Te2 -0.00079 0.00083 -0.00142
Te3 0.00208 -0.00030 -0.00106
Te4 0.00045 0.00129 -0.00074
Te5 0.00023 0.00081 -0.00003
Te6 0.00049 -0.00012 -0.00212
Er1 -0.00109 0.00023 0.00118
Er2 -0.00075 0.00105 -0.00064
Er3 0.03570 0.00930 0.02271
Er4 0.00137 0.00144 -0.00125
Er5 -0.00123 0.00022 -0.00080
Er6 0.01049 -0.01740 0.00310

Cl7 moved by -0.01500 0.00000 -0.00002; energy -204815.415651
Cl1 0.00221 -0.00731 -0.00008
Cl2 -0.00087 0.00106 0.00026
Cl3 -0.00028 -0.00031 -0.00114
Cl4 0.00045 0.00000 0.00059
Cl5 -0.01186 -0.00501 0.00233
Cl6 -0.01283 -0.00137 0.00100
Cl7 0.07948 0.00000 0.03205
Cl8 0.00118 -0.00086 0.00038
K1 0.00021 0.00048 -0.00011
K2 0.00012 -0.00031 -0.00072
Br1 -0.00059 0.00045 0.00050
Br2 -0.00008 0.00026 0.00035
Br3 -0.00173 0.00079 0.00214
Br4 -0.00065 -0.00057 0.00058
Br5 -0.00037 0.00005 -0.00011
Br6 0.00027 -0.00003 -0.00005
Br7 0.00009 0.00007 -0.00026
Br8 0.00136 -0.00005 -0.00383
Br9 0.00019 0.00031 0.00024
Br10 0.00067 0.00118 -0.00131
Br11 -0.00242 0.00039 -0.00337
Br12 -0.00055 -0.00096 -0.00107
Br13 0.00005 -0.00055 -0.00010
Br14 -0.00011 0.00047 0.00032
Br15 0.00100 -0.00106 0.00116
Br16 0.00011 0.00036 0.00085
Br17 0.00007 -0.00039 0.00065
Br18 0.00108 0.00107 0.00038
Br19 0.00075 0.00049 -0.00003
Br20 0.00047 -0.00107 0.00090
Br21 0.00056 0.00020 -0.00051
Br22 0.00066 -0.00008 -0.00089
Br23 -0.00085 0.00058 0.00041
Br24 -0.00102 -0.00015 0.00019
Br25 -0.00102 -0.00020 -0.00108
Br26 -0.00090 0.00199 -0.00077
Br27 -0.00541 0.00218 -0.00053
Br28 -0.00037 -0.00024 -0.00096
Br29 -0.00009 -0.00002 -0.00008
Br30 0.00026 0.00026 -0.00019
Br31 -0.00027 0.00084 -0.00028
Br32 -0.00005 -0.00050 0.00001
Br33 -0.00042 -0.00103 0.00033
Br34 -0.00045 0.00098 -0.00001
Br35 0.00013 -0.00066 -0.00053
Br36 -0.00174 0.00683 -0.00213
Te1 -0.00062 0.00026 -0.00097
Te2 -0.00071 -0.00029 0.00006
Te3 0.00065 -0.00099 0.00151
Te4 0.00225 0.00002 0.00119
Te5 0.00110 -0.00104 -0.00179
Te6 0.00087 0.00036 0.00035
Er1 -0.00093 0.00006 0.00151
Er2 -0.00126 -0.00136 0.00333
Er3 -0.03553 -0.01327 -0.02624
Er4 0.00152 0.00141 -0.00042
Er5 -0.00117 -0.00023 -0.00005
Er6 -0.01259 0.01650 -0.00397

Cl7 moved by 0.00302 0.01469 0.00000; energy -204815.415494
Cl1 0.00487 0.01137 0.00592
Cl2 -0.00070 0.00135 0.00045
Cl3 -0.00044 -0.00017 -0.00075
Cl4 0.00027 0.00020 0.00091
Cl5 0.00003 0.00007 0.00258
Cl6 -0.00073 -0.00158 -0.00197
Cl7 -0.01270 -0.10170 -0.02351
Cl8 0.00136 -0.00082 0.00066
K1 0.00016 0.00043 -0.00073
K2 0.00007 -0.00080 -0.00095
Br1 -0.00069 0.00090 0.00045
Br2 -0.00046 -0.00016 0.00058
Br3 -0.00165 0.00055 0.00055
Br4 -0.00031 0.00040 0.00057
Br5 -0.00100 0.00041 0.00057
Br6 0.00062 0.00057 0.00019
Br7 -0.00021 0.00033 -0.00045
Br8 -0.00112 -0.00182 0.00089
Br9 0.00027 0.00065 0.00043
Br10 -0.00009 0.00339 -0.00417
Br11 0.00195 0.00134 0.00286
Br12 -0.00061 -0.00113 -0.00092
Br13 0.00008 -0.00049 -0.00024
Br14 -0.00033 0.00072 0.00099
Br15 0.00099 -0.00094 0.00036
Br16 -0.00080 0.00132 0.00061
Br17 -0.00004 -0.00049 0.00077
Br18 0.00094 0.00117 0.00100
Br19 0.00079 0.00031 0.00050
Br20 0.00083 -0.00025 0.00077
Br21 0.00024 0.00036 -0.00042
Br22 0.00086 0.00009 -0.00105
Br23 -0.00099 0.00156 0.00040
Br24 -0.00091 -0.00036 0.00030
Br25 -0.00109 -0.00038 -0.00092
Br26 -0.00546 0.00867 -0.00121
Br27 0.00214 -0.00157 -0.00200
Br28 0.00035 -0.00032 0.00033
Br29 -0.00033 0.00019 0.00024
Br30 0.00044 0.00037 -0.00049
Br31 -0.00026 0.00117 -0.00031
Br32 0.00005 -0.00023 0.00008
Br33 -0.00066 -0.00147 0.00036
Br34 -0.00026 0.00029 0.00014
Br35 0.00013 -0.00037 -0.00027
Br36 -0.00078 0.00661 -0.00280
Te1 -0.00058 -0.00171 -0.00202
Te2 -0.00082 -0.00123 0.00042
Te3 0.00155 0.00104 0.00167
Te4 0.00223 0.00168 -0.00191
Te5 0.00453 -0.00305 0.00021
Te6 0.00105 0.00091 -0.00099
Er1 -0.00099 -0.00063 0.00103
Er2 -0.00120 -0.00222 0.00446
Er3 0.03076 0.02185 0.01601
Er4 0.00140 0.00057 -0.00170
Er5 -0.00113 -0.00076 -0.00075
Er6 -0.02161 0.05381 0.00225

Cl7 moved by -0.00302 -0.01469 0.00000; energy -204815.415446
Cl1 -0.00665 -0.01372 -0.00538
Cl2 -0.00093 0.00061 0.00026
Cl3 -0.00011 -0.00056 -0.00113
Cl4 0.00065 -0.00028 0.00055
Cl5 0.00095 0.00007 -0.00111
Cl6 0.00021 0.00233 0.00008
Cl7 0.01421 0.10621 0.02505
Cl8 0.00111 -0.00114 0.00039
K1 0.00020 -0.00007 -0.00033
K2 0.00027 0.00042 -0.00010
Br1 -0.00032 -0.00050 0.00062
Br2 -0.00035 0.00018 0.00058
Br3 0.00087 -0.00059 0.00058
Br4 -0.00070 -0.00078 0.00050
Br5 0.00021 -0.00037 -0.00059
Br6 0.00015 -0.00046 -0.00017
Br7 0.00097 -0.00043 0.00048
Br8 0.00034 0.00178 -0.00082
Br9 0.00004 -0.00014 0.00022
Br10 0.00041 -0.00392 0.00487
Br11 -0.00291 0.00072 -0.00411
Br12 -0.00041 -0.00094 -0.00042
Br13 -0.00024 -0.00068 0.00065
Br14 0.00017 0.00045 -0.00057
Br15 0.00110 -0.00120 0.00133
Br16 0.00110 -0.00076 0.00094
Br17 0.00035 -0.00006 0.00079
Br18 0.00115 0.00098 0.00071
Br19 0.00060 0.00126 0.00068
Br20 0.00056 -0.00132 0.00042
Br21 0.00078 0.00014 -0.00067
Br22 0.00017 -0.00058 -0.00004
Br23 -0.00103 -0.00134 0.00018
Br24 -0.00111 0.00017 0.00029
Br25 -0.00054 0.00019 -0.00094
Br26 0.00370 -0.00819 -0.00067
Br27 -0.00235 0.00213 0.00081
Br28 -0.00061 -0.00029 -0.00148
Br29 0.00023 -0.00023 -0.00032
Br30 -0.00054 -0.00033 0.00041
Br31 0.00014 -0.00027 0.00030
Br32 -0.00018 -0.00066 -0.00009
Br33 -0.00011 -0.00033 -0.00002
Br34 -0.00050 0.00149 0.00020
Br35 0.00006 -0.00104 -0.00057
Br36 0.00096 -0.00524 0.00197
Te1 -0.00092 0.00114 0.00067
Te2 -0.00068 0.00176 -0.00178
Te3 0.00119 -0.00228 -0.00125
Te4 0.00048 -0.00035 0.00232
Te5 -0.00310 0.00279 -0.00198
Te6 0.00031 -0.00067 -0.00082
Er1 -0.00103 0.00092 0.00167
Er2 -0.00081 0.00190 -0.00177
Er3 -0.02877 -0.02456 -0.01825
Er4 0.00149 0.00227 0.00001
Er5 -0.00127 0.00075 -0.00010
Er6 0.02108 -0.05641 -0.00305

Cl7 moved by 0.00278 0.00001 0.01474; energy -204815.415890
Cl1 -0.00103 0.00527 -0.00140
Cl2 -0.00066 0.00101 0.00058
Cl3 -0.00033 -0.00036 -0.00052
Cl4 0.00037 0.00000 0.00105
Cl5 0.00616 0.00451 0.00057
Cl6 0.00344 -0.00016 -0.00366
Cl7 -0.04220 -0.01673 -0.04203
Cl8 0.00139 -0.00111 0.00084
K1 0.00019 -0.00030 -0.00137
K2 0.00021 -0.00027 -0.00029
Br1 -0.00044 0.00000 0.00056
Br2 -0.00092 -0.00045 0.00090
Br3 -0.00267 0.00084 0.00200
Br4 -0.00025 0.00038 0.00042
Br5 -0.00107 0.00035 0.00058
Br6 0.00060 0.00030 0.00014
Br7 0.00069 -0.00030 0.00016
Br8 0.00105 0.00108 0.00932
Br9 0.00014 0.00031 0.00052
Br10 0.00127 -0.00666 0.00361
Br11 0.00216 0.00228 0.00224
Br12 -0.00051 -0.00116 -0.00031
Br13 -0.00021 -0.00061 0.00046
Br14 -0.00007 0.00067 0.00027
Br15 0.00109 -0.00106 0.00016
Br16 0.00006 0.00037 0.00062
Br17 0.00020 -0.00017 0.00100
Br18 0.00094 0.00113 0.00174
Br19 0.00073 0.00107 0.00163
Br20 0.00098 -0.00022 0.00000
Br21 0.00038 0.00034 -0.00051
Br22 0.00036 -0.00053 -0.00026
Br23 -0.00112 -0.00007 0.00016
Br24 -0.00095 -0.00012 0.00049
Br25 -0.00058 -0.00003 -0.00068
Br26 -0.00120 -0.00042 -0.00159
Br27 0.00099 -0.00209 -0.00050
Br28 0.00024 -0.00034 0.00027
Br29 -0.00008 0.00004 0.00012
Br30 -0.00034 -0.00028 -0.00015
Br31 0.00016 -0.00004 0.00019
Br32 -0.00003 -0.00029 0.00001
Br33 -0.00039 -0.00094 -0.00001
Br34 -0.00031 0.00071 0.00019
Br35 0.00005 -0.00064 -0.00017
Br36 0.00066 -0.00075 -0.00005
Te1 -0.00096 -0.00135 -0.00070
Te2 -0.00071 0.00082 -0.00117
Te3 0.00296 0.00089 -0.00160
Te4 0.00221 0.00083 -0.00067
Te5 0.00100 0.00022 0.00086
Te6 0.00054 0.00001 -0.00320
Er1 -0.00110 -0.00002 0.00092
Er2 -0.00176 0.00229 0.00112
Er3 0.02829 0.00890 0.02295
Er4 0.00141 0.00113 -0.00208
Er5 -0.00122 0.00004 -0.00121
Er6 0.00023 0.00164 0.00748

Cl7 moved by -0.00278 -0.00001 -0.01474; energy -204815.415864
Cl1 -0.00058 -0.00722 0.00217
Cl2 -0.00097 0.00095 0.00013
Cl3 -0.00021 -0.00036 -0.00136
Cl4 0.00054 -0.00008 0.00042
Cl5 -0.00530 -0.00447 0.00088
Cl6 -0.00395 0.00086 0.00176
Cl7 0.04643 0.01898 0.04352
Cl8 0.00108 -0.00085 0.00021
K1 0.00017 0.00068 0.00032
K2 0.00014 -0.00010 -0.00076
Br1 -0.00057 0.00040 0.00051
Br2 0.00012 0.00048 0.00025
Br3 0.00181 -0.00085 -0.00081
Br4 -0.00077 -0.00077 0.00066
Br5 0.00027 -0.00030 -0.00060
Br6 0.00017 -0.00020 -0.00011
Br7 0.00007 0.00020 -0.00014
Br8 -0.00191 -0.00117 -0.00961
Br9 0.00018 0.00019 0.00013
Br10 -0.00094 0.00602 -0.00291
Br11 -0.00311 -0.00015 -0.00353
Br12 -0.00051 -0.00092 -0.00103
Br13 0.00005 -0.00057 -0.00005
Br14 -0.00009 0.00050 0.00016
Br15 0.00101 -0.00108 0.00155
Br16 0.00025 0.00017 0.00093
Br17 0.00011 -0.00038 0.00055
Br18 0.00116 0.00102 -0.00003
Br19 0.00066 0.00050 -0.00046
Br20 0.00041 -0.00134 0.00118
Br21 0.00064 0.00015 -0.00057
Br22 0.00067 0.00003 -0.00083
Br23 -0.00089 0.00026 0.00042
Br24 -0.00107 -0.00007 0.00010
Br25 -0.00105 -0.00016 -0.00119
Br26 -0.00042 0.00057 -0.00027
Br27 -0.00126 0.00270 -0.00066
Br28 -0.00050 -0.00027 -0.00143
Br29 -0.00002 -0.00007 -0.00019
Br30 0.00024 0.00032 0.00007
Br31 -0.00028 0.00093 -0.00021
Br32 -0.00009 -0.00060 -0.00002
Br33 -0.00037 -0.00086 0.00035
Br34 -0.00045 0.00109 0.00015
Br35 0.00014 -0.00077 -0.00067
Br36 -0.00049 0.00224 -0.00082
Te1 -0.00055 0.00079 -0.00067
Te2 -0.00079 -0.00028 -0.00018
Te3 -0.00024 -0.00218 0.00201
Te4 0.00052 0.00048 0.00111
Te5 0.00035 -0.00046 -0.00265
Te6 0.00082 0.00022 0.00140
Er1 -0.00092 0.00030 0.00177
Er2 -0.00028 -0.00257 0.00161
Er3 -0.02696 -0.01225 -0.02504
Er4 0.00148 0.00171 0.00039
Er5 -0.00117 -0.00006 0.00036
Er6 -0.00274 -0.00135 -0.00829

K1 moved by 0.01500 0.00000 0.00002; energy -204815.416136
Cl1 -0.00078 -0.00103 0.00031
Cl2 -0.00081 0.00102 0.00037
Cl3 -0.00029 -0.00039 -0.00085
Cl4 0.00045 -0.00002 0.00075
Cl5 0.00038 0.00004 0.00085
Cl6 -0.00021 0.00037 -0.00100
Cl7 0.00121 0.00097 0.00054
Cl8 0.00128 -0.00087 0.00055
K1 -0.01584 0.00169 -0.00276
K2 0.00017 -0.00020 -0.00050
Br1 -0.00052 0.00021 0.00053
Br2 -0.00065 -0.00009 0.00063
Br3 -0.00040 0.00000 0.00057
Br4 0.00181 -0.00026 0.00278
Br5 -0.00040 0.00004 -0.00001
Br6 0.00086 0.00041 0.00020
Br7 0.00039 -0.00003 0.00002
Br8 -0.00073 0.00066 0.00046
Br9 0.00014 0.00021 0.00038
Br10 0.00018 -0.00027 0.00030
Br11 -0.00054 0.00105 -0.00073
Br12 -0.00108 -0.00057 -0.00144
Br13 -0.00011 -0.00059 0.00023
Br14 0.00014 0.00069 0.00006
Br15 0.00105 -0.00107 0.00083
Br16 0.00013 0.00030 0.00076
Br17 0.00036 -0.00255 -0.00369
Br18 0.00078 0.00116 0.00054
Br19 0.00685 0.00050 0.00043
Br20 0.00070 -0.00074 0.00053
Br21 0.00067 0.00024 -0.00038
Br22 0.00043 -0.00028 -0.00061
Br23 -0.00101 0.00010 0.00029
Br24 0.00034 0.00298 0.00280
Br25 -0.00129 -0.00201 0.00070
Br26 -0.00084 0.00011 -0.00095
Br27 -0.00013 0.00026 -0.00068
Br28 -0.00016 -0.00019 -0.00063
Br29 -0.00027 0.00022 -0.00009
Br30 -0.00007 0.00001 -0.00007
Br31 -0.00010 0.00043 -0.00003
Br32 0.00077 -0.00079 0.00018
Br33 -0.00037 -0.00080 0.00015
Br34 -0.00056 0.00113 0.00010
Br35 0.00006 -0.00074 -0.00039
Br36 0.00012 0.00068 -0.00048
Te1 -0.00349 -0.00240 -0.00144
Te2 -0.00055 0.00031 -0.00066
Te3 0.00275 -0.00078 0.00113
Te4 0.00137 0.00047 0.00035
Te5 0.00072 -0.00015 -0.00081
Te6 0.00827 0.00030 -0.00027
Er1 -0.00054 0.00069 0.00138
Er2 -0.00107 -0.00014 0.00148
Er3 0.00135 -0.00157 -0.00086
Er4 0.00150 0.00123 -0.00093
Er5 -0.00124 -0.00006 -0.00054
Er6 -0.00114 0.00011 -0.00038

K1 moved by -0.01500 0.00000 -0.00002; energy -204815.416129
Cl1 -0.00085 -0.00093 0.00041
Cl2 -0.00082 0.00094 0.00034
Cl3 -0.00025 -0.00034 -0.00103
Cl4 0.00047 -0.00007 0.00071
Cl5 0.00054 0.00004 0.00061
Cl6 -0.00033 0.00035 -0.00088
Cl7 0.00126 0.00100 0.00051
Cl8 0.00118 -0.00109 0.00050
K1 0.01642 -0.00131 0.00191
K2 0.00017 -0.00018 -0.00055
Br1 -0.00049 0.00019 0.00054
Br2 -0.00015 0.00012 0.00052
Br3 -0.00040 -0.00004 0.00058
Br4 -0.00281 -0.00018 -0.00165
Br5 -0.00038 0.00000 -0.00002
Br6 -0.00010 -0.00030 -0.00018
Br7 0.00037 -0.00007 0.00000
Br8 -0.00006 -0.00074 -0.00055
Br9 0.00018 0.00029 0.00027
Br10 0.00014 -0.00023 0.00035
Br11 -0.00049 0.00102 -0.00062
Br12 0.00008 -0.00150 0.00010
Br13 -0.00005 -0.00058 0.00019
Br14 -0.00030 0.00048 0.00035
Br15 0.00105 -0.00107 0.00087
Br16 0.00019 0.00024 0.00079
Br17 -0.00004 0.00199 0.00517
Br18 0.00131 0.00099 0.00118
Br19 -0.00562 0.00117 0.00085
Br20 0.00068 -0.00083 0.00066
Br21 0.00035 0.00026 -0.00071
Br22 0.00060 -0.00022 -0.00047
Br23 -0.00100 0.00009 0.00030
Br24 -0.00243 -0.00324 -0.00233
Br25 -0.00035 0.00183 -0.00258
Br26 -0.00079 0.00008 -0.00092
Br27 -0.00014 0.00035 -0.00049
Br28 -0.00010 -0.00042 -0.00053
Br29 0.00017 -0.00026 0.00002
Br30 -0.00003 0.00003 0.00000
Br31 -0.00003 0.00046 0.00002
Br32 -0.00090 -0.00012 -0.00019
Br33 -0.00039 -0.00100 0.00019
Br34 -0.00019 0.00064 0.00023
Br35 0.00013 -0.00067 -0.00044
Br36 0.00007 0.00072 -0.00036
Te1 0.00200 0.00186 0.00007
Te2 -0.00095 0.00023 -0.00069
Te3 -0.00006 -0.00043 -0.00068
Te4 0.00135 0.00082 0.00007
Te5 0.00063 -0.00009 -0.00098
Te6 -0.00692 -0.00006 -0.00163
Er1 -0.00148 -0.00039 0.00132
Er2 -0.00095 -0.00015 0.00121
Er3 0.00156 -0.00128 -0.00084
Er4 0.00140 0.00162 -0.00075
Er5 -0.00116 0.00005 -0.00030
Er6 -0.00127 -0.00011 -0.00046

K1 moved by 0.00302 0.01469 0.00000; energy -204815.416146
Cl1 -0.00100 -0.00005 0.00017
Cl2 -0.00094 0.00053 0.00029
Cl3 -0.00002 -0.00088 -0.00077
Cl4 0.00066 -0.00034 0.00067
Cl5 0.00083 0.00060 0.00065
Cl6 0.00014 0.00074 -0.00139
Cl7 0.00094 0.00129 0.00009
Cl8 0.00113 -0.00159 0.00064
K1 -0.00157 -0.01453 -0.00770
K2 0.00018 -0.00001 -0.00051
Br1 -0.00050 0.00011 0.00052
Br2 -0.00073 0.00002 0.00036
Br3 -0.00040 -0.00004 0.00061
Br4 -0.00220 -0.00033 -0.00094
Br5 -0.00035 -0.00012 0.00001
Br6 0.00027 -0.00091 -0.00006
Br7 0.00038 0.00005 0.00001
Br8 0.00063 0.00490 0.00687
Br9 -0.00009 -0.00098 -0.00009
Br10 0.00011 0.00008 0.00022
Br11 -0.00054 0.00104 -0.00062
Br12 -0.00163 0.00023 -0.00301
Br13 0.00004 -0.00056 0.00007
Br14 -0.00039 0.00050 0.00098
Br15 0.00109 -0.00108 0.00077
Br16 0.00048 -0.00008 0.00082
Br17 0.00092 0.00211 0.00323
Br18 0.00129 0.00171 0.00110
Br19 0.00155 0.00253 0.00185
Br20 0.00067 -0.00100 0.00066
Br21 0.00134 -0.00046 -0.00028
Br22 0.00049 -0.00025 -0.00060
Br23 -0.00114 -0.00028 0.00023
Br24 0.00061 0.00462 0.00306
Br25 0.00036 0.00488 -0.00421
Br26 -0.00049 -0.00023 -0.00095
Br27 -0.00038 0.00014 -0.00145
Br28 -0.00009 -0.00052 -0.00033
Br29 0.00025 -0.00058 0.00015
Br30 0.00007 0.00010 -0.00002
Br31 -0.00014 0.00044 -0.00008
Br32 0.00083 -0.00202 0.00023
Br33 -0.00041 -0.00102 0.00016
Br34 -0.00031 0.00049 -0.00031
Br35 0.00009 -0.00156 -0.00106
Br36 -0.00001 0.00108 -0.00038
Te1 -0.00199 0.00382 -0.00333
Te2 -0.00075 0.00035 -0.00028
Te3 0.00399 0.00008 0.00401
Te4 0.00133 0.00099 -0.00001
Te5 0.00019 0.00104 -0.00077
Te6 -0.00232 -0.00771 -0.00363
Er1 -0.00061 0.00338 0.00258
Er2 -0.00106 -0.00059 0.00133
Er3 0.00040 -0.00306 0.00171
Er4 0.00142 0.00239 -0.00112
Er5 -0.00131 0.00184 0.00005
Er6 -0.00126 -0.00135 -0.00018

K1 moved by -0.00302 -0.01469 0.00000; energy -204815.416140
Cl1 -0.00063 -0.00191 0.00054
Cl2 -0.00070 0.00143 0.00042
Cl3 -0.00052 0.00015 -0.00111
Cl4 0.00025 0.00025 0.00080
Cl5 0.00008 -0.00051 0.00081
Cl6 -0.00068 -0.00001 -0.00050
Cl7 0.00153 0.00068 0.00095
Cl8 0.00134 -0.00036 0.00041
K1 0.00196 0.01476 0.00651
K2 0.00016 -0.00037 -0.00053
Br1 -0.00051 0.00028 0.00055
Br2 -0.00007 0.00001 0.00078
Br3 -0.00040 0.00001 0.00054
Br4 0.00122 -0.00011 0.00207
Br5 -0.00043 0.00016 -0.00003
Br6 0.00049 0.00101 0.00008
Br7 0.00039 -0.00016 0.00002
Br8 -0.00141 -0.00487 -0.00665
Br9 0.00041 0.00148 0.00074
Br10 0.00021 -0.00059 0.00042
Br11 -0.00048 0.00103 -0.00073
Br12 0.00064 -0.00219 0.00163
Br13 -0.00020 -0.00061 0.00035
Br14 0.00023 0.00067 -0.00057
Br15 0.00101 -0.00106 0.00094
Br16 -0.00017 0.00063 0.00073
Br17 -0.00061 -0.00262 -0.00164
Br18 0.00081 0.00043 0.00060
Br19 -0.00010 -0.00095 -0.00068
Br20 0.00072 -0.00057 0.00052
Br21 -0.00033 0.00096 -0.00082
Br22 0.00053 -0.00025 -0.00048
Br23 -0.00088 0.00047 0.00035
Br24 -0.00271 -0.00485 -0.00258
Br25 -0.00205 -0.00499 0.00222
Br26 -0.00114 0.00041 -0.00091
Br27 0.00011 0.00047 0.00028
Br28 -0.00018 -0.00008 -0.00083
Br29 -0.00035 0.00055 -0.00022
Br30 -0.00018 -0.00007 -0.00006
Br31 0.00001 0.00045 0.00007
Br32 -0.00099 0.00108 -0.00024
Br33 -0.00034 -0.00077 0.00018
Br34 -0.00045 0.00131 0.00065
Br35 0.00010 0.00015 0.00023
Br36 0.00020 0.00032 -0.00046
Te1 0.00053 -0.00438 0.00201
Te2 -0.00075 0.00020 -0.00107
Te3 -0.00124 -0.00139 -0.00353
Te4 0.00139 0.00029 0.00044
Te5 0.00116 -0.00128 -0.00102
Te6 0.00367 0.00792 0.00186
Er1 -0.00141 -0.00311 0.00011
Er2 -0.00096 0.00030 0.00136
Er3 0.00250 0.00022 -0.00340
Er4 0.00147 0.00045 -0.00056
Er5 -0.00109 -0.00185 -0.00090
Er6 -0.00114 0.00136 -0.00066

K1 moved by 0.00278 0.00001 0.01474; energy -204815.415984
Cl1 -0.00124 -0.00087 -0.00041
Cl2 -0.00067 0.00118 0.00050
Cl3 -0.00035 -0.00025 -0.00058
Cl4 0.00032 0.00017 0.00089
Cl5 0.00078 0.00002 0.00009
Cl6 0.00002 0.00042 -0.00184
Cl7 0.00082 0.00086 -0.00025
Cl8 0.00143 -0.00050 0.00073
K1 -0.00511 -0.00635 -0.03516
K2 0.00020 -0.00019 -0.00025
Br1 -0.00045 0.00002 0.00046
Br2 -0.00095 -0.00060 0.00112
Br3 -0.00026 0.00002 0.00052
Br4 0.00319 0.00029 0.00352
Br5 -0.00036 0.00012 -0.00011
Br6 0.00124 0.00103 0.00046
Br7 0.00018 -0.00025 -0.00023
Br8 -0.00038 0.00716 0.01061
Br9 0.00022 0.00063 0.00081
Br10 0.00034 -0.00001 -0.00051
Br11 -0.00074 0.00117 -0.00122
Br12 -0.00047 -0.00178 0.00066
Br13 0.00010 -0.00047 -0.00044
Br14 0.00006 0.00075 0.00025
Br15 0.00110 -0.00103 0.00042
Br16 0.00009 0.00035 0.00067
Br17 -0.00247 0.00386 0.01016
Br18 0.00109 0.00157 0.00069
Br19 0.00122 0.00169 0.00430
Br20 0.00078 -0.00044 -0.00007
Br21 0.00023 0.00066 -0.00029
Br22 0.00028 -0.00031 -0.00093
Br23 -0.00105 0.00003 0.00020
Br24 0.00182 0.00324 0.00343
Br25 0.00086 -0.00386 0.00364
Br26 -0.00088 0.00011 -0.00104
Br27 0.00056 -0.00043 -0.00058
Br28 -0.00026 0.00056 -0.00106
Br29 -0.00010 0.00008 0.00080
Br30 0.00004 0.00003 -0.00054
Br31 -0.00037 0.00039 -0.00029
Br32 0.00041 -0.00013 0.00035
Br33 -0.00017 -0.00020 0.00006
Br34 -0.00065 0.00116 0.00059
Br35 -0.00002 -0.00050 0.00016
Br36 0.00019 0.00104 -0.00117
Te1 -0.00298 -0.00531 -0.00177
Te2 -0.00058 0.00081 0.00066
Te3 0.00374 0.00124 -0.00293
Te4 0.00128 -0.00063 0.00178
Te5 0.00075 -0.00002 0.00020
Te6 0.00070 -0.00408 -0.00203
Er1 -0.00152 -0.00041 -0.00015
Er2 -0.00095 -0.00042 0.00282
Er3 -0.00022 -0.00087 0.00301
Er4 0.00142 0.00031 -0.00125
Er5 -0.00132 -0.00062 -0.00130
Er6 -0.00092 -0.00044 0.00185

K1 moved by -0.00278 -0.00001 -0.01474; energy -204815.415997
Cl1 -0.00039 -0.00109 0.00112
Cl2 -0.00096 0.00077 0.00021
Cl3 -0.00019 -0.00047 -0.00131
Cl4 0.00060 -0.00025 0.00057
Cl5 0.00014 0.00006 0.00136
Cl6 -0.00057 0.00030 -0.00004
Cl7 0.00165 0.00110 0.00129
Cl8 0.00103 -0.00147 0.00032
K1 0.00537 0.00644 0.03426
K2 0.00015 -0.00018 -0.00080
Br1 -0.00056 0.00037 0.00061
Br2 0.00014 0.00063 0.00003
Br3 -0.00054 -0.00005 0.00062
Br4 -0.00409 -0.00080 -0.00234
Br5 -0.00043 -0.00008 0.00008
Br6 -0.00046 -0.00092 -0.00044
Br7 0.00058 0.00014 0.00025
Br8 -0.00040 -0.00679 -0.01010
Br9 0.00009 -0.00013 -0.00016
Br10 -0.00003 -0.00049 0.00115
Br11 -0.00028 0.00091 -0.00012
Br12 -0.00055 -0.00030 -0.00199
Br13 -0.00026 -0.00070 0.00085
Br14 -0.00022 0.00043 0.00017
Br15 0.00099 -0.00111 0.00129
Br16 0.00022 0.00020 0.00089
Br17 0.00301 -0.00455 -0.00904
Br18 0.00101 0.00057 0.00101
Br19 0.00021 -0.00011 -0.00314
Br20 0.00061 -0.00113 0.00125
Br21 0.00080 -0.00016 -0.00080
Br22 0.00075 -0.00019 -0.00015
Br23 -0.00097 0.00016 0.00038
Br24 -0.00399 -0.00354 -0.00298
Br25 -0.00260 0.00389 -0.00572
Br26 -0.00075 0.00007 -0.00083
Br27 -0.00082 0.00103 -0.00058
Br28 -0.00001 -0.00117 -0.00010
Br29 0.00000 -0.00011 -0.00087
Br30 -0.00014 0.00000 0.00046
Br31 0.00024 0.00051 0.00028
Br32 -0.00053 -0.00077 -0.00036
Br33 -0.00059 -0.00160 0.00028
Br34 -0.00012 0.00064 -0.00025
Br35 0.00021 -0.00091 -0.00099
Br36 0.00000 0.00037 0.00033
Te1 0.00146 0.00475 0.00040
Te2 -0.00092 -0.00026 -0.00202
Te3 -0.00101 -0.00252 0.00333
Te4 0.00144 0.00192 -0.00135
Te5 0.00061 -0.00022 -0.00200
Te6 0.00063 0.00433 0.00024
Er1 -0.00050 0.00071 0.00284
Er2 -0.00107 0.00013 -0.00012
Er3 0.00312 -0.00196 -0.00468
Er4 0.00147 0.00254 -0.00042
Er5 -0.00108 0.00061 0.00046
Er6 -0.00147 0.00045 -0.00268

Br1 moved by 0.01500 0.00000 0.00002; energy -204815.415942
Cl1 -0.00071 -0.00105 0.00049
Cl2 -0.00035 0.00156 -0.00120
Cl3 -0.00030 -0.00043 -0.00071
Cl4 0.00268 -0.00310 0.00270
Cl5 0.00038 -0.00003 0.00090
Cl6 -0.00037 0.00020 -0.00070
Cl7 0.00131 0.00078 0.00057
Cl8 0.00138 -0.00115 0.00076
K1 0.00016 0.00020 -0.00047
K2 0.00248 0.00201 0.00271
Br1 -0.04101 0.04473 -0.00409
Br2 -0.00048 -0.00003 0.00059
Br3 -0.00022 -0.00021 0.00046
Br4 -0.00046 -0.00006 0.00055
Br5 -0.00044 -0.00065 0.00023
Br6 0.00048 0.00017 0.00011
Br7 0.00434 -0.00381 0.00136
Br8 -0.00049 -0.00009 0.00012
Br9 0.00012 0.00036 0.00056
Br10 0.00056 -0.00061 0.00076
Br11 -0.00049 0.00099 -0.00075
Br12 -0.00048 -0.00102 -0.00064
Br13 0.00179 -0.00347 -0.00290
Br14 -0.00012 0.00060 0.00032
Br15 0.00107 -0.00106 0.00081
Br16 0.00022 0.00023 0.00067
Br17 -0.00018 -0.00068 0.00061
Br18 0.00103 0.00117 0.00078
Br19 0.00071 0.00069 0.00046
Br20 0.00178 -0.00252 0.00001
Br21 0.00043 0.00030 -0.00045
Br22 -0.00164 0.00353 -0.00171
Br23 -0.00101 0.00012 0.00027
Br24 -0.00106 -0.00014 0.00032
Br25 -0.00106 -0.00028 -0.00098
Br26 -0.00080 0.00007 -0.00098
Br27 -0.00006 0.00014 -0.00053
Br28 -0.00037 -0.00075 -0.00056
Br29 -0.00018 0.00008 0.00002
Br30 -0.00060 0.00160 0.00032
Br31 0.00536 -0.00319 0.00125
Br32 -0.00003 -0.00033 0.00004
Br33 -0.00056 -0.00133 0.00028
Br34 -0.00034 0.00079 0.00016
Br35 0.00006 -0.00053 -0.00001
Br36 0.00012 0.00060 -0.00002
Te1 -0.00078 -0.00060 -0.00090
Te2 0.02765 -0.03609 0.00345
Te3 0.00139 -0.00034 0.00012
Te4 0.00110 0.00180 0.00045
Te5 0.00057 -0.00006 -0.00071
Te6 0.00128 0.00064 -0.00066
Er1 -0.00081 -0.00022 0.00082
Er2 -0.00357 -0.00155 0.00068
Er3 0.00152 -0.00105 -0.00120
Er4 0.00190 0.00210 -0.00165
Er5 -0.00158 0.00053 -0.00175
Er6 -0.00128 0.00045 -0.00116

Br1 moved by -0.01500 0.00000 -0.00002; energy -204815.415958
Cl1 -0.00092 -0.00091 0.00022
Cl2 -0.00128 0.00040 0.00193
Cl3 -0.00024 -0.00030 -0.00117
Cl4 -0.00171 0.00293 -0.00118
Cl5 0.00054 0.00012 0.00056
Cl6 -0.00017 0.00053 -0.00118
Cl7 0.00115 0.00119 0.00047
Cl8 0.00109 -0.00081 0.00029
K1 0.00020 0.00017 -0.00059
K2 -0.00214 -0.00244 -0.00383
Br1 0.03997 -0.04535 0.00529
Br2 -0.00033 0.00006 0.00056
Br3 -0.00059 0.00018 0.00069
Br4 -0.00055 -0.00033 0.00053
Br5 -0.00035 0.00070 -0.00026
Br6 0.00029 -0.00007 -0.00009
Br7 -0.00354 0.00371 -0.00132
Br8 -0.00029 0.00005 -0.00014
Br9 0.00019 0.00014 0.00009
Br10 -0.00024 0.00011 -0.00012
Br11 -0.00053 0.00108 -0.00060
Br12 -0.00054 -0.00105 -0.00070
Br13 -0.00197 0.00238 0.00335
Br14 -0.00004 0.00058 0.00010
Br15 0.00103 -0.00108 0.00089
Br16 0.00009 0.00032 0.00089
Br17 0.00049 0.00014 0.00094
Br18 0.00107 0.00097 0.00092
Br19 0.00068 0.00088 0.00072
Br20 -0.00037 0.00090 0.00115
Br21 0.00059 0.00020 -0.00064
Br22 0.00270 -0.00399 0.00064
Br23 -0.00100 0.00007 0.00031
Br24 -0.00095 -0.00005 0.00026
Br25 -0.00057 0.00009 -0.00088
Br26 -0.00083 0.00011 -0.00088
Br27 -0.00020 0.00046 -0.00063
Br28 0.00011 0.00014 -0.00061
Br29 0.00007 -0.00011 -0.00010
Br30 0.00048 -0.00158 -0.00037
Br31 -0.00556 0.00430 -0.00136
Br32 -0.00010 -0.00056 -0.00005
Br33 -0.00020 -0.00047 0.00005
Br34 -0.00042 0.00099 0.00018
Br35 0.00013 -0.00088 -0.00082
Br36 0.00007 0.00081 -0.00082
Te1 -0.00073 0.00005 -0.00046
Te2 -0.02917 0.03753 -0.00489
Te3 0.00133 -0.00093 0.00031
Te4 0.00164 -0.00050 -0.00004
Te5 0.00079 -0.00018 -0.00108
Te6 0.00008 -0.00041 -0.00113
Er1 -0.00120 0.00051 0.00187
Er2 0.00152 0.00121 0.00201
Er3 0.00137 -0.00179 -0.00048
Er4 0.00097 0.00074 -0.00002
Er5 -0.00080 -0.00054 0.00089
Er6 -0.00112 -0.00045 0.00031

Br1 moved by 0.00302 0.01469 0.00000; energy -204815.415518
Cl1 -0.00111 -0.00060 -0.00006
Cl2 0.00035 0.00256 -0.00287
Cl3 -0.00018 -0.00014 -0.00166
Cl4 -0.00242 0.00331 -0.00242
Cl5 0.00074 0.00032 0.00025
Cl6 0.00005 0.00087 -0.00156
Cl7 0.00100 0.00169 0.00038
Cl8 0.00090 -0.00050 0.00006
K1 0.00019 0.00011 -0.00069
K2 0.00064 0.00011 -0.00047
Br1 0.03668 -0.10833 0.01033
Br2 -0.00020 0.00017 0.00052
Br3 -0.00091 0.00046 0.00077
Br4 -0.00063 -0.00056 0.00051
Br5 -0.00061 0.00224 -0.00048
Br6 0.00018 -0.00036 -0.00016
Br7 -0.01000 0.00896 -0.00372
Br8 -0.00010 0.00023 -0.00036
Br9 0.00013 -0.00024 -0.00031
Br10 -0.00075 0.00052 -0.00120
Br11 -0.00044 0.00133 -0.00071
Br12 -0.00057 -0.00104 -0.00066
Br13 -0.00266 -0.00141 0.00568
Br14 0.00009 0.00063 0.00000
Br15 0.00085 -0.00116 0.00154
Br16 -0.00004 0.00035 0.00120
Br17 0.00072 0.00031 0.00105
Br18 0.00090 0.00126 0.00160
Br19 0.00062 0.00118 0.00114
Br20 -0.00062 0.00303 0.00176
Br21 0.00079 0.00009 -0.00068
Br22 0.00166 0.00451 -0.00042
Br23 -0.00110 0.00000 0.00035
Br24 -0.00096 0.00016 0.00037
Br25 -0.00018 0.00041 -0.00078
Br26 -0.00082 0.00036 -0.00056
Br27 -0.00032 0.00094 -0.00062
Br28 0.00029 0.00094 -0.00071
Br29 0.00029 -0.00029 -0.00004
Br30 -0.00022 0.00142 -0.00392
Br31 -0.00165 -0.00451 -0.00225
Br32 -0.00011 -0.00075 -0.00008
Br33 0.00025 0.00062 -0.00025
Br34 -0.00051 0.00133 0.00022
Br35 0.00010 -0.00135 -0.00108
Br36 0.00012 0.00088 -0.00151
Te1 -0.00085 0.00068 -0.00018
Te2 -0.02641 0.08517 -0.00608
Te3 0.00128 -0.00181 0.00022
Te4 0.00139 -0.00334 0.00083
Te5 0.00117 -0.00025 -0.00275
Te6 -0.00032 -0.00145 -0.00231
Er1 -0.00131 0.00130 0.00215
Er2 0.00408 0.00525 0.00565
Er3 0.00134 -0.00281 0.00015
Er4 0.00131 -0.00109 0.00053
Er5 -0.00082 -0.00023 0.00254
Er6 -0.00126 -0.00150 0.00174

Br1 moved by -0.00302 -0.01469 0.00000; energy -204815.415534
Cl1 -0.00052 -0.00136 0.00077
Cl2 -0.00199 -0.00059 0.00362
Cl3 -0.00037 -0.00058 -0.00022
Cl4 0.00341 -0.00343 0.00395
Cl5 0.00018 -0.00024 0.00121
Cl6 -0.00060 -0.00015 -0.00033
Cl7 0.00147 0.00028 0.00066
Cl8 0.00157 -0.00146 0.00098
K1 0.00018 0.00027 -0.00036
K2 -0.00038 -0.00059 -0.00070
Br1 -0.03535 0.10453 -0.00899
Br2 -0.00061 -0.00014 0.00063
Br3 0.00011 -0.00049 0.00038
Br4 -0.00039 0.00017 0.00056
Br5 -0.00019 -0.00227 0.00047
Br6 0.00059 0.00046 0.00018
Br7 0.01059 -0.00885 0.00367
Br8 -0.00068 -0.00027 0.00033
Br9 0.00019 0.00075 0.00095
Br10 0.00106 -0.00103 0.00184
Br11 -0.00058 0.00074 -0.00064
Br12 -0.00045 -0.00104 -0.00068
Br13 0.00247 0.00023 -0.00521
Br14 -0.00025 0.00054 0.00042
Br15 0.00124 -0.00098 0.00017
Br16 0.00036 0.00019 0.00036
Br17 -0.00041 -0.00086 0.00050
Br18 0.00119 0.00088 0.00011
Br19 0.00077 0.00039 0.00003
Br20 0.00205 -0.00465 -0.00062
Br21 0.00024 0.00041 -0.00041
Br22 -0.00063 -0.00476 -0.00065
Br23 -0.00091 0.00019 0.00023
Br24 -0.00106 -0.00034 0.00022
Br25 -0.00145 -0.00059 -0.00108
Br26 -0.00082 -0.00017 -0.00131
Br27 0.00006 -0.00034 -0.00054
Br28 -0.00055 -0.00154 -0.00045
Br29 -0.00039 0.00025 -0.00004
Br30 0.00009 -0.00134 0.00377
Br31 0.00151 0.00532 0.00221
Br32 -0.00002 -0.00014 0.00006
Br33 -0.00100 -0.00242 0.00059
Br34 -0.00025 0.00046 0.00012
Br35 0.00010 -0.00005 0.00024
Br36 0.00007 0.00052 0.00067
Te1 -0.00065 -0.00123 -0.00117
Te2 0.02271 -0.08066 0.00459
Te3 0.00144 0.00053 0.00021
Te4 0.00133 0.00462 -0.00041
Te5 0.00019 -0.00001 0.00096
Te6 0.00168 0.00168 0.00050
Er1 -0.00072 -0.00101 0.00056
Er2 -0.00603 -0.00543 -0.00294
Er3 0.00155 -0.00004 -0.00182
Er4 0.00157 0.00392 -0.00222
Er5 -0.00158 0.00019 -0.00338
Er6 -0.00114 0.00152 -0.00257

Br1 moved by 0.00278 0.00001 0.01474; energy -204815.416075
Cl1 -0.00076 -0.00112 0.00045
Cl2 -0.00302 -0.00127 0.00387
Cl3 -0.00041 -0.00040 -0.00109
Cl4 0.00191 -0.00222 0.00127
Cl5 0.00041 -0.00001 0.00084
Cl6 -0.00034 0.00026 -0.00083
Cl7 0.00128 0.00085 0.00055
Cl8 0.00122 -0.00105 0.00046
K1 0.00018 0.00017 -0.00059
K2 0.00272 0.00212 0.00255
Br1 -0.01252 0.01932 -0.02236
Br2 -0.00042 0.00000 0.00059
Br3 -0.00036 -0.00008 0.00059
Br4 -0.00049 -0.00014 0.00055
Br5 -0.00046 0.00002 0.00015
Br6 0.00046 0.00010 0.00010
Br7 0.00225 -0.00235 0.00037
Br8 -0.00046 -0.00006 0.00010
Br9 0.00019 0.00023 0.00029
Br10 0.00028 -0.00060 0.00037
Br11 -0.00059 0.00095 -0.00066
Br12 -0.00051 -0.00105 -0.00064
Br13 -0.00339 0.00522 -0.00034
Br14 -0.00019 0.00057 0.00036
Br15 0.00109 -0.00100 0.00061
Br16 -0.00003 0.00041 0.00073
Br17 0.00029 -0.00012 0.00079
Br18 0.00101 0.00117 0.00083
Br19 0.00069 0.00080 0.00062
Br20 0.00073 -0.00106 0.00005
Br21 0.00048 0.00026 -0.00046
Br22 -0.00064 0.00246 -0.00213
Br23 -0.00094 0.00017 0.00018
Br24 -0.00102 -0.00006 0.00027
Br25 -0.00074 -0.00004 -0.00093
Br26 -0.00074 0.00012 -0.00098
Br27 -0.00007 0.00019 -0.00054
Br28 -0.00017 -0.00026 -0.00056
Br29 -0.00014 0.00001 0.00003
Br30 0.00037 -0.00463 0.00142
Br31 0.00124 -0.00287 0.00005
Br32 -0.00001 -0.00042 0.00005
Br33 -0.00055 -0.00121 0.00027
Br34 -0.00038 0.00089 0.00017
Br35 0.00000 -0.00083 -0.00021
Br36 0.00007 0.00061 -0.00031
Te1 -0.00068 -0.00042 -0.00115
Te2 0.01001 -0.01527 0.01378
Te3 0.00139 -0.00058 0.00010
Te4 0.00174 0.00153 -0.00032
Te5 0.00084 -0.00057 0.00000
Te6 0.00053 -0.00009 -0.00083
Er1 -0.00092 0.00005 0.00094
Er2 -0.00118 -0.00013 0.00230
Er3 0.00144 -0.00112 -0.00108
Er4 0.00241 0.00158 -0.00038
Er5 -0.00190 0.00057 0.00052
Er6 -0.00117 0.00041 -0.00079

Br1 moved by -0.00278 -0.00001 -0.01474; energy -204815.416063
Cl1 -0.00087 -0.00084 0.00027
Cl2 0.00130 0.00315 -0.00304
Cl3 -0.00013 -0.00032 -0.00079
Cl4 -0.00097 0.00209 0.00020
Cl5 0.00050 0.00010 0.00062
Cl6 -0.00021 0.00046 -0.00105
Cl7 0.00119 0.00111 0.00050
Cl8 0.00124 -0.00091 0.00059
K1 0.00018 0.00020 -0.00046
K2 -0.00248 -0.00263 -0.00369
Br1 0.01161 -0.01852 0.02325
Br2 -0.00039 0.00003 0.00056
Br3 -0.00044 0.00005 0.00055
Br4 -0.00053 -0.00025 0.00052
Br5 -0.00033 0.00001 -0.00017
Br6 0.00031 0.00001 -0.00007
Br7 -0.00140 0.00219 -0.00032
Br8 -0.00033 0.00002 -0.00012
Br9 0.00012 0.00027 0.00036
Br10 0.00004 0.00009 0.00029
Br11 -0.00043 0.00112 -0.00068
Br12 -0.00051 -0.00103 -0.00070
Br13 0.00316 -0.00634 0.00077
Br14 0.00003 0.00060 0.00006
Br15 0.00101 -0.00114 0.00109
Br16 0.00035 0.00014 0.00083
Br17 0.00001 -0.00043 0.00077
Br18 0.00108 0.00097 0.00087
Br19 0.00071 0.00077 0.00055
Br20 0.00065 -0.00050 0.00111
Br21 0.00054 0.00024 -0.00063
Br22 0.00167 -0.00295 0.00103
Br23 -0.00107 0.00002 0.00041
Br24 -0.00100 -0.00013 0.00031
Br25 -0.00089 -0.00015 -0.00093
Br26 -0.00089 0.00006 -0.00088
Br27 -0.00019 0.00041 -0.00063
Br28 -0.00010 -0.00036 -0.00060
Br29 0.00004 -0.00005 -0.00010
Br30 -0.00045 0.00482 -0.00157
Br31 -0.00143 0.00383 -0.00005
Br32 -0.00012 -0.00048 -0.00006
Br33 -0.00022 -0.00059 0.00007
Br34 -0.00038 0.00090 0.00017
Br35 0.00020 -0.00058 -0.00060
Br36 0.00012 0.00079 -0.00053
Te1 -0.00082 -0.00014 -0.00021
Te2 -0.01137 0.01548 -0.01496
Te3 0.00133 -0.00069 0.00033
Te4 0.00098 -0.00022 0.00075
Te5 0.00052 0.00033 -0.00179
Te6 0.00084 0.00033 -0.00096
Er1 -0.00110 0.00024 0.00174
Er2 -0.00089 -0.00020 0.00036
Er3 0.00146 -0.00172 -0.00061
Er4 0.00051 0.00128 -0.00131
Er5 -0.00051 -0.00057 -0.00136
Er6 -0.00123 -0.00039 -0.00007

Br2 moved by 0.01500 0.00000 0.00002; energy -204815.415353
Cl1 -0.00106 -0.00072 0.00009
Cl2 -0.00105 0.00119 0.00012
Cl3 -0.00003 -0.00130 -0.00053
Cl4 0.00054 0.00005 0.00026
Cl5 0.00098 0.00025 0.00025
Cl6 0.00004 0.00047 -0.00145
Cl7 0.00091 0.00099 0.00006
Cl8 0.00257 0.00060 -0.00204
K1 -0.00007 -0.00010 -0.00103
K2 0.00017 -0.00019 -0.00038
Br1 -0.00058 0.00042 0.00053
Br2 -0.11881 -0.04563 0.04438
Br3 -0.00023 -0.00013 0.00048
Br4 -0.00032 0.00036 0.00054
Br5 -0.00012 -0.00011 -0.00063
Br6 0.00071 0.00043 0.00019
Br7 0.00027 0.00012 -0.00007
Br8 0.00810 0.00099 -0.00168
Br9 0.00057 0.00119 0.00034
Br10 0.00017 -0.00003 0.00006
Br11 -0.00057 0.00101 -0.00088
Br12 0.01183 0.00236 0.00264
Br13 -0.00003 -0.00058 0.00006
Br14 -0.00014 0.00064 0.00039
Br15 0.00096 -0.00198 0.00151
Br16 0.00016 0.00019 0.00076
Br17 0.00019 -0.00025 0.00090
Br18 0.00091 0.00112 0.00119
Br19 -0.00021 0.00259 0.00237
Br20 0.00072 -0.00084 0.00064
Br21 0.00031 0.00042 -0.00039
Br22 0.00061 -0.00019 -0.00061
Br23 -0.00092 0.00018 0.00057
Br24 -0.00112 -0.00015 0.00057
Br25 -0.00057 -0.00068 -0.00148
Br26 -0.00042 -0.00028 -0.00111
Br27 -0.00078 -0.00063 -0.00137
Br28 -0.00047 -0.00086 -0.00088
Br29 -0.00028 0.00021 0.00009
Br30 0.00005 0.00010 -0.00014
Br31 -0.00009 0.00057 -0.00003
Br32 0.00007 -0.00005 0.00006
Br33 -0.00040 -0.00098 0.00013
Br34 0.00755 -0.00372 -0.00444
Br35 0.00023 -0.00014 -0.00034
Br36 0.00008 0.00096 -0.00062
Te1 -0.00085 -0.00146 -0.00110
Te2 -0.00077 -0.00023 -0.00036
Te3 0.09010 0.04501 -0.04150
Te4 0.00120 0.00108 0.00091
Te5 0.00052 0.00084 -0.00191
Te6 0.00175 0.00058 -0.00217
Er1 -0.00128 -0.00124 0.00065
Er2 -0.00100 -0.00053 0.00169
Er3 0.00035 -0.00135 0.00232
Er4 0.00219 0.00143 0.00162
Er5 -0.00142 -0.00152 0.00034
Er6 -0.00121 -0.00050 0.00042

Br2 moved by -0.01500 0.00000 -0.00002; energy -204815.415337
Cl1 -0.00057 -0.00124 0.00063
Cl2 -0.00059 0.00077 0.00060
Cl3 -0.00049 0.00057 -0.00134
Cl4 0.00038 -0.00013 0.00121
Cl5 -0.00007 -0.00017 0.00121
Cl6 -0.00059 0.00026 -0.00043
Cl7 0.00155 0.00098 0.00099
Cl8 -0.00011 -0.00252 0.00302
K1 0.00043 0.00048 -0.00002
K2 0.00017 -0.00019 -0.00066
Br1 -0.00043 -0.00002 0.00054
Br2 0.12360 0.04890 -0.04611
Br3 -0.00057 0.00010 0.00067
Br4 -0.00069 -0.00075 0.00054
Br5 -0.00067 0.00015 0.00060
Br6 0.00006 -0.00033 -0.00017
Br7 0.00050 -0.00022 0.00009
Br8 -0.00896 -0.00113 0.00173
Br9 -0.00025 -0.00068 0.00030
Br10 0.00014 -0.00048 0.00059
Br11 -0.00045 0.00106 -0.00047
Br12 -0.01309 -0.00460 -0.00410
Br13 -0.00013 -0.00059 0.00036
Br14 -0.00002 0.00054 0.00003
Br15 0.00113 -0.00017 0.00019
Br16 0.00015 0.00035 0.00079
Br17 0.00012 -0.00030 0.00065
Br18 0.00118 0.00103 0.00051
Br19 0.00162 -0.00100 -0.00119
Br20 0.00067 -0.00073 0.00054
Br21 0.00071 0.00007 -0.00070
Br22 0.00042 -0.00031 -0.00048
Br23 -0.00109 0.00001 0.00002
Br24 -0.00090 -0.00004 0.00002
Br25 -0.00109 0.00049 -0.00038
Br26 -0.00121 0.00046 -0.00075
Br27 0.00052 0.00124 0.00018
Br28 0.00021 0.00025 -0.00027
Br29 0.00017 -0.00024 -0.00017
Br30 -0.00015 -0.00007 0.00007
Br31 -0.00004 0.00032 0.00002
Br32 -0.00019 -0.00084 -0.00007
Br33 -0.00036 -0.00082 0.00020
Br34 -0.00849 0.00556 0.00494
Br35 -0.00003 -0.00127 -0.00050
Br36 0.00011 0.00044 -0.00021
Te1 -0.00065 0.00091 -0.00026
Te2 -0.00074 0.00078 -0.00100
Te3 -0.09249 -0.04937 0.04483
Te4 0.00152 0.00021 -0.00049
Te5 0.00083 -0.00108 0.00011
Te6 -0.00038 -0.00035 0.00037
Er1 -0.00075 0.00152 0.00205
Er2 -0.00102 0.00024 0.00101
Er3 0.00256 -0.00151 -0.00402
Er4 0.00075 0.00141 -0.00334
Er5 -0.00103 0.00150 -0.00119
Er6 -0.00119 0.00051 -0.00127

Br2 moved by 0.00302 0.01469 0.00000; energy -204815.415770
Cl1 -0.00103 -0.00073 -0.00001
Cl2 -0.00101 0.00120 0.00021
Cl3 -0.00202 0.00103 -0.00275
Cl4 0.00042 0.00005 0.00038
Cl5 0.00085 0.00019 0.00019
Cl6 0.00002 0.00043 -0.00148
Cl7 0.00093 0.00086 0.00000
Cl8 0.00229 0.00008 -0.00100
K1 0.00004 0.00014 -0.00123
K2 0.00015 -0.00021 -0.00053
Br1 -0.00057 0.00041 0.00053
Br2 -0.06975 -0.05115 0.03140
Br3 -0.00025 -0.00011 0.00052
Br4 -0.00028 0.00043 0.00057
Br5 -0.00019 -0.00008 -0.00039
Br6 0.00065 0.00036 0.00013
Br7 0.00027 0.00010 -0.00007
Br8 0.00512 0.00407 -0.00452
Br9 0.00031 0.00085 0.00049
Br10 0.00018 -0.00004 0.00004
Br11 -0.00058 0.00104 -0.00083
Br12 0.00590 -0.00136 0.00399
Br13 -0.00005 -0.00057 0.00011
Br14 -0.00007 0.00063 0.00026
Br15 0.00065 -0.00105 0.00299
Br16 0.00003 0.00030 0.00084
Br17 0.00004 -0.00041 0.00089
Br18 0.00087 0.00110 0.00128
Br19 0.00276 0.00452 0.00176
Br20 0.00068 -0.00088 0.00085
Br21 0.00031 0.00038 -0.00049
Br22 0.00061 -0.00018 -0.00060
Br23 -0.00086 0.00033 0.00069
Br24 -0.00105 -0.00030 0.00045
Br25 -0.00157 0.00002 -0.00003
Br26 -0.00066 -0.00009 -0.00086
Br27 -0.00010 -0.00078 -0.00128
Br28 -0.00040 -0.00065 -0.00082
Br29 -0.00019 0.00011 0.00008
Br30 0.00004 0.00010 -0.00012
Br31 -0.00007 0.00059 -0.00001
Br32 -0.00002 -0.00020 0.00001
Br33 -0.00043 -0.00104 0.00017
Br34 -0.00317 -0.00551 0.00195
Br35 0.00011 -0.00028 -0.00023
Br36 0.00008 0.00096 -0.00065
Te1 -0.00094 -0.00157 -0.00091
Te2 -0.00079 -0.00021 -0.00047
Te3 0.06092 0.04639 -0.03349
Te4 0.00133 0.00113 0.00066
Te5 0.00089 0.00068 -0.00251
Te6 0.00182 0.00099 -0.00244
Er1 -0.00100 -0.00049 0.00089
Er2 -0.00099 -0.00054 0.00172
Er3 0.00008 -0.00091 0.00259
Er4 0.00148 0.00148 0.00085
Er5 -0.00058 -0.00120 -0.00037
Er6 -0.00119 -0.00040 0.00061

Br2 moved by -0.00302 -0.01469 0.00000; energy -204815.415766
Cl1 -0.00060 -0.00123 0.00072
Cl2 -0.00063 0.00076 0.00050
Cl3 0.00144 -0.00174 0.00083
Cl4 0.00050 -0.00014 0.00107
Cl5 0.00007 -0.00010 0.00127
Cl6 -0.00056 0.00029 -0.00041
Cl7 0.00153 0.00111 0.00103
Cl8 0.00018 -0.00201 0.00200
K1 0.00034 0.00020 0.00017
K2 0.00019 -0.00016 -0.00052
Br1 -0.00045 -0.00001 0.00054
Br2 0.07161 0.05185 -0.03144
Br3 -0.00055 0.00008 0.00063
Br4 -0.00073 -0.00082 0.00051
Br5 -0.00060 0.00012 0.00035
Br6 0.00012 -0.00025 -0.00010
Br7 0.00049 -0.00020 0.00009
Br8 -0.00591 -0.00415 0.00451
Br9 0.00002 -0.00032 0.00015
Br10 0.00013 -0.00046 0.00060
Br11 -0.00044 0.00104 -0.00051
Br12 -0.00697 -0.00069 -0.00534
Br13 -0.00011 -0.00060 0.00031
Br14 -0.00009 0.00054 0.00016
Br15 0.00145 -0.00109 -0.00123
Br16 0.00028 0.00024 0.00072
Br17 0.00027 -0.00012 0.00067
Br18 0.00123 0.00105 0.00043
Br19 -0.00146 -0.00314 -0.00060
Br20 0.00071 -0.00070 0.00034
Br21 0.00071 0.00012 -0.00059
Br22 0.00042 -0.00032 -0.00048
Br23 -0.00115 -0.00014 -0.00010
Br24 -0.00096 0.00012 0.00013
Br25 -0.00003 -0.00018 -0.00183
Br26 -0.00097 0.00026 -0.00100
Br27 -0.00016 0.00138 0.00009
Br28 0.00014 0.00004 -0.00035
Br29 0.00009 -0.00014 -0.00015
Br30 -0.00014 -0.00006 0.00005
Br31 -0.00006 0.00030 0.00000
Br32 -0.00011 -0.00069 -0.00002
Br33 -0.00033 -0.00076 0.00017
Br34 0.00247 0.00734 -0.00164
Br35 0.00008 -0.00113 -0.00061
Br36 0.00011 0.00045 -0.00019
Te1 -0.00057 0.00101 -0.00045
Te2 -0.00072 0.00075 -0.00088
Te3 -0.06078 -0.04823 0.03516
Te4 0.00139 0.00018 -0.00023
Te5 0.00047 -0.00089 0.00068
Te6 -0.00050 -0.00079 0.00064
Er1 -0.00102 0.00078 0.00180
Er2 -0.00103 0.00025 0.00098
Er3 0.00281 -0.00195 -0.00424
Er4 0.00143 0.00138 -0.00251
Er5 -0.00182 0.00117 -0.00047
Er6 -0.00121 0.00040 -0.00145

Br2 moved by 0.00278 0.00001 0.01474; energy -204815.416054
Cl1 -0.00065 -0.00128 0.00053
Cl2 -0.00072 0.00111 0.00046
Cl3 0.00127 -0.00198 0.00081
Cl4 0.00044 0.00001 0.00091
Cl5 0.00023 -0.00018 0.00085
Cl6 -0.00047 0.00007 -0.00061
Cl7 0.00139 0.00094 0.00072
Cl8 -0.00003 -0.00099 0.00173
K1 0.00019 -0.00009 -0.00009
K2 0.00017 -0.00022 -0.00055
Br1 -0.00050 0.00018 0.00055
Br2 0.02161 0.01360 -0.03157
Br3 -0.00046 0.00000 0.00059
Br4 -0.00059 -0.00031 0.00058
Br5 -0.00051 0.00008 0.00000
Br6 0.00030 -0.00004 -0.00004
Br7 0.00043 -0.00008 0.00006
Br8 -0.00190 -0.00294 0.00223
Br9 0.00002 0.00005 0.00047
Br10 0.00011 -0.00038 0.00053
Br11 -0.00033 0.00100 -0.00046
Br12 0.00538 0.00294 -0.00349
Br13 -0.00012 -0.00059 0.00032
Br14 -0.00002 0.00058 0.00007
Br15 0.00110 0.00009 0.00171
Br16 0.00012 0.00032 0.00074
Br17 0.00033 -0.00007 0.00083
Br18 0.00114 0.00111 0.00109
Br19 0.00156 0.00157 -0.00033
Br20 0.00069 -0.00077 0.00055
Br21 0.00053 0.00022 -0.00060
Br22 0.00052 -0.00026 -0.00048
Br23 -0.00099 0.00018 0.00031
Br24 -0.00102 -0.00001 0.00020
Br25 -0.00068 0.00157 0.00084
Br26 -0.00094 0.00017 -0.00100
Br27 -0.00094 -0.00131 0.00393
Br28 -0.00003 -0.00036 -0.00054
Br29 0.00002 -0.00008 -0.00010
Br30 -0.00010 -0.00002 0.00003
Br31 -0.00001 0.00042 0.00004
Br32 -0.00014 -0.00051 -0.00006
Br33 -0.00039 -0.00100 0.00019
Br34 -0.00388 0.00330 0.00087
Br35 0.00010 -0.00075 -0.00037
Br36 0.00010 0.00053 -0.00028
Te1 -0.00065 0.00000 -0.00041
Te2 -0.00077 0.00031 -0.00093
Te3 -0.02157 -0.01673 0.02372
Te4 0.00121 0.00074 -0.00025
Te5 0.00080 -0.00046 -0.00051
Te6 -0.00003 -0.00076 -0.00123
Er1 -0.00093 0.00049 0.00153
Er2 -0.00101 0.00004 0.00109
Er3 0.00133 -0.00049 -0.00204
Er4 0.00254 0.00111 -0.00122
Er5 -0.00211 -0.00058 -0.00104
Er6 -0.00111 0.00052 -0.00088

Br2 moved by -0.00278 -0.00001 -0.01474; energy -204815.416038
Cl1 -0.00098 -0.00068 0.00018
Cl2 -0.00091 0.00085 0.00025
Cl3 -0.00187 0.00131 -0.00274
Cl4 0.00048 -0.00009 0.00055
Cl5 0.00068 0.00026 0.00061
Cl6 -0.00007 0.00065 -0.00128
Cl7 0.00108 0.00103 0.00032
Cl8 0.00253 -0.00097 -0.00072
K1 0.00018 0.00046 -0.00097
K2 0.00017 -0.00015 -0.00050
Br1 -0.00051 0.00021 0.00052
Br2 -0.02241 -0.01362 0.03303
Br3 -0.00034 -0.00003 0.00056
Br4 -0.00042 -0.00008 0.00050
Br5 -0.00027 -0.00004 -0.00003
Br6 0.00047 0.00015 0.00006
Br7 0.00033 -0.00002 -0.00004
Br8 0.00118 0.00288 -0.00226
Br9 0.00030 0.00047 0.00018
Br10 0.00020 -0.00012 0.00011
Br11 -0.00069 0.00107 -0.00088
Br12 -0.00645 -0.00504 0.00216
Br13 -0.00004 -0.00058 0.00009
Br14 -0.00014 0.00059 0.00035
Br15 0.00100 -0.00220 0.00001
Br16 0.00020 0.00023 0.00082
Br17 -0.00002 -0.00047 0.00072
Br18 0.00095 0.00104 0.00062
Br19 -0.00016 0.00001 0.00153
Br20 0.00069 -0.00080 0.00062
Br21 0.00049 0.00027 -0.00048
Br22 0.00051 -0.00024 -0.00061
Br23 -0.00102 0.00001 0.00028
Br24 -0.00099 -0.00018 0.00038
Br25 -0.00092 -0.00180 -0.00275
Br26 -0.00069 0.00001 -0.00087
Br27 0.00066 0.00186 -0.00488
Br28 -0.00024 -0.00025 -0.00062
Br29 -0.00012 0.00005 0.00003
Br30 0.00000 0.00005 -0.00011
Br31 -0.00011 0.00047 -0.00005
Br32 0.00002 -0.00038 0.00004
Br33 -0.00037 -0.00079 0.00014
Br34 0.00310 -0.00151 -0.00055
Br35 0.00009 -0.00066 -0.00046
Br36 0.00009 0.00088 -0.00056
Te1 -0.00085 -0.00056 -0.00096
Te2 -0.00073 0.00023 -0.00042
Te3 0.02431 0.01551 -0.02375
Te4 0.00151 0.00054 0.00068
Te5 0.00056 0.00023 -0.00127
Te6 0.00140 0.00101 -0.00057
Er1 -0.00110 -0.00022 0.00116
Er2 -0.00101 -0.00033 0.00161
Er3 0.00154 -0.00235 0.00040
Er4 0.00032 0.00174 -0.00044
Er5 -0.00027 0.00059 0.00022
Er6 -0.00129 -0.00052 0.00004

Br5 moved by 0.01500 0.00000 0.00002; energy -204815.416002
Cl1 -0.00093 -0.00123 0.00014
Cl2 -0.00287 -0.00035 -0.00090
Cl3 0.00425 -0.00218 -0.00558
Cl4 0.00694 -0.00141 -0.00009
Cl5 0.00043 -0.00010 0.00037
Cl6 -0.00035 0.00010 -0.00146
Cl7 0.00122 0.00036 -0.00016
Cl8 -0.00049 -0.00059 0.00234
K1 0.00017 0.00023 -0.00049
K2 -0.00015 -0.00133 -0.00042
Br1 -0.00055 -0.00002 0.00047
Br2 -0.00013 0.00017 0.00040
Br3 0.00822 -0.00398 -0.00267
Br4 -0.00061 -0.00051 0.00049
Br5 -0.03322 0.00676 0.02914
Br6 0.00011 -0.00025 -0.00021
Br7 0.00054 -0.00038 0.00015
Br8 -0.00005 0.00009 -0.00062
Br9 0.00047 -0.00039 -0.00073
Br10 0.00033 -0.00080 0.00038
Br11 0.00066 0.00031 -0.00247
Br12 -0.00082 -0.00107 -0.00110
Br13 -0.00028 -0.00060 0.00074
Br14 0.00007 0.00053 -0.00020
Br15 0.00105 -0.00100 0.00035
Br16 -0.00015 0.00059 0.00069
Br17 0.00020 -0.00023 0.00093
Br18 0.00081 0.00133 0.00166
Br19 0.00066 0.00084 0.00070
Br20 0.00279 0.00077 -0.00012
Br21 0.00059 0.00015 -0.00081
Br22 0.00039 -0.00031 -0.00039
Br23 -0.00094 0.00039 0.00005
Br24 -0.00095 -0.00008 0.00042
Br25 -0.00064 0.00002 -0.00079
Br26 -0.00141 0.00053 -0.00126
Br27 -0.00042 0.00029 -0.00135
Br28 0.00596 0.00548 -0.00060
Br29 0.00019 -0.00021 -0.00031
Br30 -0.00027 -0.00017 0.00017
Br31 0.00006 0.00021 0.00008
Br32 -0.00021 -0.00067 -0.00015
Br33 -0.00055 -0.00261 0.00071
Br34 -0.00044 0.00096 0.00011
Br35 0.00004 -0.00150 -0.00101
Br36 0.00015 0.00034 -0.00036
Te1 -0.00066 0.00043 0.00022
Te2 -0.00056 0.00128 -0.00166
Te3 0.00147 -0.00107 0.00166
Te4 -0.00042 0.00211 -0.00078
Te5 0.00157 -0.00115 0.00064
Te6 0.00065 -0.00065 -0.00197
Er1 -0.00101 0.00120 0.00246
Er2 -0.00107 0.00080 0.00096
Er3 0.00166 -0.00119 0.00066
Er4 0.01231 -0.00225 -0.01930
Er5 -0.00257 0.00081 0.00060
Er6 -0.00120 0.00120 0.00025

Br5 moved by -0.01500 0.00000 -0.00002; energy -204815.416015
Cl1 -0.00070 -0.00073 0.00057
Cl2 0.00123 0.00226 0.00154
Cl3 -0.00480 0.00145 0.00367
Cl4 -0.00603 0.00139 0.00165
Cl5 0.00048 0.00018 0.00109
Cl6 -0.00019 0.00062 -0.00043
Cl7 0.00125 0.00159 0.00119
Cl8 0.00294 -0.00138 -0.00133
K1 0.00019 0.00014 -0.00056
K2 0.00051 0.00091 -0.00060
Br1 -0.00046 0.00039 0.00060
Br2 -0.00067 -0.00014 0.00075
Br3 -0.00885 0.00377 0.00367
Br4 -0.00041 0.00012 0.00058
Br5 0.03223 -0.00638 -0.02990
Br6 0.00065 0.00035 0.00023
Br7 0.00023 0.00027 -0.00012
Br8 -0.00073 -0.00013 0.00059
Br9 -0.00016 0.00089 0.00137
Br10 -0.00001 0.00028 0.00027
Br11 -0.00170 0.00176 0.00110
Br12 -0.00020 -0.00101 -0.00025
Br13 0.00012 -0.00057 -0.00032
Br14 -0.00023 0.00064 0.00061
Br15 0.00105 -0.00114 0.00135
Br16 0.00046 -0.00004 0.00087
Br17 0.00011 -0.00032 0.00063
Br18 0.00128 0.00082 0.00005
Br19 0.00074 0.00073 0.00048
Br20 -0.00139 -0.00230 0.00126
Br21 0.00043 0.00034 -0.00028
Br22 0.00063 -0.00020 -0.00070
Br23 -0.00106 -0.00019 0.00053
Br24 -0.00106 -0.00011 0.00017
Br25 -0.00099 -0.00021 -0.00107
Br26 -0.00022 -0.00034 -0.00060
Br27 0.00016 0.00032 0.00018
Br28 -0.00625 -0.00612 -0.00048
Br29 -0.00029 0.00018 0.00023
Br30 0.00017 0.00020 -0.00024
Br31 -0.00019 0.00068 -0.00009
Br32 0.00008 -0.00022 0.00013
Br33 -0.00024 0.00080 -0.00036
Br34 -0.00032 0.00083 0.00022
Br35 0.00015 0.00008 0.00017
Br36 0.00004 0.00106 -0.00047
Te1 -0.00084 -0.00097 -0.00157
Te2 -0.00095 -0.00070 0.00029
Te3 0.00125 -0.00021 -0.00122
Te4 0.00348 -0.00099 0.00113
Te5 -0.00021 0.00090 -0.00242
Te6 0.00070 0.00089 0.00017
Er1 -0.00101 -0.00090 0.00024
Er2 -0.00095 -0.00107 0.00172
Er3 0.00124 -0.00165 -0.00233
Er4 -0.00969 0.00515 0.01856
Er5 0.00023 -0.00082 -0.00144
Er6 -0.00121 -0.00117 -0.00109

Br5 moved by 0.00302 0.01469 0.00000; energy -204815.416099
Cl1 -0.00081 -0.00078 0.00040
Cl2 -0.00055 0.00394 0.00595
Cl3 0.00021 -0.00027 -0.00107
Cl4 0.00070 -0.00012 0.00216
Cl5 0.00052 0.00015 0.00080
Cl6 -0.00013 0.00056 -0.00072
Cl7 0.00120 0.00125 0.00072
Cl8 0.00084 -0.00271 -0.00023
K1 0.00020 0.00005 -0.00042
K2 -0.00059 0.00435 -0.00742
Br1 -0.00118 0.00258 0.00065
Br2 -0.00048 -0.00002 0.00063
Br3 0.00025 0.00307 0.00300
Br4 -0.00046 0.00001 0.00056
Br5 -0.00060 -0.02089 0.00392
Br6 0.00050 0.00016 0.00011
Br7 -0.00006 0.00070 -0.00021
Br8 -0.00043 0.00000 0.00007
Br9 0.00014 0.00023 0.00076
Br10 0.00000 0.00024 0.00019
Br11 -0.00138 0.00136 0.00180
Br12 -0.00064 -0.00105 -0.00069
Br13 -0.00005 -0.00060 0.00015
Br14 -0.00010 0.00061 0.00031
Br15 0.00113 -0.00110 0.00073
Br16 0.00049 0.00006 0.00062
Br17 0.00038 -0.00003 0.00075
Br18 0.00106 0.00097 0.00053
Br19 0.00072 0.00078 0.00036
Br20 0.00099 -0.00216 0.00053
Br21 0.00044 0.00030 -0.00046
Br22 0.00078 0.00006 -0.00062
Br23 -0.00117 -0.00016 0.00032
Br24 -0.00115 0.00021 0.00019
Br25 -0.00064 0.00003 -0.00091
Br26 -0.00051 -0.00029 -0.00102
Br27 -0.00013 0.00025 -0.00045
Br28 0.00303 0.00053 -0.00353
Br29 -0.00012 0.00005 0.00013
Br30 0.00011 0.00022 -0.00023
Br31 -0.00021 0.00072 -0.00006
Br32 -0.00006 -0.00031 0.00001
Br33 -0.00228 0.00101 0.00072
Br34 -0.00033 0.00073 0.00010
Br35 0.00011 -0.00058 -0.00010
Br36 0.00007 0.00103 -0.00060
Te1 -0.00071 -0.00070 -0.00092
Te2 0.00034 -0.00212 -0.00038
Te3 0.00145 -0.00034 0.00029
Te4 0.00064 0.00457 -0.00222
Te5 0.00025 0.00074 -0.00079
Te6 0.00042 -0.00079 -0.00018
Er1 -0.00105 -0.00015 0.00078
Er2 -0.00088 -0.00111 0.00188
Er3 0.00142 -0.00166 -0.00129
Er4 0.00198 0.00568 -0.00248
Er5 -0.00238 0.00155 -0.00260
Er6 -0.00129 -0.00080 -0.00053

Br5 moved by -0.00302 -0.01469 0.00000; energy -204815.416101
Cl1 -0.00082 -0.00118 0.00031
Cl2 -0.00110 -0.00192 -0.00513
Cl3 -0.00071 -0.00048 -0.00086
Cl4 0.00025 0.00003 -0.00068
Cl5 0.00039 -0.00007 0.00065
Cl6 -0.00042 0.00016 -0.00117
Cl7 0.00126 0.00072 0.00032
Cl8 0.00161 0.00076 0.00124
K1 0.00016 0.00032 -0.00063
K2 0.00090 -0.00468 0.00618
Br1 0.00017 -0.00212 0.00042
Br2 -0.00033 0.00006 0.00052
Br3 -0.00111 -0.00317 -0.00192
Br4 -0.00056 -0.00040 0.00052
Br5 -0.00030 0.02088 -0.00339
Br6 0.00027 -0.00005 -0.00009
Br7 0.00082 -0.00079 0.00023
Br8 -0.00035 -0.00004 -0.00010
Br9 0.00018 0.00026 -0.00012
Br10 0.00031 -0.00074 0.00045
Br11 0.00037 0.00072 -0.00317
Br12 -0.00038 -0.00102 -0.00066
Br13 -0.00011 -0.00057 0.00027
Br14 -0.00006 0.00056 0.00010
Br15 0.00097 -0.00104 0.00097
Br16 -0.00017 0.00049 0.00094
Br17 -0.00006 -0.00051 0.00080
Br18 0.00104 0.00118 0.00117
Br19 0.00067 0.00079 0.00081
Br20 0.00041 0.00059 0.00065
Br21 0.00059 0.00019 -0.00063
Br22 0.00025 -0.00055 -0.00047
Br23 -0.00084 0.00035 0.00026
Br24 -0.00086 -0.00039 0.00039
Br25 -0.00099 -0.00022 -0.00095
Br26 -0.00112 0.00047 -0.00084
Br27 -0.00013 0.00035 -0.00072
Br28 -0.00335 -0.00115 0.00242
Br29 0.00002 -0.00009 -0.00020
Br30 -0.00021 -0.00019 0.00016
Br31 0.00008 0.00017 0.00005
Br32 -0.00007 -0.00058 -0.00002
Br33 0.00159 -0.00290 -0.00040
Br34 -0.00043 0.00106 0.00024
Br35 0.00008 -0.00083 -0.00074
Br36 0.00012 0.00037 -0.00024
Te1 -0.00079 0.00015 -0.00043
Te2 -0.00182 0.00265 -0.00099
Te3 0.00127 -0.00094 0.00015
Te4 0.00201 -0.00323 0.00264
Te5 0.00111 -0.00097 -0.00099
Te6 0.00094 0.00101 -0.00162
Er1 -0.00097 0.00045 0.00191
Er2 -0.00114 0.00082 0.00081
Er3 0.00148 -0.00119 -0.00039
Er4 0.00108 -0.00283 0.00048
Er5 -0.00004 -0.00153 0.00175
Er6 -0.00111 0.00081 -0.00030

Br5 moved by 0.00278 0.00001 0.01474; energy -204815.415698
Cl1 -0.00069 -0.00077 0.00062
Cl2 -0.00015 0.00662 0.00465
Cl3 -0.00484 0.00187 0.00535
Cl4 -0.00085 0.00140 -0.00040
Cl5 0.00048 0.00017 0.00116
Cl6 -0.00020 0.00068 -0.00033
Cl7 0.00132 0.00143 0.00097
Cl8 0.00470 -0.00100 0.00976
K1 0.00018 0.00021 -0.00061
K2 0.00059 -0.00685 0.00949
Br1 -0.00027 -0.00037 0.00064
Br2 -0.00096 -0.00020 0.00067
Br3 -0.00054 0.00344 0.00254
Br4 -0.00040 0.00012 0.00061
Br5 0.02345 -0.00145 -0.07993
Br6 0.00076 0.00040 0.00033
Br7 0.00036 -0.00006 -0.00007
Br8 -0.00092 -0.00020 0.00077
Br9 -0.00007 0.00135 0.00166
Br10 0.00010 -0.00002 0.00031
Br11 -0.00449 0.00391 0.00272
Br12 -0.00017 -0.00085 0.00003
Br13 0.00029 -0.00063 -0.00069
Br14 -0.00033 0.00066 0.00085
Br15 0.00085 -0.00117 0.00217
Br16 0.00013 0.00003 0.00138
Br17 -0.00002 -0.00046 0.00061
Br18 0.00126 0.00080 0.00007
Br19 0.00075 0.00067 0.00053
Br20 0.00063 -0.00119 0.00233
Br21 0.00047 0.00036 -0.00014
Br22 0.00040 -0.00042 -0.00076
Br23 -0.00093 -0.00003 0.00063
Br24 -0.00109 -0.00022 0.00019
Br25 -0.00135 -0.00030 -0.00115
Br26 -0.00036 0.00001 -0.00052
Br27 0.00027 0.00055 0.00056
Br28 -0.00548 -0.00430 -0.00312
Br29 -0.00039 0.00026 0.00037
Br30 0.00014 0.00010 -0.00029
Br31 -0.00027 0.00030 -0.00019
Br32 0.00020 -0.00017 0.00024
Br33 -0.00002 0.00022 -0.00077
Br34 -0.00036 0.00097 0.00026
Br35 0.00025 0.00051 0.00028
Br36 0.00006 0.00089 -0.00037
Te1 -0.00088 -0.00098 -0.00211
Te2 -0.00118 0.00083 0.00086
Te3 0.00149 -0.00029 -0.00209
Te4 0.00864 -0.00585 0.00527
Te5 0.00040 0.00039 -0.00438
Te6 0.00129 0.00114 0.00022
Er1 -0.00110 -0.00139 -0.00020
Er2 -0.00109 -0.00038 0.00148
Er3 0.00147 -0.00171 -0.00252
Er4 -0.01791 0.00594 0.04244
Er5 -0.00227 -0.00411 -0.00122
Er6 -0.00135 -0.00090 -0.00118

Br5 moved by -0.00278 -0.00001 -0.01474; energy -204815.415707
Cl1 -0.00094 -0.00119 0.00010
Cl2 -0.00150 -0.00456 -0.00388
Cl3 0.00426 -0.00257 -0.00716
Cl4 0.00176 -0.00147 0.00182
Cl5 0.00044 -0.00009 0.00030
Cl6 -0.00035 0.00004 -0.00155
Cl7 0.00114 0.00054 0.00007
Cl8 -0.00216 -0.00099 -0.00843
K1 0.00018 0.00016 -0.00044
K2 -0.00026 0.00691 -0.01107
Br1 -0.00074 0.00075 0.00043
Br2 0.00015 0.00023 0.00048
Br3 -0.00034 -0.00349 -0.00139
Br4 -0.00061 -0.00051 0.00046
Br5 -0.02265 0.00077 0.07825
Br6 0.00001 -0.00029 -0.00031
Br7 0.00040 -0.00004 0.00010
Br8 0.00014 0.00016 -0.00079
Br9 0.00038 -0.00084 -0.00101
Br10 0.00021 -0.00049 0.00034
Br11 0.00357 -0.00195 -0.00422
Br12 -0.00085 -0.00123 -0.00138
Br13 -0.00045 -0.00055 0.00110
Br14 0.00017 0.00051 -0.00043
Br15 0.00125 -0.00097 -0.00046
Br16 0.00019 0.00051 0.00017
Br17 0.00034 -0.00008 0.00094
Br18 0.00084 0.00134 0.00163
Br19 0.00065 0.00090 0.00064
Br20 0.00076 -0.00039 -0.00115
Br21 0.00055 0.00014 -0.00095
Br22 0.00062 -0.00008 -0.00033
Br23 -0.00108 0.00022 -0.00005
Br24 -0.00093 0.00004 0.00039
Br25 -0.00028 0.00012 -0.00071
Br26 -0.00127 0.00016 -0.00133
Br27 -0.00053 0.00005 -0.00172
Br28 0.00520 0.00368 0.00192
Br29 0.00029 -0.00029 -0.00044
Br30 -0.00024 -0.00006 0.00022
Br31 0.00014 0.00060 0.00018
Br32 -0.00032 -0.00072 -0.00025
Br33 -0.00076 -0.00201 0.00111
Br34 -0.00040 0.00082 0.00007
Br35 -0.00006 -0.00192 -0.00112
Br36 0.00013 0.00052 -0.00047
Te1 -0.00063 0.00042 0.00075
Te2 -0.00034 -0.00028 -0.00221
Te3 0.00124 -0.00098 0.00251
Te4 -0.00596 0.00717 -0.00494
Te5 0.00095 -0.00062 0.00257
Te6 0.00007 -0.00091 -0.00200
Er1 -0.00093 0.00167 0.00289
Er2 -0.00093 0.00008 0.00122
Er3 0.00142 -0.00113 0.00083
Er4 0.01924 -0.00280 -0.04207
Er5 -0.00013 0.00407 0.00042
Er6 -0.00105 0.00091 0.00033

Br6 moved by 0.01500 0.00000 0.00002; energy -204815.415799
Cl1 -0.00077 -0.00057 0.00064
Cl2 -0.00044 0.00128 0.00086
Cl3 -0.00054 0.00003 -0.00066
Cl4 0.00017 0.00028 0.00128
Cl5 0.00092 0.00060 0.00140
Cl6 -0.00024 0.00048 -0.00063
Cl7 0.00135 0.00120 0.00072
Cl8 0.00153 -0.00032 0.00078
K1 0.00066 -0.00003 0.00025
K2 0.00018 -0.00018 -0.00073
Br1 -0.00041 -0.00003 0.00059
Br2 -0.00008 0.00022 0.00042
Br3 -0.00051 0.00007 0.00065
Br4 0.00343 0.01114 0.00165
Br5 -0.00066 0.00019 0.00041
Br6 -0.06061 0.01303 -0.02686
Br7 0.00056 -0.00024 0.00017
Br8 -0.00024 0.00046 -0.00006
Br9 0.00685 0.00417 0.00369
Br10 0.00013 -0.00042 0.00065
Br11 -0.00046 0.00106 -0.00052
Br12 -0.00058 -0.00096 -0.00082
Br13 -0.00025 -0.00060 0.00069
Br14 -0.00095 -0.00012 0.00081
Br15 0.00168 -0.00189 0.00165
Br16 0.00037 0.00002 0.00098
Br17 0.00011 -0.00035 0.00070
Br18 0.00112 0.00101 0.00057
Br19 0.00098 0.00154 -0.00013
Br20 0.00070 -0.00077 0.00071
Br21 0.01024 -0.00298 -0.00197
Br22 0.00043 -0.00028 -0.00033
Br23 -0.00099 0.00014 0.00030
Br24 -0.00091 -0.00022 0.00026
Br25 -0.00077 -0.00003 -0.00106
Br26 -0.00073 0.00005 -0.00085
Br27 -0.00034 0.00070 -0.00066
Br28 0.00008 0.00011 -0.00040
Br29 0.01111 -0.00455 0.00007
Br30 -0.00024 -0.00008 0.00034
Br31 0.00008 0.00034 0.00013
Br32 -0.00234 -0.00507 -0.00068
Br33 -0.00036 -0.00083 0.00020
Br34 -0.00046 0.00132 0.00028
Br35 -0.00004 -0.00028 0.00256
Br36 0.00003 0.00052 0.00001
Te1 0.00017 -0.00107 -0.00010
Te2 -0.00067 0.00082 -0.00184
Te3 0.00118 -0.00198 0.00053
Te4 0.00147 0.00031 -0.00033
Te5 0.00043 -0.00004 -0.00105
Te6 0.00056 0.00036 0.00003
Er1 0.02853 -0.01355 0.02143
Er2 -0.00096 0.00027 0.00057
Er3 0.00131 -0.00239 -0.00126
Er4 0.00138 0.00035 -0.00174
Er5 -0.00092 -0.00203 -0.00260
Er6 -0.00125 -0.00021 -0.00174

Br6 moved by -0.01500 0.00000 -0.00002; energy -204815.415778
Cl1 -0.00087 -0.00139 0.00008
Cl2 -0.00119 0.00067 -0.00015
Cl3 0.00000 -0.00076 -0.00122
Cl4 0.00075 -0.00036 0.00018
Cl5 -0.00001 -0.00052 0.00005
Cl6 -0.00031 0.00025 -0.00125
Cl7 0.00112 0.00077 0.00032
Cl8 0.00094 -0.00165 0.00026
K1 -0.00030 0.00040 -0.00130
K2 0.00016 -0.00019 -0.00032
Br1 -0.00060 0.00043 0.00048
Br2 -0.00073 -0.00019 0.00073
Br3 -0.00029 -0.00010 0.00050
Br4 -0.00443 -0.01152 -0.00058
Br5 -0.00012 -0.00015 -0.00044
Br6 0.06336 -0.01446 0.02836
Br7 0.00021 0.00014 -0.00015
Br8 -0.00055 -0.00050 0.00004
Br9 -0.00665 -0.00379 -0.00317
Br10 0.00018 -0.00008 -0.00001
Br11 -0.00056 0.00101 -0.00083
Br12 -0.00044 -0.00111 -0.00052
Br13 0.00009 -0.00057 -0.00027
Br14 0.00076 0.00126 -0.00037
Br15 0.00044 -0.00028 0.00007
Br16 -0.00007 0.00053 0.00057
Br17 0.00020 -0.00019 0.00086
Br18 0.00097 0.00114 0.00113
Br19 0.00041 0.00003 0.00131
Br20 0.00069 -0.00080 0.00047
Br21 -0.00929 0.00367 0.00092
Br22 0.00060 -0.00022 -0.00076
Br23 -0.00103 0.00005 0.00028
Br24 -0.00111 0.00003 0.00032
Br25 -0.00086 -0.00015 -0.00081
Br26 -0.00090 0.00013 -0.00101
Br27 0.00007 -0.00009 -0.00051
Br28 -0.00035 -0.00072 -0.00077
Br29 -0.01131 0.00460 -0.00014
Br30 0.00014 0.00012 -0.00042
Br31 -0.00021 0.00056 -0.00014
Br32 0.00217 0.00419 0.00064
Br33 -0.00040 -0.00096 0.00014
Br34 -0.00030 0.00047 0.00006
Br35 0.00026 -0.00114 -0.00340
Br36 0.00016 0.00089 -0.00085
Te1 -0.00141 0.00068 -0.00121
Te2 -0.00083 -0.00028 0.00049
Te3 0.00155 0.00069 -0.00011
Te4 0.00125 0.00098 0.00076
Te5 0.00094 -0.00021 -0.00074
Te6 0.00080 -0.00013 -0.00183
Er1 -0.03249 0.01512 -0.02019
Er2 -0.00106 -0.00056 0.00212
Er3 0.00158 -0.00046 -0.00041
Er4 0.00151 0.00250 0.00006
Er5 -0.00150 0.00203 0.00178
Er6 -0.00115 0.00021 0.00090

Br6 moved by 0.00302 0.01469 0.00000; energy -204815.415770
Cl1 -0.00080 -0.00015 0.00076
Cl2 -0.00049 0.00096 0.00099
Cl3 -0.00048 0.00047 0.00074
Cl4 0.00023 0.00001 0.00139
Cl5 0.00116 0.00099 0.00169
Cl6 -0.00015 0.00066 -0.00054
Cl7 0.00133 0.00153 0.00080
Cl8 0.00142 -0.00044 0.00080
K1 0.00063 -0.00090 0.00055
K2 0.00015 -0.00009 -0.00037
Br1 -0.00037 -0.00028 0.00057
Br2 0.00004 0.00029 0.00038
Br3 -0.00059 0.00012 0.00065
Br4 0.00403 0.01194 0.00234
Br5 -0.00074 0.00022 0.00047
Br6 0.00095 -0.06653 0.00504
Br7 0.00060 -0.00030 0.00019
Br8 -0.00004 0.00089 -0.00008
Br9 0.00487 0.00091 0.00448
Br10 0.00011 -0.00036 0.00070
Br11 -0.00047 0.00104 -0.00066
Br12 -0.00060 -0.00078 -0.00063
Br13 -0.00008 -0.00062 0.00050
Br14 -0.00114 0.00109 0.00396
Br15 0.00058 -0.00083 -0.00057
Br16 -0.00025 0.00061 0.00014
Br17 0.00034 -0.00007 0.00063
Br18 0.00117 0.00109 0.00032
Br19 0.00087 0.00259 0.00017
Br20 0.00071 -0.00057 0.00001
Br21 0.00333 -0.00324 0.00005
Br22 0.00034 -0.00035 -0.00038
Br23 -0.00129 -0.00012 0.00015
Br24 -0.00118 0.00032 0.00032
Br25 -0.00048 0.00026 -0.00108
Br26 -0.00126 0.00039 -0.00117
Br27 -0.00049 0.00125 -0.00062
Br28 0.00009 0.00036 -0.00040
Br29 0.00197 -0.00075 -0.00167
Br30 -0.00017 -0.00009 0.00025
Br31 -0.00005 0.00018 0.00002
Br32 -0.00048 0.00046 -0.00056
Br33 -0.00025 -0.00052 0.00011
Br34 -0.00117 0.00229 0.00072
Br35 0.00026 -0.00221 -0.00014
Br36 0.00000 0.00058 0.00015
Te1 0.00678 0.03572 -0.00144
Te2 -0.00073 0.00128 -0.00122
Te3 0.00164 -0.00444 -0.00043
Te4 0.00143 -0.00034 0.00008
Te5 0.00149 -0.00066 0.00121
Te6 0.00031 -0.00077 0.00024
Er1 -0.02277 0.02068 -0.00982
Er2 -0.00100 0.00033 0.00044
Er3 0.00133 -0.00351 -0.00135
Er4 0.00183 0.00030 -0.00262
Er5 -0.00118 -0.00009 -0.00407
Er6 -0.00129 -0.00082 -0.00221

Br6 moved by -0.00302 -0.01469 0.00000; energy -204815.415777
Cl1 -0.00084 -0.00181 -0.00004
Cl2 -0.00114 0.00101 -0.00027
Cl3 -0.00007 -0.00121 -0.00265
Cl4 0.00068 -0.00008 0.00007
Cl5 -0.00024 -0.00090 -0.00021
Cl6 -0.00040 0.00007 -0.00133
Cl7 0.00113 0.00044 0.00025
Cl8 0.00105 -0.00151 0.00024
K1 -0.00026 0.00126 -0.00158
K2 0.00019 -0.00029 -0.00068
Br1 -0.00064 0.00067 0.00050
Br2 -0.00083 -0.00025 0.00077
Br3 -0.00022 -0.00015 0.00050
Br4 -0.00492 -0.01198 -0.00124
Br5 -0.00005 -0.00018 -0.00050
Br6 -0.00104 0.06464 -0.00531
Br7 0.00016 0.00019 -0.00016
Br8 -0.00075 -0.00093 0.00005
Br9 -0.00464 -0.00040 -0.00389
Br10 0.00020 -0.00015 -0.00005
Br11 -0.00055 0.00103 -0.00069
Br12 -0.00042 -0.00130 -0.00071
Br13 -0.00008 -0.00056 -0.00007
Br14 0.00096 0.00008 -0.00348
Br15 0.00152 -0.00131 0.00230
Br16 0.00056 -0.00006 0.00141
Br17 -0.00003 -0.00048 0.00093
Br18 0.00092 0.00105 0.00138
Br19 0.00053 -0.00101 0.00098
Br20 0.00067 -0.00100 0.00117
Br21 -0.00221 0.00363 -0.00114
Br22 0.00068 -0.00015 -0.00070
Br23 -0.00072 0.00031 0.00043
Br24 -0.00083 -0.00051 0.00026
Br25 -0.00116 -0.00045 -0.00079
Br26 -0.00037 -0.00020 -0.00069
Br27 0.00022 -0.00064 -0.00054
Br28 -0.00035 -0.00096 -0.00076
Br29 -0.00195 0.00065 0.00159
Br30 0.00007 0.00013 -0.00032
Br31 -0.00008 0.00071 -0.00002
Br32 0.00033 -0.00123 0.00052
Br33 -0.00050 -0.00127 0.00022
Br34 0.00042 -0.00052 -0.00039
Br35 -0.00005 0.00082 -0.00064
Br36 0.00019 0.00082 -0.00098
Te1 -0.00747 -0.03439 0.00039
Te2 -0.00077 -0.00073 -0.00016
Te3 0.00107 0.00315 0.00087
Te4 0.00129 0.00162 0.00034
Te5 -0.00012 0.00041 -0.00302
Te6 0.00105 0.00101 -0.00201
Er1 0.02053 -0.02056 0.01244
Er2 -0.00102 -0.00061 0.00225
Er3 0.00156 0.00065 -0.00035
Er4 0.00106 0.00253 0.00094
Er5 -0.00123 0.00002 0.00322
Er6 -0.00110 0.00084 0.00134

Br6 moved by 0.00278 0.00001 0.01474; energy -204815.415954
Cl1 -0.00072 -0.00039 0.00058
Cl2 -0.00039 0.00141 0.00068
Cl3 -0.00061 0.00038 -0.00048
Cl4 0.00017 0.00033 0.00121
Cl5 0.00073 0.00041 0.00111
Cl6 -0.00023 0.00047 -0.00072
Cl7 0.00131 0.00119 0.00067
Cl8 0.00155 -0.00034 0.00067
K1 0.00045 0.00004 0.00003
K2 0.00018 -0.00018 -0.00080
Br1 -0.00039 -0.00003 0.00061
Br2 -0.00017 0.00013 0.00047
Br3 -0.00050 0.00006 0.00065
Br4 0.00152 0.00584 0.00084
Br5 -0.00066 0.00019 0.00042
Br6 -0.03753 0.01303 -0.03360
Br7 0.00057 -0.00023 0.00020
Br8 -0.00023 0.00031 -0.00013
Br9 0.00419 0.00322 0.00194
Br10 0.00013 -0.00038 0.00063
Br11 -0.00047 0.00107 -0.00049
Br12 -0.00058 -0.00100 -0.00083
Br13 -0.00028 -0.00058 0.00083
Br14 0.00138 0.00462 0.00155
Br15 0.00169 -0.00171 0.00149
Br16 0.00066 -0.00030 0.00192
Br17 0.00008 -0.00038 0.00073
Br18 0.00108 0.00104 0.00067
Br19 0.00087 0.00122 0.00009
Br20 0.00070 -0.00085 0.00085
Br21 0.00144 0.00095 -0.00275
Br22 0.00045 -0.00026 -0.00027
Br23 -0.00097 0.00007 0.00021
Br24 -0.00095 -0.00011 0.00028
Br25 -0.00080 -0.00007 -0.00102
Br26 -0.00061 -0.00002 -0.00085
Br27 -0.00032 0.00057 -0.00070
Br28 0.00009 0.00009 -0.00037
Br29 0.00705 -0.00546 -0.00018
Br30 -0.00027 -0.00008 0.00045
Br31 0.00012 0.00036 0.00016
Br32 -0.00272 -0.00350 -0.00217
Br33 -0.00038 -0.00090 0.00022
Br34 -0.00046 0.00120 0.00029
Br35 0.00221 -0.00052 0.00459
Br36 0.00001 0.00061 0.00003
Te1 -0.00199 -0.00622 0.00893
Te2 -0.00066 0.00082 -0.00220
Te3 0.00124 -0.00148 0.00064
Te4 0.00148 0.00046 -0.00044
Te5 0.00016 0.00034 -0.00115
Te6 0.00066 0.00031 -0.00031
Er1 0.02175 -0.01071 0.02025
Er2 -0.00099 0.00020 0.00043
Er3 0.00147 -0.00226 -0.00101
Er4 0.00140 0.00029 -0.00165
Er5 -0.00151 -0.00293 -0.00182
Er6 -0.00139 -0.00033 -0.00139

Br6 moved by -0.00278 -0.00001 -0.01474; energy -204815.415949
Cl1 -0.00091 -0.00157 0.00013
Cl2 -0.00124 0.00055 0.00003
Cl3 0.00007 -0.00112 -0.00141
Cl4 0.00075 -0.00042 0.00026
Cl5 0.00018 -0.00033 0.00034
Cl6 -0.00032 0.00025 -0.00117
Cl7 0.00115 0.00077 0.00037
Cl8 0.00091 -0.00163 0.00038
K1 -0.00010 0.00034 -0.00109
K2 0.00016 -0.00020 -0.00024
Br1 -0.00062 0.00043 0.00046
Br2 -0.00064 -0.00010 0.00068
Br3 -0.00030 -0.00009 0.00050
Br4 -0.00256 -0.00630 0.00023
Br5 -0.00012 -0.00015 -0.00045
Br6 0.03959 -0.01353 0.03393
Br7 0.00019 0.00013 -0.00018
Br8 -0.00055 -0.00036 0.00011
Br9 -0.00395 -0.00275 -0.00131
Br10 0.00019 -0.00012 0.00001
Br11 -0.00056 0.00101 -0.00085
Br12 -0.00044 -0.00108 -0.00051
Br13 0.00012 -0.00059 -0.00042
Br14 -0.00151 -0.00329 -0.00106
Br15 0.00042 -0.00045 0.00023
Br16 -0.00034 0.00083 -0.00031
Br17 0.00023 -0.00017 0.00083
Br18 0.00101 0.00111 0.00104
Br19 0.00052 0.00034 0.00109
Br20 0.00069 -0.00072 0.00034
Br21 -0.00037 -0.00041 0.00167
Br22 0.00057 -0.00024 -0.00082
Br23 -0.00105 0.00012 0.00037
Br24 -0.00106 -0.00008 0.00030
Br25 -0.00083 -0.00012 -0.00085
Br26 -0.00102 0.00021 -0.00101
Br27 0.00006 0.00003 -0.00046
Br28 -0.00036 -0.00070 -0.00079
Br29 -0.00718 0.00546 0.00007
Br30 0.00017 0.00012 -0.00053
Br31 -0.00025 0.00053 -0.00017
Br32 0.00258 0.00262 0.00217
Br33 -0.00038 -0.00090 0.00012
Br34 -0.00030 0.00059 0.00004
Br35 -0.00208 -0.00087 -0.00557
Br36 0.00018 0.00080 -0.00087
Te1 0.00048 0.00554 -0.01023
Te2 -0.00084 -0.00028 0.00085
Te3 0.00149 0.00022 -0.00021
Te4 0.00124 0.00083 0.00086
Te5 0.00119 -0.00058 -0.00065
Te6 0.00070 -0.00008 -0.00149
Er1 -0.02495 0.01160 -0.01786
Er2 -0.00103 -0.00050 0.00227
Er3 0.00143 -0.00059 -0.00067
Er4 0.00149 0.00257 -0.00003
Er5 -0.00089 0.00295 0.00097
Er6 -0.00102 0.00033 0.00056

Br9 moved by 0.01500 0.00000 0.00002; energy -204815.415969
Cl1 -0.00084 -0.00081 0.00036
Cl2 -0.00086 0.00126 0.00354
Cl3 0.00456 -0.00252 -0.00311
Cl4 0.00275 -0.00059 -0.00097
Cl5 0.00055 0.00018 0.00077
Cl6 -0.00022 0.00044 -0.00097
Cl7 0.00120 0.00111 0.00051
Cl8 0.00071 -0.00082 0.00176
K1 0.00016 -0.00007 -0.00046
K2 0.00019 -0.00013 -0.00034
Br1 -0.00054 0.00017 0.00058
Br2 0.00000 0.00008 0.00036
Br3 -0.00038 -0.00004 0.00053
Br4 -0.00010 0.00082 0.00059
Br5 -0.00008 -0.00006 -0.00030
Br6 0.00717 0.00359 0.00292
Br7 0.00036 -0.00001 -0.00001
Br8 -0.00022 0.00017 -0.00010
Br9 -0.03805 -0.02917 0.02203
Br10 0.00015 -0.00018 0.00029
Br11 -0.00054 0.00102 -0.00082
Br12 -0.00048 -0.00092 -0.00055
Br13 -0.00007 -0.00061 -0.00004
Br14 -0.00013 0.00063 0.00035
Br15 0.00082 -0.00133 -0.00055
Br16 0.00035 0.00010 0.00078
Br17 0.00021 -0.00022 0.00079
Br18 0.00105 0.00109 0.00086
Br19 0.00067 0.00119 0.00079
Br20 0.00069 -0.00065 -0.00046
Br21 0.00080 -0.00082 -0.00065
Br22 0.00048 -0.00028 -0.00065
Br23 -0.00111 -0.00008 0.00022
Br24 -0.00111 0.00003 0.00033
Br25 -0.00070 -0.00001 -0.00091
Br26 -0.00096 0.00016 -0.00101
Br27 -0.00022 0.00053 -0.00063
Br28 -0.00026 -0.00053 -0.00072
Br29 -0.00021 -0.00243 -0.00012
Br30 -0.00001 0.00003 -0.00012
Br31 -0.00016 0.00041 -0.00008
Br32 0.00187 0.00132 0.00071
Br33 -0.00033 -0.00075 0.00010
Br34 -0.00024 0.00096 0.00068
Br35 0.00157 0.00280 -0.00372
Br36 0.00009 0.00076 -0.00044
Te1 -0.00307 -0.00158 -0.00108
Te2 -0.00063 0.00030 -0.00026
Te3 0.00113 -0.00163 -0.00002
Te4 0.00127 0.00041 0.00076
Te5 0.00085 0.00040 0.00058
Te6 0.00065 -0.00016 -0.00106
Er1 0.01256 0.02621 -0.00017
Er2 -0.00104 -0.00022 0.00146
Er3 0.00147 -0.00188 -0.00069
Er4 -0.00041 0.00174 -0.00035
Er5 0.00991 0.00084 -0.02086
Er6 -0.00123 -0.00026 -0.00044

Br9 moved by -0.01500 0.00000 -0.00002; energy -204815.415964
Cl1 -0.00079 -0.00115 0.00035
Cl2 -0.00076 0.00071 -0.00284
Cl3 -0.00506 0.00174 0.00115
Cl4 -0.00186 0.00051 0.00247
Cl5 0.00037 -0.00010 0.00069
Cl6 -0.00032 0.00028 -0.00091
Cl7 0.00126 0.00086 0.00054
Cl8 0.00177 -0.00112 -0.00070
K1 0.00020 0.00044 -0.00060
K2 0.00015 -0.00024 -0.00071
Br1 -0.00047 0.00022 0.00049
Br2 -0.00082 -0.00005 0.00079
Br3 -0.00042 0.00001 0.00062
Br4 -0.00091 -0.00120 0.00049
Br5 -0.00071 0.00010 0.00027
Br6 -0.00633 -0.00336 -0.00282
Br7 0.00041 -0.00009 0.00004
Br8 -0.00056 -0.00022 0.00007
Br9 0.03848 0.02921 -0.02101
Br10 0.00016 -0.00032 0.00036
Br11 -0.00049 0.00105 -0.00052
Br12 -0.00054 -0.00116 -0.00080
Br13 -0.00009 -0.00056 0.00046
Br14 -0.00003 0.00054 0.00006
Br15 0.00128 -0.00079 0.00223
Br16 -0.00003 0.00045 0.00077
Br17 0.00011 -0.00032 0.00076
Br18 0.00104 0.00106 0.00084
Br19 0.00073 0.00038 0.00038
Br20 0.00070 -0.00092 0.00167
Br21 0.00023 0.00131 -0.00045
Br22 0.00054 -0.00022 -0.00044
Br23 -0.00090 0.00027 0.00037
Br24 -0.00090 -0.00022 0.00026
Br25 -0.00093 -0.00018 -0.00095
Br26 -0.00067 0.00002 -0.00085
Br27 -0.00004 0.00007 -0.00053
Br28 -0.00001 -0.00008 -0.00044
Br29 0.00013 0.00240 0.00004
Br30 -0.00010 0.00000 0.00004
Br31 0.00003 0.00049 0.00007
Br32 -0.00201 -0.00225 -0.00073
Br33 -0.00043 -0.00105 0.00023
Br34 -0.00052 0.00083 -0.00033
Br35 -0.00138 -0.00417 0.00285
Br36 0.00010 0.00064 -0.00040
Te1 0.00158 0.00100 -0.00026
Te2 -0.00087 0.00024 -0.00110
Te3 0.00162 0.00035 0.00044
Te4 0.00145 0.00088 -0.00034
Te5 0.00051 -0.00065 -0.00240
Te6 0.00071 0.00039 -0.00073
Er1 -0.01475 -0.02545 0.00294
Er2 -0.00098 -0.00007 0.00123
Er3 0.00143 -0.00096 -0.00099
Er4 0.00331 0.00110 -0.00132
Er5 -0.01240 -0.00093 0.01959
Er6 -0.00117 0.00027 -0.00040

Br9 moved by 0.00302 0.01469 0.00000; energy -204815.415549
Cl1 -0.00086 -0.00032 0.00047
Cl2 -0.00024 -0.00064 0.00166
Cl3 -0.00216 -0.00001 0.00120
Cl4 -0.00089 0.00035 0.00304
Cl5 0.00072 0.00050 0.00090
Cl6 -0.00008 0.00067 -0.00086
Cl7 0.00117 0.00142 0.00059
Cl8 0.00248 0.00295 0.00675
K1 0.00013 -0.00109 -0.00012
K2 0.00019 0.00017 -0.00073
Br1 -0.00040 -0.00033 0.00050
Br2 0.00058 0.00042 0.00015
Br3 -0.00062 0.00015 0.00074
Br4 -0.00007 0.00085 0.00082
Br5 -0.00097 0.00012 0.00114
Br6 0.00566 0.00058 0.00284
Br7 0.00055 -0.00012 0.00011
Br8 0.00017 0.00062 -0.00036
Br9 -0.03707 -0.08933 -0.00156
Br10 0.00009 -0.00002 0.00043
Br11 -0.00048 0.00110 -0.00046
Br12 -0.00056 -0.00113 -0.00080
Br13 0.00010 -0.00069 0.00003
Br14 -0.00071 0.00068 0.00155
Br15 0.00093 -0.00123 -0.00041
Br16 0.00073 -0.00031 0.00090
Br17 0.00067 0.00034 0.00071
Br18 0.00111 0.00124 0.00061
Br19 0.00054 0.00206 0.00091
Br20 0.00067 -0.00093 0.00023
Br21 0.00000 0.00210 0.00269
Br22 0.00043 -0.00033 -0.00058
Br23 -0.00124 -0.00046 0.00021
Br24 -0.00144 0.00083 0.00039
Br25 -0.00001 0.00058 -0.00091
Br26 -0.00062 -0.00012 -0.00090
Br27 -0.00055 0.00079 -0.00096
Br28 0.00026 0.00049 -0.00018
Br29 -0.00334 0.00448 -0.00056
Br30 0.00009 0.00005 0.00008
Br31 -0.00015 0.00028 -0.00009
Br32 0.00462 0.00671 0.00217
Br33 -0.00030 -0.00069 0.00019
Br34 -0.00122 0.00251 0.00034
Br35 0.00377 -0.00052 -0.00754
Br36 -0.00005 0.00098 -0.00015
Te1 -0.00147 -0.00128 -0.00464
Te2 -0.00094 0.00120 -0.00013
Te3 0.00092 -0.00335 0.00050
Te4 0.00159 -0.00011 -0.00074
Te5 0.00053 0.00138 -0.00025
Te6 -0.00017 -0.00225 -0.00080
Er1 0.02393 0.06285 0.00322
Er2 -0.00116 -0.00035 0.00089
Er3 0.00148 -0.00294 -0.00057
Er4 0.00018 0.00108 -0.00412
Er5 0.00483 0.00919 -0.00765
Er6 -0.00132 -0.00117 -0.00089

Br9 moved by -0.00302 -0.01469 0.00000; energy -204815.415564
Cl1 -0.00077 -0.00164 0.00025
Cl2 -0.00135 0.00262 -0.00087
Cl3 0.00156 -0.00068 -0.00308
Cl4 0.00173 -0.00042 -0.00149
Cl5 0.00019 -0.00041 0.00056
Cl6 -0.00047 0.00005 -0.00102
Cl7 0.00130 0.00055 0.00046
Cl8 -0.00003 -0.00499 -0.00587
K1 0.00023 0.00145 -0.00093
K2 0.00015 -0.00054 -0.00032
Br1 -0.00061 0.00072 0.00057
Br2 -0.00141 -0.00041 0.00101
Br3 -0.00019 -0.00017 0.00041
Br4 -0.00094 -0.00125 0.00025
Br5 0.00017 -0.00007 -0.00116
Br6 -0.00484 -0.00052 -0.00280
Br7 0.00022 0.00001 -0.00008
Br8 -0.00096 -0.00066 0.00034
Br9 0.03550 0.08549 0.00166
Br10 0.00023 -0.00048 0.00022
Br11 -0.00054 0.00097 -0.00088
Br12 -0.00046 -0.00095 -0.00055
Br13 -0.00026 -0.00048 0.00040
Br14 0.00055 0.00049 -0.00112
Br15 0.00117 -0.00090 0.00211
Br16 -0.00041 0.00085 0.00065
Br17 -0.00036 -0.00088 0.00084
Br18 0.00099 0.00091 0.00109
Br19 0.00086 -0.00049 0.00025
Br20 0.00072 -0.00064 0.00097
Br21 0.00102 -0.00158 -0.00373
Br22 0.00059 -0.00017 -0.00050
Br23 -0.00078 0.00065 0.00038
Br24 -0.00057 -0.00102 0.00020
Br25 -0.00162 -0.00076 -0.00095
Br26 -0.00101 0.00030 -0.00096
Br27 0.00029 -0.00019 -0.00020
Br28 -0.00051 -0.00108 -0.00097
Br29 0.00318 -0.00443 0.00046
Br30 -0.00019 -0.00002 -0.00015
Br31 0.00002 0.00061 0.00009
Br32 -0.00466 -0.00748 -0.00215
Br33 -0.00045 -0.00111 0.00014
Br34 0.00047 -0.00073 0.00001
Br35 -0.00352 -0.00090 0.00660
Br36 0.00024 0.00042 -0.00069
Te1 -0.00006 0.00078 0.00325
Te2 -0.00057 -0.00064 -0.00124
Te3 0.00181 0.00206 -0.00007
Te4 0.00114 0.00139 0.00115
Te5 0.00082 -0.00161 -0.00156
Te6 0.00153 0.00247 -0.00098
Er1 -0.02408 -0.05831 -0.00008
Er2 -0.00086 0.00007 0.00180
Er3 0.00142 0.00009 -0.00112
Er4 0.00275 0.00169 0.00243
Er5 -0.00724 -0.00923 0.00693
Er6 -0.00108 0.00117 0.00004

Br9 moved by 0.00278 0.00001 0.01474; energy -204815.415772
Cl1 -0.00073 -0.00074 0.00054
Cl2 0.00297 0.00136 0.00746
Cl3 -0.00293 0.00112 -0.00167
Cl4 -0.00516 0.00133 0.00739
Cl5 0.00053 0.00020 0.00099
Cl6 -0.00024 0.00044 -0.00068
Cl7 0.00131 0.00109 0.00070
Cl8 0.00271 0.00387 0.00368
K1 0.00023 -0.00029 -0.00004
K2 0.00015 -0.00008 -0.00132
Br1 -0.00028 -0.00048 0.00047
Br2 -0.00031 0.00019 0.00067
Br3 -0.00066 0.00021 0.00082
Br4 0.00000 0.00161 0.00050
Br5 -0.00137 0.00066 0.00146
Br6 0.00502 0.00423 0.00153
Br7 0.00070 -0.00035 0.00026
Br8 -0.00030 0.00015 -0.00006
Br9 0.01375 -0.01084 -0.06792
Br10 0.00012 -0.00035 0.00063
Br11 -0.00043 0.00113 -0.00013
Br12 -0.00072 -0.00116 -0.00111
Br13 -0.00019 -0.00057 0.00086
Br14 -0.00031 0.00060 0.00039
Br15 0.00026 -0.00134 0.00629
Br16 0.00027 0.00012 0.00093
Br17 0.00031 -0.00009 0.00068
Br18 0.00110 0.00113 0.00047
Br19 0.00074 0.00090 -0.00003
Br20 0.00071 -0.00120 0.00293
Br21 -0.00065 0.00374 0.00144
Br22 0.00040 -0.00030 -0.00028
Br23 -0.00093 0.00001 0.00030
Br24 -0.00113 0.00033 0.00027
Br25 -0.00047 0.00021 -0.00102
Br26 -0.00029 -0.00023 -0.00075
Br27 -0.00020 0.00023 -0.00067
Br28 0.00055 0.00101 -0.00011
Br29 -0.00040 -0.00045 -0.00161
Br30 -0.00019 -0.00008 0.00050
Br31 0.00015 0.00031 0.00016
Br32 0.00022 0.00137 0.00035
Br33 -0.00046 -0.00104 0.00035
Br34 0.00024 0.00003 -0.00003
Br35 -0.00307 -0.00667 -0.00119
Br36 -0.00005 0.00069 0.00006
Te1 -0.00005 -0.00488 -0.00009
Te2 -0.00101 0.00159 -0.00196
Te3 0.00119 -0.00033 0.00163
Te4 0.00194 0.00042 -0.00192
Te5 -0.00047 -0.00007 -0.00361
Te6 0.00025 -0.00089 0.00005
Er1 -0.00108 0.00353 0.00964
Er2 -0.00106 0.00014 0.00034
Er3 0.00141 -0.00174 -0.00122
Er4 0.00110 -0.00259 -0.00172
Er5 -0.01195 0.00313 0.03561
Er6 -0.00126 -0.00030 -0.00124

Br9 moved by -0.00278 -0.00001 -0.01474; energy -204815.415751
Cl1 -0.00090 -0.00122 0.00018
Cl2 -0.00470 0.00062 -0.00698
Cl3 0.00238 -0.00184 -0.00016
Cl4 0.00615 -0.00143 -0.00603
Cl5 0.00038 -0.00012 0.00047
Cl6 -0.00030 0.00028 -0.00121
Cl7 0.00116 0.00087 0.00034
Cl8 -0.00026 -0.00591 -0.00269
K1 0.00013 0.00066 -0.00101
K2 0.00019 -0.00029 0.00027
Br1 -0.00073 0.00088 0.00061
Br2 -0.00050 -0.00016 0.00047
Br3 -0.00014 -0.00024 0.00032
Br4 -0.00101 -0.00199 0.00057
Br5 0.00059 -0.00062 -0.00149
Br6 -0.00421 -0.00408 -0.00152
Br7 0.00006 0.00025 -0.00024
Br8 -0.00048 -0.00020 0.00003
Br9 -0.01454 0.01199 0.07098
Br10 0.00019 -0.00016 0.00001
Br11 -0.00059 0.00095 -0.00121
Br12 -0.00030 -0.00092 -0.00023
Br13 0.00003 -0.00061 -0.00044
Br14 0.00016 0.00057 0.00001
Br15 0.00179 -0.00082 -0.00443
Br16 0.00004 0.00043 0.00062
Br17 -0.00001 -0.00046 0.00087
Br18 0.00099 0.00101 0.00124
Br19 0.00066 0.00066 0.00120
Br20 0.00067 -0.00038 -0.00172
Br21 0.00165 -0.00316 -0.00249
Br22 0.00062 -0.00020 -0.00080
Br23 -0.00108 0.00018 0.00028
Br24 -0.00088 -0.00052 0.00031
Br25 -0.00117 -0.00040 -0.00084
Br26 -0.00133 0.00041 -0.00111
Br27 -0.00007 0.00037 -0.00050
Br28 -0.00082 -0.00162 -0.00105
Br29 0.00032 0.00037 0.00154
Br30 0.00009 0.00011 -0.00057
Br31 -0.00028 0.00059 -0.00017
Br32 -0.00040 -0.00233 -0.00038
Br33 -0.00030 -0.00076 -0.00001
Br34 -0.00099 0.00175 0.00037
Br35 0.00330 0.00530 0.00038
Br36 0.00024 0.00071 -0.00090
Te1 -0.00143 0.00432 -0.00121
Te2 -0.00049 -0.00105 0.00059
Te3 0.00153 -0.00094 -0.00120
Te4 0.00078 0.00089 0.00234
Te5 0.00180 -0.00020 0.00185
Te6 0.00111 0.00114 -0.00185
Er1 -0.00102 -0.00340 -0.00697
Er2 -0.00095 -0.00042 0.00235
Er3 0.00149 -0.00110 -0.00046
Er4 0.00178 0.00545 -0.00001
Er5 0.01075 -0.00354 -0.03873
Er6 -0.00114 0.00031 0.00040

Br11 moved by 0.01500 0.00000 0.00002; energy -204815.415811
Cl1 -0.00095 -0.00070 0.00034
Cl2 -0.00072 0.00107 0.00021
Cl3 -0.00020 -0.00024 -0.00093
Cl4 0.00039 0.00014 0.00076
Cl5 0.00064 0.00029 0.00080
Cl6 0.00009 -0.00079 -0.00137
Cl7 0.00313 0.00304 0.00281
Cl8 0.00128 -0.00087 0.00052
K1 0.00016 0.00016 -0.00075
K2 -0.00041 0.00085 -0.00037
Br1 -0.00049 0.00027 0.00045
Br2 -0.00046 -0.00004 0.00077
Br3 0.01217 -0.00406 0.00437
Br4 -0.00047 -0.00012 0.00053
Br5 0.00079 -0.00111 -0.00433
Br6 0.00043 0.00008 0.00005
Br7 0.00031 0.00003 -0.00004
Br8 -0.00070 0.00004 0.00039
Br9 0.00013 0.00029 0.00042
Br10 0.00019 -0.00020 0.00010
Br11 -0.05850 -0.00860 -0.05833
Br12 -0.00018 -0.00108 0.00002
Br13 -0.00007 -0.00056 0.00015
Br14 -0.00010 0.00059 0.00029
Br15 0.00107 -0.00107 0.00074
Br16 0.00022 0.00026 0.00087
Br17 0.00004 -0.00039 0.00079
Br18 0.00101 0.00115 0.00112
Br19 0.00065 0.00096 0.00102
Br20 0.00498 0.00749 0.00324
Br21 0.00051 0.00025 -0.00050
Br22 0.00054 -0.00024 -0.00060
Br23 -0.00120 0.00006 0.00029
Br24 -0.00092 -0.00027 0.00040
Br25 -0.00070 -0.00030 -0.00072
Br26 0.00109 -0.00076 0.00134
Br27 -0.00042 0.00103 0.00039
Br28 0.00227 -0.00009 0.00239
Br29 -0.00007 -0.00001 0.00003
Br30 -0.00001 0.00005 -0.00012
Br31 -0.00008 0.00049 -0.00003
Br32 -0.00001 -0.00045 0.00004
Br33 -0.00227 -0.00105 -0.00139
Br34 -0.00037 0.00098 0.00030
Br35 0.00008 -0.00064 -0.00033
Br36 0.00011 0.00087 -0.00057
Te1 -0.00081 -0.00039 -0.00086
Te2 -0.00078 0.00010 -0.00050
Te3 0.00066 -0.00087 -0.00168
Te4 0.03740 0.00737 0.04885
Te5 0.00257 0.00079 -0.00030
Te6 0.00082 0.00094 -0.00169
Er1 -0.00101 0.00011 0.00119
Er2 -0.00100 -0.00034 0.00163
Er3 0.00234 -0.00265 -0.00108
Er4 -0.00057 -0.00071 -0.00017
Er5 -0.00096 -0.00029 -0.00064
Er6 -0.00159 -0.00089 -0.00029

Br11 moved by -0.01500 0.00000 -0.00002; energy -204815.415830
Cl1 -0.00069 -0.00127 0.00037
Cl2 -0.00091 0.00089 0.00051
Cl3 -0.00034 -0.00048 -0.00095
Cl4 0.00052 -0.00022 0.00071
Cl5 0.00027 -0.00021 0.00066
Cl6 -0.00064 0.00151 -0.00051
Cl7 -0.00072 -0.00115 -0.00184
Cl8 0.00119 -0.00109 0.00053
K1 0.00021 0.00021 -0.00030
K2 0.00075 -0.00123 -0.00067
Br1 -0.00053 0.00013 0.00062
Br2 -0.00034 0.00007 0.00038
Br3 -0.01275 0.00395 -0.00298
Br4 -0.00054 -0.00027 0.00054
Br5 -0.00158 0.00116 0.00431
Br6 0.00034 0.00002 -0.00003
Br7 0.00045 -0.00013 0.00007
Br8 -0.00008 -0.00009 -0.00042
Br9 0.00018 0.00022 0.00023
Br10 0.00013 -0.00031 0.00054
Br11 0.05678 0.01058 0.05494
Br12 -0.00084 -0.00099 -0.00135
Br13 -0.00009 -0.00061 0.00027
Br14 -0.00006 0.00058 0.00013
Br15 0.00103 -0.00107 0.00097
Br16 0.00009 0.00028 0.00068
Br17 0.00027 -0.00016 0.00077
Br18 0.00108 0.00100 0.00060
Br19 0.00075 0.00061 0.00016
Br20 -0.00354 -0.00887 -0.00203
Br21 0.00051 0.00025 -0.00058
Br22 0.00049 -0.00026 -0.00048
Br23 -0.00081 0.00012 0.00029
Br24 -0.00109 0.00008 0.00019
Br25 -0.00093 0.00012 -0.00114
Br26 -0.00276 0.00096 -0.00327
Br27 0.00016 -0.00040 -0.00151
Br28 -0.00252 -0.00052 -0.00351
Br29 -0.00003 -0.00003 -0.00010
Br30 -0.00009 -0.00001 0.00004
Br31 -0.00005 0.00040 0.00002
Br32 -0.00011 -0.00045 -0.00005
Br33 0.00149 -0.00073 0.00169
Br34 -0.00039 0.00081 0.00003
Br35 0.00011 -0.00077 -0.00050
Br36 0.00009 0.00053 -0.00027
Te1 -0.00069 -0.00015 -0.00050
Te2 -0.00072 0.00044 -0.00085
Te3 0.00205 -0.00042 0.00208
Te4 -0.03412 -0.00612 -0.04655
Te5 -0.00123 -0.00097 -0.00151
Te6 0.00054 -0.00071 -0.00012
Er1 -0.00101 0.00018 0.00150
Er2 -0.00102 0.00005 0.00106
Er3 0.00058 -0.00022 -0.00060
Er4 0.00346 0.00355 -0.00152
Er5 -0.00143 0.00028 -0.00021
Er6 -0.00083 0.00091 -0.00055

Br11 moved by 0.00302 0.01469 0.00000; energy -204815.415991
Cl1 -0.00096 -0.00118 0.00034
Cl2 -0.00073 0.00107 0.00043
Cl3 -0.00038 -0.00028 -0.00071
Cl4 0.00041 0.00002 0.00091
Cl5 0.00046 -0.00003 0.00072
Cl6 -0.00150 0.00385 0.00075
Cl7 0.00226 0.00158 0.00205
Cl8 0.00131 -0.00104 0.00063
K1 0.00019 0.00018 -0.00044
K2 -0.00042 0.00119 0.00033
Br1 -0.00055 0.00052 0.00044
Br2 -0.00044 0.00001 0.00058
Br3 -0.00132 -0.00183 -0.00203
Br4 -0.00051 -0.00018 0.00055
Br5 -0.00087 0.00025 0.00218
Br6 0.00042 0.00006 0.00004
Br7 0.00029 0.00021 -0.00003
Br8 -0.00042 -0.00002 -0.00013
Br9 0.00014 0.00032 0.00043
Br10 0.00005 -0.00035 0.00042
Br11 -0.02155 -0.03233 -0.02056
Br12 -0.00040 -0.00101 -0.00052
Br13 -0.00011 -0.00056 0.00023
Br14 -0.00010 0.00059 0.00026
Br15 0.00131 -0.00103 0.00058
Br16 0.00079 -0.00057 0.00094
Br17 0.00014 -0.00025 0.00067
Br18 0.00109 0.00096 0.00058
Br19 0.00073 0.00077 0.00044
Br20 0.01095 0.01037 0.00526
Br21 0.00049 0.00026 -0.00052
Br22 0.00064 -0.00018 -0.00053
Br23 -0.00101 0.00005 0.00019
Br24 -0.00104 -0.00006 0.00023
Br25 -0.00055 -0.00008 -0.00111
Br26 0.00044 -0.00154 -0.00144
Br27 -0.00018 0.00066 -0.00021
Br28 0.00099 -0.00087 0.00113
Br29 -0.00008 0.00000 0.00000
Br30 -0.00001 0.00007 -0.00008
Br31 -0.00002 0.00063 0.00004
Br32 -0.00005 -0.00041 0.00001
Br33 -0.00332 0.00264 -0.01133
Br34 -0.00038 0.00093 0.00016
Br35 0.00009 -0.00061 -0.00031
Br36 0.00014 0.00070 -0.00042
Te1 -0.00072 -0.00032 -0.00077
Te2 -0.00075 -0.00052 -0.00068
Te3 0.00118 -0.00066 0.00003
Te4 0.01558 0.01543 0.02060
Te5 -0.00073 0.00200 0.00072
Te6 0.00057 0.00037 -0.00039
Er1 -0.00102 0.00002 0.00117
Er2 -0.00099 -0.00050 0.00143
Er3 0.00271 -0.00116 -0.00067
Er4 0.00097 0.00102 -0.00111
Er5 -0.00104 -0.00016 -0.00082
Er6 -0.00218 0.00101 -0.00071

Br11 moved by -0.00302 -0.01469 0.00000; energy -204815.415964
Cl1 -0.00067 -0.00078 0.00038
Cl2 -0.00091 0.00088 0.00028
Cl3 -0.00016 -0.00045 -0.00118
Cl4 0.00051 -0.00011 0.00055
Cl5 0.00046 0.00011 0.00074
Cl6 0.00102 -0.00327 -0.00269
Cl7 0.00019 0.00039 -0.00105
Cl8 0.00115 -0.00092 0.00042
K1 0.00017 0.00019 -0.00061
K2 0.00072 -0.00147 -0.00137
Br1 -0.00047 -0.00012 0.00063
Br2 -0.00037 0.00002 0.00057
Br3 0.00046 0.00186 0.00317
Br4 -0.00050 -0.00020 0.00053
Br5 0.00008 -0.00022 -0.00219
Br6 0.00035 0.00005 -0.00002
Br7 0.00047 -0.00031 0.00005
Br8 -0.00036 -0.00003 0.00010
Br9 0.00018 0.00018 0.00021
Br10 0.00027 -0.00015 0.00023
Br11 0.02035 0.03432 0.01926
Br12 -0.00062 -0.00106 -0.00083
Br13 -0.00005 -0.00061 0.00019
Br14 -0.00006 0.00058 0.00015
Br15 0.00078 -0.00111 0.00113
Br16 -0.00048 0.00113 0.00061
Br17 0.00017 -0.00029 0.00089
Br18 0.00100 0.00119 0.00112
Br19 0.00067 0.00080 0.00073
Br20 -0.00923 -0.01157 -0.00392
Br21 0.00053 0.00023 -0.00057
Br22 0.00039 -0.00032 -0.00056
Br23 -0.00100 0.00015 0.00040
Br24 -0.00098 -0.00012 0.00035
Br25 -0.00108 -0.00010 -0.00076
Br26 -0.00208 0.00174 -0.00040
Br27 -0.00007 -0.00008 -0.00097
Br28 -0.00128 0.00026 -0.00233
Br29 -0.00002 -0.00004 -0.00007
Br30 -0.00009 -0.00003 0.00001
Br31 -0.00010 0.00027 -0.00005
Br32 -0.00007 -0.00048 -0.00002
Br33 0.00257 -0.00449 0.01183
Br34 -0.00038 0.00086 0.00017
Br35 0.00010 -0.00081 -0.00053
Br36 0.00004 0.00071 -0.00042
Te1 -0.00078 -0.00024 -0.00058
Te2 -0.00075 0.00106 -0.00068
Te3 0.00156 -0.00061 0.00043
Te4 -0.01301 -0.01437 -0.02043
Te5 0.00215 -0.00224 -0.00254
Te6 0.00079 -0.00016 -0.00139
Er1 -0.00100 0.00027 0.00153
Er2 -0.00103 0.00020 0.00126
Er3 0.00015 -0.00167 -0.00102
Er4 0.00193 0.00186 -0.00056
Er5 -0.00136 0.00016 -0.00002
Er6 -0.00020 -0.00104 -0.00014

Br11 moved by 0.00278 0.00001 0.01474; energy -204815.415224
Cl1 -0.00084 -0.00049 0.00051
Cl2 -0.00031 0.00183 0.00062
Cl3 -0.00068 0.00026 -0.00026
Cl4 0.00000 0.00065 0.00073
Cl5 0.00069 0.00034 0.00107
Cl6 -0.00067 0.00183 -0.00022
Cl7 0.00422 0.00426 0.00330
Cl8 0.00163 -0.00062 0.00081
K1 0.00012 0.00025 -0.00111
K2 -0.00070 0.00220 0.00096
Br1 -0.00058 0.00019 0.00054
Br2 -0.00061 -0.00012 0.00086
Br3 0.00530 -0.00480 -0.00225
Br4 -0.00047 -0.00018 0.00056
Br5 -0.00196 0.00270 0.00304
Br6 0.00054 0.00004 0.00017
Br7 0.00022 -0.00011 -0.00013
Br8 -0.00087 -0.00008 0.00085
Br9 0.00000 0.00050 0.00091
Br10 0.00029 -0.00008 -0.00018
Br11 -0.06880 -0.00938 -0.12722
Br12 0.00022 -0.00106 0.00083
Br13 0.00007 -0.00056 -0.00022
Br14 -0.00023 0.00063 0.00067
Br15 0.00126 -0.00129 0.00159
Br16 0.00111 -0.00043 0.00106
Br17 -0.00012 -0.00064 0.00085
Br18 0.00112 0.00105 0.00125
Br19 0.00057 0.00115 0.00164
Br20 0.00269 0.00316 -0.00103
Br21 0.00062 0.00022 -0.00030
Br22 0.00039 -0.00031 -0.00079
Br23 -0.00151 -0.00068 0.00021
Br24 -0.00076 -0.00063 0.00049
Br25 -0.00088 -0.00070 -0.00043
Br26 0.00379 -0.00210 0.00121
Br27 0.00019 0.00150 0.00403
Br28 0.00508 -0.00035 0.00608
Br29 -0.00016 0.00002 0.00027
Br30 0.00003 0.00003 -0.00036
Br31 -0.00031 0.00033 -0.00023
Br32 0.00018 -0.00050 0.00021
Br33 0.00081 -0.00717 0.00849
Br34 -0.00047 0.00142 0.00039
Br35 0.00008 -0.00031 -0.00001
Br36 0.00015 0.00106 -0.00074
Te1 -0.00094 -0.00020 -0.00167
Te2 -0.00054 0.00040 0.00026
Te3 0.00045 -0.00144 -0.00345
Te4 0.05302 0.01120 0.10406
Te5 0.00053 0.00354 -0.00214
Te6 0.00111 0.00251 -0.00259
Er1 -0.00102 -0.00009 0.00053
Er2 -0.00095 -0.00022 0.00212
Er3 0.00156 -0.00214 -0.00247
Er4 -0.00105 -0.00334 -0.00151
Er5 -0.00093 -0.00137 -0.00148
Er6 -0.00162 -0.00190 -0.00039

Br11 moved by -0.00278 -0.00001 -0.01474; energy -204815.415282
Cl1 -0.00079 -0.00147 0.00021
Cl2 -0.00132 0.00014 0.00010
Cl3 0.00013 -0.00099 -0.00161
Cl4 0.00092 -0.00073 0.00074
Cl5 0.00022 -0.00025 0.00040
Cl6 0.00012 -0.00108 -0.00163
Cl7 -0.00185 -0.00240 -0.00232
Cl8 0.00084 -0.00133 0.00023
K1 0.00024 0.00012 0.00006
K2 0.00103 -0.00253 -0.00202
Br1 -0.00043 0.00020 0.00053
Br2 -0.00019 0.00015 0.00029
Br3 -0.00595 0.00467 0.00328
Br4 -0.00054 -0.00020 0.00052
Br5 0.00112 -0.00258 -0.00296
Br6 0.00022 0.00006 -0.00015
Br7 0.00054 0.00000 0.00016
Br8 0.00008 0.00004 -0.00087
Br9 0.00031 0.00000 -0.00026
Br10 0.00003 -0.00041 0.00083
Br11 0.06367 0.01137 0.11947
Br12 -0.00124 -0.00101 -0.00218
Br13 -0.00022 -0.00061 0.00064
Br14 0.00007 0.00054 -0.00025
Br15 0.00083 -0.00085 0.00011
Br16 -0.00081 0.00098 0.00049
Br17 0.00044 0.00009 0.00071
Br18 0.00098 0.00109 0.00045
Br19 0.00083 0.00042 -0.00046
Br20 -0.00132 -0.00473 0.00218
Br21 0.00040 0.00028 -0.00078
Br22 0.00063 -0.00019 -0.00030
Br23 -0.00049 0.00089 0.00037
Br24 -0.00126 0.00043 0.00009
Br25 -0.00075 0.00051 -0.00143
Br26 -0.00549 0.00232 -0.00309
Br27 -0.00044 -0.00091 -0.00531
Br28 -0.00523 -0.00028 -0.00705
Br29 0.00005 -0.00006 -0.00034
Br30 -0.00013 0.00000 0.00029
Br31 0.00018 0.00056 0.00022
Br32 -0.00030 -0.00039 -0.00022
Br33 -0.00153 0.00513 -0.00786
Br34 -0.00029 0.00037 -0.00005
Br35 0.00011 -0.00109 -0.00082
Br36 0.00004 0.00035 -0.00010
Te1 -0.00056 -0.00036 0.00031
Te2 -0.00096 0.00014 -0.00161
Te3 0.00228 0.00016 0.00387
Te4 -0.04620 -0.00954 -0.09744
Te5 0.00081 -0.00379 0.00032
Te6 0.00025 -0.00226 0.00079
Er1 -0.00100 0.00038 0.00216
Er2 -0.00107 -0.00008 0.00058
Er3 0.00136 -0.00072 0.00076
Er4 0.00390 0.00615 -0.00015
Er5 -0.00146 0.00135 0.00063
Er6 -0.00081 0.00190 -0.00048

Br13 moved by 0.01500 0.00000 0.00002; energy -204815.415999
Cl1 -0.00094 -0.00079 0.00016
Cl2 -0.00144 0.00114 0.00056
Cl3 -0.00039 -0.00021 -0.00089
Cl4 0.00046 -0.00003 0.00097
Cl5 0.00055 0.00014 0.00044
Cl6 -0.00013 0.00052 -0.00108
Cl7 0.00110 0.00117 0.00041
Cl8 0.00126 -0.00072 0.00053
K1 0.00015 0.00031 -0.00034
K2 0.00039 0.00018 -0.00042
Br1 0.00138 -0.00282 -0.00320
Br2 -0.00035 0.00003 0.00052
Br3 -0.00046 -0.00004 0.00064
Br4 -0.00055 -0.00037 0.00043
Br5 -0.00059 0.00009 0.00040
Br6 0.00022 0.00009 -0.00016
Br7 -0.00046 0.00083 0.00165
Br8 -0.00024 0.00003 -0.00029
Br9 0.00017 0.00043 0.00021
Br10 0.00011 0.00037 0.00009
Br11 -0.00050 0.00101 -0.00053
Br12 -0.00053 -0.00102 -0.00082
Br13 -0.03394 -0.00024 0.04909
Br14 0.00075 0.00054 -0.00126
Br15 0.00111 -0.00106 0.00057
Br16 0.00027 0.00014 0.00067
Br17 -0.00074 -0.00095 0.00076
Br18 0.00098 0.00103 0.00124
Br19 0.00072 0.00066 0.00048
Br20 0.00081 -0.00129 0.00046
Br21 0.00049 0.00029 -0.00085
Br22 0.00566 0.00131 -0.00526
Br23 -0.00105 0.00004 0.00024
Br24 -0.00109 -0.00019 0.00035
Br25 -0.00120 -0.00037 -0.00094
Br26 -0.00077 0.00002 -0.00100
Br27 -0.00026 0.00038 -0.00078
Br28 0.00004 -0.00019 -0.00032
Br29 0.00014 0.00008 -0.00199
Br30 0.00428 0.00123 -0.00474
Br31 -0.00247 -0.00063 0.00283
Br32 -0.00020 -0.00048 -0.00013
Br33 -0.00039 -0.00102 0.00017
Br34 -0.00037 0.00081 0.00014
Br35 0.00037 -0.00062 -0.00054
Br36 0.00044 0.00129 -0.00097
Te1 -0.00211 0.00016 0.00243
Te2 0.02709 0.00174 -0.03901
Te3 0.00130 -0.00054 0.00073
Te4 0.00150 0.00095 -0.00042
Te5 0.00056 0.00015 -0.00027
Te6 0.00172 0.00089 -0.00138
Er1 -0.00016 -0.00034 0.00202
Er2 -0.00339 -0.00140 0.00035
Er3 0.00150 -0.00182 -0.00031
Er4 0.00107 0.00055 -0.00146
Er5 -0.00056 -0.00059 -0.00046
Er6 -0.00124 -0.00086 0.00027

Br13 moved by -0.01500 0.00000 -0.00002; energy -204815.416002
Cl1 -0.00069 -0.00118 0.00056
Cl2 -0.00020 0.00085 0.00014
Cl3 -0.00015 -0.00051 -0.00099
Cl4 0.00046 -0.00005 0.00049
Cl5 0.00037 -0.00005 0.00102
Cl6 -0.00041 0.00020 -0.00080
Cl7 0.00137 0.00079 0.00063
Cl8 0.00121 -0.00124 0.00052
K1 0.00021 0.00005 -0.00071
K2 -0.00005 -0.00055 -0.00063
Br1 -0.00239 0.00319 0.00418
Br2 -0.00045 0.00000 0.00063
Br3 -0.00034 0.00001 0.00051
Br4 -0.00047 -0.00002 0.00064
Br5 -0.00019 -0.00005 -0.00043
Br6 0.00055 0.00001 0.00018
Br7 0.00125 -0.00095 -0.00161
Br8 -0.00054 -0.00007 0.00027
Br9 0.00014 0.00007 0.00044
Br10 0.00021 -0.00089 0.00055
Br11 -0.00052 0.00107 -0.00082
Br12 -0.00049 -0.00105 -0.00052
Br13 0.03368 -0.00099 -0.04754
Br14 -0.00092 0.00064 0.00170
Br15 0.00098 -0.00108 0.00113
Br16 0.00005 0.00041 0.00089
Br17 0.00107 0.00040 0.00079
Br18 0.00112 0.00112 0.00046
Br19 0.00068 0.00091 0.00070
Br20 0.00058 -0.00028 0.00072
Br21 0.00053 0.00021 -0.00023
Br22 -0.00455 -0.00174 0.00394
Br23 -0.00096 0.00016 0.00035
Br24 -0.00092 0.00000 0.00023
Br25 -0.00042 0.00019 -0.00092
Br26 -0.00086 0.00017 -0.00087
Br27 0.00000 0.00022 -0.00038
Br28 -0.00030 -0.00042 -0.00084
Br29 -0.00023 -0.00012 0.00193
Br30 -0.00445 -0.00122 0.00470
Br31 0.00231 0.00150 -0.00287
Br32 0.00007 -0.00041 0.00012
Br33 -0.00037 -0.00078 0.00017
Br34 -0.00039 0.00098 0.00020
Br35 -0.00018 -0.00080 -0.00028
Br36 -0.00026 0.00011 0.00013
Te1 0.00063 -0.00072 -0.00382
Te2 -0.02856 -0.00114 0.03678
Te3 0.00142 -0.00074 -0.00031
Te4 0.00122 0.00033 0.00085
Te5 0.00080 -0.00040 -0.00153
Te6 -0.00038 -0.00066 -0.00042
Er1 -0.00187 0.00064 0.00068
Er2 0.00141 0.00114 0.00240
Er3 0.00139 -0.00102 -0.00138
Er4 0.00182 0.00231 -0.00021
Er5 -0.00184 0.00058 -0.00038
Er6 -0.00116 0.00088 -0.00112

Br13 moved by 0.00302 0.01469 0.00000; energy -204815.416077
Cl1 -0.00088 -0.00086 0.00028
Cl2 -0.00185 0.00703 -0.00134
Cl3 -0.00027 -0.00038 -0.00098
Cl4 0.00054 -0.00027 0.00080
Cl5 0.00051 0.00011 0.00059
Cl6 -0.00020 0.00049 -0.00109
Cl7 0.00117 0.00112 0.00049
Cl8 0.00112 -0.00082 0.00046
K1 0.00017 0.00024 -0.00037
K2 0.00011 -0.00022 -0.00064
Br1 -0.00296 -0.00065 0.00606
Br2 -0.00038 0.00003 0.00056
Br3 -0.00046 0.00002 0.00060
Br4 -0.00052 -0.00019 0.00054
Br5 -0.00045 0.00002 0.00003
Br6 0.00034 0.00003 -0.00002
Br7 0.00088 0.00079 -0.00379
Br8 -0.00031 0.00002 -0.00015
Br9 0.00014 0.00018 0.00032
Br10 0.00010 -0.00004 0.00027
Br11 -0.00048 0.00105 -0.00063
Br12 -0.00052 -0.00103 -0.00074
Br13 -0.00648 -0.02200 0.01602
Br14 0.00013 0.00060 -0.00011
Br15 0.00105 -0.00107 0.00091
Br16 0.00021 0.00021 0.00079
Br17 -0.00035 0.00201 0.00191
Br18 0.00096 0.00098 0.00102
Br19 0.00072 0.00073 0.00046
Br20 0.00060 -0.00050 0.00072
Br21 0.00050 0.00026 -0.00060
Br22 0.00219 -0.00017 -0.00410
Br23 -0.00099 0.00011 0.00027
Br24 -0.00109 -0.00039 0.00036
Br25 -0.00099 -0.00020 -0.00094
Br26 -0.00081 0.00009 -0.00091
Br27 -0.00020 0.00040 -0.00066
Br28 -0.00007 -0.00025 -0.00052
Br29 -0.00006 -0.00002 -0.00030
Br30 0.00161 0.00019 -0.00219
Br31 -0.00151 -0.00095 0.00202
Br32 -0.00010 -0.00040 -0.00006
Br33 -0.00034 -0.00084 0.00014
Br34 -0.00036 0.00086 0.00014
Br35 0.00012 -0.00072 -0.00038
Br36 0.00016 0.00084 -0.00075
Te1 -0.00099 -0.00016 -0.00002
Te2 0.00714 0.01339 -0.01380
Te3 0.00132 -0.00061 0.00044
Te4 0.00132 0.00040 0.00015
Te5 0.00062 -0.00003 -0.00106
Te6 0.00119 0.00075 -0.00103
Er1 -0.00082 0.00010 0.00119
Er2 -0.00114 0.00031 0.00138
Er3 0.00144 -0.00173 -0.00055
Er4 0.00115 0.00126 -0.00095
Er5 -0.00079 0.00034 -0.00019
Er6 -0.00115 -0.00045 -0.00006

Br13 moved by -0.00302 -0.01469 0.00000; energy -204815.416093
Cl1 -0.00075 -0.00111 0.00044
Cl2 0.00027 -0.00534 0.00214
Cl3 -0.00027 -0.00035 -0.00090
Cl4 0.00038 0.00018 0.00065
Cl5 0.00040 -0.00003 0.00087
Cl6 -0.00035 0.00023 -0.00080
Cl7 0.00129 0.00084 0.00056
Cl8 0.00134 -0.00115 0.00058
K1 0.00019 0.00013 -0.00068
K2 0.00023 -0.00016 -0.00040
Br1 0.00202 0.00102 -0.00506
Br2 -0.00042 0.00000 0.00059
Br3 -0.00034 -0.00005 0.00055
Br4 -0.00049 -0.00020 0.00054
Br5 -0.00033 0.00002 -0.00006
Br6 0.00043 0.00007 0.00004
Br7 -0.00013 -0.00085 0.00369
Br8 -0.00047 -0.00007 0.00013
Br9 0.00018 0.00032 0.00032
Br10 0.00021 -0.00047 0.00038
Br11 -0.00054 0.00102 -0.00072
Br12 -0.00050 -0.00104 -0.00060
Br13 0.00643 0.02117 -0.01611
Br14 -0.00031 0.00058 0.00056
Br15 0.00105 -0.00107 0.00080
Br16 0.00011 0.00034 0.00077
Br17 0.00064 -0.00247 -0.00031
Br18 0.00113 0.00117 0.00068
Br19 0.00068 0.00084 0.00071
Br20 0.00078 -0.00107 0.00047
Br21 0.00052 0.00024 -0.00048
Br22 -0.00111 -0.00035 0.00295
Br23 -0.00102 0.00008 0.00031
Br24 -0.00093 0.00021 0.00022
Br25 -0.00065 0.00002 -0.00093
Br26 -0.00082 0.00010 -0.00095
Br27 -0.00006 0.00020 -0.00050
Br28 -0.00020 -0.00036 -0.00064
Br29 -0.00004 -0.00002 0.00027
Br30 -0.00179 -0.00018 0.00219
Br31 0.00138 0.00186 -0.00205
Br32 -0.00002 -0.00049 0.00005
Br33 -0.00042 -0.00096 0.00020
Br34 -0.00039 0.00093 0.00019
Br35 0.00006 -0.00071 -0.00045
Br36 0.00002 0.00056 -0.00008
Te1 -0.00048 -0.00040 -0.00140
Te2 -0.00887 -0.01302 0.01295
Te3 0.00140 -0.00066 -0.00002
Te4 0.00140 0.00089 0.00028
Te5 0.00073 -0.00021 -0.00075
Te6 0.00019 -0.00051 -0.00075
Er1 -0.00122 0.00021 0.00148
Er2 -0.00082 -0.00056 0.00136
Er3 0.00146 -0.00111 -0.00114
Er4 0.00174 0.00160 -0.00071
Er5 -0.00162 -0.00033 -0.00065
Er6 -0.00125 0.00047 -0.00079

Br13 moved by 0.00278 0.00001 0.01474; energy -204815.415453
Cl1 -0.00055 -0.00151 0.00071
Cl2 -0.00020 -0.00278 0.00036
Cl3 0.00003 -0.00080 -0.00094
Cl4 0.00038 -0.00022 0.00013
Cl5 0.00025 -0.00022 0.00131
Cl6 -0.00059 -0.00007 -0.00060
Cl7 0.00151 0.00051 0.00070
Cl8 0.00113 -0.00173 0.00060
K1 0.00019 0.00006 -0.00114
K2 0.00007 -0.00093 -0.00044
Br1 -0.00322 0.00571 -0.00012
Br2 -0.00054 -0.00005 0.00071
Br3 -0.00023 -0.00003 0.00041
Br4 -0.00040 0.00001 0.00065
Br5 0.00009 -0.00013 -0.00093
Br6 0.00082 0.00025 0.00051
Br7 0.00082 -0.00347 0.00148
Br8 -0.00076 -0.00020 0.00065
Br9 -0.00009 0.00015 0.00100
Br10 0.00029 -0.00144 0.00044
Br11 -0.00057 0.00107 -0.00106
Br12 -0.00044 -0.00108 -0.00026
Br13 0.03987 0.00568 -0.11551
Br14 -0.00138 0.00061 0.00251
Br15 0.00098 -0.00097 0.00134
Br16 -0.00010 0.00062 0.00091
Br17 0.00166 0.00232 0.00138
Br18 0.00120 0.00116 0.00016
Br19 0.00062 0.00106 0.00105
Br20 0.00069 -0.00021 0.00043
Br21 0.00038 0.00026 0.00015
Br22 -0.00302 -0.00294 -0.00429
Br23 -0.00060 0.00078 0.00030
Br24 -0.00102 0.00008 -0.00009
Br25 0.00002 0.00054 -0.00088
Br26 -0.00102 0.00035 -0.00089
Br27 0.00019 0.00010 -0.00009
Br28 -0.00058 -0.00064 -0.00117
Br29 -0.00134 0.00035 0.00451
Br30 -0.00980 -0.00264 0.00897
Br31 0.00098 0.00102 0.00317
Br32 0.00038 -0.00032 0.00042
Br33 -0.00038 -0.00068 0.00015
Br34 -0.00044 0.00113 0.00027
Br35 -0.00069 -0.00150 0.00143
Br36 -0.00051 -0.00080 0.00032
Te1 0.00060 -0.00100 -0.00507
Te2 -0.02998 -0.00454 0.09738
Te3 0.00151 -0.00088 -0.00115
Te4 0.00115 0.00026 0.00167
Te5 0.00078 -0.00135 -0.00152
Te6 -0.00163 -0.00191 -0.00012
Er1 -0.00038 -0.00058 -0.00168
Er2 0.00367 0.00404 0.00555
Er3 0.00139 -0.00036 -0.00203
Er4 0.00233 0.00344 0.00057
Er5 -0.00220 0.00231 -0.00069
Er6 -0.00130 0.00209 -0.00166

Br13 moved by -0.00278 -0.00001 -0.01474; energy -204815.415423
Cl1 -0.00108 -0.00044 0.00000
Cl2 -0.00144 0.00475 0.00033
Cl3 -0.00058 0.00008 -0.00094
Cl4 0.00054 0.00014 0.00133
Cl5 0.00067 0.00031 0.00015
Cl6 0.00005 0.00080 -0.00129
Cl7 0.00095 0.00146 0.00034
Cl8 0.00133 -0.00022 0.00045
K1 0.00017 0.00031 0.00009
K2 0.00027 0.00056 -0.00061
Br1 0.00223 -0.00536 0.00121
Br2 -0.00027 0.00008 0.00044
Br3 -0.00057 0.00000 0.00074
Br4 -0.00061 -0.00040 0.00043
Br5 -0.00088 0.00018 0.00091
Br6 -0.00006 -0.00014 -0.00050
Br7 -0.00002 0.00343 -0.00152
Br8 -0.00002 0.00015 -0.00068
Br9 0.00040 0.00035 -0.00036
Br10 0.00002 0.00094 0.00021
Br11 -0.00045 0.00101 -0.00028
Br12 -0.00058 -0.00100 -0.00108
Br13 -0.04289 -0.00708 0.12146
Br14 0.00123 0.00056 -0.00208
Br15 0.00111 -0.00117 0.00036
Br16 0.00042 -0.00008 0.00064
Br17 -0.00135 -0.00287 0.00016
Br18 0.00090 0.00098 0.00154
Br19 0.00077 0.00050 0.00013
Br20 0.00070 -0.00136 0.00076
Br21 0.00064 0.00024 -0.00124
Br22 0.00406 0.00247 0.00331
Br23 -0.00142 -0.00060 0.00028
Br24 -0.00099 -0.00027 0.00067
Br25 -0.00165 -0.00072 -0.00099
Br26 -0.00061 -0.00016 -0.00097
Br27 -0.00045 0.00050 -0.00107
Br28 0.00031 0.00004 0.00001
Br29 0.00121 -0.00038 -0.00448
Br30 0.00988 0.00273 -0.00930
Br31 -0.00109 -0.00014 -0.00335
Br32 -0.00050 -0.00058 -0.00044
Br33 -0.00038 -0.00112 0.00018
Br34 -0.00032 0.00066 0.00006
Br35 0.00088 0.00008 -0.00225
Br36 0.00070 0.00221 -0.00115
Te1 -0.00210 0.00044 0.00372
Te2 0.03115 0.00525 -0.10394
Te3 0.00121 -0.00039 0.00158
Te4 0.00157 0.00103 -0.00125
Te5 0.00058 0.00112 -0.00028
Te6 0.00299 0.00214 -0.00167
Er1 -0.00161 0.00086 0.00438
Er2 -0.00576 -0.00435 -0.00296
Er3 0.00151 -0.00249 0.00035
Er4 0.00056 -0.00061 -0.00225
Er5 -0.00019 -0.00232 -0.00014
Er6 -0.00110 -0.00210 0.00082

Br15 moved by 0.01500 0.00000 0.00002; energy -204815.416100
Cl1 -0.00082 -0.00095 0.00041
Cl2 -0.00083 0.00101 0.00034
Cl3 -0.00033 -0.00032 -0.00122
Cl4 0.00046 -0.00001 0.00035
Cl5 0.00047 0.00014 0.00084
Cl6 -0.00029 0.00038 -0.00087
Cl7 0.00128 0.00092 0.00056
Cl8 0.00120 -0.00088 0.00041
K1 0.00018 0.00023 -0.00047
K2 -0.00009 -0.00049 -0.00043
Br1 -0.00049 -0.00001 0.00057
Br2 -0.00049 -0.00038 0.00065
Br3 -0.00053 0.00014 0.00069
Br4 -0.00053 -0.00005 0.00051
Br5 -0.00039 0.00010 -0.00022
Br6 0.00100 -0.00055 0.00053
Br7 0.00046 -0.00016 0.00003
Br8 -0.00063 -0.00008 0.00025
Br9 -0.00006 0.00018 -0.00042
Br10 0.00016 -0.00031 0.00038
Br11 -0.00049 0.00130 -0.00046
Br12 -0.00054 -0.00109 -0.00059
Br13 -0.00001 -0.00060 0.00013
Br14 -0.00015 0.00066 0.00038
Br15 -0.02157 0.00277 0.01631
Br16 0.00494 -0.00212 -0.00713
Br17 0.00012 -0.00031 0.00072
Br18 0.00110 0.00105 0.00058
Br19 0.00078 0.00027 0.00003
Br20 0.00040 -0.00032 -0.00262
Br21 0.00018 0.00114 -0.00090
Br22 0.00048 -0.00028 -0.00055
Br23 -0.00220 0.00055 0.00430
Br24 -0.00100 -0.00010 0.00020
Br25 -0.00086 -0.00012 -0.00101
Br26 -0.00021 -0.00193 0.00696
Br27 -0.00008 0.00244 -0.00087
Br28 -0.00017 -0.00020 -0.00074
Br29 -0.00005 -0.00005 -0.00010
Br30 -0.00010 -0.00004 -0.00009
Br31 0.00004 0.00047 0.00008
Br32 -0.00017 -0.00045 -0.00009
Br33 -0.00023 -0.00041 0.00013
Br34 0.00162 -0.00054 0.00008
Br35 0.00006 -0.00080 -0.00056
Br36 0.00009 0.00065 -0.00035
Te1 -0.00034 -0.00062 -0.00076
Te2 -0.00097 0.00069 -0.00054
Te3 0.00250 0.00019 -0.00034
Te4 0.00122 -0.00114 0.00051
Te5 0.01580 -0.00028 -0.01640
Te6 0.00074 0.00011 -0.00020
Er1 -0.00070 0.00056 0.00194
Er2 -0.00097 -0.00003 0.00128
Er3 0.00185 -0.00155 -0.00113
Er4 0.00146 0.00128 -0.00026
Er5 -0.00096 -0.00013 -0.00022
Er6 -0.00128 0.00007 -0.00062

Br15 moved by -0.01500 0.00000 -0.00002; energy -204815.416069
Cl1 -0.00081 -0.00101 0.00031
Cl2 -0.00081 0.00095 0.00036
Cl3 -0.00021 -0.00041 -0.00067
Cl4 0.00046 -0.00007 0.00109
Cl5 0.00044 -0.00006 0.00062
Cl6 -0.00025 0.00034 -0.00101
Cl7 0.00119 0.00105 0.00049
Cl8 0.00126 -0.00108 0.00062
K1 0.00018 0.00014 -0.00058
K2 0.00044 0.00012 -0.00062
Br1 -0.00053 0.00040 0.00050
Br2 -0.00032 0.00040 0.00051
Br3 -0.00027 -0.00017 0.00045
Br4 -0.00049 -0.00034 0.00057
Br5 -0.00039 -0.00006 0.00018
Br6 -0.00025 0.00067 -0.00053
Br7 0.00031 0.00006 -0.00001
Br8 -0.00016 0.00004 -0.00027
Br9 0.00040 0.00034 0.00104
Br10 0.00015 -0.00020 0.00027
Br11 -0.00054 0.00078 -0.00089
Br12 -0.00048 -0.00099 -0.00075
Br13 -0.00014 -0.00057 0.00028
Br14 -0.00001 0.00051 0.00004
Br15 0.02351 -0.00491 -0.01434
Br16 -0.00473 0.00275 0.00890
Br17 0.00019 -0.00024 0.00083
Br18 0.00100 0.00110 0.00111
Br19 0.00062 0.00128 0.00113
Br20 0.00098 -0.00124 0.00371
Br21 0.00083 -0.00064 -0.00019
Br22 0.00054 -0.00022 -0.00054
Br23 0.00016 -0.00037 -0.00373
Br24 -0.00101 -0.00009 0.00038
Br25 -0.00077 -0.00007 -0.00086
Br26 -0.00139 0.00205 -0.00871
Br27 -0.00016 -0.00184 -0.00028
Br28 -0.00010 -0.00040 -0.00043
Br29 -0.00006 0.00002 0.00003
Br30 0.00000 0.00007 0.00001
Br31 -0.00017 0.00042 -0.00009
Br32 0.00004 -0.00044 0.00007
Br33 -0.00052 -0.00137 0.00021
Br34 -0.00237 0.00225 0.00023
Br35 0.00013 -0.00061 -0.00029
Br36 0.00010 0.00076 -0.00049
Te1 -0.00114 0.00007 -0.00061
Te2 -0.00053 -0.00013 -0.00081
Te3 0.00026 -0.00146 0.00074
Te4 0.00149 0.00238 -0.00006
Te5 -0.01421 0.00013 0.01421
Te6 0.00062 0.00012 -0.00157
Er1 -0.00134 -0.00030 0.00075
Er2 -0.00105 -0.00025 0.00141
Er3 0.00105 -0.00130 -0.00057
Er4 0.00144 0.00157 -0.00139
Er5 -0.00145 0.00014 -0.00058
Er6 -0.00112 -0.00007 -0.00023

Br15 moved by 0.00302 0.01469 0.00000; energy -204815.416069
Cl1 -0.00087 -0.00077 0.00039
Cl2 -0.00081 0.00093 0.00037
Cl3 -0.00035 -0.00030 -0.00114
Cl4 0.00041 -0.00004 0.00048
Cl5 0.00056 0.00041 0.00082
Cl6 -0.00024 0.00052 -0.00097
Cl7 0.00123 0.00110 0.00054
Cl8 0.00122 -0.00087 0.00044
K1 0.00018 0.00018 -0.00048
K2 0.00004 0.00038 -0.00099
Br1 -0.00049 0.00006 0.00061
Br2 -0.00129 0.00014 0.00188
Br3 -0.00047 0.00003 0.00057
Br4 -0.00061 0.00001 0.00045
Br5 -0.00032 0.00000 -0.00017
Br6 -0.00028 0.00034 -0.00036
Br7 0.00046 -0.00004 0.00004
Br8 -0.00069 -0.00019 0.00035
Br9 -0.00014 0.00014 -0.00005
Br10 0.00014 -0.00010 0.00027
Br11 -0.00051 0.00113 -0.00085
Br12 -0.00059 -0.00118 -0.00062
Br13 -0.00006 -0.00059 0.00029
Br14 -0.00005 0.00052 0.00015
Br15 0.00021 -0.02432 0.00894
Br16 -0.00156 -0.00054 0.00485
Br17 0.00017 -0.00026 0.00074
Br18 0.00108 0.00106 0.00065
Br19 0.00068 0.00059 0.00037
Br20 0.00047 -0.00076 -0.00264
Br21 0.00091 0.00403 -0.00171
Br22 0.00063 -0.00017 -0.00050
Br23 -0.00093 0.00077 0.00921
Br24 -0.00104 -0.00003 0.00024
Br25 -0.00083 -0.00010 -0.00100
Br26 -0.00218 0.00038 -0.00334
Br27 0.00113 0.00605 -0.00182
Br28 -0.00023 -0.00022 -0.00082
Br29 -0.00003 -0.00008 -0.00015
Br30 -0.00004 0.00006 0.00004
Br31 0.00024 0.00081 0.00029
Br32 -0.00019 -0.00042 -0.00016
Br33 -0.00023 -0.00050 0.00008
Br34 -0.00109 0.00174 0.00070
Br35 0.00004 -0.00092 -0.00052
Br36 0.00006 0.00086 -0.00046
Te1 -0.00003 -0.00042 -0.00024
Te2 -0.00125 0.00039 -0.00100
Te3 0.00194 0.00032 -0.00085
Te4 0.00113 -0.00049 0.00091
Te5 0.00399 0.01108 -0.01422
Te6 0.00069 0.00000 -0.00043
Er1 -0.00075 0.00123 0.00187
Er2 -0.00101 -0.00056 0.00139
Er3 0.00229 -0.00225 -0.00116
Er4 0.00152 0.00138 -0.00036
Er5 -0.00094 -0.00002 -0.00059
Er6 -0.00132 -0.00049 -0.00037

Br15 moved by -0.00302 -0.01469 0.00000; energy -204815.416096
Cl1 -0.00076 -0.00119 0.00033
Cl2 -0.00083 0.00103 0.00033
Cl3 -0.00019 -0.00043 -0.00075
Cl4 0.00052 -0.00004 0.00096
Cl5 0.00035 -0.00033 0.00064
Cl6 -0.00030 0.00021 -0.00091
Cl7 0.00124 0.00087 0.00051
Cl8 0.00124 -0.00110 0.00060
K1 0.00018 0.00019 -0.00057
K2 0.00030 -0.00075 -0.00006
Br1 -0.00052 0.00032 0.00046
Br2 0.00051 -0.00010 -0.00076
Br3 -0.00033 -0.00006 0.00058
Br4 -0.00041 -0.00039 0.00063
Br5 -0.00046 0.00004 0.00013
Br6 0.00104 -0.00022 0.00038
Br7 0.00031 -0.00006 -0.00001
Br8 -0.00009 0.00015 -0.00038
Br9 0.00047 0.00039 0.00067
Br10 0.00017 -0.00041 0.00037
Br11 -0.00051 0.00095 -0.00050
Br12 -0.00043 -0.00090 -0.00072
Br13 -0.00010 -0.00058 0.00012
Br14 -0.00011 0.00066 0.00027
Br15 0.00176 0.02195 -0.00673
Br16 0.00188 0.00104 -0.00330
Br17 0.00014 -0.00028 0.00082
Br18 0.00101 0.00109 0.00105
Br19 0.00072 0.00098 0.00079
Br20 0.00091 -0.00081 0.00376
Br21 0.00014 -0.00335 0.00057
Br22 0.00039 -0.00033 -0.00059
Br23 -0.00103 -0.00051 -0.00848
Br24 -0.00098 -0.00015 0.00034
Br25 -0.00080 -0.00009 -0.00086
Br26 0.00055 -0.00017 0.00149
Br27 -0.00145 -0.00567 0.00073
Br28 -0.00004 -0.00039 -0.00035
Br29 -0.00008 0.00005 0.00008
Br30 -0.00006 -0.00003 -0.00012
Br31 -0.00037 0.00008 -0.00030
Br32 0.00006 -0.00047 0.00014
Br33 -0.00052 -0.00128 0.00025
Br34 0.00033 0.00004 -0.00038
Br35 0.00016 -0.00049 -0.00032
Br36 0.00012 0.00055 -0.00038
Te1 -0.00145 -0.00015 -0.00113
Te2 -0.00026 0.00016 -0.00035
Te3 0.00075 -0.00160 0.00131
Te4 0.00158 0.00174 -0.00046
Te5 -0.00251 -0.01112 0.01185
Te6 0.00066 0.00023 -0.00135
Er1 -0.00126 -0.00096 0.00082
Er2 -0.00101 0.00027 0.00130
Er3 0.00059 -0.00059 -0.00052
Er4 0.00137 0.00147 -0.00130
Er5 -0.00146 0.00003 -0.00022
Er6 -0.00107 0.00049 -0.00048

Br15 moved by 0.00278 0.00001 0.01474; energy -204815.415203
Cl1 -0.00118 -0.00089 -0.00012
Cl2 -0.00033 0.00120 0.00108
Cl3 -0.00054 -0.00027 0.00025
Cl4 0.00003 0.00006 0.00288
Cl5 0.00063 0.00012 0.00009
Cl6 -0.00012 0.00044 -0.00178
Cl7 0.00094 0.00054 -0.00011
Cl8 0.00168 -0.00101 0.00131
K1 0.00016 0.00011 -0.00095
K2 -0.00019 -0.00056 -0.00061
Br1 -0.00054 0.00085 0.00031
Br2 0.00021 0.00190 0.00130
Br3 -0.00009 -0.00034 0.00077
Br4 -0.00058 -0.00094 0.00053
Br5 -0.00088 0.00002 0.00136
Br6 0.00127 -0.00165 0.00059
Br7 0.00012 0.00041 -0.00011
Br8 0.00036 0.00045 -0.00090
Br9 -0.00123 -0.00072 0.00572
Br10 0.00017 -0.00002 -0.00005
Br11 -0.00062 0.00084 0.00014
Br12 -0.00026 -0.00072 -0.00030
Br13 -0.00034 -0.00048 0.00074
Br14 0.00029 0.00051 -0.00052
Br15 0.01276 0.00453 -0.14739
Br16 -0.00466 0.00368 0.00010
Br17 0.00026 -0.00016 0.00107
Br18 0.00079 0.00122 0.00223
Br19 0.00044 0.00219 0.00244
Br20 0.00102 -0.00239 0.01176
Br21 0.00122 -0.00078 0.00024
Br22 0.00098 0.00006 -0.00044
Br23 0.00174 0.00671 0.00855
Br24 -0.00090 -0.00022 0.00063
Br25 -0.00056 0.00000 -0.00058
Br26 0.00418 -0.00411 0.00416
Br27 -0.00108 -0.00040 -0.00179
Br28 0.00042 -0.00050 0.00074
Br29 0.00036 -0.00030 0.00029
Br30 -0.00004 0.00012 -0.00009
Br31 0.00044 0.00129 0.00056
Br32 0.00022 -0.00089 0.00029
Br33 -0.00119 -0.00312 0.00062
Br34 0.00060 0.00386 0.00115
Br35 -0.00011 -0.00045 0.00059
Br36 0.00016 0.00095 -0.00094
Te1 -0.00190 0.00225 -0.00006
Te2 -0.00122 -0.00153 -0.00166
Te3 0.00057 -0.00643 -0.00100
Te4 0.00260 0.00677 -0.00351
Te5 -0.01547 -0.01065 0.11849
Te6 0.00042 0.00025 -0.00408
Er1 -0.00132 0.00096 -0.00095
Er2 -0.00078 -0.00102 0.00214
Er3 0.00185 -0.00218 0.00159
Er4 0.00113 0.00099 -0.00421
Er5 -0.00060 -0.00059 -0.00375
Er6 -0.00123 0.00006 0.00118

Br15 moved by -0.00278 -0.00001 -0.01474; energy -204815.415211
Cl1 -0.00046 -0.00106 0.00083
Cl2 -0.00130 0.00076 -0.00036
Cl3 -0.00001 -0.00046 -0.00212
Cl4 0.00088 -0.00014 -0.00141
Cl5 0.00029 -0.00004 0.00136
Cl6 -0.00042 0.00029 -0.00012
Cl7 0.00152 0.00142 0.00115
Cl8 0.00078 -0.00095 -0.00025
K1 0.00020 0.00026 -0.00011
K2 0.00053 0.00018 -0.00044
Br1 -0.00047 -0.00046 0.00076
Br2 -0.00105 -0.00192 -0.00018
Br3 -0.00071 0.00031 0.00038
Br4 -0.00044 0.00054 0.00055
Br5 0.00010 0.00002 -0.00138
Br6 -0.00052 0.00177 -0.00057
Br7 0.00064 -0.00050 0.00014
Br8 -0.00114 -0.00049 0.00087
Br9 0.00160 0.00128 -0.00524
Br10 0.00015 -0.00048 0.00069
Br11 -0.00040 0.00124 -0.00147
Br12 -0.00076 -0.00135 -0.00104
Br13 0.00018 -0.00070 -0.00032
Br14 -0.00045 0.00066 0.00094
Br15 -0.00936 -0.00631 0.14093
Br16 0.00492 -0.00310 0.00143
Br17 0.00006 -0.00038 0.00049
Br18 0.00130 0.00093 -0.00052
Br19 0.00095 -0.00061 -0.00126
Br20 0.00036 0.00079 -0.01029
Br21 -0.00019 0.00125 -0.00131
Br22 0.00005 -0.00056 -0.00064
Br23 -0.00368 -0.00633 -0.00772
Br24 -0.00111 0.00003 -0.00004
Br25 -0.00107 -0.00018 -0.00129
Br26 -0.00569 0.00416 -0.00582
Br27 0.00082 0.00105 0.00062
Br28 -0.00068 -0.00011 -0.00189
Br29 -0.00046 0.00027 -0.00035
Br30 -0.00006 -0.00009 0.00002
Br31 -0.00056 -0.00038 -0.00056
Br32 -0.00034 0.00000 -0.00030
Br33 0.00042 0.00130 -0.00028
Br34 -0.00140 -0.00201 -0.00082
Br35 0.00030 -0.00096 -0.00142
Br36 0.00003 0.00046 0.00009
Te1 0.00037 -0.00279 -0.00131
Te2 -0.00029 0.00206 0.00030
Te3 0.00219 0.00510 0.00139
Te4 0.00013 -0.00541 0.00391
Te5 0.01539 0.00990 -0.11258
Te6 0.00094 -0.00001 0.00226
Er1 -0.00069 -0.00066 0.00362
Er2 -0.00124 0.00072 0.00057
Er3 0.00107 -0.00069 -0.00326
Er4 0.00176 0.00185 0.00251
Er5 -0.00179 0.00057 0.00287
Er6 -0.00117 -0.00006 -0.00201

Br16 moved by 0.01500 0.00000 0.00002; energy -204815.415625
Cl1 -0.00078 -0.00169 0.00028
Cl2 -0.00072 0.00127 0.00041
Cl3 -0.00040 -0.00017 -0.00082
Cl4 0.00033 0.00015 0.00096
Cl5 0.00023 -0.00039 0.00066
Cl6 -0.00045 0.00005 -0.00091
Cl7 0.00129 0.00000 0.00042
Cl8 0.00132 -0.00076 0.00055
K1 0.00015 0.00053 -0.00059
K2 0.00036 -0.00095 -0.00329
Br1 -0.00044 -0.00002 0.00033
Br2 -0.00040 -0.00011 0.00053
Br3 -0.00036 0.00011 0.00075
Br4 -0.00084 -0.00084 0.00074
Br5 -0.00070 0.00042 0.00002
Br6 0.00060 -0.00041 0.00048
Br7 0.00034 -0.00025 -0.00006
Br8 -0.00034 -0.00024 -0.00021
Br9 0.00035 0.00080 0.00041
Br10 0.00021 -0.00077 0.00048
Br11 -0.00045 0.00168 0.00029
Br12 -0.00062 -0.00105 -0.00094
Br13 0.00003 -0.00056 -0.00008
Br14 -0.00099 0.00089 0.00192
Br15 0.00594 -0.00387 -0.00499
Br16 -0.08450 0.03574 -0.00181
Br17 -0.00001 -0.00047 0.00079
Br18 0.00101 0.00105 0.00096
Br19 0.00073 0.00040 0.00046
Br20 0.00038 -0.00019 0.00262
Br21 0.00023 0.00034 -0.00039
Br22 0.00042 -0.00033 -0.00063
Br23 0.02433 0.00232 0.00359
Br24 -0.00087 -0.00037 0.00028
Br25 -0.00100 -0.00029 -0.00092
Br26 0.01928 -0.00157 -0.00018
Br27 -0.00005 -0.00073 -0.00119
Br28 0.00023 -0.00020 -0.00009
Br29 -0.00037 0.00006 0.00049
Br30 -0.00035 -0.00030 -0.00067
Br31 -0.00004 0.00040 0.00007
Br32 0.00022 -0.00052 0.00027
Br33 -0.00049 -0.00122 0.00046
Br34 -0.00070 0.00045 -0.00007
Br35 0.00014 -0.00034 -0.00008
Br36 0.00017 0.00019 -0.00035
Te1 0.00047 0.00057 -0.00324
Te2 -0.00119 0.00058 0.00024
Te3 0.00184 0.00007 0.00125
Te4 0.00142 0.00044 -0.00166
Te5 0.03598 -0.03298 0.00456
Te6 0.00088 0.00079 -0.00097
Er1 -0.00156 -0.00044 0.00042
Er2 -0.00050 0.00073 0.00156
Er3 0.00153 0.00034 -0.00063
Er4 0.00126 0.00075 -0.00121
Er5 -0.00117 -0.00079 -0.00073
Er6 -0.00132 0.00169 -0.00054

Br16 moved by -0.01500 0.00000 -0.00002; energy -204815.415635
Cl1 -0.00085 -0.00028 0.00043
Cl2 -0.00091 0.00069 0.00030
Cl3 -0.00015 -0.00055 -0.00106
Cl4 0.00058 -0.00023 0.00050
Cl5 0.00068 0.00047 0.00080
Cl6 -0.00010 0.00067 -0.00098
Cl7 0.00118 0.00196 0.00063
Cl8 0.00115 -0.00119 0.00049
K1 0.00021 -0.00015 -0.00047
K2 -0.00004 0.00055 0.00233
Br1 -0.00057 0.00041 0.00074
Br2 -0.00041 0.00014 0.00062
Br3 -0.00044 -0.00014 0.00040
Br4 -0.00017 0.00045 0.00033
Br5 -0.00008 -0.00038 -0.00004
Br6 0.00017 0.00051 -0.00045
Br7 0.00043 0.00015 0.00008
Br8 -0.00044 0.00019 0.00018
Br9 -0.00003 -0.00029 0.00024
Br10 0.00011 0.00026 0.00017
Br11 -0.00058 0.00041 -0.00164
Br12 -0.00040 -0.00103 -0.00041
Br13 -0.00019 -0.00061 0.00049
Br14 0.00082 0.00026 -0.00148
Br15 -0.00372 0.00163 0.00657
Br16 0.08185 -0.03298 0.00284
Br17 0.00032 -0.00008 0.00077
Br18 0.00108 0.00109 0.00074
Br19 0.00067 0.00116 0.00071
Br20 0.00100 -0.00137 -0.00143
Br21 0.00079 0.00015 -0.00069
Br22 0.00061 -0.00017 -0.00045
Br23 -0.02601 -0.00197 -0.00280
Br24 -0.00114 0.00018 0.00030
Br25 -0.00064 0.00010 -0.00094
Br26 -0.02070 0.00158 -0.00164
Br27 -0.00021 0.00132 0.00002
Br28 -0.00049 -0.00040 -0.00107
Br29 0.00027 -0.00009 -0.00056
Br30 0.00024 0.00033 0.00058
Br31 -0.00009 0.00050 -0.00008
Br32 -0.00035 -0.00037 -0.00028
Br33 -0.00026 -0.00058 -0.00012
Br34 -0.00006 0.00134 0.00040
Br35 0.00005 -0.00107 -0.00075
Br36 0.00002 0.00121 -0.00049
Te1 -0.00195 -0.00111 0.00185
Te2 -0.00033 -0.00004 -0.00159
Te3 0.00089 -0.00134 -0.00080
Te4 0.00129 0.00083 0.00208
Te5 -0.03228 0.03071 -0.00605
Te6 0.00048 -0.00055 -0.00082
Er1 -0.00046 0.00072 0.00227
Er2 -0.00151 -0.00101 0.00113
Er3 0.00136 -0.00317 -0.00105
Er4 0.00163 0.00209 -0.00047
Er5 -0.00123 0.00077 -0.00012
Er6 -0.00108 -0.00166 -0.00030

Br16 moved by 0.00302 0.01469 0.00000; energy -204815.416034
Cl1 -0.00084 -0.00040 0.00042
Cl2 -0.00092 0.00069 0.00028
Cl3 -0.00014 -0.00054 -0.00108
Cl4 0.00059 -0.00022 0.00051
Cl5 0.00064 0.00039 0.00080
Cl6 -0.00011 0.00065 -0.00095
Cl7 0.00115 0.00185 0.00062
Cl8 0.00114 -0.00118 0.00045
K1 0.00020 -0.00011 -0.00047
K2 0.00244 0.00251 -0.00568
Br1 -0.00054 0.00024 0.00064
Br2 -0.00048 0.00004 0.00062
Br3 -0.00042 -0.00014 0.00041
Br4 -0.00017 0.00035 0.00035
Br5 -0.00014 -0.00018 -0.00031
Br6 0.00018 0.00034 -0.00042
Br7 0.00045 0.00013 0.00009
Br8 -0.00042 0.00017 0.00014
Br9 0.00002 -0.00019 0.00022
Br10 0.00012 0.00025 0.00017
Br11 -0.00051 0.00032 -0.00119
Br12 -0.00042 -0.00100 -0.00038
Br13 -0.00019 -0.00062 0.00052
Br14 0.00040 0.00308 -0.00219
Br15 -0.00038 -0.00191 0.00352
Br16 0.01685 -0.03361 0.00932
Br17 0.00031 -0.00009 0.00077
Br18 0.00108 0.00109 0.00076
Br19 0.00067 0.00113 0.00071
Br20 0.00099 -0.00144 -0.00068
Br21 0.00046 0.00011 -0.00054
Br22 0.00065 -0.00016 -0.00043
Br23 0.00415 -0.00700 0.00223
Br24 -0.00113 0.00016 0.00030
Br25 -0.00065 0.00008 -0.00094
Br26 -0.00571 0.00781 -0.00210
Br27 0.00006 0.00071 -0.00012
Br28 -0.00042 -0.00037 -0.00102
Br29 0.00015 -0.00008 -0.00042
Br30 0.00029 0.00048 0.00065
Br31 -0.00001 0.00058 -0.00007
Br32 -0.00036 -0.00039 -0.00033
Br33 -0.00030 -0.00066 -0.00009
Br34 -0.00044 0.00127 0.00017
Br35 0.00007 -0.00102 -0.00072
Br36 0.00003 0.00115 -0.00053
Te1 -0.00163 -0.00081 0.00145
Te2 -0.00060 0.00013 -0.00174
Te3 0.00129 -0.00132 -0.00074
Te4 0.00142 0.00084 0.00188
Te5 -0.01758 0.02946 -0.00558
Te6 0.00049 -0.00051 -0.00083
Er1 -0.00069 0.00069 0.00216
Er2 -0.00153 -0.00110 0.00116
Er3 0.00130 -0.00291 -0.00110
Er4 0.00150 0.00206 -0.00031
Er5 -0.00125 0.00073 -0.00007
Er6 -0.00110 -0.00152 -0.00031

Br16 moved by -0.00302 -0.01469 0.00000; energy -204815.416027
Cl1 -0.00079 -0.00155 0.00030
Cl2 -0.00072 0.00126 0.00043
Cl3 -0.00040 -0.00019 -0.00080
Cl4 0.00033 0.00014 0.00095
Cl5 0.00028 -0.00030 0.00066
Cl6 -0.00043 0.00008 -0.00094
Cl7 0.00131 0.00013 0.00042
Cl8 0.00133 -0.00079 0.00060
K1 0.00016 0.00048 -0.00058
K2 -0.00210 -0.00283 0.00468
Br1 -0.00048 0.00015 0.00043
Br2 -0.00033 -0.00001 0.00053
Br3 -0.00038 0.00011 0.00073
Br4 -0.00084 -0.00073 0.00073
Br5 -0.00064 0.00022 0.00027
Br6 0.00058 -0.00024 0.00043
Br7 0.00031 -0.00023 -0.00006
Br8 -0.00036 -0.00020 -0.00017
Br9 0.00029 0.00068 0.00043
Br10 0.00020 -0.00075 0.00047
Br11 -0.00052 0.00176 -0.00017
Br12 -0.00060 -0.00108 -0.00096
Br13 0.00003 -0.00055 -0.00010
Br14 -0.00056 -0.00180 0.00254
Br15 0.00245 -0.00020 -0.00180
Br16 -0.01697 0.03404 -0.00789
Br17 0.00000 -0.00045 0.00078
Br18 0.00102 0.00106 0.00095
Br19 0.00073 0.00045 0.00047
Br20 0.00039 -0.00013 0.00186
Br21 0.00056 0.00038 -0.00054
Br22 0.00037 -0.00034 -0.00066
Br23 -0.00608 0.00720 -0.00163
Br24 -0.00089 -0.00035 0.00029
Br25 -0.00098 -0.00027 -0.00092
Br26 0.00396 -0.00781 0.00027
Br27 -0.00032 -0.00009 -0.00103
Br28 0.00015 -0.00024 -0.00014
Br29 -0.00025 0.00004 0.00034
Br30 -0.00039 -0.00043 -0.00071
Br31 -0.00012 0.00031 0.00006
Br32 0.00023 -0.00050 0.00031
Br33 -0.00046 -0.00113 0.00042
Br34 -0.00033 0.00053 0.00016
Br35 0.00012 -0.00039 -0.00012
Br36 0.00016 0.00026 -0.00031
Te1 0.00011 0.00026 -0.00278
Te2 -0.00090 0.00042 0.00037
Te3 0.00143 0.00002 0.00115
Te4 0.00131 0.00045 -0.00144
Te5 0.01946 -0.02962 0.00386
Te6 0.00086 0.00073 -0.00096
Er1 -0.00133 -0.00039 0.00055
Er2 -0.00050 0.00081 0.00153
Er3 0.00160 0.00004 -0.00058
Er4 0.00139 0.00080 -0.00136
Er5 -0.00115 -0.00073 -0.00077
Er6 -0.00130 0.00151 -0.00053

Br16 moved by 0.00278 0.00001 0.01474; energy -204815.416067
Cl1 -0.00089 -0.00119 0.00022
Cl2 -0.00068 0.00110 0.00055
Cl3 -0.00039 -0.00026 -0.00064
Cl4 0.00034 0.00004 0.00098
Cl5 0.00042 -0.00007 0.00056
Cl6 -0.00029 0.00028 -0.00112
Cl7 0.00118 0.00066 0.00036
Cl8 0.00137 -0.00090 0.00073
K1 0.00016 0.00029 -0.00064
K2 -0.00428 -0.00373 0.00959
Br1 -0.00060 0.00060 0.00046
Br2 -0.00041 0.00005 0.00053
Br3 -0.00027 -0.00008 0.00064
Br4 -0.00073 -0.00062 0.00062
Br5 -0.00054 -0.00005 0.00061
Br6 0.00062 -0.00070 0.00114
Br7 0.00030 0.00005 -0.00003
Br8 -0.00024 -0.00001 -0.00024
Br9 0.00020 0.00047 0.00049
Br10 0.00018 -0.00028 0.00025
Br11 -0.00041 0.00130 -0.00023
Br12 -0.00052 -0.00093 -0.00065
Br13 -0.00017 -0.00055 0.00031
Br14 -0.00026 -0.00047 0.00114
Br15 -0.00588 0.00411 0.00057
Br16 -0.01745 0.01581 -0.02283
Br17 0.00013 -0.00030 0.00084
Br18 0.00099 0.00110 0.00117
Br19 0.00064 0.00095 0.00096
Br20 0.00144 -0.00182 -0.00010
Br21 0.00052 0.00043 -0.00051
Br22 0.00059 -0.00018 -0.00054
Br23 0.00633 0.00132 -0.00056
Br24 -0.00094 -0.00020 0.00036
Br25 -0.00082 -0.00014 -0.00086
Br26 0.00454 -0.00145 -0.00130
Br27 -0.00026 -0.00003 -0.00109
Br28 0.00004 -0.00033 -0.00019
Br29 -0.00008 -0.00006 0.00025
Br30 -0.00001 0.00019 -0.00001
Br31 -0.00004 0.00052 -0.00005
Br32 0.00009 -0.00055 0.00015
Br33 -0.00048 -0.00127 0.00033
Br34 -0.00066 0.00128 0.00016
Br35 0.00009 -0.00052 -0.00004
Br36 0.00016 0.00062 -0.00057
Te1 -0.00014 0.00067 -0.00168
Te2 -0.00059 -0.00042 -0.00086
Te3 0.00171 -0.00157 0.00028
Te4 0.00131 0.00134 -0.00099
Te5 0.01586 -0.01493 0.01427
Te6 0.00069 0.00034 -0.00160
Er1 -0.00150 0.00015 0.00053
Er2 -0.00100 -0.00021 0.00161
Er3 0.00153 -0.00100 -0.00028
Er4 0.00158 0.00107 -0.00179
Er5 -0.00121 -0.00040 -0.00121
Er6 -0.00122 0.00047 -0.00004

Br16 moved by -0.00278 -0.00001 -0.01474; energy -204815.416044
Cl1 -0.00074 -0.00076 0.00050
Cl2 -0.00095 0.00085 0.00016
Cl3 -0.00015 -0.00047 -0.00124
Cl4 0.00058 -0.00013 0.00048
Cl5 0.00049 0.00016 0.00090
Cl6 -0.00025 0.00045 -0.00076
Cl7 0.00129 0.00132 0.00068
Cl8 0.00109 -0.00106 0.00031
K1 0.00020 0.00007 -0.00041
K2 0.00438 0.00321 -0.01021
Br1 -0.00041 -0.00021 0.00060
Br2 -0.00039 -0.00002 0.00062
Br3 -0.00053 0.00004 0.00051
Br4 -0.00028 0.00024 0.00046
Br5 -0.00024 0.00009 -0.00065
Br6 0.00014 0.00083 -0.00119
Br7 0.00047 -0.00015 0.00006
Br8 -0.00055 -0.00003 0.00022
Br9 0.00011 0.00002 0.00016
Br10 0.00013 -0.00022 0.00039
Br11 -0.00061 0.00077 -0.00112
Br12 -0.00050 -0.00115 -0.00069
Br13 0.00001 -0.00062 0.00011
Br14 0.00011 0.00165 -0.00072
Br15 0.00808 -0.00628 0.00107
Br16 0.01783 -0.01506 0.02429
Br17 0.00018 -0.00024 0.00071
Br18 0.00111 0.00105 0.00053
Br19 0.00076 0.00062 0.00021
Br20 -0.00001 0.00020 0.00130
Br21 0.00050 0.00007 -0.00058
Br22 0.00044 -0.00032 -0.00054
Br23 -0.00834 -0.00117 0.00108
Br24 -0.00107 0.00002 0.00022
Br25 -0.00081 -0.00005 -0.00101
Br26 -0.00627 0.00170 -0.00056
Br27 0.00000 0.00064 -0.00007
Br28 -0.00031 -0.00028 -0.00098
Br29 -0.00002 0.00003 -0.00033
Br30 -0.00009 -0.00015 -0.00006
Br31 -0.00009 0.00037 0.00004
Br32 -0.00022 -0.00034 -0.00016
Br33 -0.00027 -0.00052 0.00000
Br34 -0.00009 0.00051 0.00018
Br35 0.00010 -0.00089 -0.00081
Br36 0.00003 0.00079 -0.00027
Te1 -0.00137 -0.00124 0.00034
Te2 -0.00091 0.00096 -0.00049
Te3 0.00101 0.00030 0.00014
Te4 0.00142 -0.00004 0.00144
Te5 -0.01439 0.01466 -0.01623
Te6 0.00067 -0.00012 -0.00019
Er1 -0.00051 0.00013 0.00217
Er2 -0.00102 -0.00007 0.00108
Er3 0.00137 -0.00186 -0.00141
Er4 0.00132 0.00178 0.00012
Er5 -0.00119 0.00040 0.00037
Er6 -0.00118 -0.00048 -0.00080

Br19 moved by 0.01500 0.00000 0.00002; energy -204815.416067
Cl1 -0.00087 -0.00087 0.00035
Cl2 -0.00079 0.00093 0.00041
Cl3 -0.00033 -0.00048 -0.00072
Cl4 0.00047 -0.00005 0.00080
Cl5 0.00025 0.00009 0.00123
Cl6 -0.00015 0.00047 -0.00100
Cl7 0.00118 0.00109 0.00057
Cl8 0.00145 -0.00107 0.00077
K1 0.00648 -0.00031 -0.00122
K2 0.00018 -0.00016 -0.00044
Br1 -0.00049 0.00012 0.00052
Br2 -0.00132 0.00237 0.00161
Br3 -0.00038 0.00001 0.00057
Br4 0.00056 0.00137 0.00038
Br5 -0.00043 0.00005 0.00004
Br6 0.00067 0.00016 0.00013
Br7 0.00039 -0.00007 0.00001
Br8 0.00170 0.00013 -0.00044
Br9 0.00013 0.00009 0.00037
Br10 0.00015 -0.00023 0.00035
Br11 -0.00056 0.00108 -0.00080
Br12 0.00374 -0.01037 0.00054
Br13 -0.00006 -0.00057 0.00013
Br14 0.00003 0.00070 0.00019
Br15 0.00113 -0.00111 0.00058
Br16 0.00019 0.00023 0.00071
Br17 -0.00014 -0.00063 0.00156
Br18 0.00074 0.00125 0.00129
Br19 -0.02561 0.01156 0.00361
Br20 0.00072 -0.00070 0.00038
Br21 0.00070 0.00016 -0.00044
Br22 0.00040 -0.00030 -0.00064
Br23 -0.00106 0.00001 0.00025
Br24 -0.00054 -0.00232 -0.00344
Br25 0.00015 0.00108 -0.00513
Br26 -0.00082 0.00004 -0.00099
Br27 -0.00065 0.00038 -0.00138
Br28 -0.00014 -0.00012 -0.00060
Br29 -0.00009 -0.00011 0.00009
Br30 -0.00006 0.00000 -0.00010
Br31 -0.00014 0.00039 -0.00007
Br32 0.00024 -0.00087 0.00014
Br33 -0.00025 -0.00062 0.00007
Br34 0.00027 -0.00117 -0.00020
Br35 0.00006 -0.00083 -0.00040
Br36 0.00010 0.00070 -0.00044
Te1 -0.00162 -0.00036 -0.00167
Te2 -0.00059 0.00047 -0.00049
Te3 0.00778 -0.00192 -0.00001
Te4 0.00128 0.00018 0.00050
Te5 0.00069 0.00010 -0.00040
Te6 0.00679 0.00032 0.00341
Er1 -0.00098 0.00073 0.00125
Er2 -0.00104 -0.00016 0.00149
Er3 0.00147 -0.00230 -0.00088
Er4 0.00142 0.00121 -0.00117
Er5 -0.00127 0.00032 -0.00066
Er6 -0.00110 -0.00013 -0.00060

Br19 moved by -0.01500 0.00000 -0.00002; energy -204815.416047
Cl1 -0.00076 -0.00109 0.00037
Cl2 -0.00084 0.00103 0.00030
Cl3 -0.00021 -0.00025 -0.00116
Cl4 0.00045 -0.00003 0.00066
Cl5 0.00066 0.00000 0.00023
Cl6 -0.00040 0.00025 -0.00087
Cl7 0.00129 0.00088 0.00048
Cl8 0.00101 -0.00089 0.00028
K1 -0.00599 0.00056 0.00008
K2 0.00016 -0.00022 -0.00061
Br1 -0.00052 0.00027 0.00055
Br2 0.00052 -0.00232 -0.00047
Br3 -0.00042 -0.00004 0.00058
Br4 -0.00159 -0.00179 0.00070
Br5 -0.00036 -0.00001 -0.00007
Br6 0.00009 -0.00007 -0.00012
Br7 0.00038 -0.00003 0.00001
Br8 -0.00248 -0.00014 0.00048
Br9 0.00019 0.00040 0.00028
Br10 0.00016 -0.00027 0.00030
Br11 -0.00046 0.00100 -0.00055
Br12 -0.00480 0.00848 -0.00193
Br13 -0.00010 -0.00060 0.00029
Br14 -0.00020 0.00047 0.00024
Br15 0.00097 -0.00103 0.00112
Br16 0.00013 0.00031 0.00084
Br17 0.00047 0.00010 -0.00004
Br18 0.00133 0.00092 0.00048
Br19 0.02684 -0.01006 -0.00231
Br20 0.00066 -0.00087 0.00080
Br21 0.00033 0.00033 -0.00065
Br22 0.00063 -0.00020 -0.00045
Br23 -0.00096 0.00017 0.00033
Br24 -0.00149 0.00212 0.00399
Br25 -0.00176 -0.00123 0.00318
Br26 -0.00081 0.00014 -0.00087
Br27 0.00038 0.00023 0.00021
Br28 -0.00013 -0.00049 -0.00056
Br29 -0.00001 0.00007 -0.00016
Br30 -0.00004 0.00003 0.00003
Br31 0.00001 0.00050 0.00006
Br32 -0.00036 -0.00004 -0.00015
Br33 -0.00050 -0.00118 0.00026
Br34 -0.00101 0.00291 0.00053
Br35 0.00013 -0.00058 -0.00044
Br36 0.00009 0.00070 -0.00039
Te1 0.00012 -0.00017 0.00031
Te2 -0.00091 0.00007 -0.00087
Te3 -0.00508 0.00070 0.00047
Te4 0.00143 0.00111 -0.00007
Te5 0.00066 -0.00033 -0.00139
Te6 -0.00538 -0.00017 -0.00518
Er1 -0.00104 -0.00043 0.00145
Er2 -0.00098 -0.00013 0.00120
Er3 0.00143 -0.00056 -0.00082
Er4 0.00147 0.00164 -0.00051
Er5 -0.00113 -0.00033 -0.00018
Er6 -0.00130 0.00014 -0.00026

Br19 moved by 0.00302 0.01469 0.00000; energy -204815.416011
Cl1 -0.00052 -0.00175 0.00055
Cl2 -0.00088 0.00132 0.00021
Cl3 -0.00045 -0.00005 -0.00150
Cl4 0.00037 0.00010 0.00055
Cl5 -0.00008 -0.00075 0.00006
Cl6 -0.00062 -0.00012 -0.00064
Cl7 0.00151 0.00047 0.00076
Cl8 0.00099 -0.00052 0.00006
K1 0.00109 0.00190 0.00031
K2 0.00013 -0.00041 -0.00085
Br1 -0.00060 0.00060 0.00057
Br2 0.00120 0.00405 0.00124
Br3 -0.00034 -0.00009 0.00055
Br4 0.00135 0.00426 0.00049
Br5 -0.00035 0.00001 -0.00013
Br6 0.00118 0.00172 0.00033
Br7 0.00037 0.00016 0.00008
Br8 -0.00148 -0.00168 0.00058
Br9 0.00055 0.00141 0.00037
Br10 0.00001 -0.00042 0.00077
Br11 -0.00035 0.00099 -0.00036
Br12 -0.00776 0.00644 -0.00288
Br13 -0.00020 -0.00061 0.00050
Br14 0.00043 0.00099 -0.00046
Br15 0.00057 -0.00117 0.00230
Br16 -0.00021 0.00068 0.00100
Br17 -0.00048 -0.00111 0.00203
Br18 0.00052 0.00105 0.00265
Br19 0.00621 -0.03537 0.00218
Br20 0.00061 -0.00094 0.00136
Br21 -0.00025 0.00071 -0.00061
Br22 0.00087 -0.00010 -0.00026
Br23 -0.00073 0.00065 0.00058
Br24 -0.00354 0.00260 0.00741
Br25 -0.00170 -0.00112 -0.00368
Br26 -0.00100 0.00039 -0.00070
Br27 0.00149 -0.00048 0.00134
Br28 -0.00019 -0.00093 -0.00052
Br29 -0.00044 0.00030 -0.00002
Br30 -0.00007 0.00005 0.00014
Br31 0.00021 0.00068 0.00023
Br32 -0.00037 0.00048 -0.00022
Br33 -0.00047 -0.00138 0.00028
Br34 -0.00317 0.00893 0.00100
Br35 0.00021 0.00002 -0.00019
Br36 0.00011 0.00042 -0.00023
Te1 -0.00081 -0.00449 -0.00095
Te2 -0.00110 -0.00073 -0.00142
Te3 0.00261 0.00410 0.00177
Te4 0.00128 0.00163 -0.00058
Te5 0.00106 -0.00131 -0.00333
Te6 0.00475 0.00824 -0.01166
Er1 -0.00132 -0.00226 0.00071
Er2 -0.00096 -0.00011 0.00086
Er3 0.00140 0.00140 -0.00217
Er4 0.00170 0.00140 0.00020
Er5 -0.00110 -0.00161 0.00015
Er6 -0.00123 0.00134 -0.00082

Br19 moved by -0.00302 -0.01469 0.00000; energy -204815.415986
Cl1 -0.00111 -0.00021 0.00017
Cl2 -0.00075 0.00064 0.00049
Cl3 -0.00010 -0.00068 -0.00039
Cl4 0.00055 -0.00018 0.00091
Cl5 0.00099 0.00083 0.00140
Cl6 0.00008 0.00084 -0.00123
Cl7 0.00096 0.00149 0.00029
Cl8 0.00147 -0.00144 0.00098
K1 -0.00076 -0.00154 -0.00134
K2 0.00022 0.00003 -0.00021
Br1 -0.00042 -0.00020 0.00050
Br2 -0.00195 -0.00384 -0.00006
Br3 -0.00046 0.00006 0.00060
Br4 -0.00243 -0.00474 0.00063
Br5 -0.00044 0.00002 0.00010
Br6 -0.00042 -0.00163 -0.00031
Br7 0.00039 -0.00026 -0.00006
Br8 0.00069 0.00163 -0.00061
Br9 -0.00023 -0.00091 0.00026
Br10 0.00029 -0.00008 -0.00011
Br11 -0.00067 0.00108 -0.00097
Br12 0.00655 -0.00839 0.00147
Br13 0.00004 -0.00056 -0.00008
Br14 -0.00060 0.00018 0.00089
Br15 0.00152 -0.00097 -0.00057
Br16 0.00053 -0.00014 0.00056
Br17 0.00080 0.00059 -0.00051
Br18 0.00155 0.00112 -0.00086
Br19 -0.00443 0.03626 -0.00126
Br20 0.00077 -0.00063 -0.00016
Br21 0.00127 -0.00021 -0.00048
Br22 0.00016 -0.00039 -0.00082
Br23 -0.00128 -0.00046 0.00001
Br24 0.00159 -0.00284 -0.00695
Br25 0.00007 0.00092 0.00178
Br26 -0.00063 -0.00021 -0.00116
Br27 -0.00174 0.00107 -0.00249
Br28 -0.00008 0.00030 -0.00064
Br29 0.00034 -0.00033 -0.00006
Br30 -0.00003 -0.00001 -0.00021
Br31 -0.00033 0.00022 -0.00024
Br32 0.00025 -0.00138 0.00021
Br33 -0.00029 -0.00043 0.00007
Br34 0.00235 -0.00700 -0.00064
Br35 -0.00002 -0.00144 -0.00065
Br36 0.00007 0.00098 -0.00060
Te1 -0.00070 0.00395 -0.00038
Te2 -0.00041 0.00126 0.00005
Te3 -0.00003 -0.00485 -0.00100
Te4 0.00143 -0.00031 0.00098
Te5 0.00029 0.00107 0.00150
Te6 -0.00339 -0.00816 0.00977
Er1 -0.00069 0.00254 0.00200
Er2 -0.00106 -0.00019 0.00183
Er3 0.00149 -0.00424 0.00048
Er4 0.00120 0.00147 -0.00186
Er5 -0.00130 0.00161 -0.00097
Er6 -0.00116 -0.00133 -0.00005

Br19 moved by 0.00278 0.00001 0.01474; energy -204815.416001
Cl1 -0.00022 -0.00166 0.00113
Cl2 -0.00112 0.00081 0.00001
Cl3 -0.00025 -0.00043 -0.00183
Cl4 0.00066 -0.00033 0.00033
Cl5 -0.00015 -0.00093 0.00890
Cl6 -0.00062 0.00014 0.00066
Cl7 0.00182 0.00080 0.00146
Cl8 0.00098 -0.00124 0.00004
K1 0.00110 0.00141 0.00310
K2 0.00011 -0.00027 -0.00116
Br1 -0.00063 0.00076 0.00059
Br2 0.00118 0.00126 -0.00050
Br3 -0.00035 -0.00025 0.00053
Br4 -0.00086 -0.00120 0.00008
Br5 -0.00029 -0.00022 -0.00008
Br6 -0.00027 -0.00019 -0.00033
Br7 0.00050 0.00055 0.00025
Br8 -0.00067 -0.00007 0.00176
Br9 0.00035 0.00051 -0.00032
Br10 -0.00089 -0.00010 0.00284
Br11 -0.00010 0.00081 0.00027
Br12 0.00286 -0.00685 -0.00254
Br13 -0.00019 -0.00069 0.00068
Br14 -0.00019 0.00045 0.00006
Br15 0.00052 -0.00117 0.00275
Br16 0.00003 0.00041 0.00116
Br17 0.00208 0.00133 -0.00014
Br18 -0.00209 0.00365 0.01238
Br19 -0.00119 0.00381 -0.03467
Br20 0.00049 -0.00157 0.00225
Br21 0.00038 0.00034 -0.00081
Br22 0.00113 -0.00001 0.00007
Br23 -0.00075 0.00055 0.00066
Br24 -0.00390 0.00423 0.00481
Br25 -0.00554 -0.00272 -0.00090
Br26 -0.00076 0.00021 -0.00056
Br27 0.00074 0.00022 0.00090
Br28 -0.00025 -0.00218 -0.00015
Br29 -0.00011 0.00017 -0.00073
Br30 0.00001 0.00017 0.00056
Br31 0.00038 0.00080 0.00042
Br32 -0.00051 -0.00017 -0.00027
Br33 -0.00055 -0.00239 0.00059
Br34 -0.00368 0.01006 0.00074
Br35 0.00028 -0.00062 -0.00100
Br36 -0.00014 0.00019 0.00078
Te1 0.00001 0.00058 0.00065
Te2 -0.00137 -0.00141 -0.00194
Te3 0.00350 -0.00892 0.00769
Te4 0.00115 0.00375 -0.00244
Te5 0.00069 -0.00093 -0.00462
Te6 0.00657 -0.00436 0.00194
Er1 -0.00061 -0.00076 0.00260
Er2 -0.00087 -0.00081 -0.00061
Er3 0.00060 -0.00043 -0.00493
Er4 0.00185 0.00306 0.00066
Er5 -0.00105 0.00008 0.00129
Er6 0.00019 0.00172 -0.00508

Br19 moved by -0.00278 -0.00001 -0.01474; energy -204815.415975
Cl1 -0.00143 -0.00029 -0.00042
Cl2 -0.00051 0.00115 0.00070
Cl3 -0.00030 -0.00030 -0.00004
Cl4 0.00026 0.00025 0.00114
Cl5 0.00108 0.00097 -0.00715
Cl6 0.00009 0.00059 -0.00255
Cl7 0.00064 0.00118 -0.00043
Cl8 0.00149 -0.00072 0.00102
K1 -0.00079 -0.00105 -0.00417
K2 0.00023 -0.00011 0.00011
Br1 -0.00038 -0.00037 0.00048
Br2 -0.00198 -0.00126 0.00163
Br3 -0.00046 0.00022 0.00062
Br4 -0.00014 0.00084 0.00099
Br5 -0.00050 0.00026 0.00006
Br6 0.00104 0.00030 0.00035
Br7 0.00027 -0.00066 -0.00022
Br8 -0.00008 0.00004 -0.00180
Br9 -0.00004 -0.00001 0.00097
Br10 0.00121 -0.00042 -0.00222
Br11 -0.00093 0.00126 -0.00163
Br12 -0.00391 0.00478 0.00118
Br13 0.00002 -0.00049 -0.00026
Br14 0.00003 0.00072 0.00035
Br15 0.00158 -0.00096 -0.00106
Br16 0.00028 0.00013 0.00039
Br17 -0.00180 -0.00190 0.00172
Br18 0.00426 -0.00156 -0.01099
Br19 0.00261 -0.00240 0.03674
Br20 0.00089 0.00001 -0.00109
Br21 0.00064 0.00016 -0.00028
Br22 -0.00011 -0.00049 -0.00116
Br23 -0.00127 -0.00036 -0.00008
Br24 0.00197 -0.00455 -0.00434
Br25 0.00398 0.00257 -0.00093
Br26 -0.00088 -0.00003 -0.00131
Br27 -0.00102 0.00038 -0.00210
Br28 -0.00001 0.00159 -0.00101
Br29 0.00000 -0.00020 0.00066
Br30 -0.00012 -0.00014 -0.00064
Br31 -0.00051 0.00009 -0.00044
Br32 0.00038 -0.00071 0.00025
Br33 -0.00021 0.00061 -0.00026
Br34 0.00291 -0.00826 -0.00040
Br35 -0.00009 -0.00079 0.00017
Br36 0.00033 0.00122 -0.00163
Te1 -0.00152 -0.00118 -0.00201
Te2 -0.00013 0.00198 0.00059
Te3 -0.00082 0.00791 -0.00706
Te4 0.00158 -0.00251 0.00289
Te5 0.00067 0.00070 0.00286
Te6 -0.00531 0.00472 -0.00468
Er1 -0.00141 0.00105 0.00008
Er2 -0.00116 0.00054 0.00332
Er3 0.00229 -0.00245 0.00330
Er4 0.00104 -0.00023 -0.00237
Er5 -0.00135 -0.00009 -0.00216
Er6 -0.00259 -0.00173 0.00427

Br21 moved by 0.01500 0.00000 0.00002; energy -204815.415795
Cl1 -0.00092 -0.00133 0.00016
Cl2 -0.00099 0.00091 0.00018
Cl3 -0.00008 -0.00056 -0.00102
Cl4 0.00068 -0.00029 0.00048
Cl5 0.00032 -0.00029 0.00036
Cl6 -0.00031 0.00025 -0.00111
Cl7 0.00119 0.00072 0.00040
Cl8 0.00108 -0.00136 0.00040
K1 0.00034 0.00100 -0.00084
K2 0.00009 -0.00018 -0.00075
Br1 -0.00059 0.00049 0.00052
Br2 -0.00060 -0.00015 0.00063
Br3 -0.00031 -0.00010 0.00056
Br4 -0.00265 -0.00180 -0.00022
Br5 -0.00032 -0.00007 -0.00007
Br6 0.01020 0.00084 -0.00097
Br7 0.00030 0.00011 -0.00003
Br8 -0.00051 -0.00032 -0.00010
Br9 0.00043 -0.00032 -0.00088
Br10 0.00013 -0.00018 0.00022
Br11 -0.00051 0.00102 -0.00056
Br12 -0.00048 -0.00116 -0.00080
Br13 -0.00010 -0.00059 0.00008
Br14 0.00497 0.00000 -0.00431
Br15 0.00073 -0.00060 0.00162
Br16 -0.00013 0.00028 0.00084
Br17 0.00006 -0.00043 0.00087
Br18 0.00102 0.00094 0.00133
Br19 0.00089 -0.00002 0.00042
Br20 0.00058 -0.00116 0.00124
Br21 -0.06129 0.02298 -0.00876
Br22 0.00066 -0.00017 -0.00058
Br23 -0.00155 -0.00064 0.00054
Br24 -0.00049 -0.00113 0.00039
Br25 -0.00108 -0.00041 -0.00090
Br26 -0.00051 -0.00021 -0.00085
Br27 -0.00006 -0.00027 -0.00072
Br28 -0.00017 -0.00067 -0.00047
Br29 -0.00219 0.00187 0.00061
Br30 -0.00001 0.00006 -0.00026
Br31 0.00003 0.00064 0.00006
Br32 0.02065 0.00095 0.00484
Br33 -0.00049 -0.00127 0.00024
Br34 -0.00023 0.00031 0.00003
Br35 0.00206 -0.00091 -0.00478
Br36 0.00008 0.00080 -0.00060
Te1 0.02853 -0.01624 0.01457
Te2 -0.00094 -0.00040 -0.00052
Te3 0.00142 0.00105 0.00081
Te4 0.00136 0.00153 -0.00014
Te5 0.00099 0.00124 -0.00229
Te6 0.00053 0.00150 -0.00141
Er1 -0.00139 -0.00857 0.00024
Er2 -0.00085 -0.00039 0.00154
Er3 0.00139 -0.00049 -0.00052
Er4 0.00144 0.00199 -0.00064
Er5 -0.00133 0.00098 0.00064
Er6 -0.00104 0.00024 0.00026

Br21 moved by -0.01500 0.00000 -0.00002; energy -204815.415769
Cl1 -0.00071 -0.00062 0.00056
Cl2 -0.00064 0.00104 0.00054
Cl3 -0.00046 -0.00017 -0.00087
Cl4 0.00024 0.00021 0.00099
Cl5 0.00060 0.00038 0.00111
Cl6 -0.00023 0.00047 -0.00077
Cl7 0.00128 0.00125 0.00065
Cl8 0.00138 -0.00059 0.00065
K1 0.00002 -0.00065 -0.00021
K2 0.00025 -0.00019 -0.00030
Br1 -0.00042 -0.00010 0.00055
Br2 -0.00020 0.00018 0.00052
Br3 -0.00050 0.00007 0.00059
Br4 0.00169 0.00144 0.00131
Br5 -0.00047 0.00011 0.00004
Br6 -0.00933 -0.00080 0.00087
Br7 0.00047 -0.00021 0.00006
Br8 -0.00027 0.00028 0.00008
Br9 -0.00014 0.00083 0.00156
Br10 0.00019 -0.00033 0.00043
Br11 -0.00051 0.00106 -0.00079
Br12 -0.00054 -0.00091 -0.00054
Br13 -0.00006 -0.00058 0.00034
Br14 -0.00523 0.00126 0.00482
Br15 0.00138 -0.00151 0.00006
Br16 0.00044 0.00027 0.00071
Br17 0.00025 -0.00011 0.00068
Br18 0.00108 0.00120 0.00037
Br19 0.00051 0.00160 0.00076
Br20 0.00081 -0.00040 -0.00007
Br21 0.06441 -0.02392 0.00907
Br22 0.00036 -0.00033 -0.00051
Br23 -0.00046 0.00085 0.00002
Br24 -0.00153 0.00095 0.00020
Br25 -0.00055 0.00023 -0.00096
Br26 -0.00112 0.00039 -0.00102
Br27 -0.00021 0.00088 -0.00044
Br28 -0.00010 0.00006 -0.00070
Br29 0.00209 -0.00192 -0.00067
Br30 -0.00009 -0.00002 0.00018
Br31 -0.00016 0.00025 -0.00007
Br32 -0.02107 -0.00172 -0.00509
Br33 -0.00026 -0.00052 0.00009
Br34 -0.00054 0.00149 0.00030
Br35 -0.00185 -0.00050 0.00397
Br36 0.00011 0.00061 -0.00024
Te1 -0.03201 0.01687 -0.01678
Te2 -0.00056 0.00095 -0.00084
Te3 0.00130 -0.00235 -0.00040
Te4 0.00136 -0.00027 0.00057
Te5 0.00037 -0.00149 0.00053
Te6 0.00083 -0.00129 -0.00038
Er1 -0.00053 0.00893 0.00213
Er2 -0.00117 0.00010 0.00116
Er3 0.00151 -0.00237 -0.00117
Er4 0.00145 0.00086 -0.00104
Er5 -0.00106 -0.00099 -0.00150
Er6 -0.00137 -0.00023 -0.00111

Br21 moved by 0.00302 0.01469 0.00000; energy -204815.416082
Cl1 -0.00079 -0.00093 0.00046
Cl2 -0.00068 0.00099 0.00052
Cl3 -0.00045 -0.00025 -0.00083
Cl4 0.00022 0.00012 0.00105
Cl5 0.00042 0.00005 0.00082
Cl6 -0.00029 0.00037 -0.00086
Cl7 0.00127 0.00103 0.00058
Cl8 0.00137 -0.00069 0.00074
K1 0.00020 -0.00035 -0.00018
K2 0.00019 -0.00018 -0.00051
Br1 -0.00048 0.00009 0.00053
Br2 -0.00027 0.00008 0.00053
Br3 -0.00044 0.00002 0.00059
Br4 -0.00470 0.00345 -0.00166
Br5 -0.00047 0.00008 0.00010
Br6 -0.00093 -0.00254 0.00110
Br7 0.00040 -0.00011 0.00001
Br8 -0.00036 0.00024 0.00013
Br9 -0.00082 0.00217 0.00367
Br10 0.00018 -0.00031 0.00034
Br11 -0.00051 0.00105 -0.00068
Br12 -0.00052 -0.00100 -0.00064
Br13 -0.00005 -0.00058 0.00019
Br14 -0.00055 0.00024 0.00225
Br15 0.00184 0.00245 -0.00016
Br16 0.00020 0.00012 0.00095
Br17 0.00021 -0.00020 0.00071
Br18 0.00107 0.00113 0.00064
Br19 0.00065 0.00109 0.00066
Br20 0.00072 -0.00071 0.00048
Br21 0.01090 -0.02584 0.01177
Br22 0.00047 -0.00027 -0.00056
Br23 -0.00127 0.00043 -0.00120
Br24 -0.00119 0.00028 0.00034
Br25 -0.00070 0.00006 -0.00097
Br26 -0.00089 0.00012 -0.00096
Br27 -0.00016 0.00057 -0.00053
Br28 -0.00008 -0.00009 -0.00059
Br29 -0.00016 -0.00126 -0.00059
Br30 -0.00004 0.00001 -0.00002
Br31 -0.00009 0.00040 -0.00004
Br32 0.00016 0.00144 -0.00412
Br33 -0.00035 -0.00078 0.00016
Br34 -0.00044 0.00114 0.00023
Br35 -0.00010 -0.00034 0.00043
Br36 0.00018 0.00060 -0.00046
Te1 -0.00740 0.01430 -0.00734
Te2 -0.00074 0.00052 -0.00061
Te3 0.00123 -0.00140 0.00004
Te4 0.00139 0.00034 0.00022
Te5 0.00068 0.00009 -0.00011
Te6 0.00066 -0.00048 -0.00063
Er1 0.00141 0.00416 -0.00263
Er2 -0.00109 -0.00007 0.00144
Er3 0.00157 -0.00171 -0.00112
Er4 0.00141 0.00107 -0.00113
Er5 -0.00066 -0.00026 -0.00182
Er6 -0.00131 0.00007 -0.00074

Br21 moved by -0.00302 -0.01469 0.00000; energy -204815.416071
Cl1 -0.00085 -0.00103 0.00025
Cl2 -0.00096 0.00098 0.00019
Cl3 -0.00010 -0.00048 -0.00105
Cl4 0.00069 -0.00020 0.00041
Cl5 0.00049 0.00003 0.00064
Cl6 -0.00026 0.00035 -0.00102
Cl7 0.00119 0.00094 0.00046
Cl8 0.00109 -0.00127 0.00030
K1 0.00016 0.00073 -0.00087
K2 0.00015 -0.00020 -0.00054
Br1 -0.00054 0.00031 0.00054
Br2 -0.00053 -0.00005 0.00062
Br3 -0.00036 -0.00006 0.00056
Br4 0.00354 -0.00365 0.00266
Br5 -0.00031 -0.00004 -0.00013
Br6 0.00166 0.00266 -0.00112
Br7 0.00037 0.00001 0.00002
Br8 -0.00042 -0.00028 -0.00016
Br9 0.00116 -0.00171 -0.00311
Br10 0.00013 -0.00019 0.00030
Br11 -0.00051 0.00103 -0.00066
Br12 -0.00050 -0.00108 -0.00071
Br13 -0.00011 -0.00059 0.00023
Br14 0.00038 0.00093 -0.00185
Br15 0.00022 -0.00476 0.00190
Br16 0.00012 0.00043 0.00060
Br17 0.00010 -0.00035 0.00084
Br18 0.00103 0.00102 0.00107
Br19 0.00075 0.00047 0.00051
Br20 0.00066 -0.00086 0.00071
Br21 -0.00972 0.02655 -0.01308
Br22 0.00056 -0.00023 -0.00052
Br23 -0.00074 -0.00025 0.00180
Br24 -0.00082 -0.00047 0.00024
Br25 -0.00093 -0.00024 -0.00090
Br26 -0.00073 0.00006 -0.00090
Br27 -0.00010 0.00003 -0.00063
Br28 -0.00018 -0.00052 -0.00057
Br29 0.00006 0.00123 0.00051
Br30 -0.00006 0.00003 -0.00005
Br31 -0.00003 0.00049 0.00003
Br32 -0.00016 -0.00229 0.00405
Br33 -0.00041 -0.00101 0.00018
Br34 -0.00032 0.00065 0.00010
Br35 0.00028 -0.00105 -0.00121
Br36 0.00001 0.00081 -0.00038
Te1 0.00594 -0.01501 0.00608
Te2 -0.00076 0.00003 -0.00076
Te3 0.00149 0.00014 0.00039
Te4 0.00133 0.00095 0.00020
Te5 0.00067 -0.00032 -0.00169
Te6 0.00070 0.00072 -0.00116
Er1 -0.00354 -0.00395 0.00562
Er2 -0.00093 -0.00022 0.00125
Er3 0.00133 -0.00113 -0.00056
Er4 0.00149 0.00177 -0.00055
Er5 -0.00175 0.00023 0.00099
Er6 -0.00109 -0.00006 -0.00010

Br21 moved by 0.00278 0.00001 0.01474; energy -204815.415637
Cl1 -0.00082 -0.00078 0.00033
Cl2 -0.00054 0.00130 0.00057
Cl3 -0.00060 -0.00003 -0.00089
Cl4 0.00016 0.00040 0.00127
Cl5 0.00048 0.00006 0.00058
Cl6 -0.00019 0.00046 -0.00092
Cl7 0.00119 0.00107 0.00053
Cl8 0.00154 -0.00048 0.00072
K1 0.00037 0.00058 -0.00036
K2 0.00009 -0.00014 -0.00094
Br1 -0.00043 0.00010 0.00060
Br2 -0.00029 0.00000 0.00049
Br3 -0.00045 0.00001 0.00065
Br4 -0.00205 -0.00087 -0.00096
Br5 -0.00064 0.00014 0.00043
Br6 0.00077 0.00110 -0.00210
Br7 0.00058 -0.00014 0.00024
Br8 -0.00026 0.00003 -0.00028
Br9 0.00011 0.00337 0.00208
Br10 0.00005 -0.00022 0.00058
Br11 -0.00047 0.00105 -0.00042
Br12 -0.00056 -0.00109 -0.00093
Br13 -0.00039 -0.00058 0.00093
Br14 -0.00365 0.00308 -0.00359
Br15 0.00064 -0.00205 0.00183
Br16 0.00025 0.00024 0.00079
Br17 0.00005 -0.00043 0.00081
Br18 0.00103 0.00100 0.00104
Br19 0.00084 0.00055 0.00027
Br20 0.00058 -0.00116 0.00135
Br21 -0.01986 0.01867 -0.07915
Br22 0.00051 -0.00022 -0.00021
Br23 -0.00103 -0.00201 0.00346
Br24 -0.00074 -0.00055 0.00029
Br25 -0.00092 -0.00023 -0.00095
Br26 -0.00048 -0.00021 -0.00083
Br27 -0.00026 0.00009 -0.00082
Br28 0.00008 -0.00011 -0.00029
Br29 0.00419 -0.00198 0.00177
Br30 -0.00032 -0.00009 0.00033
Br31 0.00021 0.00044 0.00022
Br32 0.00250 -0.00345 0.00209
Br33 -0.00046 -0.00116 0.00027
Br34 -0.00034 0.00066 0.00012
Br35 -0.00114 0.00109 0.00500
Br36 -0.00026 0.00093 0.00018
Te1 0.03143 -0.01741 0.03184
Te2 -0.00073 0.00050 -0.00236
Te3 0.00123 -0.00016 0.00111
Te4 0.00150 0.00104 -0.00071
Te5 0.00072 0.00125 -0.00243
Te6 0.00062 0.00086 -0.00094
Er1 -0.01334 -0.00057 0.04121
Er2 -0.00075 0.00007 0.00010
Er3 0.00144 -0.00160 -0.00055
Er4 0.00143 0.00063 -0.00152
Er5 -0.00146 -0.00239 -0.00143
Er6 -0.00112 -0.00070 -0.00053

Br21 moved by -0.00278 -0.00001 -0.01474; energy -204815.415640
Cl1 -0.00081 -0.00118 0.00039
Cl2 -0.00109 0.00066 0.00015
Cl3 0.00006 -0.00070 -0.00099
Cl4 0.00076 -0.00049 0.00019
Cl5 0.00044 0.00002 0.00087
Cl6 -0.00035 0.00026 -0.00097
Cl7 0.00128 0.00090 0.00051
Cl8 0.00093 -0.00148 0.00032
K1 -0.00001 -0.00020 -0.00070
K2 0.00026 -0.00024 -0.00011
Br1 -0.00058 0.00030 0.00047
Br2 -0.00052 0.00003 0.00065
Br3 -0.00035 -0.00005 0.00050
Br4 0.00105 0.00045 0.00204
Br5 -0.00015 -0.00010 -0.00046
Br6 -0.00001 -0.00097 0.00213
Br7 0.00018 0.00004 -0.00022
Br8 -0.00052 -0.00007 0.00024
Br9 0.00021 -0.00290 -0.00145
Br10 0.00026 -0.00028 0.00006
Br11 -0.00055 0.00102 -0.00092
Br12 -0.00046 -0.00099 -0.00042
Br13 0.00023 -0.00059 -0.00051
Br14 0.00349 -0.00189 0.00400
Br15 0.00146 -0.00008 -0.00014
Br16 0.00007 0.00030 0.00076
Br17 0.00026 -0.00011 0.00074
Br18 0.00106 0.00115 0.00067
Br19 0.00056 0.00101 0.00090
Br20 0.00081 -0.00042 -0.00015
Br21 0.02071 -0.01844 0.08019
Br22 0.00052 -0.00028 -0.00087
Br23 -0.00099 0.00211 -0.00275
Br24 -0.00127 0.00035 0.00029
Br25 -0.00071 0.00004 -0.00091
Br26 -0.00115 0.00039 -0.00103
Br27 0.00000 0.00051 -0.00034
Br28 -0.00034 -0.00049 -0.00086
Br29 -0.00438 0.00203 -0.00203
Br30 0.00021 0.00013 -0.00041
Br31 -0.00033 0.00045 -0.00023
Br32 -0.00258 0.00256 -0.00207
Br33 -0.00030 -0.00064 0.00007
Br34 -0.00042 0.00112 0.00021
Br35 0.00133 -0.00250 -0.00589
Br36 0.00045 0.00048 -0.00101
Te1 -0.03385 0.01737 -0.03323
Te2 -0.00078 0.00004 0.00099
Te3 0.00149 -0.00110 -0.00067
Te4 0.00122 0.00025 0.00113
Te5 0.00064 -0.00146 0.00065
Te6 0.00073 -0.00062 -0.00087
Er1 0.01243 0.00059 -0.04051
Er2 -0.00126 -0.00036 0.00259
Er3 0.00146 -0.00124 -0.00112
Er4 0.00146 0.00222 -0.00016
Er5 -0.00093 0.00239 0.00057
Er6 -0.00128 0.00070 -0.00030

Br23 moved by 0.01500 0.00000 0.00002; energy -204815.415796
Cl1 -0.00101 -0.00070 0.00023
Cl2 -0.00080 0.00080 0.00042
Cl3 -0.00024 -0.00044 -0.00086
Cl4 0.00051 -0.00016 0.00072
Cl5 0.00065 0.00037 0.00053
Cl6 -0.00009 0.00062 -0.00109
Cl7 0.00108 0.00104 0.00043
Cl8 0.00124 -0.00108 0.00058
K1 0.00018 0.00005 -0.00057
K2 0.00159 -0.00164 0.00223
Br1 -0.00051 0.00010 0.00060
Br2 -0.00032 0.00015 0.00058
Br3 -0.00051 0.00001 0.00058
Br4 -0.00056 -0.00026 0.00054
Br5 -0.00033 -0.00016 0.00005
Br6 0.00040 -0.00024 0.00005
Br7 0.00048 0.00015 0.00005
Br8 -0.00033 0.00014 -0.00011
Br9 0.00005 0.00004 0.00042
Br10 0.00005 0.00017 0.00022
Br11 -0.00071 0.00107 -0.00116
Br12 -0.00043 -0.00099 -0.00043
Br13 -0.00012 -0.00056 0.00063
Br14 -0.00017 0.00065 0.00021
Br15 -0.00011 -0.00076 0.00385
Br16 0.02516 0.00020 0.00342
Br17 0.00029 -0.00012 0.00082
Br18 0.00105 0.00110 0.00096
Br19 0.00065 0.00108 0.00086
Br20 0.00118 0.00192 -0.00247
Br21 -0.00004 0.00009 -0.00045
Br22 0.00104 0.00005 -0.00037
Br23 -0.05981 -0.04433 -0.01295
Br24 -0.00106 0.00005 0.00032
Br25 -0.00065 0.00005 -0.00089
Br26 -0.00188 -0.00544 -0.00184
Br27 -0.00039 0.00145 -0.00018
Br28 -0.00025 -0.00035 -0.00068
Br29 -0.00002 -0.00007 -0.00005
Br30 -0.00027 0.00000 0.00008
Br31 0.00106 0.00188 0.00144
Br32 -0.00027 -0.00044 -0.00013
Br33 -0.00023 -0.00039 -0.00002
Br34 -0.00047 0.00119 0.00020
Br35 0.00006 -0.00087 -0.00037
Br36 -0.00006 0.00135 -0.00050
Te1 -0.00008 -0.00024 -0.00046
Te2 -0.00235 -0.00015 -0.00171
Te3 0.00115 -0.00143 -0.00041
Te4 0.00136 -0.00001 0.00069
Te5 0.03526 0.04752 0.00640
Te6 0.00048 -0.00031 -0.00125
Er1 -0.00127 0.00071 0.00141
Er2 -0.00071 -0.00145 0.00123
Er3 0.00196 -0.00246 -0.00026
Er4 0.00154 0.00173 -0.00093
Er5 -0.00124 0.00033 -0.00068
Er6 -0.00113 -0.00100 0.00006

Br23 moved by -0.01500 0.00000 -0.00002; energy -204815.415824
Cl1 -0.00062 -0.00126 0.00049
Cl2 -0.00083 0.00115 0.00029
Cl3 -0.00031 -0.00029 -0.00102
Cl4 0.00041 0.00008 0.00074
Cl5 0.00027 -0.00028 0.00093
Cl6 -0.00045 0.00011 -0.00080
Cl7 0.00138 0.00093 0.00061
Cl8 0.00122 -0.00088 0.00046
K1 0.00018 0.00032 -0.00049
K2 -0.00118 0.00119 -0.00317
Br1 -0.00050 0.00029 0.00047
Br2 -0.00048 -0.00011 0.00057
Br3 -0.00029 -0.00004 0.00057
Br4 -0.00045 -0.00013 0.00054
Br5 -0.00045 0.00020 -0.00008
Br6 0.00036 0.00034 -0.00003
Br7 0.00029 -0.00025 -0.00003
Br8 -0.00045 -0.00018 0.00008
Br9 0.00026 0.00047 0.00023
Br10 0.00026 -0.00067 0.00043
Br11 -0.00031 0.00100 -0.00019
Br12 -0.00059 -0.00109 -0.00091
Br13 -0.00004 -0.00061 -0.00022
Br14 0.00000 0.00052 0.00021
Br15 0.00224 -0.00136 -0.00213
Br16 -0.02517 0.00008 -0.00204
Br17 0.00002 -0.00042 0.00074
Br18 0.00104 0.00104 0.00075
Br19 0.00075 0.00049 0.00031
Br20 0.00023 -0.00349 0.00366
Br21 0.00106 0.00040 -0.00061
Br22 -0.00001 -0.00054 -0.00072
Br23 0.05840 0.04642 0.01388
Br24 -0.00095 -0.00024 0.00026
Br25 -0.00098 -0.00023 -0.00097
Br26 0.00029 0.00562 -0.00002
Br27 0.00012 -0.00085 -0.00099
Br28 -0.00001 -0.00025 -0.00048
Br29 -0.00008 0.00004 -0.00002
Br30 0.00016 0.00003 -0.00016
Br31 -0.00119 -0.00096 -0.00143
Br32 0.00014 -0.00045 0.00012
Br33 -0.00053 -0.00140 0.00036
Br34 -0.00029 0.00061 0.00014
Br35 0.00014 -0.00054 -0.00046
Br36 0.00024 0.00007 -0.00034
Te1 -0.00141 -0.00031 -0.00091
Te2 0.00081 0.00068 0.00036
Te3 0.00157 0.00015 0.00084
Te4 0.00136 0.00129 -0.00026
Te5 -0.03433 -0.04931 -0.00856
Te6 0.00087 0.00054 -0.00055
Er1 -0.00075 -0.00042 0.00128
Er2 -0.00129 0.00115 0.00147
Er3 0.00093 -0.00039 -0.00142
Er4 0.00135 0.00112 -0.00076
Er5 -0.00116 -0.00034 -0.00017
Er6 -0.00126 0.00100 -0.00089

Br23 moved by 0.00302 0.01469 0.00000; energy -204815.415309
Cl1 -0.00105 -0.00019 0.00025
Cl2 -0.00086 0.00054 0.00041
Cl3 -0.00012 -0.00059 -0.00089
Cl4 0.00061 -0.00033 0.00064
Cl5 0.00082 0.00070 0.00057
Cl6 0.00003 0.00085 -0.00120
Cl7 0.00073 0.00255 0.00043
Cl8 0.00118 -0.00127 0.00057
K1 0.00019 -0.00021 -0.00060
K2 -0.00257 0.00363 -0.00275
Br1 -0.00049 0.00007 0.00062
Br2 -0.00030 0.00026 0.00064
Br3 -0.00037 -0.00021 0.00048
Br4 -0.00048 0.00005 0.00049
Br5 -0.00009 -0.00033 -0.00019
Br6 0.00043 -0.00023 -0.00002
Br7 0.00052 0.00043 0.00002
Br8 -0.00039 0.00031 0.00010
Br9 -0.00004 -0.00031 0.00028
Br10 0.00002 0.00073 -0.00010
Br11 -0.00058 0.00100 -0.00154
Br12 -0.00032 -0.00096 -0.00013
Br13 -0.00015 -0.00055 0.00100
Br14 -0.00001 0.00031 0.00002
Br15 0.00125 -0.00047 0.00781
Br16 0.00725 -0.00718 0.00218
Br17 0.00045 0.00007 0.00084
Br18 0.00106 0.00114 0.00100
Br19 0.00061 0.00142 0.00111
Br20 0.00294 0.00289 -0.00475
Br21 -0.00033 0.00071 -0.00245
Br22 0.00165 0.00040 -0.00025
Br23 -0.05527 -0.11588 -0.01487
Br24 -0.00116 0.00028 0.00034
Br25 -0.00046 0.00022 -0.00086
Br26 -0.00329 0.00694 -0.00137
Br27 -0.00043 0.00220 0.00033
Br28 -0.00043 -0.00043 -0.00093
Br29 0.00002 -0.00009 -0.00032
Br30 -0.00013 0.00033 0.00036
Br31 0.00223 0.00371 0.00328
Br32 -0.00058 -0.00029 -0.00037
Br33 -0.00018 -0.00024 -0.00016
Br34 -0.00042 0.00146 0.00026
Br35 0.00005 -0.00112 -0.00059
Br36 -0.00001 0.00145 -0.00090
Te1 0.00060 -0.00104 0.00036
Te2 -0.00365 -0.00059 -0.00271
Te3 0.00093 -0.00209 -0.00139
Te4 0.00143 0.00016 0.00160
Te5 0.05025 0.10521 0.01196
Te6 0.00028 -0.00091 -0.00146
Er1 -0.00144 0.00137 0.00210
Er2 -0.00097 -0.00272 0.00203
Er3 0.00177 -0.00395 -0.00042
Er4 0.00154 0.00228 -0.00066
Er5 -0.00129 0.00099 -0.00060
Er6 -0.00099 -0.00244 0.00041

Br23 moved by -0.00302 -0.01469 0.00000; energy -204815.415273
Cl1 -0.00058 -0.00176 0.00047
Cl2 -0.00078 0.00142 0.00030
Cl3 -0.00042 -0.00014 -0.00099
Cl4 0.00030 0.00024 0.00082
Cl5 0.00009 -0.00062 0.00088
Cl6 -0.00057 -0.00012 -0.00068
Cl7 0.00173 -0.00057 0.00062
Cl8 0.00128 -0.00069 0.00047
K1 0.00018 0.00058 -0.00045
K2 0.00296 -0.00401 0.00177
Br1 -0.00053 0.00031 0.00045
Br2 -0.00050 -0.00023 0.00051
Br3 -0.00043 0.00018 0.00066
Br4 -0.00054 -0.00044 0.00058
Br5 -0.00069 0.00037 0.00015
Br6 0.00033 0.00033 0.00004
Br7 0.00024 -0.00054 0.00001
Br8 -0.00039 -0.00035 -0.00013
Br9 0.00035 0.00082 0.00036
Br10 0.00029 -0.00124 0.00075
Br11 -0.00044 0.00107 0.00021
Br12 -0.00070 -0.00111 -0.00122
Br13 -0.00001 -0.00062 -0.00057
Br14 -0.00016 0.00085 0.00040
Br15 0.00083 -0.00168 -0.00622
Br16 -0.00707 0.00785 -0.00061
Br17 -0.00014 -0.00061 0.00071
Br18 0.00104 0.00101 0.00070
Br19 0.00079 0.00016 0.00006
Br20 -0.00161 -0.00453 0.00606
Br21 0.00135 -0.00021 0.00135
Br22 -0.00061 -0.00089 -0.00084
Br23 0.05737 0.12310 0.01688
Br24 -0.00085 -0.00047 0.00024
Br25 -0.00117 -0.00041 -0.00100
Br26 0.00173 -0.00700 -0.00051
Br27 0.00017 -0.00164 -0.00152
Br28 0.00016 -0.00018 -0.00023
Br29 -0.00012 0.00006 0.00025
Br30 0.00003 -0.00030 -0.00043
Br31 -0.00233 -0.00279 -0.00322
Br32 0.00045 -0.00060 0.00036
Br33 -0.00058 -0.00155 0.00049
Br34 -0.00034 0.00034 0.00008
Br35 0.00014 -0.00029 -0.00024
Br36 0.00020 -0.00003 0.00006
Te1 -0.00209 0.00050 -0.00171
Te2 0.00210 0.00114 0.00134
Te3 0.00180 0.00079 0.00183
Te4 0.00128 0.00110 -0.00116
Te5 -0.05292 -0.11223 -0.01531
Te6 0.00108 0.00114 -0.00033
Er1 -0.00058 -0.00108 0.00059
Er2 -0.00105 0.00242 0.00066
Er3 0.00111 0.00110 -0.00126
Er4 0.00135 0.00057 -0.00101
Er5 -0.00111 -0.00099 -0.00025
Er6 -0.00141 0.00243 -0.00125

Br23 moved by 0.00278 0.00001 0.01474; energy -204815.415987
Cl1 -0.00093 -0.00082 0.00025
Cl2 -0.00071 0.00106 0.00050
Cl3 -0.00033 -0.00033 -0.00067
Cl4 0.00037 0.00002 0.00098
Cl5 0.00056 0.00020 0.00059
Cl6 -0.00019 0.00046 -0.00117
Cl7 0.00108 0.00113 0.00039
Cl8 0.00134 -0.00098 0.00071
K1 0.00018 0.00010 -0.00062
K2 0.00303 -0.00282 0.00277
Br1 -0.00053 0.00024 0.00044
Br2 -0.00012 0.00038 0.00054
Br3 -0.00015 -0.00012 0.00043
Br4 -0.00049 -0.00028 0.00051
Br5 -0.00062 0.00006 0.00039
Br6 0.00039 -0.00015 -0.00007
Br7 0.00037 -0.00005 0.00002
Br8 -0.00026 0.00013 -0.00015
Br9 0.00006 0.00014 0.00037
Br10 0.00017 -0.00026 0.00028
Br11 -0.00055 0.00094 -0.00084
Br12 -0.00039 -0.00095 -0.00045
Br13 -0.00014 -0.00059 0.00031
Br14 -0.00003 0.00054 -0.00018
Br15 0.00472 0.00692 0.00868
Br16 0.00792 0.00156 -0.00010
Br17 0.00017 -0.00025 0.00085
Br18 0.00096 0.00111 0.00123
Br19 0.00065 0.00113 0.00101
Br20 -0.00291 -0.00831 0.00534
Br21 0.00067 -0.00130 0.00247
Br22 0.00071 -0.00023 -0.00053
Br23 -0.02509 -0.02135 -0.03161
Br24 -0.00099 -0.00011 0.00038
Br25 -0.00074 -0.00006 -0.00084
Br26 -0.00194 -0.00005 -0.00237
Br27 -0.00030 0.00074 -0.00060
Br28 0.00005 -0.00029 -0.00022
Br29 0.00008 -0.00009 -0.00006
Br30 -0.00016 -0.00002 0.00007
Br31 0.00077 0.00230 0.00255
Br32 -0.00017 -0.00051 -0.00006
Br33 -0.00096 -0.00242 0.00039
Br34 -0.00036 0.00138 0.00024
Br35 0.00006 -0.00073 -0.00028
Br36 -0.00003 0.00092 -0.00027
Te1 -0.00079 -0.00012 0.00011
Te2 -0.00052 0.00052 -0.00057
Te3 0.00099 -0.00193 -0.00023
Te4 0.00185 0.00391 -0.00028
Te5 0.01401 0.01962 0.01174
Te6 0.00062 0.00012 -0.00172
Er1 -0.00110 0.00052 0.00125
Er2 -0.00114 0.00041 0.00110
Er3 0.00162 -0.00208 -0.00027
Er4 0.00148 0.00115 -0.00167
Er5 -0.00114 -0.00010 -0.00107
Er6 -0.00108 -0.00044 0.00000

Br23 moved by -0.00278 -0.00001 -0.01474; energy -204815.415985
Cl1 -0.00070 -0.00114 0.00046
Cl2 -0.00092 0.00090 0.00021
Cl3 -0.00021 -0.00039 -0.00122
Cl4 0.00054 -0.00010 0.00049
Cl5 0.00036 -0.00011 0.00087
Cl6 -0.00035 0.00027 -0.00071
Cl7 0.00138 0.00084 0.00065
Cl8 0.00113 -0.00098 0.00034
K1 0.00019 0.00027 -0.00043
K2 -0.00252 0.00232 -0.00369
Br1 -0.00048 0.00015 0.00063
Br2 -0.00069 -0.00035 0.00061
Br3 -0.00065 0.00009 0.00071
Br4 -0.00053 -0.00012 0.00056
Br5 -0.00017 -0.00002 -0.00041
Br6 0.00037 0.00025 0.00009
Br7 0.00039 -0.00005 0.00001
Br8 -0.00053 -0.00018 0.00012
Br9 0.00025 0.00036 0.00028
Br10 0.00014 -0.00024 0.00037
Br11 -0.00047 0.00113 -0.00051
Br12 -0.00063 -0.00113 -0.00089
Br13 -0.00002 -0.00058 0.00011
Br14 -0.00013 0.00063 0.00060
Br15 -0.00272 -0.00932 -0.00721
Br16 -0.00767 -0.00104 0.00172
Br17 0.00014 -0.00029 0.00070
Br18 0.00113 0.00104 0.00048
Br19 0.00075 0.00044 0.00016
Br20 0.00422 0.00660 -0.00406
Br21 0.00037 0.00187 -0.00367
Br22 0.00032 -0.00027 -0.00056
Br23 0.02311 0.02195 0.03199
Br24 -0.00102 -0.00008 0.00020
Br25 -0.00089 -0.00013 -0.00103
Br26 0.00029 0.00027 0.00050
Br27 0.00004 -0.00013 -0.00056
Br28 -0.00031 -0.00031 -0.00094
Br29 -0.00018 0.00005 -0.00001
Br30 0.00006 0.00006 -0.00014
Br31 -0.00088 -0.00135 -0.00249
Br32 0.00005 -0.00039 0.00005
Br33 0.00019 0.00060 -0.00005
Br34 -0.00040 0.00041 0.00010
Br35 0.00013 -0.00068 -0.00055
Br36 0.00021 0.00049 -0.00057
Te1 -0.00072 -0.00041 -0.00147
Te2 -0.00097 0.00003 -0.00079
Te3 0.00173 0.00065 0.00065
Te4 0.00088 -0.00257 0.00070
Te5 -0.01263 -0.01994 -0.01334
Te6 0.00074 0.00012 -0.00008
Er1 -0.00091 -0.00024 0.00142
Er2 -0.00088 -0.00068 0.00158
Er3 0.00127 -0.00077 -0.00141
Er4 0.00141 0.00169 -0.00002
Er5 -0.00126 0.00009 0.00022
Er6 -0.00132 0.00043 -0.00083

Br25 moved by 0.01500 0.00000 0.00002; energy -204815.415659
Cl1 -0.00060 -0.00138 0.00058
Cl2 -0.00102 0.00188 0.00008
Cl3 -0.00040 -0.00005 -0.00107
Cl4 0.00033 0.00016 0.00034
Cl5 0.00019 -0.00026 0.00075
Cl6 -0.00054 0.00005 -0.00068
Cl7 0.00144 0.00066 0.00072
Cl8 0.00131 0.00369 0.00010
K1 -0.00027 0.00148 0.00134
K2 0.00014 -0.00052 -0.00059
Br1 -0.00075 0.00089 0.00066
Br2 -0.00011 -0.00081 0.00064
Br3 -0.00001 -0.00010 0.00037
Br4 -0.00049 -0.00019 0.00062
Br5 -0.00022 0.00016 -0.00059
Br6 0.00043 0.00039 0.00001
Br7 0.00046 0.00042 0.00020
Br8 -0.00099 -0.00045 0.00056
Br9 0.00027 0.00105 0.00066
Br10 0.00001 -0.00048 0.00088
Br11 -0.00040 0.00129 -0.00076
Br12 0.00142 -0.00194 0.00373
Br13 -0.00047 -0.00068 0.00113
Br14 -0.00004 0.00059 -0.00001
Br15 0.00100 -0.00108 0.00112
Br16 -0.00002 0.00048 0.00081
Br17 0.02002 0.00860 0.00248
Br18 0.00164 0.00258 0.00572
Br19 0.00165 -0.00033 -0.00442
Br20 0.00069 -0.00060 0.00066
Br21 0.00024 0.00042 -0.00060
Br22 0.00082 -0.00010 -0.00026
Br23 -0.00084 0.00042 0.00034
Br24 -0.00205 0.00224 -0.00064
Br25 -0.07786 -0.03657 -0.00918
Br26 -0.00096 0.00028 -0.00086
Br27 0.00057 0.00013 0.00054
Br28 0.00133 -0.00221 0.00077
Br29 -0.00029 0.00026 -0.00042
Br30 -0.00013 0.00006 0.00036
Br31 0.00026 0.00070 0.00030
Br32 -0.00029 -0.00005 -0.00020
Br33 0.00041 0.00007 -0.00066
Br34 -0.00033 0.00062 0.00075
Br35 0.00030 0.00024 -0.00027
Br36 0.00006 0.00044 0.00000
Te1 -0.00042 -0.00081 -0.00002
Te2 -0.00062 -0.00120 -0.00227
Te3 0.00148 0.00374 -0.00265
Te4 0.00018 -0.00029 0.00035
Te5 0.00086 -0.00092 -0.00139
Te6 0.05281 0.02059 0.00089
Er1 -0.00086 -0.00126 0.00130
Er2 -0.00115 -0.00011 0.00035
Er3 0.00151 -0.00009 -0.00184
Er4 0.00367 0.00002 0.00084
Er5 -0.00227 -0.00316 -0.00037
Er6 -0.00113 0.00099 -0.00122

Br25 moved by -0.01500 0.00000 -0.00002; energy -204815.415668
Cl1 -0.00104 -0.00058 0.00014
Cl2 -0.00061 0.00007 0.00063
Cl3 -0.00014 -0.00068 -0.00081
Cl4 0.00059 -0.00025 0.00112
Cl5 0.00072 0.00034 0.00071
Cl6 -0.00001 0.00067 -0.00120
Cl7 0.00102 0.00130 0.00032
Cl8 0.00110 -0.00569 0.00094
K1 0.00067 -0.00116 -0.00236
K2 0.00020 0.00015 -0.00046
Br1 -0.00026 -0.00050 0.00041
Br2 -0.00063 0.00086 0.00049
Br3 -0.00080 0.00006 0.00078
Br4 -0.00052 -0.00020 0.00046
Br5 -0.00057 -0.00012 0.00057
Br6 0.00034 -0.00029 0.00001
Br7 0.00030 -0.00053 -0.00018
Br8 0.00021 0.00041 -0.00059
Br9 0.00004 -0.00055 -0.00001
Br10 0.00030 -0.00002 -0.00024
Br11 -0.00062 0.00079 -0.00058
Br12 -0.00243 -0.00016 -0.00500
Br13 0.00031 -0.00049 -0.00072
Br14 -0.00012 0.00058 0.00043
Br15 0.00110 -0.00106 0.00059
Br16 0.00034 0.00006 0.00075
Br17 -0.01995 -0.00951 -0.00099
Br18 0.00046 -0.00046 -0.00410
Br19 -0.00026 0.00188 0.00563
Br20 0.00070 -0.00098 0.00053
Br21 0.00078 0.00007 -0.00048
Br22 0.00020 -0.00040 -0.00083
Br23 -0.00117 -0.00023 0.00024
Br24 0.00013 -0.00243 0.00123
Br25 0.07942 0.03886 0.00769
Br26 -0.00067 -0.00010 -0.00100
Br27 -0.00082 0.00047 -0.00169
Br28 -0.00162 0.00166 -0.00196
Br29 0.00019 -0.00029 0.00034
Br30 0.00003 -0.00003 -0.00043
Br31 -0.00039 0.00019 -0.00031
Br32 0.00016 -0.00085 0.00018
Br33 -0.00117 -0.00187 0.00100
Br34 -0.00043 0.00118 -0.00040
Br35 -0.00011 -0.00166 -0.00057
Br36 0.00013 0.00097 -0.00084
Te1 -0.00108 0.00026 -0.00134
Te2 -0.00089 0.00175 0.00093
Te3 0.00120 -0.00499 0.00310
Te4 0.00254 0.00160 0.00005
Te5 0.00049 0.00068 -0.00042
Te6 -0.05452 -0.02248 -0.00303
Er1 -0.00116 0.00155 0.00140
Er2 -0.00087 -0.00018 0.00234
Er3 0.00138 -0.00275 0.00016
Er4 -0.00079 0.00288 -0.00254
Er5 -0.00012 0.00317 -0.00048
Er6 -0.00127 -0.00099 0.00038

Br25 moved by 0.00302 0.01469 0.00000; energy -204815.415743
Cl1 -0.00064 -0.00140 0.00050
Cl2 -0.00090 0.00185 0.00019
Cl3 -0.00046 -0.00003 -0.00094
Cl4 0.00029 0.00034 0.00051
Cl5 0.00021 -0.00027 0.00071
Cl6 -0.00051 0.00004 -0.00080
Cl7 0.00138 0.00061 0.00061
Cl8 0.00316 0.00898 0.00058
K1 -0.00176 0.00573 -0.00358
K2 0.00015 -0.00058 -0.00056
Br1 -0.00074 0.00088 0.00065
Br2 -0.00092 0.00007 0.00239
Br3 0.00004 -0.00013 0.00039
Br4 -0.00048 0.00008 0.00052
Br5 -0.00024 0.00015 -0.00036
Br6 0.00045 0.00047 0.00002
Br7 0.00044 0.00035 0.00016
Br8 -0.00094 -0.00058 0.00025
Br9 0.00026 0.00106 0.00068
Br10 0.00005 -0.00052 0.00077
Br11 -0.00069 0.00114 -0.00125
Br12 0.00070 -0.00271 0.00226
Br13 -0.00044 -0.00066 0.00108
Br14 0.00000 0.00060 -0.00010
Br15 0.00101 -0.00107 0.00100
Br16 -0.00007 0.00053 0.00078
Br17 0.00570 0.00963 0.00240
Br18 0.00309 0.00206 0.00557
Br19 0.00203 -0.00070 -0.00328
Br20 0.00074 -0.00044 0.00048
Br21 0.00014 0.00050 -0.00063
Br22 0.00087 -0.00013 -0.00024
Br23 -0.00083 0.00045 0.00031
Br24 0.00409 0.00826 -0.00075
Br25 -0.05250 -0.05816 -0.00385
Br26 -0.00103 0.00033 -0.00090
Br27 0.00055 0.00004 0.00043
Br28 -0.00185 -0.00007 -0.00197
Br29 -0.00025 0.00028 -0.00043
Br30 -0.00012 0.00005 0.00032
Br31 0.00027 0.00070 0.00031
Br32 -0.00040 0.00007 -0.00021
Br33 0.00020 -0.00035 -0.00057
Br34 -0.00038 0.00056 0.00064
Br35 0.00031 0.00037 -0.00019
Br36 0.00007 0.00043 -0.00006
Te1 -0.00035 -0.00119 0.00018
Te2 -0.00072 -0.00118 -0.00225
Te3 0.00230 0.00383 -0.00239
Te4 0.00091 -0.00012 0.00197
Te5 0.00093 -0.00101 -0.00107
Te6 0.03785 0.02498 0.00092
Er1 -0.00089 -0.00148 0.00123
Er2 -0.00108 -0.00002 0.00042
Er3 0.00137 -0.00008 -0.00142
Er4 0.00255 -0.00081 0.00019
Er5 -0.00181 -0.00280 -0.00065
Er6 -0.00110 0.00105 -0.00098

Br25 moved by -0.00302 -0.01469 0.00000; energy -204815.415744
Cl1 -0.00099 -0.00056 0.00022
Cl2 -0.00074 0.00011 0.00052
Cl3 -0.00008 -0.00070 -0.00095
Cl4 0.00063 -0.00042 0.00094
Cl5 0.00070 0.00035 0.00075
Cl6 -0.00003 0.00068 -0.00108
Cl7 0.00109 0.00135 0.00044
Cl8 -0.00062 -0.01054 0.00048
K1 0.00219 -0.00545 0.00270
K2 0.00019 0.00020 -0.00049
Br1 -0.00028 -0.00048 0.00042
Br2 0.00012 -0.00003 -0.00122
Br3 -0.00084 0.00010 0.00076
Br4 -0.00053 -0.00046 0.00056
Br5 -0.00054 -0.00011 0.00033
Br6 0.00032 -0.00036 0.00000
Br7 0.00033 -0.00044 -0.00013
Br8 0.00015 0.00053 -0.00029
Br9 0.00005 -0.00056 -0.00003
Br10 0.00026 0.00002 -0.00012
Br11 -0.00033 0.00093 -0.00009
Br12 -0.00176 0.00057 -0.00359
Br13 0.00027 -0.00051 -0.00066
Br14 -0.00016 0.00058 0.00052
Br15 0.00109 -0.00107 0.00070
Br16 0.00039 0.00001 0.00078
Br17 -0.00544 -0.01029 -0.00085
Br18 -0.00104 0.00009 -0.00392
Br19 -0.00064 0.00225 0.00444
Br20 0.00065 -0.00114 0.00071
Br21 0.00088 0.00000 -0.00046
Br22 0.00016 -0.00037 -0.00084
Br23 -0.00118 -0.00026 0.00027
Br24 -0.00630 -0.00886 0.00136
Br25 0.05296 0.05894 0.00200
Br26 -0.00060 -0.00015 -0.00096
Br27 -0.00080 0.00056 -0.00157
Br28 0.00158 -0.00054 0.00079
Br29 0.00015 -0.00031 0.00036
Br30 0.00002 -0.00002 -0.00040
Br31 -0.00040 0.00019 -0.00032
Br32 0.00028 -0.00096 0.00020
Br33 -0.00097 -0.00147 0.00090
Br34 -0.00038 0.00123 -0.00030
Br35 -0.00012 -0.00177 -0.00064
Br36 0.00012 0.00097 -0.00077
Te1 -0.00115 0.00062 -0.00154
Te2 -0.00078 0.00172 0.00089
Te3 0.00043 -0.00505 0.00283
Te4 0.00181 0.00143 -0.00153
Te5 0.00042 0.00076 -0.00074
Te6 -0.03844 -0.02549 -0.00292
Er1 -0.00113 0.00176 0.00146
Er2 -0.00094 -0.00027 0.00227
Er3 0.00152 -0.00276 -0.00026
Er4 0.00036 0.00365 -0.00186
Er5 -0.00060 0.00278 -0.00020
Er6 -0.00130 -0.00103 0.00014

Br25 moved by 0.00278 0.00001 0.01474; energy -204815.416024
Cl1 -0.00065 -0.00115 0.00058
Cl2 -0.00095 0.00120 0.00018
Cl3 -0.00029 -0.00031 -0.00119
Cl4 0.00047 -0.00008 0.00049
Cl5 0.00032 -0.00006 0.00097
Cl6 -0.00042 0.00024 -0.00057
Cl7 0.00141 0.00091 0.00079
Cl8 0.00109 0.00012 -0.00019
K1 0.00175 -0.00323 0.00431
K2 0.00015 -0.00023 -0.00064
Br1 -0.00060 0.00049 0.00057
Br2 -0.00091 0.00089 0.00251
Br3 -0.00050 -0.00014 0.00050
Br4 -0.00055 -0.00058 0.00051
Br5 -0.00022 0.00004 -0.00037
Br6 0.00027 0.00000 -0.00005
Br7 0.00048 0.00029 0.00011
Br8 -0.00083 -0.00008 0.00056
Br9 0.00020 0.00042 0.00029
Br10 0.00005 -0.00035 0.00062
Br11 -0.00029 0.00087 -0.00023
Br12 0.00215 -0.00020 0.00188
Br13 -0.00016 -0.00060 0.00044
Br14 -0.00014 0.00055 0.00022
Br15 0.00097 -0.00113 0.00127
Br16 0.00013 0.00030 0.00085
Br17 0.00459 0.00278 0.00060
Br18 0.00873 0.00527 0.00520
Br19 -0.00324 -0.00134 0.00046
Br20 0.00063 -0.00100 0.00100
Br21 0.00049 0.00024 -0.00058
Br22 0.00065 -0.00018 -0.00041
Br23 -0.00094 0.00022 0.00039
Br24 -0.00209 0.00060 -0.00115
Br25 -0.02363 -0.00822 -0.02555
Br26 -0.00077 0.00011 -0.00083
Br27 0.00018 0.00029 0.00010
Br28 0.00153 -0.00150 0.00037
Br29 -0.00011 0.00005 -0.00022
Br30 -0.00003 0.00007 0.00015
Br31 0.00007 0.00058 0.00012
Br32 -0.00018 -0.00040 -0.00010
Br33 -0.00127 -0.00186 0.00216
Br34 -0.00059 0.00117 0.00046
Br35 0.00017 -0.00050 -0.00052
Br36 0.00005 0.00058 -0.00011
Te1 -0.00045 0.00019 -0.00047
Te2 -0.00073 -0.00047 -0.00112
Te3 0.00267 0.00015 -0.00142
Te4 0.00124 0.00191 -0.00018
Te5 0.00068 -0.00034 -0.00181
Te6 0.01038 0.00359 0.00990
Er1 -0.00091 -0.00015 0.00158
Er2 -0.00113 -0.00028 0.00071
Er3 0.00157 -0.00086 -0.00204
Er4 0.00216 0.00150 0.00017
Er5 -0.00149 -0.00078 0.00000
Er6 -0.00116 0.00039 -0.00134

Br25 moved by -0.00278 -0.00001 -0.01474; energy -204815.416057
Cl1 -0.00098 -0.00081 0.00013
Cl2 -0.00069 0.00076 0.00053
Cl3 -0.00025 -0.00042 -0.00069
Cl4 0.00045 0.00000 0.00097
Cl5 0.00059 0.00014 0.00049
Cl6 -0.00013 0.00048 -0.00131
Cl7 0.00106 0.00106 0.00026
Cl8 0.00136 -0.00209 0.00122
K1 -0.00128 0.00338 -0.00514
K2 0.00019 -0.00014 -0.00041
Br1 -0.00041 -0.00009 0.00050
Br2 0.00008 -0.00082 -0.00131
Br3 -0.00030 0.00011 0.00064
Br4 -0.00046 0.00019 0.00056
Br5 -0.00056 0.00000 0.00034
Br6 0.00050 0.00011 0.00007
Br7 0.00029 -0.00039 -0.00009
Br8 0.00004 0.00004 -0.00058
Br9 0.00012 0.00009 0.00035
Br10 0.00026 -0.00016 0.00003
Br11 -0.00074 0.00121 -0.00112
Br12 -0.00309 -0.00184 -0.00318
Br13 0.00000 -0.00057 -0.00001
Br14 -0.00002 0.00062 0.00020
Br15 0.00113 -0.00101 0.00044
Br16 0.00018 0.00025 0.00070
Br17 -0.00424 -0.00323 0.00097
Br18 -0.00688 -0.00331 -0.00369
Br19 0.00457 0.00287 0.00075
Br20 0.00076 -0.00057 0.00019
Br21 0.00053 0.00026 -0.00051
Br22 0.00037 -0.00032 -0.00068
Br23 -0.00107 -0.00003 0.00019
Br24 0.00010 -0.00075 0.00173
Br25 0.02202 0.00826 0.02356
Br26 -0.00086 0.00008 -0.00103
Br27 -0.00043 0.00031 -0.00126
Br28 -0.00183 0.00090 -0.00154
Br29 0.00000 -0.00008 0.00014
Br30 -0.00008 -0.00004 -0.00022
Br31 -0.00019 0.00032 -0.00013
Br32 0.00005 -0.00050 0.00009
Br33 0.00056 0.00008 -0.00191
Br34 -0.00018 0.00063 -0.00012
Br35 0.00002 -0.00090 -0.00032
Br36 0.00014 0.00082 -0.00072
Te1 -0.00105 -0.00073 -0.00088
Te2 -0.00077 0.00101 -0.00026
Te3 0.00007 -0.00141 0.00184
Te4 0.00149 -0.00062 0.00059
Te5 0.00068 0.00009 0.00000
Te6 -0.00899 -0.00340 -0.01162
Er1 -0.00111 0.00044 0.00112
Er2 -0.00089 0.00000 0.00197
Er3 0.00133 -0.00198 0.00035
Er4 0.00074 0.00135 -0.00184
Er5 -0.00092 0.00075 -0.00084
Er6 -0.00124 -0.00038 0.00049

Br27 moved by 0.01500 0.00000 0.00002; energy -204815.415999
Cl1 0.00374 -0.00611 0.00132
Cl2 -0.00076 0.00076 0.00050
Cl3 -0.00023 -0.00054 -0.00060
Cl4 0.00052 -0.00018 0.00096
Cl5 -0.00132 0.00182 0.00019
Cl6 -0.00186 -0.00043 0.00023
Cl7 0.00649 0.00216 0.00070
Cl8 0.00146 -0.00142 0.00085
K1 0.00019 -0.00007 0.00018
K2 0.00014 -0.00024 -0.00064
Br1 -0.00044 -0.00001 0.00058
Br2 -0.00104 0.00018 -0.00010
Br3 -0.00074 0.00019 0.00074
Br4 -0.00075 -0.00067 0.00054
Br5 -0.00068 0.00008 0.00044
Br6 0.00018 -0.00027 -0.00014
Br7 0.00060 -0.00023 0.00020
Br8 0.00575 -0.00205 -0.00664
Br9 0.00007 -0.00016 0.00027
Br10 0.00003 -0.00067 0.00104
Br11 -0.00081 0.00104 -0.00030
Br12 0.00187 -0.00170 0.00410
Br13 -0.00021 -0.00063 0.00056
Br14 0.00009 0.00056 -0.00028
Br15 0.00109 0.00024 -0.00013
Br16 0.00024 0.00045 0.00063
Br17 0.00051 0.00009 0.00088
Br18 0.00101 0.00116 0.00142
Br19 0.00018 0.00254 0.00158
Br20 0.00068 -0.00073 0.00047
Br21 0.00059 0.00020 -0.00069
Br22 0.00048 -0.00031 -0.00032
Br23 -0.00126 -0.00016 0.00017
Br24 -0.00113 0.00018 0.00050
Br25 -0.00012 0.00046 -0.00075
Br26 0.00068 0.00217 0.00052
Br27 -0.03384 0.03191 -0.00645
Br28 -0.00004 -0.00045 0.00001
Br29 0.00012 -0.00016 -0.00025
Br30 -0.00023 -0.00013 0.00023
Br31 0.00006 0.00028 0.00012
Br32 -0.00022 -0.00055 -0.00013
Br33 -0.00037 -0.00087 0.00018
Br34 0.00338 -0.00165 0.00427
Br35 0.00007 -0.00095 -0.00049
Br36 0.00027 0.00000 0.00013
Te1 -0.00052 0.00061 0.00026
Te2 -0.00080 0.00072 -0.00145
Te3 -0.00136 -0.00342 -0.00659
Te4 0.00167 0.00023 -0.00138
Te5 0.00258 0.00005 0.00073
Te6 0.00012 -0.00088 -0.00241
Er1 -0.00097 0.00075 0.00168
Er2 -0.00101 0.00061 0.00034
Er3 0.01822 -0.02684 0.00592
Er4 0.00143 0.00175 -0.00178
Er5 -0.00124 0.00085 -0.00082
Er6 -0.00255 0.00046 -0.00110

Br27 moved by -0.01500 0.00000 -0.00002; energy -204815.416004
Cl1 -0.00534 0.00415 -0.00060
Cl2 -0.00087 0.00120 0.00021
Cl3 -0.00032 -0.00019 -0.00128
Cl4 0.00040 0.00009 0.00050
Cl5 0.00224 -0.00171 0.00125
Cl6 0.00130 0.00118 -0.00212
Cl7 -0.00408 -0.00026 0.00040
Cl8 0.00100 -0.00054 0.00019
K1 0.00018 0.00044 -0.00123
K2 0.00020 -0.00014 -0.00040
Br1 -0.00057 0.00040 0.00049
Br2 0.00026 -0.00014 0.00127
Br3 -0.00006 -0.00022 0.00040
Br4 -0.00027 0.00028 0.00053
Br5 -0.00010 -0.00004 -0.00048
Br6 0.00059 0.00037 0.00016
Br7 0.00017 0.00013 -0.00018
Br8 -0.00648 0.00195 0.00655
Br9 0.00025 0.00066 0.00037
Br10 0.00028 0.00017 -0.00040
Br11 -0.00022 0.00103 -0.00106
Br12 -0.00291 -0.00037 -0.00550
Br13 0.00005 -0.00054 -0.00014
Br14 -0.00025 0.00062 0.00069
Br15 0.00100 -0.00238 0.00183
Br16 0.00008 0.00010 0.00093
Br17 -0.00020 -0.00064 0.00067
Br18 0.00108 0.00099 0.00028
Br19 0.00122 -0.00098 -0.00041
Br20 0.00070 -0.00084 0.00071
Br21 0.00044 0.00030 -0.00040
Br22 0.00055 -0.00019 -0.00077
Br23 -0.00075 0.00034 0.00041
Br24 -0.00088 -0.00037 0.00008
Br25 -0.00151 -0.00064 -0.00111
Br26 -0.00227 -0.00194 -0.00235
Br27 0.03343 -0.03028 0.00519
Br28 -0.00022 -0.00015 -0.00117
Br29 -0.00023 0.00013 0.00018
Br30 0.00013 0.00016 -0.00030
Br31 -0.00019 0.00061 -0.00013
Br32 0.00010 -0.00035 0.00012
Br33 -0.00039 -0.00092 0.00015
Br34 -0.00423 0.00353 -0.00405
Br35 0.00012 -0.00046 -0.00034
Br36 -0.00008 0.00140 -0.00097
Te1 -0.00098 -0.00116 -0.00162
Te2 -0.00070 -0.00018 0.00010
Te3 0.00400 0.00212 0.00703
Te4 0.00106 0.00105 0.00182
Te5 -0.00124 -0.00025 -0.00251
Te6 0.00124 0.00112 0.00063
Er1 -0.00105 -0.00046 0.00101
Er2 -0.00101 -0.00089 0.00235
Er3 -0.01501 0.02290 -0.00737
Er4 0.00146 0.00110 0.00011
Er5 -0.00115 -0.00086 -0.00003
Er6 0.00011 -0.00045 0.00026

Br27 moved by 0.00302 0.01469 0.00000; energy -204815.415787
Cl1 -0.00456 0.00489 -0.00067
Cl2 -0.00081 0.00107 0.00036
Cl3 -0.00030 -0.00038 -0.00088
Cl4 0.00044 0.00000 0.00092
Cl5 0.00358 0.01034 0.00083
Cl6 0.00040 0.00283 -0.00502
Cl7 0.00050 -0.00025 -0.00149
Cl8 0.00134 -0.00108 0.00062
K1 0.00013 -0.00003 -0.00111
K2 0.00005 -0.00044 -0.00140
Br1 -0.00065 0.00083 0.00047
Br2 -0.00145 -0.00085 -0.00096
Br3 0.00007 -0.00021 0.00056
Br4 -0.00012 0.00104 0.00041
Br5 -0.00047 -0.00001 0.00033
Br6 0.00073 0.00086 0.00018
Br7 0.00002 0.00049 -0.00026
Br8 -0.00484 -0.00073 0.00370
Br9 0.00037 0.00061 0.00020
Br10 0.00035 0.00049 -0.00089
Br11 0.00013 0.00126 0.00047
Br12 -0.00023 -0.00179 0.00041
Br13 -0.00003 -0.00051 0.00007
Br14 -0.00016 0.00062 0.00047
Br15 0.00320 0.00474 -0.00051
Br16 -0.00084 0.00092 0.00060
Br17 0.00013 -0.00028 0.00084
Br18 0.00094 0.00116 0.00119
Br19 0.00066 0.00036 0.00071
Br20 0.00050 -0.00144 0.00250
Br21 -0.00004 0.00063 -0.00068
Br22 0.00087 0.00002 -0.00075
Br23 0.00009 0.00177 0.00050
Br24 -0.00098 -0.00015 0.00032
Br25 -0.00084 -0.00021 -0.00087
Br26 0.00141 0.00113 0.00021
Br27 0.02280 -0.06824 0.00721
Br28 0.00003 -0.00057 -0.00010
Br29 -0.00030 0.00024 0.00007
Br30 0.00027 0.00034 -0.00022
Br31 0.00001 0.00106 0.00003
Br32 -0.00011 0.00000 -0.00009
Br33 -0.00061 -0.00190 0.00062
Br34 -0.00319 0.00028 -0.00300
Br35 0.00015 -0.00049 -0.00041
Br36 0.00001 0.00192 -0.00152
Te1 -0.00063 -0.00303 -0.00098
Te2 -0.00094 -0.00126 -0.00035
Te3 0.00621 0.00879 0.00586
Te4 0.00036 0.00263 -0.00148
Te5 -0.00008 -0.00550 -0.00437
Te6 0.00087 0.00026 -0.00159
Er1 -0.00111 -0.00080 0.00141
Er2 -0.00108 -0.00182 0.00288
Er3 -0.02006 0.04007 -0.00763
Er4 0.00141 0.00144 -0.00123
Er5 -0.00120 -0.00014 -0.00033
Er6 -0.00241 -0.00101 0.00385

Br27 moved by -0.00302 -0.01469 0.00000; energy -204815.415771
Cl1 0.00292 -0.00687 0.00138
Cl2 -0.00082 0.00088 0.00035
Cl3 -0.00024 -0.00036 -0.00099
Cl4 0.00048 -0.00008 0.00055
Cl5 -0.00271 -0.01057 0.00058
Cl6 -0.00093 -0.00213 0.00317
Cl7 0.00196 0.00223 0.00255
Cl8 0.00113 -0.00089 0.00044
K1 0.00023 0.00039 0.00005
K2 0.00029 0.00007 0.00033
Br1 -0.00036 -0.00043 0.00060
Br2 0.00064 0.00087 0.00213
Br3 -0.00087 0.00018 0.00059
Br4 -0.00089 -0.00142 0.00067
Br5 -0.00032 0.00005 -0.00035
Br6 0.00004 -0.00075 -0.00016
Br7 0.00074 -0.00059 0.00029
Br8 0.00406 0.00073 -0.00374
Br9 -0.00005 -0.00011 0.00044
Br10 -0.00004 -0.00099 0.00153
Br11 -0.00115 0.00081 -0.00182
Br12 -0.00077 -0.00030 -0.00169
Br13 -0.00013 -0.00066 0.00036
Br14 0.00000 0.00056 -0.00006
Br15 -0.00101 -0.00665 0.00212
Br16 0.00114 -0.00037 0.00095
Br17 0.00019 -0.00026 0.00071
Br18 0.00115 0.00099 0.00053
Br19 0.00073 0.00123 0.00049
Br20 0.00088 -0.00015 -0.00128
Br21 0.00105 -0.00013 -0.00041
Br22 0.00016 -0.00052 -0.00033
Br23 -0.00206 -0.00151 0.00009
Br24 -0.00103 -0.00003 0.00027
Br25 -0.00078 0.00003 -0.00099
Br26 -0.00297 -0.00095 -0.00205
Br27 -0.02462 0.07064 -0.00865
Br28 -0.00030 -0.00004 -0.00105
Br29 0.00020 -0.00028 -0.00015
Br30 -0.00037 -0.00030 0.00015
Br31 -0.00013 -0.00016 -0.00004
Br32 -0.00002 -0.00089 0.00008
Br33 -0.00016 0.00009 -0.00028
Br34 0.00239 0.00150 0.00331
Br35 0.00005 -0.00093 -0.00043
Br36 0.00018 -0.00051 0.00068
Te1 -0.00086 0.00245 -0.00036
Te2 -0.00057 0.00179 -0.00103
Te3 -0.00360 -0.01000 -0.00565
Te4 0.00236 -0.00131 0.00187
Te5 0.00139 0.00519 0.00254
Te6 0.00048 -0.00005 -0.00025
Er1 -0.00091 0.00109 0.00130
Er2 -0.00093 0.00152 -0.00019
Er3 0.02454 -0.04465 0.00647
Er4 0.00148 0.00142 -0.00047
Er5 -0.00120 0.00015 -0.00052
Er6 0.00001 0.00096 -0.00469

Br27 moved by 0.00278 0.00001 0.01474; energy -204815.416053
Cl1 0.00135 -0.00423 0.00105
Cl2 -0.00062 0.00072 0.00073
Cl3 -0.00018 -0.00068 -0.00010
Cl4 0.00047 -0.00020 0.00138
Cl5 -0.00004 0.00150 -0.00178
Cl6 -0.00127 -0.00445 0.00144
Cl7 0.00214 -0.00019 0.00064
Cl8 0.00164 -0.00188 0.00136
K1 0.00009 -0.00071 -0.00039
K2 0.00012 -0.00046 -0.00101
Br1 -0.00045 0.00011 0.00058
Br2 -0.00127 -0.00047 0.00491
Br3 -0.00076 0.00019 0.00070
Br4 -0.00052 -0.00014 0.00055
Br5 -0.00120 0.00032 0.00135
Br6 0.00027 -0.00003 -0.00012
Br7 0.00060 -0.00023 0.00022
Br8 0.00066 0.00258 -0.00370
Br9 0.00009 -0.00019 0.00024
Br10 0.00000 -0.00075 0.00094
Br11 0.00034 0.00124 0.00395
Br12 0.00278 -0.00228 0.00614
Br13 -0.00030 -0.00063 0.00080
Br14 0.00020 0.00058 -0.00052
Br15 0.00077 -0.00205 -0.00047
Br16 -0.00042 0.00088 0.00035
Br17 0.00070 0.00033 0.00110
Br18 0.00089 0.00129 0.00229
Br19 -0.00018 0.00317 0.00241
Br20 0.00067 -0.00084 0.00100
Br21 0.00039 0.00032 -0.00078
Br22 0.00062 -0.00023 -0.00024
Br23 -0.00065 0.00090 0.00017
Br24 -0.00113 0.00028 0.00071
Br25 0.00040 0.00078 -0.00043
Br26 0.00081 0.00214 0.00003
Br27 -0.01189 0.01516 -0.02424
Br28 0.00046 -0.00069 0.00124
Br29 0.00013 -0.00012 -0.00028
Br30 -0.00025 -0.00011 0.00028
Br31 0.00021 0.00043 0.00025
Br32 -0.00032 -0.00038 -0.00022
Br33 -0.00039 -0.00149 0.00058
Br34 0.00360 -0.00240 0.00271
Br35 0.00006 -0.00099 -0.00043
Br36 0.00019 -0.00003 -0.00012
Te1 -0.00065 -0.00039 0.00070
Te2 -0.00100 0.00043 -0.00195
Te3 -0.00259 -0.00009 -0.00392
Te4 -0.00003 0.00104 -0.00384
Te5 0.00197 -0.00401 0.00130
Te6 -0.00028 -0.00141 -0.00456
Er1 -0.00100 0.00067 0.00171
Er2 -0.00097 0.00057 0.00041
Er3 0.00650 -0.00872 0.00876
Er4 0.00130 0.00171 -0.00341
Er5 -0.00127 0.00139 -0.00144
Er6 -0.00078 0.00275 0.00094

Br27 moved by -0.00278 -0.00001 -0.01474; energy -204815.416068
Cl1 -0.00303 0.00235 -0.00033
Cl2 -0.00102 0.00125 -0.00002
Cl3 -0.00036 -0.00004 -0.00179
Cl4 0.00044 0.00012 0.00007
Cl5 0.00097 -0.00135 0.00325
Cl6 0.00072 0.00509 -0.00330
Cl7 0.00033 0.00215 0.00039
Cl8 0.00082 -0.00006 -0.00033
K1 0.00027 0.00109 -0.00068
K2 0.00022 0.00008 -0.00003
Br1 -0.00057 0.00029 0.00049
Br2 0.00050 0.00053 -0.00394
Br3 -0.00004 -0.00023 0.00044
Br4 -0.00049 -0.00024 0.00053
Br5 0.00042 -0.00028 -0.00139
Br6 0.00050 0.00014 0.00015
Br7 0.00016 0.00013 -0.00020
Br8 -0.00150 -0.00264 0.00376
Br9 0.00022 0.00070 0.00041
Br10 0.00032 0.00025 -0.00031
Br11 -0.00140 0.00085 -0.00519
Br12 -0.00390 0.00024 -0.00769
Br13 0.00015 -0.00054 -0.00039
Br14 -0.00037 0.00060 0.00095
Br15 0.00133 -0.00010 0.00219
Br16 0.00074 -0.00034 0.00120
Br17 -0.00040 -0.00089 0.00045
Br18 0.00121 0.00085 -0.00060
Br19 0.00159 -0.00164 -0.00125
Br20 0.00072 -0.00073 0.00017
Br21 0.00063 0.00018 -0.00030
Br22 0.00041 -0.00027 -0.00085
Br23 -0.00135 -0.00071 0.00041
Br24 -0.00088 -0.00048 -0.00013
Br25 -0.00205 -0.00098 -0.00144
Br26 -0.00241 -0.00194 -0.00190
Br27 0.01194 -0.01452 0.02371
Br28 -0.00073 0.00008 -0.00242
Br29 -0.00023 0.00009 0.00021
Br30 0.00015 0.00015 -0.00036
Br31 -0.00034 0.00046 -0.00026
Br32 0.00020 -0.00051 0.00021
Br33 -0.00037 -0.00030 -0.00025
Br34 -0.00445 0.00427 -0.00241
Br35 0.00014 -0.00042 -0.00040
Br36 0.00000 0.00144 -0.00073
Te1 -0.00086 -0.00017 -0.00208
Te2 -0.00050 0.00011 0.00061
Te3 0.00519 -0.00130 0.00403
Te4 0.00274 0.00025 0.00432
Te5 -0.00062 0.00384 -0.00306
Te6 0.00165 0.00167 0.00279
Er1 -0.00102 -0.00039 0.00097
Er2 -0.00105 -0.00087 0.00230
Er3 -0.00356 0.00574 -0.01064
Er4 0.00159 0.00112 0.00176
Er5 -0.00113 -0.00143 0.00059
Er6 -0.00161 -0.00278 -0.00173

Br29 moved by 0.01500 0.00000 0.00002; energy -204815.415771
Cl1 -0.00082 -0.00153 0.00029
Cl2 -0.00108 0.00081 0.00002
Cl3 0.00010 -0.00083 -0.00119
Cl4 0.00073 -0.00039 0.00015
Cl5 0.00036 -0.00015 0.00079
Cl6 -0.00038 0.00017 -0.00098
Cl7 0.00128 0.00069 0.00049
Cl8 0.00092 -0.00154 0.00028
K1 -0.00004 0.00053 -0.00053
K2 0.00015 -0.00032 -0.00043
Br1 -0.00063 0.00057 0.00046
Br2 -0.00063 -0.00008 0.00069
Br3 -0.00030 -0.00008 0.00051
Br4 -0.00103 -0.00014 0.00104
Br5 -0.00015 -0.00010 -0.00040
Br6 0.01164 -0.00026 0.00519
Br7 0.00019 0.00003 -0.00018
Br8 -0.00061 -0.00023 0.00023
Br9 -0.00003 -0.00304 -0.00001
Br10 0.00020 -0.00038 0.00017
Br11 -0.00053 0.00101 -0.00077
Br12 -0.00047 -0.00107 -0.00060
Br13 0.00010 -0.00063 -0.00111
Br14 0.00429 -0.00026 -0.01062
Br15 0.00105 -0.00105 0.00127
Br16 -0.00016 0.00054 0.00081
Br17 -0.00014 -0.00068 0.00088
Br18 0.00100 0.00105 0.00087
Br19 0.00066 0.00039 0.00054
Br20 0.00068 -0.00077 0.00066
Br21 -0.00161 0.00056 0.00422
Br22 0.00055 -0.00025 -0.00082
Br23 -0.00097 0.00016 0.00042
Br24 -0.00122 -0.00006 0.00022
Br25 -0.00106 -0.00025 -0.00094
Br26 -0.00089 0.00015 -0.00089
Br27 0.00004 0.00001 -0.00043
Br28 -0.00031 -0.00067 -0.00075
Br29 -0.06459 0.02877 -0.01487
Br30 -0.00017 -0.00008 -0.00100
Br31 -0.00016 0.00056 -0.00011
Br32 0.00921 0.00130 0.00239
Br33 -0.00042 -0.00100 0.00016
Br34 -0.00025 0.00058 0.00007
Br35 0.00585 -0.00386 -0.00410
Br36 0.00023 0.00047 -0.00073
Te1 0.00052 -0.00244 0.00188
Te2 -0.00108 -0.00040 0.00099
Te3 0.00146 0.00023 0.00001
Te4 0.00129 0.00100 0.00062
Te5 0.00107 -0.00048 -0.00158
Te6 0.00141 0.00057 -0.00081
Er1 0.03464 -0.02201 0.01525
Er2 -0.00068 -0.00001 0.00222
Er3 0.00127 -0.00049 -0.00113
Er4 0.00142 0.00230 0.00001
Er5 -0.00091 0.00222 0.00144
Er6 -0.00096 0.00086 -0.00021

Br29 moved by -0.01500 0.00000 -0.00002; energy -204815.415784
Cl1 -0.00081 -0.00044 0.00043
Cl2 -0.00056 0.00116 0.00069
Cl3 -0.00064 0.00010 -0.00069
Cl4 0.00019 0.00031 0.00131
Cl5 0.00056 0.00024 0.00067
Cl6 -0.00016 0.00055 -0.00091
Cl7 0.00119 0.00128 0.00056
Cl8 0.00154 -0.00042 0.00076
K1 0.00040 -0.00016 -0.00052
K2 0.00019 -0.00006 -0.00062
Br1 -0.00038 -0.00017 0.00060
Br2 -0.00018 0.00011 0.00046
Br3 -0.00050 0.00005 0.00064
Br4 0.00004 -0.00024 0.00000
Br5 -0.00063 0.00014 0.00037
Br6 -0.01077 0.00035 -0.00506
Br7 0.00057 -0.00014 0.00020
Br8 -0.00017 0.00019 -0.00025
Br9 0.00031 0.00354 0.00065
Br10 0.00011 -0.00012 0.00048
Br11 -0.00049 0.00106 -0.00057
Br12 -0.00055 -0.00101 -0.00075
Br13 -0.00027 -0.00053 0.00154
Br14 -0.00445 0.00143 0.01103
Br15 0.00104 -0.00109 0.00044
Br16 0.00047 0.00000 0.00075
Br17 0.00045 0.00013 0.00068
Br18 0.00110 0.00110 0.00084
Br19 0.00074 0.00117 0.00063
Br20 0.00070 -0.00080 0.00052
Br21 0.00267 -0.00009 -0.00531
Br22 0.00047 -0.00025 -0.00027
Br23 -0.00104 0.00003 0.00016
Br24 -0.00079 -0.00013 0.00036
Br25 -0.00058 0.00006 -0.00092
Br26 -0.00074 0.00003 -0.00097
Br27 -0.00030 0.00059 -0.00073
Br28 0.00005 0.00006 -0.00041
Br29 0.06226 -0.02716 0.01327
Br30 0.00006 0.00011 0.00092
Br31 0.00003 0.00033 0.00010
Br32 -0.00931 -0.00214 -0.00221
Br33 -0.00034 -0.00080 0.00017
Br34 -0.00051 0.00121 0.00027
Br35 -0.00558 0.00233 0.00316
Br36 -0.00004 0.00093 -0.00010
Te1 -0.00229 0.00189 -0.00309
Te2 -0.00041 0.00094 -0.00235
Te3 0.00126 -0.00150 0.00042
Te4 0.00143 0.00029 -0.00019
Te5 0.00029 0.00024 -0.00023
Te6 -0.00005 -0.00033 -0.00099
Er1 -0.03443 0.02073 -0.01132
Er2 -0.00134 -0.00028 0.00048
Er3 0.00163 -0.00235 -0.00055
Er4 0.00147 0.00055 -0.00169
Er5 -0.00147 -0.00220 -0.00228
Er6 -0.00144 -0.00085 -0.00063

Br29 moved by 0.00302 0.01469 0.00000; energy -204815.416112
Cl1 -0.00091 -0.00066 0.00057
Cl2 -0.00061 0.00117 0.00068
Cl3 -0.00057 -0.00019 -0.00064
Cl4 0.00027 0.00005 0.00107
Cl5 0.00057 0.00020 0.00080
Cl6 -0.00024 0.00045 -0.00088
Cl7 0.00124 0.00113 0.00057
Cl8 0.00141 -0.00069 0.00073
K1 0.00037 -0.00036 -0.00048
K2 0.00018 -0.00013 -0.00052
Br1 -0.00044 -0.00002 0.00053
Br2 -0.00023 0.00008 0.00049
Br3 -0.00046 0.00003 0.00061
Br4 -0.00219 0.00091 0.00573
Br5 -0.00054 0.00011 0.00022
Br6 -0.00189 0.00020 -0.00354
Br7 0.00044 -0.00012 0.00005
Br8 -0.00025 0.00018 -0.00008
Br9 -0.00221 0.00447 0.00030
Br10 0.00015 -0.00025 0.00039
Br11 -0.00051 0.00105 -0.00065
Br12 -0.00053 -0.00100 -0.00067
Br13 0.00006 -0.00061 0.00029
Br14 -0.00039 0.00035 0.00089
Br15 0.00101 -0.00113 0.00066
Br16 0.00017 0.00025 0.00072
Br17 0.00040 0.00017 0.00057
Br18 0.00109 0.00112 0.00074
Br19 0.00060 0.00104 0.00078
Br20 0.00071 -0.00074 0.00045
Br21 0.00195 -0.00131 -0.00193
Br22 0.00048 -0.00026 -0.00048
Br23 -0.00105 0.00004 0.00026
Br24 -0.00104 0.00023 0.00031
Br25 -0.00059 0.00012 -0.00092
Br26 -0.00088 0.00013 -0.00097
Br27 -0.00024 0.00053 -0.00063
Br28 -0.00003 -0.00003 -0.00051
Br29 0.01449 -0.02229 0.00813
Br30 0.00002 0.00002 -0.00005
Br31 -0.00008 0.00037 -0.00004
Br32 0.00235 -0.00212 0.00215
Br33 -0.00034 -0.00077 0.00016
Br34 -0.00054 0.00128 0.00030
Br35 -0.00094 -0.00064 0.00088
Br36 0.00009 0.00070 -0.00032
Te1 0.00077 0.00950 -0.00653
Te2 -0.00097 0.00061 -0.00061
Te3 0.00130 -0.00159 0.00015
Te4 0.00141 0.00030 0.00011
Te5 0.00075 -0.00011 -0.00042
Te6 0.00033 -0.00074 -0.00081
Er1 -0.01379 0.01106 -0.00424
Er2 -0.00106 -0.00010 0.00118
Er3 0.00151 -0.00201 -0.00085
Er4 0.00139 0.00084 -0.00147
Er5 -0.00064 -0.00052 -0.00245
Er6 -0.00134 -0.00031 -0.00077

Br29 moved by -0.00302 -0.01469 0.00000; energy -204815.416114
Cl1 -0.00073 -0.00130 0.00014
Cl2 -0.00102 0.00078 0.00003
Cl3 0.00003 -0.00053 -0.00124
Cl4 0.00064 -0.00013 0.00039
Cl5 0.00035 -0.00012 0.00066
Cl6 -0.00031 0.00027 -0.00100
Cl7 0.00123 0.00083 0.00048
Cl8 0.00105 -0.00127 0.00032
K1 -0.00001 0.00072 -0.00058
K2 0.00017 -0.00024 -0.00053
Br1 -0.00057 0.00041 0.00054
Br2 -0.00058 -0.00004 0.00066
Br3 -0.00034 -0.00007 0.00054
Br4 0.00116 -0.00124 -0.00450
Br5 -0.00025 -0.00007 -0.00025
Br6 0.00256 -0.00012 0.00359
Br7 0.00032 0.00002 -0.00003
Br8 -0.00053 -0.00022 0.00005
Br9 0.00259 -0.00408 0.00037
Br10 0.00016 -0.00026 0.00026
Br11 -0.00052 0.00102 -0.00069
Br12 -0.00049 -0.00108 -0.00067
Br13 -0.00021 -0.00056 0.00013
Br14 0.00026 0.00082 -0.00055
Br15 0.00109 -0.00101 0.00105
Br16 0.00014 0.00030 0.00083
Br17 -0.00009 -0.00070 0.00098
Br18 0.00101 0.00102 0.00096
Br19 0.00079 0.00053 0.00040
Br20 0.00068 -0.00082 0.00074
Br21 -0.00091 0.00181 0.00085
Br22 0.00054 -0.00023 -0.00061
Br23 -0.00096 0.00015 0.00032
Br24 -0.00097 -0.00041 0.00026
Br25 -0.00104 -0.00030 -0.00094
Br26 -0.00076 0.00006 -0.00090
Br27 -0.00002 0.00007 -0.00053
Br28 -0.00024 -0.00058 -0.00065
Br29 -0.01476 0.02206 -0.00819
Br30 -0.00011 0.00001 -0.00004
Br31 -0.00005 0.00053 0.00003
Br32 -0.00245 0.00120 -0.00213
Br33 -0.00042 -0.00102 0.00018
Br34 -0.00022 0.00051 0.00004
Br35 0.00112 -0.00077 -0.00171
Br36 0.00010 0.00071 -0.00052
Te1 -0.00223 -0.00996 0.00499
Te2 -0.00055 -0.00006 -0.00071
Te3 0.00142 0.00031 0.00028
Te4 0.00132 0.00098 0.00032
Te5 0.00061 -0.00014 -0.00138
Te6 0.00102 0.00096 -0.00099
Er1 0.01187 -0.01056 0.00692
Er2 -0.00096 -0.00019 0.00153
Er3 0.00138 -0.00083 -0.00084
Er4 0.00150 0.00200 -0.00021
Er5 -0.00176 0.00050 0.00161
Er6 -0.00106 0.00032 -0.00007

Br29 moved by 0.00278 0.00001 0.01474; energy -204815.415723
Cl1 -0.00071 -0.00033 0.00066
Cl2 -0.00082 0.00203 0.00048
Cl3 -0.00043 -0.00003 -0.00122
Cl4 0.00042 0.00022 0.00087
Cl5 0.00053 0.00024 0.00084
Cl6 -0.00022 0.00050 -0.00072
Cl7 0.00128 0.00120 0.00066
Cl8 0.00132 -0.00060 0.00034
K1 0.00008 0.00045 0.00031
K2 0.00013 -0.00023 -0.00100
Br1 -0.00047 0.00025 0.00058
Br2 -0.00031 0.00008 0.00050
Br3 -0.00049 0.00004 0.00065
Br4 -0.00028 0.00377 0.00208
Br5 -0.00062 0.00021 0.00037
Br6 0.00254 -0.00166 0.00080
Br7 0.00072 -0.00024 0.00040
Br8 -0.00023 0.00018 -0.00026
Br9 0.00004 -0.00083 -0.00129
Br10 0.00008 -0.00041 0.00084
Br11 -0.00045 0.00105 -0.00039
Br12 -0.00058 -0.00102 -0.00097
Br13 -0.00196 -0.00049 0.00475
Br14 -0.00395 0.00168 0.00830
Br15 0.00099 -0.00117 0.00125
Br16 0.00062 -0.00016 0.00098
Br17 -0.00051 -0.00115 0.00093
Br18 0.00099 0.00098 0.00081
Br19 0.00081 0.00070 -0.00013
Br20 0.00062 -0.00097 0.00121
Br21 0.00075 -0.00039 0.00221
Br22 0.00031 -0.00030 -0.00018
Br23 -0.00102 -0.00018 0.00030
Br24 -0.00093 -0.00046 0.00036
Br25 -0.00123 -0.00044 -0.00104
Br26 -0.00044 -0.00018 -0.00081
Br27 -0.00031 0.00040 -0.00076
Br28 0.00009 -0.00013 -0.00034
Br29 -0.02569 0.01639 -0.06741
Br30 -0.00101 -0.00018 0.00260
Br31 0.00031 0.00037 0.00049
Br32 0.00123 0.00080 -0.00232
Br33 -0.00046 -0.00110 0.00026
Br34 -0.00027 0.00065 0.00004
Br35 -0.00151 0.00214 -0.00149
Br36 -0.00024 0.00075 0.00046
Te1 -0.00568 -0.00289 0.02959
Te2 0.00160 0.00056 -0.00455
Te3 0.00117 -0.00036 0.00112
Te4 0.00153 0.00089 -0.00068
Te5 0.00004 0.00089 -0.00179
Te6 0.00155 0.00170 -0.00039
Er1 0.03207 -0.01839 0.02479
Er2 -0.00098 0.00043 -0.00046
Er3 0.00163 -0.00228 -0.00083
Er4 0.00113 0.00020 -0.00112
Er5 -0.00129 -0.00251 0.00068
Er6 -0.00150 -0.00066 -0.00138

Br29 moved by -0.00278 -0.00001 -0.01474; energy -204815.415731
Cl1 -0.00092 -0.00162 0.00005
Cl2 -0.00081 -0.00008 0.00023
Cl3 -0.00012 -0.00070 -0.00065
Cl4 0.00050 -0.00030 0.00060
Cl5 0.00038 -0.00016 0.00061
Cl6 -0.00032 0.00022 -0.00117
Cl7 0.00118 0.00077 0.00038
Cl8 0.00114 -0.00136 0.00071
K1 0.00028 -0.00007 -0.00137
K2 0.00021 -0.00014 -0.00005
Br1 -0.00054 0.00014 0.00049
Br2 -0.00049 -0.00005 0.00065
Br3 -0.00032 -0.00007 0.00050
Br4 -0.00075 -0.00410 -0.00097
Br5 -0.00017 -0.00018 -0.00040
Br6 -0.00182 0.00177 -0.00081
Br7 0.00005 0.00015 -0.00038
Br8 -0.00055 -0.00022 0.00023
Br9 0.00026 0.00139 0.00195
Br10 0.00023 -0.00009 -0.00020
Br11 -0.00057 0.00102 -0.00095
Br12 -0.00044 -0.00106 -0.00038
Br13 0.00183 -0.00069 -0.00447
Br14 0.00373 -0.00050 -0.00772
Br15 0.00111 -0.00097 0.00044
Br16 -0.00030 0.00071 0.00058
Br17 0.00083 0.00062 0.00062
Br18 0.00111 0.00117 0.00090
Br19 0.00058 0.00086 0.00132
Br20 0.00076 -0.00060 -0.00004
Br21 0.00029 0.00085 -0.00311
Br22 0.00072 -0.00019 -0.00090
Br23 -0.00100 0.00036 0.00029
Br24 -0.00108 0.00027 0.00022
Br25 -0.00040 0.00026 -0.00082
Br26 -0.00119 0.00036 -0.00105
Br27 0.00005 0.00020 -0.00040
Br28 -0.00036 -0.00048 -0.00082
Br29 0.02526 -0.01595 0.06589
Br30 0.00093 0.00023 -0.00271
Br31 -0.00044 0.00052 -0.00051
Br32 -0.00137 -0.00168 0.00225
Br33 -0.00030 -0.00069 0.00008
Br34 -0.00049 0.00114 0.00029
Br35 0.00169 -0.00356 0.00069
Br36 0.00044 0.00067 -0.00131
Te1 0.00360 0.00241 -0.02964
Te2 -0.00316 -0.00001 0.00318
Te3 0.00155 -0.00091 -0.00069
Te4 0.00119 0.00040 0.00110
Te5 0.00131 -0.00112 0.00002
Te6 -0.00021 -0.00148 -0.00143
Er1 -0.03305 0.01804 -0.02206
Er2 -0.00105 -0.00074 0.00316
Er3 0.00127 -0.00058 -0.00083
Er4 0.00176 0.00265 -0.00058
Er5 -0.00110 0.00251 -0.00157
Er6 -0.00090 0.00065 0.00056

Br31 moved by 0.01500 0.00000 0.00002; energy -204815.415819
Cl1 -0.00065 -0.00108 0.00051
Cl2 -0.00082 0.00068 0.00039
Cl3 -0.00021 -0.00047 -0.00088
Cl4 0.00058 -0.00027 0.00076
Cl5 0.00034 -0.00010 0.00102
Cl6 -0.00042 0.00021 -0.00092
Cl7 0.00143 0.00074 0.00071
Cl8 0.00122 -0.00110 0.00056
K1 0.00015 0.00011 -0.00083
K2 0.00101 -0.00097 -0.00020
Br1 0.00499 -0.00257 0.00091
Br2 -0.00043 0.00002 0.00063
Br3 -0.00027 -0.00003 0.00047
Br4 -0.00047 -0.00014 0.00059
Br5 -0.00026 -0.00015 -0.00025
Br6 0.00052 0.00004 0.00017
Br7 -0.00187 -0.00011 -0.00227
Br8 -0.00054 -0.00006 0.00028
Br9 0.00006 0.00019 0.00056
Br10 0.00209 -0.00460 0.00027
Br11 -0.00053 0.00108 -0.00092
Br12 -0.00046 -0.00104 -0.00044
Br13 -0.00250 -0.00158 0.00173
Br14 -0.00022 0.00060 0.00069
Br15 0.00115 -0.00077 0.00135
Br16 0.00018 0.00032 0.00079
Br17 0.00044 0.00009 0.00089
Br18 0.00094 0.00118 0.00116
Br19 0.00062 0.00108 0.00106
Br20 0.00099 -0.00040 0.00008
Br21 0.00061 0.00020 -0.00028
Br22 0.02151 0.00399 -0.00184
Br23 0.00013 0.00221 0.00092
Br24 -0.00122 0.00039 0.00022
Br25 -0.00048 0.00019 -0.00086
Br26 -0.00104 0.00040 -0.00101
Br27 0.00000 0.00035 -0.00032
Br28 -0.00029 -0.00029 -0.00082
Br29 -0.00015 -0.00001 0.00037
Br30 0.00918 -0.00047 -0.00050
Br31 -0.05808 -0.00597 -0.02053
Br32 0.00015 -0.00048 0.00017
Br33 -0.00028 -0.00063 0.00008
Br34 -0.00044 0.00114 0.00024
Br35 -0.00012 -0.00090 0.00006
Br36 0.00034 -0.00054 0.00011
Te1 -0.00086 -0.00030 -0.00187
Te2 0.02298 0.01314 0.01115
Te3 0.00142 -0.00108 -0.00056
Te4 0.00110 0.00015 0.00118
Te5 -0.00023 -0.00184 -0.00054
Te6 0.00033 -0.00110 -0.00138
Er1 -0.00095 0.00015 0.00040
Er2 -0.00104 -0.00182 0.01056
Er3 0.00140 -0.00121 -0.00129
Er4 0.00148 0.00183 -0.00065
Er5 -0.00123 0.00058 -0.00077
Er6 -0.00125 0.00102 -0.00113

Br31 moved by -0.01500 0.00000 -0.00002; energy -204815.415829
Cl1 -0.00098 -0.00088 0.00020
Cl2 -0.00081 0.00128 0.00032
Cl3 -0.00034 -0.00026 -0.00100
Cl4 0.00034 0.00019 0.00070
Cl5 0.00058 0.00018 0.00044
Cl6 -0.00012 0.00051 -0.00096
Cl7 0.00103 0.00123 0.00034
Cl8 0.00125 -0.00086 0.00049
K1 0.00021 0.00026 -0.00022
K2 -0.00066 0.00055 -0.00085
Br1 -0.00594 0.00291 0.00026
Br2 -0.00037 0.00001 0.00052
Br3 -0.00053 0.00000 0.00068
Br4 -0.00054 -0.00025 0.00049
Br5 -0.00052 0.00019 0.00021
Br6 0.00024 0.00007 -0.00015
Br7 0.00264 -0.00001 0.00228
Br8 -0.00025 0.00001 -0.00031
Br9 0.00025 0.00032 0.00008
Br10 -0.00179 0.00408 0.00037
Br11 -0.00050 0.00099 -0.00043
Br12 -0.00056 -0.00104 -0.00090
Br13 0.00228 0.00039 -0.00128
Br14 0.00005 0.00058 -0.00026
Br15 0.00095 -0.00136 0.00037
Br16 0.00013 0.00022 0.00076
Br17 -0.00013 -0.00063 0.00067
Br18 0.00115 0.00097 0.00055
Br19 0.00077 0.00049 0.00012
Br20 0.00039 -0.00116 0.00110
Br21 0.00042 0.00030 -0.00080
Br22 -0.02022 -0.00429 0.00085
Br23 -0.00212 -0.00199 -0.00034
Br24 -0.00080 -0.00057 0.00037
Br25 -0.00114 -0.00037 -0.00100
Br26 -0.00059 -0.00021 -0.00085
Br27 -0.00026 0.00025 -0.00084
Br28 0.00003 -0.00032 -0.00035
Br29 0.00005 -0.00002 -0.00044
Br30 -0.00935 0.00062 0.00035
Br31 0.05634 0.00562 0.01946
Br32 -0.00027 -0.00042 -0.00018
Br33 -0.00048 -0.00116 0.00025
Br34 -0.00032 0.00065 0.00009
Br35 0.00031 -0.00052 -0.00089
Br36 -0.00014 0.00192 -0.00095
Te1 -0.00065 -0.00025 0.00050
Te2 -0.02301 -0.01184 -0.01163
Te3 0.00130 -0.00021 0.00098
Te4 0.00162 0.00113 -0.00074
Te5 0.00159 0.00158 -0.00125
Te6 0.00103 0.00132 -0.00043
Er1 -0.00107 0.00014 0.00229
Er2 -0.00108 0.00187 -0.00783
Er3 0.00150 -0.00165 -0.00040
Er4 0.00141 0.00102 -0.00102
Er5 -0.00117 -0.00058 -0.00008
Er6 -0.00116 -0.00101 0.00030

Br31 moved by 0.00302 0.01469 0.00000; energy -204815.415677
Cl1 -0.00117 -0.00077 0.00000
Cl2 -0.00088 0.00109 0.00024
Cl3 -0.00029 -0.00030 -0.00113
Cl4 0.00040 0.00016 0.00035
Cl5 0.00079 0.00037 0.00024
Cl6 0.00007 0.00071 -0.00127
Cl7 0.00089 0.00173 0.00015
Cl8 0.00117 -0.00080 0.00039
K1 0.00016 0.00017 -0.00064
K2 0.00067 -0.00183 -0.00084
Br1 -0.00308 -0.00451 -0.00204
Br2 -0.00028 0.00014 0.00054
Br3 -0.00076 0.00015 0.00069
Br4 -0.00061 -0.00051 0.00054
Br5 -0.00060 0.00031 -0.00016
Br6 0.00030 -0.00019 -0.00002
Br7 0.00450 0.00181 0.00178
Br8 -0.00020 0.00015 -0.00027
Br9 0.00010 0.00008 0.00024
Br10 -0.00120 0.00563 -0.00120
Br11 -0.00047 0.00122 -0.00085
Br12 -0.00050 -0.00100 -0.00057
Br13 -0.00161 -0.00197 0.00128
Br14 -0.00008 0.00064 0.00017
Br15 0.00109 -0.00065 0.00177
Br16 0.00011 0.00043 0.00087
Br17 0.00028 -0.00013 0.00089
Br18 0.00103 0.00112 0.00136
Br19 0.00063 0.00108 0.00105
Br20 0.00115 0.00029 0.00015
Br21 0.00072 0.00015 -0.00053
Br22 0.00341 0.00218 0.00243
Br23 0.00059 0.00346 0.00195
Br24 -0.00106 0.00015 0.00034
Br25 -0.00050 0.00016 -0.00083
Br26 -0.00125 0.00059 -0.00092
Br27 -0.00027 0.00095 -0.00052
Br28 -0.00007 0.00017 -0.00071
Br29 0.00004 -0.00012 -0.00005
Br30 0.00015 -0.00211 -0.00103
Br31 -0.01712 -0.07570 -0.01364
Br32 0.00001 -0.00064 0.00005
Br33 -0.00006 -0.00004 -0.00009
Br34 -0.00048 0.00128 0.00022
Br35 0.00003 -0.00094 -0.00048
Br36 0.00020 0.00203 -0.00314
Te1 -0.00087 0.00050 -0.00068
Te2 0.02647 0.03355 0.01310
Te3 0.00127 -0.00162 -0.00002
Te4 0.00148 -0.00160 0.00096
Te5 0.00043 -0.00253 -0.00076
Te6 0.00042 -0.00070 -0.00190
Er1 -0.00101 0.00056 0.00137
Er2 -0.01443 0.03901 -0.00074
Er3 0.00155 -0.00252 -0.00007
Er4 0.00154 0.00063 -0.00031
Er5 -0.00120 0.00001 0.00033
Er6 -0.00160 -0.00148 0.00200

Br31 moved by -0.00302 -0.01469 0.00000; energy -204815.415675
Cl1 -0.00047 -0.00120 0.00072
Cl2 -0.00075 0.00088 0.00047
Cl3 -0.00025 -0.00043 -0.00075
Cl4 0.00052 -0.00024 0.00112
Cl5 0.00012 -0.00029 0.00122
Cl6 -0.00061 0.00000 -0.00061
Cl7 0.00158 0.00023 0.00090
Cl8 0.00129 -0.00116 0.00066
K1 0.00020 0.00020 -0.00041
K2 -0.00032 0.00144 -0.00021
Br1 0.00205 0.00492 0.00313
Br2 -0.00052 -0.00011 0.00061
Br3 -0.00004 -0.00018 0.00046
Br4 -0.00040 0.00012 0.00054
Br5 -0.00019 -0.00027 0.00014
Br6 0.00046 0.00030 0.00004
Br7 -0.00365 -0.00173 -0.00169
Br8 -0.00058 -0.00020 0.00024
Br9 0.00021 0.00042 0.00041
Br10 0.00152 -0.00609 0.00185
Br11 -0.00055 0.00086 -0.00049
Br12 -0.00052 -0.00107 -0.00077
Br13 0.00144 0.00080 -0.00088
Br14 -0.00009 0.00053 0.00025
Br15 0.00100 -0.00149 -0.00008
Br16 0.00020 0.00012 0.00069
Br17 0.00003 -0.00042 0.00067
Br18 0.00106 0.00102 0.00035
Br19 0.00077 0.00048 0.00012
Br20 0.00022 -0.00189 0.00104
Br21 0.00030 0.00035 -0.00056
Br22 -0.00239 -0.00269 -0.00351
Br23 -0.00263 -0.00332 -0.00142
Br24 -0.00096 -0.00035 0.00024
Br25 -0.00113 -0.00035 -0.00103
Br26 -0.00037 -0.00041 -0.00094
Br27 0.00001 -0.00035 -0.00065
Br28 -0.00020 -0.00078 -0.00045
Br29 -0.00015 0.00009 -0.00003
Br30 -0.00022 0.00213 0.00098
Br31 0.01715 0.07439 0.01348
Br32 -0.00013 -0.00026 -0.00006
Br33 -0.00071 -0.00177 0.00043
Br34 -0.00028 0.00050 0.00012
Br35 0.00017 -0.00047 -0.00036
Br36 -0.00001 -0.00063 0.00228
Te1 -0.00063 -0.00106 -0.00067
Te2 -0.02707 -0.03283 -0.01389
Te3 0.00145 0.00036 0.00045
Te4 0.00124 0.00291 -0.00055
Te5 0.00093 0.00232 -0.00104
Te6 0.00095 0.00095 0.00011
Er1 -0.00100 -0.00028 0.00133
Er2 0.01132 -0.03742 0.00303
Er3 0.00134 -0.00032 -0.00161
Er4 0.00136 0.00221 -0.00138
Er5 -0.00119 -0.00003 -0.00118
Er6 -0.00081 0.00151 -0.00283

Br31 moved by 0.00278 0.00001 0.01474; energy -204815.415997
Cl1 -0.00059 -0.00114 0.00050
Cl2 -0.00083 0.00073 0.00032
Cl3 -0.00020 -0.00047 -0.00090
Cl4 0.00057 -0.00011 0.00062
Cl5 0.00030 -0.00022 0.00108
Cl6 -0.00047 0.00016 -0.00099
Cl7 0.00154 0.00058 0.00071
Cl8 0.00121 -0.00109 0.00054
K1 0.00015 0.00010 -0.00086
K2 0.00050 -0.00053 -0.00015
Br1 0.00182 -0.00281 0.00041
Br2 -0.00043 0.00002 0.00064
Br3 -0.00031 -0.00002 0.00049
Br4 -0.00046 -0.00010 0.00059
Br5 -0.00029 -0.00009 -0.00026
Br6 0.00054 0.00004 0.00018
Br7 -0.00068 0.00035 -0.00247
Br8 -0.00056 -0.00007 0.00031
Br9 0.00006 0.00016 0.00054
Br10 0.00123 -0.00310 0.00055
Br11 -0.00054 0.00110 -0.00094
Br12 -0.00046 -0.00104 -0.00042
Br13 0.00234 0.00074 0.00330
Br14 -0.00023 0.00062 0.00075
Br15 0.00115 -0.00074 0.00148
Br16 0.00024 0.00020 0.00072
Br17 0.00048 0.00017 0.00090
Br18 0.00095 0.00123 0.00122
Br19 0.00062 0.00109 0.00111
Br20 0.00089 -0.00047 0.00022
Br21 0.00059 0.00019 -0.00028
Br22 0.00930 0.00565 0.00037
Br23 0.00059 0.00341 0.00262
Br24 -0.00117 0.00034 0.00024
Br25 -0.00045 0.00021 -0.00085
Br26 -0.00104 0.00031 -0.00101
Br27 0.00001 0.00032 -0.00030
Br28 -0.00028 -0.00024 -0.00082
Br29 -0.00017 -0.00003 0.00056
Br30 0.00390 -0.00175 -0.00283
Br31 -0.03069 -0.01041 -0.02908
Br32 0.00015 -0.00047 0.00017
Br33 -0.00028 -0.00061 0.00007
Br34 -0.00044 0.00114 0.00025
Br35 -0.00008 -0.00091 -0.00003
Br36 0.00110 -0.00280 0.00106
Te1 -0.00075 -0.00040 -0.00214
Te2 0.01120 0.01023 0.01531
Te3 0.00142 -0.00107 -0.00062
Te4 0.00116 0.00007 0.00119
Te5 0.00031 -0.00112 -0.00013
Te6 0.00024 -0.00115 -0.00155
Er1 -0.00104 0.00022 0.00038
Er2 -0.00211 0.00045 0.01056
Er3 0.00141 -0.00109 -0.00129
Er4 0.00152 0.00179 -0.00060
Er5 -0.00127 0.00061 -0.00066
Er6 -0.00167 0.00183 -0.00078

Br31 moved by -0.00278 -0.00001 -0.01474; energy -204815.415999
Cl1 -0.00104 -0.00082 0.00022
Cl2 -0.00080 0.00123 0.00039
Cl3 -0.00034 -0.00026 -0.00098
Cl4 0.00035 0.00003 0.00084
Cl5 0.00061 0.00031 0.00038
Cl6 -0.00007 0.00057 -0.00089
Cl7 0.00092 0.00139 0.00034
Cl8 0.00125 -0.00087 0.00050
K1 0.00021 0.00027 -0.00019
K2 -0.00017 0.00015 -0.00091
Br1 -0.00276 0.00320 0.00067
Br2 -0.00037 0.00001 0.00051
Br3 -0.00049 -0.00001 0.00066
Br4 -0.00056 -0.00029 0.00049
Br5 -0.00050 0.00013 0.00023
Br6 0.00023 0.00006 -0.00016
Br7 0.00145 -0.00045 0.00248
Br8 -0.00022 0.00003 -0.00034
Br9 0.00025 0.00034 0.00010
Br10 -0.00091 0.00255 0.00010
Br11 -0.00048 0.00098 -0.00040
Br12 -0.00056 -0.00103 -0.00092
Br13 -0.00237 -0.00183 -0.00272
Br14 0.00007 0.00055 -0.00033
Br15 0.00095 -0.00141 0.00021
Br16 0.00008 0.00035 0.00083
Br17 -0.00016 -0.00072 0.00065
Br18 0.00114 0.00092 0.00048
Br19 0.00077 0.00048 0.00006
Br20 0.00049 -0.00110 0.00098
Br21 0.00043 0.00031 -0.00081
Br22 -0.00817 -0.00608 -0.00145
Br23 -0.00264 -0.00331 -0.00213
Br24 -0.00085 -0.00053 0.00034
Br25 -0.00118 -0.00040 -0.00102
Br26 -0.00058 -0.00013 -0.00085
Br27 -0.00028 0.00028 -0.00086
Br28 0.00002 -0.00037 -0.00034
Br29 0.00007 -0.00001 -0.00063
Br30 -0.00406 0.00182 0.00274
Br31 0.02972 0.01095 0.02880
Br32 -0.00028 -0.00042 -0.00018
Br33 -0.00048 -0.00119 0.00027
Br34 -0.00032 0.00065 0.00009
Br35 0.00028 -0.00050 -0.00081
Br36 -0.00092 0.00428 -0.00193
Te1 -0.00074 -0.00015 0.00078
Te2 -0.01208 -0.00939 -0.01644
Te3 0.00130 -0.00020 0.00105
Te4 0.00156 0.00121 -0.00077
Te5 0.00104 0.00087 -0.00170
Te6 0.00112 0.00138 -0.00024
Er1 -0.00099 0.00007 0.00232
Er2 0.00009 -0.00078 -0.00780
Er3 0.00148 -0.00176 -0.00040
Er4 0.00137 0.00105 -0.00107
Er5 -0.00113 -0.00062 -0.00018
Er6 -0.00072 -0.00183 -0.00008

Br33 moved by 0.01500 0.00000 0.00002; energy -204815.415932
Cl1 -0.00075 -0.00105 0.00047
Cl2 -0.00073 0.00110 0.00031
Cl3 -0.00031 -0.00027 -0.00087
Cl4 0.00040 0.00001 0.00085
Cl5 0.00041 -0.00001 0.00086
Cl6 -0.00030 0.00020 -0.00076
Cl7 0.00127 0.00069 0.00050
Cl8 0.00130 -0.00109 0.00058
K1 0.00019 0.00015 -0.00031
K2 -0.00001 -0.00030 -0.00076
Br1 -0.00069 0.00087 0.00040
Br2 -0.00043 -0.00003 0.00057
Br3 0.00770 0.00461 -0.00455
Br4 -0.00047 -0.00005 0.00053
Br5 -0.00055 -0.00191 0.00039
Br6 0.00040 0.00018 0.00000
Br7 0.00030 0.00074 -0.00005
Br8 -0.00045 -0.00009 0.00002
Br9 0.00021 0.00032 0.00023
Br10 0.00029 0.00063 0.00091
Br11 -0.00239 -0.00162 0.00090
Br12 -0.00049 -0.00103 -0.00076
Br13 -0.00009 -0.00054 0.00021
Br14 -0.00007 0.00057 0.00015
Br15 0.00119 -0.00095 0.00000
Br16 0.00004 0.00038 0.00069
Br17 -0.00016 -0.00028 0.00054
Br18 0.00304 0.00218 0.00148
Br19 0.00082 0.00066 0.00038
Br20 0.00134 0.00217 -0.00288
Br21 0.00039 0.00031 -0.00061
Br22 0.00067 -0.00016 -0.00054
Br23 -0.00086 0.00027 -0.00032
Br24 -0.00110 -0.00007 0.00033
Br25 -0.00004 0.00034 -0.00200
Br26 -0.00077 0.00010 -0.00115
Br27 -0.00012 0.00007 -0.00059
Br28 0.00372 0.00338 0.00285
Br29 -0.00009 0.00003 -0.00011
Br30 0.00008 0.00021 0.00005
Br31 0.00004 0.00076 0.00008
Br32 -0.00012 -0.00036 -0.00006
Br33 -0.04257 -0.05163 0.01579
Br34 -0.00032 0.00065 0.00011
Br35 0.00012 -0.00064 -0.00044
Br36 0.00005 0.00077 -0.00028
Te1 -0.00067 -0.00064 -0.00053
Te2 -0.00043 -0.00133 -0.00053
Te3 0.00132 -0.00012 0.00054
Te4 0.03041 0.04238 -0.01188
Te5 0.00087 0.00028 0.00173
Te6 0.00077 0.00001 -0.00191
Er1 -0.00099 -0.00005 0.00146
Er2 -0.00122 -0.00105 0.00114
Er3 0.00162 -0.00098 -0.00110
Er4 0.00054 0.00105 -0.00045
Er5 -0.00097 0.00002 -0.00045
Er6 -0.00132 0.00016 -0.00120

Br33 moved by -0.01500 0.00000 -0.00002; energy -204815.415945
Cl1 -0.00088 -0.00091 0.00024
Cl2 -0.00090 0.00086 0.00041
Cl3 -0.00023 -0.00046 -0.00101
Cl4 0.00051 -0.00009 0.00062
Cl5 0.00051 0.00009 0.00060
Cl6 -0.00024 0.00052 -0.00112
Cl7 0.00119 0.00127 0.00053
Cl8 0.00117 -0.00087 0.00047
K1 0.00017 0.00022 -0.00074
K2 0.00035 -0.00008 -0.00029
Br1 -0.00032 -0.00048 0.00067
Br2 -0.00038 0.00006 0.00058
Br3 -0.00834 -0.00445 0.00557
Br4 -0.00054 -0.00034 0.00055
Br5 -0.00024 0.00197 -0.00042
Br6 0.00037 -0.00007 0.00002
Br7 0.00046 -0.00084 0.00008
Br8 -0.00033 0.00004 -0.00005
Br9 0.00011 0.00019 0.00041
Br10 0.00002 -0.00116 -0.00029
Br11 0.00137 0.00364 -0.00221
Br12 -0.00052 -0.00104 -0.00058
Br13 -0.00007 -0.00063 0.00020
Br14 -0.00009 0.00060 0.00027
Br15 0.00090 -0.00119 0.00170
Br16 0.00027 0.00016 0.00086
Br17 0.00048 -0.00026 0.00100
Br18 -0.00095 -0.00009 0.00019
Br19 0.00057 0.00090 0.00078
Br20 0.00005 -0.00372 0.00406
Br21 0.00063 0.00019 -0.00048
Br22 0.00036 -0.00034 -0.00055
Br23 -0.00115 -0.00008 0.00091
Br24 -0.00092 -0.00012 0.00025
Br25 -0.00162 -0.00054 0.00015
Br26 -0.00086 0.00008 -0.00071
Br27 -0.00014 0.00054 -0.00057
Br28 -0.00389 -0.00389 -0.00390
Br29 -0.00001 -0.00007 0.00003
Br30 -0.00018 -0.00018 -0.00013
Br31 -0.00016 0.00014 -0.00009
Br32 -0.00001 -0.00054 0.00004
Br33 0.04148 0.04854 -0.01504
Br34 -0.00044 0.00114 0.00022
Br35 0.00007 -0.00077 -0.00039
Br36 0.00014 0.00064 -0.00056
Te1 -0.00083 0.00009 -0.00083
Te2 -0.00107 0.00188 -0.00083
Te3 0.00140 -0.00115 -0.00011
Te4 -0.02761 -0.03999 0.01184
Te5 0.00049 -0.00052 -0.00354
Te6 0.00063 0.00025 0.00021
Er1 -0.00103 0.00033 0.00123
Er2 -0.00081 0.00078 0.00155
Er3 0.00128 -0.00187 -0.00058
Er4 0.00235 0.00178 -0.00123
Er5 -0.00143 -0.00004 -0.00040
Er6 -0.00109 -0.00015 0.00037

Br33 moved by 0.00302 0.01469 0.00000; energy -204815.415245
Cl1 -0.00065 -0.00111 0.00064
Cl2 -0.00074 0.00095 0.00057
Cl3 -0.00031 -0.00047 -0.00069
Cl4 0.00039 -0.00018 0.00139
Cl5 0.00035 -0.00010 0.00101
Cl6 -0.00048 0.00012 0.00012
Cl7 0.00137 0.00033 0.00045
Cl8 0.00133 -0.00159 0.00071
K1 0.00028 0.00003 0.00020
K2 -0.00010 -0.00066 -0.00079
Br1 -0.00096 0.00193 0.00028
Br2 -0.00049 -0.00012 0.00049
Br3 0.00581 -0.00465 -0.00372
Br4 -0.00040 0.00028 0.00053
Br5 -0.00211 0.00196 0.00150
Br6 0.00045 0.00044 -0.00001
Br7 -0.00005 0.00142 -0.00023
Br8 -0.00047 -0.00021 -0.00007
Br9 0.00031 0.00044 0.00013
Br10 0.00011 0.00152 0.00130
Br11 -0.00105 0.00412 -0.00653
Br12 -0.00059 -0.00102 -0.00120
Br13 -0.00020 -0.00049 0.00045
Br14 0.00000 0.00056 -0.00006
Br15 0.00155 -0.00075 -0.00163
Br16 -0.00018 0.00059 0.00045
Br17 0.00054 0.00019 0.00027
Br18 0.00279 0.00242 -0.00219
Br19 0.00100 0.00023 -0.00100
Br20 0.00285 0.00830 -0.00971
Br21 0.00012 0.00045 -0.00074
Br22 0.00113 0.00014 -0.00042
Br23 -0.00048 0.00069 -0.00143
Br24 -0.00131 0.00042 -0.00014
Br25 0.00031 0.00038 -0.00230
Br26 -0.00053 -0.00019 -0.00130
Br27 -0.00010 -0.00075 -0.00119
Br28 0.00321 0.00035 0.00298
Br29 -0.00016 0.00014 -0.00024
Br30 0.00028 0.00051 0.00016
Br31 0.00022 0.00132 0.00025
Br32 -0.00031 -0.00009 -0.00022
Br33 -0.05970 -0.12529 0.04275
Br34 -0.00012 -0.00004 -0.00007
Br35 0.00015 -0.00054 -0.00043
Br36 -0.00005 0.00104 -0.00020
Te1 -0.00043 -0.00151 -0.00006
Te2 -0.00039 -0.00368 -0.00090
Te3 0.00137 0.00138 0.00200
Te4 0.04746 0.11035 -0.02717
Te5 0.00034 0.00072 0.00727
Te6 -0.00010 -0.00044 0.00324
Er1 -0.00100 -0.00048 0.00159
Er2 -0.00095 -0.00262 0.00118
Er3 0.00182 -0.00001 -0.00158
Er4 0.00144 0.00277 -0.00247
Er5 -0.00090 0.00036 -0.00099
Er6 -0.00167 0.00016 -0.00223

Br33 moved by -0.00302 -0.01469 0.00000; energy -204815.415308
Cl1 -0.00098 -0.00085 0.00008
Cl2 -0.00090 0.00100 0.00014
Cl3 -0.00023 -0.00026 -0.00119
Cl4 0.00053 0.00010 0.00008
Cl5 0.00057 0.00018 0.00045
Cl6 -0.00006 0.00060 -0.00199
Cl7 0.00109 0.00164 0.00059
Cl8 0.00114 -0.00038 0.00034
K1 0.00008 0.00034 -0.00125
K2 0.00044 0.00029 -0.00026
Br1 -0.00005 -0.00155 0.00079
Br2 -0.00032 0.00015 0.00066
Br3 -0.00652 0.00450 0.00482
Br4 -0.00061 -0.00067 0.00055
Br5 0.00130 -0.00185 -0.00152
Br6 0.00032 -0.00033 0.00003
Br7 0.00082 -0.00153 0.00025
Br8 -0.00031 0.00017 0.00004
Br9 0.00000 0.00006 0.00051
Br10 0.00019 -0.00206 -0.00069
Br11 0.00001 -0.00202 0.00506
Br12 -0.00043 -0.00106 -0.00015
Br13 0.00004 -0.00068 -0.00003
Br14 -0.00017 0.00061 0.00047
Br15 0.00055 -0.00139 0.00331
Br16 0.00049 -0.00005 0.00111
Br17 -0.00021 -0.00073 0.00130
Br18 -0.00076 -0.00030 0.00392
Br19 0.00040 0.00134 0.00217
Br20 -0.00142 -0.00963 0.01071
Br21 0.00090 0.00005 -0.00034
Br22 -0.00010 -0.00063 -0.00067
Br23 -0.00153 -0.00049 0.00200
Br24 -0.00071 -0.00060 0.00072
Br25 -0.00191 -0.00053 0.00042
Br26 -0.00109 0.00036 -0.00057
Br27 -0.00016 0.00135 0.00002
Br28 -0.00339 -0.00095 -0.00408
Br29 0.00006 -0.00017 0.00016
Br30 -0.00039 -0.00047 -0.00024
Br31 -0.00034 -0.00043 -0.00026
Br32 0.00018 -0.00081 0.00021
Br33 0.05542 0.11709 -0.03962
Br34 -0.00063 0.00182 0.00040
Br35 0.00004 -0.00088 -0.00041
Br36 0.00024 0.00037 -0.00064
Te1 -0.00107 0.00096 -0.00129
Te2 -0.00113 0.00424 -0.00048
Te3 0.00135 -0.00264 -0.00156
Te4 -0.04131 -0.10285 0.02505
Te5 0.00100 -0.00095 -0.00899
Te6 0.00142 0.00063 -0.00502
Er1 -0.00102 0.00077 0.00110
Er2 -0.00107 0.00233 0.00151
Er3 0.00108 -0.00284 -0.00010
Er4 0.00144 0.00012 0.00080
Er5 -0.00149 -0.00034 0.00014
Er6 -0.00074 -0.00017 0.00140

Br33 moved by 0.00278 0.00001 0.01474; energy -204815.416030
Cl1 -0.00091 -0.00084 0.00026
Cl2 -0.00055 0.00132 0.00043
Cl3 -0.00036 -0.00019 -0.00077
Cl4 0.00032 0.00021 0.00073
Cl5 0.00058 0.00016 0.00071
Cl6 -0.00020 0.00064 -0.00052
Cl7 0.00108 0.00116 0.00037
Cl8 0.00142 -0.00093 0.00052
K1 0.00016 0.00017 -0.00059
K2 0.00008 0.00026 -0.00014
Br1 -0.00043 -0.00013 0.00059
Br2 -0.00044 0.00001 0.00060
Br3 -0.00353 -0.00191 0.00123
Br4 -0.00051 -0.00022 0.00054
Br5 0.00011 0.00011 -0.00099
Br6 0.00042 0.00001 0.00005
Br7 0.00048 -0.00045 0.00010
Br8 -0.00046 0.00003 0.00010
Br9 0.00010 0.00030 0.00050
Br10 0.00068 -0.00015 0.00014
Br11 -0.00237 -0.01059 0.00792
Br12 -0.00038 -0.00100 -0.00049
Br13 -0.00008 -0.00061 0.00019
Br14 -0.00011 0.00060 0.00031
Br15 0.00103 -0.00113 0.00116
Br16 0.00042 -0.00002 0.00087
Br17 -0.00014 -0.00033 0.00078
Br18 0.00133 0.00072 0.00201
Br19 0.00063 0.00089 0.00100
Br20 0.00045 -0.00117 0.00063
Br21 0.00056 0.00023 -0.00047
Br22 0.00041 -0.00033 -0.00057
Br23 -0.00116 -0.00016 0.00044
Br24 -0.00099 -0.00018 0.00037
Br25 -0.00149 -0.00058 0.00110
Br26 -0.00024 -0.00026 -0.00079
Br27 -0.00011 0.00071 -0.00017
Br28 0.00472 0.00443 0.00187
Br29 -0.00006 -0.00001 0.00004
Br30 -0.00012 -0.00010 -0.00013
Br31 -0.00013 0.00026 -0.00007
Br32 0.00000 -0.00047 0.00005
Br33 0.00696 0.02785 -0.03175
Br34 -0.00042 0.00108 0.00022
Br35 0.00009 -0.00061 -0.00029
Br36 0.00016 0.00071 -0.00060
Te1 -0.00081 -0.00017 -0.00089
Te2 -0.00083 0.00104 -0.00067
Te3 0.00124 -0.00102 -0.00053
Te4 -0.00529 -0.01843 0.01811
Te5 0.00059 0.00081 -0.00199
Te6 0.00047 0.00040 -0.00211
Er1 -0.00101 0.00011 0.00109
Er2 -0.00105 0.00059 0.00155
Er3 0.00162 -0.00197 -0.00096
Er4 0.00088 0.00002 -0.00063
Er5 -0.00120 -0.00035 -0.00070
Er6 -0.00156 -0.00056 0.00023

Br33 moved by -0.00278 -0.00001 -0.01474; energy -204815.416028
Cl1 -0.00072 -0.00112 0.00046
Cl2 -0.00108 0.00065 0.00028
Cl3 -0.00018 -0.00053 -0.00111
Cl4 0.00059 -0.00029 0.00073
Cl5 0.00033 -0.00008 0.00075
Cl6 -0.00034 0.00008 -0.00139
Cl7 0.00139 0.00081 0.00068
Cl8 0.00105 -0.00102 0.00052
K1 0.00020 0.00020 -0.00046
K2 0.00027 -0.00064 -0.00091
Br1 -0.00058 0.00051 0.00048
Br2 -0.00036 0.00002 0.00055
Br3 0.00272 0.00190 -0.00005
Br4 -0.00050 -0.00017 0.00054
Br5 -0.00088 -0.00008 0.00094
Br6 0.00035 0.00009 -0.00003
Br7 0.00029 0.00033 -0.00008
Br8 -0.00033 -0.00007 -0.00012
Br9 0.00021 0.00020 0.00015
Br10 -0.00037 -0.00035 0.00051
Br11 0.00135 0.01298 -0.00958
Br12 -0.00064 -0.00107 -0.00085
Br13 -0.00008 -0.00057 0.00022
Br14 -0.00005 0.00057 0.00011
Br15 0.00106 -0.00102 0.00056
Br16 -0.00010 0.00057 0.00068
Br17 0.00045 -0.00022 0.00079
Br18 0.00075 0.00142 -0.00024
Br19 0.00077 0.00068 0.00019
Br20 0.00093 -0.00046 0.00063
Br21 0.00046 0.00026 -0.00061
Br22 0.00061 -0.00017 -0.00052
Br23 -0.00085 0.00035 0.00016
Br24 -0.00102 -0.00002 0.00022
Br25 -0.00016 0.00039 -0.00289
Br26 -0.00139 0.00045 -0.00107
Br27 -0.00015 -0.00010 -0.00099
Br28 -0.00485 -0.00493 -0.00297
Br29 -0.00004 -0.00002 -0.00011
Br30 0.00002 0.00013 0.00005
Br31 0.00000 0.00063 0.00006
Br32 -0.00012 -0.00043 -0.00006
Br33 -0.00778 -0.02984 0.03195
Br34 -0.00034 0.00072 0.00012
Br35 0.00010 -0.00080 -0.00055
Br36 0.00003 0.00070 -0.00024
Te1 -0.00069 -0.00038 -0.00047
Te2 -0.00068 -0.00047 -0.00068
Te3 0.00148 -0.00027 0.00095
Te4 0.00802 0.01961 -0.01745
Te5 0.00076 -0.00107 0.00014
Te6 0.00086 -0.00019 0.00023
Er1 -0.00101 0.00018 0.00160
Er2 -0.00096 -0.00089 0.00116
Er3 0.00127 -0.00088 -0.00073
Er4 0.00200 0.00280 -0.00103
Er5 -0.00120 0.00034 -0.00015
Er6 -0.00084 0.00056 -0.00109

Br35 moved by 0.01500 0.00000 0.00002; energy -204815.415998
Cl1 -0.00085 -0.00098 0.00029
Cl2 0.00315 0.00321 0.00190
Cl3 -0.00035 -0.00252 -0.00117
Cl4 0.00020 -0.00142 0.00050
Cl5 0.00048 0.00006 0.00067
Cl6 -0.00024 0.00039 -0.00101
Cl7 0.00120 0.00102 0.00048
Cl8 0.00308 0.00031 0.00076
K1 0.00015 0.00019 -0.00064
K2 0.00020 -0.00007 -0.00043
Br1 -0.00055 0.00020 0.00044
Br2 -0.00027 0.00001 0.00055
Br3 -0.00042 -0.00001 0.00059
Br4 -0.00048 -0.00021 0.00051
Br5 -0.00045 0.00005 0.00015
Br6 0.00023 0.00024 0.00223
Br7 0.00032 0.00003 -0.00006
Br8 -0.00033 0.00001 -0.00006
Br9 0.00164 0.00364 -0.00318
Br10 0.00016 -0.00011 0.00017
Br11 -0.00053 0.00104 -0.00069
Br12 -0.00050 -0.00109 -0.00062
Br13 0.00020 -0.00061 -0.00065
Br14 0.00027 0.00058 -0.00047
Br15 0.00101 -0.00112 0.00065
Br16 0.00020 0.00023 0.00076
Br17 0.00023 -0.00019 0.00083
Br18 0.00104 0.00110 0.00092
Br19 0.00066 0.00091 0.00078
Br20 0.00070 -0.00080 0.00035
Br21 0.00247 -0.00035 -0.00218
Br22 0.00050 -0.00034 -0.00090
Br23 -0.00105 0.00006 0.00027
Br24 -0.00116 -0.00002 0.00019
Br25 -0.00061 0.00009 -0.00089
Br26 -0.00085 0.00011 -0.00097
Br27 -0.00016 0.00036 -0.00062
Br28 0.00004 -0.00018 -0.00051
Br29 0.00564 -0.00221 -0.00268
Br30 0.00009 0.00005 -0.00041
Br31 -0.00028 0.00042 -0.00015
Br32 0.00017 -0.00051 0.00098
Br33 -0.00036 -0.00085 0.00016
Br34 -0.00042 0.00104 0.00024
Br35 -0.03425 -0.02020 0.02840
Br36 0.00015 0.00078 -0.00065
Te1 -0.00287 -0.00023 0.00008
Te2 -0.00038 0.00038 0.00054
Te3 0.00126 -0.00092 0.00011
Te4 0.00143 0.00058 0.00022
Te5 0.00069 -0.00006 -0.00037
Te6 0.00060 -0.00043 -0.00104
Er1 0.01171 0.00106 -0.02266
Er2 -0.00112 -0.00043 0.00195
Er3 0.00144 -0.00151 -0.00070
Er4 -0.00033 0.00119 -0.00102
Er5 0.00870 0.01808 -0.00182
Er6 -0.00119 -0.00011 -0.00016

Br35 moved by -0.01500 0.00000 -0.00002; energy -204815.415996
Cl1 -0.00078 -0.00098 0.00042
Cl2 -0.00482 -0.00134 -0.00122
Cl3 -0.00020 0.00178 -0.00071
Cl4 0.00071 0.00134 0.00097
Cl5 0.00043 0.00002 0.00079
Cl6 -0.00030 0.00033 -0.00088
Cl7 0.00127 0.00094 0.00056
Cl8 -0.00059 -0.00223 0.00029
K1 0.00022 0.00018 -0.00042
K2 0.00015 -0.00030 -0.00061
Br1 -0.00047 0.00019 0.00063
Br2 -0.00053 0.00002 0.00059
Br3 -0.00038 -0.00002 0.00056
Br4 -0.00053 -0.00018 0.00057
Br5 -0.00033 -0.00001 -0.00018
Br6 0.00052 -0.00014 -0.00220
Br7 0.00045 -0.00014 0.00009
Br8 -0.00045 -0.00005 0.00003
Br9 -0.00132 -0.00318 0.00386
Br10 0.00016 -0.00040 0.00047
Br11 -0.00050 0.00104 -0.00066
Br12 -0.00052 -0.00099 -0.00073
Br13 -0.00036 -0.00056 0.00105
Br14 -0.00043 0.00059 0.00090
Br15 0.00108 -0.00102 0.00105
Br16 0.00011 0.00031 0.00079
Br17 0.00008 -0.00035 0.00073
Br18 0.00105 0.00104 0.00079
Br19 0.00073 0.00066 0.00040
Br20 0.00068 -0.00077 0.00083
Br21 -0.00143 0.00084 0.00105
Br22 0.00053 -0.00016 -0.00019
Br23 -0.00097 0.00013 0.00032
Br24 -0.00086 -0.00017 0.00039
Br25 -0.00102 -0.00027 -0.00097
Br26 -0.00078 0.00007 -0.00090
Br27 -0.00010 0.00025 -0.00055
Br28 -0.00031 -0.00042 -0.00065
Br29 -0.00578 0.00224 0.00272
Br30 -0.00019 -0.00002 0.00033
Br31 0.00015 0.00047 0.00013
Br32 -0.00030 -0.00039 -0.00099
Br33 -0.00040 -0.00095 0.00018
Br34 -0.00034 0.00075 0.00009
Br35 0.03419 0.01900 -0.02964
Br36 0.00004 0.00062 -0.00019
Te1 0.00136 -0.00030 -0.00146
Te2 -0.00112 0.00018 -0.00189
Te3 0.00146 -0.00036 0.00032
Te4 0.00130 0.00070 0.00020
Te5 0.00066 -0.00017 -0.00143
Te6 0.00075 0.00065 -0.00076
Er1 -0.01355 -0.00069 0.02575
Er2 -0.00090 0.00014 0.00075
Er3 0.00145 -0.00134 -0.00098
Er4 0.00321 0.00166 -0.00067
Er5 -0.01096 -0.01835 0.00093
Er6 -0.00121 0.00012 -0.00068

Br35 moved by 0.00302 0.01469 0.00000; energy -204815.415703
Cl1 -0.00085 -0.00051 0.00041
Cl2 0.00357 0.00151 0.00225
Cl3 -0.00324 0.00346 -0.00126
Cl4 -0.00118 0.00271 0.00476
Cl5 0.00063 0.00035 0.00081
Cl6 -0.00011 0.00061 -0.00087
Cl7 0.00118 0.00134 0.00059
Cl8 0.00755 0.00637 0.00092
K1 0.00014 -0.00066 -0.00034
K2 0.00020 0.00022 -0.00084
Br1 -0.00035 -0.00048 0.00036
Br2 0.00018 0.00032 0.00042
Br3 -0.00066 0.00019 0.00080
Br4 -0.00040 -0.00001 0.00060
Br5 -0.00118 0.00031 0.00137
Br6 0.00076 -0.00151 0.00052
Br7 0.00055 -0.00011 0.00006
Br8 -0.00003 0.00039 -0.00027
Br9 0.00385 0.00042 -0.00695
Br10 0.00010 0.00005 0.00031
Br11 -0.00045 0.00112 -0.00030
Br12 -0.00067 -0.00109 -0.00098
Br13 0.00006 -0.00061 -0.00077
Br14 -0.00059 0.00060 0.00168
Br15 0.00095 -0.00128 0.00108
Br16 0.00052 -0.00012 0.00089
Br17 0.00066 0.00028 0.00078
Br18 0.00110 0.00124 0.00061
Br19 0.00057 0.00156 0.00074
Br20 0.00069 -0.00107 0.00106
Br21 0.00073 0.00051 0.00092
Br22 0.00042 -0.00039 -0.00083
Br23 -0.00117 -0.00030 0.00029
Br24 -0.00167 0.00053 0.00018
Br25 0.00016 0.00082 -0.00090
Br26 -0.00057 -0.00012 -0.00087
Br27 -0.00038 0.00058 -0.00083
Br28 0.00059 0.00107 0.00003
Br29 -0.00191 0.00020 0.00283
Br30 0.00020 0.00007 -0.00020
Br31 -0.00029 0.00025 -0.00021
Br32 0.00120 0.00113 0.00354
Br33 -0.00031 -0.00073 0.00025
Br34 -0.00045 0.00125 0.00019
Br35 -0.02535 -0.06841 0.00220
Br36 0.00003 0.00099 -0.00037
Te1 -0.00198 0.00059 -0.00493
Te2 -0.00084 0.00163 0.00112
Te3 0.00098 -0.00208 0.00107
Te4 0.00164 -0.00011 -0.00138
Te5 0.00036 0.00094 -0.00131
Te6 -0.00012 -0.00262 -0.00052
Er1 0.00423 0.00951 -0.00627
Er2 -0.00130 -0.00056 0.00142
Er3 0.00146 -0.00246 -0.00070
Er4 0.00058 -0.00027 -0.00428
Er5 0.01154 0.04334 0.00173
Er6 -0.00130 -0.00097 -0.00064

Br35 moved by -0.00302 -0.01469 0.00000; energy -204815.415704
Cl1 -0.00078 -0.00145 0.00030
Cl2 -0.00525 0.00047 -0.00156
Cl3 0.00274 -0.00425 -0.00061
Cl4 0.00212 -0.00283 -0.00336
Cl5 0.00028 -0.00027 0.00064
Cl6 -0.00043 0.00011 -0.00102
Cl7 0.00128 0.00063 0.00045
Cl8 -0.00520 -0.00847 0.00012
K1 0.00022 0.00103 -0.00072
K2 0.00015 -0.00060 -0.00020
Br1 -0.00067 0.00088 0.00071
Br2 -0.00099 -0.00030 0.00073
Br3 -0.00014 -0.00022 0.00035
Br4 -0.00062 -0.00040 0.00047
Br5 0.00040 -0.00027 -0.00141
Br6 -0.00002 0.00161 -0.00056
Br7 0.00022 0.00001 -0.00004
Br8 -0.00075 -0.00043 0.00025
Br9 -0.00359 0.00008 0.00769
Br10 0.00022 -0.00055 0.00033
Br11 -0.00058 0.00095 -0.00105
Br12 -0.00034 -0.00099 -0.00036
Br13 -0.00022 -0.00056 0.00118
Br14 0.00043 0.00056 -0.00127
Br15 0.00115 -0.00086 0.00061
Br16 -0.00021 0.00067 0.00066
Br17 -0.00036 -0.00084 0.00077
Br18 0.00099 0.00090 0.00109
Br19 0.00083 0.00000 0.00044
Br20 0.00069 -0.00050 0.00012
Br21 0.00035 -0.00004 -0.00208
Br22 0.00060 -0.00011 -0.00027
Br23 -0.00084 0.00049 0.00029
Br24 -0.00035 -0.00073 0.00041
Br25 -0.00179 -0.00101 -0.00096
Br26 -0.00107 0.00031 -0.00100
Br27 0.00012 0.00002 -0.00033
Br28 -0.00086 -0.00169 -0.00120
Br29 0.00186 -0.00027 -0.00290
Br30 -0.00030 -0.00003 0.00012
Br31 0.00016 0.00065 0.00019
Br32 -0.00131 -0.00201 -0.00347
Br33 -0.00044 -0.00106 0.00008
Br34 -0.00031 0.00055 0.00014
Br35 0.02681 0.07066 -0.00241
Br36 0.00016 0.00042 -0.00047
Te1 0.00044 -0.00107 0.00358
Te2 -0.00065 -0.00108 -0.00247
Te3 0.00175 0.00080 -0.00065
Te4 0.00108 0.00140 0.00182
Te5 0.00100 -0.00119 -0.00047
Te6 0.00149 0.00286 -0.00128
Er1 -0.00617 -0.00916 0.00876
Er2 -0.00073 0.00027 0.00129
Er3 0.00144 -0.00038 -0.00099
Er4 0.00234 0.00310 0.00263
Er5 -0.01522 -0.04682 -0.00297
Er6 -0.00110 0.00098 -0.00020

Br35 moved by 0.00278 0.00001 0.01474; energy -204815.415734
Cl1 -0.00069 -0.00067 0.00061
Cl2 0.00237 0.00406 0.00090
Cl3 -0.00091 -0.00029 -0.00259
Cl4 -0.00082 0.00493 0.00329
Cl5 0.00052 0.00023 0.00108
Cl6 -0.00026 0.00044 -0.00061
Cl7 0.00134 0.00112 0.00074
Cl8 0.00328 0.00202 0.00063
K1 0.00020 -0.00047 0.00003
K2 0.00012 -0.00022 -0.00125
Br1 -0.00011 -0.00055 0.00063
Br2 -0.00029 0.00019 0.00060
Br3 -0.00061 0.00018 0.00075
Br4 -0.00011 0.00098 0.00057
Br5 -0.00099 0.00047 0.00083
Br6 0.00330 -0.00028 0.00501
Br7 0.00080 -0.00051 0.00037
Br8 -0.00032 0.00018 0.00002
Br9 -0.00280 -0.00557 -0.00053
Br10 0.00013 -0.00050 0.00078
Br11 -0.00043 0.00113 -0.00028
Br12 -0.00065 -0.00108 -0.00096
Br13 -0.00016 -0.00052 0.00191
Br14 -0.00056 0.00081 0.00092
Br15 0.00091 -0.00115 0.00184
Br16 0.00050 -0.00010 0.00110
Br17 0.00024 -0.00014 0.00062
Br18 0.00112 0.00113 0.00033
Br19 0.00071 0.00103 0.00003
Br20 0.00067 -0.00098 0.00176
Br21 -0.00346 0.00186 0.00545
Br22 0.00033 -0.00026 0.00002
Br23 -0.00097 -0.00010 0.00041
Br24 -0.00112 0.00039 0.00044
Br25 -0.00062 0.00014 -0.00105
Br26 -0.00041 -0.00018 -0.00071
Br27 -0.00021 0.00033 -0.00059
Br28 0.00045 0.00094 -0.00036
Br29 -0.00255 0.00160 -0.00098
Br30 -0.00034 -0.00014 0.00084
Br31 0.00036 0.00029 0.00027
Br32 0.00050 0.00239 0.00158
Br33 -0.00040 -0.00090 0.00030
Br34 -0.00025 0.00073 -0.00002
Br35 0.02310 -0.00814 -0.07490
Br36 -0.00012 0.00063 0.00031
Te1 -0.00041 -0.00408 -0.00126
Te2 -0.00123 0.00193 -0.00350
Te3 0.00123 -0.00068 0.00092
Te4 0.00167 0.00010 -0.00129
Te5 0.00016 0.00078 -0.00317
Te6 0.00044 -0.00067 0.00019
Er1 -0.01943 0.00358 0.05331
Er2 -0.00099 0.00048 -0.00026
Er3 0.00144 -0.00189 -0.00136
Er4 0.00151 -0.00222 -0.00069
Er5 -0.00384 -0.00251 0.00850
Er6 -0.00128 -0.00030 -0.00153

Br35 moved by -0.00278 -0.00001 -0.01474; energy -204815.415759
Cl1 -0.00094 -0.00129 0.00010
Cl2 -0.00401 -0.00213 -0.00017
Cl3 0.00034 -0.00040 0.00072
Cl4 0.00176 -0.00511 -0.00186
Cl5 0.00040 -0.00015 0.00038
Cl6 -0.00028 0.00028 -0.00127
Cl7 0.00113 0.00085 0.00030
Cl8 -0.00076 -0.00392 0.00041
K1 0.00016 0.00084 -0.00108
K2 0.00023 -0.00015 0.00020
Br1 -0.00090 0.00094 0.00043
Br2 -0.00051 -0.00016 0.00055
Br3 -0.00020 -0.00021 0.00040
Br4 -0.00090 -0.00137 0.00051
Br5 0.00020 -0.00043 -0.00085
Br6 -0.00249 0.00035 -0.00486
Br7 -0.00003 0.00041 -0.00034
Br8 -0.00045 -0.00022 -0.00005
Br9 0.00309 0.00603 0.00114
Br10 0.00018 0.00000 -0.00013
Br11 -0.00059 0.00095 -0.00106
Br12 -0.00037 -0.00100 -0.00039
Br13 0.00000 -0.00065 -0.00151
Br14 0.00039 0.00036 -0.00050
Br15 0.00119 -0.00099 -0.00014
Br16 -0.00018 0.00064 0.00046
Br17 0.00007 -0.00041 0.00093
Br18 0.00098 0.00102 0.00137
Br19 0.00068 0.00054 0.00114
Br20 0.00072 -0.00059 -0.00057
Br21 0.00443 -0.00134 -0.00645
Br22 0.00070 -0.00023 -0.00111
Br23 -0.00104 0.00028 0.00017
Br24 -0.00090 -0.00057 0.00014
Br25 -0.00100 -0.00032 -0.00081
Br26 -0.00122 0.00036 -0.00115
Br27 -0.00005 0.00027 -0.00058
Br28 -0.00070 -0.00154 -0.00079
Br29 0.00246 -0.00164 0.00086
Br30 0.00024 0.00017 -0.00092
Br31 -0.00049 0.00060 -0.00028
Br32 -0.00063 -0.00324 -0.00157
Br33 -0.00036 -0.00090 0.00003
Br34 -0.00051 0.00106 0.00036
Br35 -0.02144 0.00630 0.07106
Br36 0.00031 0.00078 -0.00114
Te1 -0.00107 0.00349 -0.00006
Te2 -0.00026 -0.00139 0.00215
Te3 0.00149 -0.00061 -0.00048
Te4 0.00106 0.00119 0.00171
Te5 0.00119 -0.00101 0.00138
Te6 0.00091 0.00089 -0.00199
Er1 0.01593 -0.00293 -0.04773
Er2 -0.00103 -0.00077 0.00296
Er3 0.00146 -0.00096 -0.00032
Er4 0.00136 0.00506 -0.00105
Er5 0.00145 0.00262 -0.00934
Er6 -0.00112 0.00030 0.00069

Te1 moved by 0.01500 0.00000 0.00002; energy -204815.415120
Cl1 -0.00009 -0.00038 -0.00035
Cl2 -0.00090 0.00132 0.00037
Cl3 -0.00036 -0.00049 -0.00158
Cl4 0.00036 0.00001 0.00066
Cl5 -0.00008 -0.00018 0.00035
Cl6 -0.00013 0.00040 -0.00127
Cl7 0.00110 0.00119 0.00034
Cl8 0.00119 -0.00091 0.00057
K1 -0.00255 -0.00053 -0.00227
K2 0.00037 -0.00015 -0.00038
Br1 -0.00053 0.00010 0.00061
Br2 -0.00050 -0.00015 0.00069
Br3 -0.00042 0.00002 0.00056
Br4 0.02794 0.03115 0.00608
Br5 -0.00030 0.00004 -0.00016
Br6 0.00106 0.00701 -0.00144
Br7 0.00046 -0.00005 0.00009
Br8 -0.00019 -0.00108 -0.00048
Br9 -0.00218 0.00002 0.00147
Br10 0.00027 -0.00004 0.00004
Br11 -0.00057 0.00108 -0.00085
Br12 -0.00054 -0.00104 -0.00046
Br13 -0.00145 -0.00056 0.00186
Br14 0.02769 -0.00186 -0.03551
Br15 0.00145 -0.00042 -0.00039
Br16 0.00137 -0.00086 0.00117
Br17 -0.00027 -0.00051 0.00102
Br18 0.00083 0.00153 0.00042
Br19 -0.00017 0.00091 0.00153
Br20 0.00086 -0.00040 -0.00008
Br21 0.03194 -0.01338 0.02748
Br22 0.00032 -0.00030 -0.00048
Br23 -0.00034 0.00134 0.00012
Br24 -0.00258 0.00250 0.00083
Br25 -0.00048 0.00025 -0.00069
Br26 -0.00068 0.00009 -0.00094
Br27 0.00010 0.00038 -0.00052
Br28 -0.00018 -0.00013 -0.00082
Br29 0.00146 0.00120 -0.00514
Br30 -0.00039 0.00017 0.00244
Br31 -0.00017 0.00034 0.00001
Br32 0.02203 -0.02266 0.00708
Br33 -0.00030 -0.00059 0.00009
Br34 -0.00006 0.00058 0.00003
Br35 -0.00201 -0.00150 0.00032
Br36 0.00047 0.00087 -0.00098
Te1 -0.15045 -0.00957 0.01123
Te2 0.00180 0.00083 -0.00396
Te3 0.00142 0.00014 -0.00051
Te4 0.00135 -0.00001 0.00081
Te5 -0.00166 -0.00103 0.00066
Te6 0.00228 -0.00259 -0.00203
Er1 0.04346 0.00921 -0.00983
Er2 -0.00218 -0.00078 0.00147
Er3 0.00173 -0.00161 0.00036
Er4 0.00090 0.00113 -0.00027
Er5 0.00035 0.00005 -0.00053
Er6 -0.00185 -0.00007 0.00116

Te1 moved by -0.01500 0.00000 -0.00002; energy -204815.415146
Cl1 -0.00154 -0.00157 0.00107
Cl2 -0.00073 0.00064 0.00034
Cl3 -0.00018 -0.00024 -0.00030
Cl4 0.00055 -0.00009 0.00081
Cl5 0.00100 0.00028 0.00112
Cl6 -0.00041 0.00032 -0.00060
Cl7 0.00136 0.00079 0.00071
Cl8 0.00127 -0.00104 0.00048
K1 0.00293 0.00091 0.00122
K2 -0.00003 -0.00022 -0.00066
Br1 -0.00048 0.00029 0.00046
Br2 -0.00030 0.00018 0.00045
Br3 -0.00039 -0.00005 0.00059
Br4 -0.02883 -0.03063 -0.00497
Br5 -0.00048 0.00000 0.00013
Br6 -0.00053 -0.00722 0.00137
Br7 0.00031 -0.00005 -0.00006
Br8 -0.00059 0.00104 0.00045
Br9 0.00247 0.00051 -0.00081
Br10 0.00004 -0.00047 0.00061
Br11 -0.00045 0.00099 -0.00049
Br12 -0.00048 -0.00103 -0.00089
Br13 0.00129 -0.00061 -0.00141
Br14 -0.02796 0.00305 0.03690
Br15 0.00065 -0.00170 0.00207
Br16 -0.00105 0.00141 0.00038
Br17 0.00059 -0.00003 0.00054
Br18 0.00127 0.00061 0.00128
Br19 0.00157 0.00067 -0.00036
Br20 0.00053 -0.00117 0.00125
Br21 -0.02856 0.01268 -0.02764
Br22 0.00070 -0.00020 -0.00060
Br23 -0.00167 -0.00113 0.00045
Br24 0.00058 -0.00272 -0.00023
Br25 -0.00115 -0.00043 -0.00118
Br26 -0.00095 0.00009 -0.00093
Br27 -0.00036 0.00024 -0.00065
Br28 -0.00008 -0.00048 -0.00034
Br29 -0.00136 -0.00128 0.00477
Br30 0.00028 -0.00013 -0.00252
Br31 0.00004 0.00055 -0.00002
Br32 -0.02398 0.02257 -0.00800
Br33 -0.00046 -0.00120 0.00025
Br34 -0.00070 0.00121 0.00030
Br35 0.00222 0.00010 -0.00114
Br36 -0.00028 0.00053 0.00015
Te1 0.14837 0.00898 -0.01305
Te2 -0.00330 -0.00028 0.00257
Te3 0.00130 -0.00143 0.00095
Te4 0.00137 0.00129 -0.00039
Te5 0.00299 0.00079 -0.00243
Te6 -0.00093 0.00285 0.00025
Er1 -0.04548 -0.00912 0.01231
Er2 0.00015 0.00049 0.00122
Er3 0.00116 -0.00125 -0.00204
Er4 0.00200 0.00171 -0.00141
Er5 -0.00275 -0.00006 -0.00032
Er6 -0.00055 0.00007 -0.00201

Te1 moved by 0.00302 0.01469 0.00000; energy -204815.414892
Cl1 -0.00048 -0.00276 -0.00195
Cl2 -0.00159 0.00046 -0.00070
Cl3 0.00049 -0.00162 -0.00293
Cl4 0.00113 -0.00060 -0.00053
Cl5 -0.00099 -0.00237 -0.00216
Cl6 -0.00032 -0.00026 -0.00252
Cl7 0.00069 -0.00030 -0.00049
Cl8 0.00068 -0.00258 0.00008
K1 -0.00247 0.00459 -0.00551
K2 0.00017 -0.00011 -0.00102
Br1 -0.00083 0.00119 0.00048
Br2 -0.00158 -0.00107 0.00110
Br3 0.00009 -0.00039 0.00044
Br4 0.04278 0.09956 0.01036
Br5 0.00031 -0.00054 -0.00087
Br6 -0.00077 0.03566 -0.00612
Br7 -0.00014 0.00085 -0.00041
Br8 -0.00132 -0.00283 -0.00048
Br9 -0.00158 -0.00058 -0.00380
Br10 0.00015 0.00071 -0.00105
Br11 -0.00064 0.00103 -0.00061
Br12 -0.00035 -0.00179 -0.00079
Br13 0.00008 -0.00055 -0.00025
Br14 0.00418 0.01301 -0.00214
Br15 0.00078 -0.00100 0.00316
Br16 0.00122 -0.00065 0.00164
Br17 -0.00023 -0.00053 0.00158
Br18 0.00060 0.00120 0.00263
Br19 0.00043 -0.00339 0.00168
Br20 0.00052 -0.00174 0.00218
Br21 -0.00950 0.01564 -0.00930
Br22 0.00114 0.00013 -0.00089
Br23 -0.00084 -0.00044 0.00040
Br24 -0.00093 -0.00034 0.00008
Br25 -0.00127 -0.00082 -0.00033
Br26 0.00066 -0.00106 -0.00047
Br27 0.00079 -0.00260 -0.00085
Br28 -0.00058 -0.00189 -0.00070
Br29 -0.00187 0.01037 -0.00327
Br30 0.00054 0.00052 0.00006
Br31 -0.00011 0.00121 -0.00013
Br32 -0.00774 0.02559 -0.00600
Br33 -0.00072 -0.00200 0.00033
Br34 0.00126 -0.00280 -0.00091
Br35 -0.00028 -0.00005 -0.00405
Br36 0.00007 0.00208 -0.00218
Te1 -0.04095 -0.17728 0.00426
Te2 -0.00079 -0.00225 0.00020
Te3 0.00136 0.00946 0.00169
Te4 0.00119 0.00356 0.00012
Te5 -0.00154 0.00355 -0.00524
Te6 0.00173 0.00123 -0.00526
Er1 0.01797 -0.02490 0.02154
Er2 -0.00163 -0.00255 0.00338
Er3 0.00166 0.00451 0.00211
Er4 0.00091 0.00448 0.00195
Er5 -0.00092 0.00287 0.00563
Er6 -0.00063 0.00120 0.00678

Te1 moved by -0.00302 -0.01469 0.00000; energy -204815.414928
Cl1 -0.00115 0.00077 0.00263
Cl2 -0.00004 0.00149 0.00141
Cl3 -0.00103 0.00089 0.00106
Cl4 -0.00021 0.00052 0.00199
Cl5 0.00190 0.00245 0.00361
Cl6 -0.00022 0.00098 0.00063
Cl7 0.00177 0.00226 0.00152
Cl8 0.00179 0.00062 0.00096
K1 0.00281 -0.00419 0.00443
K2 0.00017 -0.00026 -0.00002
Br1 -0.00018 -0.00080 0.00059
Br2 0.00078 0.00111 0.00005
Br3 -0.00089 0.00036 0.00071
Br4 -0.04078 -0.09366 -0.00889
Br5 -0.00110 0.00058 0.00084
Br6 0.00062 -0.03766 0.00588
Br7 0.00091 -0.00095 0.00044
Br8 0.00054 0.00277 0.00044
Br9 0.00188 0.00106 0.00445
Br10 0.00016 -0.00120 0.00168
Br11 -0.00038 0.00105 -0.00074
Br12 -0.00068 -0.00028 -0.00056
Br13 -0.00023 -0.00063 0.00068
Br14 -0.00418 -0.01185 0.00212
Br15 0.00131 -0.00113 -0.00149
Br16 -0.00091 0.00121 -0.00011
Br17 0.00055 -0.00002 -0.00001
Br18 0.00149 0.00095 -0.00093
Br19 0.00096 0.00496 -0.00050
Br20 0.00086 0.00017 -0.00100
Br21 0.01074 -0.01511 0.00823
Br22 -0.00012 -0.00063 -0.00020
Br23 -0.00118 0.00061 0.00018
Br24 -0.00109 0.00016 0.00051
Br25 -0.00036 0.00064 -0.00154
Br26 -0.00228 0.00124 -0.00140
Br27 -0.00104 0.00320 -0.00032
Br28 0.00032 0.00128 -0.00046
Br29 0.00181 -0.01046 0.00324
Br30 -0.00063 -0.00048 -0.00013
Br31 -0.00002 -0.00031 0.00011
Br32 0.00742 -0.02661 0.00592
Br33 -0.00004 0.00021 0.00001
Br34 -0.00203 0.00461 0.00125
Br35 0.00049 -0.00138 0.00322
Br36 0.00011 -0.00066 0.00133
Te1 0.03734 0.17246 -0.00519
Te2 -0.00071 0.00280 -0.00156
Te3 0.00137 -0.01075 -0.00127
Te4 0.00153 -0.00227 0.00031
Te5 0.00290 -0.00377 0.00348
Te6 -0.00037 -0.00101 0.00345
Er1 -0.02021 0.02544 -0.01886
Er2 -0.00040 0.00224 -0.00069
Er3 0.00122 -0.00734 -0.00377
Er4 0.00198 -0.00163 -0.00364
Er5 -0.00149 -0.00286 -0.00650
Er6 -0.00175 -0.00120 -0.00759

Te1 moved by 0.00278 0.00001 0.01474; energy -204815.414882
Cl1 -0.00142 -0.00453 0.00027
Cl2 -0.00148 -0.00052 -0.00053
Cl3 0.00052 -0.00144 -0.00161
Cl4 0.00092 -0.00072 -0.00067
Cl5 0.00090 0.00005 0.00229
Cl6 -0.00083 -0.00057 -0.00100
Cl7 0.00149 -0.00039 0.00042
Cl8 0.00050 -0.00222 0.00017
K1 -0.00107 -0.00247 -0.00179
K2 0.00022 -0.00058 0.00084
Br1 -0.00073 0.00073 0.00012
Br2 -0.00083 -0.00016 0.00095
Br3 -0.00010 -0.00015 0.00026
Br4 0.00877 0.01156 0.01508
Br5 0.00050 -0.00040 -0.00163
Br6 0.00102 0.00035 0.00921
Br7 -0.00074 0.00024 -0.00129
Br8 -0.00131 -0.00071 0.00162
Br9 -0.00069 -0.00366 0.00117
Br10 0.00060 -0.00068 -0.00109
Br11 -0.00070 0.00098 -0.00166
Br12 -0.00034 -0.00100 0.00027
Br13 0.00274 -0.00053 -0.00444
Br14 -0.03367 0.00604 0.10384
Br15 0.00105 -0.00048 0.00127
Br16 -0.00212 0.00271 0.00030
Br17 0.00097 0.00092 0.00047
Br18 0.00114 0.00151 -0.00024
Br19 -0.00044 0.00072 0.00227
Br20 0.00091 0.00007 -0.00083
Br21 0.02190 -0.01225 0.03423
Br22 0.00063 -0.00031 -0.00224
Br23 -0.00066 0.00132 0.00101
Br24 -0.00232 0.00221 0.00069
Br25 -0.00011 0.00070 -0.00080
Br26 -0.00236 0.00135 -0.00107
Br27 0.00083 -0.00018 0.00065
Br28 -0.00090 -0.00077 -0.00176
Br29 0.00290 -0.00609 0.02746
Br30 0.00154 0.00033 -0.00375
Br31 -0.00125 0.00067 -0.00125
Br32 0.01494 -0.01566 0.01500
Br33 -0.00022 -0.00025 -0.00008
Br34 -0.00018 0.00109 0.00012
Br35 0.00047 -0.00527 -0.00103
Br36 0.00137 -0.00083 -0.00358
Te1 -0.01508 0.00025 -0.18295
Te2 -0.00349 -0.00116 0.01048
Te3 0.00156 -0.00070 -0.00286
Te4 0.00096 -0.00018 0.00351
Te5 0.00392 -0.00508 -0.00099
Te6 0.00045 -0.00447 -0.00060
Er1 -0.00096 0.02371 -0.02350
Er2 -0.00099 -0.00065 0.00812
Er3 -0.00022 0.00255 -0.00325
Er4 0.00166 0.00414 0.00197
Er5 -0.00072 0.00587 0.00212
Er6 0.00056 0.00502 0.00031

Te1 moved by -0.00278 -0.00001 -0.01474; energy -204815.414921
Cl1 -0.00022 0.00254 0.00045
Cl2 -0.00015 0.00248 0.00124
Cl3 -0.00107 0.00071 -0.00028
Cl4 -0.00001 0.00064 0.00214
Cl5 0.00002 0.00004 -0.00082
Cl6 0.00029 0.00129 -0.00087
Cl7 0.00097 0.00235 0.00063
Cl8 0.00196 0.00026 0.00087
K1 0.00143 0.00285 0.00076
K2 0.00012 0.00020 -0.00189
Br1 -0.00028 -0.00034 0.00095
Br2 0.00003 0.00020 0.00020
Br3 -0.00071 0.00012 0.00089
Br4 -0.00989 -0.01222 -0.01416
Br5 -0.00129 0.00044 0.00161
Br6 -0.00034 -0.00025 -0.00924
Br7 0.00151 -0.00035 0.00131
Br8 0.00053 0.00068 -0.00164
Br9 0.00098 0.00418 -0.00054
Br10 -0.00028 0.00018 0.00173
Br11 -0.00033 0.00109 0.00031
Br12 -0.00068 -0.00107 -0.00161
Br13 -0.00290 -0.00065 0.00491
Br14 0.03079 -0.00462 -0.09811
Br15 0.00105 -0.00165 0.00044
Br16 0.00243 -0.00213 0.00124
Br17 -0.00066 -0.00147 0.00109
Br18 0.00096 0.00063 0.00194
Br19 0.00184 0.00085 -0.00110
Br20 0.00048 -0.00163 0.00202
Br21 -0.02002 0.01234 -0.03526
Br22 0.00040 -0.00019 0.00115
Br23 -0.00135 -0.00112 -0.00042
Br24 0.00030 -0.00240 -0.00011
Br25 -0.00153 -0.00089 -0.00106
Br26 0.00073 -0.00116 -0.00080
Br27 -0.00109 0.00079 -0.00181
Br28 0.00064 0.00016 0.00060
Br29 -0.00242 0.00598 -0.02902
Br30 -0.00164 -0.00030 0.00368
Br31 0.00112 0.00023 0.00123
Br32 -0.01594 0.01519 -0.01534
Br33 -0.00054 -0.00154 0.00042
Br34 -0.00058 0.00071 0.00021
Br35 -0.00027 0.00388 0.00019
Br36 -0.00117 0.00222 0.00272
Te1 0.01593 -0.00065 0.17805
Te2 0.00199 0.00171 -0.01187
Te3 0.00116 -0.00058 0.00329
Te4 0.00176 0.00145 -0.00308
Te5 -0.00255 0.00482 -0.00083
Te6 0.00092 0.00471 -0.00120
Er1 -0.00108 -0.02350 0.02638
Er2 -0.00104 0.00036 -0.00540
Er3 0.00311 -0.00539 0.00155
Er4 0.00123 -0.00130 -0.00365
Er5 -0.00168 -0.00590 -0.00296
Er6 -0.00295 -0.00498 -0.00117

Te3 moved by 0.01500 0.00000 0.00002; energy -204815.414997
Cl1 -0.00041 -0.00146 0.00200
Cl2 -0.00049 0.00094 0.00048
Cl3 0.00100 -0.00036 -0.00076
Cl4 0.00031 0.00001 0.00101
Cl5 -0.00006 0.00039 0.00117
Cl6 -0.00120 0.00078 0.00020
Cl7 0.00193 0.00103 0.00200
Cl8 0.00032 -0.00205 0.00154
K1 0.00158 0.00256 0.00159
K2 0.00018 -0.00016 -0.00060
Br1 -0.00048 0.00011 0.00056
Br2 0.09349 0.04494 -0.04142
Br3 -0.00056 -0.00002 0.00045
Br4 -0.00077 -0.00027 0.00097
Br5 -0.00028 0.00009 0.00008
Br6 0.00020 0.00038 -0.00008
Br7 0.00049 -0.00010 0.00011
Br8 -0.00261 0.00019 0.00779
Br9 -0.00009 -0.00015 0.00020
Br10 0.00007 -0.00050 0.00092
Br11 -0.00121 0.00099 -0.00149
Br12 0.03495 -0.00823 0.04225
Br13 -0.00013 -0.00061 0.00037
Br14 0.00005 0.00065 -0.00002
Br15 0.00217 -0.00070 -0.00019
Br16 0.00064 0.00010 0.00105
Br17 0.00021 -0.00033 0.00071
Br18 0.00091 0.00127 0.00212
Br19 0.00715 0.00075 0.00153
Br20 0.00062 -0.00072 0.00038
Br21 0.00057 0.00010 -0.00068
Br22 0.00051 -0.00028 -0.00040
Br23 -0.00121 -0.00030 -0.00005
Br24 -0.00100 -0.00018 0.00078
Br25 -0.00069 0.00083 0.00037
Br26 -0.00199 0.00031 -0.00083
Br27 -0.00273 0.00588 -0.00397
Br28 0.00017 0.00078 -0.00205
Br29 0.00005 -0.00010 -0.00025
Br30 -0.00012 -0.00004 0.00014
Br31 -0.00001 0.00035 0.00004
Br32 -0.00032 -0.00063 -0.00016
Br33 -0.00042 -0.00087 0.00005
Br34 0.02858 -0.03786 -0.01185
Br35 -0.00001 -0.00108 -0.00053
Br36 0.00016 0.00044 -0.00013
Te1 -0.00070 -0.00031 -0.00050
Te2 -0.00076 0.00044 -0.00107
Te3 -0.16953 -0.00414 0.01248
Te4 0.00272 0.00045 0.00156
Te5 0.00094 0.00111 0.00081
Te6 -0.00112 0.00147 -0.00456
Er1 -0.00049 0.00073 0.00211
Er2 -0.00108 0.00022 0.00078
Er3 0.01412 -0.00907 -0.01188
Er4 0.00001 0.00108 -0.00263
Er5 -0.00068 0.00073 -0.00057
Er6 -0.00294 0.00041 -0.00195

Te3 moved by -0.01500 0.00000 -0.00002; energy -204815.414976
Cl1 -0.00124 -0.00047 -0.00133
Cl2 -0.00115 0.00103 0.00023
Cl3 -0.00153 -0.00038 -0.00111
Cl4 0.00061 -0.00009 0.00045
Cl5 0.00099 -0.00030 0.00028
Cl6 0.00067 -0.00005 -0.00212
Cl7 0.00052 0.00094 -0.00099
Cl8 0.00213 0.00011 -0.00051
K1 -0.00123 -0.00222 -0.00271
K2 0.00016 -0.00022 -0.00044
Br1 -0.00053 0.00029 0.00051
Br2 -0.08910 -0.04179 0.03971
Br3 -0.00024 -0.00002 0.00069
Br4 -0.00023 -0.00009 0.00010
Br5 -0.00050 -0.00005 -0.00012
Br6 0.00057 -0.00027 0.00010
Br7 0.00027 0.00000 -0.00009
Br8 0.00130 -0.00042 -0.00781
Br9 0.00040 0.00066 0.00045
Br10 0.00024 0.00000 -0.00029
Br11 0.00018 0.00109 0.00013
Br12 -0.03659 0.00623 -0.04539
Br13 -0.00002 -0.00056 0.00004
Br14 -0.00022 0.00052 0.00045
Br15 -0.00008 -0.00145 0.00189
Br16 -0.00032 0.00044 0.00051
Br17 0.00009 -0.00023 0.00085
Br18 0.00118 0.00087 -0.00044
Br19 -0.00571 0.00069 -0.00046
Br20 0.00077 -0.00085 0.00080
Br21 0.00045 0.00040 -0.00040
Br22 0.00051 -0.00022 -0.00069
Br23 -0.00079 0.00050 0.00063
Br24 -0.00100 -0.00002 -0.00021
Br25 -0.00096 -0.00102 -0.00222
Br26 0.00037 -0.00012 -0.00103
Br27 0.00264 -0.00526 0.00295
Br28 -0.00044 -0.00138 0.00089
Br29 -0.00016 0.00007 0.00018
Br30 0.00002 0.00008 -0.00022
Br31 -0.00012 0.00055 -0.00006
Br32 0.00020 -0.00026 0.00015
Br33 -0.00034 -0.00092 0.00029
Br34 -0.02950 0.04077 0.01259
Br35 0.00020 -0.00033 -0.00031
Br36 0.00003 0.00098 -0.00072
Te1 -0.00082 -0.00028 -0.00088
Te2 -0.00074 0.00010 -0.00027
Te3 0.16831 -0.00112 -0.00797
Te4 0.00000 0.00083 -0.00110
Te5 0.00040 -0.00135 -0.00261
Te6 0.00247 -0.00122 0.00285
Er1 -0.00154 -0.00045 0.00058
Er2 -0.00094 -0.00052 0.00194
Er3 -0.01137 0.00623 0.01042
Er4 0.00289 0.00176 0.00096
Er5 -0.00174 -0.00076 -0.00028
Er6 0.00057 -0.00044 0.00115

Te3 moved by 0.00302 0.01469 0.00000; energy -204815.414994
Cl1 -0.00073 -0.00069 0.00155
Cl2 -0.00035 0.00078 0.00104
Cl3 0.00058 -0.00068 0.00194
Cl4 0.00035 0.00001 0.00168
Cl5 0.00003 0.00089 0.00445
Cl6 -0.00077 0.00128 0.00083
Cl7 0.00171 0.00258 0.00228
Cl8 0.00043 -0.00030 0.00066
K1 0.00029 0.00143 0.00180
K2 0.00034 0.00020 0.00070
Br1 -0.00021 -0.00104 0.00054
Br2 0.06554 0.04693 -0.03306
Br3 -0.00086 0.00037 0.00053
Br4 -0.00167 -0.00440 -0.00003
Br5 -0.00079 0.00042 0.00043
Br6 -0.00096 -0.00341 -0.00060
Br7 0.00073 -0.00097 0.00016
Br8 -0.00243 0.00358 0.00833
Br9 -0.00086 -0.00233 0.00079
Br10 0.00037 -0.00100 0.00063
Br11 -0.00087 0.00105 -0.00159
Br12 0.00025 0.01101 -0.00069
Br13 0.00001 -0.00059 -0.00002
Br14 -0.00036 0.00029 0.00060
Br15 0.00208 -0.00021 -0.00527
Br16 0.00094 -0.00057 -0.00023
Br17 0.00035 -0.00005 0.00004
Br18 0.00275 0.00035 -0.00529
Br19 0.00077 0.00516 -0.00754
Br20 0.00114 0.00029 -0.00266
Br21 0.00219 -0.00089 -0.00041
Br22 -0.00037 -0.00074 -0.00075
Br23 -0.00182 -0.00126 -0.00092
Br24 -0.00036 -0.00047 -0.00295
Br25 0.00348 0.00365 -0.00068
Br26 -0.00012 -0.00045 -0.00235
Br27 -0.00333 0.01137 -0.00011
Br28 0.00033 0.00197 -0.00135
Br29 0.00082 -0.00116 0.00004
Br30 -0.00041 -0.00041 -0.00018
Br31 -0.00047 -0.00047 -0.00035
Br32 0.00036 -0.00263 0.00044
Br33 0.00012 0.00101 -0.00033
Br34 -0.03616 0.09324 0.02506
Br35 -0.00019 -0.00216 -0.00042
Br36 0.00017 -0.00010 0.00017
Te1 0.00001 0.00964 -0.00085
Te2 -0.00012 0.00334 -0.00007
Te3 -0.03421 -0.16466 0.00618
Te4 0.00182 -0.00365 0.00292
Te5 -0.00043 0.00102 0.00955
Te6 -0.00349 -0.00443 0.01962
Er1 -0.00063 0.00614 0.00210
Er2 -0.00105 0.00171 0.00089
Er3 0.00726 -0.01090 -0.01363
Er4 0.00190 -0.00061 -0.00491
Er5 -0.00271 0.00195 -0.00379
Er6 -0.00034 -0.00044 -0.00493

Te3 moved by -0.00302 -0.01469 0.00000; energy -204815.415024
Cl1 -0.00090 -0.00127 -0.00085
Cl2 -0.00128 0.00119 -0.00032
Cl3 -0.00112 -0.00005 -0.00381
Cl4 0.00056 -0.00009 -0.00022
Cl5 0.00088 -0.00084 -0.00303
Cl6 0.00023 -0.00057 -0.00273
Cl7 0.00076 -0.00063 -0.00125
Cl8 0.00203 -0.00164 0.00037
K1 0.00007 -0.00107 -0.00289
K2 0.00000 -0.00058 -0.00175
Br1 -0.00080 0.00144 0.00053
Br2 -0.06365 -0.04616 0.03286
Br3 0.00006 -0.00041 0.00062
Br4 0.00068 0.00405 0.00110
Br5 0.00001 -0.00038 -0.00046
Br6 0.00173 0.00351 0.00063
Br7 0.00003 0.00087 -0.00013
Br8 0.00141 -0.00374 -0.00837
Br9 0.00118 0.00284 -0.00013
Br10 -0.00006 0.00050 0.00001
Br11 -0.00016 0.00103 0.00024
Br12 -0.00102 -0.01314 -0.00024
Br13 -0.00017 -0.00058 0.00044
Br14 0.00020 0.00088 -0.00018
Br15 0.00001 -0.00195 0.00695
Br16 -0.00063 0.00112 0.00178
Br17 -0.00005 -0.00050 0.00151
Br18 -0.00066 0.00180 0.00698
Br19 0.00074 -0.00432 0.00835
Br20 0.00025 -0.00186 0.00384
Br21 -0.00117 0.00139 -0.00067
Br22 0.00139 0.00024 -0.00034
Br23 -0.00019 0.00146 0.00150
Br24 -0.00164 0.00025 0.00354
Br25 -0.00513 -0.00385 -0.00115
Br26 -0.00150 0.00063 0.00048
Br27 0.00317 -0.01077 -0.00094
Br28 -0.00059 -0.00258 0.00018
Br29 -0.00092 0.00113 -0.00011
Br30 0.00031 0.00044 0.00010
Br31 0.00035 0.00137 0.00034
Br32 -0.00049 0.00175 -0.00045
Br33 -0.00088 -0.00281 0.00067
Br34 0.03297 -0.08745 -0.02311
Br35 0.00039 0.00076 -0.00041
Br36 0.00002 0.00151 -0.00102
Te1 -0.00153 -0.01024 -0.00051
Te2 -0.00139 -0.00280 -0.00129
Te3 0.03653 0.15954 -0.00613
Te4 0.00090 0.00493 -0.00248
Te5 0.00178 -0.00128 -0.01134
Te6 0.00486 0.00471 -0.02146
Er1 -0.00140 -0.00587 0.00058
Er2 -0.00098 -0.00201 0.00181
Er3 -0.00442 0.00817 0.01203
Er4 0.00101 0.00343 0.00324
Er5 0.00029 -0.00199 0.00294
Er6 -0.00208 0.00045 0.00414

Te3 moved by 0.00278 0.00001 0.01474; energy -204815.415092
Cl1 -0.00248 0.00202 -0.00007
Cl2 -0.00085 0.00206 -0.00011
Cl3 -0.00066 0.00162 -0.00282
Cl4 0.00000 0.00068 -0.00043
Cl5 0.00228 0.00327 0.00005
Cl6 0.00072 0.00250 -0.00301
Cl7 0.00011 0.00272 -0.00077
Cl8 0.00012 0.00075 0.00000
K1 0.00132 0.00421 -0.00342
K2 0.00031 0.00008 0.00100
Br1 -0.00059 0.00021 0.00044
Br2 -0.02583 -0.01764 0.02497
Br3 0.00026 -0.00032 -0.00004
Br4 -0.00031 -0.00077 0.00004
Br5 0.00105 -0.00019 -0.00257
Br6 0.00066 -0.00060 0.00036
Br7 -0.00014 -0.00004 -0.00052
Br8 -0.00175 0.00227 0.00676
Br9 -0.00012 0.00051 0.00175
Br10 0.00068 0.00076 -0.00181
Br11 -0.00249 0.00121 -0.00415
Br12 0.05086 -0.01307 0.09618
Br13 0.00043 -0.00047 -0.00123
Br14 -0.00068 0.00053 0.00174
Br15 0.00072 -0.00199 -0.00042
Br16 0.00126 -0.00092 0.00071
Br17 -0.00167 -0.00233 -0.00010
Br18 0.00131 0.00048 -0.00269
Br19 0.00167 0.00211 0.00810
Br20 0.00096 0.00007 -0.00216
Br21 0.00112 -0.00008 0.00021
Br22 0.00016 -0.00034 -0.00137
Br23 -0.00165 -0.00147 -0.00010
Br24 -0.00054 -0.00141 -0.00021
Br25 -0.00361 -0.00196 -0.00179
Br26 -0.00088 -0.00161 -0.00132
Br27 -0.00724 0.00864 -0.00370
Br28 -0.00165 0.00125 -0.00464
Br29 -0.00023 -0.00006 0.00087
Br30 0.00033 0.00020 -0.00097
Br31 -0.00081 0.00035 -0.00069
Br32 0.00083 -0.00104 0.00076
Br33 -0.00007 0.00083 -0.00065
Br34 -0.00667 0.01729 0.01775
Br35 -0.00002 0.00011 0.00028
Br36 0.00012 0.00227 -0.00187
Te1 -0.00146 0.00135 -0.00359
Te2 -0.00017 0.00052 0.00243
Te3 -0.01790 0.00303 -0.15358
Te4 0.00292 -0.00182 0.00973
Te5 -0.00031 0.00769 0.00364
Te6 0.00282 0.00756 0.00913
Er1 -0.00112 0.00049 -0.00055
Er2 -0.00102 -0.00119 0.00408
Er3 0.01134 -0.01908 0.00214
Er4 0.00096 -0.00095 0.00443
Er5 0.00011 -0.00460 -0.00011
Er6 -0.00247 -0.00569 0.00390

Te3 moved by -0.00278 -0.00001 -0.01474; energy -204815.415046
Cl1 0.00084 -0.00395 0.00080
Cl2 -0.00079 -0.00011 0.00081
Cl3 0.00012 -0.00237 0.00094
Cl4 0.00092 -0.00076 0.00189
Cl5 -0.00136 -0.00314 0.00141
Cl6 -0.00126 -0.00175 0.00112
Cl7 0.00236 -0.00074 0.00181
Cl8 0.00234 -0.00270 0.00104
K1 -0.00098 -0.00387 0.00238
K2 0.00003 -0.00045 -0.00205
Br1 -0.00042 0.00018 0.00063
Br2 0.02517 0.01769 -0.02347
Br3 -0.00105 0.00029 0.00119
Br4 -0.00069 0.00040 0.00103
Br5 -0.00183 0.00023 0.00253
Br6 0.00011 0.00071 -0.00034
Br7 0.00090 -0.00006 0.00054
Br8 0.00087 -0.00233 -0.00668
Br9 0.00044 0.00000 -0.00111
Br10 -0.00037 -0.00126 0.00244
Br11 0.00145 0.00087 0.00276
Br12 -0.05601 0.01142 -0.10390
Br13 -0.00058 -0.00070 0.00164
Br14 0.00052 0.00064 -0.00132
Br15 0.00136 -0.00018 0.00216
Br16 -0.00094 0.00146 0.00085
Br17 0.00198 0.00178 0.00165
Br18 0.00079 0.00167 0.00436
Br19 -0.00022 -0.00079 -0.00711
Br20 0.00042 -0.00164 0.00335
Br21 -0.00009 0.00058 -0.00130
Br22 0.00086 -0.00016 0.00028
Br23 -0.00035 0.00167 0.00069
Br24 -0.00147 0.00120 0.00077
Br25 0.00198 0.00177 -0.00007
Br26 -0.00074 0.00176 -0.00054
Br27 0.00712 -0.00773 0.00301
Br28 0.00138 -0.00186 0.00347
Br29 0.00013 0.00003 -0.00094
Br30 -0.00043 -0.00016 0.00090
Br31 0.00068 0.00055 0.00068
Br32 -0.00095 0.00015 -0.00078
Br33 -0.00069 -0.00262 0.00099
Br34 0.00591 -0.01561 -0.01764
Br35 0.00022 -0.00152 -0.00112
Br36 0.00007 -0.00085 0.00102
Te1 -0.00005 -0.00192 0.00222
Te2 -0.00134 0.00002 -0.00378
Te3 0.02436 -0.00445 0.15987
Te4 -0.00018 0.00312 -0.00925
Te5 0.00163 -0.00787 -0.00548
Te6 -0.00146 -0.00735 -0.01085
Er1 -0.00090 -0.00022 0.00325
Er2 -0.00100 0.00088 -0.00137
Er3 -0.00826 0.01600 -0.00389
Er4 0.00196 0.00381 -0.00610
Er5 -0.00253 0.00460 -0.00071
Er6 0.00005 0.00564 -0.00471

Te5 moved by 0.01500 0.00000 0.00002; energy -204815.415109
Cl1 -0.00042 0.00013 0.00074
Cl2 -0.00105 0.00054 0.00013
Cl3 0.00003 -0.00074 -0.00109
Cl4 0.00066 -0.00034 0.00093
Cl5 0.00055 0.00030 0.00128
Cl6 -0.00014 0.00069 -0.00084
Cl7 0.00079 0.00499 0.00094
Cl8 0.00104 -0.00140 0.00041
K1 0.00023 -0.00032 -0.00046
K2 0.00777 0.00446 -0.00188
Br1 -0.00062 0.00072 0.00072
Br2 -0.00057 0.00026 0.00073
Br3 0.00068 -0.00099 -0.00036
Br4 0.00009 0.00095 0.00027
Br5 0.00050 -0.00060 -0.00047
Br6 0.00013 0.00093 -0.00046
Br7 0.00026 0.00031 0.00001
Br8 -0.00042 0.00024 0.00062
Br9 0.00033 0.00007 -0.00087
Br10 0.00012 0.00061 -0.00011
Br11 0.00136 -0.00081 -0.00120
Br12 -0.00037 -0.00090 -0.00026
Br13 -0.00020 -0.00062 0.00033
Br14 0.00096 0.00028 -0.00233
Br15 0.01597 -0.00085 -0.01737
Br16 0.03304 -0.02475 0.00962
Br17 0.00036 -0.00004 0.00075
Br18 0.00111 0.00107 0.00057
Br19 0.00071 0.00117 0.00059
Br20 0.00676 -0.00370 0.00550
Br21 0.00082 0.00019 -0.00056
Br22 0.00037 -0.00025 -0.00057
Br23 0.03405 0.04648 0.00745
Br24 -0.00120 0.00028 0.00027
Br25 -0.00063 0.00013 -0.00096
Br26 0.05444 -0.02880 -0.00100
Br27 0.00179 -0.00085 0.00038
Br28 -0.00069 -0.00062 -0.00146
Br29 0.00034 -0.00003 -0.00076
Br30 0.00068 0.00052 0.00072
Br31 -0.00097 0.00038 -0.00020
Br32 -0.00041 -0.00024 -0.00039
Br33 -0.00019 -0.00128 0.00005
Br34 -0.00032 0.00170 -0.00004
Br35 0.00011 -0.00103 -0.00094
Br36 0.00002 0.00152 -0.00064
Te1 -0.00306 -0.00207 0.00304
Te2 0.00084 -0.00047 -0.00122
Te3 0.00165 -0.00182 -0.00083
Te4 -0.00044 0.00455 0.00276
Te5 -0.15348 0.00539 -0.00124
Te6 0.00048 -0.00071 -0.00051
Er1 -0.00019 0.00008 0.00243
Er2 -0.00189 -0.00118 0.00146
Er3 -0.00169 -0.00390 -0.00321
Er4 0.00135 0.00285 -0.00018
Er5 -0.00130 0.00123 0.00029
Er6 -0.00011 -0.00371 -0.00059

Te5 moved by -0.01500 0.00000 -0.00002; energy -204815.415093
Cl1 -0.00121 -0.00209 -0.00003
Cl2 -0.00059 0.00141 0.00058
Cl3 -0.00057 0.00001 -0.00079
Cl4 0.00026 0.00025 0.00053
Cl5 0.00036 -0.00021 0.00018
Cl6 -0.00041 0.00003 -0.00104
Cl7 0.00166 -0.00298 0.00011
Cl8 0.00142 -0.00056 0.00063
K1 0.00013 0.00069 -0.00059
K2 -0.00742 -0.00480 0.00093
Br1 -0.00039 -0.00033 0.00035
Br2 -0.00025 -0.00023 0.00042
Br3 -0.00145 0.00095 0.00149
Br4 -0.00110 -0.00134 0.00081
Br5 -0.00128 0.00064 0.00043
Br6 0.00064 -0.00083 0.00049
Br7 0.00050 -0.00041 0.00001
Br8 -0.00037 -0.00028 -0.00064
Br9 -0.00001 0.00044 0.00151
Br10 0.00019 -0.00111 0.00075
Br11 -0.00244 0.00291 -0.00020
Br12 -0.00065 -0.00118 -0.00108
Br13 0.00004 -0.00056 0.00008
Br14 -0.00113 0.00087 0.00277
Br15 -0.01405 -0.00131 0.01941
Br16 -0.03520 0.02710 -0.00836
Br17 -0.00005 -0.00050 0.00081
Br18 0.00099 0.00108 0.00113
Br19 0.00068 0.00040 0.00058
Br20 -0.00541 0.00208 -0.00431
Br21 0.00020 0.00031 -0.00052
Br22 0.00066 -0.00024 -0.00052
Br23 -0.03555 -0.04457 -0.00655
Br24 -0.00081 -0.00046 0.00032
Br25 -0.00100 -0.00031 -0.00090
Br26 -0.05292 0.02701 -0.00055
Br27 -0.00203 0.00144 -0.00154
Br28 0.00043 0.00001 0.00030
Br29 -0.00044 0.00000 0.00069
Br30 -0.00078 -0.00049 -0.00080
Br31 0.00085 0.00052 0.00020
Br32 0.00029 -0.00064 0.00038
Br33 -0.00057 -0.00054 0.00029
Br34 -0.00046 0.00012 0.00039
Br35 0.00008 -0.00037 0.00011
Br36 0.00017 -0.00010 -0.00020
Te1 0.00159 0.00151 -0.00442
Te2 -0.00236 0.00101 -0.00014
Te3 0.00111 0.00052 0.00124
Te4 0.00317 -0.00320 -0.00229
Te5 0.15389 -0.00719 -0.00131
Te6 0.00088 0.00094 -0.00129
Er1 -0.00184 0.00020 0.00026
Er2 -0.00012 0.00088 0.00124
Er3 0.00456 0.00104 0.00151
Er4 0.00153 0.00000 -0.00149
Er5 -0.00110 -0.00124 -0.00112
Er6 -0.00228 0.00368 -0.00025

Te5 moved by 0.00302 0.01469 0.00000; energy -204815.414989
Cl1 -0.00004 -0.00338 0.00055
Cl2 -0.00059 0.00197 0.00045
Cl3 -0.00066 0.00023 -0.00071
Cl4 0.00005 0.00056 0.00135
Cl5 -0.00070 -0.00231 0.00099
Cl6 -0.00114 -0.00113 -0.00026
Cl7 0.00205 -0.00132 0.00077
Cl8 0.00143 -0.00023 0.00056
K1 0.00016 0.00124 -0.00041
K2 0.00154 -0.00712 0.00342
Br1 -0.00047 0.00017 0.00011
Br2 0.00050 0.00065 0.00009
Br3 -0.00064 0.00059 0.00135
Br4 -0.00090 -0.00162 0.00079
Br5 -0.00122 0.00095 0.00059
Br6 0.00042 -0.00031 0.00036
Br7 0.00012 -0.00092 -0.00014
Br8 0.00035 -0.00071 -0.00104
Br9 0.00071 0.00161 0.00005
Br10 0.00042 -0.00238 0.00119
Br11 0.00070 0.00261 0.00271
Br12 -0.00129 -0.00092 -0.00281
Br13 0.00017 -0.00056 -0.00105
Br14 -0.00063 0.00100 0.00186
Br15 0.00384 0.01007 -0.01284
Br16 -0.02444 0.03100 -0.00633
Br17 -0.00046 -0.00098 0.00067
Br18 0.00106 0.00096 0.00067
Br19 0.00091 -0.00037 -0.00026
Br20 0.00165 0.00675 0.00612
Br21 0.00191 0.00016 0.00057
Br22 -0.00088 -0.00113 -0.00104
Br23 0.05554 0.11181 0.01320
Br24 -0.00063 -0.00096 0.00021
Br25 -0.00156 -0.00077 -0.00100
Br26 -0.01093 0.01539 -0.00046
Br27 0.00039 -0.00529 -0.00432
Br28 0.00073 -0.00001 0.00059
Br29 -0.00033 0.00007 0.00089
Br30 -0.00034 -0.00083 -0.00139
Br31 -0.00192 -0.00166 -0.00073
Br32 0.00105 -0.00098 0.00096
Br33 0.00004 -0.00023 0.00101
Br34 -0.00025 0.00053 -0.00019
Br35 0.00015 0.00028 0.00036
Br36 0.00061 -0.00176 0.00022
Te1 -0.00212 0.00319 -0.00471
Te2 0.00223 0.00179 0.00329
Te3 0.00260 0.00005 0.00750
Te4 -0.00030 -0.00340 -0.00644
Te5 -0.02602 -0.16807 -0.00016
Te6 0.00145 0.00242 -0.00006
Er1 -0.00095 -0.00186 -0.00130
Er2 -0.00080 0.00480 0.00122
Er3 -0.00148 0.00714 -0.00177
Er4 0.00114 -0.00065 -0.00185
Er5 -0.00096 -0.00243 -0.00112
Er6 -0.00128 0.00631 -0.00228

Te5 moved by -0.00302 -0.01469 0.00000; energy -204815.415027
Cl1 -0.00160 0.00144 0.00016
Cl2 -0.00105 -0.00001 0.00025
Cl3 0.00012 -0.00096 -0.00118
Cl4 0.00087 -0.00064 0.00012
Cl5 0.00162 0.00242 0.00046
Cl6 0.00060 0.00187 -0.00164
Cl7 0.00041 0.00328 0.00026
Cl8 0.00103 -0.00174 0.00049
K1 0.00020 -0.00088 -0.00065
K2 -0.00118 0.00671 -0.00447
Br1 -0.00054 0.00022 0.00095
Br2 -0.00132 -0.00063 0.00107
Br3 -0.00015 -0.00062 -0.00021
Br4 -0.00011 0.00125 0.00029
Br5 0.00043 -0.00091 -0.00062
Br6 0.00035 0.00043 -0.00033
Br7 0.00064 0.00082 0.00016
Br8 -0.00115 0.00067 0.00103
Br9 -0.00038 -0.00109 0.00059
Br10 -0.00011 0.00188 -0.00055
Br11 -0.00178 -0.00053 -0.00407
Br12 0.00027 -0.00117 0.00148
Br13 -0.00033 -0.00061 0.00147
Br14 0.00047 0.00017 -0.00143
Br15 -0.00182 -0.01230 0.01504
Br16 0.02418 -0.03046 0.00785
Br17 0.00077 0.00044 0.00089
Br18 0.00103 0.00119 0.00104
Br19 0.00049 0.00194 0.00144
Br20 -0.00030 -0.00840 -0.00499
Br21 -0.00089 0.00033 -0.00163
Br22 0.00191 0.00063 -0.00005
Br23 -0.05330 -0.10446 -0.01114
Br24 -0.00139 0.00077 0.00038
Br25 -0.00007 0.00059 -0.00086
Br26 0.00956 -0.01513 -0.00133
Br27 -0.00068 0.00592 0.00317
Br28 -0.00100 -0.00060 -0.00175
Br29 0.00023 -0.00010 -0.00096
Br30 0.00024 0.00086 0.00131
Br31 0.00179 0.00253 0.00070
Br32 -0.00117 0.00009 -0.00097
Br33 -0.00081 -0.00160 -0.00067
Br34 -0.00052 0.00124 0.00053
Br35 0.00004 -0.00169 -0.00119
Br36 -0.00042 0.00318 -0.00106
Te1 0.00060 -0.00377 0.00333
Te2 -0.00374 -0.00126 -0.00463
Te3 0.00010 -0.00128 -0.00715
Te4 0.00305 0.00475 0.00690
Te5 0.02354 0.16086 -0.00360
Te6 -0.00009 -0.00219 -0.00175
Er1 -0.00107 0.00212 0.00398
Er2 -0.00122 -0.00509 0.00148
Er3 0.00447 -0.01009 0.00012
Er4 0.00175 0.00350 0.00016
Er5 -0.00144 0.00243 0.00029
Er6 -0.00113 -0.00632 0.00147

Te5 moved by 0.00278 0.00001 0.01474; energy -204815.415025
Cl1 0.00026 -0.00122 0.00154
Cl2 -0.00214 0.00006 -0.00156
Cl3 0.00055 -0.00088 -0.00419
Cl4 0.00166 -0.00054 -0.00440
Cl5 -0.00011 -0.00081 0.00225
Cl6 -0.00057 0.00024 0.00140
Cl7 0.00202 0.00264 0.00219
Cl8 -0.00002 -0.00123 -0.00157
K1 0.00028 0.00020 0.00057
K2 0.00226 0.00358 -0.00207
Br1 -0.00033 -0.00163 0.00143
Br2 -0.00141 -0.00133 0.00117
Br3 -0.00145 0.00110 0.00031
Br4 -0.00016 0.00148 0.00051
Br5 0.00128 -0.00031 -0.00386
Br6 0.00019 0.00236 -0.00029
Br7 0.00128 -0.00092 0.00043
Br8 -0.00145 -0.00091 0.00141
Br9 0.00167 0.00058 -0.00292
Br10 -0.00002 -0.00021 0.00123
Br11 0.00044 0.00223 -0.00211
Br12 -0.00126 -0.00167 -0.00215
Br13 0.00052 -0.00088 -0.00050
Br14 -0.00036 0.00057 0.00060
Br15 -0.01066 -0.01070 0.11194
Br16 0.01161 -0.01027 0.01678
Br17 0.00012 -0.00031 0.00008
Br18 0.00174 0.00075 -0.00250
Br19 0.00120 -0.00167 -0.00325
Br20 0.00610 0.01039 0.00462
Br21 -0.00082 0.00130 -0.00182
Br22 -0.00002 -0.00062 -0.00048
Br23 0.01280 0.02074 0.01264
Br24 -0.00138 0.00047 -0.00047
Br25 -0.00125 -0.00012 -0.00176
Br26 0.01106 -0.00662 0.00941
Br27 0.00181 -0.00371 0.00146
Br28 -0.00173 0.00000 -0.00415
Br29 -0.00064 0.00060 -0.00095
Br30 0.00017 0.00004 0.00061
Br31 0.00012 0.00050 0.00068
Br32 -0.00060 0.00051 -0.00065
Br33 0.00225 0.00667 -0.00141
Br34 -0.00143 -0.00328 -0.00083
Br35 0.00062 -0.00130 -0.00289
Br36 -0.00006 0.00045 0.00066
Te1 0.00033 -0.00528 -0.00034
Te2 -0.00159 0.00429 -0.00028
Te3 0.00310 0.00925 0.00427
Te4 -0.00263 -0.02007 0.01141
Te5 -0.02829 0.00228 -0.15954
Te6 0.00102 -0.00081 0.00648
Er1 -0.00071 -0.00277 0.00563
Er2 -0.00170 0.00008 -0.00032
Er3 -0.00184 0.00169 -0.00705
Er4 0.00218 0.00342 0.00810
Er5 -0.00309 0.00241 0.00909
Er6 -0.00087 -0.00083 -0.00458

Te5 moved by -0.00278 -0.00001 -0.01474; energy -204815.415017
Cl1 -0.00189 -0.00074 -0.00082
Cl2 0.00050 0.00190 0.00226
Cl3 -0.00109 0.00015 0.00230
Cl4 -0.00073 0.00046 0.00584
Cl5 0.00102 0.00089 -0.00080
Cl6 0.00003 0.00049 -0.00327
Cl7 0.00045 -0.00068 -0.00115
Cl8 0.00247 -0.00074 0.00261
K1 0.00009 0.00017 -0.00162
K2 -0.00190 -0.00392 0.00097
Br1 -0.00066 0.00198 -0.00036
Br2 0.00062 0.00137 -0.00002
Br3 0.00065 -0.00112 0.00084
Br4 -0.00085 -0.00187 0.00057
Br5 -0.00206 0.00035 0.00382
Br6 0.00059 -0.00227 0.00032
Br7 -0.00051 0.00082 -0.00040
Br8 0.00067 0.00087 -0.00144
Br9 -0.00133 -0.00007 0.00353
Br10 0.00033 -0.00028 -0.00058
Br11 -0.00146 -0.00011 0.00076
Br12 0.00023 -0.00040 0.00079
Br13 -0.00068 -0.00030 0.00093
Br14 0.00020 0.00060 -0.00020
Br15 0.01416 0.00911 -0.11800
Br16 -0.01138 0.01089 -0.01508
Br17 0.00019 -0.00023 0.00147
Br18 0.00036 0.00140 0.00419
Br19 0.00020 0.00324 0.00441
Br20 -0.00458 -0.01178 -0.00221
Br21 0.00184 -0.00083 0.00075
Br22 0.00105 0.00012 -0.00060
Br23 -0.01478 -0.02048 -0.01226
Br24 -0.00063 -0.00066 0.00106
Br25 -0.00037 -0.00006 -0.00011
Br26 -0.01265 0.00677 -0.01130
Br27 -0.00208 0.00430 -0.00267
Br28 0.00146 -0.00061 0.00297
Br29 0.00054 -0.00063 0.00087
Br30 -0.00027 -0.00001 -0.00067
Br31 -0.00024 0.00039 -0.00068
Br32 0.00047 -0.00140 0.00063
Br33 -0.00301 -0.00844 0.00175
Br34 0.00062 0.00514 0.00120
Br35 -0.00043 -0.00011 0.00205
Br36 0.00025 0.00097 -0.00149
Te1 -0.00184 0.00475 -0.00098
Te2 0.00006 -0.00372 -0.00110
Te3 -0.00035 -0.01058 -0.00383
Te4 0.00533 0.02120 -0.01090
Te5 0.02812 -0.00329 0.16440
Te6 0.00034 0.00103 -0.00825
Er1 -0.00132 0.00305 -0.00295
Er2 -0.00032 -0.00038 0.00300
Er3 0.00474 -0.00453 0.00537
Er4 0.00071 -0.00056 -0.00974
Er5 0.00068 -0.00240 -0.00989
Er6 -0.00154 0.00083 0.00373

Er1 moved by 0.01500 0.00000 0.00002; energy -204815.415302
Cl1 -0.00094 -0.00095 0.00030
Cl2 -0.00055 0.00099 -0.00025
Cl3 0.00000 0.00019 -0.00089
Cl4 0.00076 0.00059 0.00044
Cl5 0.00039 -0.00007 0.00038
Cl6 -0.00024 0.00041 -0.00108
Cl7 0.00115 0.00102 0.00044
Cl8 0.00148 -0.00074 -0.00028
K1 0.00065 0.00050 -0.00114
K2 0.00011 -0.00015 -0.00045
Br1 -0.00031 -0.00014 0.00059
Br2 -0.00067 0.00008 0.00071
Br3 -0.00039 -0.00003 0.00057
Br4 -0.00304 -0.00588 0.00087
Br5 -0.00039 -0.00002 -0.00011
Br6 0.03194 -0.02899 0.01876
Br7 0.00043 -0.00005 0.00003
Br8 -0.00045 -0.00017 -0.00008
Br9 0.01384 0.02177 -0.00230
Br10 0.00012 -0.00010 0.00027
Br11 -0.00051 0.00103 -0.00069
Br12 -0.00050 -0.00105 -0.00061
Br13 0.00077 -0.00056 0.00068
Br14 -0.00250 0.00025 0.00547
Br15 0.00137 -0.00088 0.00047
Br16 -0.00040 0.00071 0.00037
Br17 0.00066 0.00035 0.00070
Br18 0.00108 0.00108 0.00108
Br19 0.00073 0.00045 0.00099
Br20 0.00066 -0.00084 0.00074
Br21 0.00011 0.00287 -0.01341
Br22 0.00067 -0.00014 -0.00032
Br23 -0.00126 -0.00029 0.00024
Br24 -0.00072 -0.00008 0.00011
Br25 -0.00067 -0.00001 -0.00086
Br26 -0.00096 0.00014 -0.00103
Br27 -0.00009 0.00019 -0.00058
Br28 -0.00014 -0.00023 -0.00054
Br29 0.03328 -0.01946 0.02597
Br30 0.00028 0.00013 -0.00007
Br31 -0.00001 0.00043 -0.00004
Br32 -0.00005 0.01282 -0.00110
Br33 -0.00036 -0.00089 0.00016
Br34 -0.00059 0.00079 0.00016
Br35 0.01269 0.00198 -0.02088
Br36 -0.00001 0.00097 -0.00039
Te1 0.04371 0.01021 -0.00889
Te2 -0.00191 0.00065 -0.00043
Te3 0.00189 -0.00035 -0.00001
Te4 0.00129 0.00066 0.00022
Te5 0.00151 -0.00024 -0.00074
Te6 -0.00020 -0.00028 -0.00143
Er1 -0.12581 0.00876 -0.00796
Er2 -0.00108 -0.00039 0.00102
Er3 0.00155 -0.00133 -0.00049
Er4 0.00265 0.00142 -0.00085
Er5 -0.00983 -0.00671 0.00600
Er6 -0.00119 -0.00045 0.00011

Er1 moved by -0.01500 0.00000 -0.00002; energy -204815.415331
Cl1 -0.00069 -0.00101 0.00041
Cl2 -0.00109 0.00097 0.00096
Cl3 -0.00053 -0.00092 -0.00099
Cl4 0.00016 -0.00069 0.00101
Cl5 0.00052 0.00015 0.00108
Cl6 -0.00031 0.00031 -0.00081
Cl7 0.00131 0.00094 0.00060
Cl8 0.00097 -0.00123 0.00131
K1 -0.00029 -0.00013 0.00009
K2 0.00023 -0.00023 -0.00060
Br1 -0.00070 0.00054 0.00048
Br2 -0.00014 -0.00005 0.00044
Br3 -0.00041 0.00000 0.00058
Br4 0.00204 0.00550 0.00020
Br5 -0.00039 0.00006 0.00007
Br6 -0.02909 0.02777 -0.01734
Br7 0.00034 -0.00005 0.00000
Br8 -0.00033 0.00012 0.00006
Br9 -0.01348 -0.02164 0.00290
Br10 0.00019 -0.00040 0.00037
Br11 -0.00051 0.00105 -0.00066
Br12 -0.00052 -0.00102 -0.00073
Br13 -0.00094 -0.00061 -0.00025
Br14 0.00233 0.00091 -0.00504
Br15 0.00073 -0.00127 0.00123
Br16 0.00071 -0.00016 0.00118
Br17 -0.00035 -0.00090 0.00086
Br18 0.00101 0.00107 0.00063
Br19 0.00067 0.00111 0.00018
Br20 0.00072 -0.00073 0.00044
Br21 0.00095 -0.00235 0.01255
Br22 0.00035 -0.00036 -0.00077
Br23 -0.00075 0.00048 0.00034
Br24 -0.00129 -0.00011 0.00048
Br25 -0.00096 -0.00018 -0.00101
Br26 -0.00067 0.00005 -0.00083
Br27 -0.00017 0.00041 -0.00058
Br28 -0.00013 -0.00038 -0.00062
Br29 -0.03577 0.02095 -0.02737
Br30 -0.00038 -0.00010 -0.00001
Br31 -0.00012 0.00046 0.00003
Br32 -0.00011 -0.01344 0.00114
Br33 -0.00040 -0.00090 0.00017
Br34 -0.00018 0.00100 0.00017
Br35 -0.01257 -0.00344 0.01972
Br36 0.00020 0.00043 -0.00046
Te1 -0.04522 -0.01053 0.00780
Te2 0.00042 -0.00012 -0.00093
Te3 0.00084 -0.00093 0.00043
Te4 0.00143 0.00063 0.00021
Te5 -0.00014 -0.00001 -0.00106
Te6 0.00157 0.00052 -0.00036
Er1 0.12410 -0.00884 0.01034
Er2 -0.00094 0.00010 0.00169
Er3 0.00135 -0.00151 -0.00120
Er4 0.00024 0.00144 -0.00083
Er5 0.00743 0.00679 -0.00677
Er6 -0.00121 0.00046 -0.00095

Er1 moved by 0.00302 0.01469 0.00000; energy -204815.415279
Cl1 -0.00084 -0.00211 0.00007
Cl2 -0.00251 0.00119 -0.00251
Cl3 0.00167 -0.00146 -0.00352
Cl4 0.00229 -0.00033 -0.00243
Cl5 0.00019 -0.00071 0.00029
Cl6 -0.00057 -0.00016 -0.00118
Cl7 0.00130 0.00020 0.00033
Cl8 0.00010 -0.00324 -0.00183
K1 0.00080 0.00338 -0.00131
K2 0.00016 -0.00062 -0.00024
Br1 -0.00083 0.00135 0.00052
Br2 -0.00181 -0.00033 0.00121
Br3 -0.00002 -0.00034 0.00032
Br4 0.00035 0.00430 0.00033
Br5 0.00064 -0.00050 -0.00174
Br6 -0.00759 0.01795 -0.00491
Br7 -0.00002 0.00033 -0.00026
Br8 -0.00132 -0.00121 0.00038
Br9 0.02726 0.05779 -0.00172
Br10 0.00022 -0.00042 0.00002
Br11 -0.00054 0.00092 -0.00090
Br12 -0.00032 -0.00135 -0.00063
Br13 -0.00038 -0.00054 -0.00032
Br14 0.00067 0.00121 -0.00313
Br15 0.00154 -0.00003 0.00149
Br16 -0.00052 0.00102 0.00081
Br17 -0.00059 -0.00127 0.00099
Br18 0.00095 0.00064 0.00179
Br19 0.00127 -0.00180 -0.00034
Br20 0.00070 -0.00076 0.00129
Br21 -0.00811 0.00658 -0.00232
Br22 0.00078 -0.00010 -0.00076
Br23 -0.00051 0.00113 0.00055
Br24 0.00033 -0.00241 -0.00053
Br25 -0.00216 -0.00141 -0.00095
Br26 -0.00087 0.00022 -0.00081
Br27 0.00047 -0.00078 -0.00016
Br28 -0.00086 -0.00211 -0.00115
Br29 -0.01404 0.01091 -0.00889
Br30 -0.00011 0.00006 -0.00060
Br31 -0.00005 0.00086 0.00006
Br32 0.00234 0.04226 -0.00096
Br33 -0.00056 -0.00149 0.00017
Br34 0.00047 -0.00141 -0.00074
Br35 0.00339 0.00898 -0.00121
Br36 0.00035 0.00040 -0.00108
Te1 0.01732 -0.02534 0.01953
Te2 -0.00036 -0.00191 -0.00022
Te3 0.00204 0.00530 0.00041
Te4 0.00098 0.00243 0.00131
Te5 0.00079 -0.00211 -0.00374
Te6 0.00150 0.00519 -0.00143
Er1 -0.01718 -0.12883 -0.01023
Er2 -0.00078 -0.00029 0.00262
Er3 0.00134 0.00137 -0.00092
Er4 0.00215 0.00470 0.00408
Er5 -0.00989 0.00282 0.02438
Er6 -0.00097 0.00186 0.00075

Er1 moved by -0.00302 -0.01469 0.00000; energy -204815.415270
Cl1 -0.00080 0.00015 0.00065
Cl2 0.00088 0.00075 0.00325
Cl3 -0.00223 0.00073 0.00166
Cl4 -0.00139 0.00024 0.00391
Cl5 0.00073 0.00079 0.00116
Cl6 0.00003 0.00088 -0.00070
Cl7 0.00116 0.00177 0.00071
Cl8 0.00236 0.00127 0.00288
K1 -0.00044 -0.00302 0.00026
K2 0.00019 0.00025 -0.00081
Br1 -0.00019 -0.00096 0.00055
Br2 0.00100 0.00037 -0.00006
Br3 -0.00078 0.00030 0.00083
Br4 -0.00132 -0.00464 0.00077
Br5 -0.00142 0.00054 0.00172
Br6 0.00820 -0.01764 0.00482
Br7 0.00078 -0.00043 0.00028
Br8 0.00054 0.00117 -0.00040
Br9 -0.02885 -0.06170 0.00198
Br10 0.00009 -0.00008 0.00063
Br11 -0.00048 0.00116 -0.00044
Br12 -0.00070 -0.00073 -0.00072
Br13 0.00023 -0.00063 0.00074
Br14 -0.00085 -0.00003 0.00358
Br15 0.00056 -0.00212 0.00018
Br16 0.00084 -0.00047 0.00074
Br17 0.00091 0.00073 0.00056
Br18 0.00115 0.00151 -0.00008
Br19 0.00012 0.00337 0.00151
Br20 0.00068 -0.00082 -0.00011
Br21 0.00920 -0.00610 0.00086
Br22 0.00024 -0.00040 -0.00033
Br23 -0.00151 -0.00094 0.00002
Br24 -0.00233 0.00220 0.00112
Br25 0.00053 0.00123 -0.00091
Br26 -0.00075 -0.00003 -0.00106
Br27 -0.00073 0.00139 -0.00100
Br28 0.00060 0.00150 -0.00001
Br29 0.01390 -0.01119 0.00884
Br30 0.00002 -0.00002 0.00052
Br31 -0.00008 0.00003 -0.00007
Br32 -0.00130 -0.04025 0.00141
Br33 -0.00020 -0.00031 0.00017
Br34 -0.00124 0.00322 0.00107
Br35 -0.00341 -0.01044 0.00085
Br36 -0.00016 0.00101 0.00024
Te1 -0.01850 0.02450 -0.02082
Te2 -0.00114 0.00246 -0.00112
Te3 0.00068 -0.00660 0.00001
Te4 0.00174 -0.00114 -0.00089
Te5 0.00056 0.00189 0.00198
Te6 -0.00015 -0.00495 -0.00037
Er1 0.01585 0.13100 0.01294
Er2 -0.00124 -0.00001 0.00008
Er3 0.00156 -0.00422 -0.00075
Er4 0.00074 -0.00185 -0.00577
Er5 0.00758 -0.00284 -0.02550
Er6 -0.00143 -0.00186 -0.00160

Er1 moved by 0.00278 0.00001 0.01474; energy -204815.415242
Cl1 -0.00107 -0.00170 -0.00011
Cl2 -0.00257 -0.00193 -0.00044
Cl3 0.00161 -0.00291 -0.00018
Cl4 0.00168 -0.00260 -0.00134
Cl5 0.00022 -0.00048 -0.00003
Cl6 -0.00034 0.00016 -0.00158
Cl7 0.00106 0.00070 0.00011
Cl8 -0.00067 -0.00446 0.00049
K1 0.00030 0.00148 -0.00214
K2 0.00029 -0.00014 0.00093
Br1 -0.00099 0.00104 0.00024
Br2 -0.00114 -0.00029 0.00092
Br3 -0.00006 -0.00032 0.00025
Br4 -0.00162 -0.00569 0.00170
Br5 0.00070 -0.00078 -0.00179
Br6 0.02704 -0.02088 0.01871
Br7 -0.00037 0.00070 -0.00076
Br8 -0.00077 -0.00066 0.00018
Br9 0.00125 0.00644 0.00844
Br10 0.00026 0.00025 -0.00071
Br11 -0.00066 0.00089 -0.00146
Br12 -0.00023 -0.00107 0.00006
Br13 0.00073 -0.00086 -0.00285
Br14 -0.00156 0.00032 0.00566
Br15 0.00169 -0.00062 -0.00162
Br16 -0.00086 0.00135 0.00005
Br17 0.00046 0.00007 0.00098
Br18 0.00099 0.00102 0.00169
Br19 0.00061 0.00009 0.00194
Br20 0.00083 -0.00028 -0.00136
Br21 -0.00099 -0.00311 0.03910
Br22 0.00074 -0.00028 -0.00178
Br23 -0.00098 0.00076 0.00018
Br24 -0.00107 -0.00080 0.00005
Br25 -0.00084 -0.00018 -0.00068
Br26 -0.00182 0.00082 -0.00140
Br27 0.00021 0.00027 -0.00027
Br28 -0.00112 -0.00203 -0.00133
Br29 0.01897 -0.01179 0.02581
Br30 0.00086 0.00039 -0.00201
Br31 -0.00098 0.00065 -0.00081
Br32 0.00896 0.00565 0.00721
Br33 -0.00027 -0.00068 -0.00011
Br34 -0.00062 0.00100 0.00040
Br35 -0.02070 -0.00299 0.04931
Br36 0.00066 0.00081 -0.00214
Te1 -0.00342 0.02418 -0.02523
Te2 -0.00085 -0.00167 0.00609
Te3 0.00221 0.00004 -0.00187
Te4 0.00077 0.00100 0.00305
Te5 0.00189 -0.00301 0.00322
Te6 0.00062 0.00020 -0.00268
Er1 -0.03344 -0.00800 -0.13202
Er2 -0.00136 -0.00153 0.00500
Er3 0.00156 -0.00024 -0.00007
Er4 0.00173 0.00700 0.00143
Er5 0.00364 0.02392 0.00359
Er6 -0.00116 0.00080 0.00196

Er1 moved by -0.00278 -0.00001 -0.01474; energy -204815.415203
Cl1 -0.00056 -0.00026 0.00083
Cl2 0.00094 0.00391 0.00115
Cl3 -0.00215 0.00219 -0.00172
Cl4 -0.00076 0.00252 0.00279
Cl5 0.00069 0.00057 0.00149
Cl6 -0.00020 0.00056 -0.00030
Cl7 0.00141 0.00126 0.00093
Cl8 0.00314 0.00251 0.00054
K1 0.00006 -0.00111 0.00109
K2 0.00005 -0.00024 -0.00198
Br1 -0.00002 -0.00064 0.00083
Br2 0.00033 0.00032 0.00023
Br3 -0.00074 0.00029 0.00089
Br4 0.00062 0.00530 -0.00061
Br5 -0.00149 0.00082 0.00176
Br6 -0.02510 0.02033 -0.01838
Br7 0.00113 -0.00081 0.00079
Br8 -0.00001 0.00062 -0.00020
Br9 -0.00075 -0.00558 -0.00778
Br10 0.00005 -0.00076 0.00136
Br11 -0.00036 0.00119 0.00012
Br12 -0.00079 -0.00101 -0.00140
Br13 -0.00090 -0.00031 0.00328
Br14 0.00136 0.00087 -0.00518
Br15 0.00040 -0.00151 0.00332
Br16 0.00117 -0.00080 0.00150
Br17 -0.00015 -0.00062 0.00057
Br18 0.00111 0.00113 0.00001
Br19 0.00079 0.00147 -0.00077
Br20 0.00056 -0.00129 0.00255
Br21 0.00114 0.00378 -0.03817
Br22 0.00029 -0.00022 0.00070
Br23 -0.00103 -0.00057 0.00040
Br24 -0.00094 0.00061 0.00055
Br25 -0.00079 -0.00001 -0.00119
Br26 0.00019 -0.00064 -0.00047
Br27 -0.00047 0.00034 -0.00089
Br28 0.00086 0.00142 0.00017
Br29 -0.01985 0.01221 -0.02599
Br30 -0.00097 -0.00035 0.00194
Br31 0.00085 0.00024 0.00080
Br32 -0.00909 -0.00669 -0.00733
Br33 -0.00049 -0.00112 0.00044
Br34 -0.00014 0.00079 -0.00007
Br35 0.02234 0.00125 -0.05318
Br36 -0.00048 0.00060 0.00130
Te1 0.00183 -0.02460 0.02363
Te2 -0.00065 0.00222 -0.00747
Te3 0.00051 -0.00130 0.00229
Te4 0.00195 0.00029 -0.00262
Te5 -0.00053 0.00277 -0.00502
Te6 0.00073 0.00004 0.00088
Er1 0.03041 0.00848 0.13582
Er2 -0.00066 0.00124 -0.00231
Er3 0.00134 -0.00261 -0.00161
Er4 0.00115 -0.00417 -0.00310
Er5 -0.00606 -0.02415 -0.00444
Er6 -0.00124 -0.00079 -0.00280

Er3 moved by 0.01500 0.00000 0.00002; energy -204815.415105
Cl1 0.00353 -0.01542 0.00031
Cl2 -0.00083 0.00098 0.00035
Cl3 -0.00025 -0.00042 -0.00091
Cl4 0.00048 -0.00005 0.00076
Cl5 0.02231 0.01626 0.02132
Cl6 0.00674 0.00216 -0.01932
Cl7 0.03829 0.02464 0.02283
Cl8 0.00116 -0.00094 0.00050
K1 0.00008 -0.00086 -0.00220
K2 0.00022 -0.00015 -0.00056
Br1 -0.00043 0.00007 0.00051
Br2 -0.00149 -0.00114 0.00066
Br3 0.00033 0.00010 0.00156
Br4 -0.00004 0.00003 0.00142
Br5 -0.00018 -0.00005 -0.00003
Br6 0.00025 -0.00004 0.00005
Br7 0.00032 -0.00045 -0.00003
Br8 0.01075 0.00183 -0.02130
Br9 0.00017 0.00028 0.00028
Br10 -0.00170 0.00069 0.00031
Br11 0.00037 0.00216 -0.00074
Br12 -0.00252 -0.00096 -0.00283
Br13 -0.00002 -0.00061 0.00013
Br14 -0.00046 0.00081 0.00118
Br15 0.00145 -0.00028 0.00118
Br16 0.00025 0.00010 0.00085
Br17 -0.00003 -0.00037 0.00094
Br18 0.00106 0.00100 0.00052
Br19 0.00072 0.00073 -0.00028
Br20 0.00067 -0.00104 0.00101
Br21 0.00045 0.00038 -0.00054
Br22 0.00051 -0.00021 -0.00057
Br23 -0.00049 0.00033 0.00037
Br24 -0.00092 -0.00017 0.00031
Br25 -0.00075 -0.00019 -0.00082
Br26 0.00142 -0.00058 -0.00063
Br27 0.01630 -0.02536 0.00133
Br28 -0.00014 -0.00027 -0.00073
Br29 -0.00023 0.00009 0.00018
Br30 -0.00007 0.00007 -0.00036
Br31 -0.00011 0.00057 -0.00003
Br32 -0.00003 -0.00053 0.00006
Br33 -0.00021 -0.00056 0.00031
Br34 -0.00128 0.00071 -0.00023
Br35 0.00009 -0.00069 -0.00043
Br36 -0.00168 0.00125 -0.00002
Te1 -0.00046 -0.00011 -0.00244
Te2 -0.00130 0.00070 -0.00035
Te3 0.01406 0.00269 0.00780
Te4 -0.00009 -0.00010 -0.00001
Te5 -0.00247 -0.00252 -0.00368
Te6 0.00059 0.00042 -0.00012
Er1 -0.00091 0.00001 0.00144
Er2 0.00020 -0.00063 0.00143
Er3 -0.15474 0.00181 -0.00260
Er4 0.00147 0.00147 -0.00081
Er5 -0.00126 0.00001 -0.00040
Er6 0.05091 -0.00765 -0.00698

Er3 moved by -0.01500 0.00000 -0.00002; energy -204815.415064
Cl1 -0.00496 0.01311 0.00050
Cl2 -0.00081 0.00098 0.00036
Cl3 -0.00030 -0.00031 -0.00098
Cl4 0.00044 -0.00003 0.00070
Cl5 -0.02344 -0.01758 -0.02089
Cl6 -0.00755 -0.00160 0.01801
Cl7 -0.03295 -0.02159 -0.02003
Cl8 0.00130 -0.00101 0.00054
K1 0.00028 0.00124 0.00115
K2 0.00012 -0.00022 -0.00048
Br1 -0.00058 0.00032 0.00056
Br2 0.00071 0.00119 0.00047
Br3 -0.00112 -0.00014 -0.00042
Br4 -0.00097 -0.00042 -0.00034
Br5 -0.00060 0.00009 0.00000
Br6 0.00052 0.00014 -0.00003
Br7 0.00045 0.00035 0.00005
Br8 -0.01126 -0.00176 0.02054
Br9 0.00014 0.00023 0.00037
Br10 0.00202 -0.00117 0.00031
Br11 -0.00139 -0.00009 -0.00061
Br12 0.00150 -0.00111 0.00145
Br13 -0.00013 -0.00056 0.00028
Br14 0.00029 0.00036 -0.00076
Br15 0.00065 -0.00186 0.00053
Br16 0.00007 0.00044 0.00071
Br17 0.00034 -0.00018 0.00061
Br18 0.00104 0.00115 0.00118
Br19 0.00068 0.00083 0.00146
Br20 0.00072 -0.00053 0.00017
Br21 0.00057 0.00012 -0.00054
Br22 0.00052 -0.00029 -0.00053
Br23 -0.00152 -0.00013 0.00021
Br24 -0.00110 -0.00001 0.00028
Br25 -0.00088 0.00000 -0.00104
Br26 -0.00303 0.00074 -0.00123
Br27 -0.01695 0.02697 -0.00269
Br28 -0.00012 -0.00034 -0.00043
Br29 0.00013 -0.00012 -0.00025
Br30 -0.00003 -0.00004 0.00028
Br31 -0.00001 0.00033 0.00002
Br32 -0.00010 -0.00036 -0.00008
Br33 -0.00055 -0.00124 0.00002
Br34 0.00052 0.00108 0.00057
Br35 0.00010 -0.00072 -0.00041
Br36 0.00187 0.00018 -0.00084
Te1 -0.00104 -0.00045 0.00107
Te2 -0.00020 -0.00016 -0.00100
Te3 -0.01139 -0.00398 -0.00734
Te4 0.00280 0.00140 0.00045
Te5 0.00379 0.00227 0.00186
Te6 0.00077 -0.00018 -0.00167
Er1 -0.00111 0.00028 0.00125
Er2 -0.00222 0.00033 0.00128
Er3 0.15701 -0.00455 0.00019
Er4 0.00142 0.00138 -0.00086
Er5 -0.00114 -0.00003 -0.00045
Er6 -0.05330 0.00724 0.00645

Er3 moved by 0.00302 0.01469 0.00000; energy -204815.415221
Cl1 -0.00812 0.04567 0.00078
Cl2 -0.00089 0.00015 0.00042
Cl3 0.00010 -0.00095 -0.00065
Cl4 0.00079 -0.00054 0.00072
Cl5 0.02515 0.02408 0.01762
Cl6 0.00791 0.00918 -0.01228
Cl7 0.01982 0.02654 0.01350
Cl8 0.00120 -0.00182 0.00081
K1 0.00002 -0.00163 -0.00029
K2 0.00037 0.00083 0.00054
Br1 -0.00013 -0.00129 0.00076
Br2 -0.00054 0.00029 0.00150
Br3 -0.00026 0.00006 0.00109
Br4 -0.00108 -0.00278 0.00070
Br5 -0.00013 -0.00027 -0.00035
Br6 -0.00059 -0.00185 -0.00063
Br7 0.00142 -0.00103 0.00094
Br8 0.00538 0.00528 -0.00912
Br9 -0.00029 -0.00116 0.00008
Br10 -0.00054 -0.00044 0.00438
Br11 -0.00152 0.00176 -0.00117
Br12 0.00116 -0.00101 0.00322
Br13 -0.00046 -0.00082 0.00133
Br14 0.00070 0.00065 -0.00176
Br15 0.00101 -0.00172 0.00020
Br16 0.00190 -0.00159 0.00089
Br17 0.00078 0.00047 0.00104
Br18 0.00119 0.00104 0.00118
Br19 -0.00015 0.00376 0.00158
Br20 0.00090 -0.00083 -0.00101
Br21 0.00142 -0.00021 -0.00090
Br22 -0.00004 -0.00071 0.00035
Br23 -0.00191 -0.00218 -0.00016
Br24 -0.00129 0.00068 0.00062
Br25 0.00050 0.00096 -0.00060
Br26 0.00104 -0.00200 -0.00122
Br27 -0.02194 0.04335 -0.00305
Br28 -0.00045 -0.00035 -0.00084
Br29 0.00082 -0.00077 -0.00101
Br30 -0.00091 -0.00072 0.00128
Br31 0.00014 -0.00067 0.00028
Br32 -0.00045 -0.00133 -0.00028
Br33 0.00010 0.00049 -0.00043
Br34 -0.00021 0.00227 0.00140
Br35 0.00002 -0.00173 -0.00087
Br36 -0.00003 -0.00083 0.00324
Te1 -0.00087 0.00570 0.00294
Te2 -0.00058 0.00347 -0.00337
Te3 -0.00357 -0.00799 -0.01431
Te4 0.00140 -0.00146 0.00249
Te5 -0.00241 0.00851 0.00209
Te6 -0.00073 -0.00218 -0.00246
Er1 -0.00090 0.00289 0.00252
Er2 -0.00075 0.00303 -0.00420
Er3 -0.02618 -0.13391 0.01210
Er4 0.00141 0.00285 -0.00106
Er5 -0.00139 0.00244 -0.00051
Er6 0.00270 -0.01967 -0.02007

Er3 moved by -0.00302 -0.01469 0.00000; energy -204815.415249
Cl1 0.00785 -0.04997 0.00022
Cl2 -0.00074 0.00181 0.00029
Cl3 -0.00065 0.00023 -0.00123
Cl4 0.00013 0.00046 0.00074
Cl5 -0.02567 -0.02453 -0.01691
Cl6 -0.00846 -0.00834 0.01028
Cl7 -0.01654 -0.02463 -0.01201
Cl8 0.00126 -0.00013 0.00023
K1 0.00035 0.00201 -0.00076
K2 -0.00003 -0.00121 -0.00159
Br1 -0.00088 0.00168 0.00031
Br2 -0.00025 -0.00024 -0.00036
Br3 -0.00054 -0.00009 0.00005
Br4 0.00007 0.00241 0.00039
Br5 -0.00066 0.00032 0.00032
Br6 0.00135 0.00196 0.00066
Br7 -0.00066 0.00093 -0.00092
Br8 -0.00630 -0.00544 0.00936
Br9 0.00060 0.00167 0.00057
Br10 0.00085 -0.00008 -0.00376
Br11 0.00050 0.00030 -0.00018
Br12 -0.00220 -0.00106 -0.00459
Br13 0.00030 -0.00035 -0.00092
Br14 -0.00087 0.00054 0.00220
Br15 0.00109 -0.00042 0.00151
Br16 -0.00158 0.00213 0.00066
Br17 -0.00047 -0.00102 0.00051
Br18 0.00090 0.00110 0.00051
Br19 0.00155 -0.00221 -0.00041
Br20 0.00049 -0.00073 0.00218
Br21 -0.00040 0.00070 -0.00019
Br22 0.00107 0.00021 -0.00144
Br23 -0.00009 0.00237 0.00074
Br24 -0.00072 -0.00087 -0.00004
Br25 -0.00213 -0.00115 -0.00126
Br26 -0.00266 0.00214 -0.00066
Br27 0.02014 -0.04085 0.00143
Br28 0.00019 -0.00026 -0.00032
Br29 -0.00093 0.00074 0.00094
Br30 0.00081 0.00076 -0.00136
Br31 -0.00027 0.00157 -0.00030
Br32 0.00033 0.00045 0.00028
Br33 -0.00085 -0.00229 0.00077
Br34 -0.00056 -0.00045 -0.00107
Br35 0.00018 0.00032 0.00004
Br36 0.00023 0.00222 -0.00410
Te1 -0.00062 -0.00628 -0.00433
Te2 -0.00093 -0.00292 0.00202
Te3 0.00626 0.00666 0.01480
Te4 0.00132 0.00274 -0.00205
Te5 0.00371 -0.00875 -0.00391
Te6 0.00209 0.00243 0.00067
Er1 -0.00112 -0.00261 0.00016
Er2 -0.00127 -0.00332 0.00691
Er3 0.03016 0.13190 -0.01356
Er4 0.00149 -0.00001 -0.00061
Er5 -0.00101 -0.00247 -0.00034
Er6 -0.00518 0.01992 0.01938

Er3 moved by 0.00278 0.00001 0.01474; energy -204815.415191
Cl1 0.00374 -0.00463 0.00687
Cl2 -0.00126 0.00117 -0.00037
Cl3 -0.00024 -0.00010 -0.00238
Cl4 0.00059 0.00006 -0.00030
Cl5 0.01515 0.01231 0.02855
Cl6 -0.01122 -0.00287 0.04715
Cl7 0.03262 0.01781 0.02416
Cl8 0.00081 -0.00020 -0.00064
K1 0.00015 0.00255 0.00300
K2 0.00009 0.00008 -0.00093
Br1 -0.00085 0.00123 0.00036
Br2 0.00253 0.00260 -0.00123
Br3 0.00219 -0.00118 -0.00010
Br4 -0.00122 -0.00170 0.00132
Br5 0.00112 -0.00075 -0.00197
Br6 -0.00006 -0.00038 -0.00007
Br7 -0.00052 0.00148 -0.00064
Br8 -0.01621 -0.00186 0.04076
Br9 0.00031 0.00050 -0.00009
Br10 0.00028 0.00331 -0.00062
Br11 -0.00058 0.00146 -0.00226
Br12 -0.00022 -0.00060 -0.00189
Br13 0.00046 -0.00040 -0.00110
Br14 -0.00077 0.00062 0.00191
Br15 0.00085 -0.00119 0.00339
Br16 0.00038 -0.00007 0.00131
Br17 -0.00024 -0.00089 -0.00008
Br18 0.00161 0.00070 -0.00268
Br19 0.00068 -0.00055 -0.00368
Br20 0.00036 -0.00193 0.00225
Br21 0.00082 -0.00008 -0.00032
Br22 0.00071 0.00009 -0.00126
Br23 -0.00034 0.00045 0.00077
Br24 -0.00107 -0.00031 -0.00051
Br25 -0.00179 -0.00049 -0.00192
Br26 0.00126 -0.00072 -0.00018
Br27 0.00950 -0.01297 0.00836
Br28 -0.00106 -0.00011 -0.00302
Br29 -0.00037 0.00006 0.00005
Br30 0.00078 0.00084 -0.00052
Br31 -0.00051 0.00133 -0.00037
Br32 0.00012 -0.00096 0.00021
Br33 -0.00060 -0.00153 0.00013
Br34 -0.00017 0.00257 0.00022
Br35 0.00023 -0.00059 -0.00097
Br36 -0.00041 0.00424 -0.00013
Te1 0.00048 0.00246 -0.00362
Te2 -0.00030 -0.00235 0.00209
Te3 -0.00727 -0.01064 0.00672
Te4 -0.00070 0.00425 0.00578
Te5 -0.00222 -0.00105 -0.00720
Te6 0.00130 0.00132 0.00805
Er1 -0.00064 -0.00004 0.00207
Er2 -0.00080 -0.00518 0.00362
Er3 -0.02903 0.01221 -0.13821
Er4 0.00147 0.00167 0.00324
Er5 -0.00102 -0.00113 0.00197
Er6 0.00114 -0.01993 -0.02504

Er3 moved by -0.00278 -0.00001 -0.01474; energy -204815.415209
Cl1 -0.00547 0.00304 -0.00621
Cl2 -0.00038 0.00078 0.00108
Cl3 -0.00030 -0.00063 0.00049
Cl4 0.00033 -0.00014 0.00176
Cl5 -0.01505 -0.01275 -0.02722
Cl6 0.00923 0.00303 -0.04685
Cl7 -0.02860 -0.01528 -0.02270
Cl8 0.00165 -0.00176 0.00168
K1 0.00022 -0.00219 -0.00407
K2 0.00025 -0.00046 -0.00012
Br1 -0.00016 -0.00084 0.00071
Br2 -0.00330 -0.00254 0.00235
Br3 -0.00296 0.00113 0.00123
Br4 0.00021 0.00131 -0.00024
Br5 -0.00190 0.00078 0.00194
Br6 0.00083 0.00048 0.00009
Br7 0.00128 -0.00158 0.00066
Br8 0.01703 0.00214 -0.04302
Br9 0.00001 0.00000 0.00074
Br10 0.00002 -0.00380 0.00128
Br11 -0.00044 0.00060 0.00090
Br12 -0.00080 -0.00147 0.00051
Br13 -0.00062 -0.00077 0.00152
Br14 0.00061 0.00055 -0.00150
Br15 0.00125 -0.00095 -0.00168
Br16 -0.00007 0.00061 0.00024
Br17 0.00055 0.00034 0.00164
Br18 0.00049 0.00144 0.00437
Br19 0.00073 0.00211 0.00486
Br20 0.00102 0.00036 -0.00105
Br21 0.00020 0.00057 -0.00077
Br22 0.00032 -0.00059 0.00018
Br23 -0.00166 -0.00024 -0.00018
Br24 -0.00094 0.00012 0.00110
Br25 0.00016 0.00031 0.00006
Br26 -0.00289 0.00089 -0.00168
Br27 -0.00968 0.01349 -0.00934
Br28 0.00080 -0.00050 0.00185
Br29 0.00027 -0.00009 -0.00013
Br30 -0.00088 -0.00080 0.00045
Br31 0.00038 -0.00044 0.00036
Br32 -0.00025 0.00007 -0.00022
Br33 -0.00016 -0.00027 0.00021
Br34 -0.00060 -0.00079 0.00012
Br35 -0.00004 -0.00083 0.00013
Br36 0.00060 -0.00282 -0.00070
Te1 -0.00198 -0.00302 0.00227
Te2 -0.00121 0.00288 -0.00345
Te3 0.00994 0.00937 -0.00624
Te4 0.00338 -0.00293 -0.00533
Te5 0.00356 0.00078 0.00537
Te6 0.00006 -0.00108 -0.00984
Er1 -0.00138 0.00032 0.00063
Er2 -0.00122 0.00488 -0.00094
Er3 0.03104 -0.01507 0.13638
Er4 0.00142 0.00118 -0.00490
Er5 -0.00138 0.00112 -0.00281
Er6 -0.00350 0.01988 0.02402

Er5 moved by 0.01500 0.00000 0.00002; energy -204815.415017
Cl1 -0.00086 -0.00090 0.00031
Cl2 0.04050 -0.02583 0.01976
Cl3 0.03365 -0.01742 0.02735
Cl4 0.01414 -0.00068 -0.02562
Cl5 0.00050 0.00009 0.00068
Cl6 -0.00023 0.00042 -0.00100
Cl7 0.00120 0.00106 0.00050
Cl8 0.01265 0.02280 -0.00017
K1 0.00014 0.00008 -0.00064
K2 0.00024 -0.00011 -0.00026
Br1 -0.00090 0.00066 -0.00009
Br2 -0.00059 0.00069 -0.00033
Br3 -0.00041 -0.00003 0.00067
Br4 -0.00058 -0.00015 0.00058
Br5 -0.00180 -0.00087 -0.00082
Br6 0.00068 0.00001 -0.00036
Br7 0.00033 0.00004 -0.00017
Br8 -0.00038 0.00007 -0.00017
Br9 0.01127 0.00414 -0.01313
Br10 0.00013 -0.00014 0.00026
Br11 -0.00028 0.00115 -0.00045
Br12 -0.00089 -0.00010 -0.00102
Br13 0.00056 -0.00030 -0.00093
Br14 -0.00012 0.00053 0.00012
Br15 0.00129 -0.00085 0.00140
Br16 0.00019 0.00022 0.00076
Br17 0.00003 -0.00040 0.00078
Br18 0.00097 0.00118 0.00084
Br19 0.00063 0.00090 0.00075
Br20 0.00079 -0.00073 0.00199
Br21 0.00037 0.00083 -0.00078
Br22 0.00068 -0.00011 -0.00050
Br23 -0.00105 0.00001 0.00036
Br24 -0.00094 -0.00030 0.00040
Br25 -0.00189 -0.00049 -0.00102
Br26 -0.00074 0.00000 -0.00091
Br27 -0.00018 0.00032 -0.00064
Br28 -0.00146 0.00067 0.00011
Br29 0.00023 0.00050 -0.00019
Br30 0.00019 0.00021 -0.00039
Br31 -0.00010 0.00045 -0.00007
Br32 -0.00010 -0.00005 -0.00047
Br33 -0.00015 -0.00064 0.00013
Br34 -0.00050 0.00135 -0.00018
Br35 0.00993 0.01103 -0.00494
Br36 0.00010 0.00081 -0.00050
Te1 0.00080 -0.00030 -0.00048
Te2 -0.00140 -0.00042 0.00123
Te3 0.00190 -0.00229 0.00147
Te4 -0.00039 -0.00060 -0.00074
Te5 0.00058 0.00014 -0.00279
Te6 0.00177 0.00041 -0.00076
Er1 -0.00964 -0.00701 0.00787
Er2 -0.00100 -0.00038 0.00139
Er3 0.00139 -0.00161 -0.00065
Er4 0.05355 0.00794 -0.00849
Er5 -0.16359 0.00423 0.00018
Er6 -0.00118 -0.00024 -0.00027

Er5 moved by -0.01500 0.00000 -0.00002; energy -204815.415050
Cl1 -0.00077 -0.00106 0.00040
Cl2 -0.04569 0.02922 -0.02076
Cl3 -0.03139 0.01520 -0.02781
Cl4 -0.01285 0.00044 0.02613
Cl5 0.00042 0.00000 0.00078
Cl6 -0.00032 0.00031 -0.00088
Cl7 0.00126 0.00091 0.00054
Cl8 -0.01041 -0.02547 0.00115
K1 0.00022 0.00029 -0.00041
K2 0.00010 -0.00026 -0.00080
Br1 -0.00011 -0.00029 0.00118
Br2 -0.00021 -0.00066 0.00147
Br3 -0.00039 0.00000 0.00048
Br4 -0.00043 -0.00023 0.00049
Br5 0.00100 0.00095 0.00084
Br6 0.00010 0.00008 0.00039
Br7 0.00043 -0.00014 0.00019
Br8 -0.00040 -0.00011 0.00014
Br9 -0.01102 -0.00360 0.01407
Br10 0.00018 -0.00037 0.00038
Br11 -0.00075 0.00092 -0.00089
Br12 -0.00014 -0.00197 -0.00034
Br13 -0.00072 -0.00088 0.00136
Br14 -0.00004 0.00065 0.00031
Br15 0.00081 -0.00128 0.00030
Br16 0.00013 0.00033 0.00080
Br17 0.00028 -0.00014 0.00077
Br18 0.00113 0.00096 0.00086
Br19 0.00077 0.00067 0.00042
Br20 0.00060 -0.00084 -0.00079
Br21 0.00064 -0.00033 -0.00029
Br22 0.00035 -0.00040 -0.00059
Br23 -0.00096 0.00018 0.00022
Br24 -0.00107 0.00011 0.00018
Br25 0.00026 0.00031 -0.00085
Br26 -0.00089 0.00018 -0.00096
Br27 -0.00009 0.00029 -0.00052
Br28 0.00121 -0.00124 -0.00124
Br29 -0.00034 -0.00053 0.00011
Br30 -0.00030 -0.00017 0.00032
Br31 -0.00003 0.00044 0.00006
Br32 -0.00001 -0.00083 0.00047
Br33 -0.00061 -0.00115 0.00021
Br34 -0.00026 0.00045 0.00051
Br35 -0.00974 -0.01225 0.00414
Br36 0.00009 0.00060 -0.00034
Te1 -0.00230 -0.00026 -0.00089
Te2 -0.00010 0.00099 -0.00259
Te3 0.00084 0.00100 -0.00102
Te4 0.00312 0.00189 0.00115
Te5 0.00077 -0.00038 0.00098
Te6 -0.00040 -0.00019 -0.00102
Er1 0.00763 0.00722 -0.00528
Er2 -0.00102 0.00009 0.00130
Er3 0.00151 -0.00124 -0.00103
Er4 -0.05066 -0.00553 0.00649
Er5 0.16186 -0.00310 0.00026
Er6 -0.00122 0.00024 -0.00058

Er5 moved by 0.00302 0.01469 0.00000; energy -204815.415183
Cl1 -0.00061 -0.00212 0.00040
Cl2 -0.00595 0.01738 -0.00325
Cl3 -0.01480 0.01174 -0.00877
Cl4 -0.00192 0.00710 -0.00188
Cl5 -0.00004 -0.00069 0.00082
Cl6 -0.00074 -0.00029 -0.00088
Cl7 0.00145 0.00019 0.00053
Cl8 0.01890 0.06020 -0.00425
K1 0.00012 0.00202 -0.00115
K2 0.00008 -0.00155 0.00000
Br1 -0.00006 -0.00003 0.00089
Br2 -0.00192 -0.00072 0.00008
Br3 0.00010 -0.00032 -0.00002
Br4 -0.00096 -0.00179 0.00023
Br5 0.00015 0.00120 -0.00440
Br6 -0.00155 0.00040 -0.00263
Br7 0.00058 -0.00082 0.00026
Br8 -0.00155 -0.00104 0.00107
Br9 0.00336 0.01004 0.00051
Br10 0.00041 -0.00135 0.00057
Br11 -0.00074 0.00096 -0.00193
Br12 0.00028 0.00035 0.00098
Br13 -0.00053 -0.00007 0.00240
Br14 0.00076 0.00028 -0.00206
Br15 0.00097 -0.00102 0.00041
Br16 -0.00060 0.00115 0.00052
Br17 -0.00151 -0.00215 0.00061
Br18 0.00096 0.00059 0.00080
Br19 0.00100 -0.00086 0.00065
Br20 0.00084 0.00059 -0.00088
Br21 0.00146 -0.00008 -0.00317
Br22 0.00032 -0.00020 0.00021
Br23 -0.00068 0.00100 0.00015
Br24 -0.00001 -0.00238 0.00057
Br25 -0.00413 -0.00232 -0.00113
Br26 -0.00177 0.00091 -0.00113
Br27 0.00070 -0.00001 0.00065
Br28 -0.00086 -0.00121 -0.00311
Br29 0.00218 -0.00087 -0.00299
Br30 -0.00084 -0.00043 0.00071
Br31 0.00050 0.00036 0.00049
Br32 -0.00106 -0.00207 -0.00174
Br33 -0.00030 -0.00050 -0.00019
Br34 -0.00055 0.00112 0.00068
Br35 0.02061 0.04484 -0.00710
Br36 0.00021 -0.00023 -0.00016
Te1 -0.00040 0.00258 0.00522
Te2 -0.00081 0.00133 -0.00530
Te3 0.00220 0.00086 -0.00424
Te4 0.00058 -0.00012 0.00575
Te5 0.00187 -0.00275 0.00090
Te6 0.00451 0.00724 -0.00073
Er1 -0.00943 0.00292 0.02801
Er2 -0.00056 0.00176 0.00048
Er3 0.00146 0.00099 -0.00193
Er4 0.01908 -0.01536 0.01610
Er5 -0.02976 -0.13928 -0.00605
Er6 -0.00096 0.00253 -0.00057

Er5 moved by -0.00302 -0.01469 0.00000; energy -204815.415185
Cl1 -0.00102 0.00016 0.00031
Cl2 0.00475 -0.01574 0.00418
Cl3 0.01421 -0.01218 0.00682
Cl4 0.00263 -0.00721 0.00376
Cl5 0.00096 0.00077 0.00064
Cl6 0.00019 0.00102 -0.00100
Cl7 0.00101 0.00177 0.00051
Cl8 -0.01898 -0.06665 0.00528
K1 0.00024 -0.00165 0.00010
K2 0.00027 0.00117 -0.00104
Br1 -0.00095 0.00043 0.00020
Br2 0.00112 0.00076 0.00106
Br3 -0.00090 0.00028 0.00117
Br4 -0.00005 0.00140 0.00084
Br5 -0.00089 -0.00119 0.00439
Br6 0.00231 -0.00028 0.00263
Br7 0.00018 0.00072 -0.00024
Br8 0.00077 0.00100 -0.00110
Br9 -0.00287 -0.00959 -0.00030
Br10 -0.00010 0.00084 0.00008
Br11 -0.00028 0.00111 0.00058
Br12 -0.00132 -0.00244 -0.00234
Br13 0.00037 -0.00110 -0.00197
Br14 -0.00092 0.00089 0.00247
Br15 0.00113 -0.00111 0.00128
Br16 0.00092 -0.00060 0.00104
Br17 0.00182 0.00161 0.00094
Br18 0.00113 0.00156 0.00090
Br19 0.00039 0.00243 0.00053
Br20 0.00054 -0.00216 0.00205
Br21 -0.00043 0.00057 0.00206
Br22 0.00071 -0.00029 -0.00129
Br23 -0.00133 -0.00081 0.00044
Br24 -0.00200 0.00218 0.00002
Br25 0.00250 0.00215 -0.00073
Br26 0.00014 -0.00073 -0.00074
Br27 -0.00096 0.00061 -0.00182
Br28 0.00056 0.00057 0.00196
Br29 -0.00226 0.00083 0.00289
Br30 0.00074 0.00047 -0.00078
Br31 -0.00063 0.00054 -0.00049
Br32 0.00094 0.00118 0.00172
Br33 -0.00046 -0.00130 0.00053
Br34 -0.00020 0.00066 -0.00035
Br35 -0.01905 -0.04266 0.00659
Br36 -0.00002 0.00163 -0.00068
Te1 -0.00111 -0.00314 -0.00656
Te2 -0.00070 -0.00081 0.00392
Te3 0.00052 -0.00212 0.00470
Te4 0.00214 0.00144 -0.00532
Te5 -0.00051 0.00251 -0.00268
Te6 -0.00316 -0.00700 -0.00107
Er1 0.00734 -0.00259 -0.02504
Er2 -0.00146 -0.00205 0.00222
Er3 0.00144 -0.00384 0.00025
Er4 -0.01651 0.01847 -0.01782
Er5 0.02856 0.14000 0.00458
Er6 -0.00144 -0.00252 -0.00027

Er5 moved by 0.00278 0.00001 0.01474; energy -204815.415188
Cl1 -0.00120 -0.00119 -0.00028
Cl2 0.02956 -0.01595 0.01889
Cl3 0.02320 -0.01295 0.03064
Cl4 -0.01655 -0.00190 0.05094
Cl5 0.00052 -0.00007 -0.00014
Cl6 -0.00016 0.00034 -0.00195
Cl7 0.00086 0.00075 -0.00020
Cl8 0.00691 0.00173 0.00765
K1 0.00005 0.00066 -0.00141
K2 0.00022 -0.00041 0.00178
Br1 -0.00187 0.00350 0.00161
Br2 0.00031 0.00004 -0.00037
Br3 0.00043 -0.00088 -0.00002
Br4 -0.00124 -0.00250 0.00032
Br5 0.00038 -0.00252 -0.00118
Br6 -0.00172 -0.00318 -0.00105
Br7 -0.00092 0.00148 -0.00075
Br8 0.00027 0.00025 -0.00092
Br9 -0.01833 -0.00207 0.03989
Br10 0.00013 0.00023 -0.00051
Br11 -0.00068 0.00070 -0.00165
Br12 -0.00045 -0.00054 -0.00071
Br13 0.00000 -0.00030 -0.00028
Br14 0.00060 0.00035 -0.00117
Br15 0.00128 -0.00125 -0.00241
Br16 -0.00014 0.00068 0.00004
Br17 0.00001 -0.00043 0.00118
Br18 0.00084 0.00100 0.00248
Br19 0.00045 0.00142 0.00239
Br20 0.00055 -0.00042 -0.00379
Br21 0.00154 -0.00127 -0.00178
Br22 0.00121 0.00024 -0.00078
Br23 -0.00126 -0.00004 -0.00030
Br24 -0.00053 -0.00087 0.00064
Br25 -0.00097 -0.00041 -0.00054
Br26 -0.00159 0.00048 -0.00169
Br27 -0.00053 0.00048 -0.00153
Br28 -0.00106 -0.00454 0.00100
Br29 0.00183 -0.00234 0.00072
Br30 0.00020 0.00045 -0.00111
Br31 -0.00041 0.00127 -0.00019
Br32 -0.00077 -0.00295 -0.00031
Br33 -0.00036 -0.00141 -0.00011
Br34 -0.00118 0.00265 0.00091
Br35 0.00050 0.00393 0.00789
Br36 0.00035 0.00099 -0.00160
Te1 -0.00056 0.00584 0.00191
Te2 0.00068 -0.00672 0.00014
Te3 0.00132 -0.00430 0.00076
Te4 -0.00049 0.00465 0.00464
Te5 0.00134 -0.00093 0.00813
Te6 0.00073 0.00203 -0.00499
Er1 0.00366 0.02268 0.00541
Er2 -0.00049 -0.00126 0.00364
Er3 0.00146 -0.00155 0.00158
Er4 0.00451 0.02109 -0.02545
Er5 -0.03140 -0.00488 -0.13809
Er6 -0.00104 0.00014 0.00206

Er5 moved by -0.00278 -0.00001 -0.01474; energy -204815.415208
Cl1 -0.00043 -0.00077 0.00100
Cl2 -0.03247 0.01838 -0.01830
Cl3 -0.02268 0.01170 -0.03236
Cl4 0.01930 0.00151 -0.05191
Cl5 0.00039 0.00015 0.00160
Cl6 -0.00038 0.00038 0.00007
Cl7 0.00161 0.00122 0.00124
Cl8 -0.00428 -0.00328 -0.00658
K1 0.00031 -0.00029 0.00035
K2 0.00012 0.00003 -0.00283
Br1 0.00088 -0.00315 -0.00053
Br2 -0.00112 0.00000 0.00151
Br3 -0.00123 0.00085 0.00117
Br4 0.00023 0.00211 0.00075
Br5 -0.00111 0.00258 0.00115
Br6 0.00247 0.00325 0.00107
Br7 0.00169 -0.00159 0.00078
Br8 -0.00105 -0.00029 0.00090
Br9 0.01740 0.00291 -0.03692
Br10 0.00018 -0.00074 0.00115
Br11 -0.00035 0.00138 0.00030
Br12 -0.00057 -0.00152 -0.00063
Br13 -0.00015 -0.00088 0.00068
Br14 -0.00076 0.00082 0.00160
Br15 0.00082 -0.00088 0.00408
Br16 0.00045 -0.00013 0.00151
Br17 0.00029 -0.00012 0.00037
Br18 0.00126 0.00114 -0.00078
Br19 0.00095 0.00015 -0.00120
Br20 0.00084 -0.00114 0.00498
Br21 -0.00052 0.00176 0.00070
Br22 -0.00019 -0.00074 -0.00031
Br23 -0.00075 0.00024 0.00088
Br24 -0.00148 0.00067 -0.00006
Br25 -0.00068 0.00022 -0.00133
Br26 -0.00004 -0.00029 -0.00017
Br27 0.00026 0.00013 0.00038
Br28 0.00078 0.00394 -0.00218
Br29 -0.00193 0.00229 -0.00078
Br30 -0.00031 -0.00042 0.00103
Br31 0.00028 -0.00039 0.00018
Br32 0.00064 0.00204 0.00029
Br33 -0.00040 -0.00038 0.00045
Br34 0.00041 -0.00084 -0.00057
Br35 -0.00043 -0.00567 -0.00877
Br36 -0.00016 0.00041 0.00076
Te1 -0.00092 -0.00636 -0.00328
Te2 -0.00220 0.00732 -0.00147
Te3 0.00141 0.00300 -0.00035
Te4 0.00321 -0.00337 -0.00419
Te5 0.00001 0.00068 -0.00990
Te6 0.00065 -0.00177 0.00320
Er1 -0.00566 -0.02214 -0.00269
Er2 -0.00153 0.00097 -0.00094
Er3 0.00144 -0.00130 -0.00326
Er4 -0.00162 -0.01825 0.02393
Er5 0.02852 0.00461 0.13715
Er6 -0.00136 -0.00013 -0.00290
```

The force constants are Φ(iα, jβ) = −ΔF(jβ)/Δu(iα), with the forces at rest taken off. In the first cell the force on Cl1 changes by -0.08434 eV/Å along its shift, so its spring that way is 0.08434/0.015 = 5.623 eV/Å² from this one sense. The two senses are averaged, and symmetry supplies the other atoms.

An exact Φ is symmetric, and each row sums to zero over the atoms, since moving the whole crystal costs nothing. The raw one is asymmetric by 0.00023 eV/Å² in root mean square and 0.0047 at most, and its sums miss zero by up to 0.00041. Both faults were taken out. That repair, weighted by the masses and applied to a mode's eigenvector, measures the mode's noise, which is taken as no less than the root-mean-square asymmetry divided by the mode's mean mass, weighted by the squared displacements. For the lowest mode its size is 3.81e-06 eV/Å²/amu, which is worth 521.47 × √3.81e-06 = 1.0 cm⁻¹. A mode whose frequency is under its own noise can't be told from zero.

Each site's own block of Φ gives the springs that hold it when all other atoms stand still, and the frequencies at which it would rattle alone:

| Site | Atoms | Principal springs (eV/Å²) | Lone frequencies (cm⁻¹) |
| --- | --- | --- | --- |
| Cl1 | 2 | 1.32 5.82 7.33 | 101 211 237 |
| Cl3 | 2 | 1.27 5.60 6.88 | 99 207 230 |
| Cl4 | 2 | 1.20 5.70 7.03 | 96 209 232 |
| Cl7 | 2 | 1.18 6.08 7.50 | 95 216 240 |
| K1 | 2 | 0.80 1.14 2.48 | 75 89 131 |
| Br1 | 2 | 1.32 1.41 9.32 | 67 69 178 |
| Br2 | 2 | 1.29 1.46 10.96 | 66 70 193 |
| Br5 | 2 | 1.05 1.75 6.64 | 60 77 150 |
| Br6 | 2 | 0.89 3.73 6.10 | 55 113 144 |
| Br9 | 2 | 1.04 5.47 6.57 | 60 136 150 |
| Br11 | 2 | 1.43 2.14 10.06 | 70 85 185 |
| Br13 | 2 | 0.85 1.51 10.01 | 54 72 185 |
| Br15 | 2 | 1.18 1.81 10.11 | 63 79 185 |
| Br16 | 2 | 1.05 1.97 6.87 | 60 82 153 |
| Br19 | 2 | 1.30 2.50 3.00 | 66 92 101 |
| Br21 | 2 | 1.18 4.22 6.18 | 63 120 145 |
| Br23 | 2 | 1.61 2.39 9.44 | 74 90 179 |
| Br25 | 2 | 1.33 1.87 7.07 | 67 80 155 |
| Br27 | 2 | 1.15 1.45 6.34 | 63 70 147 |
| Br29 | 2 | 0.85 3.55 6.07 | 54 110 144 |
| Br31 | 2 | 1.02 4.07 5.46 | 59 118 136 |
| Br33 | 2 | 0.93 1.53 10.26 | 56 72 187 |
| Br35 | 2 | 0.88 4.84 6.34 | 55 128 147 |
| Te1 | 2 | 9.57 11.79 12.77 | 143 159 165 |
| Te3 | 2 | 10.24 10.98 11.82 | 148 153 159 |
| Te5 | 2 | 10.09 10.97 11.45 | 147 153 156 |
| Er1 | 2 | 7.48 9.15 9.63 | 110 122 125 |
| Er3 | 2 | 8.29 9.99 10.50 | 116 127 131 |
| Er5 | 2 | 9.05 9.79 10.90 | 121 126 133 |

#### The modes

Dividing Φ by the square roots of the two masses gives the dynamical matrix, whose eigenvalues are the squared frequencies. Three are the crystal's rigid translations, which leaves 171 optical modes. The matrix was first split by the point group's representations, so that each mode has a label however close two frequencies lie. By symmetry the optical modes are 85A′ + 86A″, allowed in both Raman and infrared spectra.

For the highest mode the eigenvalue is 0.2599 eV/Å²/amu, and 521.47 × √0.2599 = 265.9 cm⁻¹. These are transverse frequencies, without the field of a long polar wave. The number of atoms that take part is the inverse of the sum of the squares of their shares of the kinetic energy.

| Mode | cm⁻¹ | THz | Symmetry | Allowed in | Atoms taking part | Kinetic energy and motion |
| --- | --- | --- | --- | --- | --- | --- |
| 1 | 11.1 | 0.33 | A″ | Raman and infrared | 22.0 | Br 65%, Er 18%, Te 15% |
| 2 | 12.3 | 0.37 | A′ | Raman and infrared | 36.1 | Br 67%, Te 18% |
| 3 | 17.5 | 0.52 | A′ | Raman and infrared | 37.9 | Br 62%, Er 20% |
| 4 | 18.0 | 0.54 | A″ | Raman and infrared | 21.9 | Br 66%, Te 18% |
| 5 | 18.4 | 0.55 | A″ | Raman and infrared | 26.0 | Br 70% |
| 6 | 20.4 | 0.61 | A′ | Raman and infrared | 31.1 | Br 65% |
| 7 | 20.9 | 0.63 | A″ | Raman and infrared | 44.2 | Br 61%, Er 18% |
| 8 | 21.8 | 0.65 | A″ | Raman and infrared | 34.2 | Br 62%, Er 23% |
| 9 | 22.0 | 0.66 | A′ | Raman and infrared | 45.1 | Br 61%, Er 17%, Te 15% |
| 10 | 24.1 | 0.72 | A′ | Raman and infrared | 29.7 | Br 77% |
| 11 | 25.2 | 0.75 | A″ | Raman and infrared | 31.4 | Br 48%, Er 34% |
| 12 | 26.2 | 0.78 | A′ | Raman and infrared | 33.8 | Br 65% |
| 13 | 27.5 | 0.82 | A′ | Raman and infrared | 27.0 | Br 66%, Te 17% |
| 14 | 29.8 | 0.89 | A″ | Raman and infrared | 23.9 | Br 68% |
| 15 | 30.6 | 0.92 | A′ | Raman and infrared | 37.8 | Br 65%, Te 15% |
| 16 | 31.1 | 0.93 | A″ | Raman and infrared | 17.4 | Br 85% |
| 17 | 32.9 | 0.99 | A′ | Raman and infrared | 31.7 | Br 72%, Er 16% |
| 18 | 33.9 | 1.02 | A″ | Raman and infrared | 26.5 | Br 71%, Te 15% |
| 19 | 34.7 | 1.04 | A″ | Raman and infrared | 28.7 | Br 73% |
| 20 | 36.2 | 1.08 | A′ | Raman and infrared | 34.9 | Br 64%, Er 21% |
| 21 | 37.9 | 1.14 | A′ | Raman and infrared | 18.6 | Br 87% |
| 22 | 38.3 | 1.15 | A″ | Raman and infrared | 31.8 | Br 72%, Er 15% |
| 23 | 39.4 | 1.18 | A″ | Raman and infrared | 34.1 | Br 66%, Er 16% |
| 24 | 40.1 | 1.20 | A″ | Raman and infrared | 18.6 | Br 84% |
| 25 | 40.3 | 1.21 | A′ | Raman and infrared | 17.3 | Br 82% |
| 26 | 43.2 | 1.30 | A′ | Raman and infrared | 34.0 | Br 85% |
| 27 | 43.2 | 1.30 | A″ | Raman and infrared | 31.8 | Br 67% |
| 28 | 44.1 | 1.32 | A″ | Raman and infrared | 23.7 | Br 55%, Er 33% |
| 29 | 44.3 | 1.33 | A′ | Raman and infrared | 25.2 | Br 81% |
| 30 | 44.5 | 1.33 | A″ | Raman and infrared | 30.7 | Br 82% |
| 31 | 44.7 | 1.34 | A′ | Raman and infrared | 25.7 | Br 60%, Er 29% |
| 32 | 46.6 | 1.40 | A″ | Raman and infrared | 16.9 | Br 85% |
| 33 | 46.7 | 1.40 | A′ | Raman and infrared | 22.4 | Br 77% |
| 34 | 48.2 | 1.45 | A′ | Raman and infrared | 22.9 | Br 81% |
| 35 | 48.4 | 1.45 | A″ | Raman and infrared | 20.1 | Br 90% |
| 36 | 48.5 | 1.45 | A′ | Raman and infrared | 19.8 | Br 82% |
| 37 | 50.1 | 1.50 | A″ | Raman and infrared | 21.6 | Br 78% |
| 38 | 50.8 | 1.52 | A″ | Raman and infrared | 41.2 | Br 78% |
| 39 | 51.8 | 1.55 | A′ | Raman and infrared | 28.9 | Br 75% |
| 40 | 52.0 | 1.56 | A′ | Raman and infrared | 29.1 | Br 71%, Er 16% |
| 41 | 53.0 | 1.59 | A″ | Raman and infrared | 37.1 | Br 77% |
| 42 | 53.1 | 1.59 | A″ | Raman and infrared | 12.8 | Br 78% |
| 43 | 54.7 | 1.64 | A″ | Raman and infrared | 24.8 | Br 78% |
| 44 | 54.7 | 1.64 | A′ | Raman and infrared | 20.5 | Br 83% |
| 45 | 55.0 | 1.65 | A′ | Raman and infrared | 32.2 | Br 83% |
| 46 | 55.5 | 1.66 | A′ | Raman and infrared | 23.2 | Br 83% |
| 47 | 57.5 | 1.72 | A″ | Raman and infrared | 33.7 | Br 82% |
| 48 | 57.9 | 1.73 | A′ | Raman and infrared | 25.7 | Br 68% |
| 49 | 58.4 | 1.75 | A″ | Raman and infrared | 32.3 | Br 84% |
| 50 | 59.8 | 1.79 | A″ | Raman and infrared | 19.4 | Br 81% |
| 51 | 61.5 | 1.84 | A′ | Raman and infrared | 21.0 | Br 86% |
| 52 | 63.0 | 1.89 | A′ | Raman and infrared | 34.7 | Br 73% |
| 53 | 64.2 | 1.92 | A″ | Raman and infrared | 19.8 | Br 72% |
| 54 | 65.9 | 1.98 | A″ | Raman and infrared | 32.6 | Br 63%, Er 18% |
| 55 | 66.3 | 1.99 | A′ | Raman and infrared | 35.3 | Br 76% |
| 56 | 66.8 | 2.00 | A″ | Raman and infrared | 32.4 | Br 80% |
| 57 | 67.2 | 2.01 | A′ | Raman and infrared | 29.5 | Br 70%, Er 16% |
| 58 | 69.1 | 2.07 | A″ | Raman and infrared | 37.7 | Br 77% |
| 59 | 70.2 | 2.10 | A′ | Raman and infrared | 23.1 | Br 83% |
| 60 | 70.4 | 2.11 | A″ | Raman and infrared | 36.4 | Br 67% |
| 61 | 71.1 | 2.13 | A′ | Raman and infrared | 31.1 | Br 68%, Er 15% |
| 62 | 71.7 | 2.15 | A′ | Raman and infrared | 26.2 | Br 67%, Er 18% |
| 63 | 72.5 | 2.17 | A″ | Raman and infrared | 30.4 | Br 61%, Er 20% |
| 64 | 74.1 | 2.22 | A′ | Raman and infrared | 25.4 | Br 71% |
| 65 | 74.8 | 2.24 | A″ | Raman and infrared | 29.0 | Br 77% |
| 66 | 76.4 | 2.29 | A′ | Raman and infrared | 23.7 | Br 72% |
| 67 | 77.0 | 2.31 | A′ | Raman and infrared | 34.2 | Br 70% |
| 68 | 77.4 | 2.32 | A″ | Raman and infrared | 25.2 | Br 70%, Te 20% |
| 69 | 77.7 | 2.33 | A″ | Raman and infrared | 26.2 | Br 86% |
| 70 | 78.6 | 2.36 | A′ | Raman and infrared | 22.9 | Br 84% |
| 71 | 79.6 | 2.39 | A″ | Raman and infrared | 27.4 | Br 83% |
| 72 | 83.7 | 2.51 | A′ | Raman and infrared | 24.2 | Br 50%, K 19%, Cl 16% |
| 73 | 84.2 | 2.53 | A″ | Raman and infrared | 26.8 | Br 68% |
| 74 | 85.2 | 2.56 | A′ | Raman and infrared | 28.0 | Br 56%, Cl 28% |
| 75 | 85.5 | 2.56 | A″ | Raman and infrared | 21.1 | Br 54%, Cl 22%, K 16% |
| 76 | 86.1 | 2.58 | A′ | Raman and infrared | 11.1 | Br 70% |
| 77 | 86.5 | 2.59 | A′ | Raman and infrared | 32.3 | Br 62% |
| 78 | 86.7 | 2.60 | A″ | Raman and infrared | 25.4 | Br 69% |
| 79 | 87.5 | 2.62 | A′ | Raman and infrared | 14.5 | Br 76%, Te 17% |
| 80 | 88.6 | 2.66 | A″ | Raman and infrared | 19.5 | Br 69%, Te 15% |
| 81 | 89.8 | 2.69 | A″ | Raman and infrared | 24.1 | Br 79% |
| 82 | 89.8 | 2.69 | A′ | Raman and infrared | 22.9 | Br 81% |
| 83 | 90.8 | 2.72 | A″ | Raman and infrared | 33.6 | Br 45%, Cl 22%, Er 22% |
| 84 | 91.7 | 2.75 | A′ | Raman and infrared | 40.5 | Br 61%, Er 18% |
| 85 | 92.0 | 2.76 | A″ | Raman and infrared | 28.9 | Br 67% |
| 86 | 92.7 | 2.78 | A′ | Raman and infrared | 36.7 | Br 60%, Cl 20% |
| 87 | 93.3 | 2.80 | A″ | Raman and infrared | 31.2 | Br 66%, Te 16% |
| 88 | 94.9 | 2.84 | A′ | Raman and infrared | 32.4 | Br 69% |
| 89 | 96.0 | 2.88 | A″ | Raman and infrared | 21.5 | Br 68% |
| 90 | 98.2 | 2.95 | A′ | Raman and infrared | 8.3 | Cl 67%, Br 20% |
| 91 | 99.5 | 2.98 | A″ | Raman and infrared | 8.9 | Cl 64%, Br 23% |
| 92 | 101.4 | 3.04 | A″ | Raman and infrared | 15.5 | Cl 46%, Br 32% |
| 93 | 101.5 | 3.04 | A′ | Raman and infrared | 25.8 | Br 56%, Cl 25% |
| 94 | 102.4 | 3.07 | A′ | Raman and infrared | 18.7 | Br 47%, Cl 27%, K 18% |
| 95 | 102.8 | 3.08 | A″ | Raman and infrared | 20.2 | Br 68% |
| 96 | 104.3 | 3.13 | A′ | Raman and infrared | 20.1 | Br 57%, Cl 21% |
| 97 | 104.8 | 3.14 | A″ | Raman and infrared | 21.5 | Br 57%, Cl 20% |
| 98 | 108.3 | 3.25 | A″ | Raman and infrared | 23.0 | Br 51%, Er 27% |
| 99 | 108.7 | 3.26 | A′ | Raman and infrared | 18.9 | Br 59%, Er 17% |
| 100 | 110.1 | 3.30 | A″ | Raman and infrared | 30.2 | Br 60% |
| 101 | 112.2 | 3.36 | A′ | Raman and infrared | 20.7 | Br 44%, Er 36% |
| 102 | 112.9 | 3.38 | A′ | Raman and infrared | 17.9 | Br 81% |
| 103 | 113.1 | 3.39 | A″ | Raman and infrared | 9.3 | Br 84% |
| 104 | 113.9 | 3.41 | A′ | Raman and infrared | 20.1 | Br 79% |
| 105 | 115.4 | 3.46 | A″ | Raman and infrared | 29.9 | Br 68% |
| 106 | 117.1 | 3.51 | A′ | Raman and infrared | 6.7 | Br 75%, Te 21%; stretches Te–Br |
| 107 | 118.0 | 3.54 | A″ | Raman and infrared | 7.7 | Br 85% |
| 108 | 118.1 | 3.54 | A′ | Raman and infrared | 7.2 | Br 86% |
| 109 | 119.4 | 3.58 | A″ | Raman and infrared | 8.9 | Br 77%; stretches Te–Br |
| 110 | 120.4 | 3.61 | A′ | Raman and infrared | 12.1 | Cl 70%, Br 19% |
| 111 | 121.5 | 3.64 | A″ | Raman and infrared | 14.2 | Cl 66%, Br 25% |
| 112 | 124.1 | 3.72 | A′ | Raman and infrared | 10.9 | Br 80% |
| 113 | 124.8 | 3.74 | A″ | Raman and infrared | 10.8 | Br 83% |
| 114 | 138.3 | 4.15 | A′ | Raman and infrared | 7.4 | Br 74% |
| 115 | 138.4 | 4.15 | A″ | Raman and infrared | 6.8 | Br 76%, Er 17% |
| 116 | 141.0 | 4.23 | A′ | Raman and infrared | 7.5 | K 50%, Br 39% |
| 117 | 142.3 | 4.27 | A″ | Raman and infrared | 7.1 | K 51%, Br 37% |
| 118 | 144.6 | 4.34 | A′ | Raman and infrared | 15.1 | Br 82% |
| 119 | 145.4 | 4.36 | A″ | Raman and infrared | 14.1 | Br 87% |
| 120 | 148.4 | 4.45 | A′ | Raman and infrared | 7.0 | Br 91%; stretches Te–Br |
| 121 | 149.4 | 4.48 | A″ | Raman and infrared | 8.6 | Br 89%; stretches Te–Br |
| 122 | 153.0 | 4.59 | A′ | Raman and infrared | 15.2 | Br 81%, Er 15% |
| 123 | 153.1 | 4.59 | A″ | Raman and infrared | 14.8 | Br 81%, Er 16% |
| 124 | 160.0 | 4.80 | A′ | Raman and infrared | 16.8 | Br 75% |
| 125 | 160.3 | 4.81 | A″ | Raman and infrared | 20.0 | Br 75% |
| 126 | 161.9 | 4.85 | A′ | Raman and infrared | 21.3 | Br 80%, Er 16% |
| 127 | 162.1 | 4.86 | A″ | Raman and infrared | 22.1 | Br 77%, Er 17% |
| 128 | 164.1 | 4.92 | A″ | Raman and infrared | 25.4 | Br 77% |
| 129 | 164.4 | 4.93 | A′ | Raman and infrared | 17.8 | Br 70%, Er 21% |
| 130 | 166.2 | 4.98 | A′ | Raman and infrared | 4.8 | Br 96%; stretches Te–Br |
| 131 | 166.4 | 4.99 | A″ | Raman and infrared | 6.2 | Br 94%; stretches Te–Br |
| 132 | 170.1 | 5.10 | A″ | Raman and infrared | 8.7 | Br 64%, Er 34% |
| 133 | 171.5 | 5.14 | A′ | Raman and infrared | 8.9 | Br 63%, Er 34% |
| 134 | 173.8 | 5.21 | A′ | Raman and infrared | 14.6 | Br 69%, Er 25% |
| 135 | 174.2 | 5.22 | A″ | Raman and infrared | 14.3 | Br 69%, Er 26% |
| 136 | 175.7 | 5.27 | A′ | Raman and infrared | 14.3 | Br 69%, Er 26% |
| 137 | 179.9 | 5.39 | A″ | Raman and infrared | 14.8 | Br 66%, Er 28% |
| 138 | 191.4 | 5.74 | A″ | Raman and infrared | 7.1 | Te 51%, Br 44%; stretches Te–Br |
| 139 | 192.0 | 5.76 | A′ | Raman and infrared | 10.6 | Br 44%, Te 36%, Er 16%; stretches Te–Br |
| 140 | 193.6 | 5.81 | A′ | Raman and infrared | 6.4 | Te 51%, Br 42%; stretches Te–Br |
| 141 | 194.8 | 5.84 | A″ | Raman and infrared | 12.1 | Br 45%, Te 37%; stretches Te–Br |
| 142 | 199.9 | 5.99 | A″ | Raman and infrared | 8.4 | Cl 82%; stretches Er–Cl |
| 143 | 200.1 | 6.00 | A′ | Raman and infrared | 8.5 | Cl 81%; stretches Er–Cl |
| 144 | 207.3 | 6.21 | A′ | Raman and infrared | 5.7 | Cl 86%; stretches Er–Cl |
| 145 | 207.9 | 6.23 | A″ | Raman and infrared | 5.4 | Cl 89%; stretches Er–Cl |
| 146 | 213.2 | 6.39 | A′ | Raman and infrared | 15.2 | Br 55%, Te 26%, Cl 16%; stretches Te–Br |
| 147 | 213.9 | 6.41 | A″ | Raman and infrared | 6.1 | Cl 83%; stretches Er–Cl |
| 148 | 214.7 | 6.44 | A′ | Raman and infrared | 7.6 | Cl 71%, Br 15%; stretches Er–Cl |
| 149 | 220.9 | 6.62 | A′ | Raman and infrared | 8.9 | Br 45%, Te 30%, Cl 21%; stretches Te–Br |
| 150 | 222.0 | 6.65 | A″ | Raman and infrared | 15.6 | Br 58%, Te 38%; stretches Te–Br |
| 151 | 222.7 | 6.68 | A″ | Raman and infrared | 17.0 | Br 50%, Te 31%, Cl 17%; stretches Te–Br |
| 152 | 224.4 | 6.73 | A′ | Raman and infrared | 9.2 | Br 61%, Te 36%; stretches Te–Br |
| 153 | 224.4 | 6.73 | A″ | Raman and infrared | 17.5 | Cl 37%, Br 37%, Te 22%; stretches Te–Br |
| 154 | 226.9 | 6.80 | A′ | Raman and infrared | 12.4 | Br 38%, Cl 33%, Te 24%; stretches Te–Br |
| 155 | 230.2 | 6.90 | A′ | Raman and infrared | 16.5 | Br 38%, Cl 30%, Te 26%; stretches Te–Br |
| 156 | 230.5 | 6.91 | A′ | Raman and infrared | 9.8 | Br 56%, Te 37%; stretches Te–Br |
| 157 | 230.8 | 6.92 | A″ | Raman and infrared | 11.1 | Br 58%, Te 40%; stretches Te–Br |
| 158 | 232.4 | 6.97 | A″ | Raman and infrared | 18.0 | Br 37%, Cl 32%, Te 25%; stretches Te–Br |
| 159 | 234.3 | 7.02 | A″ | Raman and infrared | 10.6 | Br 50%, Te 30%, Cl 17%; stretches Te–Br |
| 160 | 235.7 | 7.07 | A′ | Raman and infrared | 11.7 | Br 58%, Te 37%; stretches Te–Br |
| 161 | 241.2 | 7.23 | A″ | Raman and infrared | 8.7 | Br 45%, Te 38%; stretches Te–Br |
| 162 | 241.3 | 7.23 | A′ | Raman and infrared | 17.1 | Br 40%, Cl 31%, Te 24%; stretches Te–Br |
| 163 | 243.8 | 7.31 | A″ | Raman and infrared | 6.9 | Br 61%, Te 36%; stretches Te–Br |
| 164 | 253.3 | 7.59 | A″ | Raman and infrared | 14.6 | Cl 59%, Er 20%; stretches Er–Cl |
| 165 | 253.8 | 7.61 | A′ | Raman and infrared | 15.1 | Cl 52%, Br 18%, Er 18%; stretches Er–Cl |
| 166 | 254.7 | 7.64 | A′ | Raman and infrared | 7.4 | Cl 88%; stretches Er–Cl |
| 167 | 255.0 | 7.64 | A″ | Raman and infrared | 6.8 | Cl 89%; stretches Er–Cl |
| 168 | 259.6 | 7.78 | A′ | Raman and infrared | 10.2 | Cl 85%; stretches Er–Cl |
| 169 | 260.6 | 7.81 | A″ | Raman and infrared | 10.2 | Cl 83%; stretches Er–Cl |
| 170 | 265.9 | 7.97 | A″ | Raman and infrared | 5.6 | Cl 89%; stretches Er–Cl |
| 171 | 265.9 | 7.97 | A′ | Raman and infrared | 5.6 | Cl 90%; stretches Er–Cl |

The eigenvectors of the lowest and highest modes follow, weighted by mass and of unit length, with one partner of any degenerate set:

| Atom | 11 cm⁻¹ (A″) | 12 cm⁻¹ (A′) | 17 cm⁻¹ (A′) | 266 cm⁻¹ (A″) | 266 cm⁻¹ (A′) |
| --- | --- | --- | --- | --- | --- |
| Cl1 | 0.021 -0.008 0.026 | -0.027 0.013 -0.016 | 0.051 -0.007 0.005 | -0.284 -0.274 -0.158 | -0.284 -0.261 -0.157 |
| Cl2 | -0.021 -0.008 -0.026 | -0.027 -0.013 -0.016 | 0.051 0.007 0.005 | 0.284 -0.274 0.159 | -0.284 0.261 -0.157 |
| Cl3 | -0.025 0.010 0.011 | -0.025 0.007 0.000 | 0.047 -0.039 -0.033 | -0.106 0.055 0.016 | 0.117 -0.062 -0.006 |
| Cl4 | -0.028 -0.019 0.018 | -0.029 -0.049 -0.013 | 0.033 0.050 -0.017 | -0.114 0.038 0.046 | 0.118 -0.039 -0.055 |
| Cl5 | 0.028 -0.019 -0.018 | -0.029 0.049 -0.013 | 0.033 -0.050 -0.017 | 0.114 0.038 -0.046 | 0.118 0.039 -0.055 |
| Cl6 | 0.025 0.010 -0.011 | -0.025 -0.007 0.000 | 0.047 0.039 -0.033 | 0.106 0.056 -0.016 | 0.117 0.062 -0.006 |
| Cl7 | 0.027 0.000 -0.024 | -0.021 0.004 0.007 | 0.029 0.040 -0.084 | 0.005 0.473 0.107 | -0.002 0.480 0.105 |
| Cl8 | -0.027 0.000 0.024 | -0.021 -0.004 0.007 | 0.029 -0.040 -0.084 | -0.005 0.473 -0.107 | -0.002 -0.479 0.105 |
| K1 | -0.042 -0.001 -0.042 | -0.073 -0.028 0.023 | -0.051 -0.133 -0.009 | -0.001 0.004 -0.006 | 0.001 -0.008 -0.001 |
| K2 | 0.042 -0.001 0.042 | -0.073 0.028 0.023 | -0.051 0.133 -0.009 | 0.001 0.004 0.006 | 0.001 0.008 -0.001 |
| Br1 | 0.176 0.014 0.022 | 0.126 -0.002 0.004 | 0.019 0.114 -0.030 | 0.009 -0.014 -0.001 | 0.001 -0.011 0.004 |
| Br2 | -0.023 -0.015 0.001 | -0.094 0.043 0.036 | -0.007 -0.044 -0.018 | -0.031 -0.017 0.016 | 0.013 0.008 -0.007 |
| Br3 | 0.023 -0.015 -0.001 | -0.094 -0.043 0.036 | -0.007 0.044 -0.018 | 0.031 -0.017 -0.016 | 0.013 -0.008 -0.007 |
| Br4 | -0.176 0.014 -0.022 | 0.126 0.002 0.004 | 0.019 -0.114 -0.030 | -0.009 -0.014 0.001 | 0.001 0.011 0.004 |
| Br5 | -0.009 -0.055 0.033 | -0.083 -0.026 -0.004 | 0.014 0.107 -0.103 | 0.008 0.002 0.003 | -0.007 -0.002 -0.005 |
| Br6 | -0.201 0.017 0.065 | 0.152 -0.005 -0.085 | 0.003 -0.128 0.106 | -0.002 -0.006 -0.002 | 0.003 0.003 0.003 |
| Br7 | 0.201 0.018 -0.065 | 0.152 0.005 -0.085 | 0.003 0.128 0.106 | 0.002 -0.006 0.002 | 0.003 -0.003 0.003 |
| Br8 | 0.009 -0.055 -0.033 | -0.083 0.026 -0.004 | 0.014 -0.107 -0.103 | -0.008 0.002 -0.003 | -0.007 0.002 -0.005 |
| Br9 | -0.127 -0.018 -0.004 | 0.045 0.047 -0.003 | 0.061 -0.169 0.007 | 0.005 -0.017 -0.034 | -0.007 0.014 0.036 |
| Br10 | 0.127 -0.018 0.004 | 0.045 -0.047 -0.003 | 0.060 0.170 0.007 | -0.005 -0.017 0.034 | -0.007 -0.014 0.036 |
| Br11 | 0.023 0.004 0.000 | -0.104 -0.073 0.050 | 0.035 0.049 -0.067 | -0.021 -0.004 -0.036 | -0.015 -0.003 -0.022 |
| Br12 | -0.023 0.004 0.000 | -0.104 0.073 0.050 | 0.035 -0.049 -0.067 | 0.021 -0.004 0.036 | -0.015 0.003 -0.022 |
| Br13 | 0.216 0.055 0.004 | 0.178 0.048 -0.012 | 0.016 0.023 0.035 | 0.000 0.011 -0.001 | -0.006 -0.013 0.018 |
| Br14 | -0.216 0.054 -0.004 | 0.178 -0.048 -0.012 | 0.016 -0.023 0.035 | 0.000 0.011 0.001 | -0.006 0.013 0.018 |
| Br15 | 0.006 0.012 0.032 | -0.058 0.031 0.017 | -0.042 -0.020 0.038 | 0.001 -0.001 -0.002 | 0.000 0.000 0.008 |
| Br16 | 0.069 0.049 0.078 | -0.146 -0.047 -0.018 | -0.096 0.038 -0.039 | 0.006 -0.005 0.000 | 0.010 -0.009 0.003 |
| Br17 | -0.069 0.049 -0.079 | -0.147 0.047 -0.018 | -0.096 -0.038 -0.039 | -0.006 -0.005 0.000 | 0.010 0.009 0.003 |
| Br18 | -0.006 0.012 -0.032 | -0.058 -0.031 0.017 | -0.042 0.020 0.038 | -0.001 -0.001 0.002 | 0.000 0.000 0.008 |
| Br19 | -0.053 -0.019 -0.032 | -0.124 0.051 0.003 | -0.067 -0.118 -0.003 | -0.001 0.002 0.005 | 0.000 0.003 0.002 |
| Br20 | 0.053 -0.018 0.032 | -0.124 -0.051 0.003 | -0.067 0.118 -0.003 | 0.001 0.002 -0.005 | 0.000 -0.003 0.002 |
| Br21 | -0.214 0.012 0.015 | 0.178 0.006 -0.031 | 0.013 -0.092 0.051 | 0.002 -0.001 -0.006 | -0.002 0.001 0.006 |
| Br22 | 0.214 0.012 -0.015 | 0.178 -0.006 -0.031 | 0.013 0.092 0.050 | -0.002 -0.001 0.006 | -0.002 -0.001 0.006 |
| Br23 | 0.074 0.004 0.035 | -0.163 -0.001 0.049 | -0.111 0.093 0.001 | -0.006 -0.012 -0.002 | -0.008 -0.017 -0.002 |
| Br24 | -0.074 0.004 -0.035 | -0.163 0.001 0.049 | -0.110 -0.093 0.001 | 0.006 -0.012 0.002 | -0.008 0.017 -0.002 |
| Br25 | -0.054 0.020 -0.012 | -0.117 0.001 0.064 | -0.089 -0.070 0.089 | -0.022 -0.030 -0.001 | 0.027 0.033 0.002 |
| Br26 | 0.054 0.020 0.012 | -0.117 -0.001 0.064 | -0.089 0.070 0.089 | 0.022 -0.030 0.001 | 0.027 -0.033 0.002 |
| Br27 | 0.041 -0.017 -0.018 | -0.041 0.045 0.055 | 0.034 -0.061 -0.109 | 0.003 -0.003 0.007 | 0.003 -0.005 0.004 |
| Br28 | -0.041 -0.017 0.018 | -0.041 -0.045 0.055 | 0.034 0.061 -0.109 | -0.003 -0.003 -0.007 | 0.003 0.005 0.004 |
| Br29 | -0.201 -0.034 0.001 | 0.159 0.057 -0.020 | -0.002 -0.205 0.045 | 0.005 -0.003 0.000 | -0.002 0.002 0.002 |
| Br30 | 0.201 -0.034 -0.001 | 0.159 -0.057 -0.020 | -0.002 0.205 0.044 | -0.005 -0.003 0.000 | -0.002 -0.002 0.002 |
| Br31 | 0.206 0.011 -0.003 | 0.165 -0.001 -0.029 | 0.011 0.139 0.003 | 0.002 -0.007 0.002 | 0.001 -0.006 0.002 |
| Br32 | -0.206 0.011 0.003 | 0.165 0.001 -0.029 | 0.011 -0.139 0.003 | -0.002 -0.007 -0.002 | 0.001 0.006 0.002 |
| Br33 | 0.025 -0.040 -0.027 | -0.080 -0.028 0.079 | -0.061 0.109 -0.002 | 0.009 0.018 -0.007 | 0.001 0.003 -0.001 |
| Br34 | -0.025 -0.040 0.027 | -0.080 0.028 0.079 | -0.061 -0.109 -0.002 | -0.009 0.018 0.007 | 0.001 -0.003 -0.001 |
| Br35 | -0.112 0.015 0.048 | 0.053 -0.024 -0.080 | 0.063 -0.079 0.081 | 0.003 -0.020 -0.017 | -0.003 0.018 0.018 |
| Br36 | 0.112 0.015 -0.048 | 0.053 0.024 -0.080 | 0.063 0.079 0.081 | -0.003 -0.020 0.017 | -0.003 -0.018 0.018 |
| Te1 | -0.259 0.025 0.006 | 0.212 -0.010 -0.022 | 0.012 -0.142 0.043 | 0.006 0.017 0.004 | 0.000 -0.015 -0.016 |
| Te2 | 0.259 0.025 -0.006 | 0.212 0.010 -0.022 | 0.012 0.142 0.043 | -0.006 0.017 -0.004 | 0.000 0.015 -0.017 |
| Te3 | -0.025 -0.036 -0.004 | -0.119 0.048 0.041 | -0.008 -0.088 -0.049 | 0.021 -0.006 -0.043 | -0.002 -0.002 0.015 |
| Te4 | 0.025 -0.036 0.004 | -0.119 -0.048 0.041 | -0.008 0.088 -0.049 | -0.021 -0.006 0.043 | -0.002 0.002 0.015 |
| Te5 | 0.063 0.022 0.050 | -0.152 -0.023 0.009 | -0.100 0.082 0.053 | -0.016 0.021 0.003 | -0.019 0.030 -0.011 |
| Te6 | -0.063 0.022 -0.050 | -0.152 0.023 0.009 | -0.100 -0.082 0.053 | 0.016 0.021 -0.003 | -0.019 -0.030 -0.011 |
| Er1 | -0.278 0.006 0.033 | 0.218 0.015 -0.070 | 0.024 -0.228 0.095 | -0.006 0.018 0.019 | 0.004 -0.014 -0.021 |
| Er2 | 0.278 0.006 -0.033 | 0.218 -0.015 -0.070 | 0.024 0.228 0.095 | 0.006 0.018 -0.019 | 0.004 0.014 -0.021 |
| Er3 | 0.049 -0.020 -0.026 | -0.062 0.056 0.025 | 0.072 -0.050 -0.115 | -0.100 -0.015 -0.018 | -0.099 -0.019 -0.018 |
| Er4 | -0.049 -0.020 0.026 | -0.062 -0.056 0.025 | 0.072 0.050 -0.115 | 0.100 -0.015 0.018 | -0.099 0.019 -0.018 |
| Er5 | -0.068 0.002 0.031 | -0.053 -0.002 -0.034 | 0.082 -0.094 -0.016 | -0.134 -0.093 -0.054 | 0.129 0.101 0.053 |
| Er6 | 0.068 0.002 -0.031 | -0.053 0.002 -0.034 | 0.082 0.094 -0.016 | 0.134 -0.092 0.054 | 0.129 -0.101 0.053 |

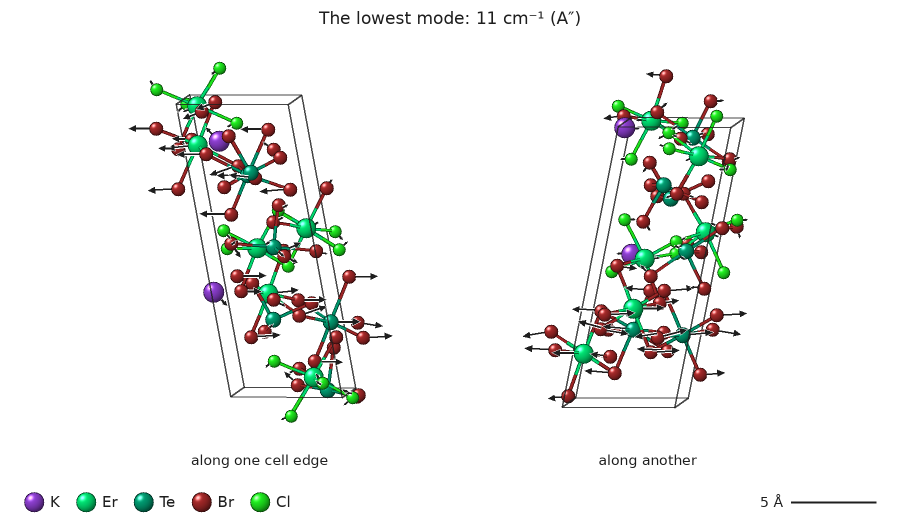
The lowest mode of ordering F1-1 (Cc), at 11 cm⁻¹ (A″). Its kinetic energy and motion: Br 65%, Er 18%, Te 15%. The arrows give the atoms' displacements, much enlarged and seen along two edges of the cell. Those under 15% of the largest are left out.

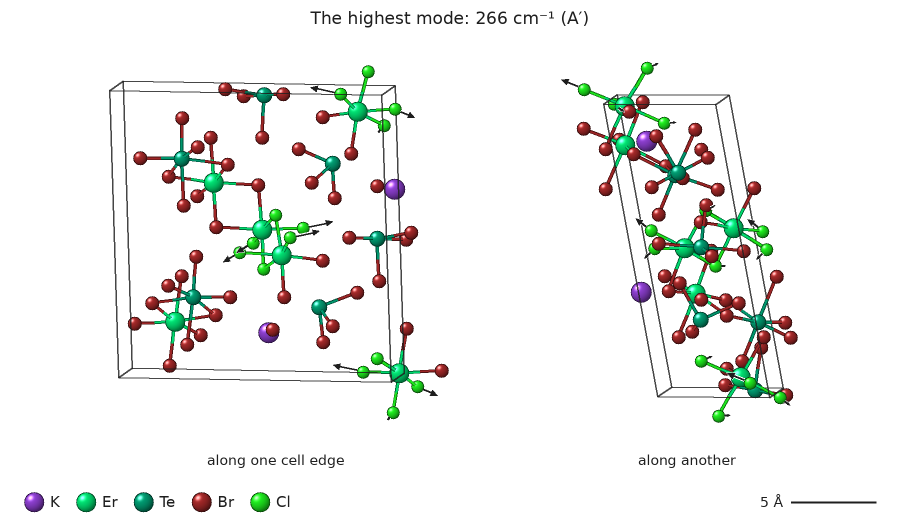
The highest mode of ordering F1-1 (Cc), at 266 cm⁻¹ (A′). Its kinetic energy and motion: Cl 90%; stretches Er–Cl. The arrows give the atoms' displacements, much enlarged and seen along two edges of the cell. Those under 15% of the largest are left out.

#### Convergence and error bars

To test the settings, a mode was frozen in, by 0.03 Å for the atom that moves most, in both senses. The table has its normal coordinate Q in Å √amu, and the returned forces projected on it, in eV/(Å √amu). The frequency is 521.47 times the root of (F₋ − F₊)/2Q.

| Mode | k-mesh | Cutoff (eV) | Q | F₊ | F₋ | cm⁻¹ |
| --- | --- | --- | --- | --- | --- | --- |
| 27 cm⁻¹ (A′) | 4×2×2 | 500 | 0.93608 | -0.002586 | 0.002622 | 27.50 |
| 27 cm⁻¹ (A′) | 5×2×2 | 500 | 0.93608 | -0.002586 | 0.002622 | 27.50 |
| 27 cm⁻¹ (A′) | 4×2×2 | 650 | 0.93608 | -0.002580 | 0.002629 | 27.51 |
| 266 cm⁻¹ (A′) | 4×2×2 | 500 | 0.36383 | -0.090578 | 0.098815 | 266.04 |
| 266 cm⁻¹ (A′) | 5×2×2 | 500 | 0.36383 | -0.090576 | 0.098816 | 266.04 |
| 266 cm⁻¹ (A′) | 4×2×2 | 650 | 0.36383 | -0.090662 | 0.098696 | 266.01 |

So the mode at 27 cm⁻¹ (A′) moves by 0.00 for the finer mesh, 0.00 for the higher cutoff, 0.01 for freezing the mode in place of single atoms and 0.03 for the noise in the force constants, which add in quadrature to ±0.1 cm⁻¹.

So the mode at 266 cm⁻¹ (A′) moves by 0.00 for the finer mesh, 0.02 for the higher cutoff, 0.17 for freezing the mode in place of single atoms and 0.02 for the noise in the force constants, which add in quadrature to ±0.2 cm⁻¹.

The error bars are numerical, and rounded up. They leave out the functional's own error, which is usually the larger, and all effects of temperature.

#### Against the learned potential

The search for structures calculated the same modes in its learned interatomic potential, which is neither PET-MAD nor PET-OMat, and returned the frequencies in the last column.

| Place | DFT (cm⁻¹) | Potential (cm⁻¹) |
| --- | --- | --- |
| 1 | 11 | 11 |
| 2 | 12 | 13 |
| 3 | 17 | 18 |
| 4 | 18 | 18 |
| 5 | 18 | 18 |
| 6 | 20 | 20 |
| 7 | 21 | 21 |
| 8 | 22 | 21 |
| 9 | 22 | 22 |
| 10 | 24 | 24 |
| 11 | 25 | 25 |
| 12 | 26 | 26 |
| 13 | 27 | 28 |
| 14 | 30 | 29 |
| 15 | 31 | 30 |
| 16 | 31 | 31 |
| 17 | 33 | 33 |
| 18 | 34 | 33 |
| 19 | 35 | 35 |
| 20 | 36 | 35 |
| 21 | 38 | 37 |
| 22 | 38 | 38 |
| 23 | 39 | 38 |
| 24 | 40 | 39 |
| 25 | 40 | 39 |
| 26 | 43 | 42 |
| 27 | 43 | 43 |
| 28 | 44 | 43 |
| 29 | 44 | 43 |
| 30 | 44 | 44 |
| 31 | 45 | 44 |
| 32 | 47 | 45 |
| 33 | 47 | 45 |
| 34 | 48 | 48 |
| 35 | 48 | 48 |
| 36 | 48 | 49 |
| 37 | 50 | 50 |
| 38 | 51 | 51 |
| 39 | 52 | 51 |
| 40 | 52 | 52 |
| 41 | 53 | 53 |
| 42 | 53 | 53 |
| 43 | 55 | 54 |
| 44 | 55 | 54 |
| 45 | 55 | 55 |
| 46 | 55 | 56 |
| 47 | 57 | 57 |
| 48 | 58 | 58 |
| 49 | 58 | 58 |
| 50 | 60 | 60 |
| 51 | 61 | 60 |
| 52 | 63 | 63 |
| 53 | 64 | 63 |
| 54 | 66 | 66 |
| 55 | 66 | 66 |
| 56 | 67 | 66 |
| 57 | 67 | 67 |
| 58 | 69 | 68 |
| 59 | 70 | 70 |
| 60 | 70 | 70 |
| 61 | 71 | 70 |
| 62 | 72 | 72 |
| 63 | 73 | 72 |
| 64 | 74 | 74 |
| 65 | 75 | 75 |
| 66 | 76 | 75 |
| 67 | 77 | 77 |
| 68 | 77 | 77 |
| 69 | 78 | 78 |
| 70 | 79 | 78 |
| 71 | 80 | 79 |
| 72 | 84 | 83 |
| 73 | 84 | 84 |
| 74 | 85 | 84 |
| 75 | 86 | 85 |
| 76 | 86 | 87 |
| 77 | 87 | 88 |
| 78 | 87 | 89 |
| 79 | 88 | 89 |
| 80 | 89 | 90 |
| 81 | 90 | 91 |
| 82 | 90 | 91 |
| 83 | 91 | 91 |
| 84 | 92 | 93 |
| 85 | 92 | 95 |
| 86 | 93 | 95 |
| 87 | 93 | 96 |
| 88 | 95 | 96 |
| 89 | 96 | 98 |
| 90 | 98 | 98 |
| 91 | 99 | 99 |
| 92 | 101 | 100 |
| 93 | 102 | 100 |
| 94 | 102 | 102 |
| 95 | 103 | 104 |
| 96 | 104 | 105 |
| 97 | 105 | 106 |
| 98 | 108 | 108 |
| 99 | 109 | 109 |
| 100 | 110 | 111 |
| 101 | 112 | 111 |
| 102 | 113 | 112 |
| 103 | 113 | 114 |
| 104 | 114 | 115 |
| 105 | 115 | 115 |
| 106 | 117 | 116 |
| 107 | 118 | 118 |
| 108 | 118 | 118 |
| 109 | 119 | 118 |
| 110 | 120 | 119 |
| 111 | 122 | 121 |
| 112 | 124 | 122 |
| 113 | 125 | 123 |
| 114 | 138 | 139 |
| 115 | 138 | 139 |
| 116 | 141 | 140 |
| 117 | 142 | 141 |
| 118 | 145 | 145 |
| 119 | 145 | 146 |
| 120 | 148 | 154 |
| 121 | 149 | 154 |
| 122 | 153 | 156 |
| 123 | 153 | 156 |
| 124 | 160 | 162 |
| 125 | 160 | 162 |
| 126 | 162 | 166 |
| 127 | 162 | 166 |
| 128 | 164 | 169 |
| 129 | 164 | 169 |
| 130 | 166 | 171 |
| 131 | 166 | 171 |
| 132 | 170 | 175 |
| 133 | 172 | 177 |
| 134 | 174 | 177 |
| 135 | 174 | 178 |
| 136 | 176 | 181 |
| 137 | 180 | 183 |
| 138 | 191 | 192 |
| 139 | 192 | 194 |
| 140 | 194 | 196 |
| 141 | 195 | 199 |
| 142 | 200 | 201 |
| 143 | 200 | 202 |
| 144 | 207 | 207 |
| 145 | 208 | 207 |
| 146 | 213 | 214 |
| 147 | 214 | 215 |
| 148 | 215 | 226 |
| 149 | 221 | 227 |
| 150 | 222 | 228 |
| 151 | 223 | 233 |
| 152 | 224 | 233 |
| 153 | 224 | 239 |
| 154 | 227 | 240 |
| 155 | 230 | 241 |
| 156 | 230 | 244 |
| 157 | 231 | 246 |
| 158 | 232 | 246 |
| 159 | 234 | 248 |
| 160 | 236 | 249 |
| 161 | 241 | 250 |
| 162 | 241 | 251 |
| 163 | 244 | 254 |
| 164 | 253 | 254 |
| 165 | 254 | 255 |
| 166 | 255 | 259 |
| 167 | 255 | 259 |
| 168 | 260 | 261 |
| 169 | 261 | 262 |
| 170 | 266 | 266 |
| 171 | 266 | 266 |

Paired in order of frequency, the learned potential's 171 optical modes differ from DFT's by 4 cm⁻¹ in root mean square, and by 15 at most. Above 100 cm⁻¹ the potential is 1.1% higher at the median. Its lowest is 11 cm⁻¹ and its highest 266. Each method is on its own relaxed cell.

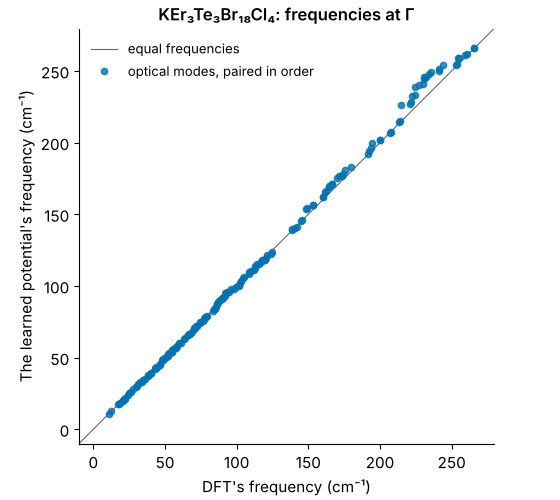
The optical frequencies at Γ of ordering F1-1 (Cc), in the learned potential against DFT, paired in order of frequency and not by symmetry. An imaginary frequency is drawn as negative.

```
Our DFT code, r²SCAN+rVV10, a relaxation of the cell and the atoms: 58 atoms (P1 at rest), 4×2×2 k-points, 500 eV, 142 s on one NVIDIA H100 GPU
Our DFT code, r²SCAN+rVV10, the forces and stress at rest: 58 atoms (P1 at rest), 4×2×2 k-points, 500 eV, 15 s on one NVIDIA H100 GPU
Our DFT code, r²SCAN+rVV10, the forces of a displaced cell: 58 atoms (P1 at rest), 4×2×2 k-points, 500 eV, 14 s (median of 348 runs) on one NVIDIA H100 GPU
Our DFT code, r²SCAN+rVV10, the forces of a frozen mode: 58 atoms (P1 at rest), 4×2×2 k-points, 500 eV, 14 s (median of 4 runs) on one NVIDIA H100 GPU
Our DFT code, r²SCAN+rVV10, the forces of a frozen mode: 58 atoms (P1 at rest), 5×2×2 k-points, 500 eV, 15 s (median of 4 runs) on one NVIDIA H100 GPU
Our DFT code, r²SCAN+rVV10, the forces of a frozen mode: 58 atoms (P1 at rest), 4×2×2 k-points, 650 eV, 18 s (median of 4 runs) on one NVIDIA H100 GPU
Our DFT code, r²SCAN+rVV10, a relaxation of the cell and the atoms: 58 atoms (Cc at rest), 4×2×2 k-points, 500 eV, 126 s on one NVIDIA H100 GPU
Our DFT code, r²SCAN+rVV10, the forces and stress at rest: 58 atoms (Cc at rest), 4×2×2 k-points, 500 eV, 14 s on one NVIDIA H100 GPU
Our DFT code, r²SCAN+rVV10, the forces of a displaced cell: 58 atoms (Cc at rest), 4×2×2 k-points, 500 eV, 13 s (median of 174 runs) on one NVIDIA H100 GPU
Our DFT code, r²SCAN+rVV10, the forces of a frozen mode: 58 atoms (Cc at rest), 4×2×2 k-points, 500 eV, 13 s (median of 4 runs) on one NVIDIA H100 GPU
Our DFT code, r²SCAN+rVV10, the forces of a frozen mode: 58 atoms (Cc at rest), 5×2×2 k-points, 500 eV, 14 s (median of 4 runs) on one NVIDIA H100 GPU
Our DFT code, r²SCAN+rVV10, the forces of a frozen mode: 58 atoms (Cc at rest), 4×2×2 k-points, 650 eV, 17 s (median of 4 runs) on one NVIDIA H100 GPU
```

### Limits

Only Γ was calculated, so these modes say nothing of distortions that enlarge the cell. They are harmonic, at 0 K.

## Permittivity and Born charges: polymorph F1 of KEr3Te3Br18Cl4

Polymorph F1 of KEr3Te3Br18Cl4 has several orderings, and each that is calculated stands for those nearest to it. At 300 K, ordering F1-117 (P1) stands for 59% and ordering F1-1 (Cc) stands for 34% of the polymorph. Orderings that stand for the other 6% weren't taken further.

### Ordering F1-117 (P1)

#### The electrons' response

A steady field polarises the electrons while the nuclei stay where they are. Density-functional perturbation theory gives that response, local fields included, here in r²SCAN in our DFT code, starting from a mesh of 4×2×2 k-points. The cell is the one that was relaxed for the vibrations, in r²SCAN+rVV10, and the axes are its Cartesian ones. The gap in this run is 2.31 eV.

It printed the following, with the sites numbered from 0 in the order Cl1, Cl2, Cl3, Cl4, Cl5, Cl6, Cl7, Cl8, K1, K2, Br1, Br2, Br3, Br4, Br5, Br6, Br7, Br8, Br9, Br10, Br11, Br12, Br13, Br14, Br15, Br16, Br17, Br18, Br19, Br20, Br21, Br22, Br23, Br24, Br25, Br26, Br27, Br28, Br29, Br30, Br31, Br32, Br33, Br34, Br35, Br36, Te1, Te2, Te3, Te4, Te5, Te6, Er1, Er2, Er3, Er4, Er5, Er6.

```
  ε∞ (high-frequency dielectric tensor):
        4.014970    -0.004459     0.036979
       -0.004459     3.575132     0.003535
        0.036979     0.003535     3.894157
  Born effective charges Z* (e; rows j = field, columns β = displacement):
    site 0:
        -1.67467    0.36899   -0.43675
         0.24607   -1.29112    0.07278
        -0.52525    0.12663   -0.77152
    site 1:
        -1.69756   -0.38235   -0.42859
        -0.24212   -1.27837   -0.04441
        -0.56931   -0.10369   -0.84980
    site 2:
        -1.65285    0.51412    0.26836
         0.54890   -0.87111   -0.05837
         0.33833   -0.10472   -1.44445
    site 3:
        -1.54882   -0.43609    0.22833
        -0.53356   -0.89598    0.07298
         0.28944    0.09734   -1.42016
    site 4:
        -1.56871   -0.41897    0.19174
        -0.49126   -0.81330    0.03343
         0.25436    0.12179   -1.26726
    site 5:
        -1.62263    0.42484   -0.37661
         0.28755   -1.34563   -0.08035
        -0.50722   -0.05877   -0.84534
    site 6:
        -1.67308   -0.35560    0.90748
        -0.42622   -0.86010    0.30150
         0.81139    0.22370   -1.73678
    site 7:
        -0.77063    0.32264    0.14395
         0.26399   -1.55273    0.54264
         0.27344    0.50971   -1.51653
    site 8:
         1.31654   -0.13119   -0.03316
        -0.06194    1.15556   -0.24887
         0.08044    0.04047    1.13082
    site 9:
         1.29876    0.13898   -0.01292
         0.06987    1.11964    0.23606
         0.09228   -0.02649    1.16279
    site 10:
        -1.51664    0.45457    0.16682
         0.45771   -0.67150   -0.09929
         0.22647   -0.16567   -1.21890
    site 11:
        -1.49478   -0.40808   -0.33174
        -0.22007   -1.27544    0.09293
        -0.50195    0.07960   -0.81790
    site 12:
        -0.52807    0.78330   -0.04139
         0.53912   -1.78263    0.01545
        -0.12526    0.15447   -0.13879
    site 13:
        -1.08641   -0.61922    0.40940
        -0.41831   -0.33830    0.08663
         0.27921    0.07892   -0.24428
    site 14:
        -1.29181    0.76455    0.51738
         0.51049   -0.39959   -0.16974
         0.32871   -0.14747   -0.31678
    site 15:
        -0.52937   -0.78992   -0.06653
        -0.52884   -1.78932   -0.06706
        -0.13829   -0.19098   -0.12989
    site 16:
        -1.72065    0.47671    0.94359
         0.53111   -0.79801   -0.31788
         0.89862   -0.26145   -1.70711
    site 17:
        -1.85360   -0.38559   -0.59373
        -0.62110   -1.42379   -0.29593
        -0.50303   -0.10945   -0.54185
    site 18:
        -1.84002    0.39816   -0.57584
         0.61333   -1.43055    0.27345
        -0.51051    0.06403   -0.55610
    site 19:
        -0.76714   -0.33488    0.24301
        -0.29523   -1.43538   -0.49720
         0.36776   -0.38851   -1.44452
    site 20:
        -0.58071   -0.25541   -0.75595
        -0.09102   -0.20176    0.17988
        -0.51830    0.05367   -1.45656
    site 21:
        -0.63117    0.22034   -0.75304
         0.06686   -0.19436   -0.17511
        -0.49524   -0.05879   -1.37407
    site 22:
        -0.53567    0.00968    0.87314
        -0.00559   -0.08679    0.08172
         0.86058    0.10277   -1.80344
    site 23:
        -0.54332   -0.02874    0.88560
        -0.01219   -0.09652   -0.03392
         0.86491   -0.03797   -1.79053
    site 24:
        -0.32038    0.06843    0.17674
         0.08661   -0.22328   -0.15363
         0.31777    0.04932   -2.12618
    site 25:
        -1.87106    1.05134   -0.05454
         0.83279   -0.93711    0.07302
        -0.19296    0.22612   -0.48990
    site 26:
        -1.86726   -1.06105    0.01240
        -0.86918   -0.98098   -0.04662
        -0.14228   -0.19378   -0.46284
    site 27:
        -0.28132   -0.05878    0.10979
        -0.06343   -0.20656    0.09353
         0.28397   -0.13399   -2.25363
    site 28:
        -0.79483    0.40979    0.52688
         0.20954   -1.55103   -0.66029
         0.18316   -0.72825   -2.30183
    site 29:
        -0.78068   -0.41524    0.53963
        -0.16592   -1.52273    0.63534
         0.16927    0.74370   -2.42460
    site 30:
        -2.07989    0.87123    0.19906
         0.82691   -0.54345   -0.03133
        -0.14381    0.06730   -0.80055
    site 31:
        -2.07353   -0.87929    0.20660
        -0.80012   -0.53461    0.01856
        -0.16001   -0.08139   -0.82079
    site 32:
        -0.76116   -0.62426   -0.07917
        -0.49727   -1.09190    0.02789
        -0.20019   -0.16199   -0.36975
    site 33:
        -0.77724    0.62993   -0.08836
         0.50294   -1.12623   -0.02504
        -0.19245    0.16327   -0.35089
    site 34:
        -2.18579   -0.83300   -0.25109
        -1.16583   -0.97537   -0.06426
        -0.38508   -0.13599   -0.50023
    site 35:
        -2.09929    0.78948   -0.23666
         1.05944   -0.95719    0.05396
        -0.41690    0.13452   -0.51912
    site 36:
        -1.28410    0.40791   -0.79198
         0.40573   -1.40300   -0.03666
        -0.89759   -0.01512   -1.73887
    site 37:
        -1.29950   -0.51775   -0.77552
        -0.40229   -1.37303   -0.01536
        -0.83056   -0.07734   -1.71002
    site 38:
        -1.75027    0.49908    0.38121
         0.50709   -0.57005   -0.02300
         0.49883   -0.14248   -1.56931
    site 39:
        -1.74649   -0.50872    0.36824
        -0.49124   -0.53735    0.05898
         0.51481    0.17761   -1.58896
    site 40:
        -2.01100    0.14870   -0.94533
        -0.18809   -1.00330   -0.19176
        -0.69106   -0.01438   -0.65069
    site 41:
        -2.03935   -0.16179   -0.94493
         0.18953   -1.03938    0.16515
        -0.67114    0.00286   -0.62109
    site 42:
        -0.40217   -0.64063    0.04238
        -0.55046   -1.42733    0.32088
         0.25375    0.93611   -0.37469
    site 43:
        -0.38136    0.65100    0.03935
         0.51096   -1.38470   -0.29420
         0.21926   -0.89496   -0.36154
    site 44:
        -0.68284   -0.27654    0.24104
        -0.19148   -1.36318   -0.45885
         0.31468   -0.43861   -1.38626
    site 45:
        -0.69713    0.30170    0.23915
         0.18234   -1.27384    0.44399
         0.30960    0.46706   -1.41824
    site 46:
         5.43352    0.21346   -0.06616
         0.00294    4.08412    0.13187
        -0.21826    0.30717    4.05709
    site 47:
         5.36778   -0.20944   -0.06329
        -0.02315    4.06862   -0.13963
        -0.22277   -0.30026    4.13487
    site 48:
         3.93180   -0.15676    0.57145
        -0.07735    3.69497    0.75620
         0.17266    1.53123    4.33457
    site 49:
         4.15835   -0.03590    0.40923
        -0.07628    3.72244   -0.62159
        -0.03601   -1.42960    4.36441
    site 50:
         4.29858   -1.11158   -0.10808
        -1.26988    3.16420   -0.23406
         0.36648   -0.10787    4.95892
    site 51:
         4.40592    1.18044   -0.08336
         1.38301    3.22158    0.18920
         0.34641    0.06858    4.78447
    site 52:
         4.26579    0.13761   -0.03701
         0.10228    2.85036    0.85745
        -0.02667    0.63523    2.76733
    site 53:
         4.27381   -0.09668   -0.06699
        -0.05439    2.78997   -0.82888
        -0.02697   -0.71744    2.94207
    site 54:
         4.43923   -0.68607   -0.45248
        -0.19666    3.18104   -0.46748
         0.12085   -0.75637    3.42108
    site 55:
         4.42280    0.61147   -0.55124
         0.06631    2.98217    0.54524
         0.09760    0.83299    3.46534
    site 56:
         3.84169    0.21216    0.06231
        -0.05280    3.36132    0.56544
        -0.16995    0.62943    3.33032
    site 57:
         3.86041   -0.24110    0.09821
         0.07984    3.46191   -0.54539
        -0.11603   -0.64185    3.37846
  Z* charge neutrality: 3.153e-1 e pre-enforcement
  solved inside a basis spanned on kpoints, on 8×4×4 k-points, taken by the longest dipole's decay: ε∞ is read to err by 4.8e-2, Z* by 1.2e-1 e
```

From the change between its meshes, our DFT code puts the error of ε∞ at 0.048 and that of the charges at 0.12 e.

The principal values of the electronic permittivity ε∞ are 3.575, 3.884 and 4.025, with a mean of 3.828. Their square roots, 1.891, 1.971 and 2.006, are the refractive indices well below the gap and above the vibrations.

The log of the vibrations tells of the 4f electrons.

#### Born charges

A Born charge Z*(αβ) is the dipole along α that appears for each Å that the atom moves along β, which is also the force along β in a field along α. The charges have to sum to zero over the cell. Our DFT code's raw ones missed that by 0.32 e, which it took off itself. The printed tensors come to the following in e, for one atom of each site:

| Site | Atoms | Mean | Principal values of the symmetric part |
| --- | --- | --- | --- |
| Cl1 | 1 | -1.246 | -2.02 -1.15 -0.56 |
| Cl2 | 1 | -1.275 | -2.06 -1.16 -0.61 |
| Cl3 | 1 | -1.323 | -2.07 -1.30 -0.60 |
| Cl4 | 1 | -1.288 | -1.94 -1.29 -0.63 |
| Cl5 | 1 | -1.216 | -1.87 -1.18 -0.60 |
| Cl6 | 1 | -1.271 | -1.97 -1.26 -0.58 |
| Cl7 | 1 | -1.423 | -2.68 -0.90 -0.69 |
| Cl8 | 1 | -1.280 | -2.06 -1.26 -0.51 |
| K1 | 1 | 1.201 | 1.03 1.19 1.38 |
| K2 | 1 | 1.194 | 1.02 1.18 1.38 |
| Br1 | 1 | -1.136 | -1.81 -1.13 -0.47 |
| Br2 | 1 | -1.196 | -1.81 -1.22 -0.55 |
| Br3 | 1 | -0.816 | -2.07 -0.26 -0.12 |
| Br4 | 1 | -0.556 | -1.45 -0.20 -0.02 |
| Br5 | 1 | -0.669 | -1.76 -0.20 -0.05 |
| Br6 | 1 | -0.816 | -2.08 -0.26 -0.10 |
| Br7 | 1 | -1.409 | -2.79 -0.88 -0.55 |
| Br8 | 1 | -1.273 | -2.37 -1.11 -0.34 |
| Br9 | 1 | -1.276 | -2.35 -1.12 -0.36 |
| Br10 | 1 | -1.216 | -1.88 -1.34 -0.43 |
| Br11 | 1 | -0.746 | -1.79 -0.43 -0.01 |
| Br12 | 1 | -0.733 | -1.73 -0.42 -0.05 |
| Br13 | 1 | -0.809 | -2.25 -0.13 -0.05 |
| Br14 | 1 | -0.810 | -2.24 -0.13 -0.06 |
| Br15 | 1 | -0.890 | -2.16 -0.33 -0.18 |
| Br16 | 1 | -1.099 | -2.47 -0.50 -0.33 |
| Br17 | 1 | -1.104 | -2.49 -0.49 -0.33 |
| Br18 | 1 | -0.914 | -2.27 -0.30 -0.17 |
| Br19 | 1 | -1.549 | -2.82 -1.15 -0.67 |
| Br20 | 1 | -1.576 | -2.89 -1.16 -0.67 |
| Br21 | 1 | -1.141 | -2.46 -0.80 -0.17 |
| Br22 | 1 | -1.143 | -2.44 -0.82 -0.16 |
| Br23 | 1 | -0.741 | -1.53 -0.42 -0.28 |
| Br24 | 1 | -0.751 | -1.56 -0.42 -0.27 |
| Br25 | 1 | -1.220 | -2.80 -0.50 -0.36 |
| Br26 | 1 | -1.192 | -2.67 -0.53 -0.38 |
| Br27 | 1 | -1.475 | -2.44 -1.48 -0.50 |
| Br28 | 1 | -1.461 | -2.44 -1.41 -0.53 |
| Br29 | 1 | -1.297 | -2.23 -1.28 -0.38 |
| Br30 | 1 | -1.291 | -2.24 -1.27 -0.36 |
| Br31 | 1 | -1.222 | -2.40 -1.01 -0.26 |
| Br32 | 1 | -1.233 | -2.41 -1.04 -0.25 |
| Br33 | 1 | -0.735 | -1.96 -0.24 -0.01 |
| Br34 | 1 | -0.709 | -1.88 -0.24 0.00 |
| Br35 | 1 | -1.144 | -1.82 -1.19 -0.42 |
| Br36 | 1 | -1.130 | -1.81 -1.16 -0.42 |
| Te1 | 1 | 4.525 | 3.83 4.29 5.45 |
| Te2 | 1 | 4.524 | 3.86 4.32 5.39 |
| Te3 | 1 | 3.987 | 2.74 3.98 5.24 |
| Te4 | 1 | 4.082 | 2.97 4.13 5.15 |
| Te5 | 1 | 4.141 | 2.41 4.80 5.21 |
| Te6 | 1 | 4.137 | 2.40 4.72 5.29 |
| Er1 | 1 | 3.294 | 2.06 3.55 4.28 |
| Er2 | 1 | 3.335 | 2.09 3.64 4.28 |
| Er3 | 1 | 3.680 | 2.57 3.89 4.58 |
| Er4 | 1 | 3.623 | 2.41 3.95 4.51 |
| Er5 | 1 | 3.511 | 2.74 3.85 3.95 |
| Er6 | 1 | 3.567 | 2.82 3.85 4.03 |

The mean Born charges are -1.29 on Cl (nominally -1), +1.20 on K (nominally +1), -1.07 on Br (nominally -1), +4.23 on Te (nominally +4) and +3.50 on Er (nominally +3). A Born charge differs from the ion's own charge because electrons shift along the bonds as their lengths change. The nominal charges are only those assumed for the formula, and needn't be the ions' own.

#### The lattice's part

In a slow field the ions move too, along the modes that were calculated for the vibrations at Γ. A mode with the mass-weighted eigenvector e has the dipole p(α) = Σ Z*(αβ) e(β)/√m, summed over the atoms, and adds 4π(e²/4πε₀) p(α) p(β)/(V ω²) to the permittivity, where e²/4πε₀ = 14.400 eV Å.

For the mode that adds most, at 28 cm⁻¹ (A), |p|² is 0.02201 e²/amu, ω² is 0.00280 eV/Å²/amu and V is 1955.46 Å³. So it adds 4π × 14.400 × 0.02201/(1955.46 × 0.00280) = 0.727 to the trace, or 0.242 to the mean. All the real modes that carry a dipole follow.

| cm⁻¹ | Symmetry | Dipole p (e/√amu) | Δε xx | yy | zz | yz | xz | xy | Mean |
| --- | --- | --- | --- | --- | --- | --- | --- | --- | --- |
| 10.8 | A | 0.0025 0.0057 -0.0106 | 0.001 | 0.007 | 0.024 | -0.013 | -0.006 | 0.003 | 0.011 |
| 11.2 | A | -0.0069 -0.0004 0.0128 | 0.009 | 0.000 | 0.033 | -0.001 | -0.018 | 0.001 | 0.014 |
| 16.7 | A | -0.0015 0.0123 0.0060 | 0.000 | 0.014 | 0.003 | 0.007 | -0.001 | -0.002 | 0.006 |
| 17.6 | A | 0.0065 0.0028 0.0415 | 0.003 | 0.001 | 0.140 | 0.009 | 0.022 | 0.001 | 0.048 |
| 18.6 | A | 0.0021 0.0092 0.0229 | 0.000 | 0.006 | 0.038 | 0.015 | 0.004 | 0.001 | 0.015 |
| 19.7 | A | 0.0083 -0.0111 0.0249 | 0.004 | 0.008 | 0.040 | -0.018 | 0.013 | -0.006 | 0.018 |
| 21.0 | A | 0.0060 0.0028 0.0089 | 0.002 | 0.000 | 0.005 | 0.001 | 0.003 | 0.001 | 0.002 |
| 21.3 | A | 0.0026 0.0215 0.0062 | 0.000 | 0.025 | 0.002 | 0.007 | 0.001 | 0.003 | 0.009 |
| 21.9 | A | -0.0137 0.0179 0.0114 | 0.010 | 0.017 | 0.007 | 0.011 | -0.008 | -0.013 | 0.011 |
| 23.8 | A | 0.0004 0.0047 0.0304 | 0.000 | 0.001 | 0.041 | 0.006 | 0.001 | 0.000 | 0.014 |
| 24.8 | A | 0.0049 -0.0125 -0.0113 | 0.001 | 0.006 | 0.005 | 0.006 | -0.002 | -0.003 | 0.004 |
| 26.0 | A | -0.0924 -0.0032 -0.0284 | 0.318 | 0.000 | 0.030 | 0.003 | 0.098 | 0.011 | 0.116 |
| 27.6 | A | 0.0016 -0.0003 0.1484 | 0.000 | 0.000 | 0.727 | -0.002 | 0.008 | 0.000 | 0.242 |
| 29.8 | A | 0.0067 0.0055 0.0232 | 0.001 | 0.001 | 0.015 | 0.004 | 0.004 | 0.001 | 0.006 |
| 30.2 | A | -0.0020 0.0313 -0.0211 | 0.000 | 0.027 | 0.012 | -0.018 | 0.001 | -0.002 | 0.013 |
| 31.4 | A | -0.0130 -0.0207 0.0132 | 0.004 | 0.011 | 0.004 | -0.007 | -0.004 | 0.007 | 0.007 |
| 32.7 | A | -0.0410 0.0011 0.0631 | 0.039 | 0.000 | 0.094 | 0.002 | -0.061 | -0.001 | 0.044 |
| 33.8 | A | -0.0145 -0.0167 -0.0323 | 0.005 | 0.006 | 0.023 | 0.012 | 0.010 | 0.005 | 0.011 |
| 34.4 | A | -0.0124 -0.0214 -0.0239 | 0.003 | 0.010 | 0.012 | 0.011 | 0.006 | 0.006 | 0.008 |
| 35.7 | A | 0.0379 -0.0069 0.0343 | 0.028 | 0.001 | 0.023 | -0.005 | 0.026 | -0.005 | 0.018 |
| 37.3 | A | -0.0128 0.0012 -0.0487 | 0.003 | 0.000 | 0.043 | -0.001 | 0.011 | 0.000 | 0.015 |
| 38.1 | A | -0.0034 -0.0015 0.0070 | 0.000 | 0.000 | 0.001 | 0.000 | 0.000 | 0.000 | 0.000 |
| 39.0 | A | 0.0234 -0.0115 0.0312 | 0.009 | 0.002 | 0.016 | -0.006 | 0.012 | -0.004 | 0.009 |
| 39.3 | A | -0.0859 0.0036 -0.0178 | 0.120 | 0.000 | 0.005 | -0.001 | 0.025 | -0.005 | 0.042 |
| 40.8 | A | -0.0634 -0.0059 -0.0092 | 0.061 | 0.001 | 0.001 | 0.001 | 0.009 | 0.006 | 0.021 |
| 41.8 | A | -0.0130 -0.0447 -0.0034 | 0.002 | 0.029 | 0.000 | 0.002 | 0.001 | 0.008 | 0.010 |
| 43.2 | A | -0.0240 0.0215 -0.0338 | 0.008 | 0.006 | 0.015 | -0.010 | 0.011 | -0.007 | 0.010 |
| 43.6 | A | -0.0061 -0.0197 -0.0239 | 0.000 | 0.005 | 0.008 | 0.006 | 0.002 | 0.002 | 0.004 |
| 44.3 | A | 0.0091 0.0124 0.0116 | 0.001 | 0.002 | 0.002 | 0.002 | 0.001 | 0.001 | 0.002 |
| 44.5 | A | -0.0254 0.0196 -0.0208 | 0.008 | 0.005 | 0.006 | -0.005 | 0.007 | -0.006 | 0.006 |
| 44.7 | A | 0.0240 0.0068 -0.0405 | 0.007 | 0.001 | 0.021 | -0.003 | -0.012 | 0.002 | 0.010 |
| 46.1 | A | -0.0306 0.0032 0.0233 | 0.011 | 0.000 | 0.006 | 0.001 | -0.008 | -0.001 | 0.006 |
| 47.3 | A | -0.0169 0.0335 -0.0189 | 0.003 | 0.013 | 0.004 | -0.007 | 0.004 | -0.006 | 0.007 |
| 47.6 | A | 0.0530 -0.0183 -0.0167 | 0.031 | 0.004 | 0.003 | 0.003 | -0.010 | -0.011 | 0.013 |
| 48.1 | A | -0.1125 -0.0197 0.0567 | 0.138 | 0.004 | 0.035 | -0.012 | -0.069 | 0.024 | 0.059 |
| 48.6 | A | -0.0625 0.0261 0.0390 | 0.042 | 0.007 | 0.016 | 0.011 | -0.026 | -0.017 | 0.022 |
| 49.5 | A | -0.0099 -0.0355 0.0022 | 0.001 | 0.013 | 0.000 | -0.001 | 0.000 | 0.004 | 0.005 |
| 50.6 | A | -0.0236 -0.0399 0.0053 | 0.005 | 0.016 | 0.000 | -0.002 | -0.001 | 0.009 | 0.007 |
| 51.4 | A | -0.0050 -0.0153 0.0161 | 0.000 | 0.002 | 0.002 | -0.002 | -0.001 | 0.001 | 0.002 |
| 52.1 | A | -0.0006 -0.0358 0.0965 | 0.000 | 0.012 | 0.086 | -0.032 | -0.001 | 0.000 | 0.033 |
| 52.7 | A | -0.0718 0.0109 -0.0194 | 0.047 | 0.001 | 0.003 | -0.002 | 0.013 | -0.007 | 0.017 |
| 54.1 | A | 0.0409 -0.0606 0.0307 | 0.014 | 0.031 | 0.008 | -0.016 | 0.011 | -0.021 | 0.018 |
| 55.1 | A | -0.0876 -0.0190 -0.1686 | 0.064 | 0.003 | 0.235 | 0.027 | 0.122 | 0.014 | 0.101 |
| 55.3 | A | 0.1076 0.0125 -0.0518 | 0.095 | 0.001 | 0.022 | -0.005 | -0.046 | 0.011 | 0.040 |
| 56.0 | A | -0.0784 0.0118 -0.0133 | 0.049 | 0.001 | 0.001 | -0.001 | 0.008 | -0.007 | 0.017 |
| 56.6 | A | 0.0511 0.0426 0.0694 | 0.021 | 0.014 | 0.038 | 0.023 | 0.028 | 0.017 | 0.024 |
| 57.7 | A | -0.0232 0.0346 0.0310 | 0.004 | 0.009 | 0.007 | 0.008 | -0.005 | -0.006 | 0.007 |
| 59.2 | A | 0.0117 0.0476 0.0746 | 0.001 | 0.016 | 0.040 | 0.025 | 0.006 | 0.004 | 0.019 |
| 59.4 | A | 0.0552 0.0160 0.0184 | 0.022 | 0.002 | 0.002 | 0.002 | 0.007 | 0.006 | 0.009 |
| 61.4 | A | -0.0197 0.0083 -0.1609 | 0.003 | 0.000 | 0.173 | -0.009 | 0.021 | -0.001 | 0.059 |
| 61.9 | A | -0.0180 -0.0430 -0.0442 | 0.002 | 0.012 | 0.013 | 0.012 | 0.005 | 0.005 | 0.009 |
| 63.9 | A | 0.0360 0.0262 0.1423 | 0.008 | 0.004 | 0.125 | 0.023 | 0.032 | 0.006 | 0.046 |
| 64.4 | A | -0.0128 -0.0603 0.0480 | 0.001 | 0.022 | 0.014 | -0.018 | -0.004 | 0.005 | 0.012 |
| 65.2 | A | -0.0395 0.0551 0.0337 | 0.009 | 0.018 | 0.007 | 0.011 | -0.008 | -0.013 | 0.011 |
| 66.5 | A | -0.0320 -0.0391 -0.0537 | 0.006 | 0.009 | 0.016 | 0.012 | 0.010 | 0.007 | 0.010 |
| 67.2 | A | -0.0541 0.0025 -0.0835 | 0.016 | 0.000 | 0.039 | -0.001 | 0.025 | -0.001 | 0.018 |
| 67.5 | A | -0.0264 -0.0225 0.0759 | 0.004 | 0.003 | 0.032 | -0.009 | -0.011 | 0.003 | 0.013 |
| 69.3 | A | -0.1068 -0.0044 0.1130 | 0.060 | 0.000 | 0.067 | -0.003 | -0.063 | 0.002 | 0.042 |
| 69.8 | A | 0.0676 0.0121 0.1741 | 0.024 | 0.001 | 0.157 | 0.011 | 0.061 | 0.004 | 0.060 |
| 70.1 | A | 0.0465 0.0921 0.0539 | 0.011 | 0.043 | 0.015 | 0.025 | 0.013 | 0.022 | 0.023 |
| 71.5 | A | 0.1538 0.0204 -0.0218 | 0.116 | 0.002 | 0.002 | -0.002 | -0.017 | 0.015 | 0.040 |
| 72.3 | A | -0.0008 -0.0722 0.0746 | 0.000 | 0.025 | 0.027 | -0.026 | 0.000 | 0.000 | 0.017 |
| 73.2 | A | 0.0498 -0.0458 0.0561 | 0.012 | 0.010 | 0.015 | -0.012 | 0.013 | -0.011 | 0.012 |
| 74.9 | A | -0.1486 -0.0084 -0.0297 | 0.099 | 0.000 | 0.004 | 0.001 | 0.020 | 0.006 | 0.034 |
| 75.3 | A | 0.0575 -0.0198 0.0453 | 0.015 | 0.002 | 0.009 | -0.004 | 0.012 | -0.005 | 0.009 |
| 75.8 | A | 0.0104 -0.0617 0.0879 | 0.000 | 0.017 | 0.034 | -0.024 | 0.004 | -0.003 | 0.017 |
| 77.5 | A | -0.0724 0.0814 -0.0094 | 0.022 | 0.028 | 0.000 | -0.003 | 0.003 | -0.025 | 0.017 |
| 78.0 | A | -0.1322 0.0381 -0.1813 | 0.072 | 0.006 | 0.136 | -0.029 | 0.099 | -0.021 | 0.071 |
| 78.2 | A | 0.0174 0.0519 -0.0379 | 0.001 | 0.011 | 0.006 | -0.008 | -0.003 | 0.004 | 0.006 |
| 79.1 | A | 0.0656 -0.0709 0.0977 | 0.017 | 0.020 | 0.038 | -0.028 | 0.026 | -0.019 | 0.025 |
| 79.9 | A | -0.0435 0.0577 0.0827 | 0.007 | 0.013 | 0.027 | 0.019 | -0.014 | -0.010 | 0.016 |
| 82.7 | A | -0.1934 -0.0095 -0.0764 | 0.138 | 0.000 | 0.022 | 0.003 | 0.054 | 0.007 | 0.053 |
| 83.7 | A | -0.1226 -0.0055 -0.0887 | 0.054 | 0.000 | 0.028 | 0.002 | 0.039 | 0.002 | 0.027 |
| 85.2 | A | -0.0289 0.0489 0.1195 | 0.003 | 0.008 | 0.050 | 0.020 | -0.012 | -0.005 | 0.020 |
| 85.6 | A | 0.0578 0.0769 0.2508 | 0.011 | 0.020 | 0.216 | 0.066 | 0.050 | 0.015 | 0.083 |
| 86.9 | A | 0.0044 -0.0169 -0.0801 | 0.000 | 0.001 | 0.021 | 0.004 | -0.001 | 0.000 | 0.007 |
| 87.0 | A | -0.0074 -0.0270 0.1137 | 0.000 | 0.002 | 0.043 | -0.010 | -0.003 | 0.001 | 0.015 |
| 87.7 | A | -0.1784 0.1040 0.0223 | 0.104 | 0.035 | 0.002 | 0.008 | -0.013 | -0.061 | 0.047 |
| 87.9 | A | -0.0573 -0.0289 -0.0676 | 0.011 | 0.003 | 0.015 | 0.006 | 0.013 | 0.005 | 0.009 |
| 89.1 | A | 0.0404 0.0077 0.1576 | 0.005 | 0.000 | 0.079 | 0.004 | 0.020 | 0.001 | 0.028 |
| 89.5 | A | -0.0415 -0.0294 0.0004 | 0.005 | 0.003 | 0.000 | 0.000 | 0.000 | 0.004 | 0.003 |
| 90.3 | A | 0.0851 -0.0432 -0.2089 | 0.022 | 0.006 | 0.135 | 0.028 | -0.055 | -0.011 | 0.054 |
| 91.1 | A | 0.0645 -0.0515 -0.0470 | 0.013 | 0.008 | 0.007 | 0.007 | -0.009 | -0.010 | 0.009 |
| 91.9 | A | -0.0172 -0.0529 0.0669 | 0.001 | 0.008 | 0.013 | -0.011 | -0.003 | 0.003 | 0.008 |
| 92.4 | A | 0.1347 0.0338 0.0200 | 0.053 | 0.003 | 0.001 | 0.002 | 0.008 | 0.013 | 0.019 |
| 92.6 | A | 0.1685 0.1291 -0.0994 | 0.083 | 0.049 | 0.029 | -0.038 | -0.049 | 0.064 | 0.054 |
| 94.3 | A | 0.1004 -0.1087 -0.0146 | 0.029 | 0.033 | 0.001 | 0.004 | -0.004 | -0.031 | 0.021 |
| 95.5 | A | 0.0559 0.0140 -0.1111 | 0.009 | 0.001 | 0.034 | -0.004 | -0.017 | 0.002 | 0.014 |
| 97.2 | A | 0.0291 0.0973 -0.0594 | 0.002 | 0.025 | 0.009 | -0.015 | -0.005 | 0.008 | 0.012 |
| 97.4 | A | 0.0530 0.1433 0.0871 | 0.007 | 0.055 | 0.020 | 0.033 | 0.012 | 0.020 | 0.027 |
| 98.7 | A | 0.1521 0.0738 -0.0278 | 0.060 | 0.014 | 0.002 | -0.005 | -0.011 | 0.029 | 0.025 |
| 100.7 | A | 0.2160 -0.1378 -0.0267 | 0.116 | 0.047 | 0.002 | 0.009 | -0.014 | -0.074 | 0.055 |
| 101.5 | A | 0.0782 0.0449 0.1153 | 0.015 | 0.005 | 0.032 | 0.013 | 0.022 | 0.009 | 0.017 |
| 102.6 | A | 0.0237 -0.0013 -0.0522 | 0.001 | 0.000 | 0.007 | 0.000 | -0.003 | 0.000 | 0.003 |
| 104.0 | A | -0.0636 0.0510 0.0208 | 0.009 | 0.006 | 0.001 | 0.002 | -0.003 | -0.008 | 0.005 |
| 104.4 | A | -0.2510 -0.0739 0.2447 | 0.146 | 0.013 | 0.138 | -0.042 | -0.142 | 0.043 | 0.099 |
| 105.9 | A | -0.1290 0.0256 0.0806 | 0.037 | 0.001 | 0.015 | 0.005 | -0.023 | -0.007 | 0.018 |
| 107.5 | A | 0.2303 -0.1868 -0.0788 | 0.115 | 0.076 | 0.014 | 0.032 | -0.040 | -0.094 | 0.068 |
| 109.7 | A | -0.0840 -0.1893 -0.0235 | 0.015 | 0.075 | 0.001 | 0.009 | 0.004 | 0.033 | 0.030 |
| 111.2 | A | -0.0689 0.1184 -0.0463 | 0.010 | 0.029 | 0.004 | -0.011 | 0.006 | -0.017 | 0.014 |
| 111.8 | A | 0.0469 -0.0669 0.1946 | 0.004 | 0.009 | 0.076 | -0.026 | 0.018 | -0.006 | 0.030 |
| 113.1 | A | -0.1506 0.0109 -0.0024 | 0.045 | 0.000 | 0.000 | 0.000 | 0.001 | -0.003 | 0.015 |
| 113.5 | A | 0.2933 0.0842 -0.0543 | 0.168 | 0.014 | 0.006 | -0.009 | -0.031 | 0.048 | 0.063 |
| 113.6 | A | -0.3380 0.0059 -0.0384 | 0.223 | 0.000 | 0.003 | 0.000 | 0.025 | -0.004 | 0.075 |
| 114.4 | A | -0.0404 -0.0681 -0.0516 | 0.003 | 0.009 | 0.005 | 0.007 | 0.004 | 0.005 | 0.006 |
| 117.2 | A | -0.1181 -0.1249 -0.0258 | 0.026 | 0.029 | 0.001 | 0.006 | 0.006 | 0.027 | 0.018 |
| 117.8 | A | 0.3888 0.0181 -0.1724 | 0.274 | 0.001 | 0.054 | -0.006 | -0.122 | 0.013 | 0.110 |
| 118.2 | A | -0.1405 0.0449 0.0140 | 0.036 | 0.004 | 0.000 | 0.001 | -0.004 | -0.011 | 0.013 |
| 119.9 | A | 0.1040 -0.1723 -0.0113 | 0.019 | 0.052 | 0.000 | 0.003 | -0.002 | -0.031 | 0.024 |
| 121.6 | A | 0.1592 0.0779 -0.1633 | 0.043 | 0.010 | 0.045 | -0.022 | -0.044 | 0.021 | 0.033 |
| 124.5 | A | 0.2084 0.0136 0.1490 | 0.070 | 0.000 | 0.036 | 0.003 | 0.050 | 0.005 | 0.036 |
| 124.9 | A | 0.0234 0.0210 -0.0554 | 0.001 | 0.001 | 0.005 | -0.002 | -0.002 | 0.001 | 0.002 |
| 126.2 | A | 0.1075 -0.0905 0.0847 | 0.018 | 0.013 | 0.011 | -0.012 | 0.014 | -0.015 | 0.014 |
| 132.4 | A | 0.1922 -0.0279 -0.0274 | 0.053 | 0.001 | 0.001 | 0.001 | -0.008 | -0.008 | 0.018 |
| 136.6 | A | 0.1127 0.0431 -0.0419 | 0.017 | 0.003 | 0.002 | -0.002 | -0.006 | 0.007 | 0.007 |
| 141.2 | A | -0.0948 0.1757 -0.1854 | 0.011 | 0.039 | 0.043 | -0.041 | 0.022 | -0.021 | 0.031 |
| 143.0 | A | 0.0299 0.0826 -0.0631 | 0.001 | 0.008 | 0.005 | -0.006 | -0.002 | 0.003 | 0.005 |
| 144.7 | A | 0.0992 -0.0308 -0.0987 | 0.012 | 0.001 | 0.012 | 0.004 | -0.012 | -0.004 | 0.008 |
| 145.5 | A | 0.1178 0.1309 0.1779 | 0.016 | 0.020 | 0.038 | 0.028 | 0.025 | 0.018 | 0.025 |
| 146.4 | A | -0.1206 0.1199 -0.1817 | 0.017 | 0.017 | 0.039 | -0.026 | 0.026 | -0.017 | 0.024 |
| 149.2 | A | -0.1082 -0.2710 -0.3665 | 0.013 | 0.083 | 0.152 | 0.112 | 0.045 | 0.033 | 0.083 |
| 151.1 | A | 0.0374 -0.0784 0.0122 | 0.002 | 0.007 | 0.000 | -0.001 | 0.001 | -0.003 | 0.003 |
| 152.3 | A | -0.0759 0.1893 0.2126 | 0.006 | 0.039 | 0.049 | 0.044 | -0.017 | -0.016 | 0.031 |
| 155.4 | A | 0.0766 -0.0438 -0.0227 | 0.006 | 0.002 | 0.001 | 0.001 | -0.002 | -0.003 | 0.003 |
| 158.8 | A | -0.3167 -0.0072 -0.0964 | 0.100 | 0.000 | 0.009 | 0.001 | 0.030 | 0.002 | 0.036 |
| 159.7 | A | 0.1216 0.2465 -0.1372 | 0.015 | 0.060 | 0.019 | -0.033 | -0.016 | 0.030 | 0.031 |
| 161.4 | A | -0.2083 0.2202 0.0121 | 0.042 | 0.047 | 0.000 | 0.003 | -0.002 | -0.044 | 0.030 |
| 162.8 | A | 0.2542 0.0270 0.0348 | 0.061 | 0.001 | 0.001 | 0.001 | 0.008 | 0.007 | 0.021 |
| 165.4 | A | 0.2339 0.0649 0.0008 | 0.050 | 0.004 | 0.000 | 0.000 | 0.000 | 0.014 | 0.018 |
| 166.6 | A | 0.0528 0.0848 -0.1601 | 0.003 | 0.007 | 0.023 | -0.012 | -0.008 | 0.004 | 0.011 |
| 167.4 | A | -0.2205 -0.1993 0.0503 | 0.044 | 0.036 | 0.002 | -0.009 | -0.010 | 0.039 | 0.027 |
| 168.4 | A | 0.2565 0.0419 -0.0754 | 0.058 | 0.002 | 0.005 | -0.003 | -0.017 | 0.010 | 0.022 |
| 169.3 | A | -0.0856 0.0189 0.0811 | 0.006 | 0.000 | 0.006 | 0.001 | -0.006 | -0.001 | 0.004 |
| 171.2 | A | 0.3218 0.0024 0.0915 | 0.089 | 0.000 | 0.007 | 0.000 | 0.025 | 0.001 | 0.032 |
| 172.0 | A | -0.0313 0.1168 0.0335 | 0.001 | 0.012 | 0.001 | 0.003 | -0.001 | -0.003 | 0.004 |
| 175.4 | A | -0.0602 -0.2343 -0.2245 | 0.003 | 0.045 | 0.041 | 0.043 | 0.011 | 0.012 | 0.030 |
| 179.7 | A | -0.2672 -0.0531 0.2811 | 0.056 | 0.002 | 0.062 | -0.012 | -0.059 | 0.011 | 0.040 |
| 183.1 | A | -0.2081 -0.1402 -0.0276 | 0.032 | 0.015 | 0.001 | 0.003 | 0.004 | 0.022 | 0.016 |
| 191.5 | A | 0.4518 -0.0608 0.2994 | 0.140 | 0.003 | 0.062 | -0.012 | 0.093 | -0.019 | 0.068 |
| 192.3 | A | 0.2389 -0.6041 0.0477 | 0.039 | 0.248 | 0.002 | -0.020 | 0.008 | -0.098 | 0.096 |
| 194.9 | A | 0.4032 0.0396 0.0681 | 0.108 | 0.001 | 0.003 | 0.002 | 0.018 | 0.011 | 0.037 |
| 197.2 | A | -0.4816 -0.0120 -0.2967 | 0.150 | 0.000 | 0.057 | 0.002 | 0.092 | 0.004 | 0.069 |
| 199.0 | A | -0.4484 -0.0442 0.0774 | 0.128 | 0.001 | 0.004 | -0.002 | -0.022 | 0.013 | 0.044 |
| 204.8 | A | 0.3049 0.0451 0.0248 | 0.056 | 0.001 | 0.000 | 0.001 | 0.005 | 0.008 | 0.019 |
| 207.2 | A | 0.4835 -0.0357 0.0987 | 0.137 | 0.001 | 0.006 | -0.002 | 0.028 | -0.010 | 0.048 |
| 211.8 | A | -0.0933 0.0268 0.6985 | 0.005 | 0.000 | 0.274 | 0.010 | -0.037 | -0.001 | 0.093 |
| 212.5 | A | -0.1256 -0.0480 0.1454 | 0.009 | 0.001 | 0.012 | -0.004 | -0.010 | 0.003 | 0.007 |
| 215.6 | A | 0.0869 0.4032 -0.2988 | 0.004 | 0.088 | 0.048 | -0.065 | -0.014 | 0.019 | 0.047 |
| 219.7 | A | -0.2327 -0.0967 0.0414 | 0.028 | 0.005 | 0.001 | -0.002 | -0.005 | 0.012 | 0.011 |
| 221.4 | A | -0.0364 0.4494 -0.0156 | 0.001 | 0.104 | 0.000 | -0.004 | 0.000 | -0.008 | 0.035 |
| 222.0 | A | 0.1219 0.0250 0.0494 | 0.008 | 0.000 | 0.001 | 0.001 | 0.003 | 0.002 | 0.003 |
| 222.9 | A | -0.1082 0.2146 0.1507 | 0.006 | 0.023 | 0.011 | 0.016 | -0.008 | -0.012 | 0.014 |
| 223.9 | A | 0.0429 0.4475 0.0257 | 0.001 | 0.101 | 0.000 | 0.006 | 0.001 | 0.010 | 0.034 |
| 228.1 | A | -0.0975 -0.0955 0.5058 | 0.005 | 0.004 | 0.124 | -0.023 | -0.024 | 0.005 | 0.044 |
| 230.6 | A | -0.2216 -0.0866 0.2583 | 0.023 | 0.004 | 0.032 | -0.011 | -0.027 | 0.009 | 0.019 |
| 230.8 | A | -0.0895 -0.1118 -0.1217 | 0.004 | 0.006 | 0.007 | 0.006 | 0.005 | 0.005 | 0.006 |
| 232.9 | A | 0.0889 -0.0364 0.1802 | 0.004 | 0.001 | 0.015 | -0.003 | 0.007 | -0.002 | 0.006 |
| 233.4 | A | 0.1665 -0.1091 0.0958 | 0.013 | 0.005 | 0.004 | -0.005 | 0.007 | -0.008 | 0.008 |
| 236.4 | A | -0.0728 -0.2935 0.0437 | 0.002 | 0.039 | 0.001 | -0.006 | -0.001 | 0.010 | 0.014 |
| 238.5 | A | 0.2637 -0.1378 -0.2592 | 0.031 | 0.008 | 0.030 | 0.016 | -0.030 | -0.016 | 0.023 |
| 239.0 | A | 0.0990 -0.0606 -0.3306 | 0.004 | 0.002 | 0.048 | 0.009 | -0.014 | -0.003 | 0.018 |
| 242.8 | A | -0.0378 0.1340 -0.0038 | 0.001 | 0.008 | 0.000 | 0.000 | 0.000 | -0.002 | 0.003 |
| 244.5 | A | -0.0850 0.1586 -0.0753 | 0.003 | 0.011 | 0.002 | -0.005 | 0.003 | -0.006 | 0.005 |
| 245.7 | A | -0.2474 -0.1363 0.0531 | 0.026 | 0.008 | 0.001 | -0.003 | -0.005 | 0.014 | 0.011 |
| 247.0 | A | -0.0061 0.0517 -0.0080 | 0.000 | 0.001 | 0.000 | 0.000 | 0.000 | 0.000 | 0.000 |
| 250.8 | A | 0.1140 -0.0936 0.0314 | 0.005 | 0.004 | 0.000 | -0.001 | 0.001 | -0.004 | 0.003 |
| 254.5 | A | 0.0487 0.1928 -0.0356 | 0.001 | 0.014 | 0.000 | -0.003 | -0.001 | 0.004 | 0.005 |
| 255.2 | A | -0.2184 -0.0049 -0.1227 | 0.018 | 0.000 | 0.006 | 0.000 | 0.010 | 0.000 | 0.008 |
| 260.3 | A | 0.0449 -0.1459 -0.2287 | 0.001 | 0.008 | 0.019 | 0.012 | -0.004 | -0.002 | 0.009 |
| 265.8 | A | -0.0172 -0.0157 0.0992 | 0.000 | 0.000 | 0.004 | -0.001 | -0.001 | 0.000 | 0.001 |
| 267.7 | A | 0.1057 -0.1533 -0.1227 | 0.004 | 0.008 | 0.005 | 0.007 | -0.005 | -0.006 | 0.006 |

With ε∞, the static permittivity is:

```
 9.405  -0.004   0.295
-0.004   5.988   0.058
 0.295   0.058   9.238
```

Its principal values are 5.99, 9.02 and 9.63, with a mean of 8.21, of which the lattice gives 53%. It is the value at fixed cell shape, harmonic and at 0 K.

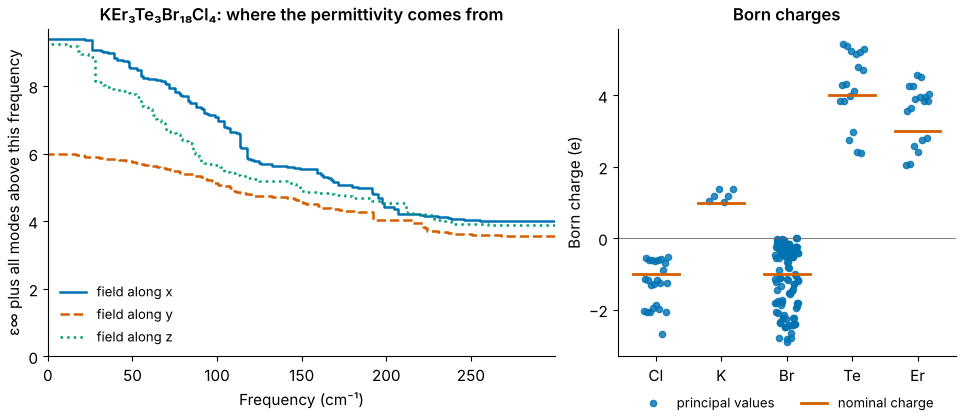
Left: the diagonal entries of the permittivity of ordering F1-117 (P1), as ε∞ plus what each real polar mode adds, summed from the highest mode down, so that they reach the static values at zero frequency. Right: the three principal values of the Born charge of each site, by element.

#### Longitudinal modes

A long longitudinal wave of polarisation carries its own field, which stiffens it. For a wave along the unit vector q, the dynamical matrix gains 4π(e²/4πε₀) (q·p)(q·p)′/(V q·ε∞·q) between any two polar modes. The table has the polar modes' frequencies in cm⁻¹, in order, without that field and for waves along each axis. A row needn't be one mode throughout, since the field mixes them.

| No field | q along x | q along y | q along z |
| --- | --- | --- | --- |
| 10.8 | 10.8 | 10.8 | 10.8 |
| 11.2 | 11.2 | 11.2 | 11.3 |
| 16.7 | 16.7 | 16.8 | 16.7 |
| 17.6 | 17.6 | 17.6 | 17.7 |
| 18.6 | 18.6 | 18.7 | 18.7 |
| 19.7 | 19.7 | 19.7 | 19.7 |
| 21.0 | 21.0 | 21.0 | 21.0 |
| 21.3 | 21.3 | 21.4 | 21.3 |
| 21.9 | 21.9 | 21.9 | 21.9 |
| 23.8 | 23.8 | 23.8 | 23.8 |
| 24.8 | 24.8 | 24.8 | 24.8 |
| 26.0 | 26.4 | 26.0 | 26.0 |
| 27.6 | 27.6 | 27.6 | 28.7 |
| 29.8 | 29.8 | 29.8 | 29.9 |
| 30.2 | 30.2 | 30.2 | 30.2 |
| 31.4 | 31.4 | 31.4 | 31.4 |
| 32.7 | 32.8 | 32.7 | 32.9 |
| 33.8 | 33.9 | 33.9 | 33.9 |
| 34.4 | 34.4 | 34.4 | 34.4 |
| 35.7 | 35.7 | 35.7 | 35.7 |
| 37.3 | 37.3 | 37.3 | 37.4 |
| 38.1 | 38.1 | 38.1 | 38.1 |
| 39.0 | 39.0 | 39.0 | 39.0 |
| 39.3 | 39.5 | 39.3 | 39.3 |
| 40.8 | 41.0 | 40.8 | 40.8 |
| 41.8 | 41.8 | 41.9 | 41.8 |
| 43.2 | 43.2 | 43.2 | 43.2 |
| 43.6 | 43.6 | 43.7 | 43.7 |
| 44.3 | 44.3 | 44.3 | 44.3 |
| 44.5 | 44.5 | 44.5 | 44.5 |
| 44.7 | 44.7 | 44.7 | 44.7 |
| 46.1 | 46.1 | 46.1 | 46.1 |
| 47.3 | 47.3 | 47.4 | 47.3 |
| 47.6 | 47.7 | 47.7 | 47.6 |
| 48.1 | 48.3 | 48.1 | 48.1 |
| 48.6 | 48.8 | 48.6 | 48.6 |
| 49.5 | 49.5 | 49.5 | 49.5 |
| 50.6 | 50.6 | 50.7 | 50.6 |
| 51.4 | 51.4 | 51.4 | 51.4 |
| 52.1 | 52.1 | 52.1 | 52.3 |
| 52.7 | 52.8 | 52.7 | 52.7 |
| 54.1 | 54.2 | 54.3 | 54.1 |
| 55.1 | 55.2 | 55.2 | 55.3 |
| 55.3 | 55.6 | 55.3 | 55.8 |
| 56.0 | 56.2 | 56.0 | 56.0 |
| 56.6 | 56.7 | 56.7 | 56.8 |
| 57.7 | 57.8 | 57.8 | 57.8 |
| 59.2 | 59.2 | 59.3 | 59.4 |
| 59.4 | 59.5 | 59.4 | 59.4 |
| 61.4 | 61.4 | 61.4 | 61.8 |
| 61.9 | 61.9 | 62.0 | 62.1 |
| 63.9 | 63.9 | 63.9 | 64.3 |
| 64.4 | 64.4 | 64.5 | 64.6 |
| 65.2 | 65.2 | 65.3 | 65.2 |
| 66.5 | 66.6 | 66.6 | 66.6 |
| 67.2 | 67.2 | 67.2 | 67.3 |
| 67.5 | 67.5 | 67.5 | 67.7 |
| 69.3 | 69.5 | 69.3 | 69.4 |
| 69.8 | 69.8 | 69.8 | 70.1 |
| 70.1 | 70.2 | 70.4 | 70.8 |
| 71.5 | 71.9 | 71.5 | 71.5 |
| 72.3 | 72.3 | 72.5 | 72.5 |
| 73.2 | 73.3 | 73.3 | 73.3 |
| 74.9 | 75.1 | 74.9 | 74.9 |
| 75.3 | 75.4 | 75.3 | 75.3 |
| 75.8 | 75.8 | 75.9 | 76.0 |
| 77.5 | 77.5 | 77.6 | 77.5 |
| 78.0 | 78.2 | 78.0 | 78.2 |
| 78.2 | 78.3 | 78.3 | 78.5 |
| 79.1 | 79.2 | 79.2 | 79.3 |
| 79.9 | 80.0 | 80.1 | 80.2 |
| 82.7 | 83.1 | 82.7 | 82.8 |
| 83.7 | 84.1 | 83.7 | 83.8 |
| 85.2 | 85.2 | 85.2 | 85.2 |
| 85.6 | 85.6 | 85.7 | 86.4 |
| 86.9 | 86.9 | 86.9 | 87.0 |
| 87.0 | 87.0 | 87.0 | 87.5 |
| 87.7 | 87.9 | 87.9 | 87.7 |
| 87.9 | 88.3 | 88.0 | 88.1 |
| 89.1 | 89.2 | 89.1 | 89.5 |
| 89.5 | 89.5 | 89.5 | 89.5 |
| 90.3 | 90.4 | 90.3 | 91.1 |
| 91.1 | 91.2 | 91.2 | 91.6 |
| 91.9 | 91.9 | 91.9 | 92.1 |
| 92.4 | 92.5 | 92.4 | 92.4 |
| 92.6 | 93.2 | 92.9 | 93.4 |
| 94.3 | 94.5 | 94.5 | 94.3 |
| 95.5 | 95.5 | 95.5 | 95.9 |
| 97.2 | 97.2 | 97.3 | 97.3 |
| 97.4 | 97.4 | 97.9 | 97.8 |
| 98.7 | 99.0 | 98.9 | 98.8 |
| 100.7 | 101.2 | 101.2 | 100.8 |
| 101.5 | 101.6 | 101.6 | 101.7 |
| 102.6 | 102.6 | 102.6 | 102.7 |
| 104.0 | 104.0 | 104.1 | 104.0 |
| 104.4 | 105.0 | 104.5 | 105.5 |
| 105.9 | 106.1 | 105.9 | 106.4 |
| 107.5 | 108.2 | 108.1 | 107.8 |
| 109.7 | 109.8 | 110.4 | 109.8 |
| 111.2 | 111.2 | 111.6 | 111.2 |
| 111.8 | 111.8 | 112.1 | 112.7 |
| 113.1 | 113.1 | 113.1 | 113.1 |
| 113.5 | 113.5 | 113.6 | 113.6 |
| 113.6 | 114.3 | 113.7 | 113.7 |
| 114.4 | 115.4 | 114.5 | 114.5 |
| 117.2 | 117.2 | 117.5 | 117.2 |
| 117.8 | 118.1 | 117.8 | 118.2 |
| 118.2 | 119.7 | 118.2 | 118.5 |
| 119.9 | 121.0 | 120.6 | 119.9 |
| 121.6 | 123.0 | 121.9 | 122.2 |
| 124.5 | 124.9 | 124.5 | 124.8 |
| 124.9 | 125.8 | 124.9 | 125.2 |
| 126.2 | 127.7 | 126.4 | 126.5 |
| 132.4 | 133.4 | 132.4 | 132.4 |
| 136.6 | 136.9 | 136.6 | 136.6 |
| 141.2 | 141.4 | 141.6 | 141.6 |
| 143.0 | 143.0 | 143.1 | 143.0 |
| 144.7 | 144.8 | 144.7 | 144.8 |
| 145.5 | 145.7 | 145.7 | 145.8 |
| 146.4 | 146.7 | 146.6 | 146.8 |
| 149.2 | 149.4 | 150.2 | 151.0 |
| 151.1 | 151.1 | 151.2 | 151.1 |
| 152.3 | 152.4 | 153.1 | 154.1 |
| 155.4 | 155.4 | 155.4 | 155.4 |
| 158.8 | 159.4 | 158.8 | 159.0 |
| 159.7 | 160.0 | 160.3 | 160.2 |
| 161.4 | 161.7 | 162.4 | 161.4 |
| 162.8 | 163.5 | 162.9 | 162.8 |
| 165.4 | 165.9 | 165.5 | 165.4 |
| 166.6 | 166.6 | 166.7 | 167.0 |
| 167.4 | 167.7 | 168.1 | 167.4 |
| 168.4 | 169.1 | 168.5 | 168.5 |
| 169.3 | 169.5 | 169.3 | 169.4 |
| 171.2 | 172.0 | 171.2 | 171.3 |
| 172.0 | 173.3 | 172.2 | 172.0 |
| 175.4 | 175.4 | 176.3 | 176.0 |
| 179.7 | 180.5 | 179.7 | 180.9 |
| 183.1 | 183.6 | 183.3 | 183.1 |
| 191.5 | 192.0 | 191.5 | 192.2 |
| 192.3 | 193.0 | 194.9 | 192.6 |
| 194.9 | 195.7 | 197.2 | 195.0 |
| 197.2 | 198.2 | 197.6 | 198.2 |
| 199.0 | 202.8 | 199.1 | 199.1 |
| 204.8 | 205.6 | 204.8 | 204.8 |
| 207.2 | 211.6 | 207.2 | 207.2 |
| 211.8 | 212.3 | 211.8 | 212.4 |
| 212.5 | 215.3 | 212.5 | 214.7 |
| 215.6 | 217.3 | 216.9 | 219.0 |
| 219.7 | 221.3 | 219.7 | 219.8 |
| 221.4 | 221.5 | 222.0 | 221.5 |
| 222.0 | 222.6 | 222.3 | 222.1 |
| 222.9 | 223.8 | 223.1 | 223.2 |
| 223.9 | 225.1 | 227.8 | 223.9 |
| 228.1 | 228.3 | 229.6 | 229.8 |
| 230.6 | 230.8 | 230.7 | 230.8 |
| 230.8 | 231.9 | 231.8 | 232.3 |
| 232.9 | 233.0 | 232.9 | 233.3 |
| 233.4 | 234.7 | 233.8 | 235.1 |
| 236.4 | 236.5 | 237.9 | 236.4 |
| 238.5 | 238.9 | 238.9 | 238.7 |
| 239.0 | 241.3 | 240.4 | 242.8 |
| 242.8 | 242.9 | 243.3 | 244.2 |
| 244.5 | 244.6 | 245.1 | 245.5 |
| 245.7 | 247.0 | 246.7 | 246.9 |
| 247.0 | 248.4 | 247.6 | 247.4 |
| 250.8 | 251.5 | 251.1 | 250.9 |
| 254.5 | 254.5 | 255.2 | 254.5 |
| 255.2 | 257.6 | 255.8 | 255.7 |
| 260.3 | 260.4 | 261.0 | 261.9 |
| 265.8 | 265.8 | 265.8 | 266.1 |
| 267.7 | 268.1 | 268.4 | 268.3 |

The Lyddane–Sachs–Teller relation checks the bookkeeping: the product of the squared frequencies with the field, over that without it, has to equal ε(0)/ε∞ along q. Along x the product is 2.342, and 9.405/4.015 = 2.342. Along y the product is 1.675, and 5.988/3.575 = 1.675. Along z the product is 2.372, and 9.238/3.894 = 2.372.

Over all directions the highest polar vibration reaches 269 cm⁻¹, against 268 without the field.

#### Error bars

The mean of ε∞ is 3.83 ± 0.05. Worked out again, it changes by 0.048 with ε∞ raised by the program's estimate of its error.

The mean static permittivity is 8.21 ± 0.21. Worked out again, it changes by 0.006 with every frequency raised by 0.04%, as the tests moved the first frozen mode, with its noise added in quadrature; by 0.196 with the Born charges raised by the program's estimate of their error; by 0.048 with ε∞ raised by the program's estimate of its error. In quadrature those give 0.202.

The error bars are numerical, and rounded up. They leave out the functional's own error, which is usually the larger, and all effects of temperature.

### Ordering F1-1 (Cc)

#### The electrons' response

A steady field polarises the electrons while the nuclei stay where they are. Density-functional perturbation theory gives that response, local fields included, here in r²SCAN in our DFT code, starting from a mesh of 4×2×2 k-points. The cell is the one that was relaxed for the vibrations, in r²SCAN+rVV10, and the axes are its Cartesian ones. The gap in this run is 2.31 eV.

It printed the following, with the sites numbered from 0 in the order Cl1, Cl2, Cl3, Cl4, Cl5, Cl6, Cl7, Cl8, K1, K2, Br1, Br2, Br3, Br4, Br5, Br6, Br7, Br8, Br9, Br10, Br11, Br12, Br13, Br14, Br15, Br16, Br17, Br18, Br19, Br20, Br21, Br22, Br23, Br24, Br25, Br26, Br27, Br28, Br29, Br30, Br31, Br32, Br33, Br34, Br35, Br36, Te1, Te2, Te3, Te4, Te5, Te6, Er1, Er2, Er3, Er4, Er5, Er6.

```
  ε∞ (high-frequency dielectric tensor):
        4.037080     0.000138     0.020444
        0.000138     3.618684     0.000117
        0.020444     0.000117     3.923573
  Born effective charges Z* (e; rows j = field, columns β = displacement):
    site 0:
        -1.64591    0.36292   -0.39645
         0.26436   -1.28240    0.06507
        -0.54177    0.12273   -0.83001
    site 1:
        -1.64551   -0.36343   -0.39614
        -0.26498   -1.28293   -0.06499
        -0.54150   -0.12274   -0.82988
    site 2:
        -1.61869    0.46537    0.22911
         0.50132   -0.80369   -0.08772
         0.30314   -0.16806   -1.29569
    site 3:
        -1.62141    0.50207    0.24696
         0.56561   -0.90796   -0.06471
         0.33787   -0.10188   -1.43872
    site 4:
        -1.62074   -0.50234    0.24728
        -0.56581   -0.90851    0.06448
         0.33822    0.10170   -1.43884
    site 5:
        -1.61808   -0.46571    0.22940
        -0.50161   -0.80411    0.08751
         0.30340    0.16790   -1.29588
    site 6:
        -1.61357    0.42999   -0.35226
         0.30931   -1.34104   -0.05288
        -0.53534   -0.04605   -0.89616
    site 7:
        -1.61311   -0.43042   -0.35198
        -0.30987   -1.34143    0.05298
        -0.53515    0.04604   -0.89623
    site 8:
         1.30045   -0.13294   -0.00563
        -0.06521    1.14231   -0.24592
         0.09015    0.03248    1.15463
    site 9:
         1.30032    0.13303   -0.00588
         0.06538    1.14258    0.24593
         0.09012   -0.03242    1.15447
    site 10:
        -0.51230    0.78352   -0.05745
         0.53009   -1.80206    0.05133
        -0.13116    0.18843   -0.12942
    site 11:
        -1.30460   -0.76102    0.54506
        -0.51720   -0.39801    0.18216
         0.32909    0.14023   -0.32569
    site 12:
        -1.30540    0.76085    0.54462
         0.51687   -0.39745   -0.18176
         0.32880   -0.13997   -0.32546
    site 13:
        -0.51148   -0.78275   -0.05685
        -0.52938   -1.80305   -0.05015
        -0.13066   -0.18730   -0.12925
    site 14:
        -1.72247    0.46419    0.97344
         0.52188   -0.81201   -0.34515
         0.89383   -0.25874   -1.67093
    site 15:
        -1.84995   -0.38139   -0.59847
        -0.61443   -1.43965   -0.31385
        -0.50775   -0.09429   -0.54656
    site 16:
        -1.85057    0.38070   -0.59894
         0.61381   -1.43873    0.31412
        -0.50825    0.09462   -0.54686
    site 17:
        -1.72186   -0.46405    0.97356
        -0.52180   -0.81219    0.34513
         0.89405    0.25867   -1.67137
    site 18:
        -0.74472   -0.34651    0.23133
        -0.32525   -1.44282   -0.44717
         0.35501   -0.37374   -1.44695
    site 19:
        -0.74514    0.34712    0.23080
         0.32594   -1.44181    0.44732
         0.35454    0.37396   -1.44754
    site 20:
        -0.58386   -0.25267   -0.73580
        -0.06833   -0.18735    0.16908
        -0.49384    0.02765   -1.36370
    site 21:
        -0.58406    0.25189   -0.73588
         0.06772   -0.18730   -0.17039
        -0.49387   -0.02881   -1.36355
    site 22:
        -0.54375    0.02654    0.87327
         0.00409   -0.08138    0.04245
         0.84656    0.05147   -1.78291
    site 23:
        -0.54373   -0.02619    0.87332
        -0.00377   -0.08147   -0.04314
         0.84660   -0.05217   -1.78284
    site 24:
        -0.30388    0.05117    0.15090
         0.06006   -0.20958   -0.08788
         0.31355    0.14063   -2.10414
    site 25:
        -1.88716    1.04816   -0.05340
         0.83796   -0.94513    0.06930
        -0.19013    0.22104   -0.49086
    site 26:
        -1.88598   -1.04879   -0.05259
        -0.83869   -0.94652   -0.06900
        -0.18938   -0.22083   -0.49065
    site 27:
        -0.30381   -0.05112    0.15088
        -0.05989   -0.20969    0.08660
         0.31368   -0.14180   -2.10410
    site 28:
        -0.79922    0.42432    0.53545
         0.18796   -1.54974   -0.66140
         0.18236   -0.77402   -2.37233
    site 29:
        -0.79884   -0.42347    0.53534
        -0.18736   -1.54908    0.66114
         0.18201    0.77354   -2.37337
    site 30:
        -2.06917    0.87513    0.19194
         0.81662   -0.55011   -0.02646
        -0.14641    0.06671   -0.81096
    site 31:
        -2.06811   -0.87594    0.19256
        -0.81768   -0.55119    0.02639
        -0.14578   -0.06699   -0.81093
    site 32:
        -0.77563   -0.63269   -0.08193
        -0.51478   -1.15117    0.01169
        -0.23183   -0.22715   -0.38126
    site 33:
        -0.77635    0.63286   -0.08238
         0.51484   -1.15030   -0.01118
        -0.23234    0.22756   -0.38142
    site 34:
        -2.14542   -0.81031   -0.26856
        -1.04904   -0.95708   -0.06233
        -0.45424   -0.15251   -0.51229
    site 35:
        -2.14658    0.80938   -0.26919
         1.04797   -0.95576    0.06248
        -0.45510    0.15255   -0.51244
    site 36:
        -1.23337    0.41644   -0.75126
         0.40876   -1.53005   -0.09236
        -0.74964   -0.07565   -1.71741
    site 37:
        -1.23285   -0.41680   -0.75101
        -0.40911   -1.53044    0.09175
        -0.74939    0.07505   -1.71753
    site 38:
        -1.73605    0.50017    0.38276
         0.50270   -0.58130   -0.02794
         0.49280   -0.13759   -1.58667
    site 39:
        -1.73543   -0.50061    0.38311
        -0.50307   -0.58181    0.02745
         0.49308    0.13717   -1.58679
    site 40:
        -2.02636    0.16091   -0.95110
        -0.17625   -1.06179   -0.17710
        -0.66502   -0.01925   -0.62814
    site 41:
        -2.02637   -0.16221   -0.95109
         0.17516   -1.06164    0.17682
        -0.66516    0.01915   -0.62828
    site 42:
        -0.37615   -0.62139    0.03958
        -0.53313   -1.45461    0.33943
         0.23096    0.94207   -0.38414
    site 43:
        -0.37688    0.62209    0.03934
         0.53397   -1.45482   -0.33863
         0.23116   -0.94115   -0.38321
    site 44:
        -0.67483   -0.27746    0.23626
        -0.20005   -1.30085   -0.44304
         0.30435   -0.45122   -1.41326
    site 45:
        -0.67513    0.27802    0.23578
         0.20066   -1.29990    0.44311
         0.30392    0.45132   -1.41391
    site 46:
         5.38006    0.21707   -0.05150
         0.01185    4.13110    0.14587
        -0.21942    0.29643    4.08352
    site 47:
         5.38020   -0.21633   -0.05125
        -0.01123    4.13064   -0.14594
        -0.21923   -0.29660    4.08384
    site 48:
         4.16657    0.04402    0.33330
         0.11906    3.80294    0.70809
        -0.08929    1.46007    4.30444
    site 49:
         4.16667   -0.04355    0.33377
        -0.11890    3.80126   -0.70752
        -0.08829   -1.45976    4.30601
    site 50:
         4.37526   -1.08872   -0.04743
        -1.23257    3.29139   -0.20167
         0.43658   -0.04430    4.85553
    site 51:
         4.37381    1.08936   -0.04834
         1.23356    3.29302    0.20278
         0.43565    0.04571    4.85535
    site 52:
         4.25016    0.14308   -0.03636
         0.11374    2.87684    0.82967
        -0.01526    0.60720    2.79129
    site 53:
         4.25032   -0.14225   -0.03574
        -0.11289    2.87564   -0.82975
        -0.01480   -0.60727    2.79234
    site 54:
         4.45164   -0.60279   -0.58156
        -0.18108    3.17786   -0.55152
         0.03679   -0.73311    3.48228
    site 55:
         4.45114    0.60316   -0.58235
         0.18190    3.17928    0.55137
         0.03620    0.73336    3.48135
    site 56:
         3.86390    0.18340   -0.00040
        -0.04039    3.36799    0.52690
        -0.18245    0.64760    3.45631
    site 57:
         3.86399   -0.18309    0.00006
         0.04057    3.36704   -0.52683
        -0.18207   -0.64765    3.45716
  Z* charge neutrality: 3.131e-1 e pre-enforcement
  solved inside a basis spanned on kpoints, on 8×4×4 k-points, taken by the longest dipole's decay: ε∞ is read to err by 4.9e-2, Z* by 1.2e-1 e
```

From the change between its meshes, our DFT code puts the error of ε∞ at 0.049 and that of the charges at 0.12 e.

The principal values of the electronic permittivity ε∞ are 3.619, 3.920 and 4.041, with a mean of 3.860. Their square roots, 1.902, 1.980 and 2.010, are the refractive indices well below the gap and above the vibrations.

The log of the vibrations tells of the 4f electrons.

#### Born charges

A Born charge Z*(αβ) is the dipole along α that appears for each Å that the atom moves along β, which is also the force along β in a field along α. The charges have to sum to zero over the cell. Our DFT code's raw ones missed that by 0.31 e, which it took off itself. The printed tensors come to the following in e, for one atom of each site:

| Site | Atoms | Mean | Principal values of the symmetric part |
| --- | --- | --- | --- |
| Cl1 | 2 | -1.253 | -2.01 -1.14 -0.61 |
| Cl3 | 2 | -1.239 | -1.97 -1.17 -0.58 |
| Cl4 | 2 | -1.323 | -2.05 -1.30 -0.62 |
| Cl7 | 2 | -1.284 | -1.98 -1.25 -0.62 |
| K1 | 2 | 1.199 | 1.03 1.18 1.38 |
| Br1 | 2 | -0.815 | -2.09 -0.25 -0.11 |
| Br2 | 2 | -0.676 | -1.78 -0.20 -0.05 |
| Br5 | 2 | -1.402 | -2.79 -0.84 -0.57 |
| Br6 | 2 | -1.279 | -2.37 -1.13 -0.34 |
| Br9 | 2 | -1.211 | -1.86 -1.36 -0.42 |
| Br11 | 2 | -0.712 | -1.70 -0.41 -0.03 |
| Br13 | 2 | -0.803 | -2.22 -0.13 -0.06 |
| Br15 | 2 | -0.873 | -2.13 -0.31 -0.17 |
| Br16 | 2 | -1.108 | -2.49 -0.50 -0.34 |
| Br19 | 2 | -1.574 | -2.89 -1.15 -0.68 |
| Br21 | 2 | -1.143 | -2.45 -0.81 -0.17 |
| Br23 | 2 | -0.769 | -1.59 -0.42 -0.29 |
| Br25 | 2 | -1.205 | -2.72 -0.53 -0.37 |
| Br27 | 2 | -1.494 | -2.31 -1.64 -0.54 |
| Br29 | 2 | -1.301 | -2.23 -1.29 -0.39 |
| Br31 | 2 | -1.239 | -2.40 -1.07 -0.25 |
| Br33 | 2 | -0.738 | -1.97 -0.25 0.00 |
| Br35 | 2 | -1.130 | -1.81 -1.17 -0.41 |
| Te1 | 2 | 4.532 | 3.86 4.33 5.40 |
| Te3 | 2 | 4.091 | 2.94 4.15 5.19 |
| Te5 | 2 | 4.174 | 2.55 4.72 5.25 |
| Er1 | 2 | 3.306 | 2.11 3.55 4.26 |
| Er3 | 2 | 3.704 | 2.55 3.99 4.57 |
| Er5 | 2 | 3.563 | 2.81 3.87 4.00 |

The mean Born charges are -1.27 on Cl (nominally -1), +1.20 on K (nominally +1), -1.08 on Br (nominally -1), +4.27 on Te (nominally +4) and +3.52 on Er (nominally +3). A Born charge differs from the ion's own charge because electrons shift along the bonds as their lengths change. The nominal charges are only those assumed for the formula, and needn't be the ions' own.

#### The lattice's part

In a slow field the ions move too, along the modes that were calculated for the vibrations at Γ. A mode with the mass-weighted eigenvector e has the dipole p(α) = Σ Z*(αβ) e(β)/√m, summed over the atoms, and adds 4π(e²/4πε₀) p(α) p(β)/(V ω²) to the permittivity, where e²/4πε₀ = 14.400 eV Å.

For the mode that adds most, at 27 cm⁻¹ (A′), |p|² is 0.03170 e²/amu, ω² is 0.00278 eV/Å²/amu and V is 1946.96 Å³. So it adds 4π × 14.400 × 0.03170/(1946.96 × 0.00278) = 1.060 to the trace, or 0.353 to the mean. All the real modes that carry a dipole follow.

| cm⁻¹ | Symmetry | Dipole p (e/√amu) | Δε xx | yy | zz | yz | xz | xy | Mean |
| --- | --- | --- | --- | --- | --- | --- | --- | --- | --- |
| 11.1 | A″ | 0.0000 0.0050 0.0000 | 0.000 | 0.005 | 0.000 | 0.000 | 0.000 | 0.000 | 0.002 |
| 12.3 | A′ | 0.0108 0.0000 -0.0118 | 0.020 | 0.000 | 0.024 | 0.000 | -0.022 | 0.000 | 0.014 |
| 17.5 | A′ | 0.0115 0.0000 0.0609 | 0.011 | 0.000 | 0.307 | 0.000 | 0.058 | 0.000 | 0.106 |
| 18.0 | A″ | 0.0000 -0.0228 0.0000 | 0.000 | 0.040 | 0.000 | 0.000 | 0.000 | 0.000 | 0.013 |
| 18.4 | A″ | 0.0000 -0.0167 0.0000 | 0.000 | 0.021 | 0.000 | 0.000 | 0.000 | 0.000 | 0.007 |
| 20.4 | A′ | -0.0027 0.0000 -0.0230 | 0.000 | 0.000 | 0.032 | 0.000 | 0.004 | 0.000 | 0.011 |
| 20.9 | A″ | 0.0000 0.0199 0.0000 | 0.000 | 0.023 | 0.000 | 0.000 | 0.000 | 0.000 | 0.008 |
| 21.8 | A″ | 0.0000 -0.0220 0.0000 | 0.000 | 0.026 | 0.000 | 0.000 | 0.000 | 0.000 | 0.009 |
| 22.0 | A′ | 0.0147 0.0000 -0.0135 | 0.011 | 0.000 | 0.010 | 0.000 | -0.010 | 0.000 | 0.007 |
| 24.1 | A′ | -0.0118 0.0000 0.0075 | 0.006 | 0.000 | 0.002 | 0.000 | -0.004 | 0.000 | 0.003 |
| 25.2 | A″ | 0.0000 -0.0192 0.0000 | 0.000 | 0.015 | 0.000 | 0.000 | 0.000 | 0.000 | 0.005 |
| 26.2 | A′ | -0.0934 0.0000 -0.0264 | 0.322 | 0.000 | 0.026 | 0.000 | 0.091 | 0.000 | 0.116 |
| 27.5 | A′ | -0.0044 -0.0001 -0.1780 | 0.001 | 0.000 | 1.059 | 0.000 | 0.026 | 0.000 | 0.353 |
| 29.8 | A″ | 0.0000 -0.0132 0.0000 | 0.000 | 0.005 | 0.000 | 0.000 | 0.000 | 0.000 | 0.002 |
| 30.6 | A′ | 0.0142 0.0000 0.0018 | 0.005 | 0.000 | 0.000 | 0.000 | 0.001 | 0.000 | 0.002 |
| 31.1 | A″ | 0.0000 -0.0274 0.0000 | 0.000 | 0.020 | 0.000 | 0.000 | 0.000 | 0.000 | 0.007 |
| 32.9 | A′ | -0.0294 0.0000 0.0815 | 0.020 | 0.000 | 0.155 | 0.000 | -0.056 | 0.000 | 0.058 |
| 33.9 | A″ | 0.0000 -0.0109 0.0000 | 0.000 | 0.003 | 0.000 | 0.000 | 0.000 | 0.000 | 0.001 |
| 34.7 | A″ | 0.0000 0.0308 0.0000 | 0.000 | 0.020 | 0.000 | 0.000 | 0.000 | 0.000 | 0.007 |
| 36.2 | A′ | 0.0525 0.0000 0.0357 | 0.053 | 0.000 | 0.025 | 0.000 | 0.036 | 0.000 | 0.026 |
| 37.9 | A′ | -0.0232 0.0000 -0.0600 | 0.009 | 0.000 | 0.063 | 0.000 | 0.024 | 0.000 | 0.024 |
| 38.3 | A″ | 0.0000 -0.0162 0.0000 | 0.000 | 0.005 | 0.000 | 0.000 | 0.000 | 0.000 | 0.002 |
| 39.4 | A″ | 0.0000 0.0105 0.0000 | 0.000 | 0.002 | 0.000 | 0.000 | 0.000 | 0.000 | 0.001 |
| 40.1 | A″ | 0.0000 -0.0152 0.0000 | 0.000 | 0.004 | 0.000 | 0.000 | 0.000 | 0.000 | 0.001 |
| 40.3 | A′ | -0.1019 0.0000 -0.0154 | 0.161 | 0.000 | 0.004 | 0.000 | 0.024 | 0.000 | 0.055 |
| 43.2 | A′ | 0.0124 0.0000 0.0577 | 0.002 | 0.000 | 0.045 | 0.000 | 0.010 | 0.000 | 0.016 |
| 43.2 | A″ | 0.0000 0.0287 0.0000 | 0.000 | 0.011 | 0.000 | 0.000 | 0.000 | 0.000 | 0.004 |
| 44.1 | A″ | 0.0000 -0.0423 0.0000 | 0.000 | 0.023 | 0.000 | 0.000 | 0.000 | 0.000 | 0.008 |
| 44.3 | A′ | -0.0124 0.0000 -0.0223 | 0.002 | 0.000 | 0.006 | 0.000 | 0.004 | 0.000 | 0.003 |
| 44.5 | A″ | 0.0000 -0.0283 0.0000 | 0.000 | 0.010 | 0.000 | 0.000 | 0.000 | 0.000 | 0.003 |
| 44.7 | A′ | -0.0475 0.0000 0.0139 | 0.029 | 0.000 | 0.002 | 0.000 | -0.008 | 0.000 | 0.010 |
| 46.6 | A″ | 0.0000 -0.0029 0.0000 | 0.000 | 0.000 | 0.000 | 0.000 | 0.000 | 0.000 | 0.000 |
| 46.7 | A′ | 0.0015 0.0000 -0.0037 | 0.000 | 0.000 | 0.000 | 0.000 | 0.000 | 0.000 | 0.000 |
| 48.2 | A′ | 0.0026 0.0000 0.0080 | 0.000 | 0.000 | 0.001 | 0.000 | 0.000 | 0.000 | 0.000 |
| 48.4 | A″ | 0.0000 -0.0453 0.0000 | 0.000 | 0.022 | 0.000 | 0.000 | 0.000 | 0.000 | 0.007 |
| 48.5 | A′ | -0.1523 0.0000 0.0738 | 0.249 | 0.000 | 0.059 | 0.000 | -0.121 | 0.000 | 0.103 |
| 50.1 | A″ | 0.0000 0.0476 0.0000 | 0.000 | 0.023 | 0.000 | 0.000 | 0.000 | 0.000 | 0.008 |
| 50.8 | A″ | 0.0000 0.0477 0.0000 | 0.000 | 0.022 | 0.000 | 0.000 | 0.000 | 0.000 | 0.007 |
| 51.8 | A′ | 0.0306 0.0000 0.1052 | 0.009 | 0.000 | 0.104 | 0.000 | 0.030 | 0.000 | 0.038 |
| 52.0 | A′ | 0.0373 0.0000 0.0059 | 0.013 | 0.000 | 0.000 | 0.000 | 0.002 | 0.000 | 0.004 |
| 53.0 | A″ | 0.0000 -0.0214 0.0000 | 0.000 | 0.004 | 0.000 | 0.000 | 0.000 | 0.000 | 0.001 |
| 53.1 | A″ | 0.0000 -0.0775 0.0000 | 0.000 | 0.054 | 0.000 | 0.000 | 0.000 | 0.000 | 0.018 |
| 54.7 | A″ | 0.0000 0.0539 0.0000 | 0.000 | 0.025 | 0.000 | 0.000 | 0.000 | 0.000 | 0.008 |
| 54.7 | A′ | -0.0812 0.0000 0.1107 | 0.056 | 0.000 | 0.103 | 0.000 | -0.076 | 0.000 | 0.053 |
| 55.0 | A′ | 0.0976 0.0001 0.1694 | 0.080 | 0.000 | 0.240 | 0.000 | 0.138 | 0.000 | 0.107 |
| 55.5 | A′ | -0.1104 0.0000 0.0733 | 0.100 | 0.000 | 0.044 | 0.000 | -0.067 | 0.000 | 0.048 |
| 57.5 | A″ | 0.0000 0.0530 0.0000 | 0.000 | 0.021 | 0.000 | 0.000 | 0.000 | 0.000 | 0.007 |
| 57.9 | A′ | 0.1107 0.0001 0.0747 | 0.092 | 0.000 | 0.042 | 0.000 | 0.062 | 0.000 | 0.045 |
| 58.4 | A″ | 0.0000 -0.0369 0.0000 | 0.000 | 0.010 | 0.000 | 0.000 | 0.000 | 0.000 | 0.003 |
| 59.8 | A″ | 0.0000 -0.0643 0.0000 | 0.000 | 0.029 | 0.000 | 0.000 | 0.000 | 0.000 | 0.010 |
| 61.5 | A′ | -0.0179 0.0000 0.1291 | 0.002 | 0.000 | 0.112 | 0.000 | -0.015 | 0.000 | 0.038 |
| 63.0 | A′ | -0.0249 -0.0001 -0.1894 | 0.004 | 0.000 | 0.228 | 0.000 | 0.030 | 0.000 | 0.077 |
| 64.2 | A″ | 0.0000 -0.0604 0.0000 | 0.000 | 0.022 | 0.000 | 0.000 | 0.000 | 0.000 | 0.007 |
| 65.9 | A″ | 0.0000 0.0634 0.0000 | 0.000 | 0.023 | 0.000 | 0.000 | 0.000 | 0.000 | 0.008 |
| 66.3 | A′ | -0.0441 -0.0001 -0.1993 | 0.011 | 0.000 | 0.228 | 0.000 | 0.051 | 0.000 | 0.080 |
| 66.8 | A″ | 0.0000 0.0557 0.0000 | 0.000 | 0.018 | 0.000 | 0.000 | 0.000 | 0.000 | 0.006 |
| 67.2 | A′ | 0.0685 0.0000 0.0547 | 0.026 | 0.000 | 0.017 | 0.000 | 0.021 | 0.000 | 0.014 |
| 69.1 | A″ | 0.0000 -0.0160 0.0000 | 0.000 | 0.001 | 0.000 | 0.000 | 0.000 | 0.000 | 0.000 |
| 70.2 | A′ | -0.0371 0.0000 0.1496 | 0.007 | 0.000 | 0.115 | 0.000 | -0.028 | 0.000 | 0.041 |
| 70.4 | A″ | 0.0000 -0.0966 0.0000 | 0.000 | 0.048 | 0.000 | 0.000 | 0.000 | 0.000 | 0.016 |
| 71.1 | A′ | -0.0277 0.0000 0.0274 | 0.004 | 0.000 | 0.004 | 0.000 | -0.004 | 0.000 | 0.003 |
| 71.7 | A′ | -0.3094 -0.0001 -0.0769 | 0.471 | 0.000 | 0.029 | 0.000 | 0.117 | 0.000 | 0.167 |
| 72.5 | A″ | 0.0000 -0.0842 0.0000 | 0.000 | 0.034 | 0.000 | 0.000 | 0.000 | 0.000 | 0.011 |
| 74.1 | A′ | -0.0790 0.0000 -0.0333 | 0.029 | 0.000 | 0.005 | 0.000 | 0.012 | 0.000 | 0.011 |
| 74.8 | A″ | 0.0000 -0.0305 0.0000 | 0.000 | 0.004 | 0.000 | 0.000 | 0.000 | 0.000 | 0.001 |
| 76.4 | A′ | -0.0060 0.0000 -0.0100 | 0.000 | 0.000 | 0.000 | 0.000 | 0.000 | 0.000 | 0.000 |
| 77.0 | A′ | 0.0779 0.0001 0.0803 | 0.026 | 0.000 | 0.027 | 0.000 | 0.027 | 0.000 | 0.018 |
| 77.4 | A″ | 0.0000 0.0052 0.0000 | 0.000 | 0.000 | 0.000 | 0.000 | 0.000 | 0.000 | 0.000 |
| 77.7 | A″ | 0.0000 -0.0892 0.0000 | 0.000 | 0.033 | 0.000 | 0.000 | 0.000 | 0.000 | 0.011 |
| 78.6 | A′ | -0.0870 0.0000 -0.0348 | 0.031 | 0.000 | 0.005 | 0.000 | 0.012 | 0.000 | 0.012 |
| 79.6 | A″ | 0.0000 -0.1166 0.0000 | 0.000 | 0.054 | 0.000 | 0.000 | 0.000 | 0.000 | 0.018 |
| 83.7 | A′ | 0.1000 0.0001 0.2168 | 0.036 | 0.000 | 0.170 | 0.000 | 0.078 | 0.000 | 0.069 |
| 84.2 | A″ | 0.0000 -0.0602 0.0000 | 0.000 | 0.013 | 0.000 | 0.000 | 0.000 | 0.000 | 0.004 |
| 85.2 | A′ | 0.0043 0.0001 0.1619 | 0.000 | 0.000 | 0.091 | 0.000 | 0.002 | 0.000 | 0.030 |
| 85.5 | A″ | -0.0001 0.1656 -0.0001 | 0.000 | 0.095 | 0.000 | 0.000 | 0.000 | 0.000 | 0.032 |
| 86.1 | A′ | -0.0790 -0.0001 -0.3362 | 0.021 | 0.000 | 0.386 | 0.000 | 0.091 | 0.000 | 0.136 |
| 86.5 | A′ | 0.1731 0.0000 -0.0702 | 0.101 | 0.000 | 0.017 | 0.000 | -0.041 | 0.000 | 0.039 |
| 86.7 | A″ | 0.0000 -0.0657 0.0000 | 0.000 | 0.015 | 0.000 | 0.000 | 0.000 | 0.000 | 0.005 |
| 87.5 | A′ | 0.1406 0.0000 -0.0263 | 0.065 | 0.000 | 0.002 | 0.000 | -0.012 | 0.000 | 0.023 |
| 88.6 | A″ | 0.0000 -0.0522 0.0000 | 0.000 | 0.009 | 0.000 | 0.000 | 0.000 | 0.000 | 0.003 |
| 89.8 | A″ | 0.0000 0.1125 0.0000 | 0.000 | 0.040 | 0.000 | 0.000 | 0.000 | 0.000 | 0.013 |
| 89.8 | A′ | 0.0020 0.0000 0.0399 | 0.000 | 0.000 | 0.005 | 0.000 | 0.000 | 0.000 | 0.002 |
| 90.8 | A″ | 0.0000 -0.0003 0.0000 | 0.000 | 0.000 | 0.000 | 0.000 | 0.000 | 0.000 | 0.000 |
| 91.7 | A′ | -0.1765 0.0000 0.1447 | 0.094 | 0.000 | 0.063 | 0.000 | -0.077 | 0.000 | 0.052 |
| 92.0 | A″ | 0.0000 -0.0529 0.0000 | 0.000 | 0.008 | 0.000 | 0.000 | 0.000 | 0.000 | 0.003 |
| 92.7 | A′ | 0.1472 0.0000 -0.0665 | 0.064 | 0.000 | 0.013 | 0.000 | -0.029 | 0.000 | 0.026 |
| 93.3 | A″ | 0.0001 -0.1659 0.0001 | 0.000 | 0.080 | 0.000 | 0.000 | 0.000 | 0.000 | 0.027 |
| 94.9 | A′ | 0.1379 0.0000 -0.0737 | 0.053 | 0.000 | 0.015 | 0.000 | -0.029 | 0.000 | 0.023 |
| 96.0 | A″ | 0.0000 -0.0802 0.0000 | 0.000 | 0.018 | 0.000 | 0.000 | 0.000 | 0.000 | 0.006 |
| 98.2 | A′ | -0.2406 0.0000 0.2289 | 0.152 | 0.000 | 0.137 | 0.000 | -0.144 | 0.000 | 0.096 |
| 99.5 | A″ | 0.0000 0.0623 0.0000 | 0.000 | 0.010 | 0.000 | 0.000 | 0.000 | 0.000 | 0.003 |
| 101.4 | A″ | 0.0001 -0.1931 0.0001 | 0.000 | 0.092 | 0.000 | 0.000 | 0.000 | 0.000 | 0.031 |
| 101.5 | A′ | -0.1563 -0.0001 -0.1316 | 0.060 | 0.000 | 0.042 | 0.000 | 0.050 | 0.000 | 0.034 |
| 102.4 | A′ | -0.0106 0.0000 0.0032 | 0.000 | 0.000 | 0.000 | 0.000 | 0.000 | 0.000 | 0.000 |
| 102.8 | A″ | 0.0000 0.1067 0.0000 | 0.000 | 0.027 | 0.000 | 0.000 | 0.000 | 0.000 | 0.009 |
| 104.3 | A′ | 0.2937 0.0000 -0.2255 | 0.201 | 0.000 | 0.118 | 0.000 | -0.154 | 0.000 | 0.106 |
| 104.8 | A″ | 0.0000 0.0512 0.0000 | 0.000 | 0.006 | 0.000 | 0.000 | 0.000 | 0.000 | 0.002 |
| 108.3 | A″ | 0.0000 -0.1484 0.0001 | 0.000 | 0.047 | 0.000 | 0.000 | 0.000 | 0.000 | 0.016 |
| 108.7 | A′ | 0.0590 0.0000 -0.0464 | 0.007 | 0.000 | 0.005 | 0.000 | -0.006 | 0.000 | 0.004 |
| 110.1 | A″ | 0.0001 -0.2394 0.0001 | 0.000 | 0.120 | 0.000 | 0.000 | 0.000 | 0.000 | 0.040 |
| 112.2 | A′ | 0.0630 0.0000 -0.0385 | 0.008 | 0.000 | 0.003 | 0.000 | -0.005 | 0.000 | 0.004 |
| 112.9 | A′ | -0.2615 -0.0001 -0.1299 | 0.136 | 0.000 | 0.033 | 0.000 | 0.067 | 0.000 | 0.056 |
| 113.1 | A″ | 0.0000 -0.0345 0.0000 | 0.000 | 0.002 | 0.000 | 0.000 | 0.000 | 0.000 | 0.001 |
| 113.9 | A′ | 0.2682 0.0001 -0.0298 | 0.140 | 0.000 | 0.002 | 0.000 | -0.016 | 0.000 | 0.047 |
| 115.4 | A″ | 0.0000 0.0811 0.0000 | 0.000 | 0.012 | 0.000 | 0.000 | 0.000 | 0.000 | 0.004 |
| 117.1 | A′ | -0.5192 -0.0001 0.2289 | 0.497 | 0.000 | 0.097 | 0.000 | -0.219 | 0.000 | 0.198 |
| 118.0 | A″ | -0.0001 0.1819 -0.0001 | 0.000 | 0.060 | 0.000 | 0.000 | 0.000 | 0.000 | 0.020 |
| 118.1 | A′ | -0.0968 0.0000 -0.0073 | 0.017 | 0.000 | 0.000 | 0.000 | 0.001 | 0.000 | 0.006 |
| 119.4 | A″ | 0.0000 -0.0258 0.0000 | 0.000 | 0.001 | 0.000 | 0.000 | 0.000 | 0.000 | 0.000 |
| 120.4 | A′ | -0.1950 -0.0002 -0.2708 | 0.066 | 0.000 | 0.128 | 0.000 | 0.092 | 0.000 | 0.065 |
| 121.5 | A″ | 0.0001 -0.1647 0.0001 | 0.000 | 0.046 | 0.000 | 0.000 | 0.000 | 0.000 | 0.015 |
| 124.1 | A′ | -0.2292 -0.0001 -0.0761 | 0.086 | 0.000 | 0.009 | 0.000 | 0.029 | 0.000 | 0.032 |
| 124.8 | A″ | 0.0000 0.0771 0.0000 | 0.000 | 0.010 | 0.000 | 0.000 | 0.000 | 0.000 | 0.003 |
| 138.3 | A′ | 0.0654 0.0000 0.0481 | 0.006 | 0.000 | 0.003 | 0.000 | 0.004 | 0.000 | 0.003 |
| 138.4 | A″ | 0.0000 0.1583 -0.0001 | 0.000 | 0.033 | 0.000 | 0.000 | 0.000 | 0.000 | 0.011 |
| 141.0 | A′ | -0.0434 0.0000 -0.0238 | 0.002 | 0.000 | 0.001 | 0.000 | 0.001 | 0.000 | 0.001 |
| 142.3 | A″ | 0.0000 0.0109 0.0000 | 0.000 | 0.000 | 0.000 | 0.000 | 0.000 | 0.000 | 0.000 |
| 144.6 | A′ | 0.0591 0.0001 0.3043 | 0.004 | 0.000 | 0.112 | 0.000 | 0.022 | 0.000 | 0.039 |
| 145.4 | A″ | 0.0000 0.1380 -0.0001 | 0.000 | 0.023 | 0.000 | 0.000 | 0.000 | 0.000 | 0.008 |
| 148.4 | A′ | -0.1426 -0.0002 -0.3636 | 0.023 | 0.000 | 0.152 | 0.000 | 0.060 | 0.000 | 0.058 |
| 149.4 | A″ | -0.0001 0.2942 -0.0001 | 0.000 | 0.098 | 0.000 | 0.000 | 0.000 | 0.000 | 0.033 |
| 153.0 | A′ | 0.0337 -0.0001 -0.3841 | 0.001 | 0.000 | 0.159 | 0.000 | -0.014 | 0.000 | 0.054 |
| 153.1 | A″ | -0.0001 0.4024 -0.0001 | 0.000 | 0.175 | 0.000 | 0.000 | 0.000 | 0.000 | 0.058 |
| 160.0 | A′ | 0.5598 0.0001 -0.2192 | 0.309 | 0.000 | 0.047 | 0.000 | -0.121 | 0.000 | 0.119 |
| 160.3 | A″ | 0.0000 0.0383 0.0000 | 0.000 | 0.001 | 0.000 | 0.000 | 0.000 | 0.000 | 0.000 |
| 161.9 | A′ | -0.0432 0.0000 0.0183 | 0.002 | 0.000 | 0.000 | 0.000 | -0.001 | 0.000 | 0.001 |
| 162.1 | A″ | 0.0000 0.0689 0.0000 | 0.000 | 0.005 | 0.000 | 0.000 | 0.000 | 0.000 | 0.002 |
| 164.1 | A″ | 0.0000 -0.1441 0.0001 | 0.000 | 0.019 | 0.000 | 0.000 | 0.000 | 0.000 | 0.006 |
| 164.4 | A′ | 0.3263 0.0001 0.0271 | 0.100 | 0.000 | 0.001 | 0.000 | 0.008 | 0.000 | 0.033 |
| 166.2 | A′ | -0.0391 0.0000 -0.0534 | 0.001 | 0.000 | 0.003 | 0.000 | 0.002 | 0.000 | 0.001 |
| 166.4 | A″ | 0.0000 0.0887 0.0000 | 0.000 | 0.007 | 0.000 | 0.000 | 0.000 | 0.000 | 0.002 |
| 170.1 | A″ | 0.0000 0.0248 0.0000 | 0.000 | 0.001 | 0.000 | 0.000 | 0.000 | 0.000 | 0.000 |
| 171.5 | A′ | -0.3086 -0.0001 -0.0200 | 0.082 | 0.000 | 0.000 | 0.000 | 0.005 | 0.000 | 0.027 |
| 173.8 | A′ | 0.0672 0.0002 0.3789 | 0.004 | 0.000 | 0.120 | 0.000 | 0.021 | 0.000 | 0.041 |
| 174.2 | A″ | 0.0001 -0.3524 0.0001 | 0.000 | 0.103 | 0.000 | 0.000 | 0.000 | 0.000 | 0.034 |
| 175.7 | A′ | -0.1412 0.0000 0.0288 | 0.016 | 0.000 | 0.001 | 0.000 | -0.003 | 0.000 | 0.006 |
| 179.9 | A″ | 0.0000 -0.1336 0.0000 | 0.000 | 0.014 | 0.000 | 0.000 | 0.000 | 0.000 | 0.005 |
| 191.4 | A″ | 0.0002 -0.6220 0.0002 | 0.000 | 0.267 | 0.000 | 0.000 | 0.000 | 0.000 | 0.089 |
| 192.0 | A′ | 0.6264 0.0003 0.2905 | 0.269 | 0.000 | 0.058 | 0.000 | 0.125 | 0.000 | 0.109 |
| 193.6 | A′ | -0.7063 -0.0003 -0.1617 | 0.336 | 0.000 | 0.018 | 0.000 | 0.077 | 0.000 | 0.118 |
| 194.8 | A″ | 0.0000 -0.0526 0.0000 | 0.000 | 0.002 | 0.000 | 0.000 | 0.000 | 0.000 | 0.001 |
| 199.9 | A″ | 0.0000 -0.0265 0.0000 | 0.000 | 0.000 | 0.000 | 0.000 | 0.000 | 0.000 | 0.000 |
| 200.1 | A′ | 0.7424 0.0002 -0.0949 | 0.348 | 0.000 | 0.006 | 0.000 | -0.044 | 0.000 | 0.118 |
| 207.3 | A′ | -0.1197 -0.0001 -0.0527 | 0.008 | 0.000 | 0.002 | 0.000 | 0.004 | 0.000 | 0.003 |
| 207.9 | A″ | 0.0000 0.0109 0.0000 | 0.000 | 0.000 | 0.000 | 0.000 | 0.000 | 0.000 | 0.000 |
| 213.2 | A′ | 0.0570 0.0002 0.6303 | 0.002 | 0.000 | 0.221 | 0.000 | 0.020 | 0.000 | 0.074 |
| 213.9 | A″ | -0.0001 0.1741 -0.0001 | 0.000 | 0.017 | 0.000 | 0.000 | 0.000 | 0.000 | 0.006 |
| 214.7 | A′ | -0.3180 0.0000 0.2817 | 0.055 | 0.000 | 0.043 | 0.000 | -0.049 | 0.000 | 0.033 |
| 220.9 | A′ | -0.0591 -0.0001 -0.2674 | 0.002 | 0.000 | 0.037 | 0.000 | 0.008 | 0.000 | 0.013 |
| 222.0 | A″ | -0.0002 0.5891 -0.0002 | 0.000 | 0.178 | 0.000 | 0.000 | 0.000 | 0.000 | 0.059 |
| 222.7 | A″ | 0.0001 -0.1953 0.0001 | 0.000 | 0.019 | 0.000 | 0.000 | 0.000 | 0.000 | 0.006 |
| 224.4 | A′ | 0.2470 0.0001 -0.0703 | 0.031 | 0.000 | 0.002 | 0.000 | -0.009 | 0.000 | 0.011 |
| 224.4 | A″ | 0.0001 -0.4680 0.0002 | 0.000 | 0.110 | 0.000 | 0.000 | 0.000 | 0.000 | 0.037 |
| 226.9 | A′ | -0.0736 -0.0001 -0.1621 | 0.003 | 0.000 | 0.013 | 0.000 | 0.006 | 0.000 | 0.005 |
| 230.2 | A′ | -0.2093 0.0002 0.6564 | 0.021 | 0.000 | 0.205 | 0.000 | -0.066 | 0.000 | 0.075 |
| 230.5 | A′ | -0.2788 -0.0001 -0.0331 | 0.037 | 0.000 | 0.001 | 0.000 | 0.004 | 0.000 | 0.012 |
| 230.8 | A″ | 0.0000 0.1010 0.0000 | 0.000 | 0.005 | 0.000 | 0.000 | 0.000 | 0.000 | 0.002 |
| 232.4 | A″ | 0.0000 0.0016 0.0000 | 0.000 | 0.000 | 0.000 | 0.000 | 0.000 | 0.000 | 0.000 |
| 234.3 | A″ | -0.0001 0.1640 -0.0001 | 0.000 | 0.012 | 0.000 | 0.000 | 0.000 | 0.000 | 0.004 |
| 235.7 | A′ | 0.2595 0.0000 -0.1291 | 0.031 | 0.000 | 0.008 | 0.000 | -0.015 | 0.000 | 0.013 |
| 241.2 | A″ | 0.0000 0.0695 0.0000 | 0.000 | 0.002 | 0.000 | 0.000 | 0.000 | 0.000 | 0.001 |
| 241.3 | A′ | 0.0551 0.0001 0.2692 | 0.001 | 0.000 | 0.031 | 0.000 | 0.006 | 0.000 | 0.011 |
| 243.8 | A″ | 0.0001 -0.2701 0.0001 | 0.000 | 0.031 | 0.000 | 0.000 | 0.000 | 0.000 | 0.010 |
| 253.3 | A″ | 0.0001 -0.3203 0.0001 | 0.000 | 0.040 | 0.000 | 0.000 | 0.000 | 0.000 | 0.013 |
| 253.8 | A′ | 0.2869 0.0002 0.2066 | 0.032 | 0.000 | 0.017 | 0.000 | 0.023 | 0.000 | 0.016 |
| 254.7 | A′ | -0.0291 0.0000 -0.0267 | 0.000 | 0.000 | 0.000 | 0.000 | 0.000 | 0.000 | 0.000 |
| 255.0 | A″ | 0.0000 -0.0946 0.0000 | 0.000 | 0.003 | 0.000 | 0.000 | 0.000 | 0.000 | 0.001 |
| 259.6 | A′ | 0.0026 -0.0001 -0.2708 | 0.000 | 0.000 | 0.028 | 0.000 | 0.000 | 0.000 | 0.009 |
| 260.6 | A″ | 0.0001 -0.1607 0.0001 | 0.000 | 0.010 | 0.000 | 0.000 | 0.000 | 0.000 | 0.003 |
| 265.9 | A″ | 0.0001 -0.1730 0.0001 | 0.000 | 0.011 | 0.000 | 0.000 | 0.000 | 0.000 | 0.004 |
| 265.9 | A′ | 0.0325 0.0000 0.0751 | 0.000 | 0.000 | 0.002 | 0.000 | 0.001 | 0.000 | 0.001 |

With ε∞, the static permittivity is:

```
9.432  0.001  0.147
0.001  6.196  0.001
0.147  0.001  9.676
```

Its principal values are 6.20, 9.36 and 9.74, with a mean of 8.43, of which the lattice gives 54%. It is the value at fixed cell shape, harmonic and at 0 K.

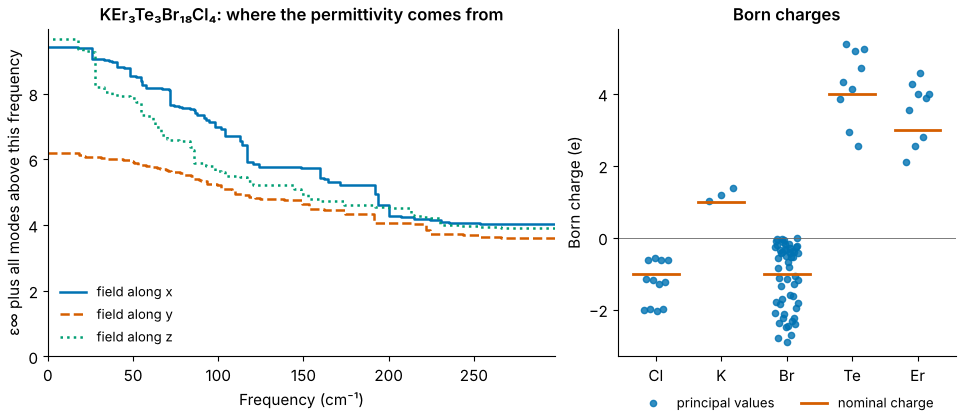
Left: the diagonal entries of the permittivity of ordering F1-1 (Cc), as ε∞ plus what each real polar mode adds, summed from the highest mode down, so that they reach the static values at zero frequency. Right: the three principal values of the Born charge of each site, by element.

#### Longitudinal modes

A long longitudinal wave of polarisation carries its own field, which stiffens it. For a wave along the unit vector q, the dynamical matrix gains 4π(e²/4πε₀) (q·p)(q·p)′/(V q·ε∞·q) between any two polar modes. The table has the polar modes' frequencies in cm⁻¹, in order, without that field and for waves along each axis. A row needn't be one mode throughout, since the field mixes them.

| No field | q along x | q along y | q along z |
| --- | --- | --- | --- |
| 11.1 | 11.1 | 11.1 | 11.1 |
| 12.3 | 12.3 | 12.3 | 12.3 |
| 17.5 | 17.5 | 17.5 | 17.7 |
| 18.0 | 18.0 | 18.1 | 18.0 |
| 18.4 | 18.4 | 18.4 | 18.4 |
| 20.4 | 20.4 | 20.4 | 20.4 |
| 20.9 | 20.9 | 20.9 | 20.9 |
| 21.8 | 21.8 | 21.9 | 21.8 |
| 22.0 | 22.0 | 22.0 | 22.0 |
| 24.1 | 24.1 | 24.1 | 24.1 |
| 25.2 | 25.2 | 25.2 | 25.2 |
| 26.2 | 26.6 | 26.2 | 26.2 |
| 27.5 | 27.5 | 27.5 | 29.0 |
| 29.8 | 29.8 | 29.9 | 29.8 |
| 30.6 | 30.6 | 30.6 | 30.6 |
| 31.1 | 31.1 | 31.1 | 31.1 |
| 32.9 | 32.9 | 32.9 | 33.3 |
| 33.9 | 33.9 | 33.9 | 33.9 |
| 34.7 | 34.7 | 34.8 | 34.7 |
| 36.2 | 36.3 | 36.2 | 36.2 |
| 37.9 | 38.0 | 37.9 | 38.1 |
| 38.3 | 38.3 | 38.3 | 38.3 |
| 39.4 | 39.4 | 39.4 | 39.4 |
| 40.1 | 40.1 | 40.2 | 40.1 |
| 40.3 | 40.7 | 40.3 | 40.3 |
| 43.2 | 43.2 | 43.2 | 43.2 |
| 43.2 | 43.2 | 43.3 | 43.3 |
| 44.1 | 44.1 | 44.1 | 44.1 |
| 44.3 | 44.3 | 44.3 | 44.4 |
| 44.5 | 44.5 | 44.5 | 44.5 |
| 44.7 | 44.8 | 44.7 | 44.7 |
| 46.6 | 46.6 | 46.6 | 46.6 |
| 46.7 | 46.7 | 46.7 | 46.7 |
| 48.2 | 48.2 | 48.2 | 48.2 |
| 48.4 | 48.4 | 48.5 | 48.4 |
| 48.5 | 49.1 | 48.5 | 48.6 |
| 50.1 | 50.1 | 50.1 | 50.1 |
| 50.8 | 50.8 | 50.9 | 50.8 |
| 51.8 | 51.8 | 51.8 | 52.0 |
| 52.0 | 52.0 | 52.0 | 52.0 |
| 53.0 | 53.0 | 53.0 | 53.0 |
| 53.1 | 53.1 | 53.3 | 53.1 |
| 54.7 | 54.7 | 54.7 | 54.7 |
| 54.7 | 54.8 | 54.8 | 54.8 |
| 55.0 | 55.1 | 55.0 | 55.4 |
| 55.5 | 55.9 | 55.5 | 56.1 |
| 57.5 | 57.5 | 57.6 | 57.5 |
| 57.9 | 58.2 | 57.9 | 58.0 |
| 58.4 | 58.4 | 58.4 | 58.4 |
| 59.8 | 59.8 | 59.9 | 59.8 |
| 61.5 | 61.5 | 61.5 | 61.7 |
| 63.0 | 63.0 | 63.0 | 63.8 |
| 64.2 | 64.2 | 64.3 | 64.2 |
| 65.9 | 65.9 | 66.0 | 65.9 |
| 66.3 | 66.4 | 66.3 | 66.8 |
| 66.8 | 66.8 | 66.9 | 67.0 |
| 67.2 | 67.2 | 67.2 | 67.6 |
| 69.1 | 69.1 | 69.1 | 69.1 |
| 70.2 | 70.2 | 70.2 | 70.4 |
| 70.4 | 70.4 | 70.7 | 70.8 |
| 71.1 | 71.1 | 71.1 | 71.2 |
| 71.7 | 72.5 | 71.7 | 72.0 |
| 72.5 | 73.3 | 72.8 | 72.5 |
| 74.1 | 74.4 | 74.1 | 74.2 |
| 74.8 | 74.8 | 74.8 | 74.8 |
| 76.4 | 76.4 | 76.4 | 76.4 |
| 77.0 | 77.1 | 77.0 | 77.1 |
| 77.4 | 77.4 | 77.4 | 77.4 |
| 77.7 | 77.7 | 77.9 | 77.7 |
| 78.6 | 78.7 | 78.6 | 78.6 |
| 79.6 | 79.6 | 80.0 | 79.6 |
| 83.7 | 83.8 | 83.7 | 84.1 |
| 84.2 | 84.2 | 84.3 | 84.2 |
| 85.2 | 85.2 | 85.2 | 85.4 |
| 85.5 | 85.5 | 86.0 | 85.5 |
| 86.1 | 86.1 | 86.1 | 86.5 |
| 86.5 | 86.7 | 86.5 | 86.7 |
| 86.7 | 86.9 | 86.9 | 87.5 |
| 87.5 | 87.9 | 87.5 | 88.6 |
| 88.6 | 88.6 | 88.6 | 89.1 |
| 89.8 | 89.8 | 89.8 | 89.8 |
| 89.8 | 89.8 | 90.1 | 89.9 |
| 90.8 | 90.8 | 90.8 | 90.8 |
| 91.7 | 92.0 | 91.7 | 92.0 |
| 92.0 | 92.0 | 92.0 | 92.3 |
| 92.7 | 93.1 | 92.7 | 93.1 |
| 93.3 | 93.3 | 94.0 | 93.3 |
| 94.9 | 95.2 | 94.9 | 95.0 |
| 96.0 | 96.0 | 96.2 | 96.0 |
| 98.2 | 99.0 | 98.2 | 99.4 |
| 99.5 | 99.5 | 99.5 | 99.5 |
| 101.4 | 101.4 | 101.5 | 101.4 |
| 101.5 | 101.8 | 102.0 | 102.0 |
| 102.4 | 102.4 | 102.4 | 102.4 |
| 102.8 | 102.8 | 103.1 | 102.8 |
| 104.3 | 104.8 | 104.3 | 104.8 |
| 104.8 | 105.5 | 104.9 | 105.9 |
| 108.3 | 108.3 | 108.6 | 108.3 |
| 108.7 | 108.8 | 108.7 | 108.8 |
| 110.1 | 110.1 | 111.5 | 110.1 |
| 112.2 | 112.3 | 112.2 | 112.3 |
| 112.9 | 113.1 | 112.9 | 113.1 |
| 113.1 | 113.2 | 113.1 | 113.2 |
| 113.9 | 114.5 | 113.9 | 113.9 |
| 115.4 | 115.4 | 115.6 | 115.4 |
| 117.1 | 118.0 | 117.1 | 117.9 |
| 118.0 | 118.0 | 118.1 | 118.0 |
| 118.1 | 119.4 | 118.7 | 118.1 |
| 119.4 | 119.8 | 119.5 | 119.4 |
| 120.4 | 121.5 | 120.4 | 121.5 |
| 121.5 | 122.6 | 122.3 | 122.4 |
| 124.1 | 124.8 | 124.1 | 124.4 |
| 124.8 | 127.6 | 125.0 | 124.8 |
| 138.3 | 138.4 | 138.3 | 138.3 |
| 138.4 | 138.4 | 138.7 | 138.4 |
| 141.0 | 141.0 | 141.0 | 141.0 |
| 142.3 | 142.3 | 142.3 | 142.3 |
| 144.6 | 144.7 | 144.6 | 145.4 |
| 145.4 | 145.4 | 145.6 | 145.5 |
| 148.4 | 148.6 | 148.4 | 149.4 |
| 149.4 | 149.4 | 150.2 | 149.9 |
| 153.0 | 153.0 | 153.0 | 153.1 |
| 153.1 | 153.1 | 156.2 | 156.2 |
| 160.0 | 160.3 | 160.0 | 160.3 |
| 160.3 | 161.9 | 160.4 | 161.4 |
| 161.9 | 162.1 | 161.9 | 161.9 |
| 162.1 | 162.4 | 162.2 | 162.1 |
| 164.1 | 164.1 | 164.4 | 164.1 |
| 164.4 | 166.1 | 164.5 | 164.4 |
| 166.2 | 166.4 | 166.2 | 166.2 |
| 166.4 | 166.5 | 166.5 | 166.4 |
| 170.1 | 170.1 | 170.2 | 170.1 |
| 171.5 | 172.8 | 171.5 | 171.5 |
| 173.8 | 173.9 | 173.8 | 174.2 |
| 174.2 | 174.2 | 175.7 | 175.7 |
| 175.7 | 176.0 | 175.9 | 176.5 |
| 179.9 | 179.9 | 180.2 | 179.9 |
| 191.4 | 191.4 | 192.0 | 191.4 |
| 192.0 | 192.7 | 193.6 | 192.9 |
| 193.6 | 194.8 | 194.7 | 194.3 |
| 194.8 | 197.1 | 197.5 | 194.8 |
| 199.9 | 199.9 | 199.9 | 199.9 |
| 200.1 | 207.1 | 200.1 | 200.2 |
| 207.3 | 207.9 | 207.3 | 207.3 |
| 207.9 | 212.1 | 207.9 | 207.9 |
| 213.2 | 213.2 | 213.2 | 213.9 |
| 213.9 | 213.9 | 214.2 | 214.4 |
| 214.7 | 220.1 | 214.7 | 217.9 |
| 220.9 | 221.3 | 220.9 | 222.0 |
| 222.0 | 222.0 | 222.6 | 222.2 |
| 222.7 | 222.7 | 223.5 | 222.7 |
| 224.4 | 224.4 | 224.4 | 224.4 |
| 224.4 | 226.2 | 226.9 | 224.5 |
| 226.9 | 227.2 | 230.2 | 227.1 |
| 230.2 | 230.3 | 230.4 | 230.5 |
| 230.5 | 230.8 | 230.5 | 230.8 |
| 230.8 | 232.4 | 232.4 | 232.4 |
| 232.4 | 233.7 | 232.5 | 234.3 |
| 234.3 | 234.3 | 235.7 | 235.3 |
| 235.7 | 240.8 | 236.2 | 238.4 |
| 241.2 | 241.2 | 241.3 | 241.2 |
| 241.3 | 242.5 | 241.3 | 243.8 |
| 243.8 | 243.8 | 245.8 | 245.5 |
| 253.3 | 253.3 | 253.8 | 253.3 |
| 253.8 | 254.7 | 254.7 | 254.6 |
| 254.7 | 255.0 | 254.7 | 255.0 |
| 255.0 | 257.2 | 256.5 | 255.0 |
| 259.6 | 259.6 | 259.6 | 260.6 |
| 260.6 | 260.6 | 261.5 | 262.0 |
| 265.9 | 265.9 | 265.9 | 265.9 |
| 265.9 | 265.9 | 266.9 | 266.1 |

The Lyddane–Sachs–Teller relation checks the bookkeeping: the product of the squared frequencies with the field, over that without it, has to equal ε(0)/ε∞ along q. Along x the product is 2.336, and 9.432/4.037 = 2.336. Along y the product is 1.712, and 6.196/3.619 = 1.712. Along z the product is 2.466, and 9.676/3.924 = 2.466.

Over all directions the highest polar vibration reaches 267 cm⁻¹, against 266 without the field.

#### Error bars

The mean of ε∞ is 3.86 ± 0.05. Worked out again, it changes by 0.049 with ε∞ raised by the program's estimate of its error.

The mean static permittivity is 8.43 ± 0.22. Worked out again, it changes by 0.009 with every frequency raised by 0.05%, as the tests moved the first frozen mode, with its noise added in quadrature; by 0.206 with the Born charges raised by the program's estimate of their error; by 0.049 with ε∞ raised by the program's estimate of its error. In quadrature those give 0.212.

The error bars are numerical, and rounded up. They leave out the functional's own error, which is usually the larger, and all effects of temperature.

Weighted over these orderings, which stand for 94% of the polymorph, the mean of ε∞ is 3.84 ± 0.05, with a spread among them of 0.01, and that of the static permittivity is 8.3 ± 0.3, with a spread among them of 0.1.

```
Our DFT code, r²SCAN, ε∞ and the Born charges: 58 atoms (P1 at rest), 4×2×2 k-points, 500 eV, 13.4 min on one NVIDIA H100 GPU
Our DFT code, r²SCAN, ε∞ and the Born charges: 58 atoms (Cc at rest), 4×2×2 k-points, 500 eV, 14.0 min on one NVIDIA H100 GPU
```

### Limits

The static value is harmonic, at 0 K and fixed cell shape, and leaves out any conduction by ions or electrons.

## Infrared spectrum and reflectivity: polymorph F1 of KEr3Te3Br18Cl4

Polymorph F1 of KEr3Te3Br18Cl4 has several orderings, and each that is calculated stands for those nearest to it. At 300 K, ordering F1-117 (P1) stands for 59% and ordering F1-1 (Cc) stands for 34% of the polymorph. Orderings that stand for the other 6% weren't taken further.

### Ordering F1-117 (P1)

#### The lines

A vibration absorbs infrared light if it moves charge. Its dipole p is the sum over the atoms of the Born charge times the mass-weighted eigenvector over the root of the mass. The modes are from r²SCAN+rVV10 and the Born charges from r²SCAN, both in our DFT code. A line's strength, averaged over directions, is 974.88 |p|² in km/mol of cells, with p in e/√amu. For the strongest, at 212 cm⁻¹ (A), that is 974.88 × 0.49729 = 484.8 km/mol, or 242.4 for each of the cell's 2 formula units.

The log of the vibrations tells of the 4f electrons.

| cm⁻¹ | µm | Symmetry | Strength (km/mol per formula unit) | Share of all (%) | Share along x, y, z (%) | Kinetic energy and motion |
| --- | --- | --- | --- | --- | --- | --- |
| 10.8 | 923.5 | A | 0.0739 | 0.0 | 4 22 74 | Br 66%, Er 16%, Te 16% |
| 11.2 | 889.5 | A | 0.103 | 0.0 | 22 0 77 | Br 66%, Te 17% |
| 16.7 | 597.1 | A | 0.0928 | 0.0 | 1 80 19 | Br 64%, Te 18% |
| 17.6 | 568.2 | A | 0.865 | 0.0 | 2 0 97 | Br 66%, Er 19% |
| 18.6 | 536.3 | A | 0.298 | 0.0 | 1 14 85 | Br 66% |
| 19.7 | 507.6 | A | 0.396 | 0.0 | 8 15 76 | Br 61%, Er 17% |
| 21.0 | 476.8 | A | 0.0601 | 0.0 | 30 6 64 | Br 58%, Er 24% |
| 21.3 | 468.5 | A | 0.246 | 0.0 | 1 91 8 | Br 63%, Er 16% |
| 21.9 | 457.2 | A | 0.310 | 0.0 | 30 50 20 | Br 62% |
| 23.8 | 420.3 | A | 0.463 | 0.0 | 0 2 98 | Br 75% |
| 24.8 | 404.0 | A | 0.150 | 0.0 | 8 50 42 | Br 46%, Er 34% |
| 26.0 | 385.1 | A | 4.56 | 0.1 | 91 0 9 | Br 65%, Er 17% |
| 27.6 | 362.4 | A | 10.7 | 0.3 | 0 0 100 | Br 68%, Te 17% |
| 29.8 | 335.4 | A | 0.299 | 0.0 | 7 5 88 | Br 75% |
| 30.2 | 331.6 | A | 0.695 | 0.0 | 0 68 31 | Br 76% |
| 31.4 | 318.4 | A | 0.376 | 0.0 | 22 55 23 | Br 76% |
| 32.7 | 305.6 | A | 2.76 | 0.1 | 30 0 70 | Br 76% |
| 33.8 | 295.4 | A | 0.749 | 0.0 | 14 18 68 | Br 74% |
| 34.4 | 290.6 | A | 0.576 | 0.0 | 13 39 48 | Br 72%, Te 19% |
| 35.7 | 280.2 | A | 1.30 | 0.0 | 54 2 44 | Br 67%, Er 18% |
| 37.3 | 267.8 | A | 1.24 | 0.0 | 6 0 93 | Br 80% |
| 38.1 | 262.2 | A | 0.0309 | 0.0 | 18 4 78 | Br 79% |
| 39.0 | 256.4 | A | 0.808 | 0.0 | 33 8 59 | Br 68%, Er 16% |
| 39.3 | 254.5 | A | 3.76 | 0.1 | 96 0 4 | Br 84% |
| 40.8 | 245.0 | A | 2.02 | 0.0 | 97 1 2 | Br 80% |
| 41.8 | 239.1 | A | 1.06 | 0.0 | 8 92 1 | Br 77% |
| 43.2 | 231.4 | A | 1.06 | 0.0 | 26 21 52 | Br 63%, Er 27% |
| 43.6 | 229.1 | A | 0.484 | 0.0 | 4 39 57 | Br 75% |
| 44.3 | 225.9 | A | 0.182 | 0.0 | 22 41 36 | Br 57%, Er 30% |
| 44.5 | 224.8 | A | 0.713 | 0.0 | 44 26 30 | Br 77% |
| 44.7 | 223.9 | A | 1.10 | 0.0 | 26 2 72 | Br 81% |
| 46.1 | 217.1 | A | 0.724 | 0.0 | 63 1 36 | Br 82% |
| 47.3 | 211.3 | A | 0.861 | 0.0 | 16 64 20 | Br 85% |
| 47.6 | 209.9 | A | 1.67 | 0.0 | 82 10 8 | Br 80% |
| 48.1 | 208.1 | A | 7.93 | 0.2 | 78 2 20 | Br 84% |
| 48.6 | 206.0 | A | 2.98 | 0.1 | 64 11 25 | Br 79% |
| 49.5 | 202.1 | A | 0.665 | 0.0 | 7 92 0 | Br 80% |
| 50.6 | 197.6 | A | 1.06 | 0.0 | 26 73 1 | Br 65%, Er 20% |
| 51.4 | 194.6 | A | 0.253 | 0.0 | 5 45 50 | Br 77% |
| 52.1 | 192.1 | A | 5.17 | 0.1 | 0 12 88 | Br 77% |
| 52.7 | 189.9 | A | 2.75 | 0.1 | 91 2 7 | Br 76% |
| 54.1 | 184.7 | A | 3.06 | 0.1 | 27 58 15 | Br 78% |
| 55.1 | 181.4 | A | 17.8 | 0.4 | 21 1 78 | Br 85% |
| 55.3 | 180.9 | A | 7.02 | 0.2 | 80 1 19 | Br 73% |
| 56.0 | 178.7 | A | 3.15 | 0.1 | 95 2 3 | Br 77% |
| 56.6 | 176.7 | A | 4.51 | 0.1 | 28 20 52 | Br 79% |
| 57.7 | 173.2 | A | 1.31 | 0.0 | 20 44 36 | Br 76% |
| 59.2 | 168.8 | A | 3.88 | 0.1 | 2 28 70 | Br 74% |
| 59.4 | 168.3 | A | 1.77 | 0.0 | 84 7 9 | Br 83% |
| 61.4 | 162.9 | A | 12.8 | 0.3 | 1 0 98 | Br 79% |
| 61.9 | 161.5 | A | 2.01 | 0.0 | 8 45 47 | Br 64% |
| 63.9 | 156.4 | A | 10.8 | 0.3 | 6 3 91 | Br 66% |
| 64.4 | 155.3 | A | 2.98 | 0.1 | 3 60 38 | Br 74% |
| 65.2 | 153.5 | A | 2.79 | 0.1 | 27 53 20 | Br 72% |
| 66.5 | 150.3 | A | 2.65 | 0.1 | 19 28 53 | Br 69% |
| 67.2 | 148.9 | A | 4.83 | 0.1 | 30 0 70 | Br 71% |
| 67.5 | 148.1 | A | 3.39 | 0.1 | 10 7 83 | Br 81% |
| 69.3 | 144.3 | A | 11.8 | 0.3 | 47 0 53 | Br 71%, Er 17% |
| 69.8 | 143.3 | A | 17.1 | 0.4 | 13 0 87 | Br 70% |
| 70.1 | 142.6 | A | 6.61 | 0.2 | 16 63 21 | Br 62% |
| 71.5 | 139.8 | A | 12.0 | 0.3 | 96 2 2 | Br 60% |
| 72.3 | 138.2 | A | 5.25 | 0.1 | 0 48 52 | Br 77% |
| 73.2 | 136.6 | A | 3.77 | 0.1 | 32 27 41 | Br 82% |
| 74.9 | 133.5 | A | 11.2 | 0.3 | 96 0 4 | Br 81% |
| 75.3 | 132.9 | A | 2.80 | 0.1 | 58 7 36 | Br 63%, Cl 20% |
| 75.8 | 131.9 | A | 5.67 | 0.1 | 1 33 66 | Br 66% |
| 77.5 | 129.0 | A | 5.83 | 0.1 | 44 55 1 | Br 80% |
| 78.0 | 128.3 | A | 25.2 | 0.6 | 34 3 63 | Br 75%, Te 17% |
| 78.2 | 127.9 | A | 2.16 | 0.1 | 7 61 32 | Br 67% |
| 79.1 | 126.5 | A | 9.20 | 0.2 | 23 27 51 | Br 76% |
| 79.9 | 125.1 | A | 5.88 | 0.1 | 16 28 57 | Br 81% |
| 82.7 | 120.9 | A | 21.1 | 0.5 | 86 0 13 | Br 52%, Cl 26% |
| 83.7 | 119.4 | A | 11.2 | 0.3 | 66 0 34 | Br 61% |
| 85.2 | 117.4 | A | 8.53 | 0.2 | 5 14 82 | Br 58%, K 18% |
| 85.6 | 116.9 | A | 35.2 | 0.9 | 5 8 87 | Br 61% |
| 86.9 | 115.0 | A | 3.27 | 0.1 | 0 4 95 | Br 63% |
| 87.0 | 114.9 | A | 6.68 | 0.2 | 0 5 94 | Br 69% |
| 87.7 | 114.0 | A | 21.0 | 0.5 | 74 25 1 | Br 60% |
| 87.9 | 113.7 | A | 4.24 | 0.1 | 38 10 53 | Br 66% |
| 89.1 | 112.2 | A | 12.9 | 0.3 | 6 0 94 | Br 69% |
| 89.5 | 111.7 | A | 1.26 | 0.0 | 67 33 0 | Br 71% |
| 90.3 | 110.8 | A | 25.7 | 0.6 | 14 4 83 | Br 73% |
| 91.1 | 109.7 | A | 4.40 | 0.1 | 46 29 24 | Br 82% |
| 91.9 | 108.9 | A | 3.69 | 0.1 | 4 37 59 | Br 73%, Te 16% |
| 92.4 | 108.2 | A | 9.60 | 0.2 | 92 6 2 | Br 58%, Cl 24% |
| 92.6 | 108.0 | A | 26.8 | 0.7 | 52 30 18 | Br 68%, Te 15% |
| 94.3 | 106.1 | A | 10.8 | 0.3 | 46 53 1 | Br 53%, Cl 21% |
| 95.5 | 104.8 | A | 7.63 | 0.2 | 20 1 79 | Br 64% |
| 97.2 | 102.8 | A | 6.74 | 0.2 | 6 68 26 | Br 35%, Er 30%, Cl 27% |
| 97.4 | 102.7 | A | 15.1 | 0.4 | 9 66 25 | Br 40%, Cl 37% |
| 98.7 | 101.3 | A | 14.3 | 0.4 | 79 19 3 | Cl 45%, Br 36% |
| 100.7 | 99.3 | A | 32.3 | 0.8 | 70 29 1 | Br 53%, Cl 24% |
| 101.5 | 98.5 | A | 10.4 | 0.3 | 29 9 62 | Br 64%, Er 15% |
| 102.6 | 97.4 | A | 1.60 | 0.0 | 17 0 83 | Br 44%, Er 25%, Cl 17% |
| 104.0 | 96.1 | A | 3.45 | 0.1 | 57 37 6 | Br 47%, K 24%, Cl 16% |
| 104.4 | 95.8 | A | 62.6 | 1.5 | 49 4 47 | Br 52%, Cl 23%, K 17% |
| 105.9 | 94.5 | A | 11.6 | 0.3 | 70 3 27 | Br 57%, K 21% |
| 107.5 | 93.0 | A | 45.9 | 1.1 | 56 37 7 | Br 45%, Cl 28%, K 17% |
| 109.7 | 91.1 | A | 21.2 | 0.5 | 16 82 1 | Br 58%, Cl 23% |
| 111.2 | 89.9 | A | 10.2 | 0.3 | 23 67 10 | Br 57%, Cl 20% |
| 111.8 | 89.4 | A | 21.7 | 0.5 | 5 10 85 | Br 44%, Cl 36% |
| 113.1 | 88.4 | A | 11.1 | 0.3 | 99 1 0 | Br 79% |
| 113.5 | 88.1 | A | 46.8 | 1.2 | 90 7 3 | Br 62%, Er 17% |
| 113.6 | 88.0 | A | 56.4 | 1.4 | 99 0 1 | Br 64%, Er 18% |
| 114.4 | 87.4 | A | 4.36 | 0.1 | 18 52 30 | Br 70% |
| 117.2 | 85.3 | A | 14.7 | 0.4 | 46 52 2 | Br 85% |
| 117.8 | 84.9 | A | 88.3 | 2.2 | 83 0 16 | Br 77%, Te 19%; stretches Te–Br |
| 118.2 | 84.6 | A | 10.7 | 0.3 | 90 9 1 | Br 77% |
| 119.9 | 83.4 | A | 19.8 | 0.5 | 27 73 0 | Br 71% |
| 121.6 | 82.2 | A | 28.3 | 0.7 | 44 10 46 | Br 64%, Cl 15% |
| 124.5 | 80.3 | A | 32.1 | 0.8 | 66 0 34 | Br 84% |
| 124.9 | 80.1 | A | 1.98 | 0.0 | 14 11 76 | Cl 67%, Br 26% |
| 126.2 | 79.2 | A | 13.1 | 0.3 | 43 30 27 | Br 70%, Cl 16% |
| 132.4 | 75.5 | A | 18.8 | 0.5 | 96 2 2 | Br 89% |
| 136.6 | 73.2 | A | 7.95 | 0.2 | 78 11 11 | Br 85% |
| 141.2 | 70.8 | A | 36.2 | 0.9 | 12 42 46 | Br 64%, Er 16% |
| 143.0 | 69.9 | A | 5.70 | 0.1 | 8 58 34 | K 38%, Br 38% |
| 144.7 | 69.1 | A | 10.0 | 0.2 | 48 5 47 | Br 57%, K 30% |
| 145.5 | 68.7 | A | 30.5 | 0.8 | 22 27 51 | Br 78% |
| 146.4 | 68.3 | A | 30.2 | 0.7 | 23 23 53 | Br 78% |
| 149.2 | 67.0 | A | 107 | 2.6 | 5 33 61 | Br 84% |
| 151.1 | 66.2 | A | 3.75 | 0.1 | 18 80 2 | Br 93%; stretches Te–Br |
| 152.3 | 65.6 | A | 42.3 | 1.0 | 7 41 52 | Br 82% |
| 155.4 | 64.4 | A | 4.04 | 0.1 | 71 23 6 | Br 79% |
| 158.8 | 63.0 | A | 53.5 | 1.3 | 91 0 8 | Br 82% |
| 159.7 | 62.6 | A | 46.0 | 1.1 | 16 64 20 | Br 83% |
| 161.4 | 62.0 | A | 44.8 | 1.1 | 47 53 0 | Br 75%, Er 19% |
| 162.8 | 61.4 | A | 32.4 | 0.8 | 97 1 2 | Br 80% |
| 165.4 | 60.4 | A | 28.7 | 0.7 | 93 7 0 | Br 84% |
| 166.6 | 60.0 | A | 17.4 | 0.4 | 8 20 72 | Br 85% |
| 167.4 | 59.8 | A | 44.3 | 1.1 | 54 44 3 | Br 78%, Er 16% |
| 168.4 | 59.4 | A | 35.7 | 0.9 | 90 2 8 | Br 71%, Er 21% |
| 169.3 | 59.1 | A | 6.95 | 0.2 | 51 3 46 | Br 67%, Er 28% |
| 171.2 | 58.4 | A | 54.6 | 1.3 | 93 0 7 | Br 68%, Er 29% |
| 172.0 | 58.1 | A | 7.67 | 0.2 | 6 87 7 | Br 64%, Er 29% |
| 175.4 | 57.0 | A | 53.1 | 1.3 | 3 50 46 | Br 69%, Er 26% |
| 179.7 | 55.7 | A | 74.7 | 1.8 | 47 2 52 | Br 62%, Er 30% |
| 183.1 | 54.6 | A | 31.0 | 0.8 | 68 31 1 | Br 66%, Er 27% |
| 191.5 | 52.2 | A | 145 | 3.6 | 69 1 30 | Br 47%, Te 35%, Er 16%; stretches Te–Br |
| 192.3 | 52.0 | A | 207 | 5.1 | 13 86 1 | Te 51%, Br 43%; stretches Te–Br |
| 194.9 | 51.3 | A | 82.3 | 2.0 | 96 1 3 | Te 44%, Br 44%; stretches Te–Br |
| 197.2 | 50.7 | A | 156 | 3.8 | 72 0 27 | Br 46%, Te 39%; stretches Te–Br |
| 199.0 | 50.3 | A | 102 | 2.5 | 96 1 3 | Cl 83%; stretches Er–Cl |
| 204.8 | 48.8 | A | 46.6 | 1.1 | 97 2 1 | Cl 88%; stretches Er–Cl |
| 207.2 | 48.3 | A | 119 | 2.9 | 96 1 4 | Cl 84%; stretches Er–Cl |
| 211.8 | 47.2 | A | 242 | 6.0 | 2 0 98 | Br 63%, Te 29%; stretches Te–Br |
| 212.5 | 47.1 | A | 19.1 | 0.5 | 40 6 54 | Cl 83%; stretches Er–Cl |
| 215.6 | 46.4 | A | 126 | 3.1 | 3 63 34 | Cl 55%, Br 26%; stretches Er–Cl and Te–Br |
| 219.7 | 45.5 | A | 31.8 | 0.8 | 83 14 3 | Br 48%, Te 30%, Cl 21%; stretches Te–Br |
| 221.4 | 45.2 | A | 99.2 | 2.4 | 1 99 0 | Br 54%, Te 34%; stretches Te–Br |
| 222.0 | 45.0 | A | 8.73 | 0.2 | 83 3 14 | Br 54%, Te 33%; stretches Te–Br |
| 222.9 | 44.9 | A | 39.2 | 1.0 | 15 57 28 | Br 52%, Te 32%; stretches Te–Br |
| 223.9 | 44.7 | A | 98.8 | 2.4 | 1 99 0 | Cl 39%, Br 36%, Te 22%; stretches Te–Br |
| 228.1 | 43.8 | A | 134 | 3.3 | 3 3 93 | Br 54%, Te 39%; stretches Te–Br |
| 230.6 | 43.4 | A | 60.1 | 1.5 | 40 6 54 | Br 48%, Te 30%, Cl 19%; stretches Te–Br |
| 230.8 | 43.3 | A | 17.2 | 0.4 | 23 35 42 | Br 54%, Te 38%; stretches Te–Br |
| 232.9 | 42.9 | A | 20.3 | 0.5 | 19 3 78 | Br 49%, Te 33%; stretches Te–Br |
| 233.4 | 42.9 | A | 23.8 | 0.6 | 57 24 19 | Br 49%, Te 31%, Cl 17%; stretches Te–Br |
| 236.4 | 42.3 | A | 45.5 | 1.1 | 6 92 2 | Br 42%, Te 30%, Cl 22%; stretches Te–Br |
| 238.5 | 41.9 | A | 75.9 | 1.9 | 45 12 43 | Br 40%, Cl 29%, Te 26%; stretches Te–Br |
| 239.0 | 41.8 | A | 59.8 | 1.5 | 8 3 89 | Cl 48%, Br 28%, Te 16%; stretches Er–Cl and Te–Br |
| 242.8 | 41.2 | A | 9.46 | 0.2 | 7 93 0 | Cl 56%, Br 21%, Te 15%; stretches Er–Cl |
| 244.5 | 40.9 | A | 18.5 | 0.5 | 19 66 15 | Cl 37%, Br 35%, Te 22%; stretches Te–Br and Er–Cl |
| 245.7 | 40.7 | A | 40.3 | 1.0 | 74 22 3 | Cl 58%, Br 18%; stretches Er–Cl |
| 247.0 | 40.5 | A | 1.35 | 0.0 | 1 96 2 | Cl 50%, Br 23%, Te 16%; stretches Er–Cl and Te–Br |
| 250.8 | 39.9 | A | 11.1 | 0.3 | 57 39 4 | Cl 43%, Br 30%, Te 19%; stretches Er–Cl and Te–Br |
| 254.5 | 39.3 | A | 19.9 | 0.5 | 6 91 3 | Cl 76%; stretches Er–Cl |
| 255.2 | 39.2 | A | 30.6 | 0.8 | 76 0 24 | Cl 76%; stretches Er–Cl |
| 260.3 | 38.4 | A | 36.9 | 0.9 | 3 28 69 | Cl 70%, Er 16%; stretches Er–Cl |
| 265.8 | 37.6 | A | 5.06 | 0.1 | 3 2 95 | Cl 91%; stretches Er–Cl |
| 267.7 | 37.3 | A | 24.2 | 0.6 | 22 47 30 | Cl 89%; stretches Er–Cl |

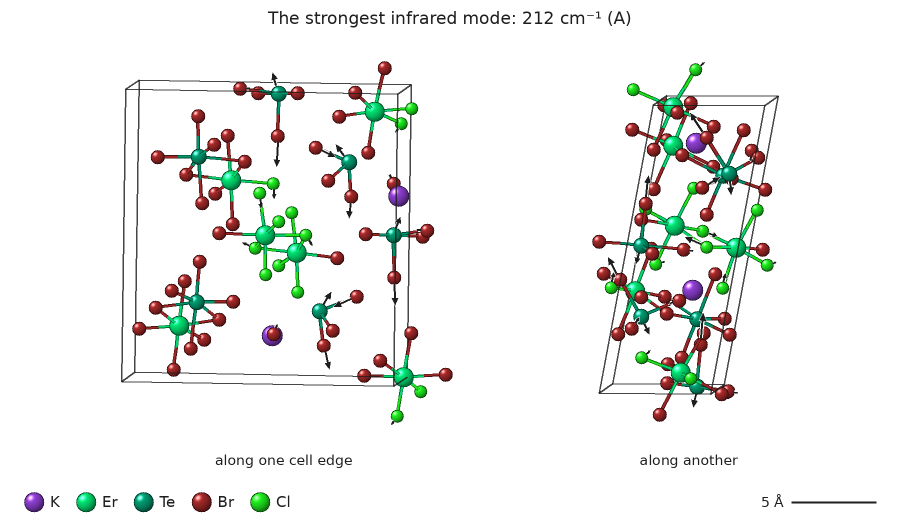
The strongest infrared mode of ordering F1-117 (P1), at 212 cm⁻¹ (A). Its kinetic energy and motion: Br 63%, Te 29%; stretches Te–Br. The arrows give the atoms' displacements, much enlarged and seen along two edges of the cell. Those under 15% of the largest are left out.

#### The spectrum

A line's oscillator tensor is S(αβ) = 4π(e²/4πε₀) p(α) p(β)/V, with e²/4πε₀ = 14.400 eV Å and V = 1955.46 Å³, times 521.47² to put it in cm⁻². With ε∞, from the permittivity's run, in the last row:

| cm⁻¹ | S xx | yy | zz | yz | xz | xy |
| --- | --- | --- | --- | --- | --- | --- |
| 10.8 | 0 | 1 | 3 | -2 | -1 | 0 |
| 11.2 | 1 | 0 | 4 | 0 | -2 | 0 |
| 16.7 | 0 | 4 | 1 | 2 | 0 | 0 |
| 17.6 | 1 | 0 | 43 | 3 | 7 | 0 |
| 18.6 | 0 | 2 | 13 | 5 | 1 | 0 |
| 19.7 | 2 | 3 | 16 | -7 | 5 | -2 |
| 21.0 | 1 | 0 | 2 | 1 | 1 | 0 |
| 21.3 | 0 | 12 | 1 | 3 | 0 | 1 |
| 21.9 | 5 | 8 | 3 | 5 | -4 | -6 |
| 23.8 | 0 | 1 | 23 | 4 | 0 | 0 |
| 24.8 | 1 | 4 | 3 | 4 | -1 | -2 |
| 26.0 | 215 | 0 | 20 | 2 | 66 | 8 |
| 27.6 | 0 | 0 | 554 | -1 | 6 | 0 |
| 29.8 | 1 | 1 | 14 | 3 | 4 | 1 |
| 30.2 | 0 | 25 | 11 | -17 | 1 | -2 |
| 31.4 | 4 | 11 | 4 | -7 | -4 | 7 |
| 32.7 | 42 | 0 | 100 | 2 | -65 | -1 |
| 33.8 | 5 | 7 | 26 | 14 | 12 | 6 |
| 34.4 | 4 | 12 | 14 | 13 | 7 | 7 |
| 35.7 | 36 | 1 | 30 | -6 | 33 | -7 |
| 37.3 | 4 | 0 | 60 | -2 | 16 | 0 |
| 38.1 | 0 | 0 | 1 | 0 | -1 | 0 |
| 39.0 | 14 | 3 | 25 | -9 | 18 | -7 |
| 39.3 | 186 | 0 | 8 | -2 | 38 | -8 |
| 40.8 | 101 | 1 | 2 | 1 | 15 | 9 |
| 41.8 | 4 | 50 | 0 | 4 | 1 | 15 |
| 43.2 | 14 | 12 | 29 | -18 | 20 | -13 |
| 43.6 | 1 | 10 | 14 | 12 | 4 | 3 |
| 44.3 | 2 | 4 | 3 | 4 | 3 | 3 |
| 44.5 | 16 | 10 | 11 | -10 | 13 | -13 |
| 44.7 | 15 | 1 | 41 | -7 | -24 | 4 |
| 46.1 | 23 | 0 | 14 | 2 | -18 | -2 |
| 47.3 | 7 | 28 | 9 | -16 | 8 | -14 |
| 47.6 | 71 | 8 | 7 | 8 | -22 | -24 |
| 48.1 | 319 | 10 | 81 | -28 | -160 | 56 |
| 48.6 | 98 | 17 | 38 | 26 | -61 | -41 |
| 49.5 | 2 | 32 | 0 | -2 | -1 | 9 |
| 50.6 | 14 | 40 | 1 | -5 | -3 | 24 |
| 51.4 | 1 | 6 | 7 | -6 | -2 | 2 |
| 52.1 | 0 | 32 | 234 | -87 | -2 | 1 |
| 52.7 | 130 | 3 | 10 | -5 | 35 | -20 |
| 54.1 | 42 | 92 | 24 | -47 | 32 | -62 |
| 55.1 | 193 | 9 | 715 | 81 | 372 | 42 |
| 55.3 | 291 | 4 | 67 | -16 | -140 | 34 |
| 56.0 | 155 | 4 | 4 | -4 | 26 | -23 |
| 56.6 | 66 | 46 | 121 | 74 | 89 | 55 |
| 57.7 | 13 | 30 | 24 | 27 | -18 | -20 |
| 59.2 | 3 | 57 | 140 | 89 | 22 | 14 |
| 59.4 | 77 | 6 | 9 | 7 | 26 | 22 |
| 61.4 | 10 | 2 | 651 | -34 | 80 | -4 |
| 61.9 | 8 | 46 | 49 | 48 | 20 | 19 |
| 63.9 | 33 | 17 | 510 | 94 | 129 | 24 |
| 64.4 | 4 | 92 | 58 | -73 | -15 | 19 |
| 65.2 | 39 | 76 | 29 | 47 | -33 | -55 |
| 66.5 | 26 | 38 | 73 | 53 | 43 | 31 |
| 67.2 | 74 | 0 | 175 | -5 | 114 | -3 |
| 67.5 | 17 | 13 | 145 | -43 | -50 | 15 |
| 69.3 | 287 | 0 | 321 | -12 | -304 | 12 |
| 69.8 | 115 | 4 | 763 | 53 | 296 | 21 |
| 70.1 | 54 | 214 | 73 | 125 | 63 | 108 |
| 71.5 | 595 | 10 | 12 | -11 | -85 | 79 |
| 72.3 | 0 | 131 | 140 | -136 | -1 | 1 |
| 73.2 | 62 | 53 | 79 | -65 | 70 | -57 |
| 74.9 | 556 | 2 | 22 | 6 | 111 | 32 |
| 75.3 | 83 | 10 | 52 | -23 | 66 | -29 |
| 75.8 | 3 | 96 | 194 | -136 | 23 | -16 |
| 77.5 | 132 | 167 | 2 | -19 | 17 | -148 |
| 78.0 | 440 | 37 | 827 | -174 | 603 | -127 |
| 78.2 | 8 | 68 | 36 | -49 | -17 | 23 |
| 79.1 | 108 | 126 | 240 | -174 | 161 | -117 |
| 79.9 | 48 | 84 | 172 | 120 | -91 | -63 |
| 82.7 | 941 | 2 | 147 | 18 | 372 | 46 |
| 83.7 | 378 | 1 | 198 | 12 | 274 | 17 |
| 85.2 | 21 | 60 | 359 | 147 | -87 | -36 |
| 85.6 | 84 | 149 | 1583 | 486 | 365 | 112 |
| 86.9 | 0 | 7 | 161 | 34 | -9 | -2 |
| 87.0 | 1 | 18 | 325 | -77 | -21 | 5 |
| 87.7 | 801 | 272 | 13 | 58 | -100 | -467 |
| 87.9 | 83 | 21 | 115 | 49 | 98 | 42 |
| 89.1 | 41 | 1 | 625 | 31 | 160 | 8 |
| 89.5 | 43 | 22 | 0 | 0 | 0 | 31 |
| 90.3 | 182 | 47 | 1098 | 227 | -447 | -92 |
| 91.1 | 105 | 67 | 56 | 61 | -76 | -84 |
| 91.9 | 7 | 70 | 113 | -89 | -29 | 23 |
| 92.4 | 457 | 29 | 10 | 17 | 68 | 115 |
| 92.6 | 715 | 419 | 248 | -323 | -421 | 547 |
| 94.3 | 254 | 297 | 5 | 40 | -37 | -274 |
| 95.5 | 79 | 5 | 310 | -39 | -156 | 20 |
| 97.2 | 21 | 238 | 89 | -145 | -43 | 71 |
| 97.4 | 71 | 517 | 191 | 314 | 116 | 191 |
| 98.7 | 582 | 137 | 20 | -52 | -107 | 282 |
| 100.7 | 1174 | 478 | 18 | 93 | -145 | -749 |
| 101.5 | 154 | 51 | 334 | 130 | 227 | 88 |
| 102.6 | 14 | 0 | 68 | 2 | -31 | -1 |
| 104.0 | 102 | 65 | 11 | 27 | -33 | -82 |
| 104.4 | 1586 | 138 | 1506 | -455 | -1546 | 467 |
| 105.9 | 419 | 17 | 164 | 52 | -262 | -83 |
| 107.5 | 1335 | 878 | 156 | 370 | -457 | -1082 |
| 109.7 | 178 | 901 | 14 | 112 | 50 | 400 |
| 111.2 | 119 | 353 | 54 | -138 | 80 | -205 |
| 111.8 | 55 | 113 | 953 | -328 | 229 | -79 |
| 113.1 | 570 | 3 | 0 | -1 | 9 | -41 |
| 113.5 | 2165 | 178 | 74 | -115 | -401 | 621 |
| 113.6 | 2874 | 1 | 37 | -6 | 327 | -50 |
| 114.4 | 41 | 117 | 67 | 88 | 52 | 69 |
| 117.2 | 351 | 393 | 17 | 81 | 77 | 371 |
| 117.8 | 3803 | 8 | 748 | -79 | -1687 | 177 |
| 118.2 | 497 | 51 | 5 | 16 | -50 | -159 |
| 119.9 | 272 | 747 | 3 | 49 | -30 | -451 |
| 121.6 | 638 | 153 | 671 | -320 | -654 | 312 |
| 124.5 | 1093 | 5 | 559 | 51 | 782 | 71 |
| 124.9 | 14 | 11 | 77 | -29 | -33 | 12 |
| 126.2 | 291 | 206 | 180 | -193 | 229 | -245 |
| 132.4 | 930 | 20 | 19 | 19 | -132 | -135 |
| 136.6 | 319 | 47 | 44 | -45 | -119 | 122 |
| 141.2 | 226 | 777 | 865 | -820 | 442 | -419 |
| 143.0 | 23 | 172 | 100 | -131 | -48 | 62 |
| 144.7 | 248 | 24 | 245 | 76 | -246 | -77 |
| 145.5 | 349 | 431 | 797 | 586 | 527 | 388 |
| 146.4 | 366 | 362 | 831 | -548 | 551 | -364 |
| 149.2 | 294 | 1848 | 3380 | 2499 | 998 | 738 |
| 151.1 | 35 | 154 | 4 | -24 | 12 | -74 |
| 152.3 | 145 | 902 | 1137 | 1013 | -406 | -361 |
| 155.4 | 147 | 48 | 13 | 25 | -44 | -84 |
| 158.8 | 2525 | 1 | 234 | 18 | 768 | 58 |
| 159.7 | 372 | 1529 | 474 | -851 | -420 | 754 |
| 161.4 | 1091 | 1220 | 4 | 67 | -64 | -1154 |
| 162.8 | 1626 | 18 | 31 | 24 | 223 | 173 |
| 165.4 | 1377 | 106 | 0 | 1 | 5 | 382 |
| 166.6 | 70 | 181 | 645 | -342 | -213 | 113 |
| 167.4 | 1223 | 999 | 64 | -252 | -279 | 1106 |
| 168.4 | 1655 | 44 | 143 | -80 | -487 | 271 |
| 169.3 | 185 | 9 | 165 | 39 | -175 | -41 |
| 171.2 | 2606 | 0 | 211 | 6 | 741 | 20 |
| 172.0 | 25 | 343 | 28 | 98 | -26 | -92 |
| 175.4 | 91 | 1382 | 1268 | 1324 | 340 | 355 |
| 179.7 | 1796 | 71 | 1989 | -376 | -1890 | 357 |
| 183.1 | 1089 | 494 | 19 | 97 | 144 | 734 |
| 191.5 | 5137 | 93 | 2256 | -458 | 3404 | -691 |
| 192.3 | 1436 | 9183 | 57 | -724 | 286 | -3632 |
| 194.9 | 4090 | 39 | 117 | 68 | 691 | 402 |
| 197.2 | 5838 | 4 | 2215 | 89 | 3596 | 145 |
| 199.0 | 5059 | 49 | 151 | -86 | -874 | 499 |
| 204.8 | 2339 | 51 | 15 | 28 | 190 | 346 |
| 207.2 | 5883 | 32 | 245 | -89 | 1200 | -434 |
| 211.8 | 219 | 18 | 12276 | 471 | -1640 | -63 |
| 212.5 | 397 | 58 | 532 | -175 | -460 | 152 |
| 215.6 | 190 | 4091 | 2246 | -3032 | -653 | 881 |
| 219.7 | 1362 | 235 | 43 | -101 | -242 | 566 |
| 221.4 | 33 | 5083 | 6 | -176 | 14 | -411 |
| 222.0 | 374 | 16 | 61 | 31 | 152 | 77 |
| 222.9 | 295 | 1159 | 571 | 814 | -410 | -584 |
| 223.9 | 46 | 5038 | 17 | 289 | 28 | 483 |
| 228.1 | 239 | 230 | 6437 | -1216 | -1241 | 234 |
| 230.6 | 1236 | 189 | 1679 | -563 | -1440 | 483 |
| 230.8 | 202 | 315 | 373 | 342 | 274 | 252 |
| 232.9 | 199 | 33 | 817 | -165 | 403 | -82 |
| 233.4 | 697 | 299 | 231 | -263 | 401 | -457 |
| 236.4 | 133 | 2168 | 48 | -323 | -80 | 538 |
| 238.5 | 1749 | 478 | 1690 | 899 | -1720 | -915 |
| 239.0 | 247 | 92 | 2750 | 504 | -824 | -151 |
| 242.8 | 36 | 452 | 0 | -13 | 4 | -127 |
| 244.5 | 182 | 633 | 143 | -300 | 161 | -339 |
| 245.7 | 1540 | 467 | 71 | -182 | -330 | 848 |
| 247.0 | 1 | 67 | 2 | -10 | 1 | -8 |
| 250.8 | 327 | 220 | 25 | -74 | 90 | -268 |
| 254.5 | 60 | 935 | 32 | -173 | -44 | 236 |
| 255.2 | 1200 | 1 | 379 | 15 | 674 | 27 |
| 260.3 | 51 | 536 | 1316 | 840 | -258 | -165 |
| 265.8 | 7 | 6 | 247 | -39 | -43 | 7 |
| 267.7 | 281 | 592 | 379 | 473 | -326 | -408 |
| ε∞ | 4.015 | 3.575 | 3.894 | 0.004 | 0.037 | -0.004 |

Each line is a damped oscillator, which adds S/(ω₀² − ω² − iγω) to ε∞. A harmonic calculation gives no γ, so for drawing and tabulating the curves it is set to 3 cm⁻¹ plus 2% of ω₀, which is a setting and not a result. The peaks' heights rest on that, and their areas don't. With the complex index N = √ε, the reflectivity at normal incidence is |(N − 1)/(N + 1)|² and the absorption coefficient is 4πω Im N, with ω in cm⁻¹. Where a line is strong enough for its longitudinal frequency to lie well above it compared with the damping, the real part of the permittivity along its polarisation is negative over much of the range between the two, so light of that polarisation is strongly reflected there (a reststrahlen band), with a peak reflectivity that depends on the assumed damping. The permittivity has off-diagonal entries, which mix the polarisations, so these curves from its diagonal are approximate.

| cm⁻¹ | ε xx (real, imaginary) | ε yy (real, imaginary) | ε zz (real, imaginary) | Reflectivity along x, y, z (%) | Mean absorption (cm⁻¹) |
| --- | --- | --- | --- | --- | --- |
| 4 | 9.43, 0.02 | 6.00, 0.01 | 9.29, 0.05 | 25.9 17.6 25.6 | 0.225 |
| 8 | 9.50, 0.05 | 6.03, 0.02 | 9.46, 0.14 | 26.0 17.7 25.9 | 1.21 |
| 12 | 9.59, 0.11 | 6.06, 0.05 | 9.58, 0.34 | 26.2 17.8 26.2 | 4.19 |
| 16 | 9.81, 0.16 | 6.15, 0.13 | 10.18, 0.76 | 26.6 18.1 27.4 | 11.4 |
| 20 | 10.17, 0.36 | 6.15, 0.28 | 9.78, 1.10 | 27.3 18.1 26.7 | 24.1 |
| 24 | 10.82, 1.25 | 6.00, 0.21 | 11.01, 1.83 | 28.7 17.7 29.2 | 51.1 |
| 28 | 8.83, 1.23 | 6.19, 0.21 | 7.62, 5.88 | 24.9 18.2 28.8 | 147 |
| 32 | 9.76, 0.89 | 6.06, 0.34 | 7.34, 2.10 | 26.6 17.9 22.4 | 79.9 |
| 36 | 10.16, 1.13 | 6.13, 0.24 | 7.62, 1.42 | 27.5 18.0 22.4 | 72.8 |
| 40 | 9.74, 2.24 | 6.42, 0.37 | 8.14, 0.98 | 27.3 18.9 23.3 | 101 |
| 44 | 10.09, 1.51 | 6.28, 0.56 | 9.04, 1.27 | 27.5 18.6 25.4 | 103 |
| 48 | 9.87, 3.35 | 6.42, 0.76 | 9.69, 1.76 | 28.4 19.1 26.9 | 192 |
| 52 | 9.84, 2.39 | 6.29, 0.87 | 10.56, 3.09 | 27.6 18.8 29.3 | 222 |
| 56 | 8.24, 3.68 | 6.16, 0.90 | 8.37, 4.87 | 26.1 18.4 28.0 | 379 |
| 60 | 8.51, 1.55 | 6.23, 0.82 | 9.16, 4.28 | 24.4 18.6 28.3 | 281 |
| 64 | 9.96, 1.45 | 6.44, 1.12 | 7.60, 4.89 | 27.2 19.3 27.0 | 348 |
| 68 | 11.10, 2.76 | 6.44, 1.08 | 7.88, 5.14 | 29.9 19.3 27.8 | 427 |
| 72 | 9.85, 4.18 | 6.22, 1.46 | 5.92, 4.01 | 29.2 19.1 22.9 | 521 |
| 76 | 9.36, 4.12 | 6.36, 1.51 | 7.70, 4.09 | 28.4 19.5 25.8 | 531 |
| 80 | 9.49, 3.81 | 5.78, 1.45 | 6.61, 4.53 | 28.3 17.9 25.0 | 584 |
| 84 | 8.67, 4.84 | 6.56, 1.25 | 8.26, 6.48 | 28.4 19.7 30.5 | 737 |
| 88 | 8.92, 4.77 | 6.52, 1.90 | 4.15, 7.19 | 28.6 20.3 30.2 | 951 |
| 92 | 8.85, 5.25 | 6.63, 2.56 | 1.93, 4.90 | 29.2 21.5 24.6 | 1013 |
| 96 | 8.91, 4.02 | 6.10, 2.83 | 3.21, 2.98 | 27.6 20.8 16.0 | 797 |
| 100 | 9.98, 5.91 | 5.24, 2.73 | 4.56, 2.64 | 31.5 18.8 17.2 | 869 |
| 104 | 9.40, 7.27 | 5.63, 2.27 | 4.31, 4.38 | 32.8 18.7 21.9 | 1106 |
| 108 | 8.27, 7.22 | 5.43, 3.66 | 3.39, 2.65 | 31.8 21.3 15.0 | 1170 |
| 112 | 10.07, 10.61 | 3.72, 2.95 | 3.77, 3.00 | 38.0 16.6 16.8 | 1385 |
| 116 | 3.56, 11.47 | 4.15, 2.11 | 4.02, 2.27 | 40.0 14.8 15.0 | 1508 |
| 120 | -0.90, 7.95 | 3.75, 2.25 | 3.98, 2.36 | 41.0 14.3 15.1 | 1626 |
| 124 | 0.44, 4.77 | 3.79, 1.15 | 3.69, 2.26 | 28.3 11.5 14.2 | 1212 |
| 128 | 1.40, 2.67 | 4.28, 0.77 | 3.73, 1.23 | 14.9 12.6 11.5 | 750 |
| 132 | 2.85, 2.55 | 4.98, 0.61 | 4.74, 0.85 | 13.8 14.7 14.2 | 569 |
| 136 | 3.39, 1.85 | 5.70, 0.81 | 5.76, 1.06 | 12.1 17.1 17.5 | 498 |
| 140 | 4.48, 1.55 | 6.31, 1.65 | 6.72, 2.14 | 14.4 19.5 21.1 | 642 |
| 144 | 5.36, 1.97 | 6.11, 2.30 | 6.73, 3.60 | 17.6 19.9 23.4 | 934 |
| 148 | 5.54, 2.03 | 5.77, 3.38 | 5.18, 5.54 | 18.1 21.3 25.9 | 1364 |
| 152 | 6.61, 2.01 | 4.24, 3.08 | 2.20, 4.10 | 20.7 17.8 20.9 | 1403 |
| 156 | 8.14, 3.30 | 4.76, 2.20 | 2.73, 1.98 | 25.4 16.5 11.2 | 1062 |
| 160 | 7.08, 5.89 | 4.62, 3.40 | 3.45, 1.69 | 28.3 19.4 11.8 | 1488 |
| 164 | 5.64, 6.01 | 3.80, 2.42 | 4.19, 1.41 | 27.4 14.9 13.3 | 1424 |
| 168 | 4.42, 6.38 | 3.87, 2.25 | 4.43, 1.73 | 27.9 14.5 14.6 | 1581 |
| 172 | 2.79, 4.95 | 4.33, 1.89 | 4.85, 1.75 | 23.8 14.7 15.8 | 1466 |
| 176 | 4.14, 3.11 | 4.19, 2.10 | 4.87, 2.44 | 17.7 14.9 17.3 | 1295 |
| 180 | 5.16, 3.73 | 4.72, 1.53 | 4.18, 2.62 | 21.1 15.1 16.3 | 1312 |
| 184 | 5.88, 3.60 | 5.59, 1.87 | 4.41, 1.54 | 21.9 18.0 14.2 | 1128 |
| 188 | 8.18, 4.88 | 6.90, 3.25 | 5.54, 1.79 | 27.8 23.1 17.7 | 1416 |
| 192 | 7.37, 9.59 | 4.43, 7.41 | 5.34, 2.94 | 35.5 30.7 19.5 | 2896 |
| 196 | 3.66, 11.60 | 0.78, 3.65 | 5.17, 2.98 | 40.1 22.3 19.2 | 3209 |
| 200 | -1.36, 9.32 | 2.11, 1.67 | 4.92, 2.44 | 44.4 8.7 17.4 | 2845 |
| 204 | -0.49, 6.95 | 3.36, 1.25 | 6.45, 2.50 | 37.7 10.3 21.0 | 2348 |
| 208 | -2.59, 6.42 | 4.50, 1.43 | 8.08, 5.00 | 45.8 14.3 27.8 | 2924 |
| 212 | -2.25, 3.31 | 5.70, 2.51 | 4.08, 9.67 | 45.5 19.4 36.1 | 3617 |
| 216 | -0.84, 2.26 | 5.24, 4.68 | 0.26, 5.75 | 31.6 23.7 32.2 | 3508 |
| 220 | -0.17, 2.28 | 4.46, 6.15 | 1.52, 3.32 | 23.0 27.3 18.2 | 3126 |
| 224 | 0.15, 1.78 | 0.43, 6.66 | 3.07, 3.67 | 17.2 34.1 18.7 | 3376 |
| 228 | 0.91, 1.79 | -0.40, 3.37 | 2.22, 5.79 | 10.9 28.4 27.4 | 3369 |
| 232 | 0.86, 2.11 | 0.60, 2.37 | 0.10, 4.45 | 13.4 16.5 28.8 | 3186 |
| 236 | 0.89, 1.97 | 0.85, 2.49 | 0.44, 3.42 | 12.3 15.8 22.9 | 2934 |
| 240 | 0.62, 1.86 | 0.60, 1.87 | -0.49, 3.14 | 13.2 13.4 28.6 | 3016 |
| 244 | 0.81, 1.61 | 0.83, 1.57 | -0.30, 1.56 | 10.1 9.8 23.4 | 2415 |
| 248 | 0.64, 1.33 | 0.92, 1.13 | 0.44, 0.93 | 9.2 6.0 8.5 | 1774 |
| 252 | 0.91, 1.07 | 1.26, 0.98 | 1.06, 0.77 | 5.6 4.1 2.9 | 1330 |
| 256 | 0.84, 1.00 | 1.27, 0.89 | 1.41, 0.87 | 5.3 3.6 3.5 | 1297 |
| 260 | 0.97, 0.57 | 1.39, 0.71 | 1.41, 1.03 | 1.9 2.6 4.4 | 1065 |
| 264 | 1.27, 0.39 | 1.54, 0.53 | 1.33, 0.76 | 1.1 2.2 2.8 | 776 |
| 268 | 1.45, 0.35 | 1.61, 0.50 | 1.42, 0.57 | 1.3 2.3 2.0 | 645 |
| 272 | 1.60, 0.23 | 1.69, 0.30 | 1.58, 0.33 | 1.6 2.0 1.7 | 384 |
| 276 | 1.78, 0.16 | 1.87, 0.18 | 1.80, 0.21 | 2.1 2.5 2.3 | 241 |
| 280 | 1.93, 0.13 | 2.02, 0.13 | 1.97, 0.16 | 2.7 3.1 2.9 | 176 |
| 284 | 2.06, 0.11 | 2.14, 0.11 | 2.12, 0.13 | 3.2 3.5 3.5 | 140 |
| 288 | 2.17, 0.09 | 2.24, 0.09 | 2.24, 0.10 | 3.7 4.0 4.0 | 116 |
| 292 | 2.27, 0.08 | 2.32, 0.07 | 2.35, 0.09 | 4.1 4.3 4.4 | 99.1 |
| 296 | 2.36, 0.07 | 2.40, 0.07 | 2.44, 0.08 | 4.5 4.6 4.8 | 86.5 |
| 300 | 2.44, 0.07 | 2.47, 0.06 | 2.52, 0.07 | 4.8 4.9 5.1 | 76.6 |
| 304 | 2.51, 0.06 | 2.53, 0.05 | 2.59, 0.06 | 5.1 5.2 5.5 | 68.7 |
| 308 | 2.58, 0.05 | 2.58, 0.05 | 2.65, 0.06 | 5.4 5.4 5.7 | 62.2 |
| 312 | 2.64, 0.05 | 2.63, 0.04 | 2.71, 0.05 | 5.7 5.6 6.0 | 56.7 |

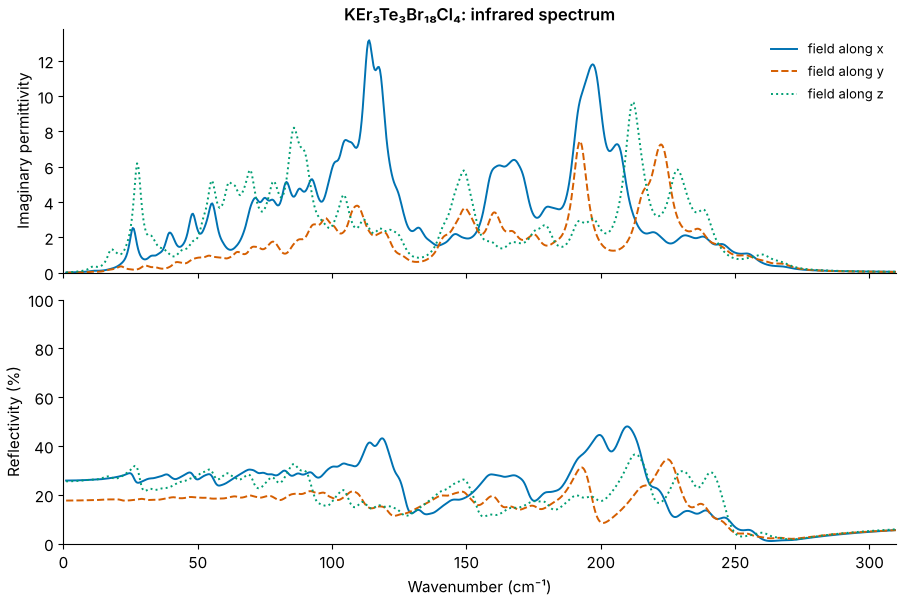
The imaginary permittivity (top) and the reflectivity at normal incidence (bottom) of ordering F1-117 (P1), for light polarised along each Cartesian axis. Each line has an assumed width of 3 cm⁻¹ plus 2% of its frequency.

Without damping, the widest bands of negative permittivity are 212–217 cm⁻¹ along x; 224–229 cm⁻¹ along y; 239–244 cm⁻¹ along z.

#### Error bars

The whole strength is 4054 ± 182 km/mol per formula unit. Worked out again, it changes by 181.1 with the Born charges raised by the program's estimate of their error.

The error bars are numerical, and rounded up. They leave out the functional's own error, which is usually the larger, and all effects of temperature.

### Ordering F1-1 (Cc)

#### The lines

A vibration absorbs infrared light if it moves charge. Its dipole p is the sum over the atoms of the Born charge times the mass-weighted eigenvector over the root of the mass. The modes are from r²SCAN+rVV10 and the Born charges from r²SCAN, both in our DFT code. A line's strength, averaged over directions, is 974.88 |p|² in km/mol of cells, with p in e/√amu. For the strongest, at 200 cm⁻¹ (A′), that is 974.88 × 0.56015 = 546.1 km/mol, or 273.0 for each of the cell's 2 formula units.

The log of the vibrations tells of the 4f electrons.

| cm⁻¹ | µm | Symmetry | Strength (km/mol per formula unit) | Share of all (%) | Share along x, y, z (%) | Kinetic energy and motion |
| --- | --- | --- | --- | --- | --- | --- |
| 11.1 | 901.7 | A″ (∥ b) | 0.0123 | 0.0 | 0 100 0 | Br 65%, Er 18%, Te 15% |
| 12.3 | 816.0 | A′ (⊥ b) | 0.125 | 0.0 | 46 0 54 | Br 67%, Te 18% |
| 17.5 | 572.9 | A′ (⊥ b) | 1.87 | 0.0 | 3 0 97 | Br 62%, Er 20% |
| 18.0 | 554.9 | A″ (∥ b) | 0.252 | 0.0 | 0 100 0 | Br 66%, Te 18% |
| 18.4 | 543.6 | A″ (∥ b) | 0.135 | 0.0 | 0 100 0 | Br 70% |
| 20.4 | 490.7 | A′ (⊥ b) | 0.261 | 0.0 | 1 0 99 | Br 65% |
| 20.9 | 479.1 | A″ (∥ b) | 0.192 | 0.0 | 0 100 0 | Br 61%, Er 18% |
| 21.8 | 458.2 | A″ (∥ b) | 0.235 | 0.0 | 0 100 0 | Br 62%, Er 23% |
| 22.0 | 455.3 | A′ (⊥ b) | 0.195 | 0.0 | 54 0 46 | Br 61%, Er 17%, Te 15% |
| 24.1 | 414.9 | A′ (⊥ b) | 0.0946 | 0.0 | 71 0 29 | Br 77% |
| 25.2 | 397.3 | A″ (∥ b) | 0.180 | 0.0 | 0 100 0 | Br 48%, Er 34% |
| 26.2 | 382.2 | A′ (⊥ b) | 4.59 | 0.1 | 93 0 7 | Br 65% |
| 27.5 | 363.8 | A′ (⊥ b) | 15.5 | 0.4 | 0 0 100 | Br 66%, Te 17% |
| 29.8 | 335.0 | A″ (∥ b) | 0.0847 | 0.0 | 0 100 0 | Br 68% |
| 30.6 | 327.3 | A′ (⊥ b) | 0.100 | 0.0 | 98 0 2 | Br 65%, Te 15% |
| 31.1 | 321.9 | A″ (∥ b) | 0.367 | 0.0 | 0 100 0 | Br 85% |
| 32.9 | 304.1 | A′ (⊥ b) | 3.65 | 0.1 | 12 0 88 | Br 72%, Er 16% |
| 33.9 | 294.8 | A″ (∥ b) | 0.0579 | 0.0 | 0 100 0 | Br 71%, Te 15% |
| 34.7 | 287.9 | A″ (∥ b) | 0.462 | 0.0 | 0 100 0 | Br 73% |
| 36.2 | 276.5 | A′ (⊥ b) | 1.96 | 0.0 | 68 0 32 | Br 64%, Er 21% |
| 37.9 | 263.5 | A′ (⊥ b) | 2.02 | 0.0 | 13 0 87 | Br 87% |
| 38.3 | 261.3 | A″ (∥ b) | 0.127 | 0.0 | 0 100 0 | Br 72%, Er 15% |
| 39.4 | 253.7 | A″ (∥ b) | 0.0536 | 0.0 | 0 100 0 | Br 66%, Er 16% |
| 40.1 | 249.1 | A″ (∥ b) | 0.112 | 0.0 | 0 100 0 | Br 84% |
| 40.3 | 247.9 | A′ (⊥ b) | 5.18 | 0.1 | 98 0 2 | Br 82% |
| 43.2 | 231.3 | A′ (⊥ b) | 1.70 | 0.0 | 4 0 96 | Br 85% |
| 43.2 | 231.3 | A″ (∥ b) | 0.401 | 0.0 | 0 100 0 | Br 67% |
| 44.1 | 227.0 | A″ (∥ b) | 0.873 | 0.0 | 0 100 0 | Br 55%, Er 33% |
| 44.3 | 225.5 | A′ (⊥ b) | 0.318 | 0.0 | 23 0 77 | Br 81% |
| 44.5 | 224.8 | A″ (∥ b) | 0.390 | 0.0 | 0 100 0 | Br 82% |
| 44.7 | 223.6 | A′ (⊥ b) | 1.19 | 0.0 | 92 0 8 | Br 60%, Er 29% |
| 46.6 | 214.5 | A″ (∥ b) | 0.0040 | 0.0 | 0 100 0 | Br 85% |
| 46.7 | 214.2 | A′ (⊥ b) | 0.0077 | 0.0 | 14 0 86 | Br 77% |
| 48.2 | 207.3 | A′ (⊥ b) | 0.0345 | 0.0 | 10 0 90 | Br 81% |
| 48.4 | 206.4 | A″ (∥ b) | 0.999 | 0.0 | 0 100 0 | Br 90% |
| 48.5 | 206.3 | A′ (⊥ b) | 14.0 | 0.3 | 81 0 19 | Br 82% |
| 50.1 | 199.8 | A″ (∥ b) | 1.10 | 0.0 | 0 100 0 | Br 78% |
| 50.8 | 196.8 | A″ (∥ b) | 1.11 | 0.0 | 0 100 0 | Br 78% |
| 51.8 | 193.2 | A′ (⊥ b) | 5.85 | 0.1 | 8 0 92 | Br 75% |
| 52.0 | 192.3 | A′ (⊥ b) | 0.695 | 0.0 | 98 0 2 | Br 71%, Er 16% |
| 53.0 | 188.8 | A″ (∥ b) | 0.223 | 0.0 | 0 100 0 | Br 77% |
| 53.1 | 188.2 | A″ (∥ b) | 2.93 | 0.1 | 0 100 0 | Br 78% |
| 54.7 | 182.9 | A″ (∥ b) | 1.42 | 0.0 | 0 100 0 | Br 78% |
| 54.7 | 182.7 | A′ (⊥ b) | 9.18 | 0.2 | 35 0 65 | Br 83% |
| 55.0 | 181.9 | A′ (⊥ b) | 18.6 | 0.5 | 25 0 75 | Br 83% |
| 55.5 | 180.3 | A′ (⊥ b) | 8.57 | 0.2 | 69 0 31 | Br 83% |
| 57.5 | 174.0 | A″ (∥ b) | 1.37 | 0.0 | 0 100 0 | Br 82% |
| 57.9 | 172.9 | A′ (⊥ b) | 8.69 | 0.2 | 69 0 31 | Br 68% |
| 58.4 | 171.3 | A″ (∥ b) | 0.664 | 0.0 | 0 100 0 | Br 84% |
| 59.8 | 167.4 | A″ (∥ b) | 2.02 | 0.0 | 0 100 0 | Br 81% |
| 61.5 | 162.7 | A′ (⊥ b) | 8.28 | 0.2 | 2 0 98 | Br 86% |
| 63.0 | 158.8 | A′ (⊥ b) | 17.8 | 0.4 | 2 0 98 | Br 73% |
| 64.2 | 155.8 | A″ (∥ b) | 1.78 | 0.0 | 0 100 0 | Br 72% |
| 65.9 | 151.7 | A″ (∥ b) | 1.96 | 0.0 | 0 100 0 | Br 63%, Er 18% |
| 66.3 | 150.8 | A′ (⊥ b) | 20.3 | 0.5 | 5 0 95 | Br 76% |
| 66.8 | 149.7 | A″ (∥ b) | 1.51 | 0.0 | 0 100 0 | Br 80% |
| 67.2 | 148.9 | A′ (⊥ b) | 3.74 | 0.1 | 61 0 39 | Br 70%, Er 16% |
| 69.1 | 144.6 | A″ (∥ b) | 0.125 | 0.0 | 0 100 0 | Br 77% |
| 70.2 | 142.4 | A′ (⊥ b) | 11.6 | 0.3 | 6 0 94 | Br 83% |
| 70.4 | 142.0 | A″ (∥ b) | 4.55 | 0.1 | 0 100 0 | Br 67% |
| 71.1 | 140.6 | A′ (⊥ b) | 0.741 | 0.0 | 50 0 50 | Br 68%, Er 15% |
| 71.7 | 139.5 | A′ (⊥ b) | 49.5 | 1.2 | 94 0 6 | Br 67%, Er 18% |
| 72.5 | 137.8 | A″ (∥ b) | 3.46 | 0.1 | 0 100 0 | Br 61%, Er 20% |
| 74.1 | 134.9 | A′ (⊥ b) | 3.59 | 0.1 | 85 0 15 | Br 71% |
| 74.8 | 133.7 | A″ (∥ b) | 0.455 | 0.0 | 0 100 0 | Br 77% |
| 76.4 | 130.9 | A′ (⊥ b) | 0.0665 | 0.0 | 27 0 73 | Br 72% |
| 77.0 | 129.9 | A′ (⊥ b) | 6.10 | 0.1 | 49 0 51 | Br 70% |
| 77.4 | 129.2 | A″ (∥ b) | 0.0133 | 0.0 | 0 100 0 | Br 70%, Te 20% |
| 77.7 | 128.7 | A″ (∥ b) | 3.87 | 0.1 | 0 100 0 | Br 86% |
| 78.6 | 127.3 | A′ (⊥ b) | 4.28 | 0.1 | 86 0 14 | Br 84% |
| 79.6 | 125.6 | A″ (∥ b) | 6.63 | 0.2 | 0 100 0 | Br 83% |
| 83.7 | 119.5 | A′ (⊥ b) | 27.8 | 0.7 | 18 0 82 | Br 50%, K 19%, Cl 16% |
| 84.2 | 118.7 | A″ (∥ b) | 1.76 | 0.0 | 0 100 0 | Br 68% |
| 85.2 | 117.3 | A′ (⊥ b) | 12.8 | 0.3 | 0 0 100 | Br 56%, Cl 28% |
| 85.5 | 117.0 | A″ (∥ b) | 13.4 | 0.3 | 0 100 0 | Br 54%, Cl 22%, K 16% |
| 86.1 | 116.2 | A′ (⊥ b) | 58.1 | 1.4 | 5 0 95 | Br 70% |
| 86.5 | 115.6 | A′ (⊥ b) | 17.0 | 0.4 | 86 0 14 | Br 62% |
| 86.7 | 115.3 | A″ (∥ b) | 2.10 | 0.1 | 0 100 0 | Br 69% |
| 87.5 | 114.3 | A′ (⊥ b) | 9.98 | 0.2 | 97 0 3 | Br 76%, Te 17% |
| 88.6 | 112.9 | A″ (∥ b) | 1.33 | 0.0 | 0 100 0 | Br 69%, Te 15% |
| 89.8 | 111.4 | A″ (∥ b) | 6.17 | 0.2 | 0 100 0 | Br 79% |
| 89.8 | 111.3 | A′ (⊥ b) | 0.779 | 0.0 | 0 0 100 | Br 81% |
| 90.8 | 110.1 | A″ (∥ b) | 0.0001 | 0.0 | 0 100 0 | Br 45%, Cl 22%, Er 22% |
| 91.7 | 109.0 | A′ (⊥ b) | 25.4 | 0.6 | 60 0 40 | Br 61%, Er 18% |
| 92.0 | 108.7 | A″ (∥ b) | 1.36 | 0.0 | 0 100 0 | Br 67% |
| 92.7 | 107.8 | A′ (⊥ b) | 12.7 | 0.3 | 83 0 17 | Br 60%, Cl 20% |
| 93.3 | 107.2 | A″ (∥ b) | 13.4 | 0.3 | 0 100 0 | Br 66%, Te 16% |
| 94.9 | 105.4 | A′ (⊥ b) | 11.9 | 0.3 | 78 0 22 | Br 69% |
| 96.0 | 104.1 | A″ (∥ b) | 3.14 | 0.1 | 0 100 0 | Br 68% |
| 98.2 | 101.8 | A′ (⊥ b) | 53.8 | 1.3 | 52 0 48 | Cl 67%, Br 20% |
| 99.5 | 100.5 | A″ (∥ b) | 1.89 | 0.0 | 0 100 0 | Cl 64%, Br 23% |
| 101.4 | 98.6 | A″ (∥ b) | 18.2 | 0.4 | 0 100 0 | Cl 46%, Br 32% |
| 101.5 | 98.5 | A′ (⊥ b) | 20.4 | 0.5 | 59 0 41 | Br 56%, Cl 25% |
| 102.4 | 97.6 | A′ (⊥ b) | 0.0597 | 0.0 | 91 0 9 | Br 47%, Cl 27%, K 18% |
| 102.8 | 97.3 | A″ (∥ b) | 5.55 | 0.1 | 0 100 0 | Br 68% |
| 104.3 | 95.9 | A′ (⊥ b) | 66.8 | 1.6 | 63 0 37 | Br 57%, Cl 21% |
| 104.8 | 95.4 | A″ (∥ b) | 1.28 | 0.0 | 0 100 0 | Br 57%, Cl 20% |
| 108.3 | 92.3 | A″ (∥ b) | 10.7 | 0.3 | 0 100 0 | Br 51%, Er 27% |
| 108.7 | 92.0 | A′ (⊥ b) | 2.74 | 0.1 | 62 0 38 | Br 59%, Er 17% |
| 110.1 | 90.8 | A″ (∥ b) | 27.9 | 0.7 | 0 100 0 | Br 60% |
| 112.2 | 89.1 | A′ (⊥ b) | 2.66 | 0.1 | 73 0 27 | Br 44%, Er 36% |
| 112.9 | 88.6 | A′ (⊥ b) | 41.6 | 1.0 | 80 0 20 | Br 81% |
| 113.1 | 88.4 | A″ (∥ b) | 0.582 | 0.0 | 0 100 0 | Br 84% |
| 113.9 | 87.8 | A′ (⊥ b) | 35.5 | 0.9 | 99 0 1 | Br 79% |
| 115.4 | 86.6 | A″ (∥ b) | 3.20 | 0.1 | 0 100 0 | Br 68% |
| 117.1 | 85.4 | A′ (⊥ b) | 157 | 3.9 | 84 0 16 | Br 75%, Te 21%; stretches Te–Br |
| 118.0 | 84.7 | A″ (∥ b) | 16.1 | 0.4 | 0 100 0 | Br 85% |
| 118.1 | 84.7 | A′ (⊥ b) | 4.60 | 0.1 | 99 0 1 | Br 86% |
| 119.4 | 83.7 | A″ (∥ b) | 0.324 | 0.0 | 0 100 0 | Br 77%; stretches Te–Br |
| 120.4 | 83.1 | A′ (⊥ b) | 54.3 | 1.3 | 34 0 66 | Cl 70%, Br 19% |
| 121.5 | 82.3 | A″ (∥ b) | 13.2 | 0.3 | 0 100 0 | Cl 66%, Br 25% |
| 124.1 | 80.6 | A′ (⊥ b) | 28.4 | 0.7 | 90 0 10 | Br 80% |
| 124.8 | 80.1 | A″ (∥ b) | 2.90 | 0.1 | 0 100 0 | Br 83% |
| 138.3 | 72.3 | A′ (⊥ b) | 3.21 | 0.1 | 65 0 35 | Br 74% |
| 138.4 | 72.3 | A″ (∥ b) | 12.2 | 0.3 | 0 100 0 | Br 76%, Er 17% |
| 141.0 | 70.9 | A′ (⊥ b) | 1.20 | 0.0 | 77 0 23 | K 50%, Br 39% |
| 142.3 | 70.3 | A″ (∥ b) | 0.0577 | 0.0 | 0 100 0 | K 51%, Br 37% |
| 144.6 | 69.1 | A′ (⊥ b) | 46.8 | 1.2 | 4 0 96 | Br 82% |
| 145.4 | 68.8 | A″ (∥ b) | 9.29 | 0.2 | 0 100 0 | Br 87% |
| 148.4 | 67.4 | A′ (⊥ b) | 74.4 | 1.8 | 13 0 87 | Br 91%; stretches Te–Br |
| 149.4 | 66.9 | A″ (∥ b) | 42.2 | 1.0 | 0 100 0 | Br 89%; stretches Te–Br |
| 153.0 | 65.4 | A′ (⊥ b) | 72.5 | 1.8 | 1 0 99 | Br 81%, Er 15% |
| 153.1 | 65.3 | A″ (∥ b) | 78.9 | 1.9 | 0 100 0 | Br 81%, Er 16% |
| 160.0 | 62.5 | A′ (⊥ b) | 176 | 4.3 | 87 0 13 | Br 75% |
| 160.3 | 62.4 | A″ (∥ b) | 0.716 | 0.0 | 0 100 0 | Br 75% |
| 161.9 | 61.8 | A′ (⊥ b) | 1.07 | 0.0 | 85 0 15 | Br 80%, Er 16% |
| 162.1 | 61.7 | A″ (∥ b) | 2.32 | 0.1 | 0 100 0 | Br 77%, Er 17% |
| 164.1 | 60.9 | A″ (∥ b) | 10.1 | 0.2 | 0 100 0 | Br 77% |
| 164.4 | 60.8 | A′ (⊥ b) | 52.3 | 1.3 | 99 0 1 | Br 70%, Er 21% |
| 166.2 | 60.2 | A′ (⊥ b) | 2.13 | 0.1 | 35 0 65 | Br 96%; stretches Te–Br |
| 166.4 | 60.1 | A″ (∥ b) | 3.83 | 0.1 | 0 100 0 | Br 94%; stretches Te–Br |
| 170.1 | 58.8 | A″ (∥ b) | 0.301 | 0.0 | 0 100 0 | Br 64%, Er 34% |
| 171.5 | 58.3 | A′ (⊥ b) | 46.6 | 1.1 | 100 0 0 | Br 63%, Er 34% |
| 173.8 | 57.5 | A′ (⊥ b) | 72.2 | 1.8 | 3 0 97 | Br 69%, Er 25% |
| 174.2 | 57.4 | A″ (∥ b) | 60.5 | 1.5 | 0 100 0 | Br 69%, Er 26% |
| 175.7 | 56.9 | A′ (⊥ b) | 10.1 | 0.2 | 96 0 4 | Br 69%, Er 26% |
| 179.9 | 55.6 | A″ (∥ b) | 8.70 | 0.2 | 0 100 0 | Br 66%, Er 28% |
| 191.4 | 52.2 | A″ (∥ b) | 189 | 4.6 | 0 100 0 | Te 51%, Br 44%; stretches Te–Br |
| 192.0 | 52.1 | A′ (⊥ b) | 232 | 5.7 | 82 0 18 | Br 44%, Te 36%, Er 16%; stretches Te–Br |
| 193.6 | 51.6 | A′ (⊥ b) | 256 | 6.3 | 95 0 5 | Te 51%, Br 42%; stretches Te–Br |
| 194.8 | 51.3 | A″ (∥ b) | 1.35 | 0.0 | 0 100 0 | Br 45%, Te 37%; stretches Te–Br |
| 199.9 | 50.0 | A″ (∥ b) | 0.341 | 0.0 | 0 100 0 | Cl 82%; stretches Er–Cl |
| 200.1 | 50.0 | A′ (⊥ b) | 273 | 6.7 | 98 0 2 | Cl 81%; stretches Er–Cl |
| 207.3 | 48.2 | A′ (⊥ b) | 8.33 | 0.2 | 84 0 16 | Cl 86%; stretches Er–Cl |
| 207.9 | 48.1 | A″ (∥ b) | 0.0575 | 0.0 | 0 100 0 | Cl 89%; stretches Er–Cl |
| 213.2 | 46.9 | A′ (⊥ b) | 195 | 4.8 | 1 0 99 | Br 55%, Te 26%, Cl 16%; stretches Te–Br |
| 213.9 | 46.7 | A″ (∥ b) | 14.8 | 0.4 | 0 100 0 | Cl 83%; stretches Er–Cl |
| 214.7 | 46.6 | A′ (⊥ b) | 87.9 | 2.2 | 56 0 44 | Cl 71%, Br 15%; stretches Er–Cl |
| 220.9 | 45.3 | A′ (⊥ b) | 36.5 | 0.9 | 5 0 95 | Br 45%, Te 30%, Cl 21%; stretches Te–Br |
| 222.0 | 45.1 | A″ (∥ b) | 169 | 4.2 | 0 100 0 | Br 58%, Te 38%; stretches Te–Br |
| 222.7 | 44.9 | A″ (∥ b) | 18.6 | 0.5 | 0 100 0 | Br 50%, Te 31%, Cl 17%; stretches Te–Br |
| 224.4 | 44.6 | A′ (⊥ b) | 32.2 | 0.8 | 93 0 7 | Br 61%, Te 36%; stretches Te–Br |
| 224.4 | 44.6 | A″ (∥ b) | 107 | 2.6 | 0 100 0 | Cl 37%, Br 37%, Te 22%; stretches Te–Br |
| 226.9 | 44.1 | A′ (⊥ b) | 15.5 | 0.4 | 17 0 83 | Br 38%, Cl 33%, Te 24%; stretches Te–Br |
| 230.2 | 43.4 | A′ (⊥ b) | 231 | 5.7 | 9 0 91 | Br 38%, Cl 30%, Te 26%; stretches Te–Br |
| 230.5 | 43.4 | A′ (⊥ b) | 38.4 | 0.9 | 99 0 1 | Br 56%, Te 37%; stretches Te–Br |
| 230.8 | 43.3 | A″ (∥ b) | 4.97 | 0.1 | 0 100 0 | Br 58%, Te 40%; stretches Te–Br |
| 232.4 | 43.0 | A″ (∥ b) | 0.0012 | 0.0 | 0 100 0 | Br 37%, Cl 32%, Te 25%; stretches Te–Br |
| 234.3 | 42.7 | A″ (∥ b) | 13.1 | 0.3 | 0 100 0 | Br 50%, Te 30%, Cl 17%; stretches Te–Br |
| 235.7 | 42.4 | A′ (⊥ b) | 41.0 | 1.0 | 80 0 20 | Br 58%, Te 37%; stretches Te–Br |
| 241.2 | 41.5 | A″ (∥ b) | 2.36 | 0.1 | 0 100 0 | Br 45%, Te 38%; stretches Te–Br |
| 241.3 | 41.4 | A′ (⊥ b) | 36.8 | 0.9 | 4 0 96 | Br 40%, Cl 31%, Te 24%; stretches Te–Br |
| 243.8 | 41.0 | A″ (∥ b) | 35.6 | 0.9 | 0 100 0 | Br 61%, Te 36%; stretches Te–Br |
| 253.3 | 39.5 | A″ (∥ b) | 50.0 | 1.2 | 0 100 0 | Cl 59%, Er 20%; stretches Er–Cl |
| 253.8 | 39.4 | A′ (⊥ b) | 60.9 | 1.5 | 66 0 34 | Cl 52%, Br 18%, Er 18%; stretches Er–Cl |
| 254.7 | 39.3 | A′ (⊥ b) | 0.762 | 0.0 | 54 0 46 | Cl 88%; stretches Er–Cl |
| 255.0 | 39.2 | A″ (∥ b) | 4.36 | 0.1 | 0 100 0 | Cl 89%; stretches Er–Cl |
| 259.6 | 38.5 | A′ (⊥ b) | 35.8 | 0.9 | 0 0 100 | Cl 85%; stretches Er–Cl |
| 260.6 | 38.4 | A″ (∥ b) | 12.6 | 0.3 | 0 100 0 | Cl 83%; stretches Er–Cl |
| 265.9 | 37.6 | A″ (∥ b) | 14.6 | 0.4 | 0 100 0 | Cl 89%; stretches Er–Cl |
| 265.9 | 37.6 | A′ (⊥ b) | 3.27 | 0.1 | 16 0 84 | Cl 90%; stretches Er–Cl |

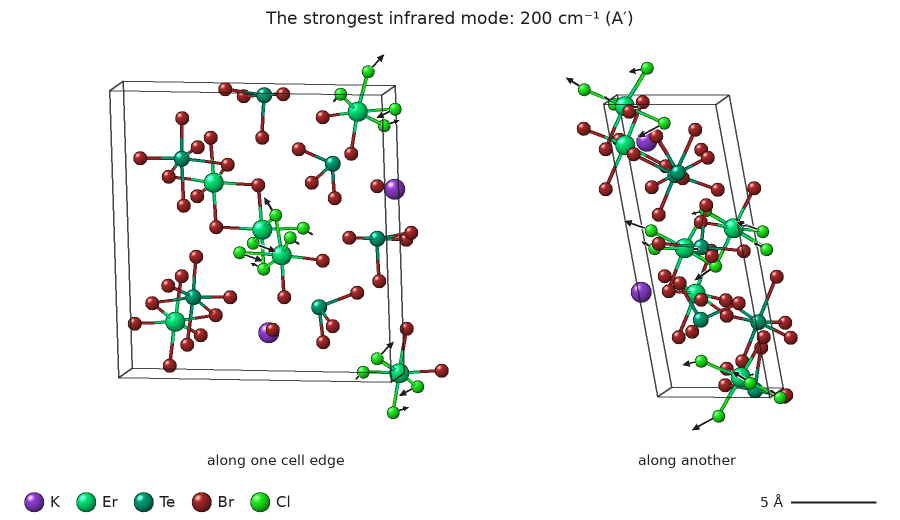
The strongest infrared mode of ordering F1-1 (Cc), at 200 cm⁻¹ (A′). Its kinetic energy and motion: Cl 81%; stretches Er–Cl. The arrows give the atoms' displacements, much enlarged and seen along two edges of the cell. Those under 15% of the largest are left out.

#### The spectrum

A line's oscillator tensor is S(αβ) = 4π(e²/4πε₀) p(α) p(β)/V, with e²/4πε₀ = 14.400 eV Å and V = 1946.96 Å³, times 521.47² to put it in cm⁻². With ε∞, from the permittivity's run, in the last row:

| cm⁻¹ | S xx | yy | zz | yz | xz | xy |
| --- | --- | --- | --- | --- | --- | --- |
| 11.1 | 0 | 1 | 0 | 0 | 0 | 0 |
| 12.3 | 3 | 0 | 4 | 0 | -3 | 0 |
| 17.5 | 3 | 0 | 94 | 0 | 18 | 0 |
| 18.0 | 0 | 13 | 0 | 0 | 0 | 0 |
| 18.4 | 0 | 7 | 0 | 0 | 0 | 0 |
| 20.4 | 0 | 0 | 13 | 0 | 2 | 0 |
| 20.9 | 0 | 10 | 0 | 0 | 0 | 0 |
| 21.8 | 0 | 12 | 0 | 0 | 0 | 0 |
| 22.0 | 5 | 0 | 5 | 0 | -5 | 0 |
| 24.1 | 4 | 0 | 1 | 0 | -2 | 0 |
| 25.2 | 0 | 9 | 0 | 0 | 0 | 0 |
| 26.2 | 220 | 0 | 18 | 0 | 62 | 0 |
| 27.5 | 0 | 0 | 801 | 0 | 20 | 0 |
| 29.8 | 0 | 4 | 0 | 0 | 0 | 0 |
| 30.6 | 5 | 0 | 0 | 0 | 1 | 0 |
| 31.1 | 0 | 19 | 0 | 0 | 0 | 0 |
| 32.9 | 22 | 0 | 168 | 0 | -60 | 0 |
| 33.9 | 0 | 3 | 0 | 0 | 0 | 0 |
| 34.7 | 0 | 24 | 0 | 0 | 0 | 0 |
| 36.2 | 70 | 0 | 32 | 0 | 47 | 0 |
| 37.9 | 14 | 0 | 91 | 0 | 35 | 0 |
| 38.3 | 0 | 7 | 0 | 0 | 0 | 0 |
| 39.4 | 0 | 3 | 0 | 0 | 0 | 0 |
| 40.1 | 0 | 6 | 0 | 0 | 0 | 0 |
| 40.3 | 262 | 0 | 6 | 0 | 40 | 0 |
| 43.2 | 4 | 0 | 84 | 0 | 18 | 0 |
| 43.2 | 0 | 21 | 0 | 0 | 0 | 0 |
| 44.1 | 0 | 45 | 0 | 0 | 0 | 0 |
| 44.3 | 4 | 0 | 13 | 0 | 7 | 0 |
| 44.5 | 0 | 20 | 0 | 0 | 0 | 0 |
| 44.7 | 57 | 0 | 5 | 0 | -17 | 0 |
| 46.6 | 0 | 0 | 0 | 0 | 0 | 0 |
| 46.7 | 0 | 0 | 0 | 0 | 0 | 0 |
| 48.2 | 0 | 0 | 2 | 0 | 1 | 0 |
| 48.4 | 0 | 52 | 0 | 0 | 0 | 0 |
| 48.5 | 586 | 0 | 138 | 0 | -284 | 0 |
| 50.1 | 0 | 57 | 0 | 0 | 0 | 0 |
| 50.8 | 0 | 57 | 0 | 0 | 0 | 0 |
| 51.8 | 24 | 0 | 280 | 0 | 81 | 0 |
| 52.0 | 35 | 0 | 1 | 0 | 6 | 0 |
| 53.0 | 0 | 12 | 0 | 0 | 0 | 0 |
| 53.1 | 0 | 152 | 0 | 0 | 0 | 0 |
| 54.7 | 0 | 74 | 0 | 0 | 0 | 0 |
| 54.7 | 167 | 0 | 309 | 0 | -227 | 0 |
| 55.0 | 241 | 0 | 726 | 0 | 418 | 0 |
| 55.5 | 308 | 0 | 136 | 0 | -205 | 0 |
| 57.5 | 0 | 71 | 0 | 0 | 0 | 0 |
| 57.9 | 310 | 0 | 141 | 0 | 209 | 0 |
| 58.4 | 0 | 34 | 0 | 0 | 0 | 0 |
| 59.8 | 0 | 105 | 0 | 0 | 0 | 0 |
| 61.5 | 8 | 0 | 421 | 0 | -58 | 0 |
| 63.0 | 16 | 0 | 906 | 0 | 119 | 0 |
| 64.2 | 0 | 92 | 0 | 0 | 0 | 0 |
| 65.9 | 0 | 102 | 0 | 0 | 0 | 0 |
| 66.3 | 49 | 0 | 1004 | 0 | 222 | 0 |
| 66.8 | 0 | 78 | 0 | 0 | 0 | 0 |
| 67.2 | 118 | 0 | 76 | 0 | 95 | 0 |
| 69.1 | 0 | 6 | 0 | 0 | 0 | 0 |
| 70.2 | 35 | 0 | 565 | 0 | -140 | 0 |
| 70.4 | 0 | 236 | 0 | 0 | 0 | 0 |
| 71.1 | 19 | 0 | 19 | 0 | -19 | 0 |
| 71.7 | 2419 | 0 | 150 | 0 | 601 | 1 |
| 72.5 | 0 | 179 | 0 | 0 | 0 | 0 |
| 74.1 | 158 | 0 | 28 | 0 | 67 | 0 |
| 74.8 | 0 | 24 | 0 | 0 | 0 | 0 |
| 76.4 | 1 | 0 | 3 | 0 | 2 | 0 |
| 77.0 | 154 | 0 | 163 | 0 | 158 | 0 |
| 77.4 | 0 | 1 | 0 | 0 | 0 | 0 |
| 77.7 | 0 | 201 | 0 | 0 | 0 | 0 |
| 78.6 | 191 | 0 | 31 | 0 | 76 | 0 |
| 79.6 | 0 | 344 | 0 | 0 | 0 | 0 |
| 83.7 | 252 | 0 | 1188 | 1 | 548 | 0 |
| 84.2 | 0 | 92 | 0 | 0 | 0 | 0 |
| 85.2 | 0 | 0 | 663 | 0 | 18 | 0 |
| 85.5 | 0 | 693 | 0 | 0 | 0 | 0 |
| 86.1 | 158 | 0 | 2856 | 1 | 671 | 0 |
| 86.5 | 757 | 0 | 124 | 0 | -307 | 0 |
| 86.7 | 0 | 109 | 0 | 0 | 0 | 0 |
| 87.5 | 500 | 0 | 18 | 0 | -94 | 0 |
| 88.6 | 0 | 69 | 0 | 0 | 0 | 0 |
| 89.8 | 0 | 320 | 0 | 0 | 0 | 0 |
| 89.8 | 0 | 0 | 40 | 0 | 2 | 0 |
| 90.8 | 0 | 0 | 0 | 0 | 0 | 0 |
| 91.7 | 787 | 0 | 529 | 0 | -645 | 0 |
| 92.0 | 0 | 71 | 0 | 0 | 0 | 0 |
| 92.7 | 548 | 0 | 112 | 0 | -247 | 0 |
| 93.3 | 0 | 695 | 0 | 0 | 0 | 0 |
| 94.9 | 481 | 0 | 137 | 0 | -257 | 0 |
| 96.0 | 0 | 163 | 0 | 0 | 0 | 0 |
| 98.2 | 1463 | 0 | 1324 | 0 | -1392 | 0 |
| 99.5 | 0 | 98 | 0 | 0 | 0 | 0 |
| 101.4 | 0 | 942 | 0 | 0 | 0 | 0 |
| 101.5 | 618 | 0 | 438 | 0 | 520 | 0 |
| 102.4 | 3 | 0 | 0 | 0 | -1 | 0 |
| 102.8 | 0 | 288 | 0 | 0 | 0 | 0 |
| 104.3 | 2180 | 0 | 1285 | 0 | -1674 | 0 |
| 104.8 | 0 | 66 | 0 | 0 | 0 | 0 |
| 108.3 | 0 | 557 | 0 | 0 | 0 | 0 |
| 108.7 | 88 | 0 | 54 | 0 | -69 | 0 |
| 110.1 | 0 | 1449 | 0 | -1 | 0 | 0 |
| 112.2 | 100 | 0 | 38 | 0 | -61 | 0 |
| 112.9 | 1728 | 0 | 427 | 0 | 859 | 1 |
| 113.1 | 0 | 30 | 0 | 0 | 0 | 0 |
| 113.9 | 1817 | 0 | 22 | 0 | -202 | 0 |
| 115.4 | 0 | 166 | 0 | 0 | 0 | 0 |
| 117.1 | 6813 | 0 | 1324 | 0 | -3004 | 1 |
| 118.0 | 0 | 837 | 0 | 0 | 0 | 0 |
| 118.1 | 237 | 0 | 1 | 0 | 18 | 0 |
| 119.4 | 0 | 17 | 0 | 0 | 0 | 0 |
| 120.4 | 961 | 0 | 1854 | 1 | 1335 | 1 |
| 121.5 | 0 | 686 | 0 | 0 | 0 | 0 |
| 124.1 | 1328 | 0 | 146 | 0 | 441 | 1 |
| 124.8 | 0 | 150 | 0 | 0 | 0 | 0 |
| 138.3 | 108 | 0 | 59 | 0 | 79 | 0 |
| 138.4 | 0 | 633 | 0 | 0 | 0 | 0 |
| 141.0 | 48 | 0 | 14 | 0 | 26 | 0 |
| 142.3 | 0 | 3 | 0 | 0 | 0 | 0 |
| 144.6 | 88 | 0 | 2340 | 1 | 455 | 0 |
| 145.4 | 0 | 481 | 0 | 0 | 0 | 0 |
| 148.4 | 514 | 0 | 3342 | 2 | 1311 | 1 |
| 149.4 | 0 | 2187 | 0 | -1 | 0 | -1 |
| 153.0 | 29 | 0 | 3728 | 1 | -327 | 0 |
| 153.1 | 0 | 4092 | 0 | -1 | 0 | -1 |
| 160.0 | 7920 | 0 | 1215 | -1 | -3101 | 1 |
| 160.3 | 0 | 37 | 0 | 0 | 0 | 0 |
| 161.9 | 47 | 0 | 8 | 0 | -20 | 0 |
| 162.1 | 0 | 120 | 0 | 0 | 0 | 0 |
| 164.1 | 0 | 525 | 0 | 0 | 0 | 0 |
| 164.4 | 2691 | 0 | 18 | 0 | 223 | 1 |
| 166.2 | 39 | 0 | 72 | 0 | 53 | 0 |
| 166.4 | 0 | 199 | 0 | 0 | 0 | 0 |
| 170.1 | 0 | 16 | 0 | 0 | 0 | 0 |
| 171.5 | 2407 | 0 | 10 | 0 | 156 | 1 |
| 173.8 | 114 | 0 | 3628 | 2 | 644 | 0 |
| 174.2 | 0 | 3138 | 0 | -1 | 0 | -1 |
| 175.7 | 504 | 0 | 21 | 0 | -103 | 0 |
| 179.9 | 0 | 451 | 0 | 0 | 0 | 0 |
| 191.4 | 0 | 9779 | 0 | -4 | 0 | -3 |
| 192.0 | 9915 | 0 | 2133 | 2 | 4599 | 5 |
| 193.6 | 12607 | 0 | 661 | 1 | 2886 | 5 |
| 194.8 | 0 | 70 | 0 | 0 | 0 | 0 |
| 199.9 | 0 | 18 | 0 | 0 | 0 | 0 |
| 200.1 | 13929 | 0 | 227 | 0 | -1780 | 4 |
| 207.3 | 362 | 0 | 70 | 0 | 159 | 0 |
| 207.9 | 0 | 3 | 0 | 0 | 0 | 0 |
| 213.2 | 82 | 0 | 10041 | 4 | 907 | 0 |
| 213.9 | 0 | 766 | 0 | 0 | 0 | 0 |
| 214.7 | 2555 | 0 | 2005 | 0 | -2263 | 0 |
| 220.9 | 88 | 0 | 1807 | 1 | 400 | 0 |
| 222.0 | 0 | 8772 | 0 | -3 | 0 | -3 |
| 222.7 | 0 | 964 | 0 | 0 | 0 | 0 |
| 224.4 | 1542 | 0 | 125 | 0 | -439 | 0 |
| 224.4 | 0 | 5537 | 0 | -2 | 0 | -2 |
| 226.9 | 137 | 0 | 664 | 0 | 302 | 0 |
| 230.2 | 1107 | 0 | 10891 | 3 | -3472 | -1 |
| 230.5 | 1964 | 0 | 28 | 0 | 233 | 1 |
| 230.8 | 0 | 258 | 0 | 0 | 0 | 0 |
| 232.4 | 0 | 0 | 0 | 0 | 0 | 0 |
| 234.3 | 0 | 680 | 0 | 0 | 0 | 0 |
| 235.7 | 1702 | 0 | 421 | 0 | -847 | 0 |
| 241.2 | 0 | 122 | 0 | 0 | 0 | 0 |
| 241.3 | 77 | 0 | 1832 | 1 | 375 | 0 |
| 243.8 | 0 | 1844 | 0 | -1 | 0 | -1 |
| 253.3 | 0 | 2592 | 0 | -1 | 0 | -1 |
| 253.8 | 2080 | 0 | 1079 | 1 | 1498 | 1 |
| 254.7 | 21 | 0 | 18 | 0 | 20 | 0 |
| 255.0 | 0 | 226 | 0 | 0 | 0 | 0 |
| 259.6 | 0 | 0 | 1854 | 1 | -18 | 0 |
| 260.6 | 0 | 653 | 0 | 0 | 0 | 0 |
| 265.9 | 0 | 757 | 0 | 0 | 0 | 0 |
| 265.9 | 27 | 0 | 143 | 0 | 62 | 0 |
| ε∞ | 4.037 | 3.619 | 3.924 | 0.000 | 0.020 | 0.000 |

Each line is a damped oscillator, which adds S/(ω₀² − ω² − iγω) to ε∞. A harmonic calculation gives no γ, so for drawing and tabulating the curves it is set to 3 cm⁻¹ plus 2% of ω₀, which is a setting and not a result. The peaks' heights rest on that, and their areas don't. With the complex index N = √ε, the reflectivity at normal incidence is |(N − 1)/(N + 1)|² and the absorption coefficient is 4πω Im N, with ω in cm⁻¹. Where a line is strong enough for its longitudinal frequency to lie well above it compared with the damping, the real part of the permittivity along its polarisation is negative over much of the range between the two, so light of that polarisation is strongly reflected there (a reststrahlen band), with a peak reflectivity that depends on the assumed damping. The permittivity has off-diagonal entries, which mix the polarisations, so these curves from its diagonal are approximate.

| cm⁻¹ | ε xx (real, imaginary) | ε yy (real, imaginary) | ε zz (real, imaginary) | Reflectivity along x, y, z (%) | Mean absorption (cm⁻¹) |
| --- | --- | --- | --- | --- | --- |
| 4 | 9.45, 0.02 | 6.21, 0.01 | 9.73, 0.05 | 25.9 18.2 26.5 | 0.247 |
| 8 | 9.53, 0.06 | 6.24, 0.03 | 9.93, 0.14 | 26.1 18.3 26.8 | 1.21 |
| 12 | 9.63, 0.16 | 6.30, 0.06 | 10.30, 0.38 | 26.3 18.5 27.6 | 4.85 |
| 16 | 9.82, 0.18 | 6.45, 0.19 | 11.01, 1.26 | 26.6 18.9 29.0 | 17.1 |
| 20 | 10.16, 0.33 | 6.24, 0.39 | 10.24, 1.23 | 27.3 18.4 27.7 | 26.9 |
| 24 | 10.82, 1.19 | 6.14, 0.25 | 12.17, 2.13 | 28.7 18.1 31.2 | 53.9 |
| 28 | 8.75, 1.35 | 6.28, 0.19 | 6.81, 7.92 | 24.8 18.5 32.2 | 189 |
| 32 | 9.69, 0.71 | 6.31, 0.31 | 6.95, 2.53 | 26.5 18.6 22.1 | 87.0 |
| 36 | 10.25, 1.20 | 6.34, 0.30 | 7.43, 1.51 | 27.7 18.6 22.1 | 78.6 |
| 40 | 10.23, 2.26 | 6.59, 0.33 | 8.03, 1.08 | 28.1 19.3 23.2 | 102 |
| 44 | 10.27, 1.54 | 6.68, 0.73 | 8.89, 1.31 | 27.8 19.7 25.1 | 111 |
| 48 | 10.55, 3.65 | 6.88, 0.85 | 10.14, 1.91 | 29.7 20.3 27.8 | 204 |
| 52 | 9.79, 2.44 | 6.62, 1.35 | 10.87, 3.80 | 27.5 20.0 30.3 | 265 |
| 56 | 8.46, 3.97 | 6.17, 1.09 | 7.36, 5.60 | 26.8 18.6 28.0 | 435 |
| 60 | 8.20, 1.76 | 6.13, 1.04 | 9.06, 4.09 | 23.9 18.5 27.9 | 296 |
| 64 | 10.07, 1.48 | 6.58, 1.08 | 6.86, 5.97 | 27.5 19.7 28.2 | 402 |
| 68 | 11.85, 3.12 | 6.49, 1.22 | 5.05, 4.66 | 31.2 19.5 23.4 | 468 |
| 72 | 8.04, 8.46 | 6.27, 1.54 | 5.05, 3.05 | 33.7 19.3 19.2 | 695 |
| 76 | 6.64, 3.09 | 6.69, 1.30 | 7.10, 2.11 | 22.3 20.1 21.9 | 391 |
| 80 | 8.18, 2.14 | 6.40, 1.91 | 9.34, 2.94 | 24.2 20.0 27.1 | 409 |
| 84 | 10.02, 3.21 | 6.98, 2.33 | 9.69, 9.11 | 28.5 21.9 35.7 | 802 |
| 88 | 8.65, 4.51 | 5.85, 2.38 | 1.19, 6.77 | 27.9 19.5 32.5 | 1074 |
| 92 | 9.01, 5.07 | 5.93, 2.56 | 3.14, 3.74 | 29.1 20.0 19.0 | 873 |
| 96 | 8.87, 4.70 | 5.41, 2.03 | 4.72, 3.31 | 28.4 17.8 19.3 | 770 |
| 100 | 8.32, 5.24 | 6.26, 2.69 | 3.80, 3.82 | 28.5 20.9 19.7 | 957 |
| 104 | 7.86, 6.57 | 5.06, 2.49 | 3.46, 3.91 | 30.3 17.9 19.8 | 1119 |
| 108 | 8.43, 4.29 | 5.79, 3.32 | 3.55, 1.92 | 27.2 21.2 12.8 | 848 |
| 112 | 11.36, 8.35 | 3.62, 2.72 | 5.02, 2.14 | 35.8 15.6 17.0 | 1085 |
| 116 | 6.82, 13.71 | 4.54, 2.12 | 5.49, 3.41 | 42.1 15.8 20.8 | 1575 |
| 120 | -1.44, 8.53 | 3.99, 2.24 | 3.52, 4.31 | 43.5 14.8 21.3 | 1909 |
| 124 | -0.17, 4.65 | 3.71, 1.37 | 2.66, 1.90 | 30.7 11.7 10.7 | 1275 |
| 128 | 1.11, 1.99 | 4.37, 0.71 | 3.82, 0.94 | 11.5 12.8 11.2 | 628 |
| 132 | 2.91, 1.14 | 5.14, 0.63 | 4.88, 0.77 | 8.5 15.3 14.5 | 354 |
| 136 | 4.22, 0.95 | 5.88, 1.01 | 5.93, 0.98 | 12.6 17.7 17.9 | 363 |
| 140 | 5.18, 0.98 | 5.91, 1.38 | 7.19, 1.76 | 15.7 18.2 21.7 | 482 |
| 144 | 6.19, 1.13 | 6.85, 1.85 | 7.73, 4.52 | 18.7 21.0 26.6 | 820 |
| 148 | 7.05, 1.65 | 7.24, 3.76 | 5.47, 6.30 | 21.3 24.5 28.0 | 1355 |
| 152 | 8.16, 1.92 | 4.95, 5.69 | 3.29, 5.97 | 24.0 26.2 27.0 | 1783 |
| 156 | 10.22, 3.94 | 2.10, 3.11 | 1.49, 3.38 | 29.5 16.3 18.6 | 1675 |
| 160 | 7.30, 9.53 | 3.44, 1.58 | 2.32, 2.52 | 35.3 11.5 13.3 | 1805 |
| 164 | 3.42, 6.43 | 4.20, 1.63 | 2.91, 1.47 | 28.3 13.8 9.6 | 1512 |
| 168 | 3.92, 3.84 | 4.79, 1.51 | 4.09, 1.45 | 19.9 15.2 13.1 | 1112 |
| 172 | 4.42, 4.00 | 5.59, 2.61 | 4.70, 2.98 | 20.9 19.3 18.3 | 1493 |
| 176 | 5.03, 2.70 | 3.83, 2.87 | 2.37, 2.64 | 18.3 16.4 13.9 | 1505 |
| 180 | 6.94, 2.28 | 4.43, 1.87 | 3.07, 1.16 | 21.7 14.9 9.1 | 896 |
| 184 | 9.52, 3.20 | 5.66, 1.95 | 4.04, 0.92 | 27.7 18.3 11.9 | 881 |
| 188 | 12.85, 6.91 | 7.06, 4.18 | 4.94, 1.33 | 35.6 25.0 15.4 | 1564 |
| 192 | 9.95, 17.21 | 2.47, 7.64 | 4.69, 2.56 | 46.0 32.7 17.2 | 3593 |
| 196 | -0.23, 14.12 | 0.50, 3.05 | 4.07, 1.68 | 48.3 20.8 13.5 | 3470 |
| 200 | -3.10, 13.58 | 1.90, 1.44 | 4.95, 1.34 | 52.5 7.3 15.4 | 3107 |
| 204 | -5.98, 6.42 | 3.05, 1.04 | 6.06, 1.59 | 61.0 8.8 18.8 | 2846 |
| 208 | -3.31, 3.31 | 4.08, 1.10 | 7.53, 3.02 | 54.9 12.4 23.9 | 2448 |
| 212 | -1.32, 2.80 | 5.11, 1.69 | 6.91, 7.40 | 37.0 16.4 31.2 | 2772 |
| 216 | -1.21, 2.75 | 6.04, 2.81 | 1.58, 6.15 | 35.8 20.6 29.7 | 3215 |
| 220 | -0.30, 1.91 | 6.52, 6.32 | 2.31, 3.90 | 23.7 28.7 19.9 | 2988 |
| 224 | 0.44, 2.27 | 0.67, 8.16 | 3.31, 3.66 | 17.1 37.2 18.8 | 3572 |
| 228 | 0.59, 2.53 | -1.23, 3.78 | 3.73, 5.98 | 17.6 35.9 26.8 | 3729 |
| 232 | -0.15, 2.59 | -0.04, 2.04 | -0.77, 5.99 | 23.8 20.7 36.9 | 3923 |
| 236 | -0.35, 1.93 | 0.71, 1.45 | -0.74, 2.87 | 24.5 9.6 30.5 | 3073 |
| 240 | -0.10, 1.06 | 1.47, 1.32 | 0.12, 2.13 | 19.5 6.2 19.3 | 2283 |
| 244 | 0.51, 0.70 | 1.51, 1.65 | 0.24, 1.46 | 5.9 8.3 14.4 | 1853 |
| 248 | 1.06, 0.70 | 1.61, 1.30 | 0.94, 0.96 | 2.5 6.2 4.7 | 1304 |
| 252 | 1.29, 1.13 | 1.78, 1.72 | 1.47, 1.08 | 5.1 8.7 4.8 | 1553 |
| 256 | 0.75, 1.01 | 1.12, 1.42 | 1.49, 1.23 | 5.9 7.4 5.7 | 1673 |
| 260 | 0.93, 0.49 | 1.29, 0.99 | 1.22, 1.27 | 1.5 4.2 6.2 | 1279 |
| 264 | 1.24, 0.30 | 1.39, 0.79 | 1.16, 0.71 | 0.7 3.1 2.5 | 855 |
| 268 | 1.47, 0.22 | 1.40, 0.56 | 1.43, 0.41 | 1.1 2.0 1.5 | 550 |
| 272 | 1.66, 0.17 | 1.60, 0.31 | 1.69, 0.26 | 1.7 1.7 1.9 | 323 |
| 276 | 1.82, 0.13 | 1.82, 0.20 | 1.90, 0.19 | 2.3 2.3 2.6 | 221 |
| 280 | 1.96, 0.11 | 1.98, 0.15 | 2.06, 0.14 | 2.8 2.9 3.3 | 168 |
| 284 | 2.08, 0.10 | 2.11, 0.12 | 2.20, 0.12 | 3.3 3.5 3.8 | 136 |
| 288 | 2.19, 0.09 | 2.22, 0.10 | 2.32, 0.10 | 3.7 3.9 4.3 | 114 |
| 292 | 2.28, 0.08 | 2.32, 0.08 | 2.42, 0.09 | 4.1 4.3 4.7 | 98.0 |
| 296 | 2.37, 0.07 | 2.40, 0.07 | 2.51, 0.08 | 4.5 4.6 5.1 | 85.8 |
| 300 | 2.44, 0.06 | 2.47, 0.06 | 2.58, 0.07 | 4.8 4.9 5.4 | 76.2 |
| 304 | 2.51, 0.06 | 2.53, 0.05 | 2.65, 0.06 | 5.1 5.2 5.7 | 68.4 |
| 308 | 2.58, 0.05 | 2.59, 0.05 | 2.71, 0.05 | 5.4 5.4 6.0 | 61.9 |
| 312 | 2.64, 0.05 | 2.64, 0.04 | 2.77, 0.05 | 5.7 5.7 6.2 | 56.5 |

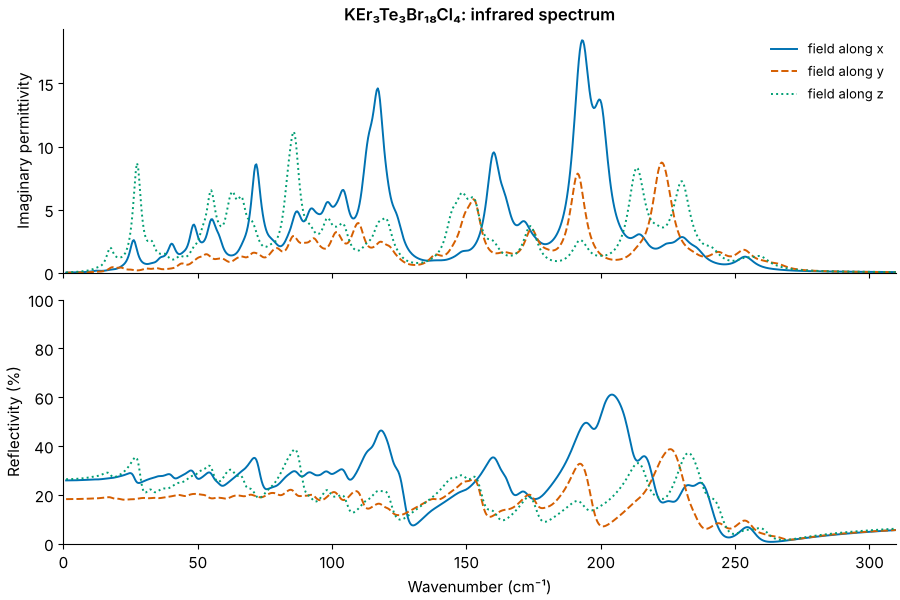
The imaginary permittivity (top) and the reflectivity at normal incidence (bottom) of ordering F1-1 (Cc), for light polarised along each Cartesian axis. Each line has an assumed width of 3 cm⁻¹ plus 2% of its frequency.

Without damping, the widest bands of negative permittivity are 200–207 cm⁻¹ along x; 225–230 cm⁻¹ along y; 230–238 cm⁻¹ along z.

#### Error bars

The whole strength is 4070 ± 184 km/mol per formula unit. Worked out again, it changes by 183.6 with the Born charges raised by the program's estimate of their error.

The error bars are numerical, and rounded up. They leave out the functional's own error, which is usually the larger, and all effects of temperature.

### The polymorph's average

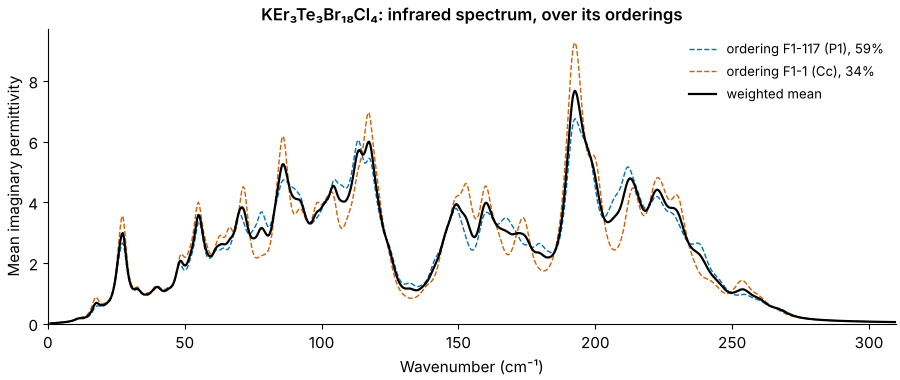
The infrared spectrum of each ordering that was calculated, with the share of the polymorph that it stands for at 300 K, and their mean, weighted by those shares alone. Real disorder would also widen the lines.

### Limits

Widths are assumed. Overtones, combinations, free carriers and the shifts that a powder's grains cause are left out.

